# Simulated properties of Os5Pd3, polymorph S8 (part 2 of 2)

Os5Pd3 is treated as an alloy, with no charges. A structure search gave the polymorphs and their orderings their names. “The learned potential” is the interatomic potential of that search. PET-MAD and PET-OMat are open learned potentials, and are named wherever they're used. Our DFT code, like VASP, is a plane-wave DFT code. These logs supplement a report on the compound, whose other calculations supply the inputs that aren't derived here.

S8, an ordered state, as calculated in r²SCAN+rVV10 with no U, in fractional coordinates:
Cm; a 70.728, b 2.734, c 9.475, α 90.0, β 96.4, γ 90.0
Pd 2a 0.873 0.000 0.213
Pd 2a 0.808 0.500 0.241
Pd 2a 0.840 0.500 0.103
Pd 2a 0.905 0.500 0.323
Pd 2a 0.937 0.500 0.183
Pd 2a 0.969 0.500 0.374
Pd 2a 0.873 0.500 0.963
Pd 2a 0.808 0.000 0.992
Pd 2a 0.840 0.000 0.853
Pd 2a 0.905 0.000 0.074
Pd 2a 0.937 0.000 0.935
Pd 2a 0.872 0.000 0.713
Pd 2a 0.808 0.500 0.742
Pd 2a 0.840 0.500 0.603
Pd 2a 0.905 0.500 0.824
Pd 2a 0.937 0.500 0.684
Pd 2a 0.969 0.500 0.881
Pd 2a 0.873 0.500 0.463
Pd 2a 0.777 0.500 0.382
Pd 2a 0.808 0.000 0.494
Pd 2a 0.840 0.000 0.353
Pd 2a 0.905 0.000 0.573
Pd 2a 0.937 0.000 0.435
Pd 2a 0.969 0.000 0.627
Os 2a 0.623 0.500 0.921
Os 2a 0.531 0.000 0.928
Os 2a 0.561 0.500 0.870
Os 2a 0.592 0.000 0.979
Os 2a 0.746 0.500 0.024
Os 2a 0.653 0.000 0.030
Os 2a 0.684 0.500 0.972
Os 2a 0.715 0.000 0.081
Os 2a 0.776 0.000 0.126
Os 2a 0.500 0.500 0.321
Os 2a 0.623 0.000 0.671
Os 2a 0.531 0.500 0.678
Os 2a 0.561 0.000 0.620
Os 2a 0.592 0.500 0.729
Os 2a 0.746 0.000 0.774
Os 2a 0.654 0.500 0.780
Os 2a 0.684 0.000 0.722
Os 2a 0.715 0.500 0.831
Os 2a 0.776 0.500 0.882
Os 2a 0.000 0.500 0.069
Os 2a 0.970 0.000 0.129
Os 2a 0.623 0.500 0.421
Os 2a 0.531 0.000 0.428
Os 2a 0.561 0.500 0.370
Os 2a 0.592 0.000 0.479
Os 2a 0.746 0.500 0.523
Os 2a 0.654 0.000 0.530
Os 2a 0.684 0.500 0.472
Os 2a 0.715 0.000 0.581
Os 2a 0.776 0.000 0.638
Os 2a 0.501 0.500 0.819
Os 2a 0.623 0.000 0.171
Os 2a 0.530 0.500 0.178
Os 2a 0.561 0.000 0.120
Os 2a 0.592 0.500 0.229
Os 2a 0.745 0.000 0.273
Os 2a 0.654 0.500 0.280
Os 2a 0.684 0.000 0.222
Os 2a 0.715 0.500 0.330
Os 2a 0.501 0.000 0.570
Os has 12 neighbours at 2.63–2.79 Å; Pd has 12 neighbours at 2.67–2.79 Å.

A calculation below may use another cell or other axes, or relax the structure again.

## The vibrations under pressure: polymorph S8 of Os5Pd3

The modes are from r²SCAN+rVV10, in our DFT code. The log of the vibrations tells of the occupations.

Pressure shortens bonds and usually raises their frequencies, and a mode that falls instead may point to a coming distortion. The elastic constants and the atoms' shifts under strain, from strained cells, gave the cell and the atoms for a small pressure of each sign. Each of those cells then had its force constants calculated as the relaxed one had, by displacements of 0.015 Å in r²SCAN+rVV10, in our DFT code.

The relaxed cell was strained in each of the six ways, in both senses, with the atoms held at their fractional places. The stress in GPa, positive in tension, and the forces in eV/Å are from r²SCAN+rVV10 on a mesh of 14×4×1 k-points. Shears are engineering strains, and tensors are listed as xx, yy, zz, yz, xz and xy. Our DFT code returned:

```
strain xx +1%
stress 6.3761 1.7926 1.9745 0.0231 0.1012 -0.0020
Pd1 0.00630 0.00239 0.00381
Pd2 -0.07359 -0.00072 0.00356
Pd3 -0.00089 -0.00036 -0.00606
Pd4 -0.00730 -0.00469 0.00137
Pd5 0.07905 -0.00185 0.00574
Pd6 0.06378 0.00119 -0.01843
Pd7 -0.00035 0.00216 -0.00468
Pd8 -0.07788 0.00171 -0.00969
Pd9 -0.01008 -0.00178 0.00432
Pd10 -0.00236 0.00051 -0.00598
Pd11 0.04102 -0.00402 0.00126
Pd12 0.00444 0.00303 0.00236
Pd13 -0.09022 0.00006 -0.00986
Pd14 -0.00207 0.00191 -0.00486
Pd15 -0.00423 0.00219 -0.00368
Pd16 0.01837 0.00181 0.01047
Pd17 0.04446 -0.00051 0.02661
Pd18 0.00262 0.00114 0.00414
Pd19 -0.06222 0.00373 0.00743
Pd20 -0.02267 -0.00140 -0.01440
Pd21 -0.00235 -0.00179 -0.00130
Pd22 -0.01026 -0.00544 -0.00535
Pd23 0.01444 0.00341 -0.00110
Pd24 0.05298 -0.00651 -0.00010
Os1 0.03312 0.00093 -0.03427
Os2 -0.04696 0.00186 0.02249
Os3 0.01978 -0.00028 -0.03814
Os4 -0.02530 0.00016 0.03404
Os5 0.06702 0.00477 -0.00295
Os6 -0.02207 0.00103 0.03646
Os7 -0.00824 -0.00075 -0.03209
Os8 0.00447 -0.00195 0.03164
Os9 -0.13659 -0.00022 0.00342
Os10 0.11251 -0.00238 -0.02861
Os11 0.00259 -0.00357 -0.04334
Os12 -0.03429 -0.00197 0.02349
Os13 -0.02088 -0.00156 -0.05239
Os14 0.01574 0.00103 0.05209
Os15 0.02841 -0.00002 -0.03579
Os16 0.00595 0.00008 0.04043
Os17 -0.02678 0.00039 -0.05106
Os18 0.02720 -0.00023 0.04471
Os19 -0.22196 -0.00082 -0.00149
Os20 0.00955 -0.00192 -0.01417
Os21 0.16594 0.00253 0.02488
Os22 -0.01372 -0.00042 -0.04255
Os23 -0.03273 0.00013 0.04284
Os24 0.00615 0.00188 -0.03900
Os25 -0.00075 0.00080 0.04520
Os26 -0.02712 -0.00070 0.00057
Os27 0.00024 -0.00077 0.03909
Os28 -0.02327 -0.00081 -0.01901
Os29 0.00121 -0.00472 0.00600
Os30 -0.16438 0.00259 0.02625
Os31 0.22850 0.00173 -0.02574
Os32 -0.01336 0.00232 -0.04202
Os33 0.00037 -0.00518 0.03110
Os34 -0.01172 0.00311 -0.03711
Os35 0.03353 -0.00016 0.04060
Os36 -0.14479 -0.00086 -0.04400
Os37 0.05793 0.00208 0.04546
Os38 -0.04133 0.00160 -0.04053
Os39 0.04095 0.00107 0.03148
Os40 0.19408 0.00298 0.01644

strain xx -1%
stress -6.9732 -2.1902 -2.0737 0.0320 -0.1054 0.0005
Pd1 0.00121 0.00215 0.00022
Pd2 0.06209 -0.00067 -0.00142
Pd3 0.01368 0.00020 -0.00741
Pd4 -0.00234 -0.00453 -0.00719
Pd5 -0.06301 -0.00134 -0.01201
Pd6 -0.09398 0.00198 0.01750
Pd7 0.00512 0.00216 -0.00106
Pd8 0.10718 0.00155 -0.01089
Pd9 0.01035 -0.00180 -0.00138
Pd10 -0.01344 -0.00016 -0.00046
Pd11 -0.03422 -0.00396 0.00827
Pd12 0.00742 0.00401 0.00055
Pd13 0.09420 0.00059 0.00642
Pd14 0.00821 0.00208 -0.00655
Pd15 -0.00176 0.00241 0.00120
Pd16 -0.00468 0.00120 0.01267
Pd17 -0.06757 -0.00088 -0.03201
Pd18 0.00655 0.00000 0.00201
Pd19 0.07487 0.00352 -0.00586
Pd20 0.04220 -0.00216 0.01273
Pd21 0.00848 -0.00161 -0.00725
Pd22 -0.00972 -0.00511 -0.00216
Pd23 -0.00890 0.00360 0.00034
Pd24 -0.08093 -0.00659 -0.01124
Os1 -0.01333 0.00215 -0.03335
Os2 0.01094 0.00202 0.03186
Os3 0.00463 0.00012 -0.02955
Os4 -0.01088 0.00018 0.03772
Os5 -0.07417 0.00474 -0.00719
Os6 0.01104 -0.00129 0.03565
Os7 -0.01097 0.00118 -0.03200
Os8 -0.01050 -0.00314 0.01846
Os9 0.15393 -0.00026 0.05700
Os10 -0.12261 -0.00195 0.00149
Os11 -0.00038 -0.00267 -0.04024
Os12 0.00773 -0.00443 0.02639
Os13 0.01805 0.00092 -0.04807
Os14 -0.01419 -0.00230 0.05369
Os15 -0.03735 0.00006 -0.03051
Os16 0.00512 0.00035 0.02907
Os17 0.01488 0.00199 -0.04940
Os18 -0.02397 -0.00271 0.04790
Os19 0.21281 -0.00098 0.00915
Os20 0.00347 -0.00005 -0.02938
Os21 -0.21577 0.00099 0.02630
Os22 -0.01880 -0.00122 -0.03818
Os23 0.04612 -0.00056 0.02327
Os24 -0.03929 0.00479 -0.03242
Os25 0.01349 -0.00009 0.04334
Os26 0.03230 -0.00205 -0.02455
Os27 0.03955 -0.00206 0.02652
Os28 -0.03685 0.00123 -0.01591
Os29 0.01119 -0.00609 0.01297
Os30 0.17371 0.00356 -0.00653
Os31 -0.19940 0.00139 -0.01813
Os32 0.03337 0.00236 -0.03438
Os33 0.01670 -0.00625 0.03052
Os34 0.02187 0.00475 -0.02798
Os35 -0.02358 -0.00134 0.02317
Os36 0.15789 0.00095 -0.01503
Os37 -0.00245 0.00256 0.04546
Os38 0.01773 0.00335 -0.03058
Os39 -0.01107 0.00000 0.02871
Os40 -0.20198 0.00316 -0.02032

strain yy +1%
stress 1.9172 5.6577 2.1591 0.0284 0.0563 -0.0011
Pd1 0.00539 0.00216 0.00207
Pd2 -0.00876 -0.00063 -0.01297
Pd3 0.00747 -0.00006 -0.00410
Pd4 -0.00442 -0.00416 -0.00621
Pd5 0.01769 -0.00110 -0.02407
Pd6 0.02336 0.00150 -0.02330
Pd7 0.00439 0.00229 -0.00199
Pd8 0.00935 0.00149 -0.00564
Pd9 0.00373 -0.00221 0.00188
Pd10 -0.01441 -0.00005 -0.00592
Pd11 0.02146 -0.00403 -0.00695
Pd12 0.00436 0.00339 -0.00132
Pd13 -0.01328 0.00058 -0.01080
Pd14 -0.00123 0.00205 -0.00490
Pd15 -0.00505 0.00233 -0.00120
Pd16 0.00733 0.00158 -0.01402
Pd17 -0.00973 -0.00046 0.02005
Pd18 0.00709 0.00032 0.00510
Pd19 -0.02140 0.00366 -0.00977
Pd20 0.00148 -0.00196 0.00938
Pd21 0.00974 -0.00175 -0.00319
Pd22 -0.01248 -0.00495 -0.00552
Pd23 0.00014 0.00353 -0.01710
Pd24 0.01132 -0.00587 -0.00633
Os1 0.00626 0.00174 -0.00823
Os2 -0.03612 0.00206 -0.00498
Os3 0.01678 0.00006 -0.01029
Os4 -0.01445 0.00056 0.00883
Os5 -0.00607 0.00420 0.03610
Os6 -0.00224 -0.00048 0.00542
Os7 -0.00365 0.00018 0.00254
Os8 0.00182 -0.00256 -0.00448
Os9 -0.05620 0.00038 -0.02225
Os10 0.00915 -0.00282 0.02236
Os11 -0.00880 -0.00276 -0.00174
Os12 -0.03189 -0.00371 -0.01859
Os13 -0.00103 0.00014 -0.02226
Os14 0.00842 -0.00044 0.02104
Os15 0.00298 -0.00091 0.01496
Os16 0.01599 0.00017 -0.00131
Os17 -0.01391 0.00072 -0.01452
Os18 0.00321 -0.00143 0.01852
Os19 -0.04706 -0.00131 -0.01594
Os20 0.01275 -0.00145 0.01139
Os21 0.02822 0.00200 0.02057
Os22 -0.01373 -0.00117 -0.00667
Os23 -0.00523 -0.00012 -0.00906
Os24 -0.01609 0.00326 0.00075
Os25 0.00541 0.00083 0.00595
Os26 -0.00812 -0.00197 0.01605
Os27 0.01937 -0.00137 0.00390
Os28 -0.03357 0.00045 0.00767
Os29 0.00586 -0.00513 -0.01282
Os30 -0.03869 0.00366 0.02432
Os31 0.05040 0.00028 0.02302
Os32 0.00379 0.00217 -0.00630
Os33 0.01661 -0.00561 0.00551
Os34 -0.00187 0.00377 -0.01321
Os35 0.00864 -0.00031 -0.00116
Os36 -0.00792 0.00058 0.00281
Os37 0.02368 0.00276 0.02129
Os38 -0.01770 0.00190 -0.00393
Os39 0.04098 0.00045 -0.00172
Os40 0.04046 0.00360 0.03328

strain yy -1%
stress -2.0601 -6.4918 -2.2057 0.0259 -0.0771 -0.0009
Pd1 0.00232 0.00231 0.00241
Pd2 -0.00705 -0.00067 0.01524
Pd3 0.00372 -0.00003 -0.00940
Pd4 -0.00517 -0.00515 0.00051
Pd5 0.00433 -0.00241 0.01912
Pd6 -0.04709 0.00173 0.02392
Pd7 0.00024 0.00203 -0.00367
Pd8 0.01111 0.00174 -0.01488
Pd9 -0.00538 -0.00129 0.00165
Pd10 -0.00059 0.00051 -0.00122
Pd11 -0.01133 -0.00397 0.01832
Pd12 0.00699 0.00371 0.00376
Pd13 0.00957 -0.00002 0.00684
Pd14 0.00579 0.00193 -0.00659
Pd15 -0.00089 0.00219 -0.00132
Pd16 0.00865 0.00123 0.03731
Pd17 -0.00845 -0.00088 -0.02668
Pd18 0.00193 0.00094 0.00164
Pd19 0.02795 0.00352 0.01265
Pd20 0.01535 -0.00138 -0.01176
Pd21 -0.00439 -0.00156 -0.00513
Pd22 -0.00782 -0.00553 -0.00222
Pd23 0.00634 0.00339 0.01735
Pd24 -0.03517 -0.00706 -0.00432
Os1 0.01363 0.00127 -0.06488
Os2 0.00051 0.00185 0.06130
Os3 0.00700 -0.00007 -0.06349
Os4 -0.02067 -0.00024 0.06747
Os5 0.00301 0.00553 -0.05129
Os6 -0.00865 0.00050 0.07125
Os7 -0.01558 0.00019 -0.06934
Os8 -0.00825 -0.00270 0.05789
Os9 0.06866 -0.00077 0.08773
Os10 -0.01208 -0.00172 -0.05790
Os11 0.01220 -0.00404 -0.08235
Os12 0.00285 -0.00282 0.07277
Os13 -0.00174 -0.00046 -0.07841
Os14 -0.00799 -0.00072 0.08748
Os15 -0.00888 0.00099 -0.08453
Os16 -0.00412 0.00008 0.07289
Os17 0.00134 0.00207 -0.08908
Os18 0.00026 -0.00148 0.07728
Os19 0.02296 -0.00050 0.02244
Os20 0.00530 -0.00081 -0.05576
Os21 -0.07126 0.00220 0.03087
Os22 -0.01886 -0.00059 -0.08122
Os23 0.01810 -0.00065 0.07870
Os24 -0.01874 0.00360 -0.07754
Os25 0.00620 0.00003 0.08536
Os26 0.00694 -0.00068 -0.03888
Os27 0.02261 -0.00160 0.06707
Os28 -0.02835 0.00004 -0.04609
Os29 0.00672 -0.00578 0.03452
Os30 0.04144 0.00258 -0.00198
Os31 -0.00874 0.00262 -0.07351
Os32 0.01675 0.00228 -0.07348
Os33 -0.00017 -0.00614 0.06274
Os34 0.01130 0.00447 -0.05424
Os35 0.00115 -0.00116 0.06979
Os36 0.01489 -0.00055 -0.06921
Os37 0.03194 0.00161 0.07209
Os38 -0.00530 0.00325 -0.07129
Os39 -0.01067 0.00060 0.06596
Os40 -0.03664 0.00240 -0.03466

strain zz +1%
stress 1.9469 1.9791 5.7792 0.0279 -0.1109 0.0011
Pd1 0.00439 0.00209 0.00107
Pd2 -0.01910 -0.00047 -0.02532
Pd3 0.00939 0.00025 -0.01068
Pd4 -0.00831 -0.00480 -0.00633
Pd5 0.02676 -0.00202 -0.00529
Pd6 0.00035 0.00201 -0.06796
Pd7 0.00268 0.00188 -0.00090
Pd8 0.00430 0.00144 -0.01216
Pd9 0.00414 -0.00127 -0.00138
Pd10 -0.01363 0.00002 0.00085
Pd11 -0.00886 -0.00343 0.04484
Pd12 0.00713 0.00379 0.00100
Pd13 -0.00533 0.00043 -0.01189
Pd14 0.00867 0.00192 -0.00597
Pd15 -0.00492 0.00206 0.00257
Pd16 0.00106 0.00073 0.03327
Pd17 0.03219 -0.00094 0.06734
Pd18 0.00473 0.00025 0.00240
Pd19 -0.01957 0.00313 -0.00895
Pd20 0.00341 -0.00174 0.02640
Pd21 0.00337 -0.00122 -0.00634
Pd22 -0.01086 -0.00480 -0.00279
Pd23 -0.00280 0.00339 0.02524
Pd24 0.01461 -0.00635 0.00138
Os1 0.01111 0.00187 -0.05573
Os2 -0.02235 0.00161 0.04365
Os3 0.00351 0.00008 -0.04908
Os4 -0.01024 -0.00019 0.06449
Os5 -0.01380 0.00493 -0.04773
Os6 -0.01065 -0.00078 0.06355
Os7 -0.01270 0.00103 -0.06237
Os8 0.00241 -0.00284 0.06071
Os9 -0.00872 -0.00073 -0.10339
Os10 0.02213 -0.00112 -0.02921
Os11 0.01029 -0.00314 -0.07482
Os12 -0.02553 -0.00372 0.06000
Os13 -0.00286 0.00049 -0.07215
Os14 -0.00232 -0.00207 0.08277
Os15 -0.00639 0.00093 -0.05834
Os16 -0.01079 0.00024 0.05841
Os17 0.00475 0.00226 -0.08459
Os18 0.00391 -0.00247 0.07507
Os19 -0.04797 -0.00076 0.00429
Os20 0.03255 0.00042 -0.03372
Os21 0.01094 0.00091 0.06911
Os22 -0.01902 -0.00093 -0.07024
Os23 -0.00434 -0.00083 0.06161
Os24 -0.02402 0.00467 -0.06461
Os25 0.01828 -0.00021 0.07718
Os26 -0.00932 -0.00150 -0.02752
Os27 0.01896 -0.00202 0.05578
Os28 -0.02256 0.00090 -0.04001
Os29 0.01868 -0.00599 0.03590
Os30 -0.05531 0.00282 0.12693
Os31 0.05419 0.00222 -0.03438
Os32 0.01551 0.00236 -0.06840
Os33 -0.01807 -0.00620 0.06167
Os34 0.00799 0.00474 -0.05010
Os35 0.00631 -0.00143 0.06045
Os36 -0.00287 0.00041 -0.09546
Os37 0.01657 0.00200 0.06491
Os38 0.00175 0.00339 -0.06187
Os39 -0.00037 0.00014 0.04838
Os40 0.03655 0.00213 -0.03159

strain zz -1%
stress -2.1013 -2.3938 -6.2254 0.0261 0.1223 -0.0029
Pd1 0.00327 0.00237 0.00348
Pd2 0.00295 -0.00085 0.02883
Pd3 0.00142 -0.00035 -0.00247
Pd4 -0.00141 -0.00440 0.00092
Pd5 -0.00494 -0.00136 -0.00042
Pd6 -0.02441 0.00121 0.07238
Pd7 0.00164 0.00240 -0.00509
Pd8 0.01593 0.00181 -0.00778
Pd9 -0.00646 -0.00227 0.00486
Pd10 -0.00087 0.00043 -0.00782
Pd11 0.01925 -0.00475 -0.03717
Pd12 0.00416 0.00326 0.00194
Pd13 0.00060 0.00015 0.00773
Pd14 -0.00458 0.00200 -0.00589
Pd15 -0.00087 0.00253 -0.00562
Pd16 0.01386 0.00223 -0.01177
Pd17 -0.05270 -0.00029 -0.07990
Pd18 0.00404 0.00095 0.00444
Pd19 0.02631 0.00398 0.01239
Pd20 0.01411 -0.00170 -0.02987
Pd21 0.00196 -0.00208 -0.00191
Pd22 -0.00940 -0.00570 -0.00555
Pd23 0.00897 0.00355 -0.02784
Pd24 -0.03868 -0.00673 -0.01370
Os1 0.01043 0.00120 -0.00898
Os2 -0.01734 0.00233 0.00822
Os3 0.02303 -0.00027 -0.01579
Os4 -0.02631 0.00053 0.00510
Os5 0.01645 0.00437 0.04042
Os6 -0.00116 0.00070 0.00270
Os7 -0.00414 -0.00082 0.00128
Os8 -0.01239 -0.00209 -0.01493
Os9 0.01831 0.00052 0.17276
Os10 -0.02174 -0.00322 0.00188
Os11 -0.00934 -0.00348 -0.00348
Os12 -0.00574 -0.00259 -0.01435
Os13 0.00250 -0.00121 -0.02341
Os14 0.00361 0.00098 0.01818
Os15 0.00371 -0.00090 -0.00195
Os16 0.02440 0.00005 0.00822
Os17 -0.01779 0.00001 -0.01026
Os18 -0.00312 -0.00035 0.01343
Os19 0.02303 -0.00119 0.00154
Os20 -0.01886 -0.00252 -0.00432
Os21 -0.05102 0.00296 -0.02250
Os22 -0.01238 -0.00073 -0.00840
Os23 0.01325 0.00031 0.00156
Os24 -0.00694 0.00171 -0.00247
Os25 -0.00722 0.00131 0.00727
Os26 0.01369 -0.00132 0.00859
Os27 0.02069 -0.00073 0.00583
Os28 -0.03609 -0.00052 0.00671
Os29 -0.00794 -0.00459 -0.02282
Os30 0.05791 0.00344 -0.11558
Os31 -0.01027 0.00071 -0.01040
Os32 0.00380 0.00225 -0.00408
Os33 0.03424 -0.00535 -0.00368
Os34 0.00335 0.00316 -0.01076
Os35 0.00163 0.00010 -0.00107
Os36 0.00908 -0.00037 0.04110
Os37 0.03863 0.00255 0.02333
Os38 -0.02486 0.00144 -0.00446
Os39 0.03039 0.00120 0.00848
Os40 -0.03161 0.00399 0.03291

strain yz +2%
stress -0.0641 -0.2071 -0.2488 4.0280 0.0127 0.1504
Pd1 0.00340 0.00285 0.00193
Pd2 -0.00792 -0.02714 0.00300
Pd3 0.00517 0.00026 -0.00679
Pd4 -0.00519 -0.00970 -0.00151
Pd5 0.01197 -0.05730 -0.00210
Pd6 -0.01407 -0.06191 0.00441
Pd7 0.00202 0.00032 -0.00279
Pd8 0.01146 0.00110 -0.01057
Pd9 -0.00132 -0.00199 0.00171
Pd10 -0.00662 -0.00375 -0.00232
Pd11 0.00665 -0.02234 0.00172
Pd12 0.00568 0.00120 0.00005
Pd13 -0.00186 -0.01499 -0.00184
Pd14 0.00224 0.00598 -0.00630
Pd15 -0.00269 0.00045 -0.00031
Pd16 0.00958 -0.03746 0.01174
Pd17 -0.01081 0.06961 -0.00824
Pd18 0.00408 -0.00110 0.00431
Pd19 0.00302 -0.01464 0.00210
Pd20 0.00984 0.01089 -0.00121
Pd21 0.00253 -0.00291 -0.00487
Pd22 -0.01055 -0.00451 -0.00361
Pd23 0.00290 -0.02843 -0.00113
Pd24 -0.01307 -0.00747 -0.00426
Os1 0.00473 0.06233 -0.03672
Os2 -0.01549 -0.09831 0.03338
Os3 0.00955 0.06100 -0.03627
Os4 -0.01196 -0.05549 0.04034
Os5 -0.00222 0.08725 -0.01080
Os6 -0.00233 -0.05400 0.03878
Os7 -0.01308 0.05657 -0.03643
Os8 -0.00027 -0.02489 0.02948
Os9 0.00529 -0.16940 0.03659
Os10 -0.00204 0.07780 -0.01754
Os11 -0.00520 0.05954 -0.04485
Os12 -0.01456 -0.08125 0.02501
Os13 -0.00294 0.04949 -0.05077
Os14 0.00592 -0.05687 0.05473
Os15 -0.00531 0.09643 -0.03629
Os16 0.01118 -0.05660 0.03781
Os17 -0.00847 0.04976 -0.05195
Os18 0.00326 -0.05295 0.04496
Os19 -0.01139 -0.05364 0.00658
Os20 0.00920 0.09228 -0.02399
Os21 -0.01920 0.00149 0.02679
Os22 -0.01850 0.06282 -0.04381
Os23 0.00881 -0.07736 0.03664
Os24 -0.01957 0.04499 -0.03897
Os25 0.01204 -0.06107 0.04735
Os26 0.00258 0.11139 -0.01327
Os27 0.02184 -0.05675 0.03537
Os28 -0.03026 0.06803 -0.02144
Os29 0.00638 -0.06724 0.01202
Os30 0.00175 0.07967 0.00757
Os31 0.01771 0.09769 -0.02603
Os32 0.00866 0.05758 -0.04067
Os33 0.00885 -0.04836 0.03096
Os34 0.00309 0.05172 -0.03474
Os35 0.00464 -0.06061 0.03468
Os36 0.00041 0.00986 -0.02838
Os37 0.02650 -0.04962 0.04811
Os38 -0.01126 0.05679 -0.03462
Os39 0.01615 -0.08202 0.03016
Os40 -0.00094 0.07492 -0.00294

strain yz -2%
stress -0.0473 -0.2118 -0.2542 -3.9816 0.0110 -0.1516
Pd1 0.00258 0.00154 0.00238
Pd2 -0.00723 0.02625 0.00299
Pd3 0.00624 -0.00076 -0.00693
Pd4 -0.00492 0.00060 -0.00211
Pd5 0.01024 0.05374 -0.00115
Pd6 -0.01283 0.06488 0.00590
Pd7 0.00285 0.00379 -0.00338
Pd8 0.01175 0.00242 -0.00999
Pd9 -0.00057 -0.00148 0.00127
Pd10 -0.00708 0.00435 -0.00385
Pd11 0.00511 0.01439 0.00612
Pd12 0.00552 0.00609 0.00284
Pd13 -0.00040 0.01582 -0.00080
Pd14 0.00181 -0.00253 -0.00728
Pd15 -0.00348 0.00406 -0.00130
Pd16 0.00805 0.04011 0.01147
Pd17 -0.01043 -0.07105 -0.01017
Pd18 0.00425 0.00238 0.00347
Pd19 0.00331 0.02137 0.00222
Pd20 0.00987 -0.01428 -0.00151
Pd21 0.00363 -0.00020 -0.00439
Pd22 -0.00934 -0.00553 -0.00450
Pd23 0.00420 0.03530 0.00014
Pd24 -0.01160 -0.00530 -0.00548
Os1 0.00373 -0.05982 -0.03792
Os2 -0.01560 0.10256 0.03170
Os3 0.00922 -0.06108 -0.03750
Os4 -0.01209 0.05644 0.03992
Os5 0.00059 -0.07794 -0.00725
Os6 -0.00171 0.05377 0.03791
Os7 -0.01302 -0.05742 -0.03612
Os8 -0.00357 0.02086 0.02943
Os9 0.00515 0.16901 0.03497
Os10 -0.00146 -0.08189 -0.01602
Os11 -0.00633 -0.06555 -0.04702
Os12 -0.01315 0.07509 0.02566
Os13 -0.00458 -0.04872 -0.05114
Os14 0.00517 0.05591 0.05419
Os15 -0.00155 -0.09680 -0.03509
Os16 0.01351 0.05635 0.03978
Os17 -0.00941 -0.04729 -0.05080
Os18 -0.00117 0.04951 0.04584
Os19 -0.01270 0.05233 0.00515
Os20 0.00779 -0.09444 -0.02146
Os21 -0.01846 0.00179 0.02441
Os22 -0.02126 -0.06430 -0.04253
Os23 0.00942 0.07736 0.03603
Os24 -0.02058 -0.03912 -0.03661
Os25 0.01518 0.06197 0.04414
Os26 0.00326 -0.11363 -0.01580
Os27 0.02362 0.05410 0.03431
Os28 -0.02949 -0.06768 -0.01901
Os29 0.00621 0.05756 0.01138
Os30 -0.00198 -0.07323 0.00375
Os31 0.01618 -0.09479 -0.02545
Os32 0.00875 -0.05286 -0.04297
Os33 0.00895 0.03725 0.03324
Os34 0.00347 -0.04367 -0.03363
Os35 0.00606 0.05891 0.03272
Os36 0.00107 -0.01047 -0.02860
Os37 0.02533 0.05206 0.04853
Os38 -0.01090 -0.05125 -0.03150
Os39 0.01563 0.08262 0.03027
Os40 -0.00079 -0.06951 -0.00294

strain xz +2%
stress -0.0436 -0.0229 -0.3068 0.0284 3.7578 -0.0028
Pd1 0.00140 0.00194 -0.00097
Pd2 -0.00140 -0.00061 -0.04027
Pd3 0.00323 0.00016 -0.02100
Pd4 0.00096 -0.00477 -0.00365
Pd5 0.03588 -0.00071 0.02197
Pd6 -0.06913 0.00116 0.03471
Pd7 0.00161 0.00239 -0.00245
Pd8 0.01377 0.00117 -0.05095
Pd9 0.00161 -0.00137 -0.00661
Pd10 -0.00864 -0.00029 -0.00604
Pd11 -0.00437 -0.00443 0.01166
Pd12 0.00386 0.00289 -0.00077
Pd13 -0.02169 0.00043 -0.03429
Pd14 0.00103 0.00226 -0.01379
Pd15 -0.00496 0.00216 -0.00040
Pd16 0.01140 0.00197 0.02251
Pd17 0.06154 0.00037 0.06268
Pd18 0.00803 0.00032 0.00175
Pd19 0.01428 0.00330 -0.06711
Pd20 -0.00920 -0.00238 -0.03798
Pd21 0.00604 -0.00122 -0.01463
Pd22 -0.01053 -0.00535 0.00084
Pd23 0.00518 0.00450 0.01060
Pd24 -0.01219 -0.00732 0.02826
Os1 0.00956 0.00115 -0.00369
Os2 -0.03528 0.00203 -0.02310
Os3 0.02199 -0.00045 -0.02362
Os4 -0.02554 0.00045 0.03162
Os5 -0.02033 0.00397 0.04196
Os6 -0.00562 0.00055 0.01237
Os7 -0.00605 -0.00117 -0.03047
Os8 -0.00228 -0.00125 0.00379
Os9 -0.12977 0.00081 -0.06872
Os10 -0.03213 -0.00218 0.08799
Os11 0.00202 -0.00335 -0.02516
Os12 -0.01778 -0.00216 -0.02237
Os13 -0.00314 -0.00088 -0.02950
Os14 0.00500 -0.00023 0.04871
Os15 0.01455 -0.00007 0.00504
Os16 0.00580 0.00069 0.00669
Os17 -0.00749 0.00010 -0.05240
Os18 -0.00796 -0.00073 0.05656
Os19 -0.00720 -0.00191 -0.19026
Os20 0.00120 -0.00139 0.07699
Os21 -0.00696 0.00129 0.14681
Os22 -0.00937 -0.00180 -0.03223
Os23 0.01498 0.00040 -0.00462
Os24 -0.00819 0.00244 0.00460
Os25 -0.00408 0.00101 0.04031
Os26 0.03473 -0.00284 -0.02042
Os27 0.02743 -0.00025 0.00526
Os28 -0.02771 -0.00048 -0.00559
Os29 0.02154 -0.00402 0.02306
Os30 0.09552 0.00507 -0.18523
Os31 0.05951 0.00112 0.15503
Os32 -0.00257 0.00213 -0.02592
Os33 0.02439 -0.00554 -0.01079
Os34 -0.01178 0.00362 -0.02731
Os35 0.01623 -0.00070 0.03734
Os36 -0.03899 0.00049 -0.08707
Os37 0.03017 0.00209 0.02704
Os38 -0.01361 0.00241 -0.03809
Os39 -0.00028 0.00020 0.02493
Os40 0.01175 0.00276 0.17639

strain xz -2%
stress -0.4583 -0.2896 0.1559 0.0268 -3.8317 0.0007
Pd1 0.00567 0.00250 0.00411
Pd2 -0.00948 -0.00074 0.04324
Pd3 0.00886 -0.00039 0.00651
Pd4 -0.01054 -0.00459 -0.00099
Pd5 -0.02092 -0.00247 -0.04091
Pd6 0.04218 0.00201 -0.03467
Pd7 0.00370 0.00182 -0.00318
Pd8 0.01406 0.00185 0.03081
Pd9 -0.00187 -0.00209 0.01029
Pd10 -0.00473 0.00085 -0.00026
Pd11 0.01476 -0.00378 -0.00900
Pd12 0.00873 0.00395 0.00363
Pd13 0.02319 0.00021 0.02739
Pd14 0.00337 0.00159 0.00254
Pd15 -0.00057 0.00254 -0.00063
Pd16 0.00575 0.00088 -0.00949
Pd17 -0.09129 -0.00141 -0.07795
Pd18 0.00241 0.00092 0.00499
Pd19 0.00057 0.00359 0.06621
Pd20 0.02976 -0.00105 0.03544
Pd21 0.00116 -0.00203 0.00454
Pd22 -0.00984 -0.00489 -0.00814
Pd23 0.00065 0.00241 -0.02135
Pd24 -0.01560 -0.00576 -0.04454
Os1 -0.00135 0.00182 -0.04281
Os2 0.00711 0.00162 0.05823
Os3 -0.00496 0.00056 -0.02318
Os4 -0.00321 -0.00025 0.01752
Os5 0.01036 0.00561 -0.02862
Os6 0.00777 -0.00064 0.03505
Os7 -0.02047 0.00197 -0.01157
Os8 -0.00154 -0.00397 0.02206
Os9 0.14919 -0.00101 0.12846
Os10 0.01667 -0.00233 -0.09329
Os11 -0.01316 -0.00315 -0.03546
Os12 -0.00467 -0.00418 0.04585
Os13 -0.00361 0.00055 -0.04375
Os14 0.00618 -0.00148 0.03348
Os15 -0.02556 0.00024 -0.05042
Os16 0.01714 -0.00037 0.04044
Os17 -0.01130 0.00265 -0.02404
Os18 0.01145 -0.00230 0.01110
Os19 -0.00143 0.00031 0.19660
Os20 0.00538 -0.00014 -0.10286
Os21 -0.04115 0.00227 -0.10227
Os22 -0.03434 -0.00011 -0.02832
Os23 0.00645 -0.00121 0.04483
Os24 -0.03212 0.00458 -0.05322
Os25 0.02576 -0.00028 0.02557
Os26 -0.03463 -0.00013 0.01531
Os27 0.02510 -0.00282 0.03838
Os28 -0.03774 0.00117 -0.00481
Os29 -0.00387 -0.00681 -0.02903
Os30 -0.08057 0.00128 0.20266
Os31 -0.03234 0.00166 -0.18539
Os32 0.01647 0.00237 -0.02960
Os33 -0.00140 -0.00621 0.05151
Os34 0.01993 0.00452 -0.01150
Os35 -0.00420 -0.00098 0.00288
Os36 0.04804 -0.00042 0.05400
Os37 0.03182 0.00247 0.04439
Os38 -0.01374 0.00275 -0.00930
Os39 0.03157 0.00098 0.01214
Os40 -0.02903 0.00350 -0.15962

strain xy +2%
stress -0.2542 -0.2089 -0.0053 0.1809 -0.0359 3.6808
Pd1 0.00337 0.00016 0.00248
Pd2 -0.00659 -0.03015 0.00256
Pd3 0.00522 -0.01060 -0.00570
Pd4 -0.00363 -0.00178 -0.00257
Pd5 0.00746 0.04526 0.00077
Pd6 -0.01983 0.07118 0.00051
Pd7 0.00290 0.00223 -0.00233
Pd8 0.01368 -0.03560 -0.00955
Pd9 -0.00032 -0.01193 0.00201
Pd10 -0.00666 -0.00290 -0.00360
Pd11 0.00086 0.02143 0.00859
Pd12 0.00524 0.00197 0.00204
Pd13 0.00151 -0.05957 -0.00165
Pd14 0.00208 -0.00862 -0.00615
Pd15 -0.00233 -0.00052 -0.00165
Pd16 0.00584 0.01786 0.01550
Pd17 -0.01240 0.01854 -0.00034
Pd18 0.00395 0.00136 0.00383
Pd19 0.00687 -0.05099 0.00401
Pd20 0.01055 -0.02802 -0.00020
Pd21 0.00313 -0.00935 -0.00435
Pd22 -0.01003 -0.00377 -0.00545
Pd23 0.00076 0.02630 0.00541
Pd24 -0.01563 0.02942 -0.00388
Os1 0.01279 0.01778 -0.04613
Os2 -0.02254 -0.02740 0.03998
Os3 0.01535 0.01598 -0.04552
Os4 -0.02083 0.00068 0.04860
Os5 0.00234 0.04754 -0.01636
Os6 -0.00628 -0.02561 0.04725
Os7 -0.00593 0.00126 -0.04360
Os8 -0.01078 0.01102 0.03835
Os9 0.01188 -0.16591 0.03117
Os10 0.00237 0.13061 -0.02424
Os11 -0.00015 -0.01205 -0.05329
Os12 -0.01773 -0.01534 0.03588
Os13 0.00377 -0.03214 -0.06106
Os14 0.00002 0.03266 0.06251
Os15 0.00159 0.02674 -0.04250
Os16 0.00648 -0.00116 0.04625
Os17 -0.00372 -0.02940 -0.06166
Os18 -0.00502 0.03062 0.05596
Os19 -0.00539 -0.18032 0.00781
Os20 0.01121 -0.00637 -0.03357
Os21 -0.02585 0.14318 0.02945
Os22 -0.01397 0.00413 -0.05289
Os23 0.00113 -0.03894 0.04421
Os24 -0.01203 0.01073 -0.04619
Os25 0.00218 0.01032 0.05443
Os26 0.01195 -0.03306 -0.02275
Os27 0.01823 -0.02047 0.04486
Os28 -0.02295 -0.00452 -0.02915
Os29 -0.00086 -0.00606 0.02122
Os30 0.00018 -0.11451 0.01061
Os31 0.01513 0.19048 -0.03480
Os32 0.01233 -0.03873 -0.05142
Os33 0.00428 0.00745 0.04378
Os34 0.00917 -0.02519 -0.04448
Os35 -0.00063 0.05556 0.04410
Os36 0.00966 -0.15621 -0.04077
Os37 0.02402 0.03299 0.05875
Os38 -0.00678 -0.03871 -0.04584
Os39 0.00932 0.06277 0.04180
Os40 0.00006 0.15767 -0.01108

strain xy -2%
stress -0.2495 -0.2086 -0.0132 -0.1265 -0.0324 -3.6818
Pd1 0.00377 0.00431 0.00219
Pd2 -0.00651 0.02867 0.00274
Pd3 0.00633 0.01036 -0.00619
Pd4 -0.00447 -0.00758 -0.00366
Pd5 0.00657 -0.04894 0.00175
Pd6 -0.01954 -0.06807 0.00149
Pd7 0.00309 0.00179 -0.00276
Pd8 0.01336 0.03916 -0.00853
Pd9 0.00011 0.00864 0.00236
Pd10 -0.00670 0.00355 -0.00410
Pd11 0.00079 -0.02993 0.00852
Pd12 0.00565 0.00485 0.00081
Pd13 0.00158 0.06017 -0.00102
Pd14 0.00262 0.01280 -0.00350
Pd15 -0.00260 0.00488 -0.00173
Pd16 0.00507 -0.01500 0.01625
Pd17 -0.01215 -0.01937 -0.00099
Pd18 0.00476 -0.00012 0.00396
Pd19 0.00522 0.05789 0.00402
Pd20 0.01066 0.02466 -0.00028
Pd21 0.00253 0.00649 -0.00310
Pd22 -0.01033 -0.00661 -0.00463
Pd23 0.00051 -0.01947 0.00374
Pd24 -0.01501 -0.04232 -0.00354
Os1 0.01228 -0.01514 -0.04674
Os2 -0.02306 0.03111 0.04038
Os3 0.01706 -0.01593 -0.04496
Os4 -0.02097 -0.00005 0.04800
Os5 -0.00073 -0.03817 -0.01691
Os6 -0.00520 0.02544 0.04575
Os7 -0.00429 -0.00074 -0.04415
Os8 -0.00967 -0.01616 0.03698
Os9 0.01257 0.16593 0.02943
Os10 0.00221 -0.13486 -0.02645
Os11 0.00054 0.00538 -0.05267
Os12 -0.01865 0.00915 0.03488
Os13 0.00385 0.03170 -0.06074
Os14 -0.00213 -0.03414 0.06420
Os15 0.00167 -0.02657 -0.04207
Os16 0.00597 0.00147 0.04670
Os17 -0.00352 0.03211 -0.06012
Os18 -0.00549 -0.03376 0.05601
Os19 -0.00501 0.17818 0.00657
Os20 0.00904 0.00438 -0.03237
Os21 -0.02636 -0.13917 0.02648
Os22 -0.01524 -0.00593 -0.05181
Os23 0.00340 0.03808 0.04676
Os24 -0.01304 -0.00395 -0.04742
Os25 0.00328 -0.00948 0.05406
Os26 0.01029 0.02991 -0.02119
Os27 0.01806 0.01791 0.04610
Os28 -0.02589 0.00520 -0.03061
Os29 0.00094 -0.00436 0.02091
Os30 0.00317 0.12103 0.01123
Os31 0.01757 -0.18776 -0.03432
Os32 0.01238 0.04308 -0.05215
Os33 0.00537 -0.01889 0.04298
Os34 0.00921 0.03298 -0.04529
Os35 -0.00021 -0.05716 0.04405
Os36 0.00890 0.15655 -0.04220
Os37 0.02553 -0.02876 0.05883
Os38 -0.00834 0.04410 -0.04625
Os39 0.01090 -0.06157 0.04506
Os40 -0.00169 -0.15194 -0.01071
```

### The squeezed cell

Its vectors, as rows in Å, are:

```
 0.0000   2.7227   0.0000
-1.0503   0.0000   9.3727
35.1859  -1.3614  -0.0063
```

It returned this stress in GPa, positive in tension:

```
-3.8790   0.0021   0.0012
 0.0021  -3.8786   0.0366
 0.0012   0.0366  -3.8908
```

So its pressure is +3.8828 GPa from the relaxed cell's -0.0000, at a volume -1.20% from it. The largest force left on an atom is 6.6 meV/Å. Its displaced cells returned these forces in eV/Å, with the shifts in Å:

```
at rest
Pd1 0.00005 0.00108 0.00014
Pd2 -0.00220 -0.00313 -0.00096
Pd3 -0.00017 -0.00063 0.00023
Pd4 -0.00049 -0.00459 0.00031
Pd5 0.00353 -0.00337 0.00030
Pd6 0.00243 0.00187 -0.00173
Pd7 -0.00023 0.00247 0.00012
Pd8 -0.00339 0.00156 0.00032
Pd9 0.00048 -0.00072 0.00008
Pd10 -0.00022 0.00336 -0.00027
Pd11 0.00105 -0.00370 -0.00064
Pd12 -0.00034 0.00159 -0.00013
Pd13 -0.00320 -0.00147 -0.00111
Pd14 0.00012 -0.00183 0.00019
Pd15 -0.00026 0.00060 0.00019
Pd16 0.00050 0.00245 -0.00089
Pd17 0.00216 -0.00054 0.00293
Pd18 0.00008 -0.00071 -0.00009
Pd19 -0.00183 0.00506 -0.00027
Pd20 -0.00158 -0.00104 -0.00054
Pd21 0.00040 0.00147 0.00062
Pd22 -0.00008 -0.00171 0.00011
Pd23 0.00064 0.00370 0.00006
Pd24 0.00309 -0.00351 0.00046
Os1 0.00037 0.00061 0.00004
Os2 -0.00035 -0.00072 -0.00032
Os3 -0.00009 -0.00017 0.00005
Os4 -0.00026 -0.00069 0.00045
Os5 0.00122 0.00445 -0.00008
Os6 -0.00021 -0.00165 0.00015
Os7 0.00123 0.00054 0.00031
Os8 -0.00007 -0.00005 0.00034
Os9 -0.00287 0.00028 -0.00402
Os10 0.00122 0.00186 0.00031
Os11 0.00059 -0.00239 -0.00004
Os12 -0.00048 -0.00148 -0.00111
Os13 0.00031 0.00063 0.00052
Os14 -0.00122 0.00113 -0.00024
Os15 0.00062 0.00277 0.00070
Os16 -0.00014 0.00077 0.00025
Os17 0.00110 -0.00131 0.00024
Os18 0.00006 -0.00310 -0.00061
Os19 -0.00262 0.00094 -0.00006
Os20 -0.00027 -0.00182 0.00057
Os21 0.00452 0.00127 0.00069
Os22 0.00074 -0.00178 0.00005
Os23 -0.00130 0.00423 -0.00035
Os24 0.00075 0.00384 -0.00025
Os25 -0.00098 0.00246 -0.00020
Os26 -0.00016 -0.00165 0.00067
Os27 -0.00109 -0.00039 0.00047
Os28 0.00089 -0.00028 -0.00057
Os29 -0.00037 -0.00661 0.00047
Os30 -0.00365 0.00013 0.00279
Os31 0.00268 -0.00156 0.00065
Os32 -0.00010 0.00352 0.00005
Os33 -0.00063 -0.00434 -0.00078
Os34 -0.00016 0.00228 -0.00009
Os35 -0.00058 0.00035 0.00010
Os36 -0.00114 -0.00042 -0.00031
Os37 -0.00067 0.00257 -0.00014
Os38 0.00065 0.00015 -0.00056
Os39 -0.00012 -0.00064 -0.00021
Os40 0.00203 -0.00202 0.00060

Pd1 moved by 0.01499 -0.00058 0.00000
Pd1 -0.15766 0.00362 0.00194
Pd2 -0.00024 -0.00320 -0.00092
Pd3 0.04743 -0.00128 0.02478
Pd4 0.05219 -0.00531 0.02782
Pd5 0.00581 -0.00339 0.00048
Pd6 0.00256 0.00186 -0.00154
Pd7 -0.00490 0.00164 -0.00797
Pd8 -0.00389 0.00163 0.00007
Pd9 0.00104 -0.00079 0.00139
Pd10 0.03530 0.00350 -0.01953
Pd11 -0.00021 -0.00363 -0.00021
Pd12 -0.00249 0.00172 -0.00072
Pd13 -0.00362 -0.00146 -0.00098
Pd14 0.00002 -0.00182 -0.00103
Pd15 -0.00051 0.00057 -0.00157
Pd16 0.00008 0.00240 -0.00093
Pd17 0.00184 -0.00057 0.00288
Pd18 -0.00378 -0.00145 -0.00856
Pd19 -0.00218 0.00501 -0.00013
Pd20 -0.00240 -0.00096 -0.00028
Pd21 0.03241 0.00158 -0.01695
Pd22 0.00047 -0.00178 0.00133
Pd23 -0.00072 0.00381 -0.00013
Pd24 0.00287 -0.00346 0.00021
Os1 0.00043 0.00061 0.00006
Os2 -0.00077 -0.00071 -0.00064
Os3 -0.00021 -0.00014 -0.00001
Os4 -0.00009 -0.00068 0.00048
Os5 0.00129 0.00446 -0.00013
Os6 -0.00012 -0.00165 0.00014
Os7 0.00125 0.00051 0.00031
Os8 -0.00001 -0.00003 0.00025
Os9 -0.00329 0.00032 -0.00431
Os10 0.00158 0.00187 0.00050
Os11 0.00057 -0.00238 -0.00006
Os12 -0.00013 -0.00155 -0.00110
Os13 0.00027 0.00066 0.00062
Os14 -0.00123 0.00111 -0.00029
Os15 0.00082 0.00281 0.00098
Os16 -0.00013 0.00075 0.00024
Os17 0.00121 -0.00129 0.00032
Os18 -0.00008 -0.00310 -0.00061
Os19 -0.00251 0.00087 0.00056
Os20 0.00034 -0.00184 0.00040
Os21 0.00400 0.00126 0.00082
Os22 0.00072 -0.00177 0.00010
Os23 -0.00175 0.00428 -0.00041
Os24 0.00085 0.00384 -0.00019
Os25 -0.00091 0.00245 -0.00029
Os26 -0.00027 -0.00165 0.00093
Os27 -0.00117 -0.00039 0.00044
Os28 0.00084 -0.00029 -0.00059
Os29 -0.00027 -0.00662 0.00049
Os30 -0.00261 0.00015 0.00194
Os31 0.00318 -0.00153 0.00114
Os32 -0.00019 0.00350 0.00007
Os33 -0.00055 -0.00432 -0.00078
Os34 -0.00023 0.00223 -0.00004
Os35 -0.00059 0.00035 0.00015
Os36 -0.00121 -0.00042 -0.00036
Os37 -0.00070 0.00258 -0.00017
Os38 0.00062 0.00018 -0.00049
Os39 -0.00029 -0.00066 -0.00016
Os40 0.00193 -0.00201 0.00023

Pd1 moved by -0.01499 0.00058 0.00000
Pd1 0.15786 -0.00146 -0.00168
Pd2 -0.00426 -0.00306 -0.00100
Pd3 -0.05025 0.00010 -0.02585
Pd4 -0.05070 -0.00394 -0.02561
Pd5 0.00136 -0.00334 0.00011
Pd6 0.00229 0.00189 -0.00191
Pd7 0.00429 0.00328 0.00820
Pd8 -0.00287 0.00147 0.00057
Pd9 -0.00005 -0.00065 -0.00121
Pd10 -0.03388 0.00324 0.01781
Pd11 0.00218 -0.00377 -0.00106
Pd12 0.00183 0.00147 0.00048
Pd13 -0.00278 -0.00148 -0.00123
Pd14 0.00026 -0.00184 0.00145
Pd15 -0.00006 0.00063 0.00191
Pd16 0.00092 0.00250 -0.00089
Pd17 0.00247 -0.00051 0.00298
Pd18 0.00407 0.00004 0.00839
Pd19 -0.00148 0.00511 -0.00041
Pd20 -0.00069 -0.00111 -0.00083
Pd21 -0.03347 0.00133 0.01932
Pd22 -0.00063 -0.00165 -0.00109
Pd23 0.00192 0.00360 0.00026
Pd24 0.00332 -0.00355 0.00071
Os1 0.00032 0.00060 0.00001
Os2 0.00007 -0.00072 0.00000
Os3 0.00003 -0.00020 0.00010
Os4 -0.00042 -0.00070 0.00041
Os5 0.00114 0.00445 -0.00003
Os6 -0.00029 -0.00165 0.00016
Os7 0.00122 0.00058 0.00031
Os8 -0.00014 -0.00007 0.00045
Os9 -0.00242 0.00023 -0.00375
Os10 0.00088 0.00186 0.00012
Os11 0.00059 -0.00241 -0.00002
Os12 -0.00084 -0.00141 -0.00111
Os13 0.00035 0.00059 0.00042
Os14 -0.00120 0.00115 -0.00018
Os15 0.00038 0.00273 0.00042
Os16 -0.00014 0.00078 0.00025
Os17 0.00099 -0.00134 0.00016
Os18 0.00020 -0.00310 -0.00062
Os19 -0.00274 0.00101 -0.00069
Os20 -0.00087 -0.00180 0.00073
Os21 0.00506 0.00127 0.00058
Os22 0.00075 -0.00178 0.00000
Os23 -0.00086 0.00418 -0.00031
Os24 0.00065 0.00384 -0.00030
Os25 -0.00103 0.00247 -0.00010
Os26 -0.00006 -0.00165 0.00041
Os27 -0.00101 -0.00039 0.00051
Os28 0.00095 -0.00027 -0.00056
Os29 -0.00048 -0.00660 0.00045
Os30 -0.00468 0.00011 0.00366
Os31 0.00220 -0.00159 0.00016
Os32 -0.00001 0.00355 0.00004
Os33 -0.00072 -0.00435 -0.00076
Os34 -0.00008 0.00233 -0.00013
Os35 -0.00057 0.00036 0.00006
Os36 -0.00107 -0.00043 -0.00026
Os37 -0.00064 0.00257 -0.00010
Os38 0.00068 0.00013 -0.00063
Os39 0.00005 -0.00061 -0.00025
Os40 0.00214 -0.00203 0.00097

Pd1 moved by -0.00167 0.00000 0.01491
Pd1 0.01943 0.00112 -0.16176
Pd2 -0.00231 -0.00316 -0.00099
Pd3 0.01968 -0.00056 0.00202
Pd4 0.01999 -0.00454 0.00306
Pd5 0.00308 -0.00340 -0.00006
Pd6 0.00274 0.00185 -0.00186
Pd7 -0.00688 0.00238 0.06589
Pd8 -0.00321 0.00154 -0.00041
Pd9 0.00152 -0.00077 0.00240
Pd10 -0.02180 0.00345 0.00971
Pd11 0.00169 -0.00374 -0.00061
Pd12 -0.00087 0.00166 -0.00301
Pd13 -0.00323 -0.00142 -0.00118
Pd14 -0.00162 -0.00183 0.00143
Pd15 -0.00184 0.00059 0.00155
Pd16 0.00045 0.00253 -0.00092
Pd17 0.00218 -0.00048 0.00299
Pd18 -0.00833 -0.00076 0.06931
Pd19 -0.00173 0.00509 -0.00009
Pd20 -0.00114 -0.00107 -0.00082
Pd21 -0.02154 0.00145 0.01067
Pd22 0.00110 -0.00176 0.00250
Pd23 0.00066 0.00364 -0.00102
Pd24 0.00270 -0.00353 0.00046
Os1 0.00022 0.00064 0.00011
Os2 -0.00051 -0.00072 -0.00043
Os3 0.00000 -0.00012 0.00007
Os4 -0.00032 -0.00072 0.00041
Os5 0.00107 0.00438 -0.00020
Os6 -0.00027 -0.00170 0.00015
Os7 0.00121 0.00058 0.00039
Os8 -0.00006 0.00000 0.00020
Os9 -0.00289 0.00033 -0.00394
Os10 0.00138 0.00193 0.00046
Os11 0.00073 -0.00244 0.00000
Os12 -0.00072 -0.00153 -0.00096
Os13 0.00038 0.00059 0.00042
Os14 -0.00122 0.00115 -0.00012
Os15 0.00082 0.00274 0.00070
Os16 -0.00004 0.00082 0.00032
Os17 0.00105 -0.00137 0.00010
Os18 0.00022 -0.00309 -0.00058
Os19 -0.00251 0.00099 0.00015
Os20 -0.00029 -0.00183 0.00043
Os21 0.00455 0.00121 0.00049
Os22 0.00077 -0.00177 0.00001
Os23 -0.00118 0.00426 -0.00033
Os24 0.00063 0.00380 -0.00035
Os25 -0.00092 0.00248 -0.00014
Os26 0.00016 -0.00160 0.00055
Os27 -0.00109 -0.00041 0.00042
Os28 0.00063 -0.00023 -0.00053
Os29 -0.00054 -0.00663 0.00040
Os30 -0.00432 0.00008 0.00285
Os31 0.00295 -0.00158 0.00089
Os32 -0.00003 0.00354 0.00018
Os33 -0.00048 -0.00434 -0.00089
Os34 -0.00015 0.00228 0.00015
Os35 -0.00058 0.00038 -0.00009
Os36 -0.00123 -0.00046 -0.00008
Os37 -0.00074 0.00263 -0.00020
Os38 0.00073 0.00013 -0.00052
Os39 0.00015 -0.00064 -0.00037
Os40 0.00174 -0.00202 0.00061

Pd1 moved by 0.00167 0.00000 -0.01491
Pd1 -0.01930 0.00105 0.16201
Pd2 -0.00211 -0.00310 -0.00097
Pd3 -0.02038 -0.00071 -0.00153
Pd4 -0.02065 -0.00465 -0.00250
Pd5 0.00403 -0.00334 0.00069
Pd6 0.00210 0.00189 -0.00159
Pd7 0.00673 0.00255 -0.06938
Pd8 -0.00364 0.00158 0.00105
Pd9 -0.00058 -0.00068 -0.00224
Pd10 0.02221 0.00327 -0.01052
Pd11 0.00037 -0.00366 -0.00068
Pd12 0.00020 0.00152 0.00275
Pd13 -0.00319 -0.00152 -0.00104
Pd14 0.00180 -0.00182 -0.00098
Pd15 0.00138 0.00061 -0.00123
Pd16 0.00060 0.00237 -0.00087
Pd17 0.00214 -0.00060 0.00288
Pd18 0.00813 -0.00067 -0.06571
Pd19 -0.00193 0.00504 -0.00047
Pd20 -0.00199 -0.00100 -0.00027
Pd21 0.02150 0.00148 -0.00915
Pd22 -0.00123 -0.00166 -0.00227
Pd23 0.00070 0.00377 0.00115
Pd24 0.00347 -0.00348 0.00045
Os1 0.00052 0.00058 -0.00003
Os2 -0.00017 -0.00072 -0.00020
Os3 -0.00018 -0.00021 0.00002
Os4 -0.00020 -0.00066 0.00049
Os5 0.00139 0.00452 0.00003
Os6 -0.00014 -0.00159 0.00015
Os7 0.00125 0.00051 0.00022
Os8 -0.00010 -0.00009 0.00048
Os9 -0.00286 0.00023 -0.00411
Os10 0.00105 0.00179 0.00015
Os11 0.00045 -0.00234 -0.00008
Os12 -0.00024 -0.00143 -0.00125
Os13 0.00025 0.00066 0.00063
Os14 -0.00123 0.00111 -0.00036
Os15 0.00040 0.00280 0.00071
Os16 -0.00022 0.00072 0.00017
Os17 0.00114 -0.00125 0.00038
Os18 -0.00009 -0.00311 -0.00065
Os19 -0.00272 0.00088 -0.00024
Os20 -0.00025 -0.00181 0.00069
Os21 0.00447 0.00133 0.00091
Os22 0.00071 -0.00179 0.00009
Os23 -0.00141 0.00420 -0.00038
Os24 0.00086 0.00388 -0.00014
Os25 -0.00104 0.00243 -0.00025
Os26 -0.00049 -0.00170 0.00079
Os27 -0.00109 -0.00037 0.00053
Os28 0.00114 -0.00032 -0.00063
Os29 -0.00021 -0.00659 0.00053
Os30 -0.00298 0.00018 0.00273
Os31 0.00240 -0.00155 0.00040
Os32 -0.00017 0.00351 -0.00008
Os33 -0.00077 -0.00434 -0.00066
Os34 -0.00016 0.00228 -0.00032
Os35 -0.00058 0.00033 0.00030
Os36 -0.00103 -0.00038 -0.00053
Os37 -0.00059 0.00252 -0.00008
Os38 0.00056 0.00019 -0.00060
Os39 -0.00038 -0.00064 -0.00004
Os40 0.00232 -0.00201 0.00060

Pd2 moved by 0.01499 -0.00058 0.00000
Pd1 0.00211 0.00108 0.00028
Pd2 -0.17642 -0.00032 0.00597
Pd3 0.03279 -0.00059 -0.01885
Pd4 -0.00027 -0.00456 0.00016
Pd5 0.00350 -0.00335 0.00021
Pd6 0.00253 0.00188 -0.00168
Pd7 -0.00136 0.00251 0.00071
Pd8 -0.00787 0.00085 -0.00908
Pd9 0.00062 -0.00071 -0.00162
Pd10 -0.00032 0.00336 0.00013
Pd11 0.00109 -0.00371 -0.00079
Pd12 -0.00045 0.00158 -0.00044
Pd13 -0.00565 -0.00149 -0.00172
Pd14 0.00048 -0.00180 0.00217
Pd15 -0.00067 0.00058 0.00024
Pd16 0.00068 0.00250 -0.00078
Pd17 0.00207 -0.00055 0.00288
Pd18 -0.00034 -0.00067 -0.00003
Pd19 0.04218 0.00516 -0.02732
Pd20 -0.00353 -0.00178 -0.00579
Pd21 0.04589 0.00070 0.02617
Pd22 0.00003 -0.00173 -0.00002
Pd23 0.00029 0.00367 0.00002
Pd24 0.00320 -0.00350 0.00035
Os1 0.00077 0.00058 -0.00014
Os2 -0.00041 -0.00068 -0.00038
Os3 -0.00013 -0.00019 -0.00013
Os4 -0.00051 -0.00063 0.00047
Os5 0.01645 0.00433 0.00600
Os6 -0.00025 -0.00162 0.00023
Os7 0.00088 0.00050 -0.00001
Os8 -0.00010 -0.00009 -0.00053
Os9 0.03426 -0.00038 0.01866
Os10 0.00146 0.00180 0.00049
Os11 0.00056 -0.00237 -0.00021
Os12 -0.00015 -0.00140 -0.00102
Os13 0.00013 0.00062 0.00062
Os14 -0.00118 0.00111 -0.00004
Os15 0.00026 0.00275 0.00108
Os16 0.00001 0.00080 0.00050
Os17 0.00087 -0.00132 0.00004
Os18 0.00115 -0.00307 -0.00046
Os19 -0.00072 0.00097 0.00096
Os20 -0.00017 -0.00181 0.00047
Os21 0.00444 0.00122 0.00070
Os22 0.00068 -0.00175 0.00005
Os23 -0.00170 0.00416 -0.00034
Os24 0.00082 0.00388 -0.00026
Os25 -0.00100 0.00247 -0.00014
Os26 -0.00045 -0.00167 -0.00032
Os27 -0.00114 -0.00041 0.00036
Os28 0.00080 -0.00036 -0.00043
Os29 0.00013 -0.00658 0.00014
Os30 -0.00139 0.00015 0.00050
Os31 0.00274 -0.00161 0.00080
Os32 0.00020 0.00347 -0.00005
Os33 -0.00055 -0.00429 -0.00072
Os34 -0.00033 0.00223 0.00005
Os35 -0.00054 0.00037 0.00011
Os36 0.00353 -0.00041 0.00206
Os37 -0.00013 0.00261 -0.00025
Os38 -0.00110 0.00015 -0.00043
Os39 -0.00071 -0.00061 0.00003
Os40 0.00192 -0.00202 0.00038

Pd2 moved by -0.01499 0.00058 0.00000
Pd1 -0.00192 0.00108 0.00003
Pd2 0.17405 -0.00595 -0.00821
Pd3 -0.03121 -0.00066 0.01819
Pd4 -0.00070 -0.00463 0.00045
Pd5 0.00356 -0.00338 0.00039
Pd6 0.00232 0.00186 -0.00178
Pd7 0.00084 0.00243 -0.00042
Pd8 0.00091 0.00225 0.00993
Pd9 0.00031 -0.00073 0.00172
Pd10 -0.00011 0.00336 -0.00066
Pd11 0.00100 -0.00369 -0.00050
Pd12 -0.00024 0.00160 0.00017
Pd13 -0.00073 -0.00145 -0.00047
Pd14 -0.00025 -0.00185 -0.00178
Pd15 0.00012 0.00062 0.00017
Pd16 0.00033 0.00240 -0.00101
Pd17 0.00224 -0.00053 0.00299
Pd18 0.00044 -0.00075 -0.00018
Pd19 -0.04841 0.00494 0.02864
Pd20 0.00041 -0.00029 0.00460
Pd21 -0.04274 0.00215 -0.02346
Pd22 -0.00021 -0.00170 0.00023
Pd23 0.00099 0.00373 0.00012
Pd24 0.00298 -0.00351 0.00056
Os1 -0.00002 0.00064 0.00023
Os2 -0.00029 -0.00075 -0.00026
Os3 -0.00005 -0.00014 0.00023
Os4 0.00000 -0.00075 0.00042
Os5 -0.01435 0.00459 -0.00627
Os6 -0.00020 -0.00168 0.00005
Os7 0.00156 0.00059 0.00064
Os8 0.00000 0.00000 0.00123
Os9 -0.04293 0.00101 -0.02868
Os10 0.00098 0.00193 0.00012
Os11 0.00062 -0.00242 0.00012
Os12 -0.00082 -0.00156 -0.00119
Os13 0.00049 0.00063 0.00041
Os14 -0.00125 0.00116 -0.00043
Os15 0.00097 0.00279 0.00031
Os16 -0.00028 0.00074 0.00000
Os17 0.00132 -0.00131 0.00043
Os18 -0.00099 -0.00313 -0.00077
Os19 -0.00453 0.00091 -0.00107
Os20 -0.00037 -0.00184 0.00066
Os21 0.00460 0.00131 0.00069
Os22 0.00081 -0.00180 0.00006
Os23 -0.00090 0.00430 -0.00038
Os24 0.00069 0.00380 -0.00023
Os25 -0.00097 0.00245 -0.00026
Os26 0.00010 -0.00163 0.00175
Os27 -0.00104 -0.00037 0.00058
Os28 0.00099 -0.00020 -0.00071
Os29 -0.00091 -0.00663 0.00080
Os30 -0.00598 0.00012 0.00508
Os31 0.00263 -0.00152 0.00051
Os32 -0.00039 0.00358 0.00016
Os33 -0.00072 -0.00439 -0.00083
Os34 0.00001 0.00233 -0.00022
Os35 -0.00061 0.00034 0.00009
Os36 -0.00603 -0.00044 -0.00267
Os37 -0.00123 0.00254 -0.00002
Os38 0.00242 0.00016 -0.00070
Os39 0.00051 -0.00066 -0.00044
Os40 0.00214 -0.00202 0.00083

Pd2 moved by -0.00167 0.00000 0.01491
Pd1 -0.00013 0.00109 0.00013
Pd2 0.02467 -0.00309 -0.17820
Pd3 -0.01809 -0.00064 0.00875
Pd4 -0.00053 -0.00454 -0.00008
Pd5 0.00350 -0.00335 0.00054
Pd6 0.00243 0.00187 -0.00176
Pd7 -0.00048 0.00247 -0.00021
Pd8 -0.01043 0.00153 0.07407
Pd9 -0.00085 -0.00073 0.00113
Pd10 0.00016 0.00336 -0.00028
Pd11 0.00090 -0.00370 -0.00066
Pd12 -0.00029 0.00156 -0.00033
Pd13 -0.00310 -0.00141 -0.00194
Pd14 0.00193 -0.00184 0.00313
Pd15 -0.00042 0.00064 0.00045
Pd16 0.00053 0.00247 -0.00078
Pd17 0.00244 -0.00051 0.00301
Pd18 -0.00002 -0.00063 -0.00063
Pd19 -0.03259 0.00508 0.01279
Pd20 -0.01152 -0.00116 0.06286
Pd21 0.01892 0.00148 0.00263
Pd22 -0.00018 -0.00178 -0.00005
Pd23 0.00063 0.00370 0.00003
Pd24 0.00306 -0.00352 0.00048
Os1 0.00056 0.00063 -0.00002
Os2 -0.00052 -0.00074 -0.00053
Os3 -0.00013 -0.00013 -0.00002
Os4 -0.00004 -0.00069 0.00042
Os5 0.00702 0.00450 0.00221
Os6 -0.00076 -0.00166 0.00005
Os7 0.00182 0.00055 0.00033
Os8 0.00011 0.00000 0.00053
Os9 0.01284 0.00027 0.00008
Os10 0.00110 0.00190 0.00014
Os11 0.00084 -0.00242 -0.00011
Os12 -0.00075 -0.00145 -0.00111
Os13 0.00026 0.00069 0.00059
Os14 -0.00107 0.00116 -0.00014
Os15 -0.00018 0.00280 -0.00206
Os16 -0.00021 0.00072 0.00026
Os17 0.00032 -0.00127 0.00020
Os18 0.00120 -0.00312 -0.00021
Os19 0.00072 0.00085 0.00705
Os20 -0.00015 -0.00187 0.00064
Os21 0.00424 0.00125 0.00047
Os22 0.00119 -0.00177 -0.00005
Os23 -0.00085 0.00419 -0.00052
Os24 0.00061 0.00384 -0.00053
Os25 -0.00130 0.00241 -0.00026
Os26 0.00029 -0.00165 0.00026
Os27 -0.00095 -0.00041 0.00029
Os28 -0.00003 -0.00025 -0.00046
Os29 -0.00060 -0.00661 0.00063
Os30 -0.00540 0.00021 0.00445
Os31 0.00264 -0.00157 0.00077
Os32 -0.00038 0.00351 0.00022
Os33 -0.00051 -0.00431 -0.00066
Os34 -0.00020 0.00225 0.00017
Os35 -0.00068 0.00040 0.00009
Os36 -0.00491 -0.00043 0.00127
Os37 -0.00048 0.00259 0.00005
Os38 0.00066 0.00007 -0.00025
Os39 0.00102 -0.00069 -0.00025
Os40 0.00213 -0.00208 0.00092

Pd2 moved by 0.00167 0.00000 -0.01491
Pd1 0.00024 0.00107 0.00016
Pd2 -0.02846 -0.00317 0.17688
Pd3 0.01852 -0.00062 -0.00852
Pd4 -0.00045 -0.00465 0.00070
Pd5 0.00356 -0.00338 0.00006
Pd6 0.00242 0.00187 -0.00170
Pd7 0.00005 0.00247 0.00045
Pd8 0.00416 0.00158 -0.07761
Pd9 0.00187 -0.00072 -0.00100
Pd10 -0.00059 0.00337 -0.00026
Pd11 0.00120 -0.00370 -0.00062
Pd12 -0.00038 0.00163 0.00006
Pd13 -0.00321 -0.00152 -0.00026
Pd14 -0.00166 -0.00181 -0.00273
Pd15 -0.00011 0.00056 -0.00005
Pd16 0.00047 0.00243 -0.00101
Pd17 0.00187 -0.00056 0.00286
Pd18 0.00017 -0.00080 0.00042
Pd19 0.02776 0.00504 -0.01298
Pd20 0.00792 -0.00091 -0.06031
Pd21 -0.01783 0.00146 -0.00150
Pd22 0.00000 -0.00165 0.00026
Pd23 0.00066 0.00371 0.00011
Pd24 0.00313 -0.00349 0.00044
Os1 0.00020 0.00058 0.00010
Os2 -0.00018 -0.00070 -0.00011
Os3 -0.00005 -0.00021 0.00012
Os4 -0.00049 -0.00068 0.00048
Os5 -0.00437 0.00441 -0.00230
Os6 0.00035 -0.00164 0.00025
Os7 0.00065 0.00054 0.00028
Os8 -0.00029 -0.00010 0.00018
Os9 -0.01923 0.00028 -0.00814
Os10 0.00133 0.00182 0.00046
Os11 0.00034 -0.00237 0.00002
Os12 -0.00021 -0.00152 -0.00110
Os13 0.00035 0.00057 0.00045
Os14 -0.00137 0.00111 -0.00033
Os15 0.00144 0.00273 0.00345
Os16 -0.00005 0.00082 0.00025
Os17 0.00185 -0.00135 0.00026
Os18 -0.00106 -0.00308 -0.00098
Os19 -0.00613 0.00103 -0.00737
Os20 -0.00039 -0.00177 0.00049
Os21 0.00479 0.00128 0.00092
Os22 0.00029 -0.00178 0.00015
Os23 -0.00174 0.00427 -0.00019
Os24 0.00089 0.00384 0.00004
Os25 -0.00066 0.00250 -0.00013
Os26 -0.00061 -0.00165 0.00107
Os27 -0.00122 -0.00037 0.00065
Os28 0.00177 -0.00030 -0.00069
Os29 -0.00012 -0.00660 0.00030
Os30 -0.00203 0.00005 0.00126
Os31 0.00271 -0.00155 0.00053
Os32 0.00018 0.00354 -0.00011
Os33 -0.00075 -0.00437 -0.00088
Os34 -0.00011 0.00231 -0.00034
Os35 -0.00050 0.00031 0.00011
Os36 0.00264 -0.00041 -0.00194
Os37 -0.00081 0.00256 -0.00032
Os38 0.00058 0.00024 -0.00088
Os39 -0.00124 -0.00059 -0.00014
Os40 0.00194 -0.00195 0.00029

Pd3 moved by 0.01499 -0.00058 0.00000
Pd1 0.05007 0.00035 0.02653
Pd2 0.02882 -0.00308 -0.01523
Pd3 -0.15481 0.00216 0.00213
Pd4 -0.00163 -0.00447 -0.00018
Pd5 0.00354 -0.00335 -0.00011
Pd6 0.00254 0.00189 -0.00180
Pd7 0.03493 0.00252 -0.01881
Pd8 0.04150 0.00088 0.02190
Pd9 -0.00436 -0.00151 -0.00849
Pd10 0.00238 0.00333 -0.00022
Pd11 0.00114 -0.00368 -0.00014
Pd12 -0.00049 0.00158 -0.00188
Pd13 -0.00287 -0.00149 0.00026
Pd14 -0.00154 -0.00171 -0.00030
Pd15 -0.00162 0.00064 0.00088
Pd16 -0.00002 0.00243 -0.00098
Pd17 0.00214 -0.00053 0.00277
Pd18 0.00051 -0.00074 0.00111
Pd19 -0.00304 0.00508 0.00072
Pd20 -0.00111 -0.00105 -0.00205
Pd21 -0.00439 0.00062 -0.00739
Pd22 -0.00029 -0.00172 0.00013
Pd23 0.00049 0.00365 0.00014
Pd24 0.00312 -0.00351 0.00064
Os1 0.00040 0.00061 -0.00006
Os2 -0.00037 -0.00067 -0.00026
Os3 -0.00012 -0.00022 0.00011
Os4 -0.00012 -0.00063 0.00044
Os5 -0.00026 0.00452 0.00036
Os6 -0.00010 -0.00165 0.00016
Os7 0.00087 0.00056 0.00018
Os8 -0.00009 -0.00006 0.00071
Os9 0.00263 0.00024 -0.00549
Os10 0.00119 0.00188 0.00017
Os11 0.00078 -0.00244 0.00015
Os12 -0.00026 -0.00145 -0.00108
Os13 0.00027 0.00064 0.00048
Os14 -0.00141 0.00113 -0.00023
Os15 0.00209 0.00269 0.00140
Os16 -0.00042 0.00077 0.00029
Os17 0.00109 -0.00131 0.00018
Os18 0.00017 -0.00314 -0.00057
Os19 -0.00194 0.00099 0.00008
Os20 -0.00024 -0.00180 0.00058
Os21 0.00449 0.00125 0.00070
Os22 0.00072 -0.00179 -0.00010
Os23 -0.00113 0.00418 -0.00026
Os24 0.00055 0.00380 -0.00028
Os25 -0.00094 0.00248 -0.00010
Os26 0.00039 -0.00166 -0.00005
Os27 -0.00076 -0.00038 0.00041
Os28 0.00041 -0.00030 -0.00064
Os29 -0.00028 -0.00657 0.00054
Os30 -0.00376 0.00017 0.00377
Os31 0.00283 -0.00160 0.00062
Os32 -0.00014 0.00352 0.00011
Os33 -0.00079 -0.00435 -0.00084
Os34 -0.00001 0.00232 -0.00022
Os35 -0.00071 0.00034 0.00020
Os36 -0.00194 -0.00045 -0.00046
Os37 -0.00076 0.00263 -0.00010
Os38 0.00131 0.00012 -0.00040
Os39 -0.00051 -0.00057 -0.00084
Os40 0.00185 -0.00204 0.00072

Pd3 moved by -0.01499 0.00058 0.00000
Pd1 -0.04760 0.00173 -0.02471
Pd2 -0.03519 -0.00320 0.01442
Pd3 0.15508 -0.00343 -0.00170
Pd4 0.00058 -0.00471 0.00079
Pd5 0.00352 -0.00338 0.00069
Pd6 0.00232 0.00185 -0.00165
Pd7 -0.03351 0.00243 0.01791
Pd8 -0.05078 0.00231 -0.02270
Pd9 0.00517 0.00006 0.00870
Pd10 -0.00271 0.00339 -0.00031
Pd11 0.00097 -0.00372 -0.00115
Pd12 -0.00024 0.00161 0.00158
Pd13 -0.00352 -0.00145 -0.00245
Pd14 0.00182 -0.00195 0.00070
Pd15 0.00101 0.00056 -0.00045
Pd16 0.00099 0.00248 -0.00080
Pd17 0.00218 -0.00055 0.00309
Pd18 -0.00037 -0.00069 -0.00128
Pd19 -0.00061 0.00504 -0.00126
Pd20 -0.00203 -0.00102 0.00097
Pd21 0.00530 0.00232 0.00857
Pd22 0.00012 -0.00171 0.00008
Pd23 0.00077 0.00376 -0.00004
Pd24 0.00307 -0.00351 0.00029
Os1 0.00035 0.00061 0.00014
Os2 -0.00032 -0.00077 -0.00037
Os3 -0.00006 -0.00011 -0.00002
Os4 -0.00039 -0.00074 0.00046
Os5 0.00274 0.00439 -0.00054
Os6 -0.00033 -0.00165 0.00014
Os7 0.00158 0.00053 0.00044
Os8 -0.00005 -0.00004 -0.00003
Os9 -0.00864 0.00032 -0.00250
Os10 0.00124 0.00185 0.00045
Os11 0.00039 -0.00235 -0.00024
Os12 -0.00070 -0.00151 -0.00113
Os13 0.00034 0.00062 0.00056
Os14 -0.00103 0.00114 -0.00024
Os15 -0.00088 0.00285 0.00001
Os16 0.00015 0.00077 0.00021
Os17 0.00110 -0.00131 0.00029
Os18 -0.00002 -0.00305 -0.00066
Os19 -0.00333 0.00089 -0.00024
Os20 -0.00030 -0.00185 0.00055
Os21 0.00456 0.00128 0.00068
Os22 0.00076 -0.00176 0.00020
Os23 -0.00147 0.00429 -0.00045
Os24 0.00095 0.00387 -0.00021
Os25 -0.00102 0.00244 -0.00029
Os26 -0.00072 -0.00164 0.00138
Os27 -0.00141 -0.00040 0.00054
Os28 0.00134 -0.00025 -0.00051
Os29 -0.00045 -0.00665 0.00040
Os30 -0.00354 0.00009 0.00180
Os31 0.00252 -0.00152 0.00068
Os32 -0.00004 0.00353 0.00000
Os33 -0.00047 -0.00433 -0.00071
Os34 -0.00031 0.00224 0.00004
Os35 -0.00046 0.00037 0.00000
Os36 -0.00033 -0.00039 -0.00015
Os37 -0.00058 0.00252 -0.00017
Os38 -0.00001 0.00019 -0.00073
Os39 0.00028 -0.00070 0.00043
Os40 0.00222 -0.00200 0.00048

Pd3 moved by -0.00167 0.00000 0.01491
Pd1 0.01990 0.00105 0.00186
Pd2 -0.02463 -0.00316 0.00739
Pd3 0.01904 -0.00077 -0.16300
Pd4 -0.00072 -0.00452 -0.00035
Pd5 0.00342 -0.00334 0.00022
Pd6 0.00248 0.00186 -0.00172
Pd7 -0.02176 0.00255 0.00989
Pd8 0.01677 0.00163 0.00360
Pd9 -0.00588 -0.00077 0.06575
Pd10 -0.00059 0.00334 -0.00106
Pd11 0.00119 -0.00376 -0.00076
Pd12 -0.00146 0.00161 0.00097
Pd13 -0.00172 -0.00150 0.00122
Pd14 -0.00018 -0.00180 -0.00105
Pd15 0.00039 0.00061 -0.00016
Pd16 0.00092 0.00244 -0.00098
Pd17 0.00207 -0.00045 0.00298
Pd18 0.00159 -0.00077 0.00229
Pd19 -0.00122 0.00511 -0.00127
Pd20 -0.00294 -0.00100 0.00097
Pd21 -0.00870 0.00150 0.07080
Pd22 -0.00001 -0.00172 0.00020
Pd23 0.00034 0.00376 0.00050
Pd24 0.00312 -0.00354 0.00053
Os1 0.00063 0.00063 0.00008
Os2 -0.00037 -0.00075 -0.00029
Os3 -0.00013 -0.00015 0.00015
Os4 -0.00034 -0.00069 0.00037
Os5 0.00163 0.00444 0.00040
Os6 -0.00035 -0.00166 0.00011
Os7 0.00106 0.00055 0.00035
Os8 0.00005 -0.00002 0.00028
Os9 -0.00398 0.00026 -0.00350
Os10 0.00128 0.00195 0.00026
Os11 0.00060 -0.00243 0.00002
Os12 -0.00028 -0.00141 -0.00150
Os13 0.00028 0.00056 0.00064
Os14 -0.00130 0.00115 -0.00035
Os15 0.00134 0.00282 0.00106
Os16 -0.00024 0.00085 0.00013
Os17 0.00131 -0.00133 0.00047
Os18 -0.00006 -0.00310 -0.00074
Os19 -0.00272 0.00092 -0.00061
Os20 -0.00030 -0.00184 0.00062
Os21 0.00450 0.00121 0.00065
Os22 0.00049 -0.00176 0.00009
Os23 -0.00146 0.00428 -0.00039
Os24 0.00097 0.00379 -0.00015
Os25 -0.00095 0.00244 -0.00025
Os26 -0.00034 -0.00165 0.00101
Os27 -0.00109 -0.00044 0.00050
Os28 0.00105 -0.00024 -0.00045
Os29 -0.00061 -0.00668 0.00024
Os30 -0.00343 0.00011 0.00246
Os31 0.00249 -0.00160 0.00057
Os32 -0.00013 0.00347 0.00004
Os33 -0.00054 -0.00434 -0.00076
Os34 -0.00026 0.00230 -0.00010
Os35 -0.00058 0.00039 -0.00001
Os36 -0.00181 -0.00045 -0.00044
Os37 -0.00035 0.00262 -0.00013
Os38 0.00033 0.00011 -0.00062
Os39 0.00018 -0.00058 0.00009
Os40 0.00203 -0.00207 0.00086

Pd3 moved by 0.00167 0.00000 -0.01491
Pd1 -0.01954 0.00111 -0.00162
Pd2 0.01933 -0.00311 -0.00906
Pd3 -0.01926 -0.00049 0.16332
Pd4 -0.00021 -0.00466 0.00096
Pd5 0.00365 -0.00339 0.00039
Pd6 0.00237 0.00188 -0.00173
Pd7 0.02222 0.00239 -0.00990
Pd8 -0.02390 0.00147 -0.00286
Pd9 0.00721 -0.00067 -0.06937
Pd10 0.00015 0.00338 0.00053
Pd11 0.00091 -0.00365 -0.00051
Pd12 0.00082 0.00157 -0.00129
Pd13 -0.00470 -0.00144 -0.00345
Pd14 0.00045 -0.00185 0.00148
Pd15 -0.00097 0.00059 0.00054
Pd16 0.00007 0.00246 -0.00078
Pd17 0.00225 -0.00063 0.00288
Pd18 -0.00140 -0.00066 -0.00243
Pd19 -0.00242 0.00502 0.00071
Pd20 -0.00026 -0.00107 -0.00199
Pd21 0.00911 0.00144 -0.06573
Pd22 -0.00012 -0.00170 0.00000
Pd23 0.00095 0.00365 -0.00037
Pd24 0.00305 -0.00346 0.00037
Os1 0.00012 0.00059 0.00000
Os2 -0.00031 -0.00069 -0.00035
Os3 -0.00006 -0.00019 -0.00006
Os4 -0.00017 -0.00069 0.00052
Os5 0.00082 0.00447 -0.00053
Os6 -0.00007 -0.00163 0.00018
Os7 0.00138 0.00054 0.00027
Os8 -0.00017 -0.00008 0.00039
Os9 -0.00182 0.00030 -0.00458
Os10 0.00116 0.00178 0.00036
Os11 0.00058 -0.00236 -0.00010
Os12 -0.00068 -0.00156 -0.00072
Os13 0.00035 0.00069 0.00040
Os14 -0.00115 0.00112 -0.00012
Os15 -0.00006 0.00272 0.00036
Os16 -0.00003 0.00068 0.00037
Os17 0.00088 -0.00129 0.00001
Os18 0.00020 -0.00310 -0.00048
Os19 -0.00257 0.00096 0.00044
Os20 -0.00023 -0.00180 0.00051
Os21 0.00453 0.00133 0.00073
Os22 0.00098 -0.00180 0.00001
Os23 -0.00114 0.00418 -0.00032
Os24 0.00053 0.00389 -0.00034
Os25 -0.00100 0.00248 -0.00014
Os26 0.00003 -0.00166 0.00032
Os27 -0.00109 -0.00034 0.00045
Os28 0.00072 -0.00031 -0.00070
Os29 -0.00014 -0.00654 0.00069
Os30 -0.00391 0.00016 0.00312
Os31 0.00286 -0.00152 0.00073
Os32 -0.00006 0.00357 0.00008
Os33 -0.00073 -0.00434 -0.00079
Os34 -0.00005 0.00226 -0.00007
Os35 -0.00059 0.00033 0.00022
Os36 -0.00048 -0.00040 -0.00018
Os37 -0.00099 0.00253 -0.00014
Os38 0.00097 0.00020 -0.00050
Os39 -0.00042 -0.00069 -0.00050
Os40 0.00203 -0.00196 0.00034

Pd4 moved by 0.01499 -0.00058 0.00000
Pd1 0.05026 0.00041 0.02557
Pd2 -0.00199 -0.00307 -0.00098
Pd3 -0.00124 -0.00050 -0.00015
Pd4 -0.15471 -0.00193 -0.00234
Pd5 0.03331 -0.00317 -0.01429
Pd6 0.00444 0.00185 -0.00059
Pd7 0.00026 0.00242 0.00152
Pd8 -0.00349 0.00156 0.00018
Pd9 0.00020 -0.00075 -0.00002
Pd10 -0.00473 0.00240 -0.00777
Pd11 0.00085 -0.00370 -0.00139
Pd12 -0.00050 0.00164 -0.00155
Pd13 -0.00328 -0.00152 -0.00103
Pd14 -0.00106 -0.00176 0.00071
Pd15 -0.00182 0.00071 -0.00025
Pd16 0.00114 0.00236 0.00051
Pd17 0.00213 -0.00057 0.00263
Pd18 0.03203 -0.00065 -0.01696
Pd19 -0.00168 0.00508 -0.00039
Pd20 -0.00168 -0.00110 -0.00037
Pd21 0.00273 0.00143 0.00080
Pd22 -0.00435 -0.00243 -0.00955
Pd23 0.05046 0.00299 0.02622
Pd24 0.00305 -0.00347 0.00007
Os1 0.00034 0.00060 0.00008
Os2 0.00040 -0.00076 -0.00069
Os3 -0.00020 -0.00018 -0.00013
Os4 -0.00033 -0.00066 0.00046
Os5 0.00177 0.00442 -0.00011
Os6 -0.00010 -0.00162 0.00009
Os7 0.00121 0.00051 0.00033
Os8 -0.00015 -0.00003 0.00030
Os9 -0.00332 0.00026 -0.00424
Os10 0.00074 0.00186 0.00032
Os11 0.00062 -0.00239 -0.00002
Os12 -0.00076 -0.00148 -0.00090
Os13 0.00045 0.00063 0.00080
Os14 -0.00133 0.00113 -0.00025
Os15 0.00048 0.00286 0.00073
Os16 0.00000 0.00072 0.00027
Os17 0.00088 -0.00130 0.00028
Os18 0.00003 -0.00312 -0.00064
Os19 -0.00230 0.00090 0.00012
Os20 0.00001 -0.00175 0.00079
Os21 0.00454 0.00121 -0.00072
Os22 0.00078 -0.00177 0.00006
Os23 -0.00125 0.00426 -0.00054
Os24 0.00098 0.00383 -0.00039
Os25 -0.00107 0.00248 -0.00029
Os26 -0.00022 -0.00174 0.00078
Os27 -0.00109 -0.00040 0.00045
Os28 0.00098 -0.00028 -0.00054
Os29 -0.00053 -0.00659 0.00035
Os30 -0.00357 0.00019 0.00261
Os31 0.00266 -0.00151 0.00138
Os32 -0.00002 0.00355 0.00010
Os33 -0.00070 -0.00436 -0.00077
Os34 -0.00012 0.00230 -0.00006
Os35 -0.00083 0.00033 0.00009
Os36 -0.00113 -0.00040 -0.00018
Os37 -0.00059 0.00257 -0.00004
Os38 0.00045 0.00015 -0.00057
Os39 0.00000 -0.00063 -0.00021
Os40 0.00196 -0.00207 0.00033

Pd4 moved by -0.01499 0.00058 0.00000
Pd1 -0.05263 0.00183 -0.02684
Pd2 -0.00242 -0.00320 -0.00094
Pd3 0.00097 -0.00077 0.00062
Pd4 0.15356 -0.00726 0.00274
Pd5 -0.02448 -0.00355 0.01388
Pd6 0.00043 0.00190 -0.00285
Pd7 -0.00069 0.00252 -0.00126
Pd8 -0.00329 0.00155 0.00047
Pd9 0.00078 -0.00069 0.00019
Pd10 0.00419 0.00430 0.00731
Pd11 0.00122 -0.00370 0.00009
Pd12 -0.00011 0.00155 0.00133
Pd13 -0.00309 -0.00142 -0.00119
Pd14 0.00139 -0.00190 -0.00036
Pd15 0.00127 0.00049 0.00064
Pd16 -0.00016 0.00254 -0.00230
Pd17 0.00220 -0.00051 0.00323
Pd18 -0.03366 -0.00080 0.01789
Pd19 -0.00197 0.00504 -0.00015
Pd20 -0.00150 -0.00097 -0.00072
Pd21 -0.00205 0.00150 0.00044
Pd22 0.00436 -0.00099 0.00980
Pd23 -0.04667 0.00434 -0.02448
Pd24 0.00311 -0.00354 0.00084
Os1 0.00040 0.00061 -0.00001
Os2 -0.00107 -0.00067 0.00006
Os3 0.00001 -0.00016 0.00022
Os4 -0.00020 -0.00071 0.00044
Os5 0.00064 0.00449 -0.00005
Os6 -0.00031 -0.00167 0.00021
Os7 0.00124 0.00058 0.00029
Os8 0.00002 -0.00007 0.00039
Os9 -0.00242 0.00030 -0.00380
Os10 0.00171 0.00187 0.00030
Os11 0.00055 -0.00240 -0.00006
Os12 -0.00022 -0.00149 -0.00131
Os13 0.00017 0.00062 0.00025
Os14 -0.00112 0.00114 -0.00022
Os15 0.00077 0.00268 0.00067
Os16 -0.00027 0.00082 0.00022
Os17 0.00132 -0.00133 0.00020
Os18 0.00010 -0.00308 -0.00059
Os19 -0.00297 0.00098 -0.00024
Os20 -0.00056 -0.00189 0.00035
Os21 0.00449 0.00132 0.00205
Os22 0.00070 -0.00178 0.00003
Os23 -0.00135 0.00420 -0.00017
Os24 0.00050 0.00384 -0.00011
Os25 -0.00087 0.00244 -0.00010
Os26 -0.00010 -0.00156 0.00055
Os27 -0.00108 -0.00038 0.00050
Os28 0.00079 -0.00028 -0.00061
Os29 -0.00023 -0.00662 0.00059
Os30 -0.00374 0.00007 0.00297
Os31 0.00269 -0.00162 -0.00007
Os32 -0.00016 0.00349 0.00002
Os33 -0.00056 -0.00432 -0.00079
Os34 -0.00019 0.00226 -0.00011
Os35 -0.00034 0.00038 0.00011
Os36 -0.00113 -0.00045 -0.00043
Os37 -0.00076 0.00258 -0.00023
Os38 0.00085 0.00016 -0.00054
Os39 -0.00023 -0.00064 -0.00020
Os40 0.00214 -0.00197 0.00087

Pd4 moved by -0.00167 0.00000 0.01491
Pd1 0.02069 0.00101 0.00299
Pd2 -0.00237 -0.00305 -0.00137
Pd3 -0.00057 -0.00060 -0.00044
Pd4 0.01420 -0.00469 -0.16097
Pd5 -0.01499 -0.00339 0.00725
Pd6 0.00217 0.00183 -0.00135
Pd7 0.00120 0.00248 0.00245
Pd8 -0.00357 0.00152 0.00034
Pd9 0.00053 -0.00076 0.00013
Pd10 -0.00878 0.00344 0.06745
Pd11 -0.00005 -0.00376 0.00006
Pd12 -0.00200 0.00164 0.00125
Pd13 -0.00315 -0.00151 -0.00100
Pd14 0.00085 -0.00177 -0.00026
Pd15 -0.00056 0.00058 -0.00176
Pd16 0.00202 0.00245 0.00156
Pd17 0.00242 -0.00052 0.00290
Pd18 -0.02214 -0.00065 0.01036
Pd19 -0.00187 0.00503 -0.00021
Pd20 -0.00135 -0.00109 -0.00023
Pd21 0.00033 0.00136 -0.00027
Pd22 -0.00758 -0.00170 0.06784
Pd23 0.02193 0.00386 0.00204
Pd24 0.00357 -0.00345 0.00055
Os1 0.00033 0.00061 0.00024
Os2 -0.00076 -0.00080 -0.00054
Os3 0.00001 -0.00010 0.00029
Os4 -0.00020 -0.00073 0.00032
Os5 0.00134 0.00436 0.00026
Os6 -0.00031 -0.00165 0.00007
Os7 0.00128 0.00051 0.00034
Os8 -0.00021 0.00000 0.00042
Os9 -0.00297 0.00028 -0.00407
Os10 0.00164 0.00180 -0.00019
Os11 0.00044 -0.00240 -0.00020
Os12 -0.00022 -0.00149 -0.00098
Os13 0.00003 0.00060 0.00042
Os14 -0.00117 0.00111 -0.00009
Os15 0.00027 0.00288 0.00046
Os16 -0.00010 0.00077 0.00042
Os17 0.00118 -0.00134 0.00023
Os18 0.00004 -0.00313 -0.00066
Os19 -0.00210 0.00086 0.00049
Os20 -0.00049 -0.00177 0.00076
Os21 0.00380 0.00125 0.00061
Os22 0.00070 -0.00177 -0.00002
Os23 -0.00159 0.00425 -0.00033
Os24 0.00083 0.00385 -0.00020
Os25 -0.00101 0.00250 -0.00026
Os26 -0.00018 -0.00172 0.00096
Os27 -0.00106 -0.00041 0.00055
Os28 0.00102 -0.00029 -0.00072
Os29 -0.00033 -0.00661 0.00047
Os30 -0.00386 0.00025 0.00231
Os31 0.00242 -0.00161 0.00073
Os32 -0.00004 0.00353 0.00005
Os33 -0.00050 -0.00429 -0.00063
Os34 -0.00017 0.00223 -0.00008
Os35 -0.00049 0.00038 0.00014
Os36 -0.00098 -0.00035 -0.00063
Os37 -0.00062 0.00261 -0.00030
Os38 0.00067 0.00022 -0.00053
Os39 -0.00028 -0.00067 -0.00011
Os40 0.00266 -0.00198 0.00068

Pd4 moved by 0.00167 0.00000 -0.01491
Pd1 -0.02094 0.00116 -0.00267
Pd2 -0.00204 -0.00321 -0.00057
Pd3 0.00015 -0.00067 0.00088
Pd4 -0.01506 -0.00451 0.16189
Pd5 0.02283 -0.00334 -0.00686
Pd6 0.00265 0.00190 -0.00210
Pd7 -0.00168 0.00245 -0.00223
Pd8 -0.00321 0.00159 0.00030
Pd9 0.00039 -0.00068 0.00005
Pd10 0.00869 0.00329 -0.07190
Pd11 0.00218 -0.00364 -0.00139
Pd12 0.00128 0.00155 -0.00144
Pd13 -0.00325 -0.00143 -0.00123
Pd14 -0.00055 -0.00189 0.00064
Pd15 0.00001 0.00062 0.00211
Pd16 -0.00098 0.00245 -0.00333
Pd17 0.00191 -0.00057 0.00295
Pd18 0.02146 -0.00077 -0.01029
Pd19 -0.00179 0.00509 -0.00033
Pd20 -0.00182 -0.00098 -0.00087
Pd21 0.00048 0.00157 0.00149
Pd22 0.00703 -0.00172 -0.06390
Pd23 -0.02028 0.00356 -0.00198
Pd24 0.00264 -0.00356 0.00037
Os1 0.00041 0.00061 -0.00016
Os2 0.00009 -0.00063 -0.00009
Os3 -0.00019 -0.00023 -0.00019
Os4 -0.00033 -0.00064 0.00058
Os5 0.00110 0.00455 -0.00042
Os6 -0.00010 -0.00164 0.00024
Os7 0.00117 0.00058 0.00028
Os8 0.00007 -0.00010 0.00027
Os9 -0.00279 0.00028 -0.00398
Os10 0.00079 0.00193 0.00082
Os11 0.00072 -0.00238 0.00011
Os12 -0.00075 -0.00148 -0.00125
Os13 0.00058 0.00065 0.00063
Os14 -0.00127 0.00114 -0.00039
Os15 0.00097 0.00265 0.00094
Os16 -0.00017 0.00077 0.00007
Os17 0.00102 -0.00128 0.00024
Os18 0.00008 -0.00307 -0.00057
Os19 -0.00313 0.00102 -0.00059
Os20 -0.00008 -0.00187 0.00037
Os21 0.00529 0.00128 0.00074
Os22 0.00078 -0.00179 0.00013
Os23 -0.00101 0.00420 -0.00039
Os24 0.00065 0.00382 -0.00029
Os25 -0.00093 0.00242 -0.00013
Os26 -0.00014 -0.00158 0.00037
Os27 -0.00112 -0.00036 0.00040
Os28 0.00076 -0.00027 -0.00042
Os29 -0.00042 -0.00661 0.00047
Os30 -0.00343 0.00002 0.00328
Os31 0.00292 -0.00151 0.00056
Os32 -0.00014 0.00352 0.00006
Os33 -0.00075 -0.00439 -0.00094
Os34 -0.00015 0.00233 -0.00009
Os35 -0.00068 0.00033 0.00006
Os36 -0.00128 -0.00050 0.00002
Os37 -0.00073 0.00254 0.00001
Os38 0.00062 0.00010 -0.00059
Os39 0.00004 -0.00059 -0.00031
Os40 0.00144 -0.00206 0.00055

Pd5 moved by 0.01499 -0.00058 0.00000
Pd1 0.00222 0.00108 -0.00009
Pd2 -0.00223 -0.00312 -0.00100
Pd3 -0.00017 -0.00061 0.00012
Pd4 0.02758 -0.00443 -0.01496
Pd5 -0.16334 -0.00100 -0.01203
Pd6 0.03853 0.00200 0.02902
Pd7 -0.00126 0.00252 0.00013
Pd8 -0.00351 0.00155 0.00029
Pd9 0.00036 -0.00075 -0.00020
Pd10 0.04361 0.00283 0.02188
Pd11 -0.00790 -0.00457 -0.01133
Pd12 -0.00079 0.00160 -0.00022
Pd13 -0.00317 -0.00152 -0.00103
Pd14 -0.00022 -0.00187 0.00042
Pd15 0.00044 0.00056 0.00134
Pd16 -0.00216 0.00254 -0.00074
Pd17 0.00402 -0.00054 0.00263
Pd18 -0.00044 -0.00067 0.00027
Pd19 -0.00193 0.00501 -0.00021
Pd20 -0.00142 -0.00100 -0.00058
Pd21 0.00046 0.00147 0.00079
Pd22 0.00015 -0.00174 -0.00091
Pd23 -0.00210 0.00305 -0.00865
Pd24 0.00325 -0.00351 0.00097
Os1 -0.00005 0.00062 0.00029
Os2 0.00020 -0.00073 -0.00122
Os3 -0.00053 -0.00019 0.00035
Os4 0.00011 -0.00066 0.00031
Os5 0.00123 0.00442 0.00005
Os6 0.00018 -0.00169 0.00003
Os7 0.00103 0.00054 0.00034
Os8 -0.00009 -0.00006 0.00020
Os9 -0.00294 0.00032 -0.00409
Os10 0.00700 0.00190 -0.00309
Os11 0.00060 -0.00239 -0.00015
Os12 -0.00042 -0.00145 -0.00072
Os13 0.00047 0.00060 -0.00008
Os14 -0.00146 0.00110 0.00000
Os15 0.00042 0.00282 0.00067
Os16 -0.00023 0.00072 0.00039
Os17 0.00130 -0.00127 0.00006
Os18 0.00006 -0.00314 -0.00048
Os19 -0.00270 0.00092 -0.00014
Os20 0.01724 -0.00207 -0.00382
Os21 0.05491 0.00086 0.00072
Os22 0.00074 -0.00176 0.00012
Os23 -0.00186 0.00422 0.00012
Os24 -0.00011 0.00389 -0.00058
Os25 -0.00064 0.00245 -0.00021
Os26 -0.00046 -0.00165 0.00065
Os27 -0.00117 -0.00036 0.00054
Os28 0.00087 -0.00030 -0.00066
Os29 -0.00011 -0.00658 0.00040
Os30 -0.00337 0.00011 0.00280
Os31 0.00223 -0.00157 0.00098
Os32 -0.00007 0.00353 0.00018
Os33 -0.00238 -0.00437 -0.00061
Os34 0.00027 0.00228 -0.00013
Os35 -0.00028 0.00031 0.00030
Os36 -0.00095 -0.00042 -0.00026
Os37 -0.00093 0.00259 -0.00012
Os38 0.00075 0.00018 -0.00050
Os39 -0.00017 -0.00061 -0.00021
Os40 0.00133 -0.00204 0.00166

Pd5 moved by -0.01499 0.00058 0.00000
Pd1 -0.00224 0.00109 0.00036
Pd2 -0.00218 -0.00314 -0.00093
Pd3 -0.00019 -0.00066 0.00036
Pd4 -0.03020 -0.00477 0.01661
Pd5 0.16804 -0.00570 0.01176
Pd6 -0.03213 0.00176 -0.03072
Pd7 0.00086 0.00241 0.00013
Pd8 -0.00327 0.00156 0.00036
Pd9 0.00064 -0.00069 0.00038
Pd10 -0.04636 0.00396 -0.02378
Pd11 0.00987 -0.00284 0.01038
Pd12 0.00012 0.00159 -0.00001
Pd13 -0.00322 -0.00142 -0.00119
Pd14 0.00049 -0.00179 -0.00006
Pd15 -0.00093 0.00064 -0.00097
Pd16 0.00314 0.00236 -0.00102
Pd17 0.00030 -0.00054 0.00326
Pd18 0.00068 -0.00075 -0.00050
Pd19 -0.00172 0.00511 -0.00033
Pd20 -0.00175 -0.00107 -0.00051
Pd21 0.00034 0.00146 0.00046
Pd22 -0.00025 -0.00168 0.00120
Pd23 0.00360 0.00437 0.00867
Pd24 0.00290 -0.00350 -0.00004
Os1 0.00078 0.00059 -0.00022
Os2 -0.00091 -0.00070 0.00057
Os3 0.00035 -0.00014 -0.00025
Os4 -0.00061 -0.00071 0.00060
Os5 0.00121 0.00449 -0.00021
Os6 -0.00060 -0.00161 0.00027
Os7 0.00143 0.00055 0.00028
Os8 -0.00005 -0.00004 0.00048
Os9 -0.00281 0.00023 -0.00394
Os10 -0.00428 0.00183 0.00372
Os11 0.00058 -0.00240 0.00007
Os12 -0.00058 -0.00152 -0.00149
Os13 0.00014 0.00065 0.00111
Os14 -0.00098 0.00116 -0.00047
Os15 0.00082 0.00272 0.00072
Os16 -0.00004 0.00082 0.00011
Os17 0.00088 -0.00136 0.00041
Os18 0.00007 -0.00306 -0.00074
Os19 -0.00256 0.00095 0.00003
Os20 -0.01733 -0.00159 0.00488
Os21 -0.04202 0.00158 -0.00022
Os22 0.00074 -0.00179 -0.00002
Os23 -0.00076 0.00424 -0.00083
Os24 0.00158 0.00379 0.00008
Os25 -0.00130 0.00247 -0.00017
Os26 0.00015 -0.00165 0.00069
Os27 -0.00102 -0.00041 0.00040
Os28 0.00090 -0.00025 -0.00049
Os29 -0.00062 -0.00663 0.00053
Os30 -0.00393 0.00015 0.00277
Os31 0.00319 -0.00155 0.00028
Os32 -0.00012 0.00352 -0.00006
Os33 0.00103 -0.00431 -0.00094
Os34 -0.00059 0.00228 -0.00002
Os35 -0.00085 0.00040 -0.00010
Os36 -0.00133 -0.00043 -0.00035
Os37 -0.00042 0.00256 -0.00016
Os38 0.00055 0.00013 -0.00061
Os39 -0.00006 -0.00067 -0.00020
Os40 0.00282 -0.00200 -0.00035

Pd5 moved by -0.00167 0.00000 0.01491
Pd1 -0.00003 0.00103 -0.00020
Pd2 -0.00229 -0.00309 -0.00073
Pd3 -0.00057 -0.00060 0.00010
Pd4 -0.01803 -0.00458 0.00765
Pd5 0.00992 -0.00327 -0.17029
Pd6 0.03183 0.00189 0.01587
Pd7 0.00092 0.00251 -0.00005
Pd8 -0.00336 0.00148 0.00021
Pd9 0.00068 -0.00071 0.00071
Pd10 0.01599 0.00335 0.00118
Pd11 -0.00364 -0.00382 0.07531
Pd12 -0.00061 0.00154 -0.00056
Pd13 -0.00315 -0.00149 -0.00098
Pd14 0.00014 -0.00181 0.00016
Pd15 0.00126 0.00061 0.00190
Pd16 -0.00004 0.00252 -0.00195
Pd17 -0.00264 -0.00044 0.00821
Pd18 -0.00006 -0.00069 0.00035
Pd19 -0.00169 0.00499 -0.00029
Pd20 -0.00183 -0.00104 -0.00045
Pd21 0.00063 0.00154 0.00033
Pd22 -0.00086 -0.00177 0.00102
Pd23 -0.00657 0.00365 0.06407
Pd24 0.00372 -0.00353 0.00222
Os1 0.00060 0.00059 0.00011
Os2 -0.00072 -0.00058 0.00062
Os3 0.00023 -0.00016 0.00011
Os4 -0.00010 -0.00071 0.00039
Os5 0.00126 0.00441 -0.00005
Os6 -0.00068 -0.00160 0.00019
Os7 0.00123 0.00056 0.00040
Os8 0.00002 0.00000 0.00034
Os9 -0.00287 0.00032 -0.00427
Os10 0.00430 0.00192 0.00292
Os11 0.00033 -0.00237 -0.00023
Os12 -0.00001 -0.00141 -0.00109
Os13 0.00068 0.00064 0.00052
Os14 -0.00126 0.00120 -0.00041
Os15 0.00052 0.00285 0.00073
Os16 0.00012 0.00071 0.00018
Os17 0.00098 -0.00135 0.00029
Os18 0.00015 -0.00311 -0.00083
Os19 -0.00279 0.00094 0.00022
Os20 -0.00578 -0.00179 0.00310
Os21 -0.01159 0.00118 -0.00691
Os22 0.00093 -0.00186 0.00023
Os23 -0.00297 0.00420 -0.00025
Os24 0.00159 0.00378 -0.00006
Os25 -0.00159 0.00245 -0.00017
Os26 -0.00004 -0.00168 0.00077
Os27 -0.00102 -0.00035 0.00043
Os28 0.00107 -0.00026 -0.00041
Os29 -0.00061 -0.00652 0.00035
Os30 -0.00353 0.00013 0.00219
Os31 0.00365 -0.00166 -0.00195
Os32 -0.00024 0.00353 0.00011
Os33 0.00030 -0.00440 -0.00103
Os34 -0.00159 0.00228 -0.00020
Os35 0.00018 0.00033 -0.00010
Os36 -0.00135 -0.00038 -0.00011
Os37 -0.00088 0.00258 -0.00030
Os38 0.00070 0.00010 -0.00043
Os39 0.00026 -0.00068 -0.00018
Os40 0.00082 -0.00207 0.00099

Pd5 moved by 0.00167 0.00000 -0.01491
Pd1 0.00010 0.00113 0.00046
Pd2 -0.00212 -0.00317 -0.00120
Pd3 0.00022 -0.00066 0.00034
Pd4 0.01641 -0.00460 -0.00684
Pd5 -0.00331 -0.00345 0.17040
Pd6 -0.02602 0.00185 -0.01875
Pd7 -0.00143 0.00243 0.00029
Pd8 -0.00343 0.00162 0.00043
Pd9 0.00026 -0.00073 -0.00056
Pd10 -0.01654 0.00336 -0.00154
Pd11 0.00601 -0.00358 -0.08075
Pd12 -0.00008 0.00165 0.00031
Pd13 -0.00324 -0.00145 -0.00123
Pd14 0.00011 -0.00185 0.00022
Pd15 -0.00182 0.00059 -0.00155
Pd16 0.00102 0.00239 0.00019
Pd17 0.00704 -0.00064 -0.00249
Pd18 0.00027 -0.00073 -0.00053
Pd19 -0.00196 0.00514 -0.00025
Pd20 -0.00133 -0.00103 -0.00063
Pd21 0.00017 0.00139 0.00091
Pd22 0.00063 -0.00166 -0.00074
Pd23 0.00742 0.00375 -0.06030
Pd24 0.00247 -0.00347 -0.00131
Os1 0.00013 0.00062 -0.00005
Os2 0.00003 -0.00086 -0.00123
Os3 -0.00043 -0.00017 -0.00003
Os4 -0.00040 -0.00067 0.00052
Os5 0.00118 0.00450 -0.00010
Os6 0.00027 -0.00170 0.00012
Os7 0.00123 0.00053 0.00021
Os8 -0.00017 -0.00010 0.00035
Os9 -0.00287 0.00023 -0.00379
Os10 -0.00185 0.00181 -0.00235
Os11 0.00083 -0.00242 0.00014
Os12 -0.00097 -0.00155 -0.00110
Os13 -0.00005 0.00061 0.00052
Os14 -0.00117 0.00106 -0.00006
Os15 0.00073 0.00269 0.00067
Os16 -0.00038 0.00083 0.00032
Os17 0.00121 -0.00128 0.00018
Os18 -0.00004 -0.00309 -0.00039
Os19 -0.00244 0.00094 -0.00033
Os20 0.00538 -0.00185 -0.00198
Os21 0.02097 0.00135 0.00857
Os22 0.00055 -0.00169 -0.00014
Os23 0.00039 0.00426 -0.00043
Os24 -0.00010 0.00389 -0.00044
Os25 -0.00036 0.00247 -0.00021
Os26 -0.00028 -0.00163 0.00056
Os27 -0.00114 -0.00042 0.00052
Os28 0.00070 -0.00030 -0.00074
Os29 -0.00015 -0.00670 0.00058
Os30 -0.00377 0.00013 0.00340
Os31 0.00176 -0.00146 0.00328
Os32 0.00006 0.00351 0.00000
Os33 -0.00158 -0.00428 -0.00055
Os34 0.00127 0.00228 0.00003
Os35 -0.00136 0.00038 0.00030
Os36 -0.00092 -0.00046 -0.00050
Os37 -0.00046 0.00257 0.00002
Os38 0.00061 0.00020 -0.00069
Os39 -0.00050 -0.00059 -0.00022
Os40 0.00323 -0.00197 0.00018

Pd6 moved by 0.01499 -0.00058 0.00000
Pd1 0.00017 0.00111 0.00048
Pd2 -0.00210 -0.00312 -0.00095
Pd3 -0.00006 -0.00060 0.00030
Pd4 0.00150 -0.00471 0.00029
Pd5 0.03809 -0.00325 0.03250
Pd6 -0.22795 0.00605 0.00670
Pd7 -0.00004 0.00243 -0.00015
Pd8 -0.00333 0.00151 0.00032
Pd9 0.00054 -0.00074 -0.00008
Pd10 -0.00013 0.00339 0.00055
Pd11 0.00239 -0.00368 0.00160
Pd12 -0.00044 0.00164 -0.00036
Pd13 -0.00316 -0.00145 -0.00107
Pd14 0.00004 -0.00185 0.00019
Pd15 -0.00037 0.00061 0.00062
Pd16 0.00139 0.00243 -0.00259
Pd17 0.00099 -0.00063 0.00015
Pd18 -0.00018 -0.00075 -0.00017
Pd19 -0.00188 0.00503 -0.00015
Pd20 -0.00161 -0.00100 -0.00062
Pd21 0.00032 0.00143 0.00061
Pd22 0.00049 -0.00167 0.00006
Pd23 0.05237 0.00321 -0.01355
Pd24 0.00286 -0.00436 -0.01208
Os1 0.00050 0.00063 0.00016
Os2 0.00038 -0.00075 -0.00142
Os3 -0.00053 -0.00020 0.00000
Os4 -0.00006 -0.00071 0.00005
Os5 0.00109 0.00450 -0.00004
Os6 0.00000 -0.00163 -0.00002
Os7 0.00094 0.00051 0.00040
Os8 0.00015 -0.00008 0.00023
Os9 -0.00267 0.00036 -0.00388
Os10 0.09309 0.00036 -0.02997
Os11 -0.00027 -0.00240 -0.00051
Os12 0.00377 -0.00141 0.00080
Os13 0.00531 0.00070 0.00256
Os14 -0.00310 0.00117 -0.00001
Os15 0.00088 0.00268 0.00061
Os16 0.00002 0.00077 0.00049
Os17 0.00136 -0.00131 0.00017
Os18 0.00001 -0.00310 -0.00046
Os19 -0.00295 0.00085 0.00017
Os20 0.00581 -0.00186 -0.00729
Os21 0.00973 0.00002 -0.01153
Os22 -0.00061 -0.00179 -0.00024
Os23 0.00592 0.00423 -0.00096
Os24 0.00102 0.00380 -0.00039
Os25 -0.00067 0.00245 0.00007
Os26 -0.00016 -0.00161 0.00045
Os27 0.00004 -0.00039 0.00069
Os28 0.00084 -0.00025 -0.00081
Os29 -0.00071 -0.00659 0.00045
Os30 -0.00339 0.00017 0.00297
Os31 0.00219 -0.00147 0.00254
Os32 0.00070 0.00348 0.00024
Os33 -0.00069 -0.00430 -0.00001
Os34 0.00240 0.00227 0.00034
Os35 -0.00203 0.00039 0.00009
Os36 -0.00116 -0.00046 -0.00054
Os37 -0.00081 0.00260 -0.00008
Os38 0.00082 0.00016 -0.00080
Os39 -0.00043 -0.00062 -0.00013
Os40 0.02335 -0.00224 0.03300

Pd6 moved by -0.01499 0.00058 0.00000
Pd1 -0.00011 0.00106 -0.00020
Pd2 -0.00231 -0.00315 -0.00098
Pd3 -0.00028 -0.00067 0.00016
Pd4 -0.00250 -0.00447 0.00033
Pd5 -0.03257 -0.00351 -0.03360
Pd6 0.22992 -0.00216 -0.00932
Pd7 -0.00040 0.00250 0.00043
Pd8 -0.00344 0.00160 0.00032
Pd9 0.00044 -0.00070 0.00026
Pd10 -0.00033 0.00333 -0.00112
Pd11 -0.00033 -0.00372 -0.00294
Pd12 -0.00023 0.00154 0.00010
Pd13 -0.00322 -0.00149 -0.00115
Pd14 0.00021 -0.00180 0.00019
Pd15 -0.00015 0.00059 -0.00023
Pd16 -0.00037 0.00248 0.00080
Pd17 0.00338 -0.00046 0.00573
Pd18 0.00033 -0.00068 -0.00003
Pd19 -0.00178 0.00509 -0.00039
Pd20 -0.00156 -0.00107 -0.00047
Pd21 0.00048 0.00150 0.00064
Pd22 -0.00065 -0.00176 0.00018
Pd23 -0.05437 0.00429 0.01458
Pd24 0.00365 -0.00265 0.01302
Os1 0.00025 0.00058 -0.00009
Os2 -0.00105 -0.00068 0.00074
Os3 0.00042 -0.00013 0.00014
Os4 -0.00049 -0.00067 0.00083
Os5 0.00135 0.00441 -0.00012
Os6 -0.00042 -0.00166 0.00032
Os7 0.00151 0.00058 0.00021
Os8 -0.00028 -0.00002 0.00047
Os9 -0.00305 0.00020 -0.00416
Os10 -0.08517 0.00318 0.02877
Os11 0.00141 -0.00239 0.00039
Os12 -0.00461 -0.00156 -0.00302
Os13 -0.00458 0.00056 -0.00147
Os14 0.00057 0.00109 -0.00044
Os15 0.00036 0.00285 0.00078
Os16 -0.00028 0.00077 0.00003
Os17 0.00084 -0.00131 0.00029
Os18 0.00011 -0.00310 -0.00077
Os19 -0.00231 0.00103 -0.00026
Os20 -0.00630 -0.00179 0.00824
Os21 -0.00058 0.00248 0.01297
Os22 0.00206 -0.00176 0.00032
Os23 -0.00829 0.00424 0.00037
Os24 0.00046 0.00388 -0.00013
Os25 -0.00128 0.00246 -0.00044
Os26 -0.00018 -0.00169 0.00087
Os27 -0.00216 -0.00038 0.00026
Os28 0.00093 -0.00030 -0.00036
Os29 -0.00004 -0.00663 0.00050
Os30 -0.00388 0.00010 0.00262
Os31 0.00316 -0.00166 -0.00129
Os32 -0.00088 0.00357 -0.00012
Os33 -0.00069 -0.00438 -0.00149
Os34 -0.00260 0.00229 -0.00049
Os35 0.00085 0.00032 0.00011
Os36 -0.00112 -0.00038 -0.00008
Os37 -0.00055 0.00254 -0.00020
Os38 0.00049 0.00015 -0.00031
Os39 0.00018 -0.00066 -0.00029
Os40 -0.01798 -0.00180 -0.03001

Pd6 moved by -0.00167 0.00000 0.01491
Pd1 0.00021 0.00116 -0.00001
Pd2 -0.00216 -0.00312 -0.00099
Pd3 -0.00026 -0.00068 0.00022
Pd4 0.00043 -0.00457 0.00083
Pd5 0.02880 -0.00337 0.01700
Pd6 0.03537 0.00193 -0.20036
Pd7 -0.00095 0.00243 -0.00028
Pd8 -0.00342 0.00165 0.00037
Pd9 0.00070 -0.00068 0.00006
Pd10 0.00024 0.00337 -0.00014
Pd11 -0.00022 -0.00374 0.00256
Pd12 -0.00001 0.00158 -0.00012
Pd13 -0.00312 -0.00154 -0.00110
Pd14 0.00003 -0.00178 0.00011
Pd15 -0.00055 0.00060 -0.00014
Pd16 -0.00229 0.00245 0.00072
Pd17 0.00245 -0.00050 0.01330
Pd18 0.00009 -0.00070 -0.00016
Pd19 -0.00179 0.00513 -0.00034
Pd20 -0.00165 -0.00105 -0.00048
Pd21 0.00070 0.00139 0.00066
Pd22 -0.00158 -0.00175 0.00057
Pd23 -0.01852 0.00373 -0.00192
Pd24 -0.00236 -0.00351 0.06307
Os1 0.00055 0.00057 0.00044
Os2 0.00036 -0.00066 -0.00140
Os3 -0.00157 -0.00021 -0.00058
Os4 0.00019 -0.00067 0.00048
Os5 0.00108 0.00438 0.00028
Os6 -0.00040 -0.00165 -0.00001
Os7 0.00117 0.00053 0.00050
Os8 -0.00022 0.00005 0.00032
Os9 -0.00280 0.00015 -0.00442
Os10 -0.02949 0.00182 0.00685
Os11 0.00091 -0.00238 -0.00007
Os12 0.00000 -0.00151 0.00168
Os13 0.00156 0.00062 -0.00097
Os14 -0.00118 0.00110 -0.00007
Os15 0.00055 0.00286 0.00057
Os16 -0.00052 0.00079 0.00023
Os17 0.00125 -0.00132 0.00017
Os18 0.00017 -0.00311 -0.00064
Os19 -0.00265 0.00094 0.00005
Os20 -0.00557 -0.00181 0.00798
Os21 -0.01198 0.00127 0.07730
Os22 0.00027 -0.00177 0.00022
Os23 -0.00336 0.00432 -0.00148
Os24 0.00078 0.00382 -0.00072
Os25 -0.00100 0.00250 -0.00048
Os26 -0.00021 -0.00163 0.00067
Os27 -0.00090 -0.00039 0.00076
Os28 0.00070 -0.00025 -0.00055
Os29 -0.00041 -0.00664 0.00054
Os30 -0.00342 0.00017 0.00286
Os31 0.00669 -0.00165 0.00211
Os32 0.00014 0.00352 0.00010
Os33 0.00131 -0.00443 -0.00158
Os34 -0.00050 0.00230 -0.00016
Os35 -0.00125 0.00031 0.00016
Os36 -0.00115 -0.00043 -0.00037
Os37 -0.00045 0.00262 -0.00001
Os38 0.00090 0.00014 -0.00053
Os39 -0.00008 -0.00072 -0.00035
Os40 0.02038 -0.00196 0.01670

Pd6 moved by 0.00167 0.00000 -0.01491
Pd1 -0.00012 0.00100 0.00029
Pd2 -0.00225 -0.00314 -0.00094
Pd3 -0.00009 -0.00058 0.00024
Pd4 -0.00137 -0.00461 -0.00018
Pd5 -0.02273 -0.00336 -0.01691
Pd6 -0.03151 0.00181 0.19936
Pd7 0.00051 0.00251 0.00052
Pd8 -0.00336 0.00146 0.00028
Pd9 0.00027 -0.00076 0.00012
Pd10 -0.00070 0.00335 -0.00041
Pd11 0.00233 -0.00367 -0.00388
Pd12 -0.00067 0.00160 -0.00014
Pd13 -0.00327 -0.00141 -0.00111
Pd14 0.00021 -0.00187 0.00027
Pd15 0.00004 0.00060 0.00052
Pd16 0.00331 0.00245 -0.00248
Pd17 0.00188 -0.00058 -0.00783
Pd18 0.00006 -0.00072 -0.00003
Pd19 -0.00187 0.00499 -0.00020
Pd20 -0.00151 -0.00102 -0.00061
Pd21 0.00010 0.00153 0.00059
Pd22 0.00141 -0.00167 -0.00036
Pd23 0.01955 0.00368 0.00185
Pd24 0.00831 -0.00350 -0.05854
Os1 0.00018 0.00064 -0.00037
Os2 -0.00108 -0.00077 0.00072
Os3 0.00136 -0.00012 0.00064
Os4 -0.00069 -0.00071 0.00042
Os5 0.00135 0.00452 -0.00045
Os6 0.00000 -0.00164 0.00032
Os7 0.00128 0.00056 0.00012
Os8 0.00006 -0.00014 0.00038
Os9 -0.00294 0.00041 -0.00363
Os10 0.03242 0.00191 -0.00592
Os11 0.00027 -0.00240 -0.00002
Os12 -0.00091 -0.00145 -0.00384
Os13 -0.00100 0.00063 0.00199
Os14 -0.00125 0.00116 -0.00041
Os15 0.00069 0.00268 0.00083
Os16 0.00025 0.00075 0.00027
Os17 0.00096 -0.00130 0.00031
Os18 -0.00004 -0.00309 -0.00060
Os19 -0.00260 0.00093 -0.00016
Os20 0.00529 -0.00183 -0.00707
Os21 0.02190 0.00126 -0.08164
Os22 0.00122 -0.00178 -0.00013
Os23 0.00076 0.00414 0.00081
Os24 0.00073 0.00386 0.00026
Os25 -0.00096 0.00241 0.00008
Os26 -0.00010 -0.00167 0.00066
Os27 -0.00128 -0.00039 0.00019
Os28 0.00107 -0.00030 -0.00060
Os29 -0.00035 -0.00657 0.00040
Os30 -0.00387 0.00010 0.00271
Os31 -0.00126 -0.00147 -0.00052
Os32 -0.00035 0.00352 0.00000
Os33 -0.00259 -0.00425 0.00002
Os34 0.00017 0.00227 -0.00002
Os35 0.00009 0.00040 0.00005
Os36 -0.00111 -0.00041 -0.00024
Os37 -0.00089 0.00253 -0.00026
Os38 0.00041 0.00017 -0.00059
Os39 -0.00016 -0.00055 -0.00006
Os40 -0.01557 -0.00208 -0.01509

Pd7 moved by 0.01499 -0.00058 0.00000
Pd1 -0.00448 0.00034 -0.00722
Pd2 -0.00326 -0.00309 -0.00135
Pd3 0.03309 -0.00057 -0.01747
Pd4 -0.00002 -0.00469 0.00181
Pd5 0.00243 -0.00331 0.00137
Pd6 0.00262 0.00189 -0.00244
Pd7 -0.15935 0.00513 0.00090
Pd8 -0.00140 0.00155 0.00051
Pd9 0.04956 -0.00141 0.02540
Pd10 0.05113 0.00263 0.02649
Pd11 0.00356 -0.00375 -0.00023
Pd12 -0.00487 0.00083 -0.00854
Pd13 -0.00327 -0.00139 -0.00087
Pd14 0.00047 -0.00187 0.00134
Pd15 0.03510 0.00072 -0.01952
Pd16 -0.00080 0.00250 -0.00081
Pd17 0.00194 -0.00054 0.00302
Pd18 -0.00183 -0.00059 -0.00043
Pd19 -0.00159 0.00510 -0.00045
Pd20 -0.00193 -0.00106 -0.00053
Pd21 0.00018 0.00148 -0.00080
Pd22 -0.00026 -0.00170 -0.00159
Pd23 -0.00001 0.00370 -0.00004
Pd24 0.00294 -0.00351 0.00072
Os1 0.00024 0.00056 -0.00002
Os2 -0.00029 -0.00072 -0.00026
Os3 -0.00008 -0.00018 0.00005
Os4 -0.00017 -0.00066 0.00045
Os5 0.00084 0.00445 -0.00008
Os6 -0.00026 -0.00163 0.00018
Os7 0.00127 0.00057 0.00027
Os8 0.00000 -0.00006 0.00017
Os9 -0.00334 0.00021 -0.00338
Os10 0.00149 0.00183 0.00047
Os11 0.00059 -0.00234 -0.00004
Os12 -0.00079 -0.00151 -0.00106
Os13 0.00028 0.00065 0.00039
Os14 -0.00122 0.00114 -0.00013
Os15 0.00082 0.00275 0.00039
Os16 -0.00002 0.00076 0.00029
Os17 0.00098 -0.00134 0.00027
Os18 0.00001 -0.00311 -0.00058
Os19 -0.00273 0.00100 -0.00004
Os20 0.00009 -0.00184 0.00083
Os21 0.00470 0.00129 -0.00022
Os22 0.00072 -0.00177 -0.00002
Os23 -0.00089 0.00420 -0.00045
Os24 0.00049 0.00388 -0.00025
Os25 -0.00084 0.00242 -0.00020
Os26 0.00044 -0.00165 0.00072
Os27 -0.00098 -0.00040 0.00046
Os28 0.00094 -0.00025 -0.00062
Os29 -0.00039 -0.00657 0.00056
Os30 -0.00377 0.00001 0.00326
Os31 0.00264 -0.00153 0.00041
Os32 -0.00010 0.00354 0.00002
Os33 -0.00118 -0.00435 -0.00065
Os34 -0.00006 0.00228 -0.00008
Os35 -0.00047 0.00034 0.00017
Os36 -0.00112 -0.00039 -0.00075
Os37 -0.00086 0.00255 -0.00003
Os38 0.00067 0.00015 -0.00065
Os39 0.00006 -0.00067 -0.00007
Os40 0.00235 -0.00200 0.00092

Pd7 moved by -0.01499 0.00058 0.00000
Pd1 0.00471 0.00185 0.00751
Pd2 -0.00107 -0.00317 -0.00057
Pd3 -0.03535 -0.00071 0.01910
Pd4 -0.00097 -0.00449 -0.00118
Pd5 0.00456 -0.00341 -0.00075
Pd6 0.00225 0.00185 -0.00102
Pd7 0.15909 -0.00019 -0.00061
Pd8 -0.00548 0.00156 0.00014
Pd9 -0.05109 0.00005 -0.02681
Pd10 -0.04913 0.00401 -0.02548
Pd11 -0.00133 -0.00366 -0.00106
Pd12 0.00403 0.00235 0.00825
Pd13 -0.00310 -0.00156 -0.00137
Pd14 -0.00021 -0.00178 -0.00095
Pd15 -0.03373 0.00050 0.01872
Pd16 0.00169 0.00241 -0.00095
Pd17 0.00237 -0.00054 0.00284
Pd18 0.00200 -0.00083 0.00025
Pd19 -0.00204 0.00503 -0.00009
Pd20 -0.00125 -0.00102 -0.00056
Pd21 0.00065 0.00144 0.00208
Pd22 0.00005 -0.00172 0.00177
Pd23 0.00128 0.00371 0.00014
Pd24 0.00323 -0.00350 0.00020
Os1 0.00050 0.00065 0.00010
Os2 -0.00040 -0.00072 -0.00038
Os3 -0.00010 -0.00015 0.00005
Os4 -0.00034 -0.00072 0.00045
Os5 0.00159 0.00445 -0.00007
Os6 -0.00015 -0.00167 0.00012
Os7 0.00118 0.00052 0.00034
Os8 -0.00013 -0.00004 0.00052
Os9 -0.00245 0.00034 -0.00467
Os10 0.00095 0.00190 0.00018
Os11 0.00059 -0.00245 -0.00005
Os12 -0.00019 -0.00145 -0.00115
Os13 0.00036 0.00060 0.00066
Os14 -0.00123 0.00113 -0.00034
Os15 0.00042 0.00278 0.00100
Os16 -0.00025 0.00078 0.00020
Os17 0.00122 -0.00129 0.00021
Os18 0.00010 -0.00309 -0.00065
Os19 -0.00248 0.00087 -0.00008
Os20 -0.00059 -0.00180 0.00030
Os21 0.00434 0.00124 0.00156
Os22 0.00075 -0.00178 0.00012
Os23 -0.00171 0.00426 -0.00026
Os24 0.00099 0.00380 -0.00024
Os25 -0.00110 0.00249 -0.00019
Os26 -0.00080 -0.00165 0.00060
Os27 -0.00119 -0.00038 0.00049
Os28 0.00083 -0.00030 -0.00053
Os29 -0.00035 -0.00665 0.00038
Os30 -0.00354 0.00026 0.00232
Os31 0.00272 -0.00160 0.00090
Os32 -0.00009 0.00350 0.00009
Os33 -0.00009 -0.00433 -0.00091
Os34 -0.00026 0.00228 -0.00009
Os35 -0.00069 0.00037 0.00004
Os36 -0.00115 -0.00045 0.00014
Os37 -0.00049 0.00259 -0.00025
Os38 0.00064 0.00015 -0.00047
Os39 -0.00030 -0.00060 -0.00033
Os40 0.00174 -0.00204 0.00028

Pd7 moved by -0.00167 0.00000 0.01491
Pd1 -0.00765 0.00102 0.06957
Pd2 -0.00150 -0.00312 -0.00119
Pd3 -0.02268 -0.00060 0.01025
Pd4 0.00086 -0.00463 0.00263
Pd5 0.00369 -0.00347 0.00001
Pd6 0.00211 0.00186 -0.00208
Pd7 0.01825 0.00245 -0.15994
Pd8 -0.00381 0.00152 -0.00009
Pd9 0.02079 -0.00061 0.00237
Pd10 0.01980 0.00339 0.00169
Pd11 0.00089 -0.00372 -0.00156
Pd12 -0.00746 0.00148 0.06444
Pd13 -0.00305 -0.00155 -0.00173
Pd14 0.00161 -0.00188 0.00246
Pd15 -0.02183 0.00073 0.01023
Pd16 0.00131 0.00242 -0.00085
Pd17 0.00210 -0.00062 0.00322
Pd18 -0.00039 -0.00063 -0.00337
Pd19 -0.00194 0.00502 -0.00026
Pd20 -0.00175 -0.00093 -0.00055
Pd21 -0.00101 0.00141 0.00190
Pd22 -0.00172 -0.00173 0.00155
Pd23 0.00021 0.00378 0.00001
Pd24 0.00310 -0.00351 0.00047
Os1 0.00037 0.00064 -0.00003
Os2 -0.00018 -0.00075 -0.00026
Os3 -0.00014 -0.00015 0.00009
Os4 -0.00019 -0.00070 0.00043
Os5 0.00120 0.00442 0.00002
Os6 -0.00027 -0.00166 0.00011
Os7 0.00126 0.00061 0.00030
Os8 0.00006 -0.00005 0.00025
Os9 -0.00286 0.00029 -0.00386
Os10 0.00108 0.00185 0.00041
Os11 0.00051 -0.00236 0.00000
Os12 -0.00043 -0.00144 -0.00115
Os13 0.00034 0.00065 0.00052
Os14 -0.00121 0.00110 -0.00025
Os15 0.00051 0.00274 0.00087
Os16 -0.00014 0.00070 0.00028
Os17 0.00105 -0.00130 0.00018
Os18 0.00026 -0.00311 -0.00063
Os19 -0.00251 0.00099 -0.00032
Os20 -0.00052 -0.00181 0.00083
Os21 0.00516 0.00135 0.00039
Os22 0.00080 -0.00182 0.00012
Os23 -0.00139 0.00417 -0.00009
Os24 0.00089 0.00384 -0.00019
Os25 -0.00113 0.00244 -0.00017
Os26 -0.00055 -0.00165 0.00078
Os27 -0.00109 -0.00034 0.00047
Os28 0.00078 -0.00033 -0.00062
Os29 -0.00037 -0.00659 0.00051
Os30 -0.00311 0.00011 0.00287
Os31 0.00275 -0.00149 0.00035
Os32 -0.00004 0.00352 -0.00001
Os33 -0.00074 -0.00427 -0.00087
Os34 -0.00023 0.00226 -0.00021
Os35 -0.00058 0.00037 0.00019
Os36 -0.00115 -0.00036 -0.00030
Os37 -0.00061 0.00257 -0.00011
Os38 0.00075 0.00017 -0.00061
Os39 -0.00033 -0.00063 -0.00014
Os40 0.00206 -0.00204 0.00062

Pd7 moved by 0.00167 0.00000 -0.01491
Pd1 0.00740 0.00114 -0.06553
Pd2 -0.00287 -0.00315 -0.00075
Pd3 0.02144 -0.00066 -0.00951
Pd4 -0.00180 -0.00455 -0.00202
Pd5 0.00345 -0.00326 0.00058
Pd6 0.00273 0.00188 -0.00138
Pd7 -0.01869 0.00249 0.16008
Pd8 -0.00299 0.00159 0.00070
Pd9 -0.02016 -0.00084 -0.00212
Pd10 -0.01992 0.00333 -0.00228
Pd11 0.00123 -0.00369 0.00032
Pd12 0.00712 0.00170 -0.06840
Pd13 -0.00340 -0.00138 -0.00049
Pd14 -0.00140 -0.00178 -0.00208
Pd15 0.02220 0.00046 -0.01010
Pd16 -0.00035 0.00248 -0.00095
Pd17 0.00221 -0.00047 0.00265
Pd18 0.00056 -0.00079 0.00319
Pd19 -0.00171 0.00511 -0.00028
Pd20 -0.00145 -0.00114 -0.00056
Pd21 0.00176 0.00153 -0.00058
Pd22 0.00161 -0.00170 -0.00139
Pd23 0.00111 0.00363 0.00012
Pd24 0.00309 -0.00351 0.00046
Os1 0.00038 0.00058 0.00011
Os2 -0.00051 -0.00068 -0.00037
Os3 -0.00002 -0.00018 0.00000
Os4 -0.00033 -0.00067 0.00046
Os5 0.00125 0.00449 -0.00017
Os6 -0.00014 -0.00164 0.00018
Os7 0.00119 0.00049 0.00031
Os8 -0.00021 -0.00005 0.00044
Os9 -0.00290 0.00027 -0.00420
Os10 0.00135 0.00188 0.00021
Os11 0.00066 -0.00243 -0.00009
Os12 -0.00054 -0.00152 -0.00106
Os13 0.00028 0.00060 0.00052
Os14 -0.00124 0.00116 -0.00022
Os15 0.00075 0.00279 0.00053
Os16 -0.00012 0.00084 0.00021
Os17 0.00114 -0.00133 0.00030
Os18 -0.00014 -0.00309 -0.00060
Os19 -0.00273 0.00089 0.00020
Os20 -0.00001 -0.00183 0.00031
Os21 0.00384 0.00119 0.00101
Os22 0.00068 -0.00173 -0.00003
Os23 -0.00121 0.00429 -0.00062
Os24 0.00061 0.00384 -0.00030
Os25 -0.00083 0.00248 -0.00023
Os26 0.00023 -0.00165 0.00055
Os27 -0.00108 -0.00043 0.00048
Os28 0.00099 -0.00023 -0.00052
Os29 -0.00039 -0.00663 0.00042
Os30 -0.00417 0.00015 0.00273
Os31 0.00259 -0.00164 0.00096
Os32 -0.00016 0.00353 0.00011
Os33 -0.00052 -0.00441 -0.00068
Os34 -0.00009 0.00230 0.00004
Os35 -0.00059 0.00034 0.00002
Os36 -0.00113 -0.00049 -0.00031
Os37 -0.00072 0.00258 -0.00016
Os38 0.00054 0.00014 -0.00051
Os39 0.00011 -0.00064 -0.00028
Os40 0.00199 -0.00199 0.00057

Pd8 moved by 0.01499 -0.00058 0.00000
Pd1 -0.00049 0.00112 0.00030
Pd2 -0.00660 -0.00394 -0.00892
Pd3 0.04717 -0.00142 0.02660
Pd4 -0.00059 -0.00456 0.00011
Pd5 0.00341 -0.00340 0.00033
Pd6 0.00248 0.00185 -0.00175
Pd7 0.00187 0.00250 -0.00005
Pd8 -0.19147 0.00459 0.00567
Pd9 0.03397 -0.00067 -0.01996
Pd10 -0.00004 0.00334 -0.00051
Pd11 0.00096 -0.00370 -0.00063
Pd12 -0.00101 0.00162 0.00027
Pd13 -0.00555 -0.00218 -0.01088
Pd14 0.00036 -0.00180 -0.00121
Pd15 -0.00026 0.00064 0.00037
Pd16 0.00057 0.00243 -0.00103
Pd17 0.00222 -0.00057 0.00300
Pd18 -0.00021 -0.00076 -0.00023
Pd19 -0.00063 0.00508 -0.00034
Pd20 -0.00443 -0.00099 -0.00101
Pd21 0.00116 0.00148 0.00208
Pd22 -0.00057 -0.00170 0.00031
Pd23 0.00079 0.00369 0.00020
Pd24 0.00308 -0.00348 0.00053
Os1 0.00091 0.00058 0.00006
Os2 -0.00028 -0.00071 -0.00009
Os3 -0.00029 -0.00020 0.00015
Os4 -0.00024 -0.00068 0.00048
Os5 0.00527 0.00448 0.00005
Os6 -0.00047 -0.00165 0.00002
Os7 0.00033 0.00052 0.00085
Os8 0.00064 0.00000 -0.00145
Os9 0.04170 0.00016 -0.01695
Os10 0.00124 0.00183 0.00014
Os11 0.00091 -0.00242 -0.00012
Os12 -0.00055 -0.00147 -0.00147
Os13 0.00046 0.00063 0.00040
Os14 -0.00171 0.00115 -0.00023
Os15 0.01506 0.00261 0.00827
Os16 -0.00048 0.00082 0.00025
Os17 0.00117 -0.00130 0.00018
Os18 -0.00035 -0.00315 -0.00035
Os19 0.04042 0.00034 0.01443
Os20 -0.00013 -0.00181 0.00062
Os21 0.00440 0.00132 0.00047
Os22 0.00038 -0.00176 0.00014
Os23 -0.00105 0.00426 -0.00015
Os24 0.00070 0.00381 -0.00010
Os25 -0.00080 0.00247 -0.00012
Os26 -0.00120 -0.00166 -0.00027
Os27 -0.00080 -0.00040 0.00051
Os28 0.00039 -0.00028 -0.00121
Os29 0.00120 -0.00657 0.00059
Os30 -0.00054 0.00002 0.00636
Os31 0.00257 -0.00155 0.00048
Os32 0.00026 0.00356 -0.00009
Os33 -0.00087 -0.00435 -0.00072
Os34 -0.00033 0.00227 -0.00018
Os35 -0.00045 0.00034 0.00025
Os36 0.00410 -0.00040 -0.00562
Os37 -0.00060 0.00256 -0.00021
Os38 -0.00006 0.00013 -0.00085
Os39 0.00062 -0.00066 0.00139
Os40 0.00228 -0.00202 0.00087

Pd8 moved by -0.01499 0.00058 0.00000
Pd1 0.00053 0.00105 -0.00002
Pd2 0.00220 -0.00230 0.00675
Pd3 -0.04511 0.00007 -0.02465
Pd4 -0.00040 -0.00462 0.00049
Pd5 0.00365 -0.00334 0.00028
Pd6 0.00237 0.00189 -0.00170
Pd7 -0.00221 0.00244 0.00032
Pd8 0.18783 -0.00150 -0.00520
Pd9 -0.03103 -0.00075 0.01893
Pd10 -0.00039 0.00338 -0.00004
Pd11 0.00113 -0.00370 -0.00065
Pd12 0.00026 0.00157 -0.00048
Pd13 -0.00111 -0.00076 0.00888
Pd14 -0.00015 -0.00185 0.00153
Pd15 -0.00025 0.00056 0.00002
Pd16 0.00043 0.00248 -0.00077
Pd17 0.00210 -0.00051 0.00287
Pd18 0.00036 -0.00067 0.00003
Pd19 -0.00304 0.00504 -0.00027
Pd20 0.00129 -0.00108 -0.00007
Pd21 -0.00037 0.00145 -0.00082
Pd22 0.00036 -0.00172 -0.00006
Pd23 0.00050 0.00372 -0.00007
Pd24 0.00310 -0.00353 0.00039
Os1 -0.00016 0.00064 0.00002
Os2 -0.00041 -0.00073 -0.00055
Os3 0.00010 -0.00013 -0.00005
Os4 -0.00026 -0.00070 0.00041
Os5 -0.00326 0.00443 -0.00014
Os6 0.00002 -0.00165 0.00028
Os7 0.00213 0.00057 -0.00024
Os8 -0.00071 -0.00009 0.00212
Os9 -0.05054 0.00038 0.01072
Os10 0.00119 0.00190 0.00049
Os11 0.00027 -0.00237 0.00004
Os12 -0.00042 -0.00148 -0.00075
Os13 0.00015 0.00062 0.00064
Os14 -0.00071 0.00111 -0.00024
Os15 -0.01416 0.00293 -0.00706
Os16 0.00016 0.00072 0.00024
Os17 0.00106 -0.00133 0.00031
Os18 0.00053 -0.00305 -0.00088
Os19 -0.04886 0.00162 -0.01645
Os20 -0.00040 -0.00184 0.00052
Os21 0.00464 0.00122 0.00090
Os22 0.00112 -0.00179 -0.00005
Os23 -0.00155 0.00419 -0.00056
Os24 0.00079 0.00387 -0.00040
Os25 -0.00115 0.00244 -0.00026
Os26 0.00092 -0.00164 0.00161
Os27 -0.00141 -0.00038 0.00043
Os28 0.00140 -0.00027 0.00008
Os29 -0.00196 -0.00664 0.00036
Os30 -0.00686 0.00024 -0.00070
Os31 0.00277 -0.00157 0.00082
Os32 -0.00045 0.00349 0.00021
Os33 -0.00039 -0.00433 -0.00083
Os34 0.00000 0.00229 0.00001
Os35 -0.00070 0.00037 -0.00005
Os36 -0.00657 -0.00045 0.00511
Os37 -0.00075 0.00259 -0.00006
Os38 0.00138 0.00018 -0.00027
Os39 -0.00083 -0.00061 -0.00181
Os40 0.00180 -0.00202 0.00035

Pd8 moved by -0.00167 0.00000 0.01491
Pd1 -0.00013 0.00111 -0.00065
Pd2 -0.01140 -0.00313 0.07685
Pd3 0.01697 -0.00060 0.00309
Pd4 -0.00062 -0.00466 0.00034
Pd5 0.00352 -0.00334 0.00019
Pd6 0.00243 0.00193 -0.00167
Pd7 -0.00027 0.00249 -0.00022
Pd8 0.02336 0.00162 -0.18294
Pd9 -0.01841 -0.00067 0.00873
Pd10 -0.00027 0.00336 -0.00043
Pd11 0.00103 -0.00372 -0.00061
Pd12 0.00016 0.00156 -0.00017
Pd13 -0.01084 -0.00154 0.07171
Pd14 -0.00131 -0.00180 0.00124
Pd15 -0.00001 0.00059 0.00015
Pd16 0.00026 0.00246 -0.00064
Pd17 0.00220 -0.00055 0.00278
Pd18 0.00006 -0.00075 -0.00008
Pd19 -0.00329 0.00507 0.00161
Pd20 -0.00172 -0.00097 -0.00170
Pd21 0.00179 0.00142 0.00308
Pd22 -0.00019 -0.00165 0.00020
Pd23 0.00085 0.00364 -0.00002
Pd24 0.00323 -0.00349 0.00038
Os1 0.00010 0.00059 0.00006
Os2 -0.00040 -0.00064 -0.00013
Os3 0.00007 -0.00026 0.00008
Os4 -0.00053 -0.00069 0.00043
Os5 0.00190 0.00441 0.00415
Os6 0.00062 -0.00160 0.00058
Os7 0.00116 0.00053 0.00001
Os8 -0.00066 -0.00005 0.00095
Os9 -0.02858 0.00027 -0.00070
Os10 0.00123 0.00180 0.00036
Os11 0.00096 -0.00236 0.00008
Os12 -0.00060 -0.00158 -0.00109
Os13 0.00005 0.00068 0.00062
Os14 -0.00101 0.00114 -0.00037
Os15 0.00527 0.00280 0.00241
Os16 -0.00080 0.00074 0.00010
Os17 0.00135 -0.00130 0.00042
Os18 -0.00028 -0.00309 -0.00125
Os19 0.01159 0.00098 0.00069
Os20 -0.00037 -0.00178 0.00050
Os21 0.00455 0.00130 0.00083
Os22 0.00105 -0.00179 0.00006
Os23 -0.00113 0.00419 -0.00047
Os24 0.00037 0.00386 -0.00023
Os25 -0.00079 0.00248 -0.00006
Os26 -0.00217 -0.00159 -0.00148
Os27 -0.00140 -0.00043 0.00054
Os28 0.00020 -0.00028 -0.00032
Os29 0.00130 -0.00664 0.00072
Os30 0.00070 0.00001 0.00977
Os31 0.00267 -0.00157 0.00062
Os32 -0.00013 0.00353 -0.00020
Os33 -0.00056 -0.00438 -0.00089
Os34 0.00014 0.00233 -0.00019
Os35 -0.00080 0.00033 0.00018
Os36 -0.00378 -0.00048 0.00308
Os37 -0.00045 0.00256 -0.00032
Os38 0.00031 0.00015 -0.00042
Os39 -0.00056 -0.00055 -0.00097
Os40 0.00202 -0.00199 0.00065

Pd8 moved by 0.00167 0.00000 -0.01491
Pd1 0.00025 0.00106 0.00090
Pd2 0.00651 -0.00314 -0.07446
Pd3 -0.01708 -0.00066 -0.00263
Pd4 -0.00035 -0.00453 0.00029
Pd5 0.00355 -0.00339 0.00041
Pd6 0.00243 0.00181 -0.00177
Pd7 -0.00018 0.00245 0.00049
Pd8 -0.02968 0.00149 0.18336
Pd9 0.02014 -0.00077 -0.00878
Pd10 -0.00018 0.00337 -0.00010
Pd11 0.00106 -0.00369 -0.00067
Pd12 -0.00088 0.00162 -0.00005
Pd13 0.00497 -0.00140 -0.07812
Pd14 0.00159 -0.00185 -0.00090
Pd15 -0.00051 0.00061 0.00024
Pd16 0.00073 0.00244 -0.00115
Pd17 0.00212 -0.00053 0.00309
Pd18 0.00010 -0.00068 -0.00013
Pd19 -0.00044 0.00505 -0.00209
Pd20 -0.00140 -0.00110 0.00063
Pd21 -0.00098 0.00152 -0.00183
Pd22 0.00001 -0.00178 0.00004
Pd23 0.00042 0.00377 0.00014
Pd24 0.00295 -0.00352 0.00053
Os1 0.00064 0.00063 0.00001
Os2 -0.00029 -0.00080 -0.00049
Os3 -0.00024 -0.00007 0.00001
Os4 0.00001 -0.00069 0.00047
Os5 0.00058 0.00450 -0.00428
Os6 -0.00102 -0.00170 -0.00027
Os7 0.00128 0.00057 0.00059
Os8 0.00051 -0.00004 -0.00024
Os9 0.02183 0.00029 -0.00704
Os10 0.00122 0.00193 0.00026
Os11 0.00022 -0.00243 -0.00016
Os12 -0.00036 -0.00139 -0.00113
Os13 0.00057 0.00057 0.00043
Os14 -0.00145 0.00113 -0.00011
Os15 -0.00391 0.00273 -0.00097
Os16 0.00053 0.00080 0.00040
Os17 0.00086 -0.00132 0.00006
Os18 0.00039 -0.00311 0.00003
Os19 -0.01721 0.00089 -0.00078
Os20 -0.00018 -0.00185 0.00063
Os21 0.00449 0.00122 0.00054
Os22 0.00043 -0.00176 0.00004
Os23 -0.00147 0.00428 -0.00024
Os24 0.00112 0.00381 -0.00027
Os25 -0.00116 0.00244 -0.00032
Os26 0.00183 -0.00171 0.00281
Os27 -0.00078 -0.00035 0.00042
Os28 0.00156 -0.00028 -0.00082
Os29 -0.00204 -0.00657 0.00022
Os30 -0.00819 0.00026 -0.00433
Os31 0.00268 -0.00155 0.00067
Os32 -0.00007 0.00352 0.00030
Os33 -0.00070 -0.00430 -0.00066
Os34 -0.00045 0.00224 0.00002
Os35 -0.00036 0.00038 0.00002
Os36 0.00147 -0.00037 -0.00370
Os37 -0.00089 0.00259 0.00004
Os38 0.00098 0.00016 -0.00070
Os39 0.00033 -0.00072 0.00055
Os40 0.00204 -0.00205 0.00056

Pd9 moved by 0.01499 -0.00058 0.00000
Pd1 0.00059 0.00102 0.00127
Pd2 -0.00204 -0.00313 -0.00231
Pd3 -0.00489 -0.00144 -0.00692
Pd4 -0.00079 -0.00463 0.00034
Pd5 0.00338 -0.00338 0.00050
Pd6 0.00248 0.00186 -0.00150
Pd7 0.05130 0.00172 0.02714
Pd8 0.02813 0.00166 -0.01485
Pd9 -0.15697 0.00206 0.00160
Pd10 -0.00136 0.00338 -0.00073
Pd11 0.00132 -0.00366 -0.00094
Pd12 0.03441 0.00162 -0.01898
Pd13 0.04232 -0.00210 0.02003
Pd14 -0.00471 -0.00268 -0.00885
Pd15 0.00216 0.00064 0.00010
Pd16 0.00067 0.00245 -0.00047
Pd17 0.00212 -0.00053 0.00291
Pd18 -0.00022 -0.00062 -0.00164
Pd19 -0.00227 0.00503 0.00010
Pd20 -0.00110 -0.00103 0.00066
Pd21 -0.00116 0.00151 0.00058
Pd22 -0.00135 -0.00168 0.00076
Pd23 -0.00008 0.00372 -0.00004
Pd24 0.00312 -0.00353 0.00022
Os1 0.00021 0.00062 0.00010
Os2 -0.00032 -0.00071 -0.00032
Os3 -0.00002 -0.00016 -0.00008
Os4 -0.00029 -0.00074 0.00055
Os5 0.00076 0.00441 -0.00089
Os6 -0.00034 -0.00162 0.00013
Os7 0.00146 0.00053 0.00020
Os8 0.00019 -0.00004 0.00042
Os9 -0.00382 0.00032 -0.00343
Os10 0.00129 0.00187 0.00041
Os11 0.00052 -0.00239 -0.00011
Os12 -0.00078 -0.00156 -0.00108
Os13 0.00035 0.00063 0.00065
Os14 -0.00098 0.00117 -0.00020
Os15 -0.00045 0.00282 0.00128
Os16 0.00003 0.00075 0.00021
Os17 0.00122 -0.00131 0.00025
Os18 -0.00029 -0.00312 -0.00041
Os19 0.00171 0.00090 -0.00078
Os20 -0.00037 -0.00186 0.00056
Os21 0.00467 0.00125 0.00060
Os22 0.00096 -0.00178 0.00021
Os23 -0.00150 0.00427 -0.00036
Os24 0.00074 0.00385 -0.00024
Os25 -0.00107 0.00245 -0.00024
Os26 0.00135 -0.00171 0.00149
Os27 -0.00141 -0.00041 0.00050
Os28 0.00114 -0.00024 -0.00043
Os29 -0.00082 -0.00665 0.00029
Os30 -0.00265 0.00019 0.00368
Os31 0.00253 -0.00150 0.00058
Os32 0.00009 0.00350 -0.00012
Os33 -0.00055 -0.00435 -0.00072
Os34 -0.00033 0.00227 -0.00013
Os35 -0.00057 0.00037 0.00007
Os36 0.00004 -0.00042 -0.00123
Os37 -0.00059 0.00256 -0.00010
Os38 0.00005 0.00016 -0.00076
Os39 0.00029 -0.00058 -0.00008
Os40 0.00246 -0.00199 0.00058

Pd9 moved by -0.01499 0.00058 0.00000
Pd1 -0.00051 0.00115 -0.00097
Pd2 -0.00235 -0.00313 0.00039
Pd3 0.00464 0.00019 0.00732
Pd4 -0.00020 -0.00455 0.00027
Pd5 0.00366 -0.00335 0.00010
Pd6 0.00238 0.00188 -0.00194
Pd7 -0.04935 0.00312 -0.02533
Pd8 -0.03687 0.00144 0.01666
Pd9 0.15864 -0.00350 -0.00152
Pd10 0.00083 0.00334 0.00016
Pd11 0.00077 -0.00374 -0.00037
Pd12 -0.03324 0.00158 0.01759
Pd13 -0.05130 -0.00076 -0.02371
Pd14 0.00477 -0.00098 0.00929
Pd15 -0.00256 0.00056 0.00029
Pd16 0.00035 0.00245 -0.00131
Pd17 0.00220 -0.00055 0.00295
Pd18 0.00033 -0.00081 0.00142
Pd19 -0.00140 0.00510 -0.00064
Pd20 -0.00204 -0.00105 -0.00173
Pd21 0.00199 0.00143 0.00069
Pd22 0.00110 -0.00174 -0.00050
Pd23 0.00132 0.00369 0.00018
Pd24 0.00307 -0.00348 0.00069
Os1 0.00054 0.00059 -0.00002
Os2 -0.00038 -0.00072 -0.00031
Os3 -0.00014 -0.00017 0.00018
Os4 -0.00022 -0.00063 0.00035
Os5 0.00170 0.00450 0.00076
Os6 -0.00007 -0.00168 0.00017
Os7 0.00100 0.00056 0.00042
Os8 -0.00035 -0.00006 0.00028
Os9 -0.00189 0.00024 -0.00461
Os10 0.00116 0.00186 0.00021
Os11 0.00066 -0.00240 0.00003
Os12 -0.00020 -0.00140 -0.00113
Os13 0.00027 0.00062 0.00040
Os14 -0.00147 0.00109 -0.00028
Os15 0.00173 0.00271 0.00010
Os16 -0.00029 0.00079 0.00028
Os17 0.00096 -0.00132 0.00023
Os18 0.00043 -0.00308 -0.00083
Os19 -0.00717 0.00098 0.00068
Os20 -0.00018 -0.00178 0.00057
Os21 0.00439 0.00128 0.00077
Os22 0.00053 -0.00177 -0.00012
Os23 -0.00109 0.00419 -0.00035
Os24 0.00075 0.00383 -0.00025
Os25 -0.00089 0.00247 -0.00015
Os26 -0.00172 -0.00160 -0.00015
Os27 -0.00077 -0.00036 0.00045
Os28 0.00061 -0.00031 -0.00071
Os29 0.00009 -0.00657 0.00065
Os30 -0.00468 0.00007 0.00180
Os31 0.00282 -0.00162 0.00072
Os32 -0.00029 0.00354 0.00023
Os33 -0.00070 -0.00433 -0.00084
Os34 0.00001 0.00230 -0.00004
Os35 -0.00059 0.00034 0.00014
Os36 -0.00237 -0.00043 0.00063
Os37 -0.00075 0.00259 -0.00018
Os38 0.00125 0.00015 -0.00036
Os39 -0.00049 -0.00069 -0.00034
Os40 0.00161 -0.00205 0.00063

Pd9 moved by -0.00167 0.00000 0.01491
Pd1 0.00129 0.00104 0.00250
Pd2 -0.00389 -0.00317 0.00009
Pd3 -0.00836 -0.00057 0.06956
Pd4 -0.00054 -0.00462 0.00033
Pd5 0.00326 -0.00336 0.00088
Pd6 0.00225 0.00185 -0.00181
Pd7 0.02025 0.00241 0.00232
Pd8 -0.02680 0.00158 0.00879
Pd9 0.01969 -0.00079 -0.16347
Pd10 -0.00035 0.00345 -0.00100
Pd11 0.00083 -0.00374 -0.00072
Pd12 -0.02162 0.00166 0.00983
Pd13 0.01702 -0.00138 0.00227
Pd14 -0.00707 -0.00187 0.06648
Pd15 -0.00037 0.00052 -0.00046
Pd16 0.00059 0.00240 -0.00112
Pd17 0.00214 -0.00053 0.00303
Pd18 -0.00108 -0.00071 0.00125
Pd19 -0.00174 0.00509 -0.00051
Pd20 -0.00004 -0.00103 0.00187
Pd21 -0.00001 0.00148 -0.00134
Pd22 0.00053 -0.00162 -0.00023
Pd23 0.00110 0.00371 0.00015
Pd24 0.00307 -0.00341 0.00051
Os1 0.00050 0.00059 -0.00005
Os2 -0.00034 -0.00066 -0.00021
Os3 -0.00016 -0.00014 0.00009
Os4 -0.00023 -0.00067 0.00046
Os5 0.00065 0.00442 0.00021
Os6 -0.00002 -0.00157 0.00013
Os7 0.00101 0.00050 0.00024
Os8 -0.00008 0.00000 0.00029
Os9 -0.00192 0.00029 -0.00421
Os10 0.00135 0.00180 0.00030
Os11 0.00084 -0.00238 -0.00001
Os12 -0.00034 -0.00156 -0.00105
Os13 0.00021 0.00068 0.00047
Os14 -0.00139 0.00115 -0.00021
Os15 0.00122 0.00285 0.00071
Os16 -0.00021 0.00075 0.00021
Os17 0.00076 -0.00128 0.00039
Os18 0.00007 -0.00312 -0.00068
Os19 -0.00374 0.00086 0.00013
Os20 -0.00020 -0.00166 0.00062
Os21 0.00466 0.00125 0.00036
Os22 0.00076 -0.00179 -0.00005
Os23 -0.00111 0.00426 -0.00044
Os24 0.00080 0.00378 -0.00021
Os25 -0.00109 0.00244 -0.00026
Os26 0.00130 -0.00175 0.00118
Os27 -0.00113 -0.00032 0.00051
Os28 0.00103 -0.00024 -0.00073
Os29 -0.00048 -0.00664 0.00061
Os30 -0.00365 0.00022 0.00250
Os31 0.00264 -0.00166 0.00055
Os32 -0.00035 0.00359 0.00012
Os33 -0.00068 -0.00446 -0.00073
Os34 -0.00005 0.00229 -0.00012
Os35 -0.00054 0.00033 0.00011
Os36 -0.00210 -0.00045 0.00001
Os37 -0.00064 0.00249 -0.00014
Os38 0.00083 0.00017 -0.00043
Os39 -0.00016 -0.00071 -0.00052
Os40 0.00182 -0.00200 0.00069

Pd9 moved by 0.00167 0.00000 -0.01491
Pd1 -0.00117 0.00113 -0.00218
Pd2 -0.00054 -0.00310 -0.00197
Pd3 0.00764 -0.00069 -0.06522
Pd4 -0.00040 -0.00456 0.00027
Pd5 0.00381 -0.00337 -0.00028
Pd6 0.00260 0.00190 -0.00166
Pd7 -0.02043 0.00253 -0.00214
Pd8 0.01910 0.00152 -0.00789
Pd9 -0.01854 -0.00065 0.16344
Pd10 -0.00007 0.00327 0.00046
Pd11 0.00128 -0.00367 -0.00055
Pd12 0.02178 0.00152 -0.01031
Pd13 -0.02376 -0.00156 -0.00441
Pd14 0.00772 -0.00178 -0.06989
Pd15 -0.00014 0.00068 0.00086
Pd16 0.00042 0.00250 -0.00066
Pd17 0.00218 -0.00055 0.00284
Pd18 0.00128 -0.00071 -0.00151
Pd19 -0.00193 0.00503 -0.00004
Pd20 -0.00318 -0.00105 -0.00296
Pd21 0.00083 0.00145 0.00264
Pd22 -0.00075 -0.00181 0.00046
Pd23 0.00017 0.00370 0.00000
Pd24 0.00311 -0.00360 0.00040
Os1 0.00024 0.00063 0.00012
Os2 -0.00036 -0.00078 -0.00041
Os3 -0.00001 -0.00019 0.00001
Os4 -0.00028 -0.00070 0.00043
Os5 0.00176 0.00449 -0.00036
Os6 -0.00039 -0.00172 0.00017
Os7 0.00145 0.00059 0.00038
Os8 -0.00008 -0.00010 0.00038
Os9 -0.00382 0.00027 -0.00381
Os10 0.00109 0.00193 0.00033
Os11 0.00034 -0.00241 -0.00007
Os12 -0.00063 -0.00141 -0.00118
Os13 0.00042 0.00057 0.00058
Os14 -0.00106 0.00111 -0.00028
Os15 0.00004 0.00269 0.00072
Os16 -0.00006 0.00079 0.00028
Os17 0.00143 -0.00134 0.00008
Os18 0.00006 -0.00308 -0.00055
Os19 -0.00154 0.00101 -0.00028
Os20 -0.00035 -0.00197 0.00052
Os21 0.00439 0.00129 0.00103
Os22 0.00072 -0.00176 0.00014
Os23 -0.00148 0.00420 -0.00027
Os24 0.00069 0.00390 -0.00028
Os25 -0.00087 0.00248 -0.00013
Os26 -0.00159 -0.00155 0.00017
Os27 -0.00105 -0.00046 0.00044
Os28 0.00074 -0.00031 -0.00042
Os29 -0.00026 -0.00658 0.00034
Os30 -0.00370 0.00005 0.00307
Os31 0.00271 -0.00147 0.00075
Os32 0.00014 0.00346 -0.00002
Os33 -0.00059 -0.00422 -0.00082
Os34 -0.00026 0.00228 -0.00005
Os35 -0.00062 0.00038 0.00010
Os36 -0.00019 -0.00039 -0.00063
Os37 -0.00069 0.00266 -0.00013
Os38 0.00048 0.00014 -0.00069
Os39 -0.00008 -0.00056 0.00010
Os40 0.00223 -0.00204 0.00052

Pd10 moved by 0.01499 -0.00058 0.00000
Pd1 0.03369 0.00115 -0.01755
Pd2 -0.00232 -0.00316 -0.00060
Pd3 0.00230 -0.00072 0.00014
Pd4 -0.00485 -0.00545 -0.00900
Pd5 0.04976 -0.00396 0.02245
Pd6 0.00251 0.00186 -0.00123
Pd7 0.04871 0.00186 0.02495
Pd8 -0.00321 0.00158 0.00031
Pd9 -0.00057 -0.00062 -0.00018
Pd10 -0.15772 0.00599 0.00383
Pd11 0.03565 -0.00351 -0.01670
Pd12 -0.00012 0.00152 0.00103
Pd13 -0.00320 -0.00140 -0.00121
Pd14 -0.00012 -0.00187 0.00008
Pd15 -0.00485 -0.00026 -0.00681
Pd16 0.00008 0.00244 -0.00242
Pd17 0.00243 -0.00051 0.00217
Pd18 0.00030 -0.00071 -0.00180
Pd19 -0.00198 0.00507 -0.00028
Pd20 -0.00202 -0.00106 -0.00059
Pd21 -0.00092 0.00154 0.00107
Pd22 -0.00171 -0.00163 -0.00016
Pd23 0.00098 0.00368 0.00112
Pd24 0.00291 -0.00351 0.00043
Os1 0.00042 0.00064 0.00001
Os2 -0.00049 -0.00073 -0.00010
Os3 -0.00015 -0.00016 0.00020
Os4 -0.00037 -0.00069 0.00049
Os5 0.00102 0.00448 -0.00007
Os6 -0.00019 -0.00168 0.00025
Os7 0.00131 0.00056 0.00039
Os8 -0.00024 -0.00007 0.00029
Os9 -0.00268 0.00029 -0.00392
Os10 0.00122 0.00191 -0.00035
Os11 0.00067 -0.00241 0.00001
Os12 0.00013 -0.00145 -0.00131
Os13 0.00017 0.00062 0.00050
Os14 -0.00120 0.00113 -0.00034
Os15 0.00092 0.00273 0.00088
Os16 -0.00025 0.00082 0.00012
Os17 0.00127 -0.00133 0.00021
Os18 -0.00003 -0.00310 -0.00061
Os19 -0.00263 0.00089 -0.00034
Os20 -0.00066 -0.00187 0.00091
Os21 0.00907 0.00125 0.00073
Os22 0.00069 -0.00176 -0.00003
Os23 -0.00129 0.00418 -0.00003
Os24 0.00079 0.00383 -0.00010
Os25 -0.00109 0.00247 -0.00011
Os26 -0.00031 -0.00157 0.00048
Os27 -0.00095 -0.00040 0.00051
Os28 0.00071 -0.00032 -0.00060
Os29 -0.00039 -0.00659 0.00050
Os30 -0.00304 0.00014 0.00308
Os31 0.00316 -0.00156 0.00050
Os32 -0.00021 0.00350 0.00006
Os33 -0.00071 -0.00430 -0.00081
Os34 -0.00002 0.00226 -0.00020
Os35 -0.00057 0.00034 0.00005
Os36 -0.00117 -0.00049 -0.00022
Os37 -0.00062 0.00259 -0.00021
Os38 0.00083 0.00019 -0.00061
Os39 -0.00039 -0.00062 -0.00026
Os40 0.00151 -0.00202 0.00104

Pd10 moved by -0.01499 0.00058 0.00000
Pd1 -0.03549 0.00100 0.01899
Pd2 -0.00211 -0.00310 -0.00133
Pd3 -0.00278 -0.00054 0.00031
Pd4 0.00406 -0.00372 0.00959
Pd5 -0.04021 -0.00283 -0.02037
Pd6 0.00231 0.00188 -0.00221
Pd7 -0.05155 0.00315 -0.02625
Pd8 -0.00356 0.00153 0.00035
Pd9 0.00162 -0.00082 0.00035
Pd10 0.15690 0.00072 -0.00419
Pd11 -0.03160 -0.00387 0.01425
Pd12 -0.00056 0.00167 -0.00129
Pd13 -0.00319 -0.00154 -0.00100
Pd14 0.00037 -0.00178 0.00032
Pd15 0.00422 0.00145 0.00719
Pd16 0.00090 0.00247 0.00060
Pd17 0.00184 -0.00057 0.00370
Pd18 -0.00009 -0.00071 0.00166
Pd19 -0.00168 0.00505 -0.00026
Pd20 -0.00111 -0.00101 -0.00050
Pd21 0.00183 0.00139 0.00015
Pd22 0.00153 -0.00180 0.00036
Pd23 0.00028 0.00373 -0.00100
Pd24 0.00327 -0.00350 0.00049
Os1 0.00032 0.00057 0.00007
Os2 -0.00020 -0.00070 -0.00053
Os3 -0.00004 -0.00017 -0.00011
Os4 -0.00015 -0.00068 0.00040
Os5 0.00141 0.00443 -0.00009
Os6 -0.00023 -0.00161 0.00004
Os7 0.00114 0.00053 0.00022
Os8 0.00010 -0.00003 0.00040
Os9 -0.00307 0.00027 -0.00413
Os10 0.00122 0.00181 0.00095
Os11 0.00050 -0.00237 -0.00010
Os12 -0.00110 -0.00151 -0.00090
Os13 0.00044 0.00063 0.00054
Os14 -0.00123 0.00113 -0.00013
Os15 0.00030 0.00280 0.00052
Os16 -0.00001 0.00072 0.00038
Os17 0.00092 -0.00130 0.00027
Os18 0.00017 -0.00310 -0.00062
Os19 -0.00263 0.00099 0.00024
Os20 0.00016 -0.00178 0.00026
Os21 0.00008 0.00129 0.00063
Os22 0.00079 -0.00179 0.00013
Os23 -0.00132 0.00428 -0.00068
Os24 0.00071 0.00384 -0.00040
Os25 -0.00087 0.00245 -0.00028
Os26 0.00001 -0.00173 0.00087
Os27 -0.00124 -0.00038 0.00043
Os28 0.00107 -0.00024 -0.00055
Os29 -0.00036 -0.00662 0.00043
Os30 -0.00429 0.00012 0.00247
Os31 0.00220 -0.00156 0.00080
Os32 0.00002 0.00355 0.00005
Os33 -0.00054 -0.00438 -0.00075
Os34 -0.00031 0.00230 0.00003
Os35 -0.00058 0.00037 0.00016
Os36 -0.00111 -0.00036 -0.00040
Os37 -0.00072 0.00256 -0.00007
Os38 0.00046 0.00012 -0.00051
Os39 0.00016 -0.00065 -0.00014
Os40 0.00257 -0.00202 0.00015

Pd10 moved by -0.00167 0.00000 0.01491
Pd1 -0.02282 0.00118 0.01034
Pd2 -0.00180 -0.00321 -0.00097
Pd3 -0.00042 -0.00066 -0.00055
Pd4 -0.00766 -0.00468 0.07212
Pd5 0.02138 -0.00324 0.00176
Pd6 0.00326 0.00185 -0.00153
Pd7 0.01987 0.00239 0.00218
Pd8 -0.00364 0.00161 0.00013
Pd9 0.00014 -0.00070 -0.00067
Pd10 0.02128 0.00324 -0.16322
Pd11 -0.02032 -0.00369 0.00678
Pd12 0.00103 0.00157 0.00227
Pd13 -0.00333 -0.00146 -0.00117
Pd14 0.00000 -0.00182 0.00041
Pd15 -0.00813 0.00076 0.06612
Pd16 -0.00072 0.00240 0.00022
Pd17 0.00148 -0.00055 0.00305
Pd18 -0.00123 -0.00066 0.00123
Pd19 -0.00177 0.00516 -0.00056
Pd20 -0.00140 -0.00106 -0.00051
Pd21 0.00123 0.00148 0.00056
Pd22 -0.00072 -0.00171 -0.00185
Pd23 0.00210 0.00372 0.00222
Pd24 0.00333 -0.00349 0.00063
Os1 0.00042 0.00062 0.00005
Os2 -0.00026 -0.00073 -0.00026
Os3 -0.00023 -0.00019 0.00000
Os4 -0.00007 -0.00065 0.00044
Os5 0.00140 0.00452 -0.00021
Os6 -0.00015 -0.00167 -0.00002
Os7 0.00116 0.00053 0.00030
Os8 0.00000 -0.00006 0.00045
Os9 -0.00322 0.00026 -0.00410
Os10 0.00124 0.00187 0.00031
Os11 0.00060 -0.00243 0.00005
Os12 -0.00056 -0.00146 -0.00113
Os13 0.00027 0.00064 0.00058
Os14 -0.00116 0.00106 -0.00023
Os15 0.00065 0.00266 0.00076
Os16 -0.00019 0.00079 0.00026
Os17 0.00115 -0.00133 0.00033
Os18 0.00000 -0.00306 -0.00064
Os19 -0.00267 0.00092 0.00005
Os20 0.00076 -0.00185 -0.00008
Os21 0.00357 0.00129 0.00110
Os22 0.00068 -0.00177 0.00002
Os23 -0.00107 0.00423 -0.00042
Os24 0.00047 0.00385 -0.00018
Os25 -0.00094 0.00248 -0.00018
Os26 -0.00039 -0.00156 0.00042
Os27 -0.00114 -0.00041 0.00050
Os28 0.00102 -0.00029 -0.00055
Os29 -0.00035 -0.00662 0.00051
Os30 -0.00354 0.00007 0.00356
Os31 0.00237 -0.00158 0.00084
Os32 0.00000 0.00353 -0.00016
Os33 -0.00074 -0.00428 -0.00067
Os34 -0.00016 0.00230 -0.00023
Os35 -0.00065 0.00039 0.00030
Os36 -0.00098 -0.00047 -0.00039
Os37 -0.00085 0.00258 0.00006
Os38 0.00071 0.00016 -0.00078
Os39 -0.00028 -0.00065 -0.00012
Os40 0.00197 -0.00209 0.00045

Pd10 moved by 0.00167 0.00000 -0.01491
Pd1 0.02200 0.00099 -0.00980
Pd2 -0.00260 -0.00305 -0.00097
Pd3 0.00006 -0.00060 0.00100
Pd4 0.00632 -0.00451 -0.06762
Pd5 -0.01399 -0.00348 -0.00127
Pd6 0.00161 0.00188 -0.00187
Pd7 -0.02062 0.00255 -0.00188
Pd8 -0.00314 0.00150 0.00050
Pd9 0.00077 -0.00074 0.00083
Pd10 -0.02170 0.00347 0.16269
Pd11 0.02328 -0.00372 -0.00829
Pd12 -0.00173 0.00162 -0.00254
Pd13 -0.00306 -0.00149 -0.00105
Pd14 0.00022 -0.00183 -0.00002
Pd15 0.00796 0.00044 -0.06959
Pd16 0.00176 0.00251 -0.00205
Pd17 0.00284 -0.00053 0.00279
Pd18 0.00135 -0.00076 -0.00134
Pd19 -0.00188 0.00496 0.00001
Pd20 -0.00176 -0.00101 -0.00060
Pd21 -0.00038 0.00144 0.00069
Pd22 0.00054 -0.00172 0.00204
Pd23 -0.00078 0.00369 -0.00208
Pd24 0.00286 -0.00352 0.00028
Os1 0.00034 0.00060 0.00003
Os2 -0.00042 -0.00071 -0.00038
Os3 0.00004 -0.00014 0.00010
Os4 -0.00046 -0.00072 0.00046
Os5 0.00104 0.00439 0.00006
Os6 -0.00026 -0.00163 0.00032
Os7 0.00129 0.00056 0.00031
Os8 -0.00014 -0.00003 0.00023
Os9 -0.00252 0.00030 -0.00393
Os10 0.00120 0.00186 0.00030
Os11 0.00057 -0.00236 -0.00014
Os12 -0.00038 -0.00150 -0.00110
Os13 0.00035 0.00061 0.00047
Os14 -0.00129 0.00120 -0.00024
Os15 0.00059 0.00288 0.00064
Os16 -0.00008 0.00075 0.00023
Os17 0.00104 -0.00129 0.00015
Os18 0.00013 -0.00314 -0.00058
Os19 -0.00258 0.00095 -0.00017
Os20 -0.00130 -0.00179 0.00121
Os21 0.00547 0.00125 0.00030
Os22 0.00079 -0.00178 0.00007
Os23 -0.00154 0.00423 -0.00029
Os24 0.00103 0.00383 -0.00031
Os25 -0.00102 0.00244 -0.00021
Os26 0.00007 -0.00175 0.00091
Os27 -0.00103 -0.00037 0.00045
Os28 0.00075 -0.00027 -0.00060
Os29 -0.00040 -0.00659 0.00044
Os30 -0.00377 0.00020 0.00204
Os31 0.00297 -0.00154 0.00047
Os32 -0.00019 0.00352 0.00027
Os33 -0.00051 -0.00440 -0.00088
Os34 -0.00017 0.00227 0.00006
Os35 -0.00051 0.00031 -0.00010
Os36 -0.00129 -0.00037 -0.00023
Os37 -0.00049 0.00257 -0.00034
Os38 0.00059 0.00015 -0.00035
Os39 0.00005 -0.00062 -0.00029
Os40 0.00212 -0.00195 0.00076

Pd11 moved by 0.01499 -0.00058 0.00000
Pd1 -0.00110 0.00114 0.00066
Pd2 -0.00216 -0.00309 -0.00111
Pd3 -0.00010 -0.00062 0.00038
Pd4 -0.00065 -0.00461 -0.00080
Pd5 -0.00522 -0.00417 -0.00567
Pd6 0.00377 0.00180 -0.00287
Pd7 0.00215 0.00242 0.00022
Pd8 -0.00347 0.00156 0.00030
Pd9 0.00076 -0.00070 -0.00010
Pd10 0.03249 0.00349 -0.01788
Pd11 -0.16262 -0.00088 0.00657
Pd12 -0.00151 0.00159 -0.00042
Pd13 -0.00347 -0.00151 -0.00114
Pd14 0.00000 -0.00177 -0.00002
Pd15 0.04482 -0.00002 0.02458
Pd16 -0.00265 0.00169 -0.00515
Pd17 0.07524 -0.00111 -0.01103
Pd18 -0.00017 -0.00069 -0.00023
Pd19 -0.00164 0.00510 -0.00033
Pd20 -0.00145 -0.00105 -0.00041
Pd21 -0.00015 0.00135 0.00093
Pd22 0.00044 -0.00174 0.00144
Pd23 -0.00176 0.00378 -0.00107
Pd24 0.00460 -0.00355 -0.00040
Os1 0.00015 0.00062 -0.00007
Os2 0.00014 -0.00076 -0.00033
Os3 0.00008 -0.00017 -0.00002
Os4 0.00006 -0.00070 0.00057
Os5 0.00114 0.00448 -0.00006
Os6 -0.00019 -0.00166 0.00023
Os7 0.00116 0.00056 0.00028
Os8 0.00002 -0.00005 0.00044
Os9 -0.00274 0.00022 -0.00386
Os10 0.00370 0.00182 0.00517
Os11 0.00067 -0.00241 -0.00012
Os12 0.00045 -0.00148 -0.00157
Os13 0.00095 0.00061 0.00105
Os14 -0.00167 0.00111 -0.00031
Os15 0.00058 0.00273 0.00071
Os16 0.00005 0.00076 0.00024
Os17 0.00108 -0.00133 0.00022
Os18 -0.00001 -0.00312 -0.00060
Os19 -0.00249 0.00095 0.00001
Os20 0.00499 -0.00178 0.00404
Os21 0.02151 0.00122 0.00647
Os22 0.00088 -0.00178 -0.00011
Os23 -0.00059 0.00424 -0.00144
Os24 0.00061 0.00383 -0.00015
Os25 -0.00122 0.00248 -0.00033
Os26 -0.00006 -0.00163 0.00066
Os27 -0.00094 -0.00040 0.00053
Os28 0.00089 -0.00026 -0.00059
Os29 -0.00046 -0.00664 0.00042
Os30 -0.00376 0.00017 0.00276
Os31 0.00103 -0.00163 0.00046
Os32 0.00003 0.00354 0.00016
Os33 -0.00149 -0.00433 -0.00004
Os34 -0.00003 0.00235 -0.00018
Os35 -0.00110 0.00034 0.00011
Os36 -0.00120 -0.00041 -0.00055
Os37 -0.00070 0.00259 -0.00017
Os38 0.00056 0.00018 -0.00058
Os39 0.00001 -0.00066 -0.00015
Os40 0.00176 -0.00202 0.00025

Pd11 moved by -0.01499 0.00058 0.00000
Pd1 0.00129 0.00103 -0.00040
Pd2 -0.00225 -0.00317 -0.00082
Pd3 -0.00026 -0.00065 0.00008
Pd4 -0.00027 -0.00457 0.00149
Pd5 0.01254 -0.00255 0.00604
Pd6 0.00106 0.00194 -0.00060
Pd7 -0.00273 0.00251 0.00001
Pd8 -0.00331 0.00155 0.00035
Pd9 0.00021 -0.00074 0.00028
Pd10 -0.03476 0.00321 0.01845
Pd11 0.16292 -0.00648 -0.00748
Pd12 0.00090 0.00160 0.00018
Pd13 -0.00292 -0.00142 -0.00107
Pd14 0.00026 -0.00188 0.00040
Pd15 -0.04767 0.00130 -0.02570
Pd16 0.00370 0.00321 0.00359
Pd17 -0.06684 -0.00007 0.01586
Pd18 0.00033 -0.00073 0.00005
Pd19 -0.00202 0.00502 -0.00022
Pd20 -0.00173 -0.00102 -0.00068
Pd21 0.00099 0.00158 0.00029
Pd22 -0.00057 -0.00169 -0.00122
Pd23 0.00302 0.00362 0.00118
Pd24 0.00154 -0.00346 0.00128
Os1 0.00059 0.00060 0.00015
Os2 -0.00087 -0.00068 -0.00033
Os3 -0.00029 -0.00016 0.00009
Os4 -0.00054 -0.00068 0.00033
Os5 0.00128 0.00443 -0.00010
Os6 -0.00023 -0.00163 0.00007
Os7 0.00130 0.00053 0.00034
Os8 -0.00015 -0.00004 0.00024
Os9 -0.00301 0.00033 -0.00418
Os10 -0.00123 0.00191 -0.00446
Os11 0.00051 -0.00238 0.00003
Os12 -0.00139 -0.00148 -0.00068
Os13 -0.00031 0.00064 0.00003
Os14 -0.00077 0.00115 -0.00017
Os15 0.00065 0.00280 0.00070
Os16 -0.00033 0.00078 0.00026
Os17 0.00112 -0.00129 0.00026
Os18 0.00013 -0.00308 -0.00063
Os19 -0.00276 0.00093 -0.00012
Os20 -0.00526 -0.00186 -0.00281
Os21 -0.01133 0.00131 -0.00416
Os22 0.00061 -0.00178 0.00021
Os23 -0.00204 0.00422 0.00072
Os24 0.00088 0.00384 -0.00037
Os25 -0.00074 0.00244 -0.00006
Os26 -0.00027 -0.00167 0.00067
Os27 -0.00125 -0.00038 0.00042
Os28 0.00088 -0.00030 -0.00057
Os29 -0.00028 -0.00658 0.00052
Os30 -0.00354 0.00009 0.00282
Os31 0.00444 -0.00150 0.00086
Os32 -0.00022 0.00351 -0.00004
Os33 0.00022 -0.00435 -0.00151
Os34 -0.00030 0.00222 0.00003
Os35 -0.00006 0.00036 0.00009
Os36 -0.00107 -0.00044 -0.00006
Os37 -0.00065 0.00256 -0.00011
Os38 0.00074 0.00014 -0.00053
Os39 -0.00023 -0.00061 -0.00025
Os40 0.00231 -0.00202 0.00099

Pd11 moved by -0.00167 0.00000 0.01491
Pd1 0.00061 0.00104 0.00017
Pd2 -0.00235 -0.00314 -0.00099
Pd3 0.00032 -0.00062 0.00014
Pd4 -0.00123 -0.00457 0.00111
Pd5 -0.00651 -0.00346 0.07989
Pd6 0.00455 0.00190 0.00194
Pd7 -0.00011 0.00244 -0.00078
Pd8 -0.00336 0.00153 0.00036
Pd9 0.00017 -0.00067 -0.00002
Pd10 -0.01966 0.00342 0.00765
Pd11 0.02612 -0.00353 -0.15966
Pd12 -0.00096 0.00165 -0.00125
Pd13 -0.00330 -0.00153 -0.00114
Pd14 0.00008 -0.00187 0.00063
Pd15 0.01755 0.00057 0.00008
Pd16 -0.00736 0.00233 0.06216
Pd17 -0.01905 -0.00060 -0.00090
Pd18 -0.00019 -0.00080 -0.00023
Pd19 -0.00198 0.00504 -0.00020
Pd20 -0.00138 -0.00098 -0.00046
Pd21 0.00031 0.00152 0.00060
Pd22 0.00095 -0.00167 0.00255
Pd23 0.00128 0.00375 -0.00124
Pd24 0.00042 -0.00346 0.00136
Os1 0.00078 0.00063 0.00000
Os2 -0.00019 -0.00082 -0.00076
Os3 -0.00080 -0.00017 -0.00002
Os4 -0.00053 -0.00070 0.00052
Os5 0.00097 0.00449 0.00003
Os6 -0.00047 -0.00168 0.00011
Os7 0.00123 0.00049 0.00029
Os8 -0.00009 0.00001 0.00034
Os9 -0.00290 0.00027 -0.00393
Os10 0.00369 0.00182 0.00496
Os11 0.00057 -0.00235 -0.00022
Os12 -0.00030 -0.00151 -0.00072
Os13 0.00011 0.00060 0.00076
Os14 -0.00114 0.00107 -0.00026
Os15 0.00058 0.00272 0.00083
Os16 -0.00043 0.00074 0.00030
Os17 0.00129 -0.00126 0.00031
Os18 0.00032 -0.00316 -0.00069
Os19 -0.00237 0.00094 -0.00025
Os20 -0.00371 -0.00175 0.00253
Os21 0.01855 0.00119 0.00223
Os22 0.00084 -0.00178 -0.00009
Os23 -0.00039 0.00425 -0.00116
Os24 0.00071 0.00381 -0.00002
Os25 -0.00115 0.00253 -0.00012
Os26 -0.00001 -0.00155 0.00049
Os27 -0.00082 -0.00042 0.00049
Os28 0.00049 -0.00033 -0.00079
Os29 -0.00050 -0.00666 0.00054
Os30 -0.00360 0.00013 0.00292
Os31 0.00289 -0.00148 0.00034
Os32 0.00014 0.00353 0.00023
Os33 0.00086 -0.00429 0.00043
Os34 -0.00004 0.00232 -0.00016
Os35 -0.00122 0.00035 0.00002
Os36 -0.00097 -0.00049 -0.00030
Os37 -0.00025 0.00265 0.00000
Os38 0.00060 0.00019 -0.00058
Os39 -0.00039 -0.00055 -0.00020
Os40 0.00274 -0.00204 -0.00019

Pd11 moved by 0.00167 0.00000 -0.01491
Pd1 -0.00049 0.00113 0.00012
Pd2 -0.00205 -0.00312 -0.00095
Pd3 -0.00067 -0.00065 0.00031
Pd4 0.00021 -0.00461 -0.00043
Pd5 0.01308 -0.00327 -0.07506
Pd6 0.00034 0.00184 -0.00526
Pd7 -0.00038 0.00250 0.00102
Pd8 -0.00341 0.00158 0.00030
Pd9 0.00080 -0.00077 0.00017
Pd10 0.01860 0.00330 -0.00802
Pd11 -0.02409 -0.00387 0.15694
Pd12 0.00024 0.00154 0.00102
Pd13 -0.00310 -0.00141 -0.00107
Pd14 0.00015 -0.00179 -0.00027
Pd15 -0.01815 0.00063 0.00039
Pd16 0.00874 0.00258 -0.06766
Pd17 0.02338 -0.00049 0.00692
Pd18 0.00035 -0.00062 0.00005
Pd19 -0.00167 0.00508 -0.00034
Pd20 -0.00178 -0.00109 -0.00062
Pd21 0.00050 0.00140 0.00064
Pd22 -0.00115 -0.00175 -0.00237
Pd23 0.00000 0.00366 0.00136
Pd24 0.00580 -0.00355 -0.00046
Os1 -0.00005 0.00059 0.00008
Os2 -0.00052 -0.00062 0.00012
Os3 0.00064 -0.00016 0.00012
Os4 0.00001 -0.00067 0.00037
Os5 0.00147 0.00442 -0.00019
Os6 0.00007 -0.00161 0.00018
Os7 0.00123 0.00060 0.00033
Os8 -0.00006 -0.00011 0.00033
Os9 -0.00284 0.00028 -0.00412
Os10 -0.00126 0.00191 -0.00438
Os11 0.00060 -0.00244 0.00014
Os12 -0.00071 -0.00145 -0.00149
Os13 0.00053 0.00065 0.00028
Os14 -0.00131 0.00119 -0.00023
Os15 0.00066 0.00281 0.00058
Os16 0.00016 0.00080 0.00019
Os17 0.00091 -0.00136 0.00017
Os18 -0.00020 -0.00305 -0.00054
Os19 -0.00288 0.00094 0.00012
Os20 0.00317 -0.00189 -0.00132
Os21 -0.00869 0.00135 -0.00049
Os22 0.00064 -0.00177 0.00017
Os23 -0.00220 0.00421 0.00046
Os24 0.00078 0.00387 -0.00047
Os25 -0.00080 0.00239 -0.00027
Os26 -0.00032 -0.00175 0.00085
Os27 -0.00136 -0.00036 0.00045
Os28 0.00129 -0.00023 -0.00037
Os29 -0.00025 -0.00656 0.00040
Os30 -0.00370 0.00013 0.00266
Os31 0.00261 -0.00164 0.00090
Os32 -0.00034 0.00352 -0.00012
Os33 -0.00213 -0.00440 -0.00199
Os34 -0.00027 0.00225 -0.00001
Os35 0.00005 0.00036 0.00019
Os36 -0.00130 -0.00035 -0.00031
Os37 -0.00108 0.00251 -0.00027
Os38 0.00070 0.00012 -0.00054
Os39 0.00015 -0.00072 -0.00021
Os40 0.00133 -0.00200 0.00145

Pd12 moved by 0.01499 -0.00058 0.00000
Pd1 -0.00210 0.00121 -0.00063
Pd2 -0.00231 -0.00313 -0.00092
Pd3 -0.00028 -0.00064 -0.00092
Pd4 -0.00071 -0.00456 -0.00139
Pd5 0.00307 -0.00336 -0.00003
Pd6 0.00232 0.00188 -0.00140
Pd7 -0.00462 0.00169 -0.00769
Pd8 -0.00399 0.00156 0.00077
Pd9 0.03338 -0.00058 -0.01739
Pd10 -0.00002 0.00331 0.00115
Pd11 -0.00018 -0.00368 -0.00139
Pd12 -0.16134 0.00426 0.00112
Pd13 -0.00130 -0.00152 -0.00124
Pd14 0.05102 -0.00253 0.02554
Pd15 0.05170 -0.00021 0.02799
Pd16 0.00324 0.00244 -0.00072
Pd17 0.00227 -0.00047 0.00315
Pd18 -0.00439 -0.00145 -0.00847
Pd19 -0.00204 0.00506 -0.00008
Pd20 -0.00288 -0.00099 -0.00047
Pd21 0.00068 0.00142 0.00189
Pd22 0.03528 -0.00168 -0.01948
Pd23 -0.00024 0.00373 0.00053
Pd24 0.00293 -0.00348 0.00040
Os1 0.00035 0.00065 0.00007
Os2 -0.00053 -0.00068 -0.00030
Os3 -0.00007 -0.00018 0.00000
Os4 -0.00024 -0.00071 0.00033
Os5 0.00168 0.00444 -0.00010
Os6 -0.00025 -0.00168 0.00020
Os7 0.00107 0.00060 0.00031
Os8 0.00000 -0.00009 0.00061
Os9 -0.00265 0.00033 -0.00506
Os10 0.00131 0.00187 0.00038
Os11 0.00042 -0.00241 -0.00005
Os12 -0.00027 -0.00145 -0.00116
Os13 0.00037 0.00061 0.00054
Os14 -0.00116 0.00116 -0.00013
Os15 0.00038 0.00277 0.00087
Os16 -0.00007 0.00079 0.00027
Os17 0.00119 -0.00133 0.00023
Os18 0.00006 -0.00310 -0.00078
Os19 -0.00374 0.00097 -0.00010
Os20 -0.00024 -0.00182 0.00008
Os21 0.00485 0.00126 0.00129
Os22 0.00082 -0.00179 0.00007
Os23 -0.00177 0.00421 -0.00024
Os24 0.00068 0.00385 -0.00040
Os25 -0.00095 0.00249 -0.00018
Os26 -0.00026 -0.00165 0.00081
Os27 -0.00106 -0.00038 0.00055
Os28 0.00079 -0.00031 -0.00061
Os29 -0.00028 -0.00664 0.00056
Os30 -0.00321 0.00016 0.00239
Os31 0.00302 -0.00164 0.00086
Os32 -0.00001 0.00355 0.00006
Os33 -0.00019 -0.00441 -0.00090
Os34 -0.00032 0.00231 -0.00002
Os35 -0.00057 0.00034 0.00007
Os36 -0.00020 -0.00047 0.00003
Os37 -0.00062 0.00256 -0.00022
Os38 0.00056 0.00015 -0.00062
Os39 -0.00021 -0.00059 -0.00029
Os40 0.00182 -0.00203 0.00029

Pd12 moved by -0.01499 0.00058 0.00000
Pd1 0.00221 0.00096 0.00092
Pd2 -0.00211 -0.00314 -0.00099
Pd3 -0.00003 -0.00063 0.00140
Pd4 -0.00031 -0.00462 0.00196
Pd5 0.00399 -0.00337 0.00060
Pd6 0.00253 0.00185 -0.00205
Pd7 0.00428 0.00325 0.00798
Pd8 -0.00272 0.00155 -0.00014
Pd9 -0.03428 -0.00088 0.01870
Pd10 -0.00046 0.00340 -0.00168
Pd11 0.00222 -0.00372 0.00008
Pd12 0.16082 -0.00107 -0.00133
Pd13 -0.00520 -0.00143 -0.00095
Pd14 -0.05331 -0.00104 -0.02676
Pd15 -0.04975 0.00133 -0.02600
Pd16 -0.00211 0.00246 -0.00107
Pd17 0.00204 -0.00061 0.00272
Pd18 0.00438 0.00001 0.00824
Pd19 -0.00161 0.00506 -0.00048
Pd20 -0.00023 -0.00109 -0.00064
Pd21 0.00014 0.00152 -0.00065
Pd22 -0.03356 -0.00173 0.01852
Pd23 0.00141 0.00368 -0.00035
Pd24 0.00325 -0.00353 0.00051
Os1 0.00040 0.00057 0.00001
Os2 -0.00016 -0.00076 -0.00034
Os3 -0.00012 -0.00015 0.00009
Os4 -0.00027 -0.00067 0.00056
Os5 0.00075 0.00447 -0.00008
Os6 -0.00018 -0.00161 0.00010
Os7 0.00139 0.00048 0.00031
Os8 -0.00014 -0.00001 0.00007
Os9 -0.00307 0.00023 -0.00294
Os10 0.00114 0.00186 0.00024
Os11 0.00075 -0.00238 -0.00003
Os12 -0.00070 -0.00151 -0.00105
Os13 0.00025 0.00064 0.00050
Os14 -0.00128 0.00111 -0.00035
Os15 0.00086 0.00277 0.00052
Os16 -0.00020 0.00075 0.00023
Os17 0.00101 -0.00130 0.00024
Os18 0.00007 -0.00309 -0.00044
Os19 -0.00153 0.00091 -0.00002
Os20 -0.00029 -0.00182 0.00104
Os21 0.00422 0.00127 0.00013
Os22 0.00067 -0.00176 0.00003
Os23 -0.00083 0.00426 -0.00047
Os24 0.00082 0.00383 -0.00009
Os25 -0.00101 0.00243 -0.00021
Os26 -0.00007 -0.00165 0.00052
Os27 -0.00112 -0.00040 0.00039
Os28 0.00098 -0.00024 -0.00054
Os29 -0.00046 -0.00658 0.00038
Os30 -0.00408 0.00010 0.00321
Os31 0.00235 -0.00148 0.00044
Os32 -0.00019 0.00350 0.00005
Os33 -0.00107 -0.00427 -0.00064
Os34 0.00000 0.00225 -0.00016
Os35 -0.00059 0.00037 0.00014
Os36 -0.00211 -0.00038 -0.00064
Os37 -0.00072 0.00259 -0.00006
Os38 0.00076 0.00016 -0.00049
Os39 -0.00003 -0.00068 -0.00011
Os40 0.00224 -0.00202 0.00091

Pd12 moved by -0.00167 0.00000 0.01491
Pd1 -0.00031 0.00112 -0.00271
Pd2 -0.00251 -0.00308 -0.00120
Pd3 -0.00191 -0.00069 0.00133
Pd4 -0.00186 -0.00462 0.00165
Pd5 0.00350 -0.00327 -0.00011
Pd6 0.00221 0.00188 -0.00178
Pd7 -0.00824 0.00242 0.06834
Pd8 -0.00293 0.00157 0.00026
Pd9 -0.02189 -0.00076 0.01026
Pd10 0.00092 0.00333 0.00211
Pd11 0.00092 -0.00367 -0.00172
Pd12 0.01881 0.00162 -0.16159
Pd13 -0.00368 -0.00145 -0.00121
Pd14 0.02084 -0.00179 0.00308
Pd15 0.02051 0.00055 0.00271
Pd16 0.00025 0.00238 -0.00177
Pd17 0.00246 -0.00056 0.00311
Pd18 -0.00724 -0.00074 0.06512
Pd19 -0.00171 0.00501 -0.00032
Pd20 -0.00154 -0.00112 -0.00152
Pd21 0.00149 0.00152 0.00317
Pd22 -0.02164 -0.00161 0.01074
Pd23 0.00119 0.00371 0.00024
Pd24 0.00316 -0.00358 0.00053
Os1 0.00043 0.00062 -0.00003
Os2 -0.00039 -0.00068 -0.00051
Os3 0.00009 -0.00019 0.00009
Os4 -0.00025 -0.00066 0.00053
Os5 0.00136 0.00451 0.00011
Os6 -0.00026 -0.00163 0.00021
Os7 0.00139 0.00051 0.00034
Os8 -0.00054 -0.00009 0.00045
Os9 -0.00316 0.00031 -0.00397
Os10 0.00153 0.00181 0.00036
Os11 0.00051 -0.00236 -0.00011
Os12 -0.00055 -0.00154 -0.00110
Os13 0.00030 0.00067 0.00060
Os14 -0.00121 0.00109 -0.00040
Os15 0.00035 0.00274 0.00055
Os16 0.00001 0.00072 0.00025
Os17 0.00118 -0.00124 0.00024
Os18 0.00012 -0.00306 -0.00056
Os19 -0.00236 0.00093 -0.00022
Os20 -0.00049 -0.00174 0.00022
Os21 0.00416 0.00117 0.00104
Os22 0.00084 -0.00173 0.00013
Os23 -0.00142 0.00430 -0.00038
Os24 0.00057 0.00389 -0.00032
Os25 -0.00095 0.00242 -0.00018
Os26 -0.00040 -0.00166 0.00110
Os27 -0.00127 -0.00045 0.00047
Os28 0.00096 -0.00025 -0.00043
Os29 -0.00033 -0.00664 0.00039
Os30 -0.00344 0.00016 0.00272
Os31 0.00265 -0.00155 0.00087
Os32 -0.00008 0.00349 -0.00005
Os33 -0.00036 -0.00440 -0.00043
Os34 -0.00029 0.00228 -0.00015
Os35 -0.00056 0.00032 0.00015
Os36 -0.00111 -0.00046 -0.00044
Os37 -0.00076 0.00257 -0.00011
Os38 0.00048 0.00015 -0.00069
Os39 0.00027 -0.00061 -0.00009
Os40 0.00216 -0.00191 0.00058

Pd12 moved by 0.00167 0.00000 -0.01491
Pd1 0.00040 0.00104 0.00301
Pd2 -0.00193 -0.00318 -0.00073
Pd3 0.00151 -0.00057 -0.00081
Pd4 0.00096 -0.00456 -0.00109
Pd5 0.00360 -0.00346 0.00071
Pd6 0.00265 0.00185 -0.00167
Pd7 0.00746 0.00251 -0.06438
Pd8 -0.00382 0.00154 0.00040
Pd9 0.02200 -0.00068 -0.00982
Pd10 -0.00134 0.00340 -0.00265
Pd11 0.00125 -0.00373 0.00046
Pd12 -0.01949 0.00157 0.16133
Pd13 -0.00273 -0.00149 -0.00101
Pd14 -0.02094 -0.00187 -0.00264
Pd15 -0.02069 0.00064 -0.00237
Pd16 0.00077 0.00252 0.00002
Pd17 0.00187 -0.00052 0.00275
Pd18 0.00773 -0.00069 -0.06903
Pd19 -0.00196 0.00511 -0.00020
Pd20 -0.00169 -0.00096 0.00041
Pd21 -0.00071 0.00141 -0.00192
Pd22 0.02234 -0.00182 -0.01081
Pd23 0.00007 0.00370 -0.00013
Pd24 0.00302 -0.00344 0.00039
Os1 0.00032 0.00060 0.00010
Os2 -0.00031 -0.00076 -0.00014
Os3 -0.00026 -0.00014 0.00001
Os4 -0.00027 -0.00072 0.00036
Os5 0.00108 0.00440 -0.00027
Os6 -0.00016 -0.00167 0.00008
Os7 0.00107 0.00058 0.00028
Os8 0.00039 -0.00001 0.00023
Os9 -0.00260 0.00025 -0.00407
Os10 0.00090 0.00193 0.00026
Os11 0.00065 -0.00243 0.00002
Os12 -0.00042 -0.00142 -0.00112
Os13 0.00033 0.00058 0.00045
Os14 -0.00124 0.00118 -0.00007
Os15 0.00089 0.00280 0.00085
Os16 -0.00027 0.00082 0.00025
Os17 0.00101 -0.00138 0.00023
Os18 0.00000 -0.00315 -0.00066
Os19 -0.00287 0.00095 0.00008
Os20 -0.00007 -0.00190 0.00091
Os21 0.00486 0.00136 0.00033
Os22 0.00064 -0.00182 -0.00003
Os23 -0.00118 0.00416 -0.00034
Os24 0.00093 0.00379 -0.00017
Os25 -0.00101 0.00250 -0.00022
Os26 0.00010 -0.00164 0.00023
Os27 -0.00090 -0.00033 0.00047
Os28 0.00081 -0.00030 -0.00072
Os29 -0.00042 -0.00658 0.00055
Os30 -0.00386 0.00010 0.00283
Os31 0.00270 -0.00157 0.00044
Os32 -0.00011 0.00356 0.00016
Os33 -0.00089 -0.00428 -0.00112
Os34 -0.00003 0.00229 -0.00002
Os35 -0.00060 0.00039 0.00005
Os36 -0.00115 -0.00038 -0.00016
Os37 -0.00058 0.00258 -0.00016
Os38 0.00082 0.00016 -0.00043
Os39 -0.00050 -0.00066 -0.00033
Os40 0.00189 -0.00213 0.00063

Pd13 moved by 0.01499 -0.00058 0.00000
Pd1 -0.00038 0.00102 0.00007
Pd2 -0.00466 -0.00313 -0.00117
Pd3 0.00016 -0.00057 0.00176
Pd4 -0.00059 -0.00458 0.00036
Pd5 0.00356 -0.00334 0.00035
Pd6 0.00245 0.00187 -0.00165
Pd7 -0.00034 0.00244 0.00028
Pd8 -0.00557 0.00073 -0.00799
Pd9 0.04855 -0.00139 0.02659
Pd10 -0.00023 0.00341 -0.00042
Pd11 0.00077 -0.00374 -0.00077
Pd12 0.00166 0.00158 -0.00038
Pd13 -0.19454 0.00158 0.00058
Pd14 0.03290 -0.00175 -0.01885
Pd15 0.00009 0.00057 0.00022
Pd16 0.00049 0.00249 -0.00079
Pd17 0.00209 -0.00049 0.00282
Pd18 -0.00050 -0.00066 0.00022
Pd19 -0.00086 0.00507 0.00234
Pd20 -0.00564 -0.00178 -0.01206
Pd21 0.00097 0.00147 -0.00084
Pd22 -0.00030 -0.00170 0.00031
Pd23 0.00075 0.00367 -0.00020
Pd24 0.00304 -0.00352 0.00051
Os1 0.00101 0.00064 0.00016
Os2 -0.00038 -0.00071 -0.00026
Os3 -0.00016 -0.00019 0.00021
Os4 -0.00056 -0.00066 0.00038
Os5 0.00610 0.00453 -0.00448
Os6 -0.00030 -0.00166 0.00012
Os7 0.00060 0.00054 0.00014
Os8 0.00075 -0.00006 0.00076
Os9 0.00004 0.00029 -0.00497
Os10 0.00114 0.00184 0.00050
Os11 0.00088 -0.00244 -0.00010
Os12 -0.00017 -0.00141 -0.00097
Os13 0.00002 0.00063 0.00033
Os14 -0.00137 0.00114 -0.00021
Os15 0.00576 0.00268 0.00226
Os16 -0.00040 0.00079 0.00014
Os17 -0.00002 -0.00129 0.00049
Os18 0.00145 -0.00307 -0.00148
Os19 0.02411 0.00095 -0.01035
Os20 -0.00023 -0.00174 0.00044
Os21 0.00446 0.00117 0.00069
Os22 0.00130 -0.00178 -0.00005
Os23 -0.00136 0.00421 -0.00052
Os24 0.00109 0.00380 -0.00030
Os25 -0.00137 0.00250 -0.00019
Os26 0.01515 -0.00181 0.00839
Os27 -0.00126 -0.00033 0.00053
Os28 0.00140 -0.00033 -0.00072
Os29 -0.00200 -0.00669 0.00052
Os30 0.05851 -0.00056 0.01792
Os31 0.00278 -0.00166 0.00072
Os32 -0.00034 0.00351 0.00013
Os33 -0.00047 -0.00428 -0.00077
Os34 -0.00021 0.00228 -0.00010
Os35 -0.00058 0.00034 0.00018
Os36 -0.00114 -0.00051 -0.00104
Os37 -0.00005 0.00258 -0.00013
Os38 -0.00071 0.00015 -0.00059
Os39 0.00069 -0.00059 0.00047
Os40 0.00199 -0.00202 0.00042

Pd13 moved by -0.01499 0.00058 0.00000
Pd1 0.00046 0.00114 0.00020
Pd2 0.00025 -0.00314 -0.00073
Pd3 -0.00050 -0.00070 -0.00131
Pd4 -0.00041 -0.00460 0.00028
Pd5 0.00351 -0.00339 0.00025
Pd6 0.00240 0.00187 -0.00181
Pd7 -0.00017 0.00250 -0.00005
Pd8 -0.00112 0.00240 0.00841
Pd9 -0.04508 -0.00014 -0.02492
Pd10 -0.00022 0.00331 -0.00015
Pd11 0.00132 -0.00367 -0.00052
Pd12 -0.00223 0.00161 0.00015
Pd13 0.19116 -0.00456 -0.00249
Pd14 -0.03072 -0.00189 0.01808
Pd15 -0.00060 0.00063 0.00016
Pd16 0.00051 0.00242 -0.00100
Pd17 0.00223 -0.00059 0.00305
Pd18 0.00059 -0.00076 -0.00035
Pd19 -0.00281 0.00505 -0.00283
Pd20 0.00219 -0.00031 0.01124
Pd21 -0.00020 0.00146 0.00203
Pd22 0.00015 -0.00173 -0.00008
Pd23 0.00053 0.00374 0.00033
Pd24 0.00315 -0.00349 0.00040
Os1 -0.00025 0.00058 -0.00008
Os2 -0.00031 -0.00072 -0.00038
Os3 -0.00003 -0.00014 -0.00012
Os4 0.00005 -0.00072 0.00051
Os5 -0.00388 0.00438 0.00446
Os6 -0.00013 -0.00164 0.00018
Os7 0.00187 0.00055 0.00047
Os8 -0.00086 -0.00003 -0.00007
Os9 -0.00585 0.00026 -0.00319
Os10 0.00130 0.00189 0.00013
Os11 0.00031 -0.00235 0.00002
Os12 -0.00079 -0.00155 -0.00125
Os13 0.00058 0.00063 0.00071
Os14 -0.00106 0.00113 -0.00026
Os15 -0.00488 0.00286 -0.00081
Os16 0.00011 0.00075 0.00035
Os17 0.00221 -0.00133 -0.00003
Os18 -0.00126 -0.00313 0.00025
Os19 -0.03171 0.00091 0.01164
Os20 -0.00032 -0.00190 0.00069
Os21 0.00458 0.00137 0.00069
Os22 0.00018 -0.00177 0.00016
Os23 -0.00124 0.00426 -0.00019
Os24 0.00039 0.00387 -0.00020
Os25 -0.00058 0.00242 -0.00020
Os26 -0.01584 -0.00149 -0.00725
Os27 -0.00097 -0.00045 0.00041
Os28 0.00040 -0.00022 -0.00042
Os29 0.00133 -0.00652 0.00043
Os30 -0.06973 0.00094 -0.01442
Os31 0.00259 -0.00147 0.00057
Os32 0.00016 0.00354 -0.00003
Os33 -0.00079 -0.00440 -0.00079
Os34 -0.00011 0.00228 -0.00007
Os35 -0.00057 0.00037 0.00004
Os36 -0.00116 -0.00033 0.00045
Os37 -0.00130 0.00257 -0.00015
Os38 0.00204 0.00016 -0.00053
Os39 -0.00093 -0.00069 -0.00090
Os40 0.00207 -0.00203 0.00078

Pd13 moved by -0.00167 0.00000 0.01491
Pd1 0.00022 0.00107 0.00008
Pd2 -0.00252 -0.00303 -0.00183
Pd3 0.00115 -0.00066 0.00255
Pd4 -0.00040 -0.00451 0.00045
Pd5 0.00361 -0.00342 0.00042
Pd6 0.00247 0.00191 -0.00173
Pd7 0.00004 0.00256 -0.00051
Pd8 -0.01317 0.00148 0.07718
Pd9 0.01712 -0.00076 0.00298
Pd10 -0.00033 0.00330 -0.00033
Pd11 0.00104 -0.00375 -0.00067
Pd12 -0.00070 0.00158 -0.00020
Pd13 0.01992 -0.00134 -0.18634
Pd14 -0.01796 -0.00179 0.00800
Pd15 -0.00033 0.00067 0.00008
Pd16 0.00049 0.00246 -0.00085
Pd17 0.00210 -0.00056 0.00294
Pd18 -0.00009 -0.00074 -0.00061
Pd19 0.00028 0.00501 0.00385
Pd20 -0.01170 -0.00117 0.07776
Pd21 -0.00046 0.00151 0.00183
Pd22 0.00032 -0.00178 0.00012
Pd23 0.00052 0.00375 0.00028
Pd24 0.00321 -0.00358 0.00041
Os1 0.00030 0.00061 -0.00011
Os2 -0.00048 -0.00079 -0.00028
Os3 0.00039 -0.00010 0.00002
Os4 -0.00066 -0.00072 0.00046
Os5 -0.00188 0.00443 0.00263
Os6 -0.00002 -0.00166 0.00000
Os7 0.00130 0.00055 0.00071
Os8 -0.00135 0.00001 -0.00007
Os9 -0.00668 0.00031 -0.00105
Os10 0.00146 0.00193 0.00027
Os11 -0.00009 -0.00241 0.00013
Os12 -0.00053 -0.00145 -0.00128
Os13 0.00038 0.00055 0.00085
Os14 -0.00112 0.00115 -0.00035
Os15 -0.00040 0.00275 0.00416
Os16 0.00086 0.00077 0.00044
Os17 0.00126 -0.00132 -0.00004
Os18 0.00014 -0.00309 -0.00028
Os19 -0.02011 0.00090 0.00528
Os20 -0.00069 -0.00200 0.00069
Os21 0.00464 0.00129 0.00068
Os22 0.00068 -0.00173 -0.00003
Os23 -0.00173 0.00421 -0.00022
Os24 0.00080 0.00385 -0.00029
Os25 -0.00071 0.00243 -0.00029
Os26 0.00397 -0.00157 0.00200
Os27 -0.00150 -0.00042 0.00033
Os28 0.00202 -0.00027 -0.00023
Os29 -0.00156 -0.00666 0.00009
Os30 0.01387 0.00009 0.00200
Os31 0.00267 -0.00141 0.00057
Os32 -0.00006 0.00352 -0.00017
Os33 -0.00035 -0.00428 -0.00094
Os34 -0.00027 0.00229 -0.00002
Os35 -0.00045 0.00035 0.00024
Os36 -0.00072 -0.00034 -0.00182
Os37 -0.00073 0.00253 -0.00028
Os38 -0.00002 0.00018 -0.00068
Os39 0.00057 -0.00067 0.00036
Os40 0.00198 -0.00202 0.00066

Pd13 moved by 0.00167 0.00000 -0.01491
Pd1 -0.00012 0.00109 0.00018
Pd2 -0.00183 -0.00324 -0.00006
Pd3 -0.00147 -0.00061 -0.00207
Pd4 -0.00058 -0.00467 0.00020
Pd5 0.00346 -0.00332 0.00016
Pd6 0.00239 0.00183 -0.00173
Pd7 -0.00049 0.00237 0.00072
Pd8 0.00598 0.00163 -0.07228
Pd9 -0.01591 -0.00068 -0.00283
Pd10 -0.00012 0.00342 -0.00022
Pd11 0.00105 -0.00365 -0.00062
Pd12 0.00003 0.00161 -0.00003
Pd13 -0.02609 -0.00160 0.18401
Pd14 0.01891 -0.00186 -0.00784
Pd15 -0.00019 0.00053 0.00031
Pd16 0.00051 0.00245 -0.00094
Pd17 0.00221 -0.00052 0.00292
Pd18 0.00026 -0.00069 0.00044
Pd19 -0.00403 0.00511 -0.00446
Pd20 0.00907 -0.00091 -0.08322
Pd21 0.00132 0.00142 -0.00063
Pd22 -0.00048 -0.00165 0.00010
Pd23 0.00075 0.00366 -0.00014
Pd24 0.00297 -0.00343 0.00050
Os1 0.00044 0.00061 0.00019
Os2 -0.00021 -0.00065 -0.00037
Os3 -0.00056 -0.00023 0.00008
Os4 0.00013 -0.00066 0.00043
Os5 0.00425 0.00448 -0.00275
Os6 -0.00039 -0.00164 0.00029
Os7 0.00114 0.00054 -0.00008
Os8 0.00119 -0.00010 0.00074
Os9 0.00080 0.00024 -0.00686
Os10 0.00098 0.00180 0.00035
Os11 0.00125 -0.00238 -0.00022
Os12 -0.00043 -0.00151 -0.00092
Os13 0.00024 0.00070 0.00019
Os14 -0.00133 0.00111 -0.00013
Os15 0.00169 0.00279 -0.00274
Os16 -0.00109 0.00077 0.00007
Os17 0.00092 -0.00130 0.00051
Os18 -0.00001 -0.00311 -0.00092
Os19 0.01394 0.00098 -0.00516
Os20 0.00015 -0.00164 0.00043
Os21 0.00440 0.00125 0.00072
Os22 0.00081 -0.00182 0.00013
Os23 -0.00086 0.00426 -0.00050
Os24 0.00071 0.00382 -0.00020
Os25 -0.00127 0.00249 -0.00011
Os26 -0.00415 -0.00174 -0.00057
Os27 -0.00067 -0.00036 0.00062
Os28 -0.00024 -0.00028 -0.00093
Os29 0.00079 -0.00655 0.00086
Os30 -0.02155 0.00017 0.00363
Os31 0.00268 -0.00172 0.00073
Os32 -0.00013 0.00353 0.00027
Os33 -0.00090 -0.00440 -0.00060
Os34 -0.00005 0.00227 -0.00016
Os35 -0.00072 0.00036 -0.00003
Os36 -0.00153 -0.00050 0.00115
Os37 -0.00058 0.00262 0.00002
Os38 0.00128 0.00012 -0.00044
Os39 -0.00078 -0.00060 -0.00074
Os40 0.00206 -0.00202 0.00054

Pd14 moved by 0.01499 -0.00058 0.00000
Pd1 -0.00010 0.00114 -0.00161
Pd2 -0.00184 -0.00312 0.00088
Pd3 -0.00184 -0.00058 -0.00027
Pd4 -0.00176 -0.00454 0.00090
Pd5 0.00317 -0.00336 0.00028
Pd6 0.00234 0.00188 -0.00183
Pd7 0.00011 0.00242 0.00168
Pd8 -0.00312 0.00154 -0.00110
Pd9 -0.00420 -0.00151 -0.00792
Pd10 -0.00047 0.00332 -0.00042
Pd11 0.00091 -0.00371 -0.00070
Pd12 0.05307 0.00085 0.02753
Pd13 0.02763 -0.00141 -0.01551
Pd14 -0.16262 0.00096 0.00051
Pd15 -0.00129 0.00068 -0.00017
Pd16 0.00074 0.00251 -0.00120
Pd17 0.00215 -0.00057 0.00286
Pd18 0.03541 -0.00072 -0.01924
Pd19 -0.00127 0.00509 -0.00054
Pd20 0.04778 -0.00179 0.02222
Pd21 -0.00429 0.00072 -0.00834
Pd22 0.00247 -0.00172 0.00027
Pd23 0.00078 0.00368 0.00037
Pd24 0.00302 -0.00348 0.00054
Os1 0.00067 0.00059 -0.00006
Os2 -0.00040 -0.00075 -0.00012
Os3 -0.00020 -0.00015 0.00002
Os4 -0.00033 -0.00067 0.00050
Os5 0.00212 0.00443 -0.00086
Os6 -0.00006 -0.00165 0.00026
Os7 0.00078 0.00054 0.00027
Os8 0.00024 -0.00001 0.00024
Os9 -0.00320 0.00028 -0.00378
Os10 0.00135 0.00181 0.00000
Os11 0.00059 -0.00239 -0.00002
Os12 -0.00036 -0.00145 -0.00123
Os13 0.00038 0.00058 0.00045
Os14 -0.00142 0.00109 -0.00035
Os15 -0.00035 0.00273 0.00010
Os16 -0.00029 0.00080 0.00013
Os17 0.00126 -0.00134 0.00022
Os18 0.00032 -0.00310 -0.00066
Os19 -0.00365 0.00101 0.00078
Os20 -0.00023 -0.00176 0.00080
Os21 0.00490 0.00128 0.00078
Os22 0.00054 -0.00178 -0.00008
Os23 -0.00137 0.00420 -0.00007
Os24 0.00082 0.00387 -0.00025
Os25 -0.00083 0.00250 -0.00006
Os26 -0.00123 -0.00159 0.00022
Os27 -0.00097 -0.00042 0.00060
Os28 0.00086 -0.00027 -0.00056
Os29 -0.00054 -0.00660 0.00068
Os30 0.00155 0.00006 0.00281
Os31 0.00271 -0.00161 0.00048
Os32 -0.00001 0.00356 0.00007
Os33 -0.00062 -0.00433 -0.00093
Os34 -0.00019 0.00225 -0.00007
Os35 -0.00056 0.00035 0.00012
Os36 -0.00072 -0.00044 0.00061
Os37 -0.00084 0.00258 -0.00018
Os38 0.00073 0.00016 -0.00054
Os39 -0.00003 -0.00066 -0.00021
Os40 0.00182 -0.00197 0.00067

Pd14 moved by -0.01499 0.00058 0.00000
Pd1 0.00014 0.00102 0.00186
Pd2 -0.00257 -0.00314 -0.00282
Pd3 0.00154 -0.00068 0.00074
Pd4 0.00069 -0.00464 -0.00024
Pd5 0.00387 -0.00338 0.00033
Pd6 0.00251 0.00187 -0.00162
Pd7 -0.00057 0.00251 -0.00143
Pd8 -0.00363 0.00157 0.00177
Pd9 0.00527 0.00008 0.00803
Pd10 0.00001 0.00340 -0.00014
Pd11 0.00118 -0.00369 -0.00060
Pd12 -0.05126 0.00225 -0.02620
Pd13 -0.03599 -0.00154 0.01445
Pd14 0.16348 -0.00462 -0.00011
Pd15 0.00069 0.00052 0.00054
Pd16 0.00026 0.00240 -0.00060
Pd17 0.00217 -0.00051 0.00300
Pd18 -0.03336 -0.00069 0.01789
Pd19 -0.00242 0.00503 -0.00004
Pd20 -0.05357 -0.00020 -0.02483
Pd21 0.00492 0.00219 0.00960
Pd22 -0.00251 -0.00170 -0.00004
Pd23 0.00052 0.00373 -0.00023
Pd24 0.00317 -0.00352 0.00037
Os1 0.00007 0.00062 0.00013
Os2 -0.00029 -0.00068 -0.00051
Os3 0.00003 -0.00018 0.00008
Os4 -0.00018 -0.00071 0.00039
Os5 0.00028 0.00448 0.00071
Os6 -0.00035 -0.00165 0.00004
Os7 0.00167 0.00055 0.00035
Os8 -0.00038 -0.00008 0.00045
Os9 -0.00253 0.00027 -0.00425
Os10 0.00109 0.00192 0.00061
Os11 0.00059 -0.00240 -0.00007
Os12 -0.00061 -0.00151 -0.00099
Os13 0.00025 0.00067 0.00060
Os14 -0.00103 0.00117 -0.00012
Os15 0.00159 0.00280 0.00133
Os16 0.00003 0.00074 0.00037
Os17 0.00094 -0.00128 0.00025
Os18 -0.00021 -0.00310 -0.00056
Os19 -0.00156 0.00086 -0.00092
Os20 -0.00029 -0.00188 0.00034
Os21 0.00414 0.00125 0.00060
Os22 0.00094 -0.00177 0.00018
Os23 -0.00124 0.00426 -0.00064
Os24 0.00068 0.00381 -0.00024
Os25 -0.00113 0.00242 -0.00034
Os26 0.00096 -0.00172 0.00112
Os27 -0.00121 -0.00036 0.00035
Os28 0.00091 -0.00028 -0.00059
Os29 -0.00021 -0.00662 0.00026
Os30 -0.00912 0.00020 0.00275
Os31 0.00265 -0.00152 0.00082
Os32 -0.00018 0.00349 0.00004
Os33 -0.00063 -0.00435 -0.00062
Os34 -0.00014 0.00231 -0.00011
Os35 -0.00060 0.00036 0.00009
Os36 -0.00155 -0.00040 -0.00124
Os37 -0.00051 0.00257 -0.00009
Os38 0.00056 0.00014 -0.00059
Os39 -0.00021 -0.00061 -0.00021
Os40 0.00224 -0.00208 0.00054

Pd14 moved by -0.00167 0.00000 0.01491
Pd1 -0.00115 0.00110 0.00137
Pd2 -0.00030 -0.00320 0.00199
Pd3 -0.00046 -0.00055 -0.00100
Pd4 0.00016 -0.00451 -0.00013
Pd5 0.00381 -0.00335 0.00031
Pd6 0.00244 0.00195 -0.00180
Pd7 0.00090 0.00249 0.00236
Pd8 -0.00480 0.00153 0.00142
Pd9 -0.00818 -0.00069 0.07008
Pd10 -0.00030 0.00324 -0.00006
Pd11 0.00086 -0.00370 -0.00021
Pd12 0.02000 0.00156 0.00265
Pd13 -0.02554 -0.00145 0.00654
Pd14 0.01864 -0.00183 -0.16374
Pd15 -0.00060 0.00069 -0.00067
Pd16 0.00026 0.00245 -0.00082
Pd17 0.00230 -0.00055 0.00266
Pd18 -0.02176 -0.00066 0.01023
Pd19 -0.00128 0.00511 -0.00092
Pd20 0.01900 -0.00098 0.00386
Pd21 -0.00605 0.00137 0.06566
Pd22 -0.00025 -0.00181 -0.00083
Pd23 0.00084 0.00362 -0.00017
Pd24 0.00306 -0.00348 0.00047
Os1 -0.00005 0.00063 -0.00003
Os2 -0.00023 -0.00076 -0.00042
Os3 -0.00004 -0.00020 -0.00006
Os4 -0.00015 -0.00071 0.00040
Os5 0.00020 0.00448 -0.00012
Os6 -0.00020 -0.00170 0.00010
Os7 0.00144 0.00058 0.00025
Os8 0.00019 -0.00010 0.00006
Os9 -0.00302 0.00026 -0.00464
Os10 0.00093 0.00188 0.00029
Os11 0.00061 -0.00243 -0.00001
Os12 -0.00075 -0.00145 -0.00105
Os13 0.00023 0.00067 0.00062
Os14 -0.00111 0.00114 -0.00023
Os15 0.00016 0.00265 0.00124
Os16 -0.00006 0.00081 0.00027
Os17 0.00109 -0.00139 0.00013
Os18 0.00013 -0.00302 -0.00040
Os19 -0.00164 0.00103 -0.00055
Os20 -0.00005 -0.00189 0.00062
Os21 0.00441 0.00120 0.00110
Os22 0.00092 -0.00178 0.00008
Os23 -0.00110 0.00419 -0.00043
Os24 0.00048 0.00386 -0.00024
Os25 -0.00091 0.00250 -0.00024
Os26 0.00007 -0.00156 0.00049
Os27 -0.00123 -0.00038 0.00044
Os28 0.00068 -0.00030 -0.00051
Os29 -0.00055 -0.00658 0.00029
Os30 -0.00476 0.00003 0.00297
Os31 0.00269 -0.00153 0.00067
Os32 -0.00002 0.00350 0.00017
Os33 -0.00070 -0.00426 -0.00094
Os34 -0.00009 0.00222 0.00000
Os35 -0.00058 0.00039 0.00008
Os36 -0.00085 -0.00040 0.00057
Os37 -0.00079 0.00262 -0.00013
Os38 0.00097 0.00016 -0.00037
Os39 -0.00017 -0.00066 -0.00029
Os40 0.00223 -0.00204 0.00055

Pd14 moved by 0.00167 0.00000 -0.01491
Pd1 0.00129 0.00106 -0.00115
Pd2 -0.00414 -0.00306 -0.00390
Pd3 0.00015 -0.00071 0.00152
Pd4 -0.00119 -0.00467 0.00077
Pd5 0.00325 -0.00338 0.00030
Pd6 0.00241 0.00179 -0.00166
Pd7 -0.00131 0.00244 -0.00209
Pd8 -0.00202 0.00158 -0.00074
Pd9 0.00878 -0.00075 -0.06605
Pd10 -0.00011 0.00348 -0.00050
Pd11 0.00125 -0.00370 -0.00108
Pd12 -0.02036 0.00163 -0.00292
Pd13 0.01826 -0.00149 -0.00852
Pd14 -0.01827 -0.00181 0.16381
Pd15 0.00013 0.00051 0.00106
Pd16 0.00076 0.00246 -0.00096
Pd17 0.00202 -0.00053 0.00321
Pd18 0.02276 -0.00076 -0.01064
Pd19 -0.00240 0.00501 0.00035
Pd20 -0.02253 -0.00110 -0.00484
Pd21 0.00720 0.00156 -0.06817
Pd22 0.00009 -0.00162 0.00108
Pd23 0.00044 0.00379 0.00032
Pd24 0.00313 -0.00353 0.00044
Os1 0.00079 0.00059 0.00011
Os2 -0.00048 -0.00068 -0.00022
Os3 -0.00013 -0.00013 0.00014
Os4 -0.00036 -0.00067 0.00049
Os5 0.00225 0.00443 -0.00004
Os6 -0.00022 -0.00160 0.00019
Os7 0.00101 0.00051 0.00037
Os8 -0.00033 0.00000 0.00063
Os9 -0.00280 0.00030 -0.00343
Os10 0.00151 0.00185 0.00033
Os11 0.00055 -0.00236 -0.00007
Os12 -0.00021 -0.00152 -0.00118
Os13 0.00040 0.00058 0.00042
Os14 -0.00133 0.00112 -0.00024
Os15 0.00105 0.00289 0.00019
Os16 -0.00020 0.00073 0.00022
Os17 0.00111 -0.00124 0.00035
Os18 -0.00001 -0.00317 -0.00084
Os19 -0.00360 0.00084 0.00045
Os20 -0.00048 -0.00176 0.00051
Os21 0.00461 0.00134 0.00027
Os22 0.00056 -0.00177 0.00003
Os23 -0.00151 0.00427 -0.00028
Os24 0.00102 0.00382 -0.00025
Os25 -0.00105 0.00241 -0.00016
Os26 -0.00038 -0.00174 0.00085
Os27 -0.00096 -0.00040 0.00050
Os28 0.00110 -0.00025 -0.00063
Os29 -0.00021 -0.00664 0.00064
Os30 -0.00254 0.00023 0.00257
Os31 0.00266 -0.00159 0.00064
Os32 -0.00017 0.00355 -0.00006
Os33 -0.00055 -0.00442 -0.00061
Os34 -0.00024 0.00235 -0.00017
Os35 -0.00058 0.00032 0.00012
Os36 -0.00143 -0.00044 -0.00116
Os37 -0.00056 0.00253 -0.00014
Os38 0.00032 0.00015 -0.00075
Os39 -0.00004 -0.00061 -0.00012
Os40 0.00182 -0.00201 0.00065

Pd15 moved by 0.01499 -0.00058 0.00000
Pd1 -0.00016 0.00109 -0.00148
Pd2 -0.00258 -0.00314 -0.00117
Pd3 -0.00144 -0.00056 0.00075
Pd4 -0.00205 -0.00457 -0.00016
Pd5 0.00420 -0.00344 0.00193
Pd6 0.00232 0.00188 -0.00204
Pd7 0.03325 0.00247 -0.01759
Pd8 -0.00340 0.00152 0.00057
Pd9 0.00278 -0.00074 0.00023
Pd10 -0.00467 0.00258 -0.00889
Pd11 0.04852 -0.00433 0.02326
Pd12 0.04917 0.00092 0.02549
Pd13 -0.00284 -0.00140 -0.00113
Pd14 -0.00084 -0.00179 -0.00029
Pd15 -0.15612 0.00323 0.00225
Pd16 0.03431 0.00270 -0.01955
Pd17 0.00468 -0.00060 0.00397
Pd18 0.00049 -0.00071 0.00119
Pd19 -0.00165 0.00505 -0.00017
Pd20 -0.00157 -0.00106 -0.00056
Pd21 0.00009 0.00142 0.00060
Pd22 -0.00491 -0.00251 -0.00698
Pd23 0.00053 0.00375 -0.00094
Pd24 0.00348 -0.00361 -0.00046
Os1 0.00043 0.00059 0.00003
Os2 -0.00066 -0.00072 -0.00020
Os3 0.00010 -0.00013 -0.00021
Os4 -0.00036 -0.00068 0.00042
Os5 0.00142 0.00450 -0.00017
Os6 -0.00025 -0.00164 0.00001
Os7 0.00123 0.00053 0.00017
Os8 -0.00019 -0.00005 0.00039
Os9 -0.00301 0.00025 -0.00390
Os10 0.00244 0.00181 0.00140
Os11 0.00038 -0.00237 -0.00012
Os12 -0.00006 -0.00155 -0.00103
Os13 0.00029 0.00064 0.00046
Os14 -0.00120 0.00111 -0.00008
Os15 0.00050 0.00272 0.00084
Os16 0.00012 0.00076 0.00040
Os17 0.00103 -0.00127 0.00029
Os18 -0.00003 -0.00313 -0.00058
Os19 -0.00244 0.00103 -0.00014
Os20 -0.00103 -0.00184 0.00017
Os21 0.00293 0.00133 0.00135
Os22 0.00096 -0.00176 0.00017
Os23 -0.00121 0.00425 -0.00085
Os24 0.00076 0.00385 -0.00006
Os25 -0.00121 0.00244 -0.00040
Os26 0.00017 -0.00163 0.00069
Os27 -0.00128 -0.00039 0.00045
Os28 0.00096 -0.00025 -0.00060
Os29 -0.00042 -0.00663 0.00042
Os30 -0.00397 0.00009 0.00249
Os31 0.00244 -0.00156 -0.00013
Os32 0.00005 0.00354 0.00000
Os33 -0.00040 -0.00434 -0.00045
Os34 -0.00022 0.00227 0.00003
Os35 -0.00069 0.00035 0.00026
Os36 -0.00111 -0.00040 -0.00030
Os37 -0.00058 0.00253 -0.00012
Os38 0.00041 0.00015 -0.00051
Os39 0.00009 -0.00068 -0.00016
Os40 0.00201 -0.00191 0.00070

Pd15 moved by -0.01499 0.00058 0.00000
Pd1 0.00030 0.00108 0.00181
Pd2 -0.00179 -0.00313 -0.00077
Pd3 0.00119 -0.00070 -0.00033
Pd4 0.00105 -0.00462 0.00076
Pd5 0.00284 -0.00329 -0.00131
Pd6 0.00253 0.00186 -0.00142
Pd7 -0.03557 0.00244 0.01901
Pd8 -0.00339 0.00159 0.00008
Pd9 -0.00194 -0.00070 -0.00007
Pd10 0.00440 0.00415 0.00833
Pd11 -0.04397 -0.00314 -0.02302
Pd12 -0.05228 0.00235 -0.02734
Pd13 -0.00355 -0.00154 -0.00106
Pd14 0.00115 -0.00187 0.00068
Pd15 0.15542 -0.00204 -0.00173
Pd16 -0.03140 0.00223 0.01656
Pd17 -0.00030 -0.00048 0.00191
Pd18 -0.00032 -0.00071 -0.00139
Pd19 -0.00200 0.00507 -0.00037
Pd20 -0.00160 -0.00102 -0.00052
Pd21 0.00072 0.00152 0.00066
Pd22 0.00463 -0.00093 0.00720
Pd23 0.00074 0.00366 0.00105
Pd24 0.00267 -0.00340 0.00134
Os1 0.00033 0.00063 0.00004
Os2 -0.00002 -0.00072 -0.00042
Os3 -0.00029 -0.00020 0.00029
Os4 -0.00015 -0.00069 0.00047
Os5 0.00102 0.00441 0.00001
Os6 -0.00017 -0.00166 0.00028
Os7 0.00122 0.00056 0.00044
Os8 0.00004 -0.00005 0.00029
Os9 -0.00276 0.00031 -0.00414
Os10 0.00005 0.00191 -0.00077
Os11 0.00079 -0.00242 0.00004
Os12 -0.00091 -0.00142 -0.00118
Os13 0.00034 0.00061 0.00059
Os14 -0.00126 0.00115 -0.00039
Os15 0.00075 0.00282 0.00056
Os16 -0.00039 0.00078 0.00010
Os17 0.00116 -0.00135 0.00019
Os18 0.00015 -0.00308 -0.00065
Os19 -0.00281 0.00085 0.00002
Os20 0.00050 -0.00181 0.00094
Os21 0.00605 0.00121 0.00005
Os22 0.00051 -0.00179 -0.00008
Os23 -0.00138 0.00421 0.00012
Os24 0.00071 0.00382 -0.00044
Os25 -0.00074 0.00248 0.00001
Os26 -0.00051 -0.00168 0.00065
Os27 -0.00090 -0.00039 0.00050
Os28 0.00082 -0.00030 -0.00055
Os29 -0.00033 -0.00659 0.00052
Os30 -0.00333 0.00018 0.00309
Os31 0.00296 -0.00156 0.00142
Os32 -0.00024 0.00350 0.00011
Os33 -0.00087 -0.00434 -0.00109
Os34 -0.00010 0.00229 -0.00020
Os35 -0.00047 0.00036 -0.00004
Os36 -0.00116 -0.00045 -0.00032
Os37 -0.00078 0.00262 -0.00016
Os38 0.00090 0.00016 -0.00061
Os39 -0.00032 -0.00059 -0.00025
Os40 0.00202 -0.00213 0.00052

Pd15 moved by -0.00167 0.00000 0.01491
Pd1 -0.00168 0.00115 0.00156
Pd2 -0.00213 -0.00315 -0.00070
Pd3 0.00066 -0.00062 -0.00010
Pd4 -0.00078 -0.00458 -0.00163
Pd5 0.00462 -0.00330 0.00199
Pd6 0.00287 0.00188 -0.00196
Pd7 -0.02352 0.00260 0.01032
Pd8 -0.00321 0.00152 0.00027
Pd9 0.00012 -0.00077 -0.00061
Pd10 -0.00683 0.00325 0.06967
Pd11 0.02106 -0.00358 -0.00060
Pd12 0.02069 0.00153 0.00251
Pd13 -0.00321 -0.00144 -0.00122
Pd14 -0.00015 -0.00177 -0.00066
Pd15 0.01906 0.00041 -0.15893
Pd16 -0.02090 0.00244 0.00814
Pd17 0.00172 -0.00054 0.00360
Pd18 0.00138 -0.00077 0.00223
Pd19 -0.00181 0.00508 -0.00010
Pd20 -0.00165 -0.00106 -0.00049
Pd21 0.00037 0.00146 0.00083
Pd22 -0.00815 -0.00157 0.06378
Pd23 -0.00062 0.00361 0.00123
Pd24 0.00270 -0.00345 0.00040
Os1 0.00038 0.00060 0.00006
Os2 -0.00039 -0.00061 -0.00037
Os3 0.00008 -0.00017 -0.00002
Os4 -0.00044 -0.00063 0.00036
Os5 0.00134 0.00447 -0.00013
Os6 -0.00010 -0.00162 0.00015
Os7 0.00113 0.00059 0.00026
Os8 -0.00001 -0.00012 0.00043
Os9 -0.00296 0.00031 -0.00412
Os10 0.00069 0.00192 0.00025
Os11 0.00049 -0.00239 0.00002
Os12 -0.00035 -0.00150 -0.00084
Os13 0.00037 0.00061 0.00058
Os14 -0.00118 0.00115 -0.00028
Os15 0.00085 0.00283 0.00062
Os16 -0.00005 0.00075 0.00016
Os17 0.00099 -0.00132 0.00025
Os18 0.00005 -0.00311 -0.00064
Os19 -0.00281 0.00092 -0.00017
Os20 -0.00035 -0.00188 0.00044
Os21 0.00507 0.00123 0.00121
Os22 0.00076 -0.00181 0.00006
Os23 -0.00127 0.00418 -0.00047
Os24 0.00076 0.00384 -0.00026
Os25 -0.00089 0.00243 -0.00017
Os26 -0.00006 -0.00185 0.00078
Os27 -0.00095 -0.00034 0.00053
Os28 0.00083 -0.00034 -0.00054
Os29 -0.00034 -0.00651 0.00057
Os30 -0.00375 0.00017 0.00290
Os31 0.00321 -0.00159 0.00025
Os32 -0.00011 0.00349 0.00011
Os33 -0.00079 -0.00434 -0.00082
Os34 0.00000 0.00227 -0.00007
Os35 -0.00077 0.00037 -0.00001
Os36 -0.00121 -0.00036 -0.00029
Os37 -0.00069 0.00256 -0.00018
Os38 0.00060 0.00013 -0.00050
Os39 -0.00017 -0.00061 -0.00039
Os40 0.00145 -0.00204 0.00075

Pd15 moved by 0.00167 0.00000 -0.01491
Pd1 0.00172 0.00102 -0.00120
Pd2 -0.00228 -0.00311 -0.00125
Pd3 -0.00096 -0.00065 0.00057
Pd4 -0.00024 -0.00460 0.00224
Pd5 0.00246 -0.00343 -0.00136
Pd6 0.00200 0.00186 -0.00147
Pd7 0.02214 0.00233 -0.00983
Pd8 -0.00356 0.00159 0.00037
Pd9 0.00084 -0.00067 0.00076
Pd10 0.00606 0.00346 -0.06640
Pd11 -0.01862 -0.00382 -0.00073
Pd12 -0.02167 0.00166 -0.00270
Pd13 -0.00319 -0.00150 -0.00101
Pd14 0.00034 -0.00189 0.00104
Pd15 -0.01956 0.00078 0.15928
Pd16 0.02276 0.00247 -0.01013
Pd17 0.00259 -0.00055 0.00223
Pd18 -0.00125 -0.00065 -0.00244
Pd19 -0.00184 0.00504 -0.00044
Pd20 -0.00152 -0.00102 -0.00060
Pd21 0.00040 0.00147 0.00043
Pd22 0.00835 -0.00186 -0.06731
Pd23 0.00195 0.00380 -0.00118
Pd24 0.00349 -0.00356 0.00051
Os1 0.00037 0.00062 0.00003
Os2 -0.00030 -0.00083 -0.00027
Os3 -0.00027 -0.00016 0.00013
Os4 -0.00007 -0.00074 0.00053
Os5 0.00109 0.00444 -0.00003
Os6 -0.00031 -0.00168 0.00014
Os7 0.00133 0.00051 0.00036
Os8 -0.00014 0.00002 0.00025
Os9 -0.00278 0.00024 -0.00391
Os10 0.00171 0.00181 0.00035
Os11 0.00068 -0.00240 -0.00011
Os12 -0.00063 -0.00146 -0.00138
Os13 0.00025 0.00064 0.00046
Os14 -0.00127 0.00112 -0.00020
Os15 0.00039 0.00270 0.00080
Os16 -0.00023 0.00079 0.00033
Os17 0.00120 -0.00130 0.00023
Os18 0.00008 -0.00308 -0.00059
Os19 -0.00244 0.00096 0.00005
Os20 -0.00017 -0.00175 0.00072
Os21 0.00403 0.00130 0.00014
Os22 0.00071 -0.00174 0.00004
Os23 -0.00129 0.00428 -0.00025
Os24 0.00075 0.00384 -0.00023
Os25 -0.00107 0.00249 -0.00023
Os26 -0.00026 -0.00146 0.00056
Os27 -0.00123 -0.00044 0.00041
Os28 0.00094 -0.00021 -0.00061
Os29 -0.00040 -0.00671 0.00037
Os30 -0.00354 0.00010 0.00267
Os31 0.00215 -0.00154 0.00106
Os32 -0.00009 0.00356 0.00001
Os33 -0.00048 -0.00434 -0.00074
Os34 -0.00032 0.00229 -0.00010
Os35 -0.00039 0.00034 0.00021
Os36 -0.00106 -0.00049 -0.00032
Os37 -0.00065 0.00259 -0.00009
Os38 0.00072 0.00018 -0.00062
Os39 -0.00006 -0.00066 -0.00002
Os40 0.00260 -0.00200 0.00048

Pd16 moved by 0.01499 -0.00058 0.00000
Pd1 -0.00036 0.00105 0.00002
Pd2 -0.00204 -0.00319 -0.00091
Pd3 -0.00066 -0.00065 0.00059
Pd4 0.00018 -0.00457 0.00189
Pd5 0.00089 -0.00330 -0.00053
Pd6 0.00329 0.00188 -0.00442
Pd7 -0.00142 0.00250 0.00079
Pd8 -0.00332 0.00156 0.00010
Pd9 0.00064 -0.00072 0.00019
Pd10 -0.00061 0.00338 -0.00154
Pd11 -0.00207 -0.00444 -0.00910
Pd12 0.00227 0.00160 -0.00009
Pd13 -0.00321 -0.00147 -0.00112
Pd14 0.00035 -0.00176 -0.00003
Pd15 0.03171 0.00067 -0.01752
Pd16 -0.15242 0.00489 -0.00036
Pd17 0.02224 -0.00053 0.02329
Pd18 -0.00134 -0.00071 -0.00034
Pd19 -0.00187 0.00509 -0.00023
Pd20 -0.00186 -0.00111 -0.00045
Pd21 0.00026 0.00148 0.00038
Pd22 0.04617 -0.00227 0.02478
Pd23 -0.00304 0.00293 -0.00640
Pd24 0.06109 -0.00399 -0.01169
Os1 0.00039 0.00060 0.00004
Os2 -0.00158 -0.00069 -0.00019
Os3 -0.00014 -0.00015 -0.00005
Os4 -0.00034 -0.00068 0.00037
Os5 0.00124 0.00443 -0.00024
Os6 -0.00029 -0.00162 0.00013
Os7 0.00119 0.00056 0.00029
Os8 0.00008 -0.00006 0.00037
Os9 -0.00272 0.00030 -0.00401
Os10 0.00139 0.00188 0.00041
Os11 0.00030 -0.00238 -0.00001
Os12 0.00031 -0.00150 -0.00041
Os13 0.00004 0.00070 0.00032
Os14 -0.00089 0.00110 -0.00005
Os15 0.00056 0.00277 0.00072
Os16 0.00000 0.00075 0.00032
Os17 0.00105 -0.00128 0.00025
Os18 0.00011 -0.00305 -0.00063
Os19 -0.00276 0.00097 0.00013
Os20 0.00011 -0.00181 0.00113
Os21 0.00512 0.00123 0.00267
Os22 0.00087 -0.00178 0.00016
Os23 -0.00068 0.00422 -0.00086
Os24 0.00121 0.00381 0.00004
Os25 -0.00121 0.00244 -0.00036
Os26 -0.00025 -0.00169 0.00072
Os27 -0.00102 -0.00038 0.00034
Os28 0.00089 -0.00029 -0.00058
Os29 -0.00042 -0.00664 0.00052
Os30 -0.00346 0.00015 0.00266
Os31 0.00638 -0.00150 0.00110
Os32 -0.00007 0.00352 -0.00006
Os33 -0.00022 -0.00435 -0.00081
Os34 -0.00035 0.00229 -0.00035
Os35 -0.00061 0.00033 0.00018
Os36 -0.00119 -0.00039 -0.00026
Os37 -0.00080 0.00251 0.00002
Os38 0.00086 0.00017 -0.00069
Os39 -0.00024 -0.00067 -0.00026
Os40 0.00228 -0.00213 -0.00037

Pd16 moved by -0.01499 0.00058 0.00000
Pd1 0.00047 0.00112 0.00028
Pd2 -0.00238 -0.00307 -0.00102
Pd3 0.00035 -0.00061 -0.00015
Pd4 -0.00113 -0.00461 -0.00127
Pd5 0.00619 -0.00343 0.00114
Pd6 0.00153 0.00185 0.00101
Pd7 0.00107 0.00243 -0.00060
Pd8 -0.00346 0.00155 0.00056
Pd9 0.00032 -0.00072 -0.00003
Pd10 0.00021 0.00334 0.00105
Pd11 0.00428 -0.00295 0.00781
Pd12 -0.00307 0.00159 -0.00018
Pd13 -0.00318 -0.00147 -0.00109
Pd14 -0.00013 -0.00189 0.00042
Pd15 -0.03400 0.00051 0.01903
Pd16 0.15279 0.00003 -0.00142
Pd17 -0.01685 -0.00053 -0.01632
Pd18 0.00157 -0.00071 0.00018
Pd19 -0.00178 0.00503 -0.00031
Pd20 -0.00130 -0.00096 -0.00065
Pd21 0.00056 0.00145 0.00088
Pd22 -0.04868 -0.00108 -0.02608
Pd23 0.00423 0.00447 0.00662
Pd24 -0.05157 -0.00310 0.01168
Os1 0.00037 0.00061 0.00004
Os2 0.00088 -0.00075 -0.00044
Os3 -0.00005 -0.00018 0.00015
Os4 -0.00017 -0.00069 0.00053
Os5 0.00120 0.00447 0.00008
Os6 -0.00014 -0.00168 0.00017
Os7 0.00126 0.00053 0.00032
Os8 -0.00021 -0.00004 0.00032
Os9 -0.00302 0.00026 -0.00404
Os10 0.00108 0.00186 0.00024
Os11 0.00088 -0.00241 -0.00007
Os12 -0.00130 -0.00147 -0.00182
Os13 0.00055 0.00055 0.00071
Os14 -0.00155 0.00116 -0.00043
Os15 0.00068 0.00277 0.00068
Os16 -0.00027 0.00079 0.00017
Os17 0.00113 -0.00134 0.00023
Os18 0.00002 -0.00315 -0.00059
Os19 -0.00248 0.00091 -0.00026
Os20 -0.00065 -0.00183 0.00007
Os21 0.00385 0.00130 -0.00133
Os22 0.00062 -0.00177 -0.00006
Os23 -0.00188 0.00425 0.00010
Os24 0.00029 0.00386 -0.00052
Os25 -0.00075 0.00247 -0.00004
Os26 -0.00008 -0.00162 0.00062
Os27 -0.00115 -0.00039 0.00061
Os28 0.00088 -0.00026 -0.00056
Os29 -0.00033 -0.00658 0.00042
Os30 -0.00385 0.00011 0.00293
Os31 -0.00089 -0.00162 0.00018
Os32 -0.00012 0.00352 0.00017
Os33 -0.00105 -0.00433 -0.00073
Os34 0.00003 0.00228 0.00016
Os35 -0.00055 0.00038 0.00003
Os36 -0.00110 -0.00045 -0.00036
Os37 -0.00055 0.00263 -0.00029
Os38 0.00044 0.00015 -0.00044
Os39 0.00001 -0.00060 -0.00015
Os40 0.00192 -0.00192 0.00163

Pd16 moved by -0.00167 0.00000 0.01491
Pd1 0.00006 0.00103 0.00014
Pd2 -0.00211 -0.00311 -0.00084
Pd3 -0.00020 -0.00054 0.00007
Pd4 0.00082 -0.00464 0.00273
Pd5 0.00395 -0.00340 -0.00067
Pd6 0.00064 0.00190 0.00000
Pd7 0.00000 0.00244 0.00010
Pd8 -0.00353 0.00160 0.00059
Pd9 0.00089 -0.00070 -0.00011
Pd10 -0.00171 0.00337 0.00087
Pd11 -0.00311 -0.00382 0.06660
Pd12 -0.00048 0.00153 -0.00101
Pd13 -0.00309 -0.00142 -0.00105
Pd14 -0.00020 -0.00178 0.00024
Pd15 -0.02226 0.00056 0.00945
Pd16 0.01795 0.00263 -0.16244
Pd17 0.02023 -0.00062 0.01491
Pd18 -0.00009 -0.00057 -0.00106
Pd19 -0.00170 0.00499 -0.00028
Pd20 -0.00168 -0.00109 -0.00063
Pd21 0.00047 0.00141 0.00083
Pd22 0.01893 -0.00170 0.00123
Pd23 -0.00859 0.00369 0.06612
Pd24 -0.01568 -0.00362 -0.00231
Os1 0.00033 0.00057 0.00013
Os2 -0.00066 -0.00076 0.00021
Os3 0.00067 -0.00016 0.00030
Os4 -0.00070 -0.00070 0.00054
Os5 0.00135 0.00439 0.00007
Os6 0.00015 -0.00164 0.00020
Os7 0.00117 0.00055 0.00038
Os8 -0.00023 -0.00003 0.00032
Os9 -0.00289 0.00025 -0.00425
Os10 0.00151 0.00169 -0.00096
Os11 0.00091 -0.00234 -0.00007
Os12 -0.00090 -0.00155 -0.00122
Os13 -0.00024 0.00065 0.00012
Os14 -0.00112 0.00110 -0.00026
Os15 0.00045 0.00279 0.00070
Os16 -0.00025 0.00079 0.00022
Os17 0.00103 -0.00136 0.00011
Os18 0.00003 -0.00313 -0.00053
Os19 -0.00273 0.00093 -0.00003
Os20 -0.00034 -0.00182 0.00115
Os21 0.00573 0.00132 0.00632
Os22 0.00079 -0.00175 0.00006
Os23 -0.00111 0.00436 0.00022
Os24 0.00062 0.00382 0.00000
Os25 -0.00110 0.00244 -0.00023
Os26 -0.00038 -0.00169 0.00091
Os27 -0.00138 -0.00038 0.00049
Os28 0.00087 -0.00023 -0.00050
Os29 0.00004 -0.00650 0.00027
Os30 -0.00354 0.00013 0.00260
Os31 0.00265 -0.00149 0.00094
Os32 -0.00025 0.00353 -0.00021
Os33 0.00016 -0.00430 -0.00101
Os34 -0.00005 0.00230 -0.00003
Os35 -0.00066 0.00038 0.00027
Os36 -0.00105 -0.00032 -0.00050
Os37 -0.00038 0.00251 -0.00009
Os38 0.00052 0.00017 -0.00063
Os39 -0.00014 -0.00073 -0.00008
Os40 0.00159 -0.00192 0.00057

Pd16 moved by 0.00167 0.00000 -0.01491
Pd1 0.00001 0.00114 0.00016
Pd2 -0.00229 -0.00315 -0.00108
Pd3 -0.00013 -0.00072 0.00038
Pd4 -0.00183 -0.00455 -0.00212
Pd5 0.00309 -0.00333 0.00125
Pd6 0.00419 0.00183 -0.00343
Pd7 -0.00042 0.00250 0.00014
Pd8 -0.00326 0.00151 0.00005
Pd9 0.00008 -0.00074 0.00027
Pd10 0.00121 0.00335 -0.00135
Pd11 0.00486 -0.00359 -0.06412
Pd12 -0.00023 0.00166 0.00074
Pd13 -0.00331 -0.00151 -0.00116
Pd14 0.00044 -0.00188 0.00012
Pd15 0.02096 0.00063 -0.00888
Pd16 -0.01707 0.00227 0.15970
Pd17 -0.01508 -0.00046 -0.00858
Pd18 0.00021 -0.00085 0.00090
Pd19 -0.00195 0.00513 -0.00026
Pd20 -0.00149 -0.00098 -0.00046
Pd21 0.00032 0.00152 0.00040
Pd22 -0.01927 -0.00173 -0.00093
Pd23 0.01028 0.00373 -0.06986
Pd24 0.02195 -0.00339 0.00346
Os1 0.00041 0.00065 -0.00006
Os2 -0.00003 -0.00068 -0.00085
Os3 -0.00087 -0.00017 -0.00023
Os4 0.00019 -0.00067 0.00035
Os5 0.00109 0.00452 -0.00022
Os6 -0.00056 -0.00166 0.00010
Os7 0.00128 0.00053 0.00023
Os8 0.00009 -0.00006 0.00037
Os9 -0.00285 0.00031 -0.00379
Os10 0.00099 0.00204 0.00161
Os11 0.00026 -0.00245 0.00000
Os12 -0.00012 -0.00141 -0.00100
Os13 0.00086 0.00060 0.00093
Os14 -0.00133 0.00116 -0.00022
Os15 0.00079 0.00275 0.00070
Os16 -0.00002 0.00075 0.00027
Os17 0.00118 -0.00127 0.00037
Os18 0.00009 -0.00307 -0.00071
Os19 -0.00252 0.00094 -0.00008
Os20 -0.00017 -0.00183 -0.00004
Os21 0.00339 0.00122 -0.00481
Os22 0.00068 -0.00181 0.00005
Os23 -0.00150 0.00410 -0.00094
Os24 0.00087 0.00385 -0.00049
Os25 -0.00086 0.00248 -0.00017
Os26 0.00006 -0.00161 0.00043
Os27 -0.00080 -0.00040 0.00045
Os28 0.00090 -0.00033 -0.00065
Os29 -0.00079 -0.00672 0.00066
Os30 -0.00376 0.00014 0.00297
Os31 0.00275 -0.00164 0.00036
Os32 0.00006 0.00351 0.00031
Os33 -0.00141 -0.00438 -0.00053
Os34 -0.00028 0.00226 -0.00013
Os35 -0.00050 0.00033 -0.00005
Os36 -0.00123 -0.00052 -0.00012
Os37 -0.00097 0.00264 -0.00018
Os38 0.00079 0.00014 -0.00049
Os39 -0.00009 -0.00054 -0.00033
Os40 0.00261 -0.00213 0.00057

Pd17 moved by 0.01499 -0.00058 0.00000
Pd1 -0.00026 0.00108 0.00011
Pd2 -0.00228 -0.00314 -0.00070
Pd3 -0.00019 -0.00060 0.00013
Pd4 -0.00051 -0.00455 0.00057
Pd5 0.00535 -0.00343 -0.00431
Pd6 0.00125 0.00182 -0.00159
Pd7 -0.00045 0.00248 0.00005
Pd8 -0.00333 0.00155 0.00037
Pd9 0.00045 -0.00075 0.00006
Pd10 0.00008 0.00332 -0.00091
Pd11 0.07013 -0.00421 -0.01356
Pd12 -0.00023 0.00159 0.00018
Pd13 -0.00327 -0.00146 -0.00117
Pd14 0.00011 -0.00181 0.00033
Pd15 0.00221 0.00061 0.00004
Pd16 0.01953 0.00252 0.01855
Pd17 -0.21548 0.00277 -0.02678
Pd18 0.00023 -0.00075 -0.00068
Pd19 -0.00179 0.00508 -0.00040
Pd20 -0.00145 -0.00106 -0.00068
Pd21 0.00055 0.00151 0.00068
Pd22 -0.00081 -0.00170 0.00088
Pd23 0.00101 0.00365 0.00120
Pd24 0.00088 -0.00407 -0.00140
Os1 -0.00083 0.00060 -0.00010
Os2 0.00891 -0.00086 -0.00048
Os3 -0.00011 -0.00013 0.00015
Os4 -0.00020 -0.00068 0.00054
Os5 0.00119 0.00439 -0.00041
Os6 0.00079 -0.00169 0.00026
Os7 0.00107 0.00050 -0.00003
Os8 -0.00031 0.00000 0.00027
Os9 -0.00259 0.00030 -0.00392
Os10 0.00366 0.00196 0.00207
Os11 0.00135 -0.00242 -0.00018
Os12 0.00201 -0.00154 -0.00095
Os13 0.00181 0.00068 0.00071
Os14 -0.00243 0.00113 -0.00008
Os15 0.00044 0.00278 0.00059
Os16 -0.00028 0.00078 0.00059
Os17 0.00133 -0.00133 0.00013
Os18 0.00007 -0.00308 -0.00040
Os19 -0.00261 0.00089 0.00003
Os20 0.04389 -0.00199 0.05703
Os21 0.00802 0.00014 -0.00404
Os22 0.00106 -0.00176 0.00013
Os23 -0.00120 0.00429 -0.00257
Os24 0.00027 0.00384 -0.00008
Os25 -0.00085 0.00248 -0.00030
Os26 -0.00045 -0.00159 0.00051
Os27 -0.00095 -0.00039 0.00020
Os28 0.00047 -0.00025 -0.00045
Os29 -0.00010 -0.00660 0.00034
Os30 -0.00354 0.00012 0.00287
Os31 0.06285 -0.00259 -0.01993
Os32 -0.00121 0.00353 0.00038
Os33 -0.00118 -0.00426 0.00041
Os34 0.00540 0.00231 0.00067
Os35 -0.00183 0.00039 -0.00007
Os36 -0.00116 -0.00045 0.00011
Os37 -0.00058 0.00256 -0.00033
Os38 0.00099 0.00015 -0.00004
Os39 -0.00016 -0.00064 -0.00051
Os40 0.00524 -0.00200 -0.00409

Pd17 moved by -0.01499 0.00058 0.00000
Pd1 0.00037 0.00109 0.00016
Pd2 -0.00211 -0.00312 -0.00124
Pd3 -0.00015 -0.00066 0.00033
Pd4 -0.00045 -0.00464 0.00006
Pd5 0.00164 -0.00329 0.00501
Pd6 0.00364 0.00192 -0.00190
Pd7 -0.00002 0.00245 0.00020
Pd8 -0.00345 0.00156 0.00028
Pd9 0.00053 -0.00069 0.00010
Pd10 -0.00050 0.00340 0.00039
Pd11 -0.07194 -0.00311 0.01321
Pd12 -0.00046 0.00160 -0.00044
Pd13 -0.00313 -0.00148 -0.00104
Pd14 0.00013 -0.00184 0.00004
Pd15 -0.00278 0.00059 0.00036
Pd16 -0.01957 0.00237 -0.02134
Pd17 0.21761 -0.00381 0.03111
Pd18 -0.00007 -0.00068 0.00050
Pd19 -0.00187 0.00505 -0.00014
Pd20 -0.00171 -0.00101 -0.00040
Pd21 0.00026 0.00143 0.00057
Pd22 0.00069 -0.00172 -0.00068
Pd23 0.00027 0.00376 -0.00111
Pd24 0.00539 -0.00295 0.00233
Os1 0.00152 0.00062 0.00018
Os2 -0.00917 -0.00057 -0.00005
Os3 -0.00011 -0.00021 -0.00005
Os4 -0.00030 -0.00070 0.00034
Os5 0.00124 0.00451 0.00025
Os6 -0.00117 -0.00160 0.00004
Os7 0.00139 0.00058 0.00064
Os8 0.00018 -0.00010 0.00041
Os9 -0.00315 0.00026 -0.00413
Os10 -0.00119 0.00176 -0.00148
Os11 -0.00015 -0.00237 0.00010
Os12 -0.00300 -0.00142 -0.00118
Os13 -0.00110 0.00058 0.00035
Os14 -0.00003 0.00114 -0.00041
Os15 0.00079 0.00275 0.00081
Os16 -0.00001 0.00076 -0.00009
Os17 0.00087 -0.00129 0.00034
Os18 0.00005 -0.00312 -0.00081
Os19 -0.00262 0.00099 -0.00014
Os20 -0.04214 -0.00165 -0.05295
Os21 0.00114 0.00240 0.00549
Os22 0.00044 -0.00179 -0.00004
Os23 -0.00139 0.00417 0.00178
Os24 0.00120 0.00384 -0.00041
Os25 -0.00111 0.00244 -0.00008
Os26 0.00011 -0.00171 0.00082
Os27 -0.00122 -0.00039 0.00073
Os28 0.00130 -0.00030 -0.00070
Os29 -0.00066 -0.00661 0.00061
Os30 -0.00374 0.00014 0.00271
Os31 -0.05334 -0.00066 0.01973
Os32 0.00101 0.00351 -0.00027
Os33 -0.00014 -0.00441 -0.00196
Os34 -0.00562 0.00225 -0.00083
Os35 0.00063 0.00032 0.00027
Os36 -0.00111 -0.00039 -0.00072
Os37 -0.00077 0.00259 0.00006
Os38 0.00032 0.00016 -0.00108
Os39 -0.00007 -0.00063 0.00010
Os40 -0.00117 -0.00204 0.00527

Pd17 moved by -0.00167 0.00000 0.01491
Pd1 0.00003 0.00111 0.00020
Pd2 -0.00225 -0.00320 -0.00093
Pd3 -0.00032 -0.00060 0.00027
Pd4 -0.00079 -0.00461 0.00022
Pd5 0.00301 -0.00333 0.00617
Pd6 -0.00024 0.00193 0.00873
Pd7 -0.00012 0.00245 0.00043
Pd8 -0.00334 0.00154 0.00017
Pd9 0.00047 -0.00074 0.00017
Pd10 -0.00102 0.00335 -0.00016
Pd11 -0.02031 -0.00366 -0.00459
Pd12 -0.00013 0.00167 0.00005
Pd13 -0.00330 -0.00148 -0.00110
Pd14 0.00005 -0.00193 -0.00011
Pd15 0.00050 0.00059 0.00101
Pd16 0.01766 0.00246 0.01064
Pd17 -0.00334 -0.00046 -0.20123
Pd18 0.00021 -0.00070 0.00001
Pd19 -0.00165 0.00517 -0.00024
Pd20 -0.00168 -0.00095 -0.00058
Pd21 0.00033 0.00145 0.00086
Pd22 0.00035 -0.00174 -0.00008
Pd23 0.00163 0.00367 0.00149
Pd24 -0.00459 -0.00348 0.06154
Os1 0.00070 0.00065 0.00044
Os2 -0.00517 -0.00066 -0.00011
Os3 0.00132 -0.00011 0.00009
Os4 -0.00111 -0.00069 0.00042
Os5 0.00150 0.00455 -0.00001
Os6 0.00013 -0.00171 0.00036
Os7 0.00119 0.00062 0.00039
Os8 -0.00026 -0.00011 0.00031
Os9 -0.00287 0.00024 -0.00418
Os10 0.00219 0.00197 0.00247
Os11 0.00023 -0.00238 0.00000
Os12 0.00095 -0.00158 -0.00264
Os13 -0.00030 0.00065 0.00040
Os14 -0.00135 0.00109 -0.00037
Os15 0.00048 0.00286 0.00076
Os16 0.00012 0.00077 0.00012
Os17 0.00108 -0.00130 0.00034
Os18 0.00024 -0.00312 -0.00078
Os19 -0.00285 0.00099 -0.00008
Os20 0.03618 -0.00182 0.03017
Os21 0.00972 0.00118 0.07281
Os22 0.00073 -0.00182 0.00021
Os23 -0.00046 0.00420 -0.00088
Os24 0.00097 0.00387 -0.00025
Os25 -0.00062 0.00247 -0.00005
Os26 -0.00032 -0.00174 0.00090
Os27 -0.00141 -0.00036 0.00054
Os28 0.00103 -0.00029 -0.00060
Os29 -0.00034 -0.00669 0.00068
Os30 -0.00347 0.00009 0.00276
Os31 -0.01331 -0.00158 0.01108
Os32 -0.00058 0.00349 -0.00014
Os33 -0.00012 -0.00441 0.00014
Os34 0.00081 0.00224 -0.00157
Os35 -0.00012 0.00033 0.00007
Os36 -0.00134 -0.00048 -0.00059
Os37 -0.00081 0.00265 0.00000
Os38 0.00058 0.00015 -0.00066
Os39 0.00002 -0.00062 -0.00027
Os40 -0.00455 -0.00205 0.00477

Pd17 moved by 0.00167 0.00000 -0.01491
Pd1 0.00006 0.00106 0.00010
Pd2 -0.00215 -0.00307 -0.00100
Pd3 -0.00001 -0.00067 0.00019
Pd4 -0.00020 -0.00457 0.00040
Pd5 0.00404 -0.00340 -0.00549
Pd6 0.00504 0.00181 -0.01175
Pd7 -0.00035 0.00249 -0.00018
Pd8 -0.00344 0.00157 0.00047
Pd9 0.00049 -0.00071 -0.00002
Pd10 0.00057 0.00337 -0.00039
Pd11 0.02223 -0.00374 0.00325
Pd12 -0.00054 0.00151 -0.00030
Pd13 -0.00309 -0.00146 -0.00111
Pd14 0.00019 -0.00173 0.00049
Pd15 -0.00100 0.00061 -0.00062
Pd16 -0.01737 0.00245 -0.01282
Pd17 0.00606 -0.00062 0.20434
Pd18 -0.00003 -0.00072 -0.00019
Pd19 -0.00201 0.00495 -0.00030
Pd20 -0.00149 -0.00112 -0.00051
Pd21 0.00047 0.00148 0.00039
Pd22 -0.00051 -0.00168 0.00029
Pd23 -0.00039 0.00374 -0.00148
Pd24 0.01124 -0.00353 -0.06421
Os1 0.00007 0.00056 -0.00036
Os2 0.00449 -0.00078 -0.00041
Os3 -0.00154 -0.00022 0.00002
Os4 0.00061 -0.00068 0.00048
Os5 0.00093 0.00436 -0.00015
Os6 -0.00055 -0.00159 -0.00007
Os7 0.00126 0.00047 0.00023
Os8 0.00012 0.00002 0.00037
Os9 -0.00287 0.00032 -0.00386
Os10 0.00039 0.00176 -0.00162
Os11 0.00094 -0.00240 -0.00008
Os12 -0.00204 -0.00139 0.00047
Os13 0.00091 0.00060 0.00064
Os14 -0.00106 0.00117 -0.00010
Os15 0.00076 0.00267 0.00065
Os16 -0.00040 0.00077 0.00037
Os17 0.00111 -0.00133 0.00013
Os18 -0.00011 -0.00308 -0.00045
Os19 -0.00240 0.00089 -0.00004
Os20 -0.03508 -0.00181 -0.02808
Os21 -0.00087 0.00136 -0.06620
Os22 0.00075 -0.00174 -0.00012
Os23 -0.00214 0.00426 0.00018
Os24 0.00049 0.00380 -0.00024
Os25 -0.00132 0.00245 -0.00033
Os26 0.00000 -0.00156 0.00043
Os27 -0.00076 -0.00042 0.00041
Os28 0.00074 -0.00026 -0.00055
Os29 -0.00040 -0.00653 0.00025
Os30 -0.00382 0.00018 0.00282
Os31 0.01911 -0.00155 -0.00977
Os32 0.00040 0.00356 0.00024
Os33 -0.00111 -0.00428 -0.00167
Os34 -0.00116 0.00233 0.00136
Os35 -0.00104 0.00038 0.00014
Os36 -0.00094 -0.00036 -0.00002
Os37 -0.00053 0.00250 -0.00027
Os38 0.00074 0.00016 -0.00047
Os39 -0.00025 -0.00065 -0.00013
Os40 0.00878 -0.00199 -0.00373

Pd18 moved by 0.01499 -0.00058 0.00000
Pd1 -0.00396 0.00034 -0.00859
Pd2 -0.00258 -0.00308 -0.00111
Pd3 0.00027 -0.00071 0.00179
Pd4 0.03326 -0.00451 -0.01851
Pd5 0.00293 -0.00331 0.00008
Pd6 0.00218 0.00185 -0.00174
Pd7 -0.00214 0.00265 -0.00056
Pd8 -0.00368 0.00155 0.00028
Pd9 0.00022 -0.00074 -0.00112
Pd10 -0.00004 0.00336 -0.00156
Pd11 0.00080 -0.00376 -0.00095
Pd12 -0.00465 0.00096 -0.00814
Pd13 -0.00372 -0.00144 -0.00134
Pd14 0.03355 -0.00172 -0.01777
Pd15 0.00013 0.00053 0.00157
Pd16 -0.00099 0.00246 -0.00122
Pd17 0.00232 -0.00051 0.00307
Pd18 -0.16096 0.00187 0.00100
Pd19 -0.00177 0.00510 -0.00047
Pd20 0.00080 -0.00104 -0.00047
Pd21 0.04921 0.00079 0.02592
Pd22 0.05284 -0.00250 0.02818
Pd23 0.00295 0.00368 -0.00014
Pd24 0.00346 -0.00349 0.00058
Os1 0.00043 0.00062 -0.00003
Os2 0.00023 -0.00074 -0.00009
Os3 -0.00021 -0.00013 0.00006
Os4 -0.00029 -0.00073 0.00049
Os5 0.00177 0.00445 0.00027
Os6 -0.00020 -0.00164 0.00013
Os7 0.00117 0.00056 0.00023
Os8 -0.00012 -0.00007 0.00041
Os9 -0.00266 0.00024 -0.00336
Os10 0.00135 0.00188 0.00006
Os11 0.00058 -0.00237 0.00003
Os12 -0.00087 -0.00152 -0.00110
Os13 0.00035 0.00067 0.00058
Os14 -0.00130 0.00111 -0.00038
Os15 0.00117 0.00281 0.00057
Os16 -0.00005 0.00075 0.00028
Os17 0.00078 -0.00129 0.00024
Os18 0.00022 -0.00311 -0.00050
Os19 -0.00227 0.00092 -0.00071
Os20 -0.00014 -0.00186 0.00080
Os21 0.00426 0.00132 0.00092
Os22 0.00068 -0.00178 -0.00003
Os23 -0.00108 0.00423 -0.00042
Os24 0.00072 0.00381 -0.00023
Os25 -0.00098 0.00241 -0.00013
Os26 0.00003 -0.00163 0.00058
Os27 -0.00103 -0.00038 0.00040
Os28 0.00098 -0.00023 -0.00056
Os29 -0.00052 -0.00662 0.00030
Os30 -0.00505 0.00010 0.00333
Os31 0.00235 -0.00154 0.00021
Os32 -0.00008 0.00355 0.00009
Os33 -0.00095 -0.00438 -0.00069
Os34 -0.00018 0.00232 -0.00022
Os35 -0.00057 0.00038 0.00008
Os36 -0.00146 -0.00041 -0.00060
Os37 -0.00052 0.00253 -0.00010
Os38 0.00056 0.00016 -0.00046
Os39 -0.00008 -0.00067 -0.00020
Os40 0.00253 -0.00203 0.00095

Pd18 moved by -0.01499 0.00058 0.00000
Pd1 0.00389 0.00182 0.00886
Pd2 -0.00180 -0.00318 -0.00083
Pd3 -0.00060 -0.00055 -0.00133
Pd4 -0.03244 -0.00466 0.01799
Pd5 0.00404 -0.00342 0.00053
Pd6 0.00268 0.00188 -0.00171
Pd7 0.00169 0.00229 0.00082
Pd8 -0.00311 0.00156 0.00038
Pd9 0.00078 -0.00070 0.00132
Pd10 -0.00043 0.00337 0.00099
Pd11 0.00130 -0.00364 -0.00037
Pd12 0.00411 0.00224 0.00791
Pd13 -0.00262 -0.00150 -0.00087
Pd14 -0.03523 -0.00195 0.01931
Pd15 -0.00067 0.00067 -0.00117
Pd16 0.00192 0.00245 -0.00058
Pd17 0.00202 -0.00057 0.00280
Pd18 0.16137 -0.00329 -0.00128
Pd19 -0.00188 0.00502 -0.00006
Pd20 -0.00407 -0.00104 -0.00062
Pd21 -0.05092 0.00221 -0.02624
Pd22 -0.05051 -0.00101 -0.02633
Pd23 -0.00156 0.00373 0.00026
Pd24 0.00271 -0.00353 0.00033
Os1 0.00031 0.00060 0.00010
Os2 -0.00091 -0.00070 -0.00053
Os3 0.00002 -0.00020 0.00003
Os4 -0.00022 -0.00064 0.00041
Os5 0.00063 0.00446 -0.00044
Os6 -0.00022 -0.00165 0.00017
Os7 0.00129 0.00053 0.00039
Os8 -0.00004 -0.00003 0.00028
Os9 -0.00311 0.00032 -0.00470
Os10 0.00110 0.00185 0.00057
Os11 0.00059 -0.00242 -0.00011
Os12 -0.00010 -0.00144 -0.00112
Os13 0.00028 0.00058 0.00047
Os14 -0.00114 0.00115 -0.00010
Os15 0.00005 0.00272 0.00083
Os16 -0.00022 0.00079 0.00022
Os17 0.00142 -0.00133 0.00024
Os18 -0.00009 -0.00308 -0.00073
Os19 -0.00293 0.00096 0.00060
Os20 -0.00038 -0.00178 0.00033
Os21 0.00478 0.00121 0.00045
Os22 0.00080 -0.00177 0.00013
Os23 -0.00152 0.00424 -0.00031
Os24 0.00078 0.00387 -0.00026
Os25 -0.00098 0.00250 -0.00026
Os26 -0.00036 -0.00167 0.00076
Os27 -0.00115 -0.00040 0.00054
Os28 0.00080 -0.00032 -0.00058
Os29 -0.00023 -0.00659 0.00063
Os30 -0.00227 0.00016 0.00225
Os31 0.00299 -0.00158 0.00107
Os32 -0.00011 0.00350 0.00002
Os33 -0.00032 -0.00430 -0.00085
Os34 -0.00015 0.00224 0.00004
Os35 -0.00059 0.00033 0.00013
Os36 -0.00081 -0.00044 -0.00001
Os37 -0.00082 0.00261 -0.00018
Os38 0.00075 0.00015 -0.00066
Os39 -0.00016 -0.00060 -0.00022
Os40 0.00155 -0.00201 0.00027

Pd18 moved by -0.00167 0.00000 0.01491
Pd1 -0.00776 0.00101 0.06578
Pd2 -0.00211 -0.00320 -0.00147
Pd3 0.00095 -0.00065 0.00255
Pd4 -0.02105 -0.00458 0.01059
Pd5 0.00397 -0.00338 0.00081
Pd6 0.00239 0.00186 -0.00179
Pd7 -0.00034 0.00255 -0.00312
Pd8 -0.00350 0.00157 0.00034
Pd9 -0.00104 -0.00076 0.00146
Pd10 -0.00193 0.00335 0.00093
Pd11 0.00096 -0.00367 -0.00076
Pd12 -0.00833 0.00166 0.06879
Pd13 -0.00284 -0.00146 -0.00157
Pd14 -0.02259 -0.00184 0.01076
Pd15 0.00099 0.00056 0.00252
Pd16 0.00044 0.00245 -0.00186
Pd17 0.00155 -0.00059 0.00295
Pd18 0.01918 -0.00074 -0.16220
Pd19 -0.00176 0.00510 -0.00037
Pd20 -0.00200 -0.00106 -0.00103
Pd21 0.02050 0.00158 0.00284
Pd22 0.02096 -0.00169 0.00295
Pd23 0.00043 0.00364 -0.00068
Pd24 0.00327 -0.00352 0.00048
Os1 0.00050 0.00058 -0.00002
Os2 -0.00035 -0.00076 0.00006
Os3 -0.00004 -0.00017 -0.00005
Os4 -0.00025 -0.00070 0.00056
Os5 0.00133 0.00440 -0.00025
Os6 -0.00017 -0.00165 0.00022
Os7 0.00113 0.00052 0.00024
Os8 0.00011 -0.00005 0.00041
Os9 -0.00273 0.00031 -0.00374
Os10 0.00152 0.00190 0.00031
Os11 0.00066 -0.00238 -0.00002
Os12 -0.00055 -0.00137 -0.00125
Os13 0.00043 0.00058 0.00044
Os14 -0.00132 0.00114 -0.00025
Os15 0.00085 0.00281 0.00078
Os16 -0.00020 0.00079 0.00018
Os17 0.00104 -0.00130 0.00020
Os18 -0.00017 -0.00314 -0.00056
Os19 -0.00317 0.00091 0.00017
Os20 0.00001 -0.00189 0.00101
Os21 0.00451 0.00135 0.00040
Os22 0.00072 -0.00176 0.00001
Os23 -0.00134 0.00417 -0.00044
Os24 0.00084 0.00388 -0.00009
Os25 -0.00103 0.00246 -0.00026
Os26 -0.00036 -0.00165 0.00058
Os27 -0.00096 -0.00039 0.00047
Os28 0.00099 -0.00024 -0.00055
Os29 -0.00030 -0.00660 0.00049
Os30 -0.00334 0.00016 0.00276
Os31 0.00260 -0.00152 0.00039
Os32 -0.00029 0.00357 0.00009
Os33 -0.00091 -0.00434 -0.00089
Os34 -0.00026 0.00234 -0.00011
Os35 -0.00041 0.00031 0.00008
Os36 -0.00130 -0.00044 -0.00018
Os37 -0.00075 0.00251 -0.00007
Os38 0.00064 0.00019 -0.00056
Os39 -0.00001 -0.00066 -0.00025
Os40 0.00203 -0.00206 0.00076

Pd18 moved by 0.00167 0.00000 -0.01491
Pd1 0.00820 0.00117 -0.06929
Pd2 -0.00235 -0.00306 -0.00048
Pd3 -0.00132 -0.00062 -0.00209
Pd4 0.02091 -0.00460 -0.01024
Pd5 0.00307 -0.00335 -0.00021
Pd6 0.00247 0.00188 -0.00165
Pd7 -0.00010 0.00238 0.00337
Pd8 -0.00331 0.00154 0.00030
Pd9 0.00195 -0.00068 -0.00123
Pd10 0.00156 0.00337 -0.00154
Pd11 0.00118 -0.00373 -0.00052
Pd12 0.00729 0.00153 -0.06529
Pd13 -0.00353 -0.00148 -0.00064
Pd14 0.02198 -0.00182 -0.01010
Pd15 -0.00148 0.00063 -0.00213
Pd16 0.00064 0.00246 0.00009
Pd17 0.00276 -0.00049 0.00291
Pd18 -0.01898 -0.00069 0.16203
Pd19 -0.00191 0.00502 -0.00019
Pd20 -0.00117 -0.00101 -0.00009
Pd21 -0.02006 0.00134 -0.00154
Pd22 -0.02081 -0.00174 -0.00277
Pd23 0.00087 0.00377 0.00082
Pd24 0.00291 -0.00349 0.00044
Os1 0.00025 0.00064 0.00009
Os2 -0.00034 -0.00068 -0.00069
Os3 -0.00014 -0.00016 0.00015
Os4 -0.00027 -0.00068 0.00033
Os5 0.00110 0.00450 0.00010
Os6 -0.00025 -0.00165 0.00008
Os7 0.00133 0.00057 0.00038
Os8 -0.00026 -0.00005 0.00027
Os9 -0.00300 0.00025 -0.00426
Os10 0.00091 0.00183 0.00029
Os11 0.00052 -0.00241 -0.00007
Os12 -0.00041 -0.00159 -0.00098
Os13 0.00019 0.00067 0.00060
Os14 -0.00113 0.00112 -0.00022
Os15 0.00040 0.00272 0.00063
Os16 -0.00008 0.00075 0.00032
Os17 0.00115 -0.00132 0.00028
Os18 0.00030 -0.00306 -0.00068
Os19 -0.00207 0.00097 -0.00030
Os20 -0.00053 -0.00175 0.00013
Os21 0.00450 0.00118 0.00097
Os22 0.00075 -0.00179 0.00009
Os23 -0.00125 0.00429 -0.00027
Os24 0.00066 0.00380 -0.00040
Os25 -0.00093 0.00246 -0.00014
Os26 0.00003 -0.00166 0.00075
Os27 -0.00121 -0.00039 0.00047
Os28 0.00078 -0.00031 -0.00060
Os29 -0.00044 -0.00663 0.00044
Os30 -0.00396 0.00011 0.00280
Os31 0.00274 -0.00161 0.00090
Os32 0.00009 0.00348 0.00002
Os33 -0.00034 -0.00434 -0.00066
Os34 -0.00006 0.00223 -0.00006
Os35 -0.00076 0.00040 0.00013
Os36 -0.00095 -0.00040 -0.00044
Os37 -0.00058 0.00264 -0.00021
Os38 0.00066 0.00012 -0.00056
Os39 -0.00023 -0.00061 -0.00015
Os40 0.00203 -0.00199 0.00046

Pd19 moved by 0.01499 -0.00058 0.00000
Pd1 -0.00030 0.00106 0.00021
Pd2 0.04426 -0.00316 -0.02701
Pd3 -0.00141 -0.00066 0.00070
Pd4 -0.00034 -0.00463 0.00029
Pd5 0.00343 -0.00337 0.00042
Pd6 0.00238 0.00187 -0.00169
Pd7 -0.00001 0.00247 0.00004
Pd8 -0.00214 0.00166 -0.00102
Pd9 0.00006 -0.00071 0.00012
Pd10 -0.00037 0.00338 -0.00023
Pd11 0.00124 -0.00369 -0.00078
Pd12 -0.00056 0.00161 -0.00002
Pd13 -0.00220 -0.00145 0.00120
Pd14 0.00070 -0.00177 0.00082
Pd15 -0.00008 0.00060 0.00023
Pd16 0.00045 0.00245 -0.00077
Pd17 0.00219 -0.00059 0.00311
Pd18 0.00013 -0.00071 -0.00002
Pd19 -0.24168 0.00854 0.00388
Pd20 0.05823 -0.00188 0.02971
Pd21 0.00222 0.00151 0.00022
Pd22 -0.00023 -0.00173 -0.00001
Pd23 0.00067 0.00377 -0.00012
Pd24 0.00295 -0.00355 0.00040
Os1 0.00115 0.00056 0.00003
Os2 -0.00078 -0.00067 -0.00068
Os3 0.00035 -0.00016 0.00003
Os4 -0.00038 -0.00066 0.00036
Os5 0.00470 0.00446 0.00506
Os6 -0.00185 -0.00161 -0.00024
Os7 0.00334 0.00054 0.00069
Os8 0.00189 0.00005 0.00083
Os9 -0.00502 -0.00013 -0.01062
Os10 0.00156 0.00183 0.00038
Os11 0.00036 -0.00236 -0.00036
Os12 -0.00032 -0.00154 -0.00105
Os13 -0.00010 0.00066 0.00052
Os14 -0.00114 0.00110 0.00010
Os15 0.00161 0.00272 -0.00066
Os16 0.00065 0.00079 0.00049
Os17 0.00132 -0.00129 0.00025
Os18 0.00046 -0.00313 0.00059
Os19 -0.00412 0.00035 -0.00533
Os20 -0.00025 -0.00179 0.00054
Os21 0.00468 0.00126 0.00039
Os22 -0.00076 -0.00178 0.00005
Os23 -0.00174 0.00427 -0.00037
Os24 0.00114 0.00384 -0.00022
Os25 -0.00053 0.00245 -0.00051
Os26 0.05204 -0.00198 -0.03995
Os27 -0.00328 -0.00043 0.00004
Os28 0.00788 -0.00027 0.00022
Os29 0.00023 -0.00646 -0.00140
Os30 -0.00304 -0.00023 0.00040
Os31 0.00241 -0.00150 0.00097
Os32 -0.00171 0.00351 -0.00021
Os33 -0.00092 -0.00438 -0.00041
Os34 -0.00063 0.00229 -0.00008
Os35 0.00147 0.00034 0.00058
Os36 0.06071 -0.00166 0.03906
Os37 -0.00074 0.00248 -0.00026
Os38 0.00070 0.00018 -0.00040
Os39 0.00656 -0.00067 0.00102
Os40 0.00250 -0.00203 0.00047

Pd19 moved by -0.01499 0.00058 0.00000
Pd1 0.00040 0.00111 0.00008
Pd2 -0.04633 -0.00309 0.02354
Pd3 0.00102 -0.00060 -0.00023
Pd4 -0.00063 -0.00455 0.00034
Pd5 0.00364 -0.00336 0.00018
Pd6 0.00248 0.00187 -0.00175
Pd7 -0.00046 0.00247 0.00022
Pd8 -0.00456 0.00145 0.00158
Pd9 0.00092 -0.00074 0.00003
Pd10 -0.00008 0.00334 -0.00030
Pd11 0.00086 -0.00371 -0.00050
Pd12 -0.00013 0.00157 -0.00024
Pd13 -0.00415 -0.00149 -0.00336
Pd14 -0.00045 -0.00189 -0.00044
Pd15 -0.00044 0.00060 0.00015
Pd16 0.00055 0.00245 -0.00102
Pd17 0.00212 -0.00049 0.00275
Pd18 0.00002 -0.00072 -0.00018
Pd19 0.24180 0.00150 -0.00489
Pd20 -0.05878 -0.00028 -0.02908
Pd21 -0.00131 0.00142 0.00106
Pd22 0.00006 -0.00170 0.00024
Pd23 0.00061 0.00364 0.00024
Pd24 0.00323 -0.00346 0.00051
Os1 -0.00040 0.00065 0.00005
Os2 0.00009 -0.00077 0.00007
Os3 -0.00056 -0.00017 0.00005
Os4 -0.00010 -0.00071 0.00056
Os5 -0.00230 0.00445 -0.00518
Os6 0.00144 -0.00169 0.00052
Os7 -0.00098 0.00055 -0.00009
Os8 -0.00200 -0.00015 -0.00008
Os9 -0.00110 0.00068 0.00295
Os10 0.00089 0.00190 0.00024
Os11 0.00083 -0.00243 0.00026
Os12 -0.00064 -0.00142 -0.00117
Os13 0.00071 0.00059 0.00052
Os14 -0.00132 0.00116 -0.00058
Os15 -0.00053 0.00281 0.00200
Os16 -0.00094 0.00075 0.00000
Os17 0.00086 -0.00133 0.00023
Os18 -0.00030 -0.00306 -0.00186
Os19 -0.00111 0.00153 0.00518
Os20 -0.00024 -0.00186 0.00061
Os21 0.00433 0.00127 0.00099
Os22 0.00224 -0.00177 0.00003
Os23 -0.00085 0.00419 -0.00034
Os24 0.00032 0.00384 -0.00027
Os25 -0.00142 0.00247 0.00012
Os26 -0.05626 -0.00134 0.04403
Os27 0.00115 -0.00035 0.00092
Os28 -0.00610 -0.00028 -0.00137
Os29 -0.00095 -0.00676 0.00232
Os30 -0.00432 0.00051 0.00493
Os31 0.00294 -0.00162 0.00031
Os32 0.00156 0.00354 0.00031
Os33 -0.00037 -0.00430 -0.00114
Os34 0.00033 0.00227 -0.00008
Os35 -0.00267 0.00036 -0.00039
Os36 -0.06696 0.00097 -0.04228
Os37 -0.00063 0.00267 -0.00005
Os38 0.00067 0.00013 -0.00071
Os39 -0.00727 -0.00060 -0.00132
Os40 0.00155 -0.00201 0.00074

Pd19 moved by -0.00167 0.00000 0.01491
Pd1 0.00023 0.00101 0.00035
Pd2 -0.03455 -0.00312 0.01144
Pd3 0.00095 -0.00060 -0.00069
Pd4 -0.00062 -0.00463 0.00036
Pd5 0.00361 -0.00335 0.00028
Pd6 0.00256 0.00192 -0.00178
Pd7 -0.00044 0.00250 0.00013
Pd8 -0.00356 0.00155 0.00227
Pd9 0.00090 -0.00072 -0.00012
Pd10 -0.00022 0.00331 -0.00056
Pd11 0.00097 -0.00375 -0.00056
Pd12 -0.00012 0.00154 -0.00018
Pd13 -0.00073 -0.00148 0.00312
Pd14 -0.00017 -0.00181 -0.00055
Pd15 -0.00018 0.00072 0.00037
Pd16 0.00055 0.00247 -0.00091
Pd17 0.00204 -0.00048 0.00293
Pd18 -0.00013 -0.00068 -0.00021
Pd19 0.03036 0.00514 -0.18157
Pd20 0.02436 -0.00105 0.00473
Pd21 -0.00051 0.00147 0.00056
Pd22 0.00004 -0.00173 0.00019
Pd23 0.00033 0.00373 0.00015
Pd24 0.00307 -0.00351 0.00038
Os1 0.00049 0.00062 -0.00026
Os2 -0.00063 -0.00067 -0.00017
Os3 -0.00015 -0.00022 -0.00008
Os4 -0.00030 -0.00070 0.00071
Os5 0.00326 0.00447 0.00794
Os6 0.00031 -0.00161 0.00055
Os7 0.00194 0.00053 0.00046
Os8 -0.00165 -0.00013 -0.00124
Os9 0.00386 0.00030 0.03556
Os10 0.00117 0.00186 -0.00014
Os11 0.00056 -0.00239 0.00015
Os12 -0.00049 -0.00151 -0.00079
Os13 0.00023 0.00054 0.00039
Os14 -0.00104 0.00118 -0.00027
Os15 -0.00081 0.00278 0.00312
Os16 -0.00026 0.00078 0.00016
Os17 0.00111 -0.00135 -0.00035
Os18 -0.00075 -0.00306 -0.00182
Os19 -0.00552 0.00090 0.03490
Os20 -0.00027 -0.00183 0.00083
Os21 0.00466 0.00123 0.00045
Os22 0.00098 -0.00179 -0.00001
Os23 -0.00109 0.00426 -0.00019
Os24 0.00083 0.00384 -0.00058
Os25 -0.00108 0.00249 0.00021
Os26 -0.03754 -0.00163 0.02330
Os27 -0.00130 -0.00031 0.00083
Os28 -0.00057 -0.00030 -0.00273
Os29 -0.00028 -0.00663 0.00174
Os30 -0.02396 0.00003 0.04107
Os31 0.00305 -0.00163 0.00028
Os32 -0.00066 0.00356 0.00016
Os33 -0.00054 -0.00438 -0.00068
Os34 0.00004 0.00231 0.00001
Os35 -0.00096 0.00036 0.00050
Os36 0.02450 -0.00044 0.01572
Os37 0.00022 0.00250 0.00002
Os38 0.00028 0.00019 -0.00139
Os39 0.00190 -0.00057 0.00075
Os40 0.00172 -0.00202 0.00077

Pd19 moved by 0.00167 0.00000 -0.01491
Pd1 -0.00012 0.00115 -0.00006
Pd2 0.03116 -0.00315 -0.01373
Pd3 -0.00129 -0.00066 0.00118
Pd4 -0.00035 -0.00455 0.00027
Pd5 0.00346 -0.00338 0.00032
Pd6 0.00230 0.00182 -0.00167
Pd7 -0.00003 0.00243 0.00014
Pd8 -0.00322 0.00156 -0.00171
Pd9 0.00007 -0.00073 0.00028
Pd10 -0.00022 0.00341 0.00002
Pd11 0.00113 -0.00365 -0.00072
Pd12 -0.00056 0.00164 -0.00009
Pd13 -0.00566 -0.00145 -0.00526
Pd14 0.00045 -0.00184 0.00092
Pd15 -0.00035 0.00049 0.00001
Pd16 0.00046 0.00244 -0.00087
Pd17 0.00229 -0.00059 0.00293
Pd18 0.00028 -0.00074 0.00003
Pd19 -0.03222 0.00498 0.18082
Pd20 -0.02744 -0.00102 -0.00587
Pd21 0.00134 0.00146 0.00071
Pd22 -0.00021 -0.00170 0.00005
Pd23 0.00094 0.00368 -0.00003
Pd24 0.00311 -0.00350 0.00054
Os1 0.00028 0.00059 0.00033
Os2 -0.00006 -0.00077 -0.00045
Os3 -0.00003 -0.00011 0.00017
Os4 -0.00018 -0.00067 0.00018
Os5 -0.00096 0.00444 -0.00837
Os6 -0.00079 -0.00169 -0.00025
Os7 0.00054 0.00056 0.00017
Os8 0.00152 0.00003 0.00195
Os9 -0.00946 0.00026 -0.04719
Os10 0.00127 0.00187 0.00077
Os11 0.00062 -0.00240 -0.00023
Os12 -0.00048 -0.00145 -0.00145
Os13 0.00039 0.00071 0.00066
Os14 -0.00142 0.00108 -0.00021
Os15 0.00186 0.00276 -0.00148
Os16 -0.00003 0.00076 0.00033
Os17 0.00109 -0.00128 0.00083
Os18 0.00097 -0.00313 0.00059
Os19 0.00039 0.00098 -0.03510
Os20 -0.00026 -0.00181 0.00032
Os21 0.00436 0.00131 0.00093
Os22 0.00050 -0.00176 0.00010
Os23 -0.00150 0.00421 -0.00053
Os24 0.00066 0.00384 0.00008
Os25 -0.00088 0.00243 -0.00060
Os26 0.03546 -0.00167 -0.02141
Os27 -0.00089 -0.00047 0.00011
Os28 0.00237 -0.00026 0.00158
Os29 -0.00048 -0.00658 -0.00082
Os30 0.01596 0.00023 -0.03201
Os31 0.00230 -0.00149 0.00101
Os32 0.00044 0.00349 -0.00005
Os33 -0.00072 -0.00430 -0.00088
Os34 -0.00035 0.00225 -0.00017
Os35 -0.00019 0.00035 -0.00029
Os36 -0.02733 -0.00041 -0.01620
Os37 -0.00156 0.00265 -0.00031
Os38 0.00108 0.00012 0.00029
Os39 -0.00213 -0.00070 -0.00103
Os40 0.00234 -0.00202 0.00045

Pd20 moved by 0.01499 -0.00058 0.00000
Pd1 -0.00085 0.00109 0.00050
Pd2 -0.00428 -0.00380 -0.01093
Pd3 0.00028 -0.00061 -0.00110
Pd4 -0.00056 -0.00461 0.00055
Pd5 0.00370 -0.00339 0.00007
Pd6 0.00241 0.00187 -0.00180
Pd7 -0.00057 0.00242 -0.00008
Pd8 -0.00625 0.00159 -0.00016
Pd9 0.00096 -0.00074 0.00171
Pd10 -0.00070 0.00341 -0.00013
Pd11 0.00119 -0.00373 -0.00043
Pd12 -0.00169 0.00164 -0.00020
Pd13 -0.00705 -0.00231 -0.01208
Pd14 0.05207 -0.00267 0.02754
Pd15 -0.00025 0.00064 0.00012
Pd16 0.00022 0.00235 -0.00102
Pd17 0.00229 -0.00051 0.00285
Pd18 0.00257 -0.00070 -0.00022
Pd19 0.05521 0.00429 0.03131
Pd20 -0.16796 0.00192 -0.00652
Pd21 0.03330 0.00161 -0.01900
Pd22 0.00007 -0.00167 -0.00019
Pd23 0.00059 0.00376 0.00014
Pd24 0.00318 -0.00346 0.00047
Os1 0.00033 0.00064 0.00018
Os2 -0.00021 -0.00072 -0.00042
Os3 -0.00013 -0.00017 0.00026
Os4 -0.00025 -0.00070 0.00044
Os5 0.00181 0.00448 0.00059
Os6 -0.00044 -0.00167 0.00018
Os7 0.00186 0.00055 0.00011
Os8 0.00042 -0.00006 0.00106
Os9 -0.00204 0.00024 -0.00236
Os10 0.00140 0.00189 0.00025
Os11 0.00090 -0.00239 0.00014
Os12 -0.00050 -0.00156 -0.00105
Os13 -0.00001 0.00062 0.00050
Os14 -0.00102 0.00115 -0.00041
Os15 0.00630 0.00278 -0.00336
Os16 -0.00028 0.00074 0.00035
Os17 -0.00001 -0.00135 0.00002
Os18 0.00170 -0.00307 -0.00008
Os19 -0.00036 0.00094 0.00015
Os20 -0.00054 -0.00181 0.00072
Os21 0.00445 0.00126 0.00084
Os22 0.00114 -0.00181 0.00006
Os23 -0.00102 0.00429 -0.00047
Os24 0.00045 0.00381 -0.00033
Os25 -0.00108 0.00249 -0.00004
Os26 0.00477 -0.00164 -0.00148
Os27 -0.00164 -0.00034 0.00019
Os28 0.00070 -0.00025 -0.00053
Os29 -0.00040 -0.00660 -0.00029
Os30 0.01314 0.00005 -0.00644
Os31 0.00274 -0.00160 0.00058
Os32 -0.00030 0.00350 -0.00003
Os33 -0.00086 -0.00433 -0.00062
Os34 0.00012 0.00226 -0.00024
Os35 -0.00059 0.00039 0.00007
Os36 -0.00056 -0.00045 0.00028
Os37 -0.00006 0.00260 0.00006
Os38 0.00043 0.00013 -0.00049
Os39 -0.00031 -0.00067 -0.00045
Os40 0.00209 -0.00204 0.00063

Pd20 moved by -0.01499 0.00058 0.00000
Pd1 0.00086 0.00108 -0.00017
Pd2 -0.00034 -0.00247 0.00907
Pd3 -0.00065 -0.00066 0.00149
Pd4 -0.00039 -0.00458 0.00009
Pd5 0.00337 -0.00334 0.00053
Pd6 0.00245 0.00187 -0.00166
Pd7 0.00011 0.00252 0.00031
Pd8 -0.00053 0.00152 0.00081
Pd9 0.00002 -0.00071 -0.00155
Pd10 0.00021 0.00331 -0.00039
Pd11 0.00091 -0.00367 -0.00086
Pd12 0.00095 0.00155 -0.00006
Pd13 0.00079 -0.00061 0.00970
Pd14 -0.04928 -0.00108 -0.02560
Pd15 -0.00029 0.00057 0.00024
Pd16 0.00078 0.00256 -0.00077
Pd17 0.00203 -0.00058 0.00302
Pd18 -0.00230 -0.00072 0.00006
Pd19 -0.06180 0.00592 -0.03392
Pd20 0.16579 -0.00402 0.00591
Pd21 -0.03061 0.00134 0.01905
Pd22 -0.00021 -0.00176 0.00040
Pd23 0.00069 0.00365 0.00000
Pd24 0.00301 -0.00355 0.00045
Os1 0.00041 0.00057 -0.00011
Os2 -0.00048 -0.00072 -0.00023
Os3 -0.00005 -0.00016 -0.00017
Os4 -0.00025 -0.00067 0.00045
Os5 0.00059 0.00443 -0.00073
Os6 0.00002 -0.00163 0.00012
Os7 0.00057 0.00054 0.00052
Os8 -0.00055 -0.00004 -0.00039
Os9 -0.00372 0.00031 -0.00560
Os10 0.00104 0.00184 0.00038
Os11 0.00028 -0.00240 -0.00023
Os12 -0.00046 -0.00140 -0.00116
Os13 0.00062 0.00063 0.00054
Os14 -0.00142 0.00111 -0.00006
Os15 -0.00516 0.00275 0.00486
Os16 0.00000 0.00080 0.00015
Os17 0.00222 -0.00128 0.00044
Os18 -0.00158 -0.00312 -0.00116
Os19 -0.00492 0.00094 -0.00035
Os20 0.00002 -0.00183 0.00041
Os21 0.00458 0.00127 0.00054
Os22 0.00034 -0.00175 0.00005
Os23 -0.00158 0.00417 -0.00025
Os24 0.00104 0.00387 -0.00017
Os25 -0.00087 0.00242 -0.00035
Os26 -0.00526 -0.00166 0.00284
Os27 -0.00056 -0.00044 0.00075
Os28 0.00108 -0.00030 -0.00060
Os29 -0.00034 -0.00662 0.00123
Os30 -0.02235 0.00021 0.01326
Os31 0.00261 -0.00153 0.00073
Os32 0.00010 0.00355 0.00014
Os33 -0.00042 -0.00435 -0.00093
Os34 -0.00043 0.00230 0.00007
Os35 -0.00056 0.00032 0.00014
Os36 -0.00181 -0.00040 -0.00096
Os37 -0.00131 0.00255 -0.00034
Os38 0.00090 0.00018 -0.00063
Os39 0.00010 -0.00060 0.00005
Os40 0.00198 -0.00200 0.00057

Pd20 moved by -0.00167 0.00000 0.01491
Pd1 0.00039 0.00111 -0.00013
Pd2 -0.00698 -0.00322 0.05937
Pd3 -0.00169 -0.00067 0.00167
Pd4 -0.00030 -0.00464 0.00063
Pd5 0.00348 -0.00339 0.00041
Pd6 0.00235 0.00182 -0.00166
Pd7 -0.00017 0.00246 0.00015
Pd8 -0.00350 0.00166 -0.00084
Pd9 0.00162 -0.00079 0.00244
Pd10 -0.00022 0.00346 -0.00023
Pd11 0.00117 -0.00373 -0.00057
Pd12 -0.00008 0.00163 -0.00107
Pd13 -0.01462 -0.00153 0.08156
Pd14 0.01798 -0.00185 0.00419
Pd15 -0.00029 0.00054 0.00025
Pd16 0.00063 0.00245 -0.00096
Pd17 0.00200 -0.00052 0.00289
Pd18 -0.00012 -0.00072 -0.00052
Pd19 0.02071 0.00501 0.00472
Pd20 0.01105 -0.00089 -0.17841
Pd21 -0.02094 0.00144 0.01023
Pd22 -0.00023 -0.00167 0.00004
Pd23 0.00058 0.00374 -0.00005
Pd24 0.00293 -0.00354 0.00054
Os1 0.00072 0.00059 0.00001
Os2 -0.00010 -0.00069 -0.00023
Os3 -0.00040 -0.00018 0.00002
Os4 -0.00008 -0.00064 0.00050
Os5 0.00042 0.00446 -0.00182
Os6 -0.00053 -0.00168 0.00020
Os7 0.00092 0.00055 0.00052
Os8 0.00111 -0.00010 0.00047
Os9 0.00023 0.00024 -0.00012
Os10 0.00124 0.00187 0.00034
Os11 0.00069 -0.00238 -0.00006
Os12 -0.00030 -0.00148 -0.00133
Os13 0.00046 0.00063 0.00043
Os14 -0.00153 0.00109 -0.00032
Os15 -0.00319 0.00278 0.00276
Os16 -0.00003 0.00077 -0.00004
Os17 0.00078 -0.00129 0.00073
Os18 -0.00083 -0.00309 -0.00088
Os19 -0.00632 0.00094 0.00213
Os20 0.00004 -0.00171 0.00069
Os21 0.00458 0.00131 0.00057
Os22 0.00072 -0.00177 0.00002
Os23 -0.00128 0.00427 -0.00030
Os24 0.00103 0.00384 -0.00011
Os25 -0.00141 0.00243 -0.00016
Os26 0.00125 -0.00173 0.00259
Os27 -0.00050 -0.00038 0.00070
Os28 0.00119 -0.00022 -0.00070
Os29 -0.00149 -0.00659 0.00114
Os30 -0.01492 0.00019 0.00958
Os31 0.00256 -0.00167 0.00065
Os32 -0.00022 0.00350 0.00005
Os33 -0.00074 -0.00442 -0.00074
Os34 -0.00041 0.00230 -0.00018
Os35 -0.00035 0.00035 -0.00007
Os36 -0.00114 -0.00035 -0.00167
Os37 -0.00082 0.00258 -0.00012
Os38 0.00073 0.00015 -0.00050
Os39 0.00023 -0.00066 -0.00008
Os40 0.00191 -0.00193 0.00069

Pd20 moved by 0.00167 0.00000 -0.01491
Pd1 -0.00034 0.00106 0.00043
Pd2 0.00289 -0.00304 -0.06488
Pd3 0.00141 -0.00059 -0.00124
Pd4 -0.00067 -0.00454 0.00000
Pd5 0.00359 -0.00334 0.00019
Pd6 0.00251 0.00192 -0.00179
Pd7 -0.00027 0.00247 0.00009
Pd8 -0.00322 0.00145 0.00150
Pd9 -0.00064 -0.00066 -0.00229
Pd10 -0.00024 0.00327 -0.00029
Pd11 0.00093 -0.00368 -0.00072
Pd12 -0.00055 0.00155 0.00082
Pd13 0.00767 -0.00141 -0.07926
Pd14 -0.01750 -0.00181 -0.00383
Pd15 -0.00023 0.00066 0.00014
Pd16 0.00037 0.00246 -0.00083
Pd17 0.00232 -0.00056 0.00297
Pd18 0.00028 -0.00070 0.00037
Pd19 -0.02469 0.00512 -0.00516
Pd20 -0.01377 -0.00119 0.17595
Pd21 0.02261 0.00149 -0.00919
Pd22 0.00006 -0.00175 0.00019
Pd23 0.00070 0.00367 0.00019
Pd24 0.00325 -0.00347 0.00037
Os1 0.00004 0.00062 0.00007
Os2 -0.00059 -0.00075 -0.00040
Os3 0.00021 -0.00015 0.00007
Os4 -0.00044 -0.00073 0.00040
Os5 0.00203 0.00445 0.00165
Os6 0.00011 -0.00161 0.00010
Os7 0.00152 0.00053 0.00010
Os8 -0.00125 0.00000 0.00023
Os9 -0.00607 0.00032 -0.00800
Os10 0.00119 0.00186 0.00028
Os11 0.00048 -0.00241 -0.00003
Os12 -0.00066 -0.00148 -0.00089
Os13 0.00017 0.00062 0.00061
Os14 -0.00093 0.00118 -0.00015
Os15 0.00439 0.00275 -0.00136
Os16 -0.00023 0.00077 0.00054
Os17 0.00140 -0.00133 -0.00026
Os18 0.00095 -0.00310 -0.00035
Os19 0.00091 0.00094 -0.00205
Os20 -0.00058 -0.00193 0.00044
Os21 0.00446 0.00123 0.00081
Os22 0.00076 -0.00178 0.00007
Os23 -0.00132 0.00419 -0.00041
Os24 0.00047 0.00383 -0.00038
Os25 -0.00057 0.00248 -0.00022
Os26 -0.00148 -0.00157 -0.00129
Os27 -0.00164 -0.00039 0.00025
Os28 0.00057 -0.00033 -0.00046
Os29 0.00074 -0.00663 -0.00020
Os30 0.00674 0.00008 -0.00355
Os31 0.00278 -0.00146 0.00065
Os32 0.00002 0.00354 0.00006
Os33 -0.00051 -0.00426 -0.00081
Os34 0.00009 0.00226 0.00001
Os35 -0.00082 0.00036 0.00027
Os36 -0.00115 -0.00050 0.00106
Os37 -0.00051 0.00257 -0.00015
Os38 0.00056 0.00016 -0.00063
Os39 -0.00047 -0.00061 -0.00033
Os40 0.00214 -0.00211 0.00051

Pd21 moved by 0.01499 -0.00058 0.00000
Pd1 0.03388 0.00116 -0.01837
Pd2 0.04088 -0.00375 0.02175
Pd3 -0.00511 -0.00142 -0.00926
Pd4 0.00196 -0.00465 0.00051
Pd5 0.00359 -0.00340 0.00054
Pd6 0.00235 0.00187 -0.00143
Pd7 -0.00049 0.00249 -0.00132
Pd8 -0.00262 0.00151 0.00182
Pd9 -0.00108 -0.00068 -0.00051
Pd10 -0.00165 0.00342 0.00040
Pd11 0.00046 -0.00369 -0.00080
Pd12 -0.00007 0.00156 0.00102
Pd13 -0.00260 -0.00141 -0.00194
Pd14 -0.00444 -0.00266 -0.00701
Pd15 -0.00058 0.00055 0.00014
Pd16 0.00034 0.00244 -0.00084
Pd17 0.00231 -0.00053 0.00288
Pd18 0.05135 -0.00140 0.02670
Pd19 -0.00010 0.00510 -0.00100
Pd20 0.02942 -0.00095 -0.01829
Pd21 -0.15190 0.00411 0.00347
Pd22 -0.00105 -0.00160 -0.00046
Pd23 0.00089 0.00375 -0.00029
Pd24 0.00317 -0.00353 0.00044
Os1 0.00053 0.00055 0.00022
Os2 -0.00034 -0.00068 -0.00041
Os3 -0.00006 -0.00022 0.00010
Os4 -0.00041 -0.00066 0.00038
Os5 0.00322 0.00438 0.00037
Os6 -0.00029 -0.00162 0.00009
Os7 0.00120 0.00051 0.00049
Os8 -0.00020 -0.00007 0.00035
Os9 -0.00220 0.00032 -0.00369
Os10 0.00106 0.00193 0.00030
Os11 0.00079 -0.00240 -0.00008
Os12 -0.00066 -0.00143 -0.00107
Os13 0.00039 0.00060 0.00052
Os14 -0.00121 0.00117 -0.00021
Os15 0.00223 0.00276 0.00000
Os16 0.00013 0.00078 0.00025
Os17 0.00043 -0.00131 0.00011
Os18 -0.00001 -0.00306 -0.00040
Os19 -0.00320 0.00091 0.00042
Os20 -0.00026 -0.00183 0.00037
Os21 0.00461 0.00123 0.00081
Os22 0.00078 -0.00179 0.00012
Os23 -0.00123 0.00426 -0.00052
Os24 0.00084 0.00384 -0.00032
Os25 -0.00118 0.00242 -0.00024
Os26 -0.00105 -0.00173 0.00050
Os27 -0.00106 -0.00036 0.00054
Os28 0.00062 -0.00029 -0.00068
Os29 0.00033 -0.00657 0.00030
Os30 -0.00454 0.00017 0.00316
Os31 0.00277 -0.00161 0.00096
Os32 -0.00007 0.00352 0.00011
Os33 -0.00062 -0.00434 -0.00072
Os34 -0.00021 0.00230 0.00001
Os35 -0.00060 0.00040 0.00002
Os36 -0.00169 -0.00039 -0.00011
Os37 -0.00063 0.00257 -0.00014
Os38 0.00014 0.00016 -0.00065
Os39 0.00070 -0.00064 0.00012
Os40 0.00203 -0.00207 0.00047

Pd21 moved by -0.01499 0.00058 0.00000
Pd1 -0.03199 0.00103 0.01754
Pd2 -0.04775 -0.00244 -0.02515
Pd3 0.00458 0.00015 0.00976
Pd4 -0.00282 -0.00453 0.00012
Pd5 0.00348 -0.00334 0.00007
Pd6 0.00250 0.00187 -0.00202
Pd7 -0.00002 0.00244 0.00152
Pd8 -0.00415 0.00160 -0.00114
Pd9 0.00208 -0.00076 0.00069
Pd10 0.00111 0.00330 -0.00091
Pd11 0.00159 -0.00371 -0.00047
Pd12 -0.00062 0.00162 -0.00125
Pd13 -0.00378 -0.00153 -0.00027
Pd14 0.00478 -0.00098 0.00736
Pd15 0.00005 0.00065 0.00024
Pd16 0.00065 0.00247 -0.00096
Pd17 0.00202 -0.00055 0.00299
Pd18 -0.04879 -0.00010 -0.02532
Pd19 -0.00363 0.00502 0.00046
Pd20 -0.03448 -0.00114 0.01836
Pd21 0.15322 -0.00118 -0.00237
Pd22 0.00081 -0.00182 0.00066
Pd23 0.00040 0.00366 0.00040
Pd24 0.00302 -0.00348 0.00047
Os1 0.00021 0.00066 -0.00015
Os2 -0.00034 -0.00076 -0.00023
Os3 -0.00013 -0.00012 -0.00001
Os4 -0.00010 -0.00071 0.00051
Os5 -0.00080 0.00453 -0.00054
Os6 -0.00013 -0.00167 0.00020
Os7 0.00125 0.00057 0.00013
Os8 0.00006 -0.00002 0.00034
Os9 -0.00363 0.00023 -0.00438
Os10 0.00137 0.00179 0.00032
Os11 0.00037 -0.00239 0.00000
Os12 -0.00031 -0.00153 -0.00114
Os13 0.00024 0.00065 0.00052
Os14 -0.00123 0.00109 -0.00027
Os15 -0.00102 0.00277 0.00141
Os16 -0.00039 0.00076 0.00025
Os17 0.00176 -0.00131 0.00037
Os18 0.00014 -0.00314 -0.00083
Os19 -0.00203 0.00097 -0.00056
Os20 -0.00030 -0.00182 0.00075
Os21 0.00445 0.00130 0.00057
Os22 0.00070 -0.00176 -0.00002
Os23 -0.00137 0.00420 -0.00018
Os24 0.00065 0.00384 -0.00017
Os25 -0.00077 0.00250 -0.00015
Os26 0.00071 -0.00158 0.00085
Os27 -0.00112 -0.00042 0.00041
Os28 0.00116 -0.00026 -0.00047
Os29 -0.00110 -0.00664 0.00064
Os30 -0.00273 0.00010 0.00244
Os31 0.00260 -0.00151 0.00034
Os32 -0.00012 0.00353 0.00000
Os33 -0.00063 -0.00434 -0.00083
Os34 -0.00011 0.00226 -0.00018
Os35 -0.00057 0.00031 0.00018
Os36 -0.00057 -0.00045 -0.00051
Os37 -0.00071 0.00258 -0.00013
Os38 0.00116 0.00015 -0.00047
Os39 -0.00092 -0.00063 -0.00052
Os40 0.00204 -0.00197 0.00073

Pd21 moved by -0.00167 0.00000 0.01491
Pd1 -0.02121 0.00119 0.00991
Pd2 0.01734 -0.00302 0.00131
Pd3 -0.00736 -0.00073 0.06679
Pd4 -0.00057 -0.00469 -0.00056
Pd5 0.00369 -0.00346 0.00001
Pd6 0.00242 0.00184 -0.00173
Pd7 -0.00160 0.00244 0.00133
Pd8 -0.00205 0.00156 0.00277
Pd9 0.00061 -0.00068 -0.00183
Pd10 0.00036 0.00338 -0.00036
Pd11 0.00142 -0.00367 -0.00060
Pd12 0.00091 0.00157 0.00246
Pd13 -0.00471 -0.00151 0.00008
Pd14 -0.00846 -0.00182 0.06881
Pd15 -0.00024 0.00057 0.00039
Pd16 0.00027 0.00244 -0.00072
Pd17 0.00219 -0.00060 0.00318
Pd18 0.02056 -0.00076 0.00208
Pd19 -0.00244 0.00500 -0.00033
Pd20 -0.02451 -0.00107 0.00923
Pd21 0.02036 0.00150 -0.16231
Pd22 -0.00053 -0.00166 -0.00079
Pd23 0.00036 0.00373 0.00004
Pd24 0.00323 -0.00349 0.00029
Os1 0.00037 0.00056 0.00001
Os2 -0.00039 -0.00068 -0.00048
Os3 -0.00006 -0.00020 0.00016
Os4 -0.00035 -0.00065 0.00044
Os5 0.00212 0.00455 0.00036
Os6 -0.00034 -0.00158 0.00022
Os7 0.00151 0.00054 0.00038
Os8 -0.00022 -0.00011 0.00039
Os9 -0.00284 0.00028 -0.00365
Os10 0.00125 0.00185 0.00039
Os11 0.00017 -0.00235 -0.00019
Os12 -0.00030 -0.00161 -0.00102
Os13 0.00039 0.00058 0.00046
Os14 -0.00112 0.00113 -0.00020
Os15 -0.00064 0.00276 0.00115
Os16 -0.00003 0.00070 0.00036
Os17 0.00142 -0.00130 0.00015
Os18 0.00007 -0.00317 -0.00083
Os19 -0.00183 0.00094 -0.00095
Os20 -0.00058 -0.00185 0.00037
Os21 0.00456 0.00145 0.00082
Os22 0.00080 -0.00182 0.00003
Os23 -0.00166 0.00426 -0.00030
Os24 0.00081 0.00392 -0.00022
Os25 -0.00088 0.00247 -0.00019
Os26 -0.00039 -0.00169 0.00095
Os27 -0.00105 -0.00035 0.00053
Os28 0.00108 -0.00036 -0.00043
Os29 -0.00076 -0.00655 0.00048
Os30 -0.00315 0.00015 0.00218
Os31 0.00275 -0.00158 0.00080
Os32 -0.00004 0.00359 0.00002
Os33 -0.00039 -0.00439 -0.00074
Os34 -0.00020 0.00231 -0.00005
Os35 -0.00063 0.00034 0.00013
Os36 -0.00106 -0.00042 -0.00020
Os37 -0.00060 0.00255 -0.00026
Os38 0.00023 0.00018 -0.00068
Os39 -0.00001 -0.00058 -0.00018
Os40 0.00193 -0.00195 0.00035

Pd21 moved by 0.00167 0.00000 -0.01491
Pd1 0.02217 0.00097 -0.00987
Pd2 -0.02212 -0.00325 -0.00312
Pd3 0.00741 -0.00054 -0.07008
Pd4 -0.00039 -0.00449 0.00120
Pd5 0.00338 -0.00327 0.00060
Pd6 0.00243 0.00190 -0.00173
Pd7 0.00121 0.00249 -0.00115
Pd8 -0.00476 0.00155 -0.00213
Pd9 0.00037 -0.00076 0.00203
Pd10 -0.00086 0.00335 -0.00018
Pd11 0.00066 -0.00373 -0.00066
Pd12 -0.00156 0.00161 -0.00266
Pd13 -0.00171 -0.00143 -0.00225
Pd14 0.00834 -0.00184 -0.06462
Pd15 -0.00025 0.00063 -0.00002
Pd16 0.00073 0.00246 -0.00108
Pd17 0.00212 -0.00048 0.00269
Pd18 -0.02013 -0.00067 -0.00232
Pd19 -0.00121 0.00512 -0.00024
Pd20 0.02043 -0.00100 -0.01003
Pd21 -0.01941 0.00144 0.16337
Pd22 0.00039 -0.00177 0.00100
Pd23 0.00094 0.00368 0.00011
Pd24 0.00295 -0.00352 0.00062
Os1 0.00039 0.00065 0.00007
Os2 -0.00029 -0.00076 -0.00015
Os3 -0.00012 -0.00013 -0.00007
Os4 -0.00017 -0.00072 0.00045
Os5 0.00036 0.00435 -0.00049
Os6 -0.00008 -0.00172 0.00008
Os7 0.00094 0.00054 0.00024
Os8 0.00010 0.00002 0.00031
Os9 -0.00297 0.00028 -0.00442
Os10 0.00119 0.00188 0.00023
Os11 0.00098 -0.00243 0.00010
Os12 -0.00067 -0.00136 -0.00120
Os13 0.00025 0.00067 0.00058
Os14 -0.00133 0.00113 -0.00028
Os15 0.00188 0.00278 0.00024
Os16 -0.00024 0.00084 0.00013
Os17 0.00078 -0.00133 0.00032
Os18 0.00005 -0.00303 -0.00040
Os19 -0.00346 0.00094 0.00083
Os20 0.00006 -0.00179 0.00077
Os21 0.00447 0.00109 0.00056
Os22 0.00067 -0.00174 0.00008
Os23 -0.00095 0.00421 -0.00040
Os24 0.00069 0.00376 -0.00026
Os25 -0.00107 0.00245 -0.00019
Os26 0.00006 -0.00161 0.00039
Os27 -0.00113 -0.00042 0.00042
Os28 0.00072 -0.00020 -0.00071
Os29 0.00000 -0.00666 0.00045
Os30 -0.00415 0.00011 0.00340
Os31 0.00261 -0.00155 0.00049
Os32 -0.00016 0.00346 0.00009
Os33 -0.00087 -0.00429 -0.00081
Os34 -0.00012 0.00225 -0.00012
Os35 -0.00054 0.00037 0.00008
Os36 -0.00125 -0.00043 -0.00042
Os37 -0.00074 0.00260 -0.00002
Os38 0.00106 0.00013 -0.00045
Os39 -0.00021 -0.00069 -0.00024
Os40 0.00213 -0.00208 0.00086

Pd22 moved by 0.01499 -0.00058 0.00000
Pd1 0.00061 0.00108 0.00138
Pd2 -0.00208 -0.00310 -0.00103
Pd3 -0.00037 -0.00065 0.00027
Pd4 -0.00490 -0.00533 -0.00753
Pd5 0.00373 -0.00338 -0.00044
Pd6 0.00299 0.00186 -0.00317
Pd7 -0.00036 0.00249 -0.00155
Pd8 -0.00384 0.00156 0.00017
Pd9 -0.00069 -0.00068 0.00057
Pd10 -0.00186 0.00345 -0.00109
Pd11 0.00154 -0.00374 0.00047
Pd12 0.03315 0.00158 -0.01781
Pd13 -0.00343 -0.00151 -0.00073
Pd14 0.00255 -0.00183 0.00030
Pd15 -0.00494 -0.00013 -0.00864
Pd16 0.04915 0.00175 0.02441
Pd17 0.00139 -0.00051 0.00328
Pd18 0.05051 -0.00143 0.02591
Pd19 -0.00197 0.00502 -0.00015
Pd20 -0.00144 -0.00094 -0.00067
Pd21 -0.00050 0.00153 0.00006
Pd22 -0.15944 0.00081 0.00166
Pd23 0.03528 0.00390 -0.01783
Pd24 0.00544 -0.00355 0.00151
Os1 0.00049 0.00062 0.00001
Os2 -0.00053 -0.00070 0.00006
Os3 0.00011 -0.00020 0.00013
Os4 -0.00044 -0.00069 0.00054
Os5 0.00097 0.00451 -0.00015
Os6 -0.00008 -0.00165 0.00016
Os7 0.00123 0.00054 0.00039
Os8 -0.00011 -0.00004 0.00031
Os9 -0.00231 0.00025 -0.00403
Os10 0.00111 0.00190 -0.00006
Os11 0.00063 -0.00239 -0.00003
Os12 -0.00067 -0.00145 -0.00125
Os13 0.00050 0.00058 0.00045
Os14 -0.00142 0.00114 -0.00037
Os15 0.00055 0.00278 0.00064
Os16 -0.00014 0.00077 0.00016
Os17 0.00113 -0.00127 0.00022
Os18 0.00006 -0.00310 -0.00072
Os19 -0.00248 0.00091 0.00028
Os20 -0.00003 -0.00183 0.00146
Os21 0.00412 0.00132 0.00096
Os22 0.00070 -0.00179 0.00003
Os23 -0.00099 0.00421 0.00012
Os24 0.00064 0.00383 -0.00042
Os25 -0.00104 0.00246 -0.00012
Os26 -0.00008 -0.00163 0.00049
Os27 -0.00103 -0.00038 0.00053
Os28 0.00089 -0.00028 -0.00056
Os29 -0.00044 -0.00661 0.00056
Os30 -0.00374 0.00007 0.00265
Os31 0.00241 -0.00158 0.00002
Os32 -0.00019 0.00350 0.00004
Os33 -0.00013 -0.00433 -0.00117
Os34 -0.00009 0.00225 0.00011
Os35 -0.00056 0.00037 0.00001
Os36 -0.00095 -0.00046 -0.00022
Os37 -0.00075 0.00261 -0.00016
Os38 0.00075 0.00013 -0.00047
Os39 -0.00032 -0.00063 -0.00026
Os40 0.00167 -0.00202 0.00028

Pd22 moved by -0.01499 0.00058 0.00000
Pd1 -0.00050 0.00109 -0.00110
Pd2 -0.00233 -0.00317 -0.00088
Pd3 0.00004 -0.00061 0.00021
Pd4 0.00381 -0.00387 0.00815
Pd5 0.00333 -0.00335 0.00101
Pd6 0.00185 0.00188 -0.00029
Pd7 -0.00005 0.00244 0.00184
Pd8 -0.00290 0.00154 0.00048
Pd9 0.00176 -0.00076 -0.00045
Pd10 0.00139 0.00327 0.00055
Pd11 0.00053 -0.00366 -0.00174
Pd12 -0.03569 0.00160 0.01873
Pd13 -0.00297 -0.00143 -0.00148
Pd14 -0.00244 -0.00183 0.00006
Pd15 0.00460 0.00134 0.00905
Pd16 -0.04569 0.00309 -0.02464
Pd17 0.00290 -0.00057 0.00258
Pd18 -0.05283 0.00009 -0.02770
Pd19 -0.00169 0.00510 -0.00038
Pd20 -0.00172 -0.00114 -0.00041
Pd21 0.00136 0.00140 0.00120
Pd22 0.15909 -0.00425 -0.00139
Pd23 -0.03206 0.00352 0.01675
Pd24 0.00079 -0.00347 -0.00058
Os1 0.00026 0.00060 0.00006
Os2 -0.00016 -0.00074 -0.00069
Os3 -0.00029 -0.00014 -0.00004
Os4 -0.00007 -0.00069 0.00036
Os5 0.00148 0.00440 -0.00001
Os6 -0.00035 -0.00165 0.00013
Os7 0.00123 0.00055 0.00022
Os8 -0.00003 -0.00006 0.00037
Os9 -0.00347 0.00031 -0.00403
Os10 0.00131 0.00183 0.00070
Os11 0.00054 -0.00240 -0.00005
Os12 -0.00030 -0.00151 -0.00098
Os13 0.00013 0.00067 0.00060
Os14 -0.00103 0.00112 -0.00011
Os15 0.00069 0.00276 0.00076
Os16 -0.00012 0.00077 0.00034
Os17 0.00106 -0.00135 0.00026
Os18 0.00007 -0.00309 -0.00051
Os19 -0.00279 0.00096 -0.00041
Os20 -0.00048 -0.00182 -0.00032
Os21 0.00487 0.00122 0.00041
Os22 0.00079 -0.00176 0.00007
Os23 -0.00162 0.00425 -0.00080
Os24 0.00086 0.00385 -0.00008
Os25 -0.00092 0.00246 -0.00027
Os26 -0.00024 -0.00167 0.00085
Os27 -0.00115 -0.00039 0.00041
Os28 0.00088 -0.00027 -0.00059
Os29 -0.00031 -0.00661 0.00038
Os30 -0.00356 0.00019 0.00294
Os31 0.00296 -0.00154 0.00125
Os32 -0.00001 0.00355 0.00007
Os33 -0.00111 -0.00435 -0.00039
Os34 -0.00024 0.00231 -0.00028
Os35 -0.00060 0.00034 0.00020
Os36 -0.00134 -0.00039 -0.00039
Os37 -0.00058 0.00253 -0.00012
Os38 0.00054 0.00018 -0.00065
Os39 0.00010 -0.00064 -0.00016
Os40 0.00244 -0.00202 0.00093

Pd22 moved by -0.00167 0.00000 0.01491
Pd1 0.00117 0.00105 0.00251
Pd2 -0.00234 -0.00311 -0.00113
Pd3 -0.00014 -0.00064 0.00033
Pd4 -0.00941 -0.00449 0.06412
Pd5 0.00247 -0.00338 0.00110
Pd6 0.00230 0.00184 -0.00112
Pd7 -0.00190 0.00246 0.00162
Pd8 -0.00316 0.00148 0.00043
Pd9 0.00127 -0.00066 -0.00025
Pd10 -0.00032 0.00341 -0.00216
Pd11 0.00233 -0.00362 0.00185
Pd12 -0.02350 0.00162 0.01070
Pd13 -0.00298 -0.00155 -0.00112
Pd14 -0.00001 -0.00194 -0.00077
Pd15 -0.00694 0.00062 0.06779
Pd16 0.02070 0.00258 0.00028
Pd17 0.00304 -0.00054 0.00278
Pd18 0.02125 -0.00075 0.00285
Pd19 -0.00193 0.00510 -0.00023
Pd20 -0.00189 -0.00095 -0.00065
Pd21 -0.00008 0.00147 -0.00028
Pd22 0.01915 -0.00193 -0.15825
Pd23 -0.02117 0.00364 0.00855
Pd24 0.00287 -0.00350 0.00087
Os1 0.00020 0.00057 0.00009
Os2 0.00000 -0.00075 -0.00048
Os3 -0.00045 -0.00020 0.00008
Os4 -0.00019 -0.00070 0.00045
Os5 0.00076 0.00448 -0.00038
Os6 -0.00022 -0.00166 0.00022
Os7 0.00122 0.00054 0.00028
Os8 -0.00007 0.00005 0.00027
Os9 -0.00268 0.00022 -0.00319
Os10 0.00034 0.00184 0.00071
Os11 0.00074 -0.00243 -0.00012
Os12 -0.00059 -0.00143 -0.00103
Os13 0.00052 0.00065 0.00058
Os14 -0.00136 0.00122 -0.00026
Os15 0.00064 0.00272 0.00080
Os16 -0.00019 0.00082 0.00029
Os17 0.00117 -0.00133 0.00016
Os18 0.00011 -0.00310 -0.00057
Os19 -0.00247 0.00102 -0.00037
Os20 -0.00082 -0.00174 0.00036
Os21 0.00519 0.00126 0.00012
Os22 0.00081 -0.00178 0.00019
Os23 -0.00126 0.00425 -0.00038
Os24 0.00084 0.00378 -0.00023
Os25 -0.00094 0.00248 -0.00026
Os26 0.00014 -0.00151 0.00042
Os27 -0.00105 -0.00038 0.00030
Os28 0.00067 -0.00024 -0.00049
Os29 -0.00052 -0.00667 0.00039
Os30 -0.00385 0.00010 0.00285
Os31 0.00247 -0.00155 0.00078
Os32 0.00001 0.00350 0.00022
Os33 -0.00054 -0.00440 -0.00077
Os34 -0.00009 0.00230 0.00000
Os35 -0.00074 0.00032 0.00002
Os36 -0.00104 -0.00056 -0.00003
Os37 -0.00063 0.00260 -0.00016
Os38 0.00071 0.00010 -0.00051
Os39 -0.00001 -0.00059 -0.00021
Os40 0.00242 -0.00203 0.00002

Pd22 moved by 0.00167 0.00000 -0.01491
Pd1 -0.00111 0.00112 -0.00225
Pd2 -0.00206 -0.00316 -0.00080
Pd3 -0.00023 -0.00062 0.00014
Pd4 0.00883 -0.00470 -0.06722
Pd5 0.00462 -0.00335 -0.00058
Pd6 0.00255 0.00190 -0.00235
Pd7 0.00140 0.00247 -0.00132
Pd8 -0.00362 0.00163 0.00019
Pd9 -0.00026 -0.00079 0.00041
Pd10 -0.00016 0.00331 0.00161
Pd11 -0.00021 -0.00378 -0.00312
Pd12 0.02194 0.00156 -0.01068
Pd13 -0.00341 -0.00139 -0.00110
Pd14 0.00024 -0.00172 0.00113
Pd15 0.00608 0.00058 -0.06369
Pd16 -0.01930 0.00233 -0.00209
Pd17 0.00132 -0.00055 0.00306
Pd18 -0.02142 -0.00068 -0.00297
Pd19 -0.00172 0.00502 -0.00032
Pd20 -0.00128 -0.00113 -0.00046
Pd21 0.00083 0.00146 0.00151
Pd22 -0.01932 -0.00150 0.15848
Pd23 0.02330 0.00377 -0.00862
Pd24 0.00327 -0.00351 0.00005
Os1 0.00054 0.00065 0.00000
Os2 -0.00073 -0.00069 -0.00018
Os3 0.00027 -0.00012 0.00002
Os4 -0.00032 -0.00068 0.00045
Os5 0.00168 0.00441 0.00022
Os6 -0.00020 -0.00164 0.00008
Os7 0.00124 0.00055 0.00034
Os8 -0.00008 -0.00014 0.00042
Os9 -0.00307 0.00034 -0.00484
Os10 0.00211 0.00190 -0.00009
Os11 0.00043 -0.00236 0.00004
Os12 -0.00036 -0.00153 -0.00119
Os13 0.00009 0.00060 0.00046
Os14 -0.00107 0.00104 -0.00022
Os15 0.00060 0.00282 0.00060
Os16 -0.00008 0.00072 0.00020
Os17 0.00103 -0.00129 0.00032
Os18 0.00002 -0.00310 -0.00066
Os19 -0.00276 0.00086 0.00026
Os20 0.00028 -0.00190 0.00075
Os21 0.00388 0.00127 0.00125
Os22 0.00068 -0.00178 -0.00009
Os23 -0.00133 0.00421 -0.00033
Os24 0.00066 0.00389 -0.00027
Os25 -0.00102 0.00243 -0.00013
Os26 -0.00046 -0.00179 0.00092
Os27 -0.00114 -0.00040 0.00064
Os28 0.00110 -0.00031 -0.00067
Os29 -0.00022 -0.00655 0.00055
Os30 -0.00345 0.00016 0.00273
Os31 0.00293 -0.00157 0.00055
Os32 -0.00020 0.00355 -0.00011
Os33 -0.00070 -0.00428 -0.00078
Os34 -0.00023 0.00226 -0.00017
Os35 -0.00042 0.00038 0.00019
Os36 -0.00123 -0.00028 -0.00059
Os37 -0.00071 0.00254 -0.00011
Os38 0.00059 0.00022 -0.00061
Os39 -0.00023 -0.00068 -0.00021
Os40 0.00163 -0.00201 0.00120

Pd23 moved by 0.01499 -0.00058 0.00000
Pd1 -0.00123 0.00113 -0.00001
Pd2 -0.00256 -0.00319 -0.00102
Pd3 -0.00030 -0.00062 -0.00009
Pd4 0.04691 -0.00518 0.02622
Pd5 0.00065 -0.00411 -0.00703
Pd6 0.05743 0.00123 -0.01538
Pd7 -0.00087 0.00248 -0.00039
Pd8 -0.00325 0.00151 0.00056
Pd9 -0.00019 -0.00073 0.00046
Pd10 0.00013 0.00335 0.00120
Pd11 -0.00135 -0.00364 -0.00026
Pd12 -0.00111 0.00158 0.00032
Pd13 -0.00309 -0.00145 -0.00121
Pd14 0.00024 -0.00185 0.00040
Pd15 -0.00035 0.00063 -0.00108
Pd16 -0.00300 0.00179 -0.01084
Pd17 0.00252 -0.00060 0.00398
Pd18 0.00227 -0.00073 -0.00007
Pd19 -0.00180 0.00509 -0.00057
Pd20 -0.00164 -0.00102 -0.00061
Pd21 0.00064 0.00154 0.00037
Pd22 0.03267 -0.00162 -0.01790
Pd23 -0.15580 0.00604 0.00141
Pd24 0.02772 -0.00340 0.02251
Os1 0.00023 0.00059 -0.00006
Os2 0.00070 -0.00067 -0.00032
Os3 0.00002 -0.00017 0.00011
Os4 -0.00079 -0.00074 0.00040
Os5 0.00107 0.00440 -0.00006
Os6 -0.00019 -0.00169 0.00023
Os7 0.00131 0.00056 0.00030
Os8 -0.00015 -0.00005 0.00043
Os9 -0.00268 0.00034 -0.00407
Os10 0.00169 0.00184 -0.00202
Os11 0.00086 -0.00242 0.00002
Os12 -0.00239 -0.00144 -0.00152
Os13 0.00063 0.00061 0.00056
Os14 -0.00152 0.00117 -0.00021
Os15 0.00068 0.00280 0.00055
Os16 -0.00011 0.00081 0.00021
Os17 0.00108 -0.00136 0.00022
Os18 0.00011 -0.00309 -0.00066
Os19 -0.00238 0.00094 -0.00012
Os20 -0.00103 -0.00179 0.00028
Os21 0.00588 0.00128 -0.00172
Os22 0.00068 -0.00176 0.00000
Os23 -0.00048 0.00424 0.00038
Os24 0.00031 0.00387 -0.00059
Os25 -0.00080 0.00244 -0.00011
Os26 -0.00016 -0.00163 0.00066
Os27 -0.00105 -0.00037 0.00048
Os28 0.00061 -0.00026 -0.00068
Os29 -0.00035 -0.00660 0.00052
Os30 -0.00383 0.00010 0.00315
Os31 0.00219 -0.00158 0.00246
Os32 0.00014 0.00351 0.00050
Os33 0.00053 -0.00437 -0.00080
Os34 0.00054 0.00225 0.00034
Os35 -0.00089 0.00039 -0.00026
Os36 -0.00110 -0.00045 -0.00001
Os37 -0.00044 0.00256 -0.00035
Os38 0.00043 0.00015 -0.00041
Os39 0.00010 -0.00064 -0.00042
Os40 0.00587 -0.00205 0.00159

Pd23 moved by -0.01499 0.00058 0.00000
Pd1 0.00141 0.00103 0.00032
Pd2 -0.00185 -0.00308 -0.00091
Pd3 -0.00003 -0.00065 0.00056
Pd4 -0.05023 -0.00392 -0.02713
Pd5 0.00636 -0.00263 0.00768
Pd6 -0.04930 0.00242 0.01096
Pd7 0.00042 0.00246 0.00067
Pd8 -0.00354 0.00160 0.00009
Pd9 0.00121 -0.00071 -0.00032
Pd10 -0.00057 0.00337 -0.00176
Pd11 0.00343 -0.00377 -0.00100
Pd12 0.00054 0.00160 -0.00063
Pd13 -0.00331 -0.00149 -0.00100
Pd14 -0.00002 -0.00181 -0.00003
Pd15 -0.00014 0.00056 0.00152
Pd16 0.00426 0.00313 0.00896
Pd17 0.00178 -0.00048 0.00186
Pd18 -0.00224 -0.00070 -0.00014
Pd19 -0.00186 0.00503 0.00003
Pd20 -0.00153 -0.00105 -0.00048
Pd21 0.00015 0.00139 0.00090
Pd22 -0.03466 -0.00183 0.01928
Pd23 0.15636 0.00137 -0.00126
Pd24 -0.02038 -0.00360 -0.02028
Os1 0.00052 0.00063 0.00013
Os2 -0.00139 -0.00076 -0.00033
Os3 -0.00021 -0.00016 -0.00004
Os4 0.00028 -0.00063 0.00050
Os5 0.00136 0.00451 -0.00011
Os6 -0.00023 -0.00161 0.00007
Os7 0.00115 0.00052 0.00031
Os8 0.00002 -0.00005 0.00027
Os9 -0.00308 0.00022 -0.00397
Os10 0.00083 0.00189 0.00260
Os11 0.00032 -0.00237 -0.00010
Os12 0.00143 -0.00153 -0.00070
Os13 -0.00002 0.00064 0.00049
Os14 -0.00092 0.00109 -0.00027
Os15 0.00056 0.00273 0.00086
Os16 -0.00017 0.00072 0.00029
Os17 0.00111 -0.00126 0.00025
Os18 0.00003 -0.00311 -0.00057
Os19 -0.00286 0.00093 0.00000
Os20 0.00047 -0.00184 0.00086
Os21 0.00311 0.00125 0.00311
Os22 0.00081 -0.00179 0.00009
Os23 -0.00212 0.00423 -0.00107
Os24 0.00116 0.00380 0.00008
Os25 -0.00114 0.00248 -0.00028
Os26 -0.00018 -0.00167 0.00067
Os27 -0.00112 -0.00041 0.00046
Os28 0.00115 -0.00029 -0.00047
Os29 -0.00039 -0.00662 0.00041
Os30 -0.00347 0.00016 0.00242
Os31 0.00318 -0.00155 -0.00110
Os32 -0.00033 0.00354 -0.00040
Os33 -0.00178 -0.00432 -0.00076
Os34 -0.00085 0.00231 -0.00050
Os35 -0.00028 0.00032 0.00047
Os36 -0.00116 -0.00040 -0.00061
Os37 -0.00090 0.00259 0.00008
Os38 0.00087 0.00016 -0.00071
Os39 -0.00034 -0.00063 0.00001
Os40 -0.00170 -0.00199 -0.00036

Pd23 moved by -0.00167 0.00000 0.01491
Pd1 -0.00001 0.00121 -0.00094
Pd2 -0.00221 -0.00317 -0.00100
Pd3 -0.00008 -0.00066 0.00071
Pd4 0.01924 -0.00458 0.00225
Pd5 -0.00455 -0.00340 0.06050
Pd6 -0.01741 0.00186 -0.00359
Pd7 -0.00025 0.00243 0.00012
Pd8 -0.00327 0.00158 0.00023
Pd9 0.00045 -0.00067 0.00010
Pd10 0.00078 0.00331 0.00182
Pd11 0.00017 -0.00363 -0.00211
Pd12 0.00021 0.00159 0.00006
Pd13 -0.00347 -0.00144 -0.00091
Pd14 0.00040 -0.00179 -0.00005
Pd15 -0.00127 0.00055 0.00145
Pd16 -0.00574 0.00230 0.06942
Pd17 0.00327 -0.00051 0.00442
Pd18 -0.00039 -0.00075 -0.00087
Pd19 -0.00201 0.00509 -0.00017
Pd20 -0.00151 -0.00107 -0.00065
Pd21 0.00003 0.00146 0.00057
Pd22 -0.02140 -0.00172 0.00896
Pd23 0.01921 0.00376 -0.15827
Pd24 0.02340 -0.00357 0.01240
Os1 0.00015 0.00063 -0.00008
Os2 -0.00014 -0.00068 -0.00033
Os3 0.00020 -0.00012 -0.00004
Os4 -0.00015 -0.00065 0.00056
Os5 0.00127 0.00450 -0.00031
Os6 0.00007 -0.00171 0.00023
Os7 0.00117 0.00055 0.00024
Os8 0.00003 -0.00013 0.00039
Os9 -0.00277 0.00025 -0.00384
Os10 0.00127 0.00201 0.00018
Os11 0.00029 -0.00245 0.00012
Os12 -0.00080 -0.00144 -0.00114
Os13 0.00047 0.00058 0.00066
Os14 -0.00124 0.00114 -0.00016
Os15 0.00075 0.00264 0.00066
Os16 0.00011 0.00081 0.00021
Os17 0.00119 -0.00131 0.00029
Os18 -0.00016 -0.00300 -0.00067
Os19 -0.00264 0.00097 0.00002
Os20 0.00106 -0.00204 -0.00162
Os21 0.00057 0.00131 0.00571
Os22 0.00092 -0.00175 0.00007
Os23 -0.00189 0.00415 -0.00021
Os24 0.00043 0.00386 -0.00041
Os25 -0.00058 0.00246 -0.00015
Os26 -0.00009 -0.00161 0.00056
Os27 -0.00132 -0.00039 0.00044
Os28 0.00112 -0.00031 -0.00072
Os29 -0.00049 -0.00665 0.00057
Os30 -0.00372 0.00013 0.00285
Os31 0.00319 -0.00151 0.00241
Os32 -0.00039 0.00352 0.00000
Os33 -0.00143 -0.00424 -0.00070
Os34 0.00015 0.00222 0.00024
Os35 -0.00045 0.00037 0.00016
Os36 -0.00117 -0.00043 -0.00019
Os37 -0.00093 0.00263 -0.00005
Os38 0.00060 0.00012 -0.00044
Os39 -0.00010 -0.00058 -0.00047
Os40 0.00185 -0.00208 0.00048

Pd23 moved by 0.00167 0.00000 -0.01491
Pd1 0.00007 0.00096 0.00124
Pd2 -0.00219 -0.00310 -0.00093
Pd3 -0.00028 -0.00061 -0.00026
Pd4 -0.02034 -0.00460 -0.00148
Pd5 0.01203 -0.00334 -0.06358
Pd6 0.02243 0.00187 0.00038
Pd7 -0.00022 0.00251 0.00013
Pd8 -0.00351 0.00153 0.00041
Pd9 0.00052 -0.00078 0.00006
Pd10 -0.00125 0.00341 -0.00238
Pd11 0.00188 -0.00377 0.00082
Pd12 -0.00084 0.00160 -0.00031
Pd13 -0.00293 -0.00150 -0.00130
Pd14 -0.00017 -0.00187 0.00042
Pd15 0.00069 0.00065 -0.00103
Pd16 0.00640 0.00261 -0.06732
Pd17 0.00105 -0.00057 0.00142
Pd18 0.00052 -0.00067 0.00068
Pd19 -0.00165 0.00503 -0.00038
Pd20 -0.00166 -0.00101 -0.00044
Pd21 0.00078 0.00147 0.00066
Pd22 0.02047 -0.00171 -0.00851
Pd23 -0.01818 0.00365 0.15716
Pd24 -0.01641 -0.00344 -0.01096
Os1 0.00060 0.00058 0.00015
Os2 -0.00053 -0.00076 -0.00028
Os3 -0.00039 -0.00021 0.00013
Os4 -0.00036 -0.00072 0.00033
Os5 0.00117 0.00440 0.00015
Os6 -0.00049 -0.00159 0.00007
Os7 0.00128 0.00054 0.00038
Os8 -0.00018 0.00004 0.00030
Os9 -0.00298 0.00031 -0.00420
Os10 0.00126 0.00172 0.00039
Os11 0.00089 -0.00234 -0.00021
Os12 -0.00014 -0.00153 -0.00110
Os13 0.00015 0.00067 0.00039
Os14 -0.00121 0.00112 -0.00032
Os15 0.00050 0.00289 0.00075
Os16 -0.00038 0.00073 0.00030
Os17 0.00101 -0.00132 0.00018
Os18 0.00028 -0.00320 -0.00056
Os19 -0.00261 0.00091 -0.00013
Os20 -0.00157 -0.00159 0.00282
Os21 0.00860 0.00122 -0.00439
Os22 0.00054 -0.00181 0.00003
Os23 -0.00070 0.00432 -0.00048
Os24 0.00105 0.00381 -0.00008
Os25 -0.00137 0.00245 -0.00024
Os26 -0.00022 -0.00169 0.00076
Os27 -0.00085 -0.00039 0.00050
Os28 0.00065 -0.00024 -0.00043
Os29 -0.00027 -0.00656 0.00037
Os30 -0.00357 0.00013 0.00273
Os31 0.00217 -0.00162 -0.00116
Os32 0.00020 0.00353 0.00011
Os33 0.00016 -0.00444 -0.00085
Os34 -0.00047 0.00234 -0.00041
Os35 -0.00071 0.00034 0.00004
Os36 -0.00110 -0.00042 -0.00043
Os37 -0.00041 0.00252 -0.00023
Os38 0.00071 0.00019 -0.00068
Os39 -0.00015 -0.00070 0.00006
Os40 0.00224 -0.00195 0.00070

Pd24 moved by 0.01499 -0.00058 0.00000
Pd1 -0.00017 0.00107 -0.00026
Pd2 -0.00210 -0.00311 -0.00099
Pd3 -0.00015 -0.00061 0.00027
Pd4 -0.00049 -0.00460 0.00078
Pd5 0.00372 -0.00334 0.00092
Pd6 0.00206 0.00119 -0.00702
Pd7 -0.00036 0.00249 0.00011
Pd8 -0.00340 0.00155 0.00046
Pd9 0.00051 -0.00072 0.00006
Pd10 -0.00041 0.00335 -0.00006
Pd11 0.00256 -0.00373 -0.00313
Pd12 -0.00050 0.00157 -0.00008
Pd13 -0.00325 -0.00147 -0.00099
Pd14 0.00004 -0.00184 0.00014
Pd15 0.00016 0.00060 -0.00016
Pd16 0.05518 0.00198 -0.01306
Pd17 0.00000 -0.00119 -0.00537
Pd18 0.00045 -0.00065 0.00013
Pd19 -0.00196 0.00503 -0.00030
Pd20 -0.00150 -0.00103 -0.00069
Pd21 0.00048 0.00146 0.00077
Pd22 0.00221 -0.00180 0.00017
Pd23 0.02410 0.00381 0.02216
Pd24 -0.19159 -0.00060 -0.00500
Os1 0.00010 0.00061 0.00001
Os2 -0.00031 -0.00048 0.00141
Os3 0.00600 -0.00014 0.00053
Os4 -0.00217 -0.00064 0.00071
Os5 0.00173 0.00447 0.00013
Os6 -0.00032 -0.00164 0.00014
Os7 0.00186 0.00053 0.00067
Os8 -0.00045 -0.00004 0.00030
Os9 -0.00310 0.00022 -0.00425
Os10 0.00348 0.00181 -0.00403
Os11 -0.00108 -0.00235 -0.00043
Os12 0.00950 -0.00162 0.00003
Os13 0.00010 0.00069 0.00041
Os14 -0.00061 0.00111 -0.00006
Os15 0.00049 0.00270 0.00038
Os16 0.00091 0.00071 0.00056
Os17 0.00104 -0.00131 -0.00012
Os18 -0.00011 -0.00309 -0.00054
Os19 -0.00223 0.00101 0.00011
Os20 -0.00031 -0.00182 0.00021
Os21 0.00302 0.00133 0.00136
Os22 0.00139 -0.00177 0.00008
Os23 0.00103 0.00419 0.00022
Os24 0.00314 0.00386 0.00014
Os25 -0.00273 0.00244 -0.00038
Os26 -0.00031 -0.00169 0.00070
Os27 -0.00144 -0.00041 0.00060
Os28 0.00118 -0.00030 -0.00061
Os29 -0.00049 -0.00661 0.00066
Os30 -0.00363 0.00015 0.00275
Os31 0.03026 -0.00181 0.04196
Os32 -0.00017 0.00354 -0.00013
Os33 0.00036 -0.00425 -0.00235
Os34 -0.00107 0.00228 -0.00016
Os35 -0.00030 0.00037 -0.00008
Os36 -0.00118 -0.00035 -0.00026
Os37 -0.00009 0.00256 -0.00047
Os38 0.00014 0.00016 -0.00044
Os39 -0.00015 -0.00066 -0.00035
Os40 0.07094 -0.00316 -0.02827

Pd24 moved by -0.01499 0.00058 0.00000
Pd1 0.00028 0.00110 0.00057
Pd2 -0.00231 -0.00316 -0.00094
Pd3 -0.00020 -0.00065 0.00020
Pd4 -0.00043 -0.00458 -0.00015
Pd5 0.00337 -0.00339 -0.00037
Pd6 0.00283 0.00254 0.00381
Pd7 -0.00007 0.00245 0.00013
Pd8 -0.00338 0.00156 0.00018
Pd9 0.00046 -0.00072 0.00011
Pd10 -0.00004 0.00337 -0.00049
Pd11 -0.00050 -0.00368 0.00194
Pd12 -0.00018 0.00161 -0.00019
Pd13 -0.00314 -0.00147 -0.00122
Pd14 0.00020 -0.00182 0.00023
Pd15 -0.00066 0.00060 0.00055
Pd16 -0.05747 0.00301 0.01217
Pd17 0.00451 0.00012 0.01108
Pd18 -0.00031 -0.00077 -0.00032
Pd19 -0.00168 0.00510 -0.00023
Pd20 -0.00167 -0.00104 -0.00039
Pd21 0.00033 0.00147 0.00047
Pd22 -0.00244 -0.00163 0.00005
Pd23 -0.02400 0.00358 -0.02326
Pd24 0.19537 -0.00634 0.00578
Os1 0.00065 0.00060 0.00007
Os2 -0.00041 -0.00095 -0.00205
Os3 -0.00613 -0.00020 -0.00041
Os4 0.00163 -0.00074 0.00019
Os5 0.00070 0.00444 -0.00028
Os6 -0.00011 -0.00165 0.00016
Os7 0.00061 0.00055 -0.00006
Os8 0.00030 -0.00005 0.00038
Os9 -0.00264 0.00033 -0.00380
Os10 -0.00099 0.00193 0.00462
Os11 0.00223 -0.00244 0.00033
Os12 -0.01021 -0.00135 -0.00214
Os13 0.00047 0.00056 0.00061
Os14 -0.00180 0.00115 -0.00041
Os15 0.00073 0.00284 0.00102
Os16 -0.00115 0.00082 -0.00006
Os17 0.00115 -0.00131 0.00059
Os18 0.00024 -0.00311 -0.00069
Os19 -0.00300 0.00087 -0.00023
Os20 -0.00024 -0.00183 0.00083
Os21 0.00603 0.00120 -0.00008
Os22 0.00012 -0.00179 0.00002
Os23 -0.00362 0.00427 -0.00089
Os24 -0.00156 0.00382 -0.00062
Os25 0.00074 0.00248 -0.00003
Os26 -0.00001 -0.00161 0.00063
Os27 -0.00077 -0.00037 0.00034
Os28 0.00061 -0.00025 -0.00054
Os29 -0.00026 -0.00660 0.00029
Os30 -0.00367 0.00012 0.00283
Os31 -0.02323 -0.00130 -0.03850
Os32 -0.00003 0.00351 0.00022
Os33 -0.00162 -0.00442 0.00079
Os34 0.00077 0.00228 0.00000
Os35 -0.00085 0.00034 0.00028
Os36 -0.00110 -0.00050 -0.00036
Os37 -0.00125 0.00259 0.00019
Os38 0.00117 0.00015 -0.00069
Os39 -0.00009 -0.00061 -0.00005
Os40 -0.06226 -0.00103 0.02778

Pd24 moved by -0.00167 0.00000 0.01491
Pd1 -0.00017 0.00102 0.00017
Pd2 -0.00232 -0.00310 -0.00095
Pd3 0.00000 -0.00060 0.00033
Pd4 -0.00086 -0.00452 0.00031
Pd5 0.00401 -0.00335 0.00202
Pd6 -0.00977 0.00182 0.05652
Pd7 0.00006 0.00255 0.00016
Pd8 -0.00332 0.00149 0.00024
Pd9 0.00025 -0.00067 0.00012
Pd10 -0.00023 0.00332 -0.00013
Pd11 0.00004 -0.00371 0.00047
Pd12 -0.00039 0.00157 -0.00007
Pd13 -0.00313 -0.00151 -0.00116
Pd14 0.00020 -0.00190 0.00021
Pd15 -0.00120 0.00060 0.00007
Pd16 -0.01746 0.00247 -0.00372
Pd17 0.00038 -0.00054 0.06834
Pd18 0.00017 -0.00066 -0.00008
Pd19 -0.00186 0.00508 -0.00035
Pd20 -0.00158 -0.00095 -0.00044
Pd21 0.00038 0.00143 0.00044
Pd22 0.00070 -0.00173 0.00064
Pd23 0.01886 0.00363 0.01137
Pd24 0.01885 -0.00344 -0.16666
Os1 0.00054 0.00060 0.00002
Os2 0.00335 -0.00071 0.00228
Os3 -0.00036 -0.00020 -0.00118
Os4 0.00054 -0.00068 0.00047
Os5 0.00096 0.00455 -0.00053
Os6 -0.00055 -0.00161 0.00009
Os7 0.00112 0.00055 0.00022
Os8 0.00014 -0.00008 0.00039
Os9 -0.00270 0.00025 -0.00372
Os10 -0.00241 0.00192 0.00519
Os11 0.00056 -0.00239 0.00016
Os12 -0.00519 -0.00146 -0.00333
Os13 0.00154 0.00066 0.00061
Os14 -0.00189 0.00115 -0.00019
Os15 0.00070 0.00283 0.00096
Os16 -0.00019 0.00071 0.00035
Os17 0.00097 -0.00128 0.00034
Os18 0.00014 -0.00313 -0.00056
Os19 -0.00276 0.00090 -0.00009
Os20 0.00220 -0.00175 0.00322
Os21 0.00360 0.00127 0.00185
Os22 0.00037 -0.00177 0.00000
Os23 0.00017 0.00419 -0.00265
Os24 0.00032 0.00388 -0.00018
Os25 -0.00130 0.00244 -0.00055
Os26 0.00004 -0.00157 0.00059
Os27 -0.00060 -0.00039 0.00035
Os28 0.00109 -0.00028 -0.00018
Os29 -0.00051 -0.00665 0.00008
Os30 -0.00360 0.00017 0.00258
Os31 0.02256 -0.00164 0.01720
Os32 0.00023 0.00348 0.00047
Os33 -0.00093 -0.00436 -0.00177
Os34 -0.00073 0.00227 -0.00042
Os35 -0.00036 0.00036 0.00019
Os36 -0.00133 -0.00056 -0.00009
Os37 -0.00097 0.00260 -0.00019
Os38 0.00070 0.00013 -0.00049
Os39 -0.00005 -0.00061 -0.00014
Os40 -0.01702 -0.00204 0.01075

Pd24 moved by 0.00167 0.00000 -0.01491
Pd1 0.00028 0.00115 0.00012
Pd2 -0.00209 -0.00316 -0.00098
Pd3 -0.00034 -0.00066 0.00014
Pd4 -0.00010 -0.00466 0.00032
Pd5 0.00305 -0.00338 -0.00148
Pd6 0.01510 0.00192 -0.06351
Pd7 -0.00050 0.00239 0.00009
Pd8 -0.00345 0.00162 0.00041
Pd9 0.00072 -0.00077 0.00005
Pd10 -0.00020 0.00340 -0.00042
Pd11 0.00205 -0.00369 -0.00172
Pd12 -0.00031 0.00162 -0.00019
Pd13 -0.00326 -0.00143 -0.00106
Pd14 0.00003 -0.00176 0.00016
Pd15 0.00068 0.00060 0.00030
Pd16 0.01831 0.00244 0.00185
Pd17 0.00357 -0.00053 -0.05883
Pd18 0.00000 -0.00076 -0.00009
Pd19 -0.00179 0.00504 -0.00019
Pd20 -0.00159 -0.00112 -0.00065
Pd21 0.00043 0.00150 0.00080
Pd22 -0.00086 -0.00170 -0.00040
Pd23 -0.01833 0.00377 -0.01169
Pd24 -0.01348 -0.00357 0.16717
Os1 0.00020 0.00062 0.00006
Os2 -0.00394 -0.00073 -0.00291
Os3 0.00010 -0.00013 0.00125
Os4 -0.00101 -0.00070 0.00043
Os5 0.00146 0.00436 0.00037
Os6 0.00014 -0.00168 0.00020
Os7 0.00134 0.00054 0.00039
Os8 -0.00027 -0.00002 0.00029
Os9 -0.00305 0.00031 -0.00432
Os10 0.00495 0.00181 -0.00471
Os11 0.00063 -0.00240 -0.00025
Os12 0.00420 -0.00150 0.00120
Os13 -0.00097 0.00059 0.00044
Os14 -0.00054 0.00111 -0.00029
Os15 0.00053 0.00270 0.00044
Os16 -0.00011 0.00083 0.00013
Os17 0.00123 -0.00134 0.00014
Os18 -0.00002 -0.00306 -0.00066
Os19 -0.00248 0.00098 -0.00002
Os20 -0.00266 -0.00189 -0.00190
Os21 0.00536 0.00127 -0.00044
Os22 0.00110 -0.00178 0.00010
Os23 -0.00277 0.00428 0.00200
Os24 0.00114 0.00379 -0.00032
Os25 -0.00062 0.00248 0.00016
Os26 -0.00035 -0.00173 0.00075
Os27 -0.00159 -0.00039 0.00059
Os28 0.00068 -0.00027 -0.00098
Os29 -0.00023 -0.00658 0.00086
Os30 -0.00369 0.00010 0.00299
Os31 -0.01620 -0.00149 -0.01543
Os32 -0.00043 0.00356 -0.00037
Os33 -0.00038 -0.00432 0.00023
Os34 0.00040 0.00229 0.00024
Os35 -0.00080 0.00036 0.00002
Os36 -0.00094 -0.00028 -0.00053
Os37 -0.00037 0.00256 -0.00008
Os38 0.00061 0.00018 -0.00064
Os39 -0.00019 -0.00066 -0.00025
Os40 0.02160 -0.00200 -0.00940

Os1 moved by 0.01499 -0.00058 0.00000
Pd1 0.00010 0.00105 0.00000
Pd2 -0.00181 -0.00316 -0.00073
Pd3 -0.00015 -0.00067 0.00049
Pd4 -0.00052 -0.00461 0.00027
Pd5 0.00312 -0.00340 0.00049
Pd6 0.00255 0.00190 -0.00152
Pd7 -0.00036 0.00246 0.00010
Pd8 -0.00286 0.00161 0.00012
Pd9 0.00033 -0.00070 0.00019
Pd10 -0.00017 0.00339 -0.00023
Pd11 0.00082 -0.00363 -0.00025
Pd12 -0.00036 0.00163 -0.00007
Pd13 -0.00258 -0.00150 -0.00110
Pd14 0.00042 -0.00186 -0.00020
Pd15 -0.00021 0.00055 0.00020
Pd16 0.00052 0.00249 -0.00093
Pd17 0.00098 -0.00062 0.00311
Pd18 0.00014 -0.00072 0.00004
Pd19 -0.00105 0.00511 -0.00008
Pd20 -0.00163 -0.00104 -0.00021
Pd21 0.00057 0.00156 0.00064
Pd22 0.00003 -0.00170 -0.00004
Pd23 0.00050 0.00368 -0.00018
Pd24 0.00282 -0.00349 0.00060
Os1 -0.32804 0.00986 -0.00035
Os2 0.00030 -0.00065 0.00059
Os3 0.01261 -0.00031 0.00784
Os4 0.07094 -0.00305 -0.03562
Os5 0.00260 0.00450 0.00020
Os6 0.07505 -0.00462 0.05093
Os7 0.01399 0.00046 -0.00229
Os8 0.00002 -0.00010 0.00034
Os9 -0.00495 0.00024 -0.00502
Os10 0.00142 0.00185 0.00027
Os11 0.00485 -0.00330 -0.00361
Os12 0.01269 -0.00148 -0.00218
Os13 0.00129 0.00060 0.00075
Os14 0.03085 0.00059 0.04603
Os15 -0.00176 0.00277 -0.00050
Os16 0.06230 0.00006 -0.04986
Os17 0.00156 -0.00129 0.00045
Os18 0.01115 -0.00310 0.00065
Os19 -0.00595 0.00094 0.00131
Os20 -0.00472 -0.00179 -0.00120
Os21 0.00643 0.00126 -0.00051
Os22 0.00510 -0.00281 -0.00661
Os23 -0.00136 0.00419 0.00004
Os24 0.00297 0.00399 -0.00085
Os25 -0.00136 0.00237 0.00203
Os26 -0.00005 -0.00173 0.00095
Os27 -0.00072 -0.00040 -0.00115
Os28 0.00369 -0.00030 0.00145
Os29 0.00099 -0.00661 -0.00028
Os30 -0.00324 0.00015 0.00187
Os31 0.00308 -0.00157 0.00339
Os32 0.00514 0.00248 -0.00849
Os33 0.00618 -0.00432 0.00034
Os34 0.00147 0.00234 -0.00278
Os35 0.00784 0.00042 -0.00949
Os36 -0.00430 -0.00039 0.00000
Os37 0.00545 0.00286 0.00791
Os38 0.00183 0.00026 0.00369
Os39 0.00537 -0.00062 -0.00019
Os40 -0.00189 -0.00205 -0.00076

Os1 moved by -0.01499 0.00058 0.00000
Pd1 -0.00001 0.00112 0.00029
Pd2 -0.00259 -0.00310 -0.00119
Pd3 -0.00019 -0.00059 -0.00003
Pd4 -0.00045 -0.00457 0.00036
Pd5 0.00394 -0.00333 0.00011
Pd6 0.00231 0.00184 -0.00192
Pd7 -0.00010 0.00247 0.00014
Pd8 -0.00393 0.00150 0.00054
Pd9 0.00065 -0.00074 -0.00003
Pd10 -0.00027 0.00333 -0.00032
Pd11 0.00126 -0.00377 -0.00103
Pd12 -0.00032 0.00156 -0.00018
Pd13 -0.00383 -0.00143 -0.00110
Pd14 -0.00018 -0.00180 0.00058
Pd15 -0.00031 0.00066 0.00018
Pd16 0.00049 0.00242 -0.00086
Pd17 0.00334 -0.00046 0.00275
Pd18 0.00002 -0.00071 -0.00022
Pd19 -0.00261 0.00501 -0.00046
Pd20 -0.00154 -0.00104 -0.00089
Pd21 0.00024 0.00138 0.00061
Pd22 -0.00020 -0.00172 0.00028
Pd23 0.00078 0.00373 0.00031
Pd24 0.00336 -0.00352 0.00032
Os1 0.32695 -0.00864 0.00016
Os2 -0.00095 -0.00079 -0.00120
Os3 -0.01320 -0.00003 -0.00789
Os4 -0.07895 0.00192 0.03860
Os5 -0.00007 0.00442 -0.00036
Os6 -0.06809 0.00107 -0.04716
Os7 -0.01132 0.00063 0.00286
Os8 -0.00030 0.00001 0.00030
Os9 -0.00079 0.00031 -0.00306
Os10 0.00100 0.00188 0.00037
Os11 -0.00384 -0.00152 0.00405
Os12 -0.01367 -0.00149 0.00002
Os13 -0.00081 0.00064 0.00018
Os14 -0.03593 0.00170 -0.04873
Os15 0.00312 0.00276 0.00189
Os16 -0.05775 0.00143 0.04791
Os17 0.00089 -0.00132 0.00000
Os18 -0.01128 -0.00310 -0.00179
Os19 0.00071 0.00093 -0.00145
Os20 0.00427 -0.00184 0.00237
Os21 0.00258 0.00127 0.00190
Os22 -0.00362 -0.00074 0.00698
Os23 -0.00128 0.00428 -0.00080
Os24 -0.00158 0.00368 0.00037
Os25 -0.00054 0.00256 -0.00227
Os26 -0.00032 -0.00157 0.00040
Os27 -0.00132 -0.00037 0.00209
Os28 -0.00186 -0.00025 -0.00257
Os29 -0.00174 -0.00661 0.00120
Os30 -0.00402 0.00012 0.00373
Os31 0.00224 -0.00155 -0.00215
Os32 -0.00508 0.00459 0.00715
Os33 -0.00759 -0.00437 -0.00190
Os34 -0.00159 0.00223 0.00258
Os35 -0.00940 0.00030 0.00977
Os36 0.00208 -0.00046 -0.00059
Os37 -0.00666 0.00228 -0.00822
Os38 -0.00043 0.00005 -0.00467
Os39 -0.00568 -0.00065 -0.00024
Os40 0.00597 -0.00199 0.00197

Os1 moved by -0.00167 0.00000 0.01491
Pd1 0.00007 0.00108 0.00024
Pd2 -0.00243 -0.00312 -0.00107
Pd3 -0.00028 -0.00069 0.00023
Pd4 -0.00044 -0.00463 0.00052
Pd5 0.00383 -0.00341 0.00039
Pd6 0.00254 0.00188 -0.00133
Pd7 -0.00027 0.00245 0.00005
Pd8 -0.00342 0.00158 0.00037
Pd9 0.00056 -0.00069 -0.00001
Pd10 -0.00026 0.00343 -0.00027
Pd11 0.00097 -0.00372 -0.00074
Pd12 -0.00030 0.00165 -0.00019
Pd13 -0.00315 -0.00155 -0.00124
Pd14 -0.00001 -0.00185 0.00015
Pd15 -0.00027 0.00057 0.00021
Pd16 0.00050 0.00249 -0.00080
Pd17 0.00216 -0.00053 0.00330
Pd18 0.00001 -0.00073 -0.00017
Pd19 -0.00192 0.00505 -0.00058
Pd20 -0.00143 -0.00100 -0.00059
Pd21 0.00058 0.00148 0.00061
Pd22 -0.00012 -0.00169 0.00017
Pd23 0.00057 0.00375 -0.00003
Pd24 0.00310 -0.00358 0.00042
Os1 0.03633 0.00065 -0.32909
Os2 -0.00109 -0.00078 -0.00034
Os3 -0.00448 -0.00008 0.00159
Os4 -0.04628 -0.00071 0.02496
Os5 0.00213 0.00453 -0.00008
Os6 0.04285 -0.00172 0.03955
Os7 0.00471 0.00063 0.00480
Os8 0.00021 -0.00006 0.00169
Os9 -0.00256 0.00022 -0.00316
Os10 0.00207 0.00195 -0.00001
Os11 -0.00713 -0.00240 0.04828
Os12 0.00092 -0.00154 -0.00298
Os13 0.00353 0.00058 -0.00231
Os14 0.04326 0.00122 0.03816
Os15 0.00008 0.00270 -0.00074
Os16 -0.05398 0.00088 0.03144
Os17 -0.00220 -0.00145 -0.00412
Os18 0.00068 -0.00313 -0.00135
Os19 -0.00281 0.00089 0.00058
Os20 -0.00100 -0.00189 0.00059
Os21 0.00444 0.00127 0.00038
Os22 -0.00664 -0.00184 0.06633
Os23 -0.00066 0.00423 0.00088
Os24 0.00226 0.00390 0.00129
Os25 -0.00024 0.00241 0.00510
Os26 -0.00120 -0.00165 0.00018
Os27 -0.00229 -0.00035 0.00461
Os28 -0.00110 -0.00023 0.00047
Os29 -0.00063 -0.00656 0.00178
Os30 -0.00354 0.00024 0.00381
Os31 0.00166 -0.00153 0.00072
Os32 -0.00577 0.00359 0.05451
Os33 -0.00081 -0.00432 -0.00174
Os34 -0.00033 0.00229 -0.00331
Os35 -0.01069 0.00038 0.01074
Os36 -0.00022 -0.00044 -0.00103
Os37 0.00737 0.00250 0.01171
Os38 0.00122 0.00012 -0.00394
Os39 -0.00067 -0.00064 -0.00162
Os40 0.00203 -0.00203 0.00203

Os1 moved by 0.00167 0.00000 -0.01491
Pd1 0.00003 0.00109 0.00006
Pd2 -0.00197 -0.00314 -0.00086
Pd3 -0.00007 -0.00057 0.00023
Pd4 -0.00054 -0.00455 0.00011
Pd5 0.00324 -0.00332 0.00021
Pd6 0.00231 0.00186 -0.00213
Pd7 -0.00018 0.00249 0.00020
Pd8 -0.00334 0.00153 0.00027
Pd9 0.00040 -0.00075 0.00017
Pd10 -0.00019 0.00329 -0.00027
Pd11 0.00113 -0.00369 -0.00055
Pd12 -0.00037 0.00153 -0.00006
Pd13 -0.00325 -0.00139 -0.00096
Pd14 0.00025 -0.00181 0.00022
Pd15 -0.00025 0.00063 0.00018
Pd16 0.00049 0.00242 -0.00099
Pd17 0.00218 -0.00055 0.00258
Pd18 0.00015 -0.00069 -0.00002
Pd19 -0.00172 0.00507 0.00005
Pd20 -0.00174 -0.00107 -0.00049
Pd21 0.00024 0.00146 0.00063
Pd22 -0.00004 -0.00174 0.00005
Pd23 0.00072 0.00366 0.00017
Pd24 0.00310 -0.00343 0.00050
Os1 -0.03605 0.00056 0.33035
Os2 0.00033 -0.00066 -0.00045
Os3 0.00491 -0.00025 -0.00153
Os4 0.04336 -0.00065 -0.02417
Os5 0.00050 0.00438 -0.00007
Os6 -0.04068 -0.00156 -0.03853
Os7 -0.00300 0.00046 -0.00448
Os8 -0.00033 -0.00004 -0.00103
Os9 -0.00323 0.00033 -0.00486
Os10 0.00035 0.00177 0.00068
Os11 0.00890 -0.00239 -0.05442
Os12 -0.00201 -0.00143 0.00089
Os13 -0.00286 0.00067 0.00341
Os14 -0.04742 0.00104 -0.03915
Os15 0.00122 0.00283 0.00212
Os16 0.05597 0.00066 -0.03125
Os17 0.00425 -0.00117 0.00459
Os18 -0.00060 -0.00307 0.00019
Os19 -0.00257 0.00099 -0.00072
Os20 0.00033 -0.00175 0.00050
Os21 0.00461 0.00127 0.00102
Os22 0.00814 -0.00172 -0.06614
Os23 -0.00193 0.00424 -0.00166
Os24 -0.00067 0.00377 -0.00176
Os25 -0.00191 0.00251 -0.00597
Os26 0.00084 -0.00166 0.00122
Os27 0.00045 -0.00043 -0.00408
Os28 0.00279 -0.00033 -0.00165
Os29 -0.00009 -0.00666 -0.00092
Os30 -0.00374 0.00003 0.00174
Os31 0.00370 -0.00160 0.00061
Os32 0.00488 0.00345 -0.04890
Os33 -0.00044 -0.00435 0.00021
Os34 0.00051 0.00228 0.00300
Os35 0.00908 0.00033 -0.01008
Os36 -0.00195 -0.00040 0.00045
Os37 -0.00834 0.00266 -0.01146
Os38 -0.00039 0.00019 0.00263
Os39 0.00052 -0.00062 0.00122
Os40 0.00198 -0.00201 -0.00085

Os2 moved by 0.01499 -0.00058 0.00000
Pd1 -0.00037 0.00110 -0.00008
Pd2 -0.00226 -0.00310 -0.00115
Pd3 -0.00020 -0.00066 0.00021
Pd4 0.00025 -0.00455 -0.00003
Pd5 0.00409 -0.00336 -0.00003
Pd6 0.00315 0.00188 -0.00093
Pd7 -0.00017 0.00248 0.00030
Pd8 -0.00332 0.00159 0.00028
Pd9 0.00051 -0.00070 0.00009
Pd10 -0.00036 0.00334 -0.00020
Pd11 0.00155 -0.00369 -0.00044
Pd12 -0.00052 0.00159 -0.00019
Pd13 -0.00323 -0.00147 -0.00123
Pd14 0.00007 -0.00183 0.00031
Pd15 -0.00058 0.00053 0.00011
Pd16 -0.00075 0.00248 -0.00135
Pd17 0.01118 -0.00064 -0.00094
Pd18 0.00066 -0.00068 -0.00003
Pd19 -0.00227 0.00502 -0.00061
Pd20 -0.00144 -0.00107 -0.00028
Pd21 0.00040 0.00141 0.00057
Pd22 -0.00028 -0.00172 0.00046
Pd23 0.00169 0.00369 0.00037
Pd24 0.00307 -0.00337 0.00406
Os1 0.00094 0.00068 -0.00061
Os2 -0.34636 0.00873 -0.00836
Os3 0.08081 -0.00274 -0.03995
Os4 0.01364 -0.00084 0.00585
Os5 0.00015 0.00452 -0.00066
Os6 0.00131 -0.00159 0.00138
Os7 -0.00283 0.00050 -0.00001
Os8 0.00455 -0.00014 0.00075
Os9 -0.00331 0.00030 -0.00363
Os10 0.00221 0.00180 -0.00402
Os11 0.00620 -0.00230 0.00045
Os12 -0.00112 -0.00264 -0.00480
Os13 0.01008 0.00081 -0.00824
Os14 0.00020 0.00111 -0.00151
Os15 0.00042 0.00274 0.00057
Os16 -0.00399 0.00075 -0.00032
Os17 0.00226 -0.00130 -0.00003
Os18 0.00081 -0.00311 -0.00011
Os19 -0.00291 0.00098 0.00038
Os20 0.05453 -0.00241 -0.04559
Os21 0.01043 0.00129 0.00506
Os22 0.00221 -0.00170 0.00015
Os23 0.00160 0.00325 -0.00910
Os24 0.00060 0.00368 0.00085
Os25 0.00160 0.00254 -0.00144
Os26 -0.00072 -0.00158 0.00042
Os27 -0.00083 -0.00047 -0.00041
Os28 0.00058 -0.00032 -0.00039
Os29 -0.00074 -0.00655 0.00021
Os30 -0.00320 0.00002 0.00288
Os31 0.10327 -0.00458 0.04981
Os32 0.01095 0.00348 0.00236
Os33 0.00379 -0.00514 -0.00240
Os34 0.03609 0.00174 0.04972
Os35 0.00101 0.00034 0.00053
Os36 -0.00035 -0.00047 -0.00018
Os37 -0.00449 0.00264 -0.00044
Os38 -0.00125 0.00021 -0.00062
Os39 0.00027 -0.00058 -0.00016
Os40 0.01069 -0.00191 0.01238

Os2 moved by -0.01499 0.00058 0.00000
Pd1 0.00047 0.00106 0.00036
Pd2 -0.00214 -0.00317 -0.00079
Pd3 -0.00015 -0.00061 0.00026
Pd4 -0.00122 -0.00463 0.00066
Pd5 0.00298 -0.00337 0.00061
Pd6 0.00172 0.00186 -0.00254
Pd7 -0.00028 0.00246 -0.00005
Pd8 -0.00345 0.00152 0.00038
Pd9 0.00046 -0.00075 0.00007
Pd10 -0.00006 0.00338 -0.00034
Pd11 0.00054 -0.00371 -0.00089
Pd12 -0.00016 0.00160 -0.00006
Pd13 -0.00316 -0.00146 -0.00096
Pd14 0.00018 -0.00182 0.00007
Pd15 0.00007 0.00066 0.00028
Pd16 0.00172 0.00242 -0.00045
Pd17 -0.00690 -0.00044 0.00674
Pd18 -0.00049 -0.00075 -0.00015
Pd19 -0.00139 0.00511 0.00007
Pd20 -0.00172 -0.00101 -0.00080
Pd21 0.00041 0.00152 0.00067
Pd22 0.00010 -0.00171 -0.00023
Pd23 -0.00040 0.00372 -0.00025
Pd24 0.00298 -0.00364 -0.00328
Os1 -0.00031 0.00054 0.00067
Os2 0.34852 -0.01019 0.00852
Os3 -0.07332 0.00217 0.03784
Os4 -0.01387 -0.00053 -0.00479
Os5 0.00234 0.00439 0.00047
Os6 -0.00158 -0.00170 -0.00107
Os7 0.00519 0.00058 0.00056
Os8 -0.00461 0.00004 -0.00005
Os9 -0.00245 0.00026 -0.00440
Os10 0.00011 0.00193 0.00468
Os11 -0.00487 -0.00249 -0.00051
Os12 -0.00016 -0.00035 0.00411
Os13 -0.00892 0.00044 0.00919
Os14 -0.00298 0.00116 0.00105
Os15 0.00080 0.00279 0.00083
Os16 0.00376 0.00079 0.00081
Os17 -0.00012 -0.00133 0.00048
Os18 -0.00073 -0.00309 -0.00103
Os19 -0.00237 0.00090 -0.00048
Os20 -0.05984 -0.00118 0.04922
Os21 -0.00166 0.00122 -0.00346
Os22 -0.00063 -0.00185 -0.00003
Os23 -0.00420 0.00521 0.00819
Os24 0.00084 0.00399 -0.00153
Os25 -0.00344 0.00238 0.00107
Os26 0.00037 -0.00173 0.00087
Os27 -0.00133 -0.00031 0.00131
Os28 0.00118 -0.00023 -0.00076
Os29 -0.00002 -0.00665 0.00073
Os30 -0.00410 0.00025 0.00271
Os31 -0.10621 0.00171 -0.05246
Os32 -0.01105 0.00357 -0.00228
Os33 -0.00509 -0.00351 0.00027
Os34 -0.03349 0.00279 -0.04750
Os35 -0.00230 0.00038 -0.00032
Os36 -0.00188 -0.00037 -0.00041
Os37 0.00311 0.00250 0.00018
Os38 0.00253 0.00009 -0.00049
Os39 -0.00050 -0.00069 -0.00025
Os40 -0.00677 -0.00210 -0.01128

Os2 moved by -0.00167 0.00000 0.01491
Pd1 -0.00023 0.00104 0.00002
Pd2 -0.00226 -0.00316 -0.00116
Pd3 -0.00012 -0.00062 0.00027
Pd4 -0.00094 -0.00463 0.00010
Pd5 0.00259 -0.00337 0.00116
Pd6 0.00129 0.00187 -0.00301
Pd7 -0.00018 0.00246 0.00016
Pd8 -0.00317 0.00157 0.00054
Pd9 0.00048 -0.00070 0.00018
Pd10 0.00001 0.00340 -0.00020
Pd11 0.00099 -0.00374 -0.00113
Pd12 -0.00030 0.00158 -0.00030
Pd13 -0.00314 -0.00143 -0.00103
Pd14 0.00032 -0.00180 0.00009
Pd15 -0.00010 0.00063 0.00017
Pd16 0.00074 0.00236 -0.00029
Pd17 0.00106 -0.00046 0.00356
Pd18 0.00023 -0.00074 0.00030
Pd19 -0.00214 0.00510 -0.00014
Pd20 -0.00170 -0.00103 -0.00050
Pd21 0.00032 0.00155 0.00046
Pd22 0.00031 -0.00168 -0.00004
Pd23 0.00055 0.00374 0.00002
Pd24 0.00489 -0.00347 0.00286
Os1 0.00116 0.00052 0.00029
Os2 0.02989 -0.00088 -0.35083
Os3 -0.04622 -0.00012 0.02942
Os4 -0.00622 -0.00052 0.00184
Os5 0.00053 0.00434 0.00017
Os6 -0.00159 -0.00158 -0.00089
Os7 0.00157 0.00049 0.00032
Os8 0.00017 0.00014 -0.00001
Os9 -0.00259 0.00028 -0.00439
Os10 0.00065 0.00191 0.00321
Os11 0.00178 -0.00232 -0.00136
Os12 -0.00793 -0.00134 0.05970
Os13 -0.00656 0.00054 0.00782
Os14 -0.00086 0.00106 -0.00344
Os15 0.00052 0.00287 0.00083
Os16 -0.00203 0.00069 -0.00010
Os17 0.00133 -0.00126 0.00006
Os18 -0.00016 -0.00312 0.00066
Os19 -0.00276 0.00090 0.00019
Os20 -0.05689 -0.00171 0.04187
Os21 0.00425 0.00111 -0.00353
Os22 0.00149 -0.00182 0.00036
Os23 -0.00629 0.00432 0.05655
Os24 -0.00025 0.00386 0.00492
Os25 0.00114 0.00246 0.00253
Os26 0.00009 -0.00167 0.00000
Os27 -0.00039 -0.00037 -0.00018
Os28 0.00079 -0.00035 -0.00073
Os29 0.00004 -0.00653 0.00021
Os30 -0.00386 0.00006 0.00270
Os31 0.05224 -0.00163 0.03866
Os32 -0.00175 0.00355 -0.00154
Os33 -0.01060 -0.00431 0.05628
Os34 0.04621 0.00220 0.04325
Os35 0.00404 0.00035 -0.00173
Os36 -0.00111 -0.00045 0.00030
Os37 0.00055 0.00254 0.00033
Os38 0.00116 0.00010 -0.00028
Os39 -0.00032 -0.00068 0.00041
Os40 0.00925 -0.00210 0.01408

Os2 moved by 0.00167 0.00000 -0.01491
Pd1 0.00032 0.00113 0.00027
Pd2 -0.00215 -0.00311 -0.00077
Pd3 -0.00023 -0.00064 0.00019
Pd4 -0.00003 -0.00455 0.00055
Pd5 0.00448 -0.00336 -0.00057
Pd6 0.00360 0.00187 -0.00047
Pd7 -0.00028 0.00247 0.00008
Pd8 -0.00361 0.00155 0.00011
Pd9 0.00050 -0.00074 -0.00002
Pd10 -0.00045 0.00333 -0.00035
Pd11 0.00111 -0.00366 -0.00020
Pd12 -0.00037 0.00160 0.00005
Pd13 -0.00327 -0.00151 -0.00117
Pd14 -0.00008 -0.00186 0.00028
Pd15 -0.00039 0.00057 0.00022
Pd16 0.00023 0.00254 -0.00149
Pd17 0.00349 -0.00063 0.00245
Pd18 -0.00008 -0.00069 -0.00048
Pd19 -0.00149 0.00502 -0.00042
Pd20 -0.00148 -0.00104 -0.00059
Pd21 0.00049 0.00138 0.00079
Pd22 -0.00048 -0.00174 0.00025
Pd23 0.00076 0.00367 0.00013
Pd24 0.00146 -0.00354 -0.00189
Os1 -0.00048 0.00069 -0.00017
Os2 -0.03064 -0.00057 0.34868
Os3 0.04902 -0.00022 -0.02953
Os4 0.00494 -0.00084 -0.00073
Os5 0.00203 0.00457 -0.00032
Os6 0.00138 -0.00172 0.00127
Os7 0.00079 0.00059 0.00021
Os8 -0.00036 -0.00024 0.00073
Os9 -0.00320 0.00027 -0.00361
Os10 0.00145 0.00182 -0.00214
Os11 -0.00058 -0.00247 0.00126
Os12 0.00737 -0.00160 -0.06714
Os13 0.00779 0.00071 -0.00716
Os14 -0.00222 0.00120 0.00313
Os15 0.00071 0.00266 0.00054
Os16 0.00202 0.00086 0.00059
Os17 0.00076 -0.00137 0.00038
Os18 0.00023 -0.00308 -0.00187
Os19 -0.00249 0.00098 -0.00032
Os20 0.05427 -0.00193 -0.04046
Os21 0.00486 0.00142 0.00489
Os22 0.00001 -0.00173 -0.00023
Os23 0.00386 0.00415 -0.05740
Os24 0.00190 0.00381 -0.00503
Os25 -0.00317 0.00246 -0.00295
Os26 -0.00050 -0.00164 0.00135
Os27 -0.00179 -0.00040 0.00111
Os28 0.00096 -0.00021 -0.00043
Os29 -0.00074 -0.00668 0.00072
Os30 -0.00341 0.00021 0.00288
Os31 -0.04875 -0.00150 -0.03755
Os32 0.00159 0.00350 0.00154
Os33 0.00854 -0.00436 -0.05174
Os34 -0.04451 0.00236 -0.04282
Os35 -0.00536 0.00037 0.00194
Os36 -0.00109 -0.00039 -0.00090
Os37 -0.00185 0.00261 -0.00059
Os38 0.00002 0.00021 -0.00082
Os39 0.00014 -0.00058 -0.00085
Os40 -0.00556 -0.00195 -0.01344

Os3 moved by 0.01499 -0.00058 0.00000
Pd1 -0.00007 0.00113 0.00022
Pd2 -0.00224 -0.00315 -0.00101
Pd3 -0.00020 -0.00068 0.00019
Pd4 -0.00060 -0.00465 0.00041
Pd5 0.00311 -0.00336 0.00057
Pd6 0.00195 0.00181 -0.00326
Pd7 -0.00021 0.00243 0.00006
Pd8 -0.00358 0.00160 0.00045
Pd9 0.00055 -0.00066 0.00001
Pd10 -0.00029 0.00336 -0.00040
Pd11 0.00123 -0.00377 -0.00137
Pd12 -0.00031 0.00156 0.00005
Pd13 -0.00326 -0.00155 -0.00064
Pd14 0.00000 -0.00182 0.00022
Pd15 -0.00006 0.00066 0.00039
Pd16 0.00045 0.00243 -0.00013
Pd17 0.00220 -0.00043 0.00438
Pd18 -0.00004 -0.00068 -0.00005
Pd19 -0.00136 0.00510 -0.00028
Pd20 -0.00162 -0.00099 -0.00085
Pd21 0.00045 0.00153 0.00065
Pd22 0.00011 -0.00172 -0.00023
Pd23 0.00076 0.00371 0.00038
Pd24 0.00918 -0.00352 0.00092
Os1 0.01336 0.00053 -0.00329
Os2 0.07276 -0.00292 -0.03869
Os3 -0.31392 0.00868 -0.00122
Os4 0.06556 -0.00349 0.04866
Os5 0.00583 0.00440 0.00080
Os6 -0.00067 -0.00165 0.00028
Os7 0.00425 0.00049 -0.00139
Os8 -0.00482 -0.00005 -0.00005
Os9 -0.00344 0.00032 -0.00440
Os10 0.00330 0.00188 0.00085
Os11 0.00229 -0.00239 -0.00094
Os12 0.03083 -0.00208 0.05006
Os13 0.00498 -0.00018 -0.00552
Os14 0.05328 0.00054 -0.04585
Os15 0.00123 0.00276 0.00043
Os16 0.01224 0.00078 0.00269
Os17 -0.00295 -0.00139 -0.00060
Os18 -0.00250 -0.00306 -0.00034
Os19 -0.00191 0.00086 0.00026
Os20 -0.00005 -0.00191 -0.00300
Os21 0.00960 0.00139 -0.00062
Os22 0.00381 -0.00171 0.00182
Os23 -0.00023 0.00422 0.00071
Os24 0.00360 0.00279 -0.00589
Os25 -0.00007 0.00232 -0.00176
Os26 -0.00091 -0.00173 0.00120
Os27 -0.00068 -0.00036 0.00001
Os28 0.00099 -0.00030 -0.00061
Os29 0.00001 -0.00653 0.00046
Os30 -0.00463 0.00012 0.00215
Os31 0.01740 -0.00170 0.00792
Os32 0.00059 0.00360 0.00387
Os33 0.00846 -0.00425 -0.01184
Os34 0.00556 0.00129 -0.00612
Os35 0.00479 0.00066 0.00784
Os36 -0.00129 -0.00033 -0.00075
Os37 0.00576 0.00247 0.00033
Os38 -0.00296 0.00011 0.00074
Os39 0.00145 -0.00063 -0.00016
Os40 0.00293 -0.00188 0.00126

Os3 moved by -0.01499 0.00058 0.00000
Pd1 0.00016 0.00104 0.00007
Pd2 -0.00216 -0.00312 -0.00092
Pd3 -0.00015 -0.00058 0.00027
Pd4 -0.00038 -0.00453 0.00023
Pd5 0.00398 -0.00336 0.00001
Pd6 0.00291 0.00193 -0.00021
Pd7 -0.00024 0.00250 0.00018
Pd8 -0.00319 0.00151 0.00018
Pd9 0.00042 -0.00079 0.00014
Pd10 -0.00018 0.00336 -0.00012
Pd11 0.00087 -0.00363 0.00004
Pd12 -0.00036 0.00163 -0.00030
Pd13 -0.00313 -0.00138 -0.00157
Pd14 0.00023 -0.00183 0.00016
Pd15 -0.00045 0.00054 0.00000
Pd16 0.00055 0.00247 -0.00166
Pd17 0.00219 -0.00065 0.00151
Pd18 0.00020 -0.00074 -0.00013
Pd19 -0.00228 0.00503 -0.00026
Pd20 -0.00154 -0.00108 -0.00023
Pd21 0.00037 0.00140 0.00059
Pd22 -0.00029 -0.00171 0.00044
Pd23 0.00052 0.00369 -0.00023
Pd24 -0.00294 -0.00350 0.00002
Os1 -0.01244 0.00069 0.00325
Os2 -0.08139 0.00173 0.03987
Os3 0.31403 -0.00902 0.00100
Os4 -0.05967 0.00188 -0.04453
Os5 -0.00331 0.00450 -0.00099
Os6 0.00027 -0.00164 0.00006
Os7 -0.00179 0.00060 0.00193
Os8 0.00465 -0.00005 0.00073
Os9 -0.00231 0.00024 -0.00362
Os10 -0.00091 0.00185 -0.00017
Os11 -0.00092 -0.00238 0.00082
Os12 -0.03485 -0.00084 -0.05444
Os13 -0.00441 0.00141 0.00717
Os14 -0.05159 0.00169 0.04318
Os15 0.00000 0.00276 0.00095
Os16 -0.01244 0.00076 -0.00213
Os17 0.00517 -0.00124 0.00102
Os18 0.00254 -0.00313 -0.00085
Os19 -0.00335 0.00102 -0.00034
Os20 -0.00047 -0.00173 0.00417
Os21 -0.00061 0.00114 0.00203
Os22 -0.00223 -0.00185 -0.00166
Os23 -0.00236 0.00425 -0.00135
Os24 -0.00215 0.00488 0.00561
Os25 -0.00180 0.00260 0.00146
Os26 0.00052 -0.00158 0.00012
Os27 -0.00146 -0.00041 0.00089
Os28 0.00080 -0.00026 -0.00055
Os29 -0.00076 -0.00667 0.00048
Os30 -0.00265 0.00015 0.00343
Os31 -0.01246 -0.00143 -0.00673
Os32 -0.00072 0.00345 -0.00363
Os33 -0.01006 -0.00442 0.01032
Os34 -0.00570 0.00328 0.00466
Os35 -0.00579 0.00004 -0.00768
Os36 -0.00099 -0.00052 0.00017
Os37 -0.00717 0.00268 -0.00064
Os38 0.00429 0.00020 -0.00182
Os39 -0.00167 -0.00064 -0.00028
Os40 0.00102 -0.00217 -0.00012

Os3 moved by -0.00167 0.00000 0.01491
Pd1 0.00001 0.00106 0.00016
Pd2 -0.00238 -0.00314 -0.00104
Pd3 -0.00011 -0.00064 0.00035
Pd4 -0.00064 -0.00457 0.00053
Pd5 0.00387 -0.00343 0.00037
Pd6 0.00239 0.00184 -0.00217
Pd7 -0.00023 0.00243 0.00017
Pd8 -0.00327 0.00147 0.00035
Pd9 0.00035 -0.00070 0.00011
Pd10 -0.00006 0.00340 -0.00028
Pd11 0.00097 -0.00373 -0.00065
Pd12 -0.00038 0.00163 -0.00011
Pd13 -0.00303 -0.00145 -0.00116
Pd14 0.00010 -0.00189 0.00008
Pd15 -0.00054 0.00055 0.00007
Pd16 0.00042 0.00255 -0.00073
Pd17 0.00222 -0.00055 0.00281
Pd18 0.00011 -0.00067 -0.00019
Pd19 -0.00187 0.00504 -0.00040
Pd20 -0.00136 -0.00102 -0.00051
Pd21 0.00046 0.00145 0.00073
Pd22 -0.00003 -0.00171 0.00019
Pd23 0.00070 0.00370 -0.00005
Pd24 0.00284 -0.00356 -0.00075
Os1 0.00644 0.00066 0.00275
Os2 -0.04881 -0.00077 0.02928
Os3 0.03401 0.00009 -0.31519
Os4 0.03585 -0.00077 0.03564
Os5 0.00104 0.00454 -0.00053
Os6 0.00037 -0.00163 0.00130
Os7 0.00175 0.00064 0.00087
Os8 -0.00007 -0.00007 0.00021
Os9 -0.00282 0.00028 -0.00381
Os10 0.00180 0.00192 0.00029
Os11 -0.00203 -0.00226 -0.00308
Os12 0.04483 -0.00143 0.04016
Os13 -0.00266 0.00063 0.04351
Os14 -0.05180 0.00105 0.02460
Os15 0.00046 0.00271 0.00135
Os16 -0.00031 0.00072 -0.00120
Os17 0.00048 -0.00132 0.00056
Os18 0.00089 -0.00321 -0.00036
Os19 -0.00307 0.00096 -0.00052
Os20 -0.00027 -0.00179 -0.00059
Os21 0.00473 0.00133 0.00055
Os22 -0.00130 -0.00176 0.00191
Os23 0.00172 0.00415 0.00334
Os24 -0.00733 0.00370 0.06758
Os25 -0.00159 0.00244 0.00438
Os26 -0.00032 -0.00157 0.00050
Os27 -0.00249 -0.00044 0.00161
Os28 0.00062 -0.00022 -0.00099
Os29 -0.00026 -0.00662 0.00098
Os30 -0.00340 0.00019 0.00288
Os31 -0.00201 -0.00146 0.00118
Os32 -0.00025 0.00344 -0.00377
Os33 -0.01172 -0.00430 0.00780
Os34 -0.00642 0.00227 0.05001
Os35 0.00779 0.00034 0.01215
Os36 -0.00118 -0.00046 -0.00013
Os37 -0.00017 0.00253 -0.00128
Os38 0.00074 0.00017 -0.00054
Os39 -0.00045 -0.00065 -0.00063
Os40 0.00668 -0.00212 -0.00068

Os3 moved by 0.00167 0.00000 -0.01491
Pd1 0.00009 0.00110 0.00013
Pd2 -0.00203 -0.00313 -0.00088
Pd3 -0.00024 -0.00062 0.00012
Pd4 -0.00033 -0.00461 0.00010
Pd5 0.00318 -0.00330 0.00023
Pd6 0.00244 0.00189 -0.00127
Pd7 -0.00023 0.00251 0.00007
Pd8 -0.00350 0.00164 0.00029
Pd9 0.00063 -0.00074 0.00005
Pd10 -0.00039 0.00332 -0.00025
Pd11 0.00112 -0.00367 -0.00064
Pd12 -0.00029 0.00155 -0.00014
Pd13 -0.00338 -0.00149 -0.00103
Pd14 0.00014 -0.00176 0.00030
Pd15 0.00001 0.00065 0.00032
Pd16 0.00060 0.00235 -0.00107
Pd17 0.00202 -0.00054 0.00303
Pd18 0.00005 -0.00075 0.00001
Pd19 -0.00175 0.00508 -0.00015
Pd20 -0.00180 -0.00105 -0.00058
Pd21 0.00036 0.00148 0.00050
Pd22 -0.00016 -0.00171 0.00004
Pd23 0.00058 0.00370 0.00017
Pd24 0.00326 -0.00346 0.00167
Os1 -0.00635 0.00055 -0.00286
Os2 0.04566 -0.00068 -0.02975
Os3 -0.03369 -0.00043 0.31581
Os4 -0.03418 -0.00059 -0.03415
Os5 0.00144 0.00437 0.00041
Os6 -0.00063 -0.00167 -0.00107
Os7 0.00072 0.00045 -0.00030
Os8 -0.00013 -0.00002 0.00044
Os9 -0.00293 0.00027 -0.00423
Os10 0.00080 0.00180 0.00035
Os11 0.00319 -0.00253 0.00305
Os12 -0.04780 -0.00153 -0.04286
Os13 0.00404 0.00062 -0.04836
Os14 0.05086 0.00121 -0.02522
Os15 0.00083 0.00283 0.00006
Os16 0.00027 0.00083 0.00172
Os17 0.00165 -0.00130 -0.00006
Os18 -0.00090 -0.00298 -0.00086
Os19 -0.00214 0.00092 0.00037
Os20 0.00030 -0.00184 0.00155
Os21 0.00424 0.00121 0.00076
Os22 0.00264 -0.00179 -0.00180
Os23 -0.00451 0.00430 -0.00451
Os24 0.00890 0.00397 -0.06820
Os25 -0.00015 0.00248 -0.00520
Os26 -0.00007 -0.00174 0.00092
Os27 0.00034 -0.00034 -0.00073
Os28 0.00121 -0.00034 -0.00014
Os29 -0.00050 -0.00659 -0.00008
Os30 -0.00388 0.00008 0.00268
Os31 0.00793 -0.00166 0.00013
Os32 -0.00033 0.00360 0.00363
Os33 0.00991 -0.00438 -0.00886
Os34 0.00546 0.00228 -0.04437
Os35 -0.00869 0.00037 -0.01134
Os36 -0.00110 -0.00039 -0.00057
Os37 -0.00121 0.00262 0.00102
Os38 0.00068 0.00014 -0.00052
Os39 0.00021 -0.00062 0.00029
Os40 -0.00251 -0.00191 0.00183

Os4 moved by 0.01499 -0.00058 0.00000
Pd1 0.00021 0.00106 0.00010
Pd2 -0.00245 -0.00308 -0.00077
Pd3 -0.00004 -0.00064 0.00016
Pd4 -0.00055 -0.00456 0.00037
Pd5 0.00390 -0.00336 0.00049
Pd6 0.00264 0.00184 -0.00126
Pd7 -0.00014 0.00249 0.00020
Pd8 -0.00338 0.00154 0.00005
Pd9 0.00046 -0.00075 0.00010
Pd10 -0.00034 0.00336 -0.00009
Pd11 0.00135 -0.00365 -0.00088
Pd12 -0.00032 0.00159 -0.00012
Pd13 -0.00350 -0.00141 -0.00154
Pd14 0.00004 -0.00183 0.00029
Pd15 -0.00037 0.00060 -0.00001
Pd16 0.00043 0.00245 -0.00134
Pd17 0.00219 -0.00056 0.00208
Pd18 0.00004 -0.00072 -0.00009
Pd19 -0.00196 0.00501 -0.00035
Pd20 -0.00159 -0.00111 -0.00036
Pd21 0.00025 0.00146 0.00051
Pd22 -0.00027 -0.00170 0.00016
Pd23 0.00010 0.00368 0.00010
Pd24 0.00117 -0.00346 0.00102
Os1 0.07914 -0.00214 -0.03766
Os2 0.01327 -0.00089 -0.00436
Os3 0.05928 -0.00262 0.04069
Os4 -0.31213 0.00833 -0.00237
Os5 -0.00313 0.00442 -0.00113
Os6 0.01298 -0.00171 0.00621
Os7 0.00144 0.00059 -0.00002
Os8 0.00218 0.00004 0.00111
Os9 0.00076 0.00018 -0.00285
Os10 0.00250 0.00184 -0.00101
Os11 0.01021 -0.00231 -0.00852
Os12 -0.00105 -0.00142 0.00201
Os13 0.00511 0.00087 0.01043
Os14 0.00432 0.00019 -0.00503
Os15 0.00205 0.00278 0.00079
Os16 0.00078 0.00075 -0.00361
Os17 0.00832 -0.00118 0.00111
Os18 -0.00397 -0.00311 -0.00151
Os19 -0.00199 0.00092 0.00005
Os20 0.01283 -0.00180 0.00438
Os21 0.00075 0.00125 -0.00021
Os22 -0.00076 -0.00189 0.00040
Os23 0.00219 0.00431 0.00094
Os24 0.00303 0.00364 -0.00304
Os25 0.00149 0.00138 -0.00770
Os26 -0.00049 -0.00160 0.00040
Os27 0.00210 -0.00033 -0.00024
Os28 0.00200 -0.00021 -0.00039
Os29 -0.00093 -0.00669 0.00013
Os30 -0.00294 0.00019 0.00330
Os31 0.00044 -0.00159 -0.00159
Os32 0.03759 0.00306 0.05177
Os33 -0.00019 -0.00425 -0.00071
Os34 0.04756 0.00172 -0.04056
Os35 0.00371 -0.00059 -0.00555
Os36 -0.00263 -0.00043 -0.00153
Os37 -0.00037 0.00243 0.00090
Os38 0.01229 0.00022 0.00045
Os39 -0.00420 -0.00059 0.00105
Os40 0.00857 -0.00197 0.00463

Os4 moved by -0.01499 0.00058 0.00000
Pd1 -0.00011 0.00111 0.00018
Pd2 -0.00194 -0.00319 -0.00116
Pd3 -0.00031 -0.00063 0.00031
Pd4 -0.00042 -0.00462 0.00025
Pd5 0.00318 -0.00337 0.00010
Pd6 0.00221 0.00190 -0.00218
Pd7 -0.00031 0.00244 0.00004
Pd8 -0.00340 0.00157 0.00059
Pd9 0.00052 -0.00069 0.00006
Pd10 -0.00011 0.00336 -0.00045
Pd11 0.00074 -0.00375 -0.00041
Pd12 -0.00036 0.00160 -0.00014
Pd13 -0.00289 -0.00152 -0.00068
Pd14 0.00020 -0.00183 0.00009
Pd15 -0.00015 0.00060 0.00040
Pd16 0.00060 0.00246 -0.00044
Pd17 0.00209 -0.00051 0.00379
Pd18 0.00011 -0.00071 -0.00010
Pd19 -0.00168 0.00511 -0.00020
Pd20 -0.00158 -0.00096 -0.00072
Pd21 0.00056 0.00148 0.00073
Pd22 0.00010 -0.00172 0.00007
Pd23 0.00117 0.00372 0.00002
Pd24 0.00498 -0.00355 -0.00012
Os1 -0.07073 0.00312 0.03575
Os2 -0.01422 -0.00055 0.00378
Os3 -0.06596 0.00253 -0.04381
Os4 0.31170 -0.00970 0.00341
Os5 0.00566 0.00449 0.00095
Os6 -0.01289 -0.00159 -0.00568
Os7 0.00093 0.00050 0.00061
Os8 -0.00233 -0.00014 -0.00037
Os9 -0.00653 0.00038 -0.00514
Os10 -0.00010 0.00189 0.00155
Os11 -0.00871 -0.00250 0.00832
Os12 0.00010 -0.00154 -0.00431
Os13 -0.00475 0.00039 -0.00944
Os14 -0.00697 0.00205 0.00613
Os15 -0.00084 0.00275 0.00056
Os16 -0.00099 0.00079 0.00405
Os17 -0.00609 -0.00145 -0.00066
Os18 0.00408 -0.00309 0.00030
Os19 -0.00328 0.00095 -0.00014
Os20 -0.01324 -0.00183 -0.00324
Os21 0.00822 0.00129 0.00162
Os22 0.00222 -0.00167 -0.00044
Os23 -0.00483 0.00415 -0.00167
Os24 -0.00159 0.00403 0.00245
Os25 -0.00342 0.00354 0.00706
Os26 0.00015 -0.00170 0.00093
Os27 -0.00419 -0.00045 0.00118
Os28 -0.00019 -0.00034 -0.00074
Os29 0.00017 -0.00652 0.00079
Os30 -0.00433 0.00007 0.00229
Os31 0.00496 -0.00154 0.00278
Os32 -0.03482 0.00396 -0.04933
Os33 -0.00134 -0.00444 -0.00071
Os34 -0.05207 0.00287 0.04261
Os35 -0.00485 0.00133 0.00516
Os36 0.00036 -0.00041 0.00089
Os37 -0.00085 0.00273 -0.00110
Os38 -0.01107 0.00009 -0.00161
Os39 0.00397 -0.00068 -0.00148
Os40 -0.00450 -0.00207 -0.00332

Os4 moved by -0.00167 0.00000 0.01491
Pd1 0.00007 0.00113 0.00012
Pd2 -0.00216 -0.00318 -0.00101
Pd3 -0.00020 -0.00068 0.00017
Pd4 -0.00047 -0.00466 0.00017
Pd5 0.00334 -0.00341 0.00020
Pd6 0.00202 0.00192 -0.00178
Pd7 -0.00024 0.00242 0.00010
Pd8 -0.00336 0.00157 0.00033
Pd9 0.00059 -0.00070 0.00010
Pd10 -0.00016 0.00340 -0.00029
Pd11 0.00114 -0.00362 -0.00053
Pd12 -0.00045 0.00159 -0.00006
Pd13 -0.00323 -0.00145 -0.00105
Pd14 0.00018 -0.00185 0.00014
Pd15 -0.00027 0.00057 0.00012
Pd16 0.00043 0.00234 -0.00076
Pd17 0.00225 -0.00051 0.00300
Pd18 0.00012 -0.00071 0.00003
Pd19 -0.00191 0.00503 -0.00002
Pd20 -0.00159 -0.00103 -0.00051
Pd21 0.00036 0.00156 0.00062
Pd22 0.00003 -0.00166 0.00012
Pd23 0.00065 0.00372 0.00016
Pd24 0.00354 -0.00347 0.00045
Os1 -0.04371 0.00057 0.02460
Os2 0.00372 -0.00059 0.00216
Os3 0.03809 -0.00030 0.03512
Os4 0.03151 -0.00054 -0.32045
Os5 0.00115 0.00445 -0.00103
Os6 -0.00558 -0.00158 0.00353
Os7 0.00117 0.00052 -0.00102
Os8 -0.00070 0.00000 0.00066
Os9 -0.00250 0.00035 -0.00379
Os10 0.00017 0.00188 0.00073
Os11 -0.00905 -0.00232 0.00987
Os12 -0.00038 -0.00152 -0.00404
Os13 0.00863 0.00073 0.01218
Os14 -0.00859 0.00111 0.04611
Os15 0.00030 0.00284 0.00097
Os16 -0.00022 0.00064 -0.00336
Os17 0.00092 -0.00136 -0.00015
Os18 -0.00042 -0.00320 -0.00034
Os19 -0.00321 0.00091 0.00078
Os20 -0.00156 -0.00176 -0.00056
Os21 0.00493 0.00125 0.00093
Os22 0.00267 -0.00179 0.00555
Os23 -0.00217 0.00413 0.00064
Os24 -0.00141 0.00389 0.00460
Os25 -0.00802 0.00236 0.06834
Os26 0.00031 -0.00160 0.00039
Os27 -0.00012 -0.00030 0.00193
Os28 0.00170 -0.00021 -0.00005
Os29 -0.00017 -0.00658 0.00000
Os30 -0.00361 0.00008 0.00230
Os31 0.00363 -0.00166 0.00101
Os32 0.04405 0.00355 0.04044
Os33 -0.00247 -0.00436 -0.00275
Os34 -0.05094 0.00228 0.02419
Os35 -0.00408 0.00037 0.05313
Os36 -0.00103 -0.00047 0.00051
Os37 0.00355 0.00255 -0.00252
Os38 0.00155 0.00015 -0.00149
Os39 -0.00052 -0.00071 0.00039
Os40 0.00180 -0.00207 0.00065

Os4 moved by 0.00167 0.00000 -0.01491
Pd1 0.00003 0.00104 0.00018
Pd2 -0.00225 -0.00309 -0.00092
Pd3 -0.00014 -0.00059 0.00030
Pd4 -0.00050 -0.00452 0.00045
Pd5 0.00371 -0.00332 0.00040
Pd6 0.00285 0.00182 -0.00165
Pd7 -0.00022 0.00251 0.00014
Pd8 -0.00342 0.00154 0.00031
Pd9 0.00039 -0.00074 0.00006
Pd10 -0.00028 0.00332 -0.00025
Pd11 0.00096 -0.00378 -0.00076
Pd12 -0.00022 0.00159 -0.00020
Pd13 -0.00317 -0.00148 -0.00116
Pd14 0.00006 -0.00181 0.00023
Pd15 -0.00025 0.00063 0.00026
Pd16 0.00058 0.00256 -0.00103
Pd17 0.00207 -0.00057 0.00285
Pd18 0.00004 -0.00072 -0.00021
Pd19 -0.00174 0.00509 -0.00055
Pd20 -0.00158 -0.00105 -0.00057
Pd21 0.00045 0.00137 0.00062
Pd22 -0.00020 -0.00176 0.00011
Pd23 0.00063 0.00369 -0.00005
Pd24 0.00260 -0.00354 0.00047
Os1 0.04673 0.00065 -0.02445
Os2 -0.00383 -0.00084 -0.00250
Os3 -0.04058 -0.00004 -0.03563
Os4 -0.03216 -0.00083 0.31992
Os5 0.00124 0.00446 0.00085
Os6 0.00471 -0.00171 -0.00310
Os7 0.00128 0.00056 0.00168
Os8 0.00061 -0.00010 0.00006
Os9 -0.00321 0.00020 -0.00424
Os10 0.00220 0.00185 -0.00010
Os11 0.01075 -0.00247 -0.01037
Os12 -0.00018 -0.00144 0.00197
Os13 -0.00843 0.00052 -0.01157
Os14 0.00679 0.00116 -0.05205
Os15 0.00092 0.00269 0.00042
Os16 -0.00039 0.00089 0.00393
Os17 0.00128 -0.00127 0.00061
Os18 0.00064 -0.00300 -0.00091
Os19 -0.00206 0.00097 -0.00087
Os20 0.00096 -0.00189 0.00164
Os21 0.00410 0.00128 0.00047
Os22 -0.00090 -0.00177 -0.00497
Os23 -0.00029 0.00433 -0.00135
Os24 0.00262 0.00379 -0.00484
Os25 0.00611 0.00256 -0.06884
Os26 -0.00067 -0.00170 0.00095
Os27 -0.00221 -0.00047 -0.00101
Os28 0.00008 -0.00034 -0.00104
Os29 -0.00055 -0.00664 0.00092
Os30 -0.00365 0.00019 0.00328
Os31 0.00163 -0.00146 0.00022
Os32 -0.04240 0.00350 -0.03973
Os33 0.00127 -0.00432 0.00128
Os34 0.04878 0.00227 -0.02420
Os35 0.00230 0.00034 -0.04665
Os36 -0.00123 -0.00037 -0.00115
Os37 -0.00495 0.00259 0.00226
Os38 -0.00022 0.00017 0.00026
Os39 0.00029 -0.00056 -0.00079
Os40 0.00221 -0.00197 0.00059

Os5 moved by 0.01499 -0.00058 0.00000
Pd1 0.00013 0.00108 -0.00001
Pd2 0.01318 -0.00347 0.00647
Pd3 -0.00166 -0.00070 0.00047
Pd4 0.00007 -0.00460 0.00050
Pd5 0.00354 -0.00335 0.00033
Pd6 0.00230 0.00196 -0.00188
Pd7 -0.00060 0.00249 0.00006
Pd8 0.00111 0.00160 0.00143
Pd9 0.00002 -0.00070 -0.00053
Pd10 -0.00042 0.00331 -0.00011
Pd11 0.00097 -0.00368 -0.00090
Pd12 0.00013 0.00158 0.00006
Pd13 0.00180 -0.00150 -0.00364
Pd14 0.00106 -0.00178 -0.00074
Pd15 -0.00006 0.00066 0.00034
Pd16 0.00053 0.00241 -0.00076
Pd17 0.00214 -0.00053 0.00321
Pd18 0.00063 -0.00078 0.00008
Pd19 0.00173 0.00520 0.00229
Pd20 -0.00099 -0.00108 -0.00129
Pd21 0.00241 0.00153 0.00173
Pd22 -0.00034 -0.00169 -0.00038
Pd23 0.00050 0.00369 0.00010
Pd24 0.00361 -0.00349 0.00026
Os1 0.00159 0.00062 0.00102
Os2 -0.00147 -0.00073 -0.00120
Os3 0.00448 -0.00019 0.00032
Os4 -0.00459 -0.00061 -0.00007
Os5 -0.35951 0.01408 0.00647
Os6 0.00137 -0.00159 -0.00080
Os7 0.01190 0.00032 0.00556
Os8 0.07994 -0.00278 -0.03773
Os9 0.10108 -0.00236 0.03206
Os10 0.00200 0.00178 -0.00003
Os11 -0.00363 -0.00235 0.00018
Os12 0.00063 -0.00148 0.00013
Os13 0.00059 0.00053 0.00085
Os14 -0.00363 0.00118 -0.00044
Os15 -0.00220 0.00165 -0.00347
Os16 0.01307 0.00091 0.00274
Os17 0.00029 -0.00131 -0.00016
Os18 0.03333 -0.00351 0.04965
Os19 0.07219 0.00037 -0.03958
Os20 -0.00092 -0.00180 0.00042
Os21 0.00400 0.00137 0.00057
Os22 0.00146 -0.00177 -0.00086
Os23 -0.00186 0.00413 -0.00035
Os24 -0.00017 0.00388 -0.00103
Os25 -0.00132 0.00253 0.00032
Os26 0.00117 -0.00257 -0.00573
Os27 -0.00034 -0.00043 0.00146
Os28 0.00323 -0.00034 -0.00125
Os29 -0.00058 -0.00675 0.00270
Os30 0.00116 0.00014 -0.00177
Os31 0.00231 -0.00158 0.00118
Os32 -0.00316 0.00351 -0.00100
Os33 0.00010 -0.00433 -0.00078
Os34 0.00037 0.00224 0.00001
Os35 0.00076 0.00032 0.00009
Os36 -0.00330 -0.00168 -0.00322
Os37 0.00522 0.00263 0.00040
Os38 0.00216 0.00023 -0.00291
Os39 0.00902 -0.00037 -0.01118
Os40 0.00149 -0.00204 0.00032

Os5 moved by -0.01499 0.00058 0.00000
Pd1 -0.00003 0.00108 0.00029
Pd2 -0.01760 -0.00279 -0.00843
Pd3 0.00134 -0.00056 0.00000
Pd4 -0.00106 -0.00458 0.00013
Pd5 0.00351 -0.00338 0.00025
Pd6 0.00256 0.00178 -0.00158
Pd7 0.00015 0.00244 0.00019
Pd8 -0.00743 0.00151 -0.00085
Pd9 0.00095 -0.00074 0.00069
Pd10 -0.00003 0.00340 -0.00043
Pd11 0.00112 -0.00372 -0.00038
Pd12 -0.00081 0.00161 -0.00031
Pd13 -0.00817 -0.00144 0.00140
Pd14 -0.00079 -0.00187 0.00112
Pd15 -0.00046 0.00054 0.00004
Pd16 0.00049 0.00249 -0.00103
Pd17 0.00218 -0.00055 0.00265
Pd18 -0.00050 -0.00065 -0.00028
Pd19 -0.00528 0.00492 -0.00274
Pd20 -0.00220 -0.00099 0.00019
Pd21 -0.00163 0.00140 -0.00049
Pd22 0.00017 -0.00173 0.00061
Pd23 0.00079 0.00372 0.00003
Pd24 0.00258 -0.00351 0.00066
Os1 -0.00108 0.00060 -0.00091
Os2 0.00072 -0.00071 0.00054
Os3 -0.00466 -0.00014 -0.00030
Os4 0.00419 -0.00076 0.00101
Os5 0.35898 -0.00521 -0.00681
Os6 -0.00169 -0.00170 0.00100
Os7 -0.00972 0.00076 -0.00502
Os8 -0.08838 0.00293 0.04047
Os9 -0.09847 0.00266 -0.03618
Os10 0.00043 0.00195 0.00061
Os11 0.00470 -0.00243 -0.00033
Os12 -0.00166 -0.00148 -0.00230
Os13 0.00004 0.00072 0.00021
Os14 0.00122 0.00108 0.00004
Os15 0.00337 0.00387 0.00566
Os16 -0.01315 0.00064 -0.00209
Os17 0.00202 -0.00133 0.00057
Os18 -0.03651 -0.00265 -0.05329
Os19 -0.07165 0.00150 0.03651
Os20 0.00038 -0.00184 0.00071
Os21 0.00505 0.00116 0.00080
Os22 0.00008 -0.00178 0.00099
Os23 -0.00074 0.00433 -0.00037
Os24 0.00166 0.00379 0.00053
Os25 -0.00066 0.00239 -0.00072
Os26 -0.00160 -0.00073 0.00724
Os27 -0.00188 -0.00035 -0.00059
Os28 -0.00148 -0.00022 0.00007
Os29 -0.00017 -0.00645 -0.00164
Os30 -0.00847 0.00012 0.00743
Os31 0.00308 -0.00155 0.00012
Os32 0.00302 0.00353 0.00114
Os33 -0.00134 -0.00435 -0.00073
Os34 -0.00064 0.00232 -0.00020
Os35 -0.00195 0.00039 0.00012
Os36 0.00152 0.00084 0.00107
Os37 -0.00684 0.00251 -0.00062
Os38 -0.00049 0.00009 0.00174
Os39 -0.00965 -0.00088 0.01087
Os40 0.00258 -0.00200 0.00091

Os5 moved by -0.00167 0.00000 0.01491
Pd1 0.00000 0.00118 0.00005
Pd2 0.00213 -0.00319 0.00111
Pd3 0.00047 -0.00069 0.00071
Pd4 -0.00058 -0.00473 0.00063
Pd5 0.00365 -0.00334 0.00033
Pd6 0.00249 0.00184 -0.00134
Pd7 -0.00020 0.00248 0.00022
Pd8 -0.00388 0.00160 0.00439
Pd9 -0.00027 -0.00074 0.00034
Pd10 -0.00019 0.00338 -0.00042
Pd11 0.00108 -0.00374 -0.00050
Pd12 -0.00041 0.00154 0.00005
Pd13 -0.00816 -0.00148 0.00134
Pd14 -0.00074 -0.00176 0.00016
Pd15 -0.00037 0.00060 0.00012
Pd16 0.00034 0.00248 -0.00078
Pd17 0.00184 -0.00039 0.00293
Pd18 0.00036 -0.00067 -0.00025
Pd19 0.00294 0.00512 0.00835
Pd20 -0.00100 -0.00112 -0.00210
Pd21 0.00059 0.00151 0.00096
Pd22 -0.00012 -0.00170 -0.00013
Pd23 0.00069 0.00384 -0.00017
Pd24 0.00323 -0.00362 0.00006
Os1 0.00038 0.00060 -0.00005
Os2 -0.00080 -0.00072 -0.00002
Os3 0.00029 -0.00018 -0.00037
Os4 -0.00073 -0.00066 -0.00053
Os5 0.04798 0.00464 -0.33924
Os6 -0.00139 -0.00170 -0.00071
Os7 -0.00063 0.00054 0.00689
Os8 -0.05609 -0.00009 0.02365
Os9 0.05364 0.00011 0.02224
Os10 0.00122 0.00199 0.00052
Os11 -0.00002 -0.00242 0.00015
Os12 0.00015 -0.00150 -0.00122
Os13 -0.00059 0.00056 0.00115
Os14 0.00042 0.00115 -0.00007
Os15 0.00053 0.00264 0.05786
Os16 -0.00146 0.00072 -0.00123
Os17 0.00462 -0.00146 -0.00411
Os18 0.04909 -0.00305 0.04350
Os19 -0.06572 0.00088 0.02582
Os20 -0.00052 -0.00182 0.00013
Os21 0.00478 0.00118 0.00067
Os22 0.00122 -0.00181 -0.00050
Os23 -0.00125 0.00431 -0.00064
Os24 0.00136 0.00386 -0.00042
Os25 -0.00168 0.00247 -0.00010
Os26 -0.00828 -0.00148 0.05849
Os27 -0.00009 -0.00023 0.00177
Os28 0.00012 -0.00019 0.00063
Os29 0.00186 -0.00661 0.00170
Os30 -0.00803 0.00026 0.01355
Os31 0.00311 -0.00162 0.00115
Os32 -0.00085 0.00349 -0.00022
Os33 -0.00040 -0.00432 -0.00074
Os34 -0.00037 0.00230 0.00038
Os35 -0.00105 0.00044 0.00063
Os36 -0.02035 -0.00054 0.06399
Os37 0.00172 0.00265 -0.00023
Os38 0.00105 0.00013 -0.00398
Os39 -0.00859 -0.00076 0.01306
Os40 0.00147 -0.00217 0.00042

Os5 moved by 0.00167 0.00000 -0.01491
Pd1 0.00010 0.00099 0.00025
Pd2 -0.00663 -0.00307 -0.00311
Pd3 -0.00076 -0.00058 -0.00028
Pd4 -0.00039 -0.00445 0.00001
Pd5 0.00339 -0.00340 0.00027
Pd6 0.00238 0.00190 -0.00211
Pd7 -0.00027 0.00246 0.00002
Pd8 -0.00312 0.00151 -0.00381
Pd9 0.00126 -0.00070 -0.00018
Pd10 -0.00025 0.00334 -0.00012
Pd11 0.00102 -0.00368 -0.00079
Pd12 -0.00028 0.00164 -0.00029
Pd13 0.00185 -0.00146 -0.00360
Pd14 0.00103 -0.00189 0.00020
Pd15 -0.00015 0.00060 0.00027
Pd16 0.00066 0.00243 -0.00101
Pd17 0.00248 -0.00069 0.00292
Pd18 -0.00023 -0.00076 0.00005
Pd19 -0.00647 0.00501 -0.00854
Pd20 -0.00218 -0.00095 0.00106
Pd21 0.00014 0.00142 0.00025
Pd22 -0.00004 -0.00173 0.00037
Pd23 0.00059 0.00357 0.00029
Pd24 0.00294 -0.00339 0.00086
Os1 0.00012 0.00062 0.00011
Os2 0.00007 -0.00072 -0.00057
Os3 -0.00047 -0.00016 0.00044
Os4 0.00035 -0.00071 0.00145
Os5 -0.04522 0.00427 0.34074
Os6 0.00087 -0.00159 0.00086
Os7 0.00409 0.00054 -0.00639
Os8 0.05284 -0.00001 -0.02287
Os9 -0.05766 0.00045 -0.02996
Os10 0.00121 0.00173 0.00005
Os11 0.00107 -0.00236 -0.00033
Os12 -0.00122 -0.00146 -0.00098
Os13 0.00113 0.00069 -0.00015
Os14 -0.00263 0.00112 -0.00032
Os15 0.00123 0.00289 -0.06253
Os16 0.00119 0.00082 0.00184
Os17 -0.00216 -0.00116 0.00458
Os18 -0.05136 -0.00315 -0.04535
Os19 0.06282 0.00100 -0.02624
Os20 -0.00001 -0.00182 0.00103
Os21 0.00425 0.00136 0.00069
Os22 0.00028 -0.00174 0.00060
Os23 -0.00128 0.00415 -0.00004
Os24 0.00009 0.00381 -0.00007
Os25 -0.00026 0.00245 -0.00034
Os26 0.00796 -0.00183 -0.05694
Os27 -0.00213 -0.00055 -0.00083
Os28 0.00177 -0.00037 -0.00177
Os29 -0.00281 -0.00660 -0.00122
Os30 0.00115 0.00001 -0.00846
Os31 0.00228 -0.00151 0.00013
Os32 0.00050 0.00355 0.00036
Os33 -0.00085 -0.00436 -0.00078
Os34 0.00009 0.00226 -0.00055
Os35 -0.00008 0.00027 -0.00037
Os36 0.01740 -0.00031 -0.05931
Os37 -0.00315 0.00250 -0.00003
Os38 0.00098 0.00018 0.00275
Os39 0.00786 -0.00051 -0.01300
Os40 0.00260 -0.00186 0.00079

Os6 moved by 0.01499 -0.00058 0.00000
Pd1 0.00013 0.00113 0.00009
Pd2 -0.00223 -0.00312 -0.00153
Pd3 -0.00006 -0.00067 0.00010
Pd4 -0.00039 -0.00459 0.00022
Pd5 0.00392 -0.00334 -0.00014
Pd6 0.00263 0.00184 -0.00191
Pd7 -0.00028 0.00243 0.00005
Pd8 -0.00363 0.00154 0.00112
Pd9 0.00035 -0.00070 0.00025
Pd10 -0.00020 0.00337 -0.00021
Pd11 0.00107 -0.00372 -0.00092
Pd12 -0.00037 0.00160 -0.00018
Pd13 -0.00328 -0.00147 -0.00092
Pd14 0.00026 -0.00187 0.00022
Pd15 -0.00031 0.00060 0.00029
Pd16 0.00042 0.00244 -0.00055
Pd17 0.00314 -0.00052 0.00339
Pd18 0.00009 -0.00073 -0.00005
Pd19 -0.00347 0.00509 0.00010
Pd20 -0.00182 -0.00101 -0.00089
Pd21 0.00032 0.00146 0.00048
Pd22 0.00005 -0.00169 0.00012
Pd23 0.00066 0.00373 0.00035
Pd24 0.00298 -0.00353 0.00010
Os1 0.06827 -0.00210 0.04835
Os2 0.00109 -0.00067 -0.00165
Os3 -0.00051 -0.00022 0.00051
Os4 0.01262 -0.00076 -0.00327
Os5 0.00277 0.00456 -0.00104
Os6 -0.32439 0.00749 -0.00312
Os7 0.07941 -0.00196 -0.03899
Os8 0.01409 -0.00021 0.00700
Os9 -0.00371 0.00031 -0.00266
Os10 0.00094 0.00184 0.00010
Os11 0.00662 -0.00220 0.00932
Os12 -0.00522 -0.00146 -0.00108
Os13 0.00643 0.00054 0.00191
Os14 0.00013 0.00120 0.00361
Os15 0.00587 0.00279 0.00295
Os16 0.00459 -0.00019 -0.00627
Os17 0.01093 -0.00119 -0.00873
Os18 0.00123 -0.00307 -0.00397
Os19 -0.00595 0.00091 -0.00279
Os20 -0.00229 -0.00177 -0.00073
Os21 0.00446 0.00129 0.00174
Os22 0.00099 -0.00184 -0.00169
Os23 -0.00048 0.00421 0.00057
Os24 0.00181 0.00379 -0.00070
Os25 0.00116 0.00252 0.00076
Os26 0.00134 -0.00162 0.00203
Os27 0.00181 -0.00147 -0.00640
Os28 0.00157 -0.00044 0.00122
Os29 0.00215 -0.00651 -0.00224
Os30 -0.00358 0.00005 0.00259
Os31 0.00096 -0.00167 0.00020
Os32 0.05264 0.00288 -0.04575
Os33 -0.00482 -0.00433 -0.00134
Os34 0.01177 0.00234 0.00030
Os35 0.00242 0.00042 0.00088
Os36 0.00806 -0.00047 0.00096
Os37 0.00419 0.00174 -0.00532
Os38 0.03558 -0.00047 0.05019
Os39 0.00147 -0.00057 0.00117
Os40 0.00352 -0.00198 0.00179

Os6 moved by -0.01499 0.00058 0.00000
Pd1 -0.00004 0.00104 0.00019
Pd2 -0.00217 -0.00315 -0.00041
Pd3 -0.00029 -0.00060 0.00036
Pd4 -0.00059 -0.00459 0.00041
Pd5 0.00315 -0.00338 0.00074
Pd6 0.00222 0.00190 -0.00155
Pd7 -0.00017 0.00251 0.00019
Pd8 -0.00314 0.00157 -0.00047
Pd9 0.00062 -0.00075 -0.00009
Pd10 -0.00025 0.00335 -0.00033
Pd11 0.00103 -0.00368 -0.00038
Pd12 -0.00030 0.00158 -0.00006
Pd13 -0.00311 -0.00146 -0.00128
Pd14 -0.00002 -0.00179 0.00016
Pd15 -0.00022 0.00060 0.00009
Pd16 0.00057 0.00247 -0.00124
Pd17 0.00118 -0.00055 0.00249
Pd18 0.00008 -0.00070 -0.00013
Pd19 -0.00018 0.00503 -0.00063
Pd20 -0.00136 -0.00106 -0.00020
Pd21 0.00048 0.00148 0.00076
Pd22 -0.00022 -0.00174 0.00011
Pd23 0.00062 0.00368 -0.00022
Pd24 0.00319 -0.00348 0.00082
Os1 -0.07487 0.00357 -0.05173
Os2 -0.00180 -0.00078 0.00101
Os3 0.00043 -0.00012 -0.00039
Os4 -0.01325 -0.00062 0.00418
Os5 -0.00030 0.00435 0.00089
Os6 0.32552 -0.01080 0.00378
Os7 -0.06949 0.00281 0.03752
Os8 -0.01376 0.00013 -0.00612
Os9 -0.00202 0.00024 -0.00538
Os10 0.00145 0.00188 0.00050
Os11 -0.00565 -0.00259 -0.00933
Os12 0.00417 -0.00150 -0.00112
Os13 -0.00577 0.00070 -0.00083
Os14 -0.00260 0.00106 -0.00420
Os15 -0.00451 0.00274 -0.00150
Os16 -0.00506 0.00171 0.00812
Os17 -0.00838 -0.00146 0.00918
Os18 -0.00133 -0.00312 0.00278
Os19 0.00066 0.00097 0.00258
Os20 0.00182 -0.00187 0.00187
Os21 0.00456 0.00125 -0.00033
Os22 0.00043 -0.00171 0.00170
Os23 -0.00205 0.00426 -0.00127
Os24 -0.00037 0.00387 0.00019
Os25 -0.00315 0.00240 -0.00120
Os26 -0.00167 -0.00168 -0.00067
Os27 -0.00399 0.00070 0.00715
Os28 0.00014 -0.00013 -0.00252
Os29 -0.00279 -0.00669 0.00312
Os30 -0.00368 0.00021 0.00297
Os31 0.00438 -0.00145 0.00108
Os32 -0.05741 0.00421 0.04824
Os33 0.00343 -0.00434 -0.00019
Os34 -0.01187 0.00222 -0.00055
Os35 -0.00397 0.00028 -0.00064
Os36 -0.01038 -0.00038 -0.00157
Os37 -0.00542 0.00343 0.00438
Os38 -0.03159 0.00074 -0.04892
Os39 -0.00153 -0.00069 -0.00156
Os40 0.00058 -0.00206 -0.00053

Os6 moved by -0.00167 0.00000 0.01491
Pd1 0.00002 0.00106 0.00015
Pd2 -0.00212 -0.00318 -0.00099
Pd3 -0.00018 -0.00066 0.00021
Pd4 -0.00056 -0.00468 0.00023
Pd5 0.00336 -0.00344 0.00037
Pd6 0.00223 0.00192 -0.00189
Pd7 -0.00019 0.00245 0.00010
Pd8 -0.00350 0.00162 0.00065
Pd9 0.00048 -0.00070 0.00004
Pd10 -0.00012 0.00341 -0.00044
Pd11 0.00113 -0.00364 -0.00063
Pd12 -0.00029 0.00156 -0.00005
Pd13 -0.00323 -0.00146 -0.00127
Pd14 0.00021 -0.00185 0.00015
Pd15 -0.00039 0.00054 0.00017
Pd16 0.00049 0.00242 -0.00089
Pd17 0.00215 -0.00058 0.00310
Pd18 0.00006 -0.00070 -0.00003
Pd19 -0.00200 0.00510 0.00005
Pd20 -0.00153 -0.00108 -0.00046
Pd21 0.00036 0.00158 0.00071
Pd22 -0.00008 -0.00163 0.00018
Pd23 0.00073 0.00373 0.00012
Pd24 0.00309 -0.00352 0.00044
Os1 0.03988 0.00058 0.03865
Os2 0.00066 -0.00071 -0.00110
Os3 0.00005 -0.00032 0.00121
Os4 0.00453 -0.00062 0.00494
Os5 0.00016 0.00446 -0.00079
Os6 0.03266 -0.00170 -0.32939
Os7 -0.04203 0.00053 0.02684
Os8 -0.00494 0.00006 0.00304
Os9 -0.00316 0.00020 -0.00365
Os10 0.00036 0.00190 0.00151
Os11 0.00826 -0.00251 0.01120
Os12 0.00077 -0.00136 -0.00082
Os13 -0.00036 0.00069 -0.00089
Os14 -0.00066 0.00112 -0.00302
Os15 0.00115 0.00286 -0.00019
Os16 -0.00620 0.00095 0.04703
Os17 -0.00686 -0.00133 0.01012
Os18 -0.00066 -0.00318 -0.00340
Os19 -0.00325 0.00094 0.00005
Os20 -0.00006 -0.00173 0.00027
Os21 0.00476 0.00119 0.00113
Os22 -0.00066 -0.00175 0.00437
Os23 -0.00214 0.00413 -0.00161
Os24 0.00040 0.00388 0.00073
Os25 -0.00260 0.00250 0.00119
Os26 -0.00002 -0.00162 0.00076
Os27 -0.00838 -0.00048 0.06689
Os28 0.00140 -0.00030 0.00510
Os29 0.00117 -0.00661 0.00237
Os30 -0.00343 0.00005 0.00278
Os31 0.00244 -0.00153 0.00161
Os32 -0.05492 0.00351 0.03012
Os33 -0.00129 -0.00442 -0.00139
Os34 0.00056 0.00230 -0.00111
Os35 -0.00416 0.00023 -0.00401
Os36 -0.00021 -0.00042 -0.00033
Os37 -0.00500 0.00276 0.05407
Os38 0.04560 0.00011 0.03939
Os39 0.00362 -0.00068 -0.00366
Os40 0.00243 -0.00199 -0.00008

Os6 moved by 0.00167 0.00000 -0.01491
Pd1 0.00007 0.00110 0.00015
Pd2 -0.00230 -0.00309 -0.00093
Pd3 -0.00016 -0.00061 0.00025
Pd4 -0.00041 -0.00450 0.00040
Pd5 0.00369 -0.00329 0.00023
Pd6 0.00261 0.00181 -0.00157
Pd7 -0.00027 0.00248 0.00015
Pd8 -0.00330 0.00149 0.00001
Pd9 0.00050 -0.00074 0.00012
Pd10 -0.00032 0.00331 -0.00011
Pd11 0.00097 -0.00377 -0.00065
Pd12 -0.00039 0.00162 -0.00020
Pd13 -0.00318 -0.00148 -0.00093
Pd14 0.00002 -0.00181 0.00023
Pd15 -0.00013 0.00066 0.00021
Pd16 0.00051 0.00249 -0.00091
Pd17 0.00215 -0.00050 0.00274
Pd18 0.00010 -0.00073 -0.00015
Pd19 -0.00162 0.00502 -0.00058
Pd20 -0.00164 -0.00100 -0.00065
Pd21 0.00045 0.00136 0.00054
Pd22 -0.00009 -0.00179 0.00004
Pd23 0.00056 0.00368 0.00001
Pd24 0.00309 -0.00349 0.00047
Os1 -0.04167 0.00063 -0.03920
Os2 -0.00145 -0.00074 0.00049
Os3 -0.00027 -0.00001 -0.00109
Os4 -0.00442 -0.00076 -0.00384
Os5 0.00229 0.00444 0.00077
Os6 -0.03280 -0.00160 0.32833
Os7 0.04692 0.00055 -0.02626
Os8 0.00422 -0.00015 -0.00236
Os9 -0.00254 0.00035 -0.00444
Os10 0.00209 0.00183 -0.00090
Os11 -0.00753 -0.00228 -0.01182
Os12 -0.00192 -0.00160 -0.00139
Os13 0.00094 0.00056 0.00188
Os14 -0.00126 0.00114 0.00280
Os15 0.00015 0.00267 0.00164
Os16 0.00655 0.00060 -0.05190
Os17 0.00955 -0.00130 -0.01002
Os18 0.00025 -0.00301 0.00231
Os19 -0.00187 0.00093 -0.00028
Os20 -0.00034 -0.00191 0.00091
Os21 0.00424 0.00134 0.00023
Os22 0.00182 -0.00179 -0.00392
Os23 -0.00043 0.00434 0.00088
Os24 0.00104 0.00380 -0.00120
Os25 0.00075 0.00242 -0.00156
Os26 -0.00033 -0.00169 0.00065
Os27 0.00627 -0.00029 -0.06601
Os28 0.00062 -0.00025 -0.00585
Os29 -0.00203 -0.00660 -0.00144
Os30 -0.00384 0.00021 0.00280
Os31 0.00296 -0.00158 -0.00032
Os32 0.05275 0.00354 -0.02976
Os33 -0.00001 -0.00426 -0.00013
Os34 -0.00083 0.00226 0.00088
Os35 0.00300 0.00049 0.00427
Os36 -0.00195 -0.00042 -0.00043
Os37 0.00302 0.00239 -0.04816
Os38 -0.04257 0.00019 -0.03999
Os39 -0.00395 -0.00059 0.00333
Os40 0.00167 -0.00206 0.00125

Os7 moved by 0.01499 -0.00058 0.00000
Pd1 0.00007 0.00113 0.00013
Pd2 -0.00254 -0.00313 -0.00041
Pd3 -0.00053 -0.00061 0.00003
Pd4 -0.00050 -0.00463 0.00037
Pd5 0.00333 -0.00339 0.00027
Pd6 0.00214 0.00184 -0.00182
Pd7 -0.00019 0.00244 0.00016
Pd8 -0.00428 0.00154 0.00017
Pd9 0.00072 -0.00070 -0.00012
Pd10 -0.00014 0.00335 -0.00032
Pd11 0.00097 -0.00377 -0.00065
Pd12 -0.00050 0.00159 0.00002
Pd13 -0.00383 -0.00142 -0.00109
Pd14 -0.00032 -0.00180 0.00035
Pd15 -0.00025 0.00062 0.00009
Pd16 0.00047 0.00245 -0.00095
Pd17 0.00199 -0.00048 0.00287
Pd18 0.00002 -0.00071 -0.00020
Pd19 0.00033 0.00506 0.00068
Pd20 -0.00094 -0.00106 -0.00078
Pd21 0.00038 0.00148 0.00091
Pd22 -0.00008 -0.00174 0.00010
Pd23 0.00072 0.00371 0.00001
Pd24 0.00370 -0.00351 0.00041
Os1 0.01275 0.00057 0.00523
Os2 -0.00436 -0.00079 -0.00035
Os3 0.00292 -0.00009 0.00088
Os4 0.00002 -0.00072 0.00044
Os5 0.01220 0.00430 -0.00128
Os6 0.07049 -0.00393 -0.03527
Os7 -0.30831 0.00946 0.00329
Os8 0.06214 -0.00277 0.04240
Os9 -0.00327 0.00026 -0.00511
Os10 0.00112 0.00184 -0.00048
Os11 0.00032 -0.00244 0.00001
Os12 -0.00250 -0.00154 -0.00032
Os13 -0.00358 0.00068 -0.00072
Os14 0.01032 0.00118 0.00213
Os15 0.00261 0.00293 0.00077
Os16 0.03165 0.00025 0.04764
Os17 0.00676 -0.00231 -0.00361
Os18 0.05587 -0.00382 -0.04673
Os19 0.00806 0.00088 -0.00222
Os20 0.00036 -0.00185 0.00105
Os21 0.00483 0.00132 0.00078
Os22 0.00315 -0.00171 -0.00133
Os23 -0.00103 0.00429 -0.00013
Os24 0.00033 0.00382 -0.00069
Os25 0.00036 0.00245 0.00005
Os26 0.00270 -0.00157 0.00210
Os27 -0.00014 -0.00043 0.00093
Os28 0.00234 -0.00131 -0.00804
Os29 0.00093 -0.00672 0.00103
Os30 -0.00400 0.00012 0.00295
Os31 0.00590 -0.00159 0.00130
Os32 0.00117 0.00349 -0.00315
Os33 0.00088 -0.00430 -0.00070
Os34 -0.00392 0.00225 -0.00078
Os35 0.00586 0.00042 0.00097
Os36 0.00209 -0.00031 0.00602
Os37 0.00937 0.00270 -0.00903
Os38 0.00560 -0.00087 -0.00730
Os39 0.00585 -0.00045 0.00716
Os40 0.00143 -0.00197 -0.00014

Os7 moved by -0.01499 0.00058 0.00000
Pd1 0.00003 0.00103 0.00016
Pd2 -0.00186 -0.00313 -0.00152
Pd3 0.00018 -0.00066 0.00043
Pd4 -0.00047 -0.00455 0.00026
Pd5 0.00372 -0.00334 0.00032
Pd6 0.00271 0.00190 -0.00164
Pd7 -0.00027 0.00250 0.00008
Pd8 -0.00248 0.00157 0.00048
Pd9 0.00025 -0.00075 0.00027
Pd10 -0.00031 0.00337 -0.00021
Pd11 0.00112 -0.00363 -0.00064
Pd12 -0.00018 0.00159 -0.00027
Pd13 -0.00256 -0.00151 -0.00112
Pd14 0.00057 -0.00186 0.00002
Pd15 -0.00026 0.00058 0.00029
Pd16 0.00054 0.00246 -0.00083
Pd17 0.00230 -0.00060 0.00298
Pd18 0.00013 -0.00072 0.00002
Pd19 -0.00399 0.00507 -0.00121
Pd20 -0.00223 -0.00101 -0.00032
Pd21 0.00043 0.00146 0.00034
Pd22 -0.00008 -0.00169 0.00012
Pd23 0.00056 0.00369 0.00011
Pd24 0.00246 -0.00350 0.00050
Os1 -0.01256 0.00065 -0.00533
Os2 0.00367 -0.00064 -0.00024
Os3 -0.00314 -0.00025 -0.00083
Os4 -0.00048 -0.00065 0.00050
Os5 -0.00941 0.00460 0.00103
Os6 -0.07842 0.00087 0.03756
Os7 0.31013 -0.00836 -0.00273
Os8 -0.05570 0.00243 -0.03844
Os9 -0.00250 0.00030 -0.00288
Os10 0.00131 0.00189 0.00108
Os11 0.00057 -0.00235 -0.00019
Os12 0.00152 -0.00142 -0.00185
Os13 0.00419 0.00057 0.00173
Os14 -0.01263 0.00108 -0.00257
Os15 -0.00107 0.00261 0.00063
Os16 -0.03458 0.00132 -0.04943
Os17 -0.00462 -0.00034 0.00473
Os18 -0.05151 -0.00242 0.04307
Os19 -0.01337 0.00100 0.00202
Os20 -0.00087 -0.00179 0.00005
Os21 0.00420 0.00122 0.00060
Os22 -0.00176 -0.00185 0.00143
Os23 -0.00157 0.00417 -0.00056
Os24 0.00116 0.00386 0.00019
Os25 -0.00230 0.00246 -0.00045
Os26 -0.00296 -0.00173 -0.00067
Os27 -0.00196 -0.00034 0.00020
Os28 -0.00049 0.00075 0.00709
Os29 -0.00167 -0.00648 -0.00002
Os30 -0.00326 0.00015 0.00261
Os31 -0.00052 -0.00154 0.00002
Os32 -0.00118 0.00355 0.00332
Os33 -0.00209 -0.00438 -0.00085
Os34 0.00370 0.00231 0.00066
Os35 -0.00725 0.00029 -0.00077
Os36 -0.00441 -0.00053 -0.00657
Os37 -0.01117 0.00247 0.00878
Os38 -0.00402 0.00119 0.00466
Os39 -0.00591 -0.00082 -0.00755
Os40 0.00260 -0.00208 0.00134

Os7 moved by -0.00167 0.00000 0.01491
Pd1 0.00005 0.00110 0.00023
Pd2 -0.00250 -0.00317 -0.00104
Pd3 -0.00027 -0.00067 0.00028
Pd4 -0.00047 -0.00466 0.00034
Pd5 0.00358 -0.00335 0.00041
Pd6 0.00255 0.00186 -0.00152
Pd7 -0.00027 0.00241 0.00011
Pd8 -0.00275 0.00156 0.00010
Pd9 0.00035 -0.00074 0.00001
Pd10 -0.00015 0.00343 -0.00026
Pd11 0.00103 -0.00368 -0.00067
Pd12 -0.00032 0.00165 -0.00011
Pd13 -0.00329 -0.00151 -0.00074
Pd14 0.00013 -0.00184 0.00011
Pd15 -0.00040 0.00057 0.00014
Pd16 0.00049 0.00245 -0.00082
Pd17 0.00184 -0.00055 0.00298
Pd18 0.00000 -0.00070 -0.00016
Pd19 -0.00167 0.00499 -0.00020
Pd20 -0.00186 -0.00105 -0.00033
Pd21 0.00059 0.00149 0.00067
Pd22 0.00000 -0.00166 0.00009
Pd23 0.00063 0.00370 0.00000
Pd24 0.00338 -0.00350 0.00043
Os1 -0.00340 0.00067 0.00369
Os2 -0.00014 -0.00075 -0.00024
Os3 -0.00212 -0.00005 0.00032
Os4 -0.00060 -0.00069 -0.00093
Os5 0.00506 0.00459 0.00713
Os6 -0.04761 -0.00162 0.02648
Os7 0.03860 0.00068 -0.31410
Os8 0.03639 -0.00010 0.03240
Os9 -0.00273 0.00030 -0.00481
Os10 0.00184 0.00195 -0.00033
Os11 0.00437 -0.00237 -0.00288
Os12 -0.00007 -0.00156 -0.00193
Os13 0.00113 0.00060 0.00083
Os14 -0.00013 0.00107 -0.00141
Os15 -0.00110 0.00275 -0.00249
Os16 0.04199 0.00063 0.03718
Os17 -0.00358 -0.00120 0.04435
Os18 -0.04925 -0.00326 0.02483
Os19 -0.00317 0.00096 -0.00110
Os20 -0.00006 -0.00177 0.00093
Os21 0.00415 0.00123 0.00070
Os22 0.00136 -0.00170 0.00167
Os23 -0.00099 0.00418 0.00049
Os24 0.00180 0.00383 -0.00052
Os25 -0.00127 0.00246 -0.00019
Os26 -0.00190 -0.00158 0.00268
Os27 0.00194 -0.00040 0.00660
Os28 -0.00773 -0.00025 0.06797
Os29 -0.00203 -0.00658 0.00413
Os30 -0.00328 0.00019 0.00258
Os31 0.00245 -0.00148 0.00099
Os32 0.00082 0.00348 -0.00374
Os33 -0.00083 -0.00436 -0.00085
Os34 -0.00082 0.00222 -0.00014
Os35 -0.00066 0.00035 -0.00012
Os36 -0.00128 -0.00041 -0.00534
Os37 -0.01073 0.00252 0.01011
Os38 -0.00581 0.00009 0.05108
Os39 0.00744 -0.00068 0.01249
Os40 0.00129 -0.00206 0.00143

Os7 moved by 0.00167 0.00000 -0.01491
Pd1 0.00005 0.00107 0.00006
Pd2 -0.00192 -0.00309 -0.00089
Pd3 -0.00008 -0.00060 0.00019
Pd4 -0.00051 -0.00452 0.00029
Pd5 0.00348 -0.00338 0.00020
Pd6 0.00230 0.00188 -0.00193
Pd7 -0.00018 0.00252 0.00014
Pd8 -0.00403 0.00155 0.00052
Pd9 0.00062 -0.00070 0.00014
Pd10 -0.00030 0.00329 -0.00028
Pd11 0.00107 -0.00372 -0.00062
Pd12 -0.00036 0.00154 -0.00015
Pd13 -0.00310 -0.00143 -0.00148
Pd14 0.00011 -0.00181 0.00028
Pd15 -0.00012 0.00063 0.00025
Pd16 0.00051 0.00245 -0.00098
Pd17 0.00247 -0.00053 0.00288
Pd18 0.00015 -0.00073 -0.00002
Pd19 -0.00196 0.00513 -0.00037
Pd20 -0.00131 -0.00103 -0.00075
Pd21 0.00023 0.00144 0.00056
Pd22 -0.00017 -0.00176 0.00013
Pd23 0.00065 0.00370 0.00012
Pd24 0.00279 -0.00351 0.00051
Os1 0.00455 0.00055 -0.00384
Os2 -0.00047 -0.00069 -0.00031
Os3 0.00185 -0.00028 -0.00030
Os4 0.00008 -0.00068 0.00183
Os5 -0.00307 0.00432 -0.00759
Os6 0.04499 -0.00166 -0.02621
Os7 -0.03622 0.00040 0.31608
Os8 -0.03416 0.00001 -0.03120
Os9 -0.00289 0.00025 -0.00311
Os10 0.00060 0.00178 0.00091
Os11 -0.00319 -0.00242 0.00274
Os12 -0.00089 -0.00140 -0.00026
Os13 -0.00060 0.00065 0.00019
Os14 -0.00222 0.00119 0.00107
Os15 0.00231 0.00277 0.00387
Os16 -0.04406 0.00090 -0.03727
Os17 0.00640 -0.00143 -0.05015
Os18 0.05124 -0.00293 -0.02608
Os19 -0.00206 0.00093 0.00102
Os20 -0.00044 -0.00187 0.00022
Os21 0.00489 0.00130 0.00068
Os22 0.00025 -0.00186 -0.00160
Os23 -0.00161 0.00428 -0.00118
Os24 -0.00035 0.00385 0.00000
Os25 -0.00067 0.00245 -0.00019
Os26 0.00143 -0.00173 -0.00142
Os27 -0.00439 -0.00038 -0.00609
Os28 0.00948 -0.00031 -0.06891
Os29 0.00157 -0.00662 -0.00351
Os30 -0.00399 0.00007 0.00300
Os31 0.00292 -0.00164 0.00028
Os32 -0.00053 0.00356 0.00386
Os33 -0.00037 -0.00431 -0.00069
Os34 0.00039 0.00234 0.00002
Os35 -0.00056 0.00036 0.00031
Os36 -0.00131 -0.00044 0.00452
Os37 0.00884 0.00263 -0.01002
Os38 0.00641 0.00020 -0.04677
Os39 -0.00732 -0.00059 -0.01243
Os40 0.00279 -0.00199 -0.00024

Os8 moved by 0.01499 -0.00058 0.00000
Pd1 0.00011 0.00109 0.00016
Pd2 -0.00226 -0.00313 -0.00079
Pd3 -0.00019 -0.00065 0.00034
Pd4 -0.00057 -0.00454 0.00016
Pd5 0.00351 -0.00334 0.00038
Pd6 0.00264 0.00191 -0.00185
Pd7 -0.00016 0.00245 0.00027
Pd8 -0.00274 0.00155 -0.00017
Pd9 0.00075 -0.00072 0.00011
Pd10 -0.00039 0.00340 -0.00021
Pd11 0.00113 -0.00367 -0.00065
Pd12 -0.00026 0.00163 -0.00059
Pd13 -0.00239 -0.00146 -0.00230
Pd14 0.00043 -0.00185 0.00048
Pd15 -0.00038 0.00052 0.00025
Pd16 0.00064 0.00245 -0.00104
Pd17 0.00191 -0.00055 0.00272
Pd18 0.00004 -0.00079 0.00009
Pd19 0.00015 0.00506 -0.00160
Pd20 -0.00109 -0.00108 0.00070
Pd21 0.00027 0.00151 0.00044
Pd22 -0.00012 -0.00165 0.00011
Pd23 0.00055 0.00367 0.00016
Pd24 0.00271 -0.00356 0.00062
Os1 0.00053 0.00065 0.00030
Os2 0.00425 -0.00080 0.00049
Os3 -0.00482 -0.00013 -0.00047
Os4 0.00198 -0.00071 0.00007
Os5 0.08960 0.00156 -0.04644
Os6 0.01368 -0.00172 -0.00290
Os7 0.05695 -0.00191 0.04083
Os8 -0.32072 0.00932 0.00266
Os9 0.01176 0.00014 0.00624
Os10 0.00024 0.00187 -0.00008
Os11 0.00781 -0.00243 0.00007
Os12 -0.00042 -0.00141 -0.00171
Os13 0.00236 0.00065 0.00064
Os14 -0.00538 0.00102 0.00037
Os15 0.01013 0.00285 -0.00618
Os16 0.00060 0.00070 0.00432
Os17 0.00591 -0.00103 0.00910
Os18 0.00443 -0.00410 -0.00196
Os19 0.00274 0.00110 -0.00144
Os20 0.00024 -0.00180 0.00092
Os21 0.00409 0.00116 0.00114
Os22 0.00145 -0.00175 -0.00047
Os23 -0.00219 0.00421 0.00017
Os24 0.00156 0.00380 -0.00051
Os25 -0.00143 0.00244 0.00078
Os26 -0.00160 -0.00181 0.00118
Os27 0.00161 -0.00024 0.00153
Os28 0.00315 -0.00043 -0.00328
Os29 0.00275 -0.00767 -0.00915
Os30 -0.00317 0.00026 0.00152
Os31 0.00200 -0.00156 -0.00035
Os32 0.01204 0.00357 0.00163
Os33 -0.00072 -0.00435 -0.00107
Os34 -0.00221 0.00234 0.00025
Os35 -0.00497 0.00029 -0.00129
Os36 0.04726 -0.00102 0.05407
Os37 0.00016 0.00259 0.00103
Os38 0.04947 -0.00039 -0.04375
Os39 0.00182 -0.00152 -0.00714
Os40 0.00277 -0.00197 0.00103

Os8 moved by -0.01499 0.00058 0.00000
Pd1 -0.00001 0.00108 0.00012
Pd2 -0.00217 -0.00314 -0.00117
Pd3 -0.00014 -0.00061 0.00013
Pd4 -0.00041 -0.00464 0.00047
Pd5 0.00355 -0.00338 0.00020
Pd6 0.00221 0.00182 -0.00161
Pd7 -0.00029 0.00249 -0.00003
Pd8 -0.00409 0.00157 0.00086
Pd9 0.00021 -0.00072 0.00006
Pd10 -0.00006 0.00332 -0.00032
Pd11 0.00097 -0.00374 -0.00064
Pd12 -0.00041 0.00155 0.00033
Pd13 -0.00400 -0.00148 0.00008
Pd14 -0.00019 -0.00180 -0.00011
Pd15 -0.00014 0.00068 0.00014
Pd16 0.00036 0.00245 -0.00075
Pd17 0.00241 -0.00053 0.00315
Pd18 0.00012 -0.00064 -0.00027
Pd19 -0.00373 0.00507 0.00115
Pd20 -0.00206 -0.00100 -0.00179
Pd21 0.00052 0.00143 0.00080
Pd22 -0.00004 -0.00177 0.00011
Pd23 0.00073 0.00374 -0.00004
Pd24 0.00347 -0.00345 0.00029
Os1 0.00020 0.00056 -0.00028
Os2 -0.00492 -0.00065 -0.00105
Os3 0.00464 -0.00020 0.00054
Os4 -0.00253 -0.00066 0.00089
Os5 -0.07872 0.00708 0.04428
Os6 -0.01418 -0.00158 0.00318
Os7 -0.06090 0.00325 -0.04337
Os8 0.31939 -0.00939 -0.00183
Os9 -0.01710 0.00042 -0.01429
Os10 0.00218 0.00186 0.00070
Os11 -0.00671 -0.00236 -0.00016
Os12 -0.00052 -0.00155 -0.00047
Os13 -0.00181 0.00060 0.00038
Os14 0.00300 0.00124 -0.00082
Os15 -0.00852 0.00268 0.00758
Os16 -0.00082 0.00085 -0.00380
Os17 -0.00386 -0.00160 -0.00858
Os18 -0.00449 -0.00213 0.00209
Os19 -0.00803 0.00079 0.00128
Os20 -0.00077 -0.00184 0.00021
Os21 0.00495 0.00137 0.00024
Os22 0.00006 -0.00180 0.00057
Os23 -0.00036 0.00425 -0.00088
Os24 -0.00011 0.00388 0.00001
Os25 -0.00050 0.00248 -0.00119
Os26 0.00119 -0.00150 -0.00001
Os27 -0.00387 -0.00053 -0.00070
Os28 -0.00133 -0.00012 0.00205
Os29 -0.00350 -0.00554 0.00988
Os30 -0.00410 0.00001 0.00404
Os31 0.00333 -0.00157 0.00162
Os32 -0.01212 0.00348 -0.00152
Os33 -0.00052 -0.00432 -0.00051
Os34 0.00199 0.00222 -0.00041
Os35 0.00364 0.00042 0.00151
Os36 -0.04610 0.00013 -0.05217
Os37 -0.00190 0.00255 -0.00125
Os38 -0.05242 0.00074 0.04491
Os39 -0.00193 0.00029 0.00600
Os40 0.00126 -0.00207 0.00016

Os8 moved by -0.00167 0.00000 0.01491
Pd1 -0.00005 0.00110 0.00000
Pd2 -0.00305 -0.00314 -0.00091
Pd3 0.00019 -0.00068 0.00021
Pd4 -0.00052 -0.00461 0.00040
Pd5 0.00340 -0.00343 0.00027
Pd6 0.00229 0.00190 -0.00175
Pd7 -0.00041 0.00246 -0.00001
Pd8 -0.00523 0.00149 0.00078
Pd9 0.00052 -0.00068 0.00004
Pd10 -0.00026 0.00339 -0.00017
Pd11 0.00114 -0.00363 -0.00062
Pd12 -0.00007 0.00154 0.00006
Pd13 -0.00287 -0.00142 -0.00135
Pd14 -0.00002 -0.00183 -0.00014
Pd15 -0.00020 0.00054 0.00028
Pd16 0.00051 0.00241 -0.00090
Pd17 0.00212 -0.00057 0.00291
Pd18 0.00014 -0.00073 -0.00003
Pd19 -0.00157 0.00504 -0.00166
Pd20 -0.00089 -0.00099 -0.00048
Pd21 0.00043 0.00151 0.00068
Pd22 -0.00011 -0.00163 0.00003
Pd23 0.00073 0.00370 0.00011
Pd24 0.00309 -0.00342 0.00048
Os1 0.00028 0.00064 0.00140
Os2 -0.00045 -0.00072 -0.00074
Os3 0.00008 -0.00024 -0.00004
Os4 0.00020 -0.00067 0.00085
Os5 -0.04571 0.00431 0.02384
Os6 0.00522 -0.00163 0.00398
Os7 0.03349 0.00063 0.03156
Os8 0.03752 0.00001 -0.32051
Os9 -0.00153 0.00043 -0.00830
Os10 0.00107 0.00186 0.00024
Os11 0.00025 -0.00233 -0.00125
Os12 0.00012 -0.00151 -0.00041
Os13 0.00085 0.00073 0.00032
Os14 -0.00209 0.00116 -0.00028
Os15 -0.00942 0.00281 0.00903
Os16 0.00150 0.00073 -0.00179
Os17 0.01125 -0.00121 0.01254
Os18 -0.00733 -0.00310 0.04253
Os19 -0.00345 0.00095 0.00340
Os20 -0.00131 -0.00186 0.00087
Os21 0.00496 0.00126 0.00043
Os22 -0.00013 -0.00169 0.00119
Os23 -0.00181 0.00416 -0.00129
Os24 0.00023 0.00391 0.00033
Os25 -0.00116 0.00240 -0.00066
Os26 0.00122 -0.00161 0.00670
Os27 -0.00159 -0.00045 0.00230
Os28 -0.00084 -0.00025 0.00246
Os29 -0.00679 -0.00659 0.06796
Os30 -0.00277 0.00012 0.00192
Os31 0.00262 -0.00158 0.00042
Os32 0.00091 0.00344 -0.00028
Os33 0.00053 -0.00435 -0.00044
Os34 0.00047 0.00230 0.00058
Os35 -0.00152 0.00030 -0.00048
Os36 0.05115 -0.00055 0.04326
Os37 -0.00371 0.00254 -0.00448
Os38 -0.05262 0.00000 0.02526
Os39 -0.01084 -0.00068 0.05838
Os40 0.00186 -0.00196 0.00098

Os8 moved by 0.00167 0.00000 -0.01491
Pd1 0.00016 0.00106 0.00030
Pd2 -0.00131 -0.00313 -0.00101
Pd3 -0.00054 -0.00059 0.00026
Pd4 -0.00045 -0.00457 0.00023
Pd5 0.00367 -0.00329 0.00033
Pd6 0.00257 0.00183 -0.00170
Pd7 -0.00005 0.00247 0.00025
Pd8 -0.00152 0.00162 -0.00014
Pd9 0.00045 -0.00077 0.00012
Pd10 -0.00019 0.00333 -0.00037
Pd11 0.00095 -0.00377 -0.00066
Pd12 -0.00059 0.00164 -0.00032
Pd13 -0.00351 -0.00152 -0.00090
Pd14 0.00025 -0.00182 0.00051
Pd15 -0.00032 0.00066 0.00011
Pd16 0.00049 0.00249 -0.00088
Pd17 0.00221 -0.00051 0.00295
Pd18 0.00001 -0.00070 -0.00015
Pd19 -0.00204 0.00508 0.00113
Pd20 -0.00223 -0.00108 -0.00060
Pd21 0.00038 0.00143 0.00056
Pd22 -0.00006 -0.00179 0.00019
Pd23 0.00055 0.00370 0.00002
Pd24 0.00308 -0.00359 0.00043
Os1 0.00028 0.00057 -0.00126
Os2 -0.00023 -0.00072 0.00008
Os3 -0.00020 -0.00010 0.00017
Os4 -0.00077 -0.00070 -0.00001
Os5 0.05075 0.00459 -0.02410
Os6 -0.00475 -0.00166 -0.00357
Os7 -0.03373 0.00044 -0.03167
Os8 -0.03817 -0.00011 0.32043
Os9 -0.00455 0.00012 0.00036
Os10 0.00139 0.00187 0.00038
Os11 0.00085 -0.00246 0.00117
Os12 -0.00110 -0.00145 -0.00177
Os13 -0.00022 0.00052 0.00072
Os14 -0.00043 0.00111 -0.00023
Os15 0.01120 0.00272 -0.00812
Os16 -0.00116 0.00082 0.00249
Os17 -0.00939 -0.00142 -0.01268
Os18 0.00799 -0.00308 -0.04943
Os19 -0.00248 0.00092 -0.00327
Os20 0.00070 -0.00178 0.00023
Os21 0.00408 0.00127 0.00096
Os22 0.00162 -0.00186 -0.00108
Os23 -0.00075 0.00431 0.00049
Os24 0.00124 0.00376 -0.00081
Os25 -0.00084 0.00252 0.00020
Os26 -0.00123 -0.00169 -0.00480
Os27 -0.00051 -0.00033 -0.00133
Os28 0.00244 -0.00031 -0.00318
Os29 0.00598 -0.00661 -0.06693
Os30 -0.00459 0.00015 0.00365
Os31 0.00272 -0.00154 0.00088
Os32 -0.00118 0.00360 0.00038
Os33 -0.00177 -0.00432 -0.00105
Os34 -0.00067 0.00226 -0.00075
Os35 0.00029 0.00041 0.00074
Os36 -0.05159 -0.00030 -0.04335
Os37 0.00236 0.00261 0.00430
Os38 0.05229 0.00031 -0.02644
Os39 0.00995 -0.00058 -0.05275
Os40 0.00219 -0.00209 0.00026

Os9 moved by 0.01499 -0.00058 0.00000
Pd1 -0.00040 0.00105 0.00008
Pd2 0.03764 -0.00373 0.02018
Pd3 0.00559 -0.00064 -0.00022
Pd4 -0.00095 -0.00454 0.00018
Pd5 0.00346 -0.00331 0.00030
Pd6 0.00261 0.00184 -0.00163
Pd7 -0.00065 0.00251 0.00009
Pd8 0.04400 0.00139 -0.02058
Pd9 -0.00050 -0.00075 0.00095
Pd10 -0.00002 0.00342 -0.00061
Pd11 0.00119 -0.00374 -0.00066
Pd12 -0.00014 0.00165 -0.00038
Pd13 -0.00020 -0.00142 -0.00461
Pd14 -0.00021 -0.00186 0.00004
Pd15 -0.00039 0.00049 0.00009
Pd16 0.00065 0.00247 -0.00091
Pd17 0.00243 -0.00059 0.00297
Pd18 0.00031 -0.00075 0.00007
Pd19 -0.00380 0.00445 0.00577
Pd20 -0.00070 -0.00100 0.00277
Pd21 0.00111 0.00152 0.00078
Pd22 0.00051 -0.00170 0.00037
Pd23 0.00084 0.00366 0.00020
Pd24 0.00286 -0.00350 0.00061
Os1 -0.00174 0.00064 0.00013
Os2 -0.00077 -0.00069 -0.00004
Os3 -0.00069 -0.00018 0.00002
Os4 0.00347 -0.00076 0.00123
Os5 0.09693 0.00183 0.06498
Os6 -0.00108 -0.00168 -0.00025
Os7 0.00088 0.00064 0.00032
Os8 0.01422 -0.00018 0.00345
Os9 -0.26135 0.00619 -0.03615
Os10 0.00100 0.00187 0.00036
Os11 0.00245 -0.00246 0.00065
Os12 -0.00110 -0.00158 -0.00159
Os13 0.00053 0.00062 0.00089
Os14 -0.00164 0.00113 -0.00083
Os15 0.00845 0.00294 0.00880
Os16 -0.00412 0.00069 -0.00024
Os17 0.00606 -0.00129 0.00085
Os18 0.00428 -0.00311 0.00226
Os19 -0.00498 0.00006 -0.01485
Os20 0.00063 -0.00183 0.00089
Os21 0.00486 0.00128 0.00068
Os22 0.00107 -0.00172 -0.00008
Os23 -0.00038 0.00431 -0.00047
Os24 0.00043 0.00385 -0.00029
Os25 -0.00135 0.00238 -0.00017
Os26 0.00308 -0.00166 -0.00150
Os27 -0.00103 -0.00041 0.00090
Os28 0.00140 -0.00018 -0.00049
Os29 0.00102 -0.00659 0.00209
Os30 -0.00470 -0.00059 0.00085
Os31 0.00267 -0.00143 -0.00002
Os32 -0.00243 0.00350 0.00013
Os33 -0.00120 -0.00439 -0.00081
Os34 -0.00001 0.00238 -0.00015
Os35 0.00035 0.00038 -0.00022
Os36 0.02336 -0.00113 -0.03434
Os37 -0.00460 0.00254 -0.00111
Os38 0.01216 0.00015 0.00029
Os39 0.00745 -0.00039 -0.00298
Os40 0.00118 -0.00204 0.00098

Os9 moved by -0.01499 0.00058 0.00000
Pd1 0.00047 0.00112 0.00021
Pd2 -0.03958 -0.00262 -0.02075
Pd3 -0.00568 -0.00063 0.00069
Pd4 -0.00005 -0.00465 0.00046
Pd5 0.00359 -0.00342 0.00031
Pd6 0.00224 0.00190 -0.00182
Pd7 0.00022 0.00242 0.00014
Pd8 -0.04822 0.00173 0.01979
Pd9 0.00143 -0.00070 -0.00074
Pd10 -0.00041 0.00330 0.00005
Pd11 0.00092 -0.00366 -0.00062
Pd12 -0.00055 0.00154 0.00013
Pd13 -0.00609 -0.00152 0.00226
Pd14 0.00047 -0.00180 0.00034
Pd15 -0.00014 0.00071 0.00030
Pd16 0.00035 0.00243 -0.00090
Pd17 0.00188 -0.00048 0.00290
Pd18 -0.00014 -0.00067 -0.00024
Pd19 0.00013 0.00569 -0.00715
Pd20 -0.00239 -0.00108 -0.00376
Pd21 -0.00031 0.00142 0.00049
Pd22 -0.00065 -0.00173 -0.00015
Pd23 0.00045 0.00375 -0.00006
Pd24 0.00331 -0.00352 0.00031
Os1 0.00242 0.00058 -0.00008
Os2 0.00009 -0.00075 -0.00056
Os3 0.00044 -0.00015 0.00004
Os4 -0.00383 -0.00061 -0.00030
Os5 -0.10257 0.00736 -0.06937
Os6 0.00062 -0.00162 0.00056
Os7 0.00163 0.00045 0.00024
Os8 -0.01464 0.00008 -0.00282
Os9 0.26291 -0.00587 0.03081
Os10 0.00143 0.00186 0.00025
Os11 -0.00117 -0.00233 -0.00073
Os12 0.00012 -0.00138 -0.00061
Os13 0.00005 0.00063 0.00012
Os14 -0.00081 0.00113 0.00036
Os15 -0.00716 0.00261 -0.00748
Os16 0.00372 0.00085 0.00074
Os17 -0.00373 -0.00134 -0.00040
Os18 -0.00437 -0.00309 -0.00352
Os19 -0.00068 0.00183 0.01477
Os20 -0.00111 -0.00180 0.00029
Os21 0.00417 0.00125 0.00070
Os22 0.00046 -0.00183 0.00016
Os23 -0.00217 0.00416 -0.00026
Os24 0.00104 0.00382 -0.00021
Os25 -0.00062 0.00253 -0.00022
Os26 -0.00361 -0.00164 0.00278
Os27 -0.00112 -0.00036 0.00004
Os28 0.00034 -0.00037 -0.00054
Os29 -0.00179 -0.00663 -0.00115
Os30 -0.00264 0.00084 0.00495
Os31 0.00270 -0.00170 0.00128
Os32 0.00220 0.00354 0.00002
Os33 -0.00005 -0.00430 -0.00072
Os34 -0.00033 0.00219 -0.00003
Os35 -0.00148 0.00034 0.00040
Os36 -0.02925 0.00030 0.03609
Os37 0.00305 0.00260 0.00085
Os38 -0.01040 0.00016 -0.00136
Os39 -0.00797 -0.00087 0.00248
Os40 0.00284 -0.00200 0.00024

Os9 moved by -0.00167 0.00000 0.01491
Pd1 -0.00020 0.00107 0.00019
Pd2 0.01687 -0.00310 0.00341
Pd3 -0.00223 -0.00061 0.00065
Pd4 -0.00066 -0.00457 0.00027
Pd5 0.00347 -0.00332 0.00005
Pd6 0.00254 0.00178 -0.00212
Pd7 0.00049 0.00243 0.00037
Pd8 -0.02190 0.00146 0.00393
Pd9 0.00119 -0.00082 -0.00014
Pd10 -0.00014 0.00335 -0.00031
Pd11 0.00119 -0.00377 -0.00052
Pd12 -0.00144 0.00166 -0.00016
Pd13 -0.00438 -0.00145 0.00203
Pd14 0.00040 -0.00181 -0.00037
Pd15 -0.00012 0.00065 0.00011
Pd16 0.00049 0.00244 -0.00113
Pd17 0.00223 -0.00061 0.00278
Pd18 0.00073 -0.00076 0.00023
Pd19 -0.00850 0.00512 0.04138
Pd20 -0.00006 -0.00097 0.00324
Pd21 0.00063 0.00147 0.00102
Pd22 -0.00014 -0.00173 0.00090
Pd23 0.00057 0.00369 0.00023
Pd24 0.00289 -0.00342 0.00072
Os1 -0.00041 0.00069 0.00075
Os2 0.00009 -0.00075 -0.00068
Os3 -0.00042 -0.00011 0.00019
Os4 0.00053 -0.00070 0.00072
Os5 0.02399 0.00451 0.02259
Os6 0.00123 -0.00181 0.00072
Os7 0.00018 0.00064 -0.00066
Os8 0.00845 0.00007 -0.00318
Os9 -0.00650 0.00020 -0.23036
Os10 0.00070 0.00200 0.00024
Os11 0.00184 -0.00239 -0.00078
Os12 -0.00067 -0.00143 -0.00115
Os13 0.00046 0.00054 0.00041
Os14 -0.00313 0.00107 0.00045
Os15 0.00811 0.00275 0.01804
Os16 -0.00076 0.00088 0.00118
Os17 0.00377 -0.00130 0.00106
Os18 0.00005 -0.00319 -0.00090
Os19 0.00522 0.00121 0.06302
Os20 -0.00021 -0.00181 0.00037
Os21 0.00437 0.00129 0.00085
Os22 -0.00043 -0.00184 0.00094
Os23 -0.00133 0.00417 0.00018
Os24 0.00057 0.00390 -0.00022
Os25 -0.00036 0.00247 -0.00011
Os26 -0.01011 -0.00177 0.00799
Os27 -0.00140 -0.00050 0.00026
Os28 0.00350 -0.00029 -0.00164
Os29 0.00045 -0.00656 -0.00154
Os30 -0.00595 -0.00006 0.04821
Os31 0.00253 -0.00150 0.00057
Os32 0.00050 0.00351 0.00021
Os33 -0.00125 -0.00440 -0.00050
Os34 0.00022 0.00225 -0.00045
Os35 0.00025 0.00033 0.00063
Os36 -0.01713 -0.00042 0.01562
Os37 -0.00268 0.00270 -0.00038
Os38 -0.00010 0.00012 -0.00174
Os39 -0.01109 -0.00067 0.00199
Os40 0.00300 -0.00201 0.00032

Os9 moved by 0.00167 0.00000 -0.01491
Pd1 0.00026 0.00110 0.00007
Pd2 -0.02158 -0.00317 -0.00553
Pd3 0.00200 -0.00065 -0.00020
Pd4 -0.00032 -0.00461 0.00038
Pd5 0.00360 -0.00341 0.00055
Pd6 0.00232 0.00195 -0.00133
Pd7 -0.00090 0.00250 -0.00012
Pd8 0.01588 0.00165 -0.00384
Pd9 -0.00019 -0.00062 0.00031
Pd10 -0.00030 0.00337 -0.00023
Pd11 0.00091 -0.00364 -0.00075
Pd12 0.00071 0.00152 -0.00008
Pd13 -0.00195 -0.00149 -0.00433
Pd14 -0.00015 -0.00185 0.00074
Pd15 -0.00039 0.00055 0.00027
Pd16 0.00050 0.00246 -0.00067
Pd17 0.00208 -0.00047 0.00308
Pd18 -0.00055 -0.00067 -0.00041
Pd19 0.00456 0.00500 -0.03843
Pd20 -0.00310 -0.00109 -0.00427
Pd21 0.00010 0.00146 0.00020
Pd22 -0.00001 -0.00169 -0.00069
Pd23 0.00071 0.00372 -0.00009
Pd24 0.00328 -0.00359 0.00019
Os1 0.00106 0.00052 -0.00070
Os2 -0.00077 -0.00069 0.00006
Os3 0.00023 -0.00022 -0.00014
Os4 -0.00094 -0.00067 0.00019
Os5 -0.02159 0.00439 -0.02230
Os6 -0.00164 -0.00149 -0.00046
Os7 0.00230 0.00045 0.00130
Os8 -0.00877 -0.00016 0.00388
Os9 0.00169 0.00036 0.22715
Os10 0.00175 0.00173 0.00034
Os11 -0.00070 -0.00239 0.00067
Os12 -0.00037 -0.00153 -0.00106
Os13 0.00014 0.00071 0.00063
Os14 0.00074 0.00119 -0.00089
Os15 -0.00716 0.00279 -0.01718
Os16 0.00044 0.00066 -0.00066
Os17 -0.00138 -0.00133 -0.00062
Os18 -0.00016 -0.00301 -0.00033
Os19 -0.00925 0.00066 -0.07146
Os20 -0.00032 -0.00184 0.00080
Os21 0.00465 0.00125 0.00050
Os22 0.00195 -0.00171 -0.00085
Os23 -0.00125 0.00429 -0.00089
Os24 0.00088 0.00378 -0.00028
Os25 -0.00159 0.00245 -0.00029
Os26 0.00946 -0.00153 -0.00633
Os27 -0.00082 -0.00028 0.00071
Os28 -0.00163 -0.00026 0.00053
Os29 -0.00118 -0.00666 0.00243
Os30 -0.00155 0.00033 -0.04249
Os31 0.00284 -0.00163 0.00071
Os32 -0.00074 0.00354 -0.00008
Os33 0.00000 -0.00428 -0.00102
Os34 -0.00058 0.00231 0.00029
Os35 -0.00138 0.00038 -0.00044
Os36 0.01356 -0.00042 -0.01584
Os37 0.00126 0.00245 0.00012
Os38 0.00162 0.00019 0.00063
Os39 0.01061 -0.00061 -0.00234
Os40 0.00110 -0.00203 0.00090

Os10 moved by 0.01499 -0.00058 0.00000
Pd1 0.00039 0.00118 0.00034
Pd2 -0.00197 -0.00314 -0.00105
Pd3 -0.00020 -0.00082 0.00028
Pd4 -0.00095 -0.00450 0.00070
Pd5 0.00902 -0.00340 0.00395
Pd6 0.08886 0.00042 -0.02210
Pd7 0.00005 0.00249 0.00002
Pd8 -0.00335 0.00163 0.00033
Pd9 0.00055 -0.00058 0.00022
Pd10 -0.00023 0.00335 -0.00025
Pd11 0.00347 -0.00370 0.00209
Pd12 -0.00025 0.00155 0.00020
Pd13 -0.00328 -0.00155 -0.00088
Pd14 0.00026 -0.00182 -0.00010
Pd15 0.00093 0.00057 -0.00019
Pd16 0.00065 0.00241 -0.00062
Pd17 0.00458 -0.00046 0.00405
Pd18 0.00021 -0.00070 0.00022
Pd19 -0.00150 0.00500 -0.00028
Pd20 -0.00141 -0.00111 -0.00049
Pd21 0.00024 0.00151 0.00063
Pd22 -0.00019 -0.00173 -0.00078
Pd23 0.00100 0.00364 0.00011
Pd24 0.00530 -0.00343 -0.00295
Os1 0.00057 0.00053 0.00091
Os2 0.00076 -0.00078 -0.00065
Os3 0.00200 -0.00016 0.00078
Os4 0.00104 -0.00065 -0.00044
Os5 0.00200 0.00426 0.00001
Os6 -0.00046 -0.00163 -0.00075
Os7 0.00112 0.00051 0.00090
Os8 -0.00101 0.00005 0.00007
Os9 -0.00308 0.00033 -0.00457
Os10 -0.32001 0.01055 -0.00386
Os11 -0.00333 -0.00235 0.00010
Os12 0.00355 -0.00123 0.00611
Os13 0.00192 0.00059 0.00305
Os14 0.00502 0.00109 0.00040
Os15 0.00057 0.00276 0.00091
Os16 0.00176 0.00075 0.00075
Os17 0.00091 -0.00130 0.00031
Os18 -0.00023 -0.00317 -0.00054
Os19 -0.00287 0.00096 -0.00012
Os20 -0.00864 -0.00253 0.00811
Os21 0.03144 0.00064 0.02727
Os22 0.00105 -0.00180 -0.00082
Os23 0.09040 0.00065 0.05686
Os24 0.01204 0.00381 -0.00317
Os25 -0.00126 0.00253 0.00052
Os26 -0.00030 -0.00156 0.00091
Os27 -0.00316 -0.00036 0.00035
Os28 0.00489 -0.00035 0.00035
Os29 -0.00162 -0.00657 0.00030
Os30 -0.00378 0.00020 0.00222
Os31 0.00568 -0.00283 -0.00655
Os32 -0.00382 0.00354 -0.00167
Os33 0.07259 -0.00506 -0.05455
Os34 0.00371 0.00224 -0.00046
Os35 0.01012 0.00036 0.00069
Os36 -0.00143 -0.00037 0.00002
Os37 -0.00269 0.00258 0.00041
Os38 0.00128 0.00014 -0.00118
Os39 0.00004 -0.00059 0.00016
Os40 0.00101 -0.00257 -0.01662

Os10 moved by -0.01499 0.00058 0.00000
Pd1 -0.00031 0.00099 -0.00006
Pd2 -0.00245 -0.00312 -0.00087
Pd3 -0.00014 -0.00045 0.00018
Pd4 0.00001 -0.00468 -0.00005
Pd5 -0.00225 -0.00333 -0.00349
Pd6 -0.08939 0.00350 0.02022
Pd7 -0.00050 0.00245 0.00023
Pd8 -0.00342 0.00148 0.00031
Pd9 0.00041 -0.00086 -0.00005
Pd10 -0.00023 0.00337 -0.00028
Pd11 -0.00146 -0.00371 -0.00344
Pd12 -0.00042 0.00163 -0.00045
Pd13 -0.00311 -0.00139 -0.00134
Pd14 -0.00001 -0.00183 0.00047
Pd15 -0.00146 0.00063 0.00057
Pd16 0.00035 0.00250 -0.00119
Pd17 -0.00026 -0.00063 0.00171
Pd18 -0.00004 -0.00073 -0.00042
Pd19 -0.00216 0.00512 -0.00025
Pd20 -0.00176 -0.00096 -0.00058
Pd21 0.00056 0.00142 0.00061
Pd22 0.00002 -0.00169 0.00102
Pd23 0.00014 0.00378 0.00001
Pd24 0.00082 -0.00358 0.00395
Os1 0.00015 0.00068 -0.00086
Os2 -0.00134 -0.00065 -0.00009
Os3 -0.00221 -0.00018 -0.00069
Os4 -0.00156 -0.00072 0.00131
Os5 0.00043 0.00465 -0.00016
Os6 0.00005 -0.00166 0.00105
Os7 0.00131 0.00057 -0.00032
Os8 0.00092 -0.00015 0.00061
Os9 -0.00265 0.00022 -0.00347
Os10 0.31695 -0.00673 0.00350
Os11 0.00460 -0.00244 -0.00021
Os12 -0.00455 -0.00175 -0.00838
Os13 -0.00097 0.00066 -0.00183
Os14 -0.00774 0.00118 -0.00084
Os15 0.00068 0.00278 0.00048
Os16 -0.00207 0.00079 -0.00021
Os17 0.00129 -0.00132 0.00015
Os18 0.00034 -0.00303 -0.00065
Os19 -0.00240 0.00092 0.00004
Os20 0.00762 -0.00114 -0.00598
Os21 -0.02464 0.00193 -0.02784
Os22 0.00045 -0.00175 0.00087
Os23 -0.08497 0.00754 -0.05362
Os24 -0.01042 0.00386 0.00261
Os25 -0.00079 0.00240 -0.00095
Os26 -0.00008 -0.00175 0.00038
Os27 0.00108 -0.00042 0.00059
Os28 -0.00324 -0.00021 -0.00159
Os29 0.00095 -0.00664 0.00066
Os30 -0.00349 0.00007 0.00338
Os31 -0.00021 -0.00028 0.00797
Os32 0.00387 0.00351 0.00181
Os33 -0.06849 -0.00365 0.05049
Os34 -0.00368 0.00233 0.00034
Os35 -0.01159 0.00035 -0.00044
Os36 -0.00084 -0.00047 -0.00066
Os37 0.00127 0.00256 -0.00072
Os38 0.00001 0.00017 0.00011
Os39 -0.00026 -0.00069 -0.00055
Os40 0.00326 -0.00146 0.01691

Os10 moved by -0.00167 0.00000 0.01491
Pd1 0.00020 0.00113 0.00030
Pd2 -0.00205 -0.00323 -0.00108
Pd3 -0.00030 -0.00058 0.00015
Pd4 -0.00042 -0.00474 -0.00022
Pd5 -0.00044 -0.00346 0.00214
Pd6 -0.03717 0.00189 0.00377
Pd7 -0.00012 0.00241 0.00025
Pd8 -0.00357 0.00146 0.00035
Pd9 0.00056 -0.00080 0.00007
Pd10 -0.00085 0.00347 -0.00033
Pd11 0.00554 -0.00365 0.00421
Pd12 -0.00028 0.00160 -0.00011
Pd13 -0.00300 -0.00151 -0.00115
Pd14 -0.00020 -0.00186 0.00017
Pd15 0.00067 0.00058 0.00032
Pd16 0.00055 0.00247 -0.00220
Pd17 0.00355 -0.00058 0.00487
Pd18 -0.00019 -0.00080 -0.00015
Pd19 -0.00178 0.00515 -0.00071
Pd20 -0.00166 -0.00097 -0.00052
Pd21 0.00041 0.00158 0.00070
Pd22 -0.00044 -0.00162 0.00057
Pd23 -0.00180 0.00372 -0.00030
Pd24 -0.00146 -0.00349 0.00535
Os1 0.00032 0.00053 -0.00041
Os2 -0.00461 -0.00077 0.00165
Os3 0.00017 -0.00021 -0.00001
Os4 -0.00171 -0.00065 0.00079
Os5 0.00083 0.00444 0.00011
Os6 -0.00036 -0.00171 0.00142
Os7 0.00044 0.00047 -0.00046
Os8 -0.00034 -0.00012 0.00027
Os9 -0.00277 0.00057 -0.00401
Os10 0.03253 0.00158 -0.26567
Os11 -0.00052 -0.00249 0.00094
Os12 0.00902 -0.00155 0.01294
Os13 0.00610 0.00057 0.00164
Os14 0.00034 0.00114 -0.00051
Os15 0.00053 0.00270 0.00057
Os16 0.00090 0.00088 0.00016
Os17 0.00054 -0.00130 0.00110
Os18 0.00028 -0.00313 -0.00071
Os19 -0.00206 0.00097 -0.00045
Os20 -0.01168 -0.00171 0.03507
Os21 0.05040 0.00131 0.02757
Os22 0.00032 -0.00179 0.00095
Os23 0.02906 0.00425 0.02070
Os24 0.00322 0.00380 0.00409
Os25 0.00097 0.00249 0.00009
Os26 0.00001 -0.00162 0.00061
Os27 -0.00073 -0.00034 0.00035
Os28 0.00039 -0.00032 -0.00044
Os29 -0.00050 -0.00650 0.00015
Os30 -0.00429 0.00003 0.00271
Os31 -0.00760 -0.00164 0.07072
Os32 -0.00090 0.00357 -0.00040
Os33 -0.05513 -0.00426 0.03259
Os34 -0.00418 0.00242 -0.00343
Os35 -0.00155 0.00030 -0.00095
Os36 -0.00040 -0.00055 -0.00020
Os37 -0.00060 0.00254 0.00036
Os38 0.00175 0.00023 0.00023
Os39 0.00000 -0.00052 -0.00002
Os40 0.00605 -0.00180 0.04349

Os10 moved by 0.00167 0.00000 -0.01491
Pd1 -0.00010 0.00104 -0.00001
Pd2 -0.00235 -0.00303 -0.00083
Pd3 -0.00003 -0.00068 0.00030
Pd4 -0.00053 -0.00443 0.00086
Pd5 0.00760 -0.00327 -0.00154
Pd6 0.04107 0.00184 -0.00716
Pd7 -0.00034 0.00253 -0.00002
Pd8 -0.00320 0.00165 0.00029
Pd9 0.00039 -0.00064 0.00011
Pd10 0.00044 0.00325 -0.00019
Pd11 -0.00349 -0.00375 -0.00559
Pd12 -0.00040 0.00159 -0.00016
Pd13 -0.00338 -0.00143 -0.00106
Pd14 0.00044 -0.00179 0.00021
Pd15 -0.00122 0.00062 0.00009
Pd16 0.00042 0.00243 0.00042
Pd17 0.00056 -0.00050 0.00065
Pd18 0.00035 -0.00062 -0.00004
Pd19 -0.00186 0.00497 0.00017
Pd20 -0.00150 -0.00110 -0.00056
Pd21 0.00039 0.00135 0.00054
Pd22 0.00029 -0.00182 -0.00035
Pd23 0.00289 0.00368 0.00043
Pd24 0.00764 -0.00353 -0.00436
Os1 0.00048 0.00068 0.00048
Os2 0.00428 -0.00066 -0.00279
Os3 -0.00037 -0.00012 0.00011
Os4 0.00112 -0.00072 0.00006
Os5 0.00164 0.00446 -0.00027
Os6 -0.00003 -0.00158 -0.00114
Os7 0.00197 0.00061 0.00109
Os8 0.00022 0.00003 0.00044
Os9 -0.00296 -0.00002 -0.00404
Os10 -0.03103 0.00212 0.26620
Os11 0.00169 -0.00230 -0.00099
Os12 -0.00970 -0.00142 -0.01459
Os13 -0.00557 0.00067 -0.00077
Os14 -0.00288 0.00112 0.00006
Os15 0.00076 0.00284 0.00084
Os16 -0.00106 0.00066 0.00037
Os17 0.00158 -0.00133 -0.00062
Os18 -0.00019 -0.00306 -0.00052
Os19 -0.00327 0.00092 0.00035
Os20 0.01164 -0.00192 -0.03880
Os21 -0.04298 0.00123 -0.02662
Os22 0.00125 -0.00176 -0.00084
Os23 -0.03008 0.00422 -0.02107
Os24 -0.00216 0.00387 -0.00476
Os25 -0.00295 0.00242 -0.00059
Os26 -0.00029 -0.00168 0.00077
Os27 -0.00137 -0.00043 0.00057
Os28 0.00132 -0.00023 -0.00072
Os29 -0.00027 -0.00672 0.00079
Os30 -0.00306 0.00024 0.00280
Os31 0.01299 -0.00148 -0.06991
Os32 0.00076 0.00347 0.00052
Os33 0.05651 -0.00441 -0.03431
Os34 0.00406 0.00213 0.00322
Os35 0.00029 0.00041 0.00117
Os36 -0.00188 -0.00030 -0.00044
Os37 -0.00080 0.00261 -0.00061
Os38 -0.00050 0.00008 -0.00137
Os39 -0.00015 -0.00075 -0.00035
Os40 -0.00307 -0.00222 -0.03593

Os11 moved by 0.01499 -0.00058 0.00000
Pd1 0.00004 0.00104 0.00028
Pd2 -0.00223 -0.00314 -0.00072
Pd3 0.00003 -0.00056 0.00027
Pd4 -0.00046 -0.00459 0.00018
Pd5 0.00354 -0.00338 0.00004
Pd6 0.00159 0.00187 -0.00150
Pd7 -0.00023 0.00245 0.00004
Pd8 -0.00305 0.00157 0.00072
Pd9 0.00041 -0.00077 0.00032
Pd10 -0.00014 0.00335 -0.00024
Pd11 0.00113 -0.00374 -0.00065
Pd12 -0.00051 0.00157 -0.00022
Pd13 -0.00291 -0.00145 -0.00174
Pd14 0.00012 -0.00182 0.00022
Pd15 -0.00046 0.00067 0.00007
Pd16 0.00021 0.00253 -0.00060
Pd17 0.00291 -0.00058 0.00266
Pd18 0.00007 -0.00068 -0.00002
Pd19 -0.00205 0.00508 -0.00033
Pd20 -0.00128 -0.00106 -0.00040
Pd21 0.00061 0.00145 0.00024
Pd22 -0.00004 -0.00176 0.00027
Pd23 0.00092 0.00372 -0.00020
Pd24 0.00143 -0.00357 0.00023
Os1 0.00479 -0.00040 -0.00829
Os2 0.00519 -0.00074 0.00149
Os3 0.00155 -0.00011 -0.00241
Os4 0.00906 -0.00055 -0.00842
Os5 -0.00291 0.00454 -0.00109
Os6 0.00609 -0.00142 0.00878
Os7 0.00106 0.00059 0.00413
Os8 0.00721 -0.00009 0.00084
Os9 -0.00107 0.00023 -0.00254
Os10 -0.00278 0.00191 -0.00123
Os11 -0.32647 0.00678 0.00060
Os12 0.00072 -0.00134 -0.00071
Os13 0.01304 0.00043 0.00694
Os14 0.07517 -0.00144 -0.03562
Os15 0.00186 0.00284 0.00052
Os16 0.06820 -0.00196 0.05186
Os17 0.01440 -0.00144 -0.00524
Os18 0.00001 -0.00318 0.00092
Os19 -0.00642 0.00081 -0.00098
Os20 -0.00077 -0.00181 0.00079
Os21 0.00506 0.00131 0.00131
Os22 0.00599 -0.00273 -0.00570
Os23 0.01175 0.00426 -0.00062
Os24 0.00055 0.00386 -0.00090
Os25 0.03065 0.00189 0.04676
Os26 -0.00431 -0.00179 -0.00159
Os27 0.06116 -0.00096 -0.04951
Os28 0.00139 -0.00031 -0.00063
Os29 0.01183 -0.00642 0.00181
Os30 -0.00396 0.00024 0.00406
Os31 0.00059 -0.00156 -0.00199
Os32 0.00422 0.00247 -0.00520
Os33 -0.00032 -0.00436 0.00018
Os34 0.00297 0.00234 -0.00191
Os35 -0.00074 0.00031 0.00206
Os36 -0.00113 -0.00046 0.00116
Os37 -0.00147 0.00254 -0.00204
Os38 0.00343 0.00012 0.00086
Os39 0.00163 -0.00059 -0.00101
Os40 0.00312 -0.00200 0.00363

Os11 moved by -0.01499 0.00058 0.00000
Pd1 0.00006 0.00113 0.00000
Pd2 -0.00217 -0.00313 -0.00121
Pd3 -0.00038 -0.00070 0.00020
Pd4 -0.00052 -0.00459 0.00045
Pd5 0.00352 -0.00335 0.00055
Pd6 0.00327 0.00187 -0.00196
Pd7 -0.00022 0.00248 0.00020
Pd8 -0.00370 0.00154 -0.00009
Pd9 0.00055 -0.00067 -0.00016
Pd10 -0.00030 0.00337 -0.00029
Pd11 0.00097 -0.00367 -0.00064
Pd12 -0.00017 0.00161 -0.00004
Pd13 -0.00348 -0.00148 -0.00046
Pd14 0.00012 -0.00183 0.00015
Pd15 -0.00005 0.00053 0.00031
Pd16 0.00078 0.00238 -0.00118
Pd17 0.00141 -0.00050 0.00320
Pd18 0.00008 -0.00074 -0.00016
Pd19 -0.00158 0.00505 -0.00022
Pd20 -0.00190 -0.00102 -0.00067
Pd21 0.00020 0.00148 0.00101
Pd22 -0.00012 -0.00167 -0.00005
Pd23 0.00037 0.00369 0.00033
Pd24 0.00475 -0.00344 0.00067
Os1 -0.00389 0.00162 0.00686
Os2 -0.00586 -0.00069 -0.00212
Os3 -0.00166 -0.00022 0.00249
Os4 -0.00987 -0.00080 0.00937
Os5 0.00542 0.00436 0.00093
Os6 -0.00619 -0.00188 -0.00847
Os7 0.00130 0.00050 -0.00345
Os8 -0.00731 -0.00001 -0.00017
Os9 -0.00469 0.00032 -0.00550
Os10 0.00515 0.00182 0.00188
Os11 0.32732 -0.01158 -0.00078
Os12 -0.00176 -0.00163 -0.00146
Os13 -0.01277 0.00083 -0.00602
Os14 -0.08599 0.00396 0.03735
Os15 -0.00049 0.00270 0.00090
Os16 -0.06165 0.00325 -0.04815
Os17 -0.01206 -0.00118 0.00567
Os18 -0.00002 -0.00301 -0.00218
Os19 0.00110 0.00106 0.00085
Os20 0.00020 -0.00183 0.00031
Os21 0.00398 0.00123 0.00008
Os22 -0.00467 -0.00085 0.00641
Os23 -0.01421 0.00420 -0.00009
Os24 0.00068 0.00380 0.00032
Os25 -0.03526 0.00306 -0.04955
Os26 0.00405 -0.00151 0.00294
Os27 -0.05852 0.00014 0.04805
Os28 0.00056 -0.00023 -0.00058
Os29 -0.01269 -0.00680 -0.00076
Os30 -0.00333 0.00002 0.00148
Os31 0.00477 -0.00155 0.00332
Os32 -0.00448 0.00457 0.00555
Os33 -0.00096 -0.00432 -0.00174
Os34 -0.00335 0.00222 0.00181
Os35 -0.00041 0.00041 -0.00169
Os36 -0.00119 -0.00039 -0.00179
Os37 0.00020 0.00262 0.00179
Os38 -0.00203 0.00019 -0.00191
Os39 -0.00187 -0.00068 0.00058
Os40 0.00097 -0.00204 -0.00249

Os11 moved by -0.00167 0.00000 0.01491
Pd1 0.00002 0.00100 0.00016
Pd2 -0.00236 -0.00302 -0.00107
Pd3 0.00000 -0.00063 0.00031
Pd4 -0.00047 -0.00450 0.00017
Pd5 0.00343 -0.00330 0.00014
Pd6 0.00210 0.00185 -0.00183
Pd7 -0.00023 0.00247 0.00018
Pd8 -0.00350 0.00150 0.00039
Pd9 0.00041 -0.00076 0.00007
Pd10 -0.00019 0.00331 -0.00017
Pd11 0.00097 -0.00376 -0.00083
Pd12 -0.00033 0.00157 -0.00018
Pd13 -0.00329 -0.00147 -0.00086
Pd14 0.00015 -0.00180 0.00022
Pd15 -0.00031 0.00069 0.00026
Pd16 0.00056 0.00248 -0.00096
Pd17 0.00194 -0.00053 0.00298
Pd18 0.00015 -0.00065 -0.00007
Pd19 -0.00210 0.00504 -0.00011
Pd20 -0.00144 -0.00106 -0.00055
Pd21 0.00034 0.00140 0.00051
Pd22 -0.00007 -0.00175 0.00001
Pd23 0.00067 0.00373 0.00027
Pd24 0.00291 -0.00349 0.00066
Os1 -0.00422 0.00070 0.05451
Os2 -0.00050 -0.00059 -0.00182
Os3 -0.00090 -0.00025 -0.00291
Os4 -0.00991 -0.00063 0.01085
Os5 0.00203 0.00444 0.00033
Os6 0.00859 -0.00178 0.01204
Os7 0.00107 0.00046 -0.00305
Os8 -0.00075 -0.00013 -0.00088
Os9 -0.00239 0.00021 -0.00481
Os10 0.00180 0.00175 0.00148
Os11 0.03742 -0.00234 -0.32982
Os12 -0.00198 -0.00161 -0.00094
Os13 -0.00396 0.00080 0.00267
Os14 -0.04777 0.00100 0.02600
Os15 0.00115 0.00276 0.00057
Os16 0.04296 0.00086 0.03784
Os17 0.00427 -0.00119 0.00463
Os18 0.00054 -0.00305 0.00001
Os19 -0.00276 0.00098 0.00087
Os20 0.00057 -0.00184 -0.00039
Os21 0.00471 0.00129 0.00131
Os22 -0.00440 -0.00163 0.04917
Os23 -0.00119 0.00423 -0.00141
Os24 0.00530 0.00369 -0.00323
Os25 0.04236 0.00250 0.03905
Os26 -0.00034 -0.00171 0.00103
Os27 -0.05579 -0.00039 0.03041
Os28 -0.00205 -0.00029 -0.00379
Os29 0.00010 -0.00667 -0.00136
Os30 -0.00415 0.00017 0.00232
Os31 0.00261 -0.00162 0.00091
Os32 -0.00845 0.00346 0.06634
Os33 -0.00015 -0.00431 0.00106
Os34 0.00080 0.00235 0.00122
Os35 0.00036 0.00027 0.00435
Os36 -0.00189 -0.00036 -0.00051
Os37 -0.00244 0.00257 0.00397
Os38 -0.00159 0.00016 0.00135
Os39 0.00008 -0.00061 0.00024
Os40 0.00149 -0.00198 0.00068

Os11 moved by 0.00167 0.00000 -0.01491
Pd1 0.00007 0.00117 0.00012
Pd2 -0.00205 -0.00325 -0.00085
Pd3 -0.00034 -0.00064 0.00015
Pd4 -0.00050 -0.00468 0.00045
Pd5 0.00364 -0.00343 0.00048
Pd6 0.00280 0.00189 -0.00162
Pd7 -0.00023 0.00247 0.00007
Pd8 -0.00327 0.00161 0.00026
Pd9 0.00054 -0.00068 0.00009
Pd10 -0.00026 0.00342 -0.00037
Pd11 0.00114 -0.00364 -0.00046
Pd12 -0.00035 0.00161 -0.00007
Pd13 -0.00310 -0.00148 -0.00134
Pd14 0.00009 -0.00185 0.00016
Pd15 -0.00021 0.00051 0.00012
Pd16 0.00044 0.00243 -0.00083
Pd17 0.00238 -0.00055 0.00288
Pd18 0.00001 -0.00077 -0.00011
Pd19 -0.00154 0.00508 -0.00043
Pd20 -0.00173 -0.00101 -0.00053
Pd21 0.00047 0.00153 0.00073
Pd22 -0.00008 -0.00168 0.00021
Pd23 0.00061 0.00368 -0.00014
Pd24 0.00329 -0.00352 0.00028
Os1 0.00435 0.00051 -0.04901
Os2 -0.00022 -0.00085 0.00110
Os3 0.00122 -0.00008 0.00288
Os4 0.00894 -0.00075 -0.00950
Os5 0.00060 0.00446 -0.00044
Os6 -0.00859 -0.00151 -0.01114
Os7 0.00084 0.00063 0.00340
Os8 0.00064 0.00003 0.00163
Os9 -0.00336 0.00034 -0.00320
Os10 0.00061 0.00197 -0.00084
Os11 -0.03669 -0.00244 0.33102
Os12 0.00095 -0.00134 -0.00140
Os13 0.00518 0.00045 -0.00165
Os14 0.04294 0.00127 -0.02652
Os15 0.00024 0.00277 0.00080
Os16 -0.04059 0.00069 -0.03679
Os17 -0.00283 -0.00144 -0.00436
Os18 -0.00038 -0.00315 -0.00132
Os19 -0.00264 0.00090 -0.00098
Os20 -0.00116 -0.00181 0.00149
Os21 0.00433 0.00125 0.00007
Os22 0.00647 -0.00193 -0.05514
Os23 -0.00145 0.00422 0.00078
Os24 -0.00374 0.00399 0.00278
Os25 -0.04608 0.00241 -0.04005
Os26 0.00003 -0.00160 0.00034
Os27 0.05576 -0.00038 -0.02968
Os28 0.00373 -0.00027 0.00259
Os29 -0.00086 -0.00655 0.00235
Os30 -0.00320 0.00010 0.00320
Os31 0.00265 -0.00150 0.00047
Os32 0.00824 0.00358 -0.06615
Os33 -0.00109 -0.00437 -0.00261
Os34 -0.00103 0.00221 -0.00139
Os35 -0.00171 0.00044 -0.00463
Os36 -0.00038 -0.00048 -0.00008
Os37 0.00139 0.00258 -0.00465
Os38 0.00281 0.00015 -0.00245
Os39 -0.00024 -0.00066 -0.00071
Os40 0.00254 -0.00206 0.00053

Os12 moved by 0.01499 -0.00058 0.00000
Pd1 0.00041 0.00113 -0.00005
Pd2 -0.00187 -0.00315 -0.00120
Pd3 0.00005 -0.00065 0.00045
Pd4 -0.00076 -0.00459 0.00055
Pd5 0.00360 -0.00333 0.00077
Pd6 0.00659 0.00197 -0.00084
Pd7 -0.00053 0.00245 0.00014
Pd8 -0.00345 0.00154 0.00019
Pd9 0.00020 -0.00072 0.00020
Pd10 0.00039 0.00339 -0.00029
Pd11 0.00195 -0.00367 -0.00032
Pd12 -0.00012 0.00162 -0.00016
Pd13 -0.00289 -0.00150 -0.00111
Pd14 0.00024 -0.00190 -0.00007
Pd15 0.00018 0.00066 0.00038
Pd16 0.00131 0.00244 -0.00121
Pd17 0.00464 -0.00058 0.00475
Pd18 -0.00031 -0.00079 -0.00020
Pd19 -0.00165 0.00506 -0.00026
Pd20 -0.00160 -0.00095 -0.00037
Pd21 0.00023 0.00156 0.00079
Pd22 -0.00027 -0.00178 -0.00003
Pd23 -0.00129 0.00365 -0.00048
Pd24 0.01293 -0.00363 -0.00316
Os1 0.01345 0.00064 0.00293
Os2 -0.00078 -0.00190 -0.00833
Os3 0.03432 -0.00056 0.05149
Os4 -0.00086 -0.00058 0.00030
Os5 0.00239 0.00450 0.00075
Os6 -0.00484 -0.00162 0.00099
Os7 -0.00081 0.00055 0.00048
Os8 -0.00003 -0.00011 0.00095
Os9 -0.00348 0.00034 -0.00425
Os10 0.00517 0.00186 0.01013
Os11 0.00177 -0.00229 -0.00136
Os12 -0.35379 0.00825 -0.00549
Os13 0.09351 -0.00243 -0.03889
Os14 0.01128 0.00095 0.00425
Os15 0.00008 0.00280 0.00008
Os16 0.00145 0.00083 0.00072
Os17 -0.00293 -0.00127 -0.00080
Os18 0.00443 -0.00318 -0.00063
Os19 -0.00380 0.00106 -0.00001
Os20 0.00070 -0.00174 -0.00617
Os21 0.00469 0.00123 0.00154
Os22 0.00656 -0.00175 0.00115
Os23 -0.00276 0.00304 -0.00219
Os24 0.01102 0.00406 -0.01021
Os25 0.00031 0.00242 -0.00139
Os26 0.00003 -0.00162 0.00072
Os27 -0.00387 -0.00037 0.00008
Os28 0.00173 -0.00026 -0.00052
Os29 0.00004 -0.00675 0.00110
Os30 -0.00417 0.00003 0.00305
Os31 0.07380 -0.00228 -0.04218
Os32 0.00060 0.00352 0.00016
Os33 0.00270 -0.00540 -0.00630
Os34 0.00018 0.00216 0.00159
Os35 0.00233 0.00041 -0.00127
Os36 -0.00130 -0.00051 -0.00079
Os37 -0.00015 0.00261 -0.00106
Os38 0.00022 0.00016 -0.00116
Os39 -0.00070 -0.00054 -0.00087
Os40 0.09354 -0.00450 0.05293

Os12 moved by -0.01499 0.00058 0.00000
Pd1 -0.00031 0.00103 0.00034
Pd2 -0.00253 -0.00312 -0.00073
Pd3 -0.00039 -0.00062 0.00001
Pd4 -0.00022 -0.00459 0.00007
Pd5 0.00344 -0.00341 -0.00021
Pd6 -0.00179 0.00176 -0.00269
Pd7 0.00007 0.00248 0.00010
Pd8 -0.00332 0.00157 0.00044
Pd9 0.00077 -0.00072 -0.00004
Pd10 -0.00084 0.00333 -0.00024
Pd11 0.00011 -0.00374 -0.00094
Pd12 -0.00055 0.00157 -0.00009
Pd13 -0.00350 -0.00144 -0.00108
Pd14 0.00000 -0.00176 0.00044
Pd15 -0.00068 0.00054 0.00000
Pd16 -0.00029 0.00246 -0.00061
Pd17 -0.00037 -0.00051 0.00118
Pd18 0.00047 -0.00064 0.00003
Pd19 -0.00197 0.00507 -0.00028
Pd20 -0.00158 -0.00112 -0.00072
Pd21 0.00058 0.00137 0.00045
Pd22 0.00011 -0.00165 0.00025
Pd23 0.00254 0.00376 0.00061
Pd24 -0.00678 -0.00338 0.00407
Os1 -0.01291 0.00057 -0.00296
Os2 0.00018 0.00048 0.00720
Os3 -0.03138 0.00019 -0.04903
Os4 0.00029 -0.00078 0.00063
Os5 0.00010 0.00440 -0.00089
Os6 0.00454 -0.00168 -0.00066
Os7 0.00321 0.00054 0.00010
Os8 -0.00012 0.00002 -0.00029
Os9 -0.00227 0.00022 -0.00381
Os10 -0.00292 0.00188 -0.00961
Os11 -0.00070 -0.00249 0.00131
Os12 0.35390 -0.01120 0.00387
Os13 -0.08379 0.00344 0.03786
Os14 -0.01373 0.00132 -0.00469
Os15 0.00123 0.00273 0.00131
Os16 -0.00145 0.00071 -0.00020
Os17 0.00501 -0.00136 0.00125
Os18 -0.00434 -0.00302 -0.00055
Os19 -0.00148 0.00083 -0.00009
Os20 -0.00123 -0.00190 0.00737
Os21 0.00436 0.00131 -0.00021
Os22 -0.00500 -0.00180 -0.00104
Os23 0.00007 0.00540 0.00288
Os24 -0.00909 0.00360 0.00964
Os25 -0.00254 0.00249 0.00098
Os26 -0.00037 -0.00167 0.00063
Os27 0.00177 -0.00041 0.00082
Os28 0.00005 -0.00030 -0.00064
Os29 -0.00088 -0.00647 -0.00010
Os30 -0.00313 0.00023 0.00252
Os31 -0.07364 -0.00081 0.04611
Os32 -0.00073 0.00352 -0.00005
Os33 -0.00397 -0.00328 0.00454
Os34 -0.00055 0.00240 -0.00191
Os35 -0.00339 0.00030 0.00148
Os36 -0.00099 -0.00034 0.00016
Os37 -0.00123 0.00254 0.00076
Os38 0.00113 0.00015 0.00003
Os39 0.00046 -0.00072 0.00047
Os40 -0.09742 0.00072 -0.05555

Os12 moved by -0.00167 0.00000 0.01491
Pd1 0.00001 0.00110 0.00031
Pd2 -0.00215 -0.00304 -0.00093
Pd3 -0.00017 -0.00059 -0.00018
Pd4 -0.00025 -0.00461 0.00044
Pd5 0.00392 -0.00339 0.00031
Pd6 0.00394 0.00189 0.00117
Pd7 -0.00015 0.00248 0.00009
Pd8 -0.00374 0.00157 0.00031
Pd9 0.00054 -0.00076 0.00014
Pd10 -0.00050 0.00336 -0.00031
Pd11 0.00049 -0.00374 -0.00035
Pd12 -0.00042 0.00155 -0.00012
Pd13 -0.00310 -0.00147 -0.00126
Pd14 0.00000 -0.00176 0.00026
Pd15 -0.00022 0.00065 0.00045
Pd16 0.00112 0.00243 -0.00091
Pd17 0.00199 -0.00064 0.00120
Pd18 0.00013 -0.00070 -0.00021
Pd19 -0.00178 0.00502 0.00006
Pd20 -0.00154 -0.00111 -0.00077
Pd21 0.00046 0.00141 0.00070
Pd22 -0.00019 -0.00173 0.00020
Pd23 0.00041 0.00366 0.00005
Pd24 0.00323 -0.00350 -0.00121
Os1 -0.00224 0.00055 -0.00241
Os2 -0.00520 -0.00051 0.06639
Os3 0.04931 -0.00025 0.04201
Os4 0.00283 -0.00074 -0.00216
Os5 0.00236 0.00446 -0.00016
Os6 0.00042 -0.00172 0.00037
Os7 0.00210 0.00049 -0.00048
Os8 -0.00067 -0.00002 0.00089
Os9 -0.00329 0.00027 -0.00409
Os10 0.00776 0.00184 0.01349
Os11 0.00083 -0.00250 0.00042
Os12 0.03425 -0.00150 -0.35131
Os13 -0.04823 0.00060 0.02898
Os14 -0.00603 0.00119 0.00447
Os15 -0.00002 0.00279 0.00123
Os16 -0.00020 0.00088 0.00050
Os17 0.00092 -0.00141 -0.00021
Os18 0.00022 -0.00301 -0.00047
Os19 -0.00196 0.00103 -0.00008
Os20 -0.00292 -0.00192 0.00487
Os21 0.00287 0.00141 -0.00026
Os22 0.00277 -0.00176 -0.00153
Os23 -0.00667 0.00433 0.05883
Os24 -0.00678 0.00394 0.00853
Os25 -0.00221 0.00246 -0.00256
Os26 -0.00046 -0.00170 0.00040
Os27 -0.00227 -0.00041 -0.00027
Os28 0.00046 -0.00027 -0.00106
Os29 -0.00065 -0.00667 0.00149
Os30 -0.00368 0.00001 0.00283
Os31 -0.05771 -0.00163 0.03588
Os32 0.00047 0.00358 0.00093
Os33 -0.00610 -0.00433 0.05592
Os34 -0.00035 0.00222 0.00283
Os35 0.00091 0.00034 0.00199
Os36 -0.00091 -0.00031 -0.00003
Os37 0.00041 0.00261 -0.00091
Os38 0.00069 0.00011 0.00008
Os39 -0.00033 -0.00059 -0.00043
Os40 0.04728 -0.00196 0.03564

Os12 moved by 0.00167 0.00000 -0.01491
Pd1 0.00008 0.00106 -0.00002
Pd2 -0.00225 -0.00322 -0.00099
Pd3 -0.00017 -0.00067 0.00064
Pd4 -0.00072 -0.00457 0.00017
Pd5 0.00317 -0.00334 0.00033
Pd6 0.00107 0.00185 -0.00456
Pd7 -0.00031 0.00246 0.00017
Pd8 -0.00303 0.00154 0.00033
Pd9 0.00043 -0.00068 0.00003
Pd10 0.00005 0.00336 -0.00023
Pd11 0.00158 -0.00366 -0.00096
Pd12 -0.00026 0.00163 -0.00014
Pd13 -0.00330 -0.00147 -0.00094
Pd14 0.00025 -0.00190 0.00010
Pd15 -0.00028 0.00055 -0.00006
Pd16 -0.00011 0.00247 -0.00091
Pd17 0.00232 -0.00045 0.00469
Pd18 0.00002 -0.00073 0.00003
Pd19 -0.00186 0.00510 -0.00061
Pd20 -0.00164 -0.00096 -0.00031
Pd21 0.00036 0.00152 0.00054
Pd22 0.00004 -0.00170 0.00004
Pd23 0.00081 0.00375 0.00006
Pd24 0.00326 -0.00352 0.00227
Os1 0.00288 0.00066 0.00236
Os2 0.00356 -0.00094 -0.06120
Os3 -0.04727 -0.00010 -0.04145
Os4 -0.00358 -0.00063 0.00311
Os5 0.00020 0.00445 -0.00001
Os6 -0.00067 -0.00158 -0.00002
Os7 0.00014 0.00059 0.00107
Os8 0.00057 -0.00008 -0.00018
Os9 -0.00245 0.00028 -0.00394
Os10 -0.00575 0.00189 -0.01346
Os11 0.00037 -0.00229 -0.00042
Os12 -0.03520 -0.00145 0.34822
Os13 0.05231 0.00066 -0.02818
Os14 0.00245 0.00107 -0.00484
Os15 0.00138 0.00273 0.00016
Os16 0.00023 0.00067 0.00008
Os17 0.00113 -0.00121 0.00061
Os18 -0.00017 -0.00318 -0.00074
Os19 -0.00338 0.00085 -0.00002
Os20 0.00204 -0.00172 -0.00322
Os21 0.00623 0.00113 0.00163
Os22 -0.00130 -0.00179 0.00163
Os23 0.00458 0.00413 -0.06511
Os24 0.00880 0.00373 -0.00950
Os25 -0.00040 0.00246 0.00226
Os26 0.00006 -0.00159 0.00095
Os27 0.00036 -0.00037 0.00118
Os28 0.00124 -0.00029 -0.00008
Os29 -0.00017 -0.00655 -0.00054
Os30 -0.00357 0.00026 0.00272
Os31 0.06114 -0.00148 -0.03431
Os32 -0.00058 0.00346 -0.00081
Os33 0.00486 -0.00434 -0.05732
Os34 0.00017 0.00235 -0.00259
Os35 -0.00210 0.00037 -0.00181
Os36 -0.00139 -0.00053 -0.00057
Os37 -0.00177 0.00254 0.00061
Os38 0.00063 0.00021 -0.00116
Os39 0.00014 -0.00069 -0.00005
Os40 -0.04521 -0.00209 -0.03476

Os13 moved by 0.01499 -0.00058 0.00000
Pd1 0.00000 0.00113 0.00021
Pd2 -0.00239 -0.00315 -0.00103
Pd3 -0.00021 -0.00063 0.00019
Pd4 -0.00035 -0.00458 0.00006
Pd5 0.00370 -0.00340 0.00068
Pd6 0.00744 0.00187 0.00015
Pd7 -0.00026 0.00248 0.00015
Pd8 -0.00323 0.00154 0.00007
Pd9 0.00052 -0.00075 -0.00002
Pd10 -0.00036 0.00332 -0.00033
Pd11 0.00169 -0.00363 -0.00079
Pd12 -0.00027 0.00158 -0.00014
Pd13 -0.00347 -0.00141 -0.00107
Pd14 0.00019 -0.00181 0.00011
Pd15 -0.00029 0.00057 0.00025
Pd16 0.00024 0.00237 -0.00149
Pd17 0.00364 -0.00047 0.00249
Pd18 0.00011 -0.00076 0.00003
Pd19 -0.00223 0.00503 -0.00040
Pd20 -0.00191 -0.00111 -0.00043
Pd21 0.00048 0.00145 0.00070
Pd22 0.00011 -0.00167 0.00035
Pd23 0.00098 0.00375 0.00027
Pd24 0.00293 -0.00343 0.00171
Os1 0.00135 0.00056 0.00337
Os2 0.00904 -0.00057 -0.00650
Os3 0.00465 -0.00125 -0.00345
Os4 0.00480 -0.00027 0.00955
Os5 0.00150 0.00452 -0.00092
Os6 0.00596 -0.00170 0.00019
Os7 -0.00270 0.00047 0.00075
Os8 0.00203 -0.00005 0.00110
Os9 -0.00261 0.00026 -0.00382
Os10 0.00251 0.00199 0.00625
Os11 0.01368 -0.00239 -0.00325
Os12 0.08361 -0.00418 -0.04071
Os13 -0.31570 0.00957 0.00391
Os14 0.05566 -0.00143 0.04456
Os15 0.00454 0.00270 0.00149
Os16 -0.00013 0.00078 0.00074
Os17 0.00354 -0.00126 -0.00071
Os18 -0.00455 -0.00310 -0.00143
Os19 -0.00354 0.00093 -0.00018
Os20 0.00200 -0.00183 -0.00046
Os21 0.00409 0.00122 -0.00087
Os22 0.00108 -0.00167 -0.00009
Os23 0.02918 0.00361 0.04625
Os24 0.00528 0.00302 -0.00520
Os25 0.05590 0.00188 -0.04702
Os26 -0.00027 -0.00172 0.00030
Os27 0.01086 -0.00040 0.00203
Os28 -0.00273 -0.00041 -0.00144
Os29 -0.00258 -0.00654 0.00092
Os30 -0.00298 0.00025 0.00267
Os31 0.00762 -0.00155 -0.00405
Os32 0.00361 0.00353 0.00218
Os33 0.00027 -0.00437 -0.00166
Os34 0.00335 0.00127 -0.00693
Os35 0.00011 0.00020 -0.00293
Os36 -0.00177 -0.00044 0.00052
Os37 -0.00046 0.00262 -0.00063
Os38 0.00055 0.00020 0.00033
Os39 0.00047 -0.00063 -0.00073
Os40 0.01571 -0.00213 0.00416

Os13 moved by -0.01499 0.00058 0.00000
Pd1 0.00009 0.00104 0.00008
Pd2 -0.00203 -0.00312 -0.00089
Pd3 -0.00014 -0.00064 0.00027
Pd4 -0.00063 -0.00461 0.00058
Pd5 0.00338 -0.00334 -0.00008
Pd6 -0.00245 0.00187 -0.00354
Pd7 -0.00018 0.00244 0.00010
Pd8 -0.00354 0.00157 0.00056
Pd9 0.00044 -0.00069 0.00019
Pd10 -0.00009 0.00340 -0.00022
Pd11 0.00043 -0.00378 -0.00050
Pd12 -0.00040 0.00161 -0.00012
Pd13 -0.00292 -0.00153 -0.00115
Pd14 0.00005 -0.00185 0.00026
Pd15 -0.00024 0.00063 0.00014
Pd16 0.00077 0.00254 -0.00033
Pd17 0.00072 -0.00061 0.00339
Pd18 0.00005 -0.00067 -0.00022
Pd19 -0.00141 0.00509 -0.00015
Pd20 -0.00128 -0.00096 -0.00065
Pd21 0.00033 0.00148 0.00055
Pd22 -0.00027 -0.00175 -0.00012
Pd23 0.00032 0.00366 -0.00014
Pd24 0.00330 -0.00358 -0.00077
Os1 -0.00075 0.00066 -0.00331
Os2 -0.00995 -0.00086 0.00579
Os3 -0.00473 0.00094 0.00224
Os4 -0.00508 -0.00110 -0.00870
Os5 0.00094 0.00439 0.00074
Os6 -0.00624 -0.00159 0.00014
Os7 0.00507 0.00062 -0.00012
Os8 -0.00214 -0.00004 -0.00043
Os9 -0.00310 0.00030 -0.00419
Os10 -0.00039 0.00173 -0.00581
Os11 -0.01215 -0.00239 0.00305
Os12 -0.09370 0.00148 0.04058
Os13 0.31859 -0.00836 -0.00291
Os14 -0.05265 0.00347 -0.04207
Os15 -0.00320 0.00283 -0.00011
Os16 -0.00008 0.00076 -0.00016
Os17 -0.00135 -0.00137 0.00113
Os18 0.00459 -0.00310 0.00022
Os19 -0.00177 0.00095 0.00009
Os20 -0.00258 -0.00182 0.00161
Os21 0.00494 0.00132 0.00222
Os22 0.00054 -0.00187 0.00016
Os23 -0.03480 0.00489 -0.04909
Os24 -0.00390 0.00463 0.00526
Os25 -0.05375 0.00300 0.04434
Os26 -0.00008 -0.00158 0.00105
Os27 -0.01287 -0.00038 -0.00107
Os28 0.00447 -0.00015 0.00026
Os29 0.00175 -0.00668 0.00005
Os30 -0.00427 0.00002 0.00290
Os31 -0.00230 -0.00157 0.00536
Os32 -0.00369 0.00351 -0.00198
Os33 -0.00155 -0.00430 0.00026
Os34 -0.00375 0.00328 0.00702
Os35 -0.00112 0.00052 0.00316
Os36 -0.00052 -0.00041 -0.00115
Os37 -0.00090 0.00253 0.00032
Os38 0.00080 0.00011 -0.00143
Os39 -0.00070 -0.00064 0.00032
Os40 -0.01195 -0.00192 -0.00298

Os13 moved by -0.00167 0.00000 0.01491
Pd1 0.00015 0.00108 0.00004
Pd2 -0.00207 -0.00299 -0.00087
Pd3 -0.00020 -0.00064 0.00035
Pd4 -0.00024 -0.00452 0.00027
Pd5 0.00292 -0.00329 0.00019
Pd6 0.00382 0.00180 -0.00320
Pd7 -0.00036 0.00246 0.00010
Pd8 -0.00353 0.00149 0.00043
Pd9 0.00060 -0.00071 0.00005
Pd10 -0.00023 0.00335 -0.00021
Pd11 0.00147 -0.00375 -0.00034
Pd12 -0.00033 0.00156 -0.00005
Pd13 -0.00336 -0.00151 -0.00080
Pd14 0.00004 -0.00182 0.00029
Pd15 -0.00032 0.00062 0.00024
Pd16 0.00033 0.00253 -0.00125
Pd17 0.00216 -0.00050 0.00287
Pd18 0.00013 -0.00069 -0.00017
Pd19 -0.00178 0.00501 -0.00039
Pd20 -0.00157 -0.00095 -0.00065
Pd21 0.00039 0.00134 0.00055
Pd22 -0.00018 -0.00176 0.00013
Pd23 0.00065 0.00371 0.00019
Pd24 0.00298 -0.00351 0.00038
Os1 0.00024 0.00053 -0.00325
Os2 -0.01031 -0.00081 0.00710
Os3 -0.00715 -0.00009 0.04830
Os4 0.00927 -0.00059 0.01266
Os5 0.00149 0.00442 0.00072
Os6 0.00052 -0.00160 -0.00109
Os7 0.00049 0.00050 0.00045
Os8 -0.00019 -0.00003 0.00006
Os9 -0.00252 0.00012 -0.00413
Os10 0.00351 0.00170 0.00115
Os11 0.00526 -0.00247 0.00310
Os12 -0.04978 -0.00164 0.02781
Os13 0.03918 0.00085 -0.31194
Os14 0.03514 0.00122 0.03411
Os15 0.00065 0.00275 0.00046
Os16 0.00107 0.00076 0.00156
Os17 0.00173 -0.00123 0.00114
Os18 -0.00012 -0.00306 -0.00105
Os19 -0.00247 0.00105 -0.00036
Os20 0.00079 -0.00167 -0.00030
Os21 0.00462 0.00126 0.00019
Os22 -0.00259 -0.00177 -0.00402
Os23 0.04252 0.00426 0.03862
Os24 -0.00281 0.00380 0.04192
Os25 -0.05339 0.00237 0.02505
Os26 0.00023 -0.00169 0.00165
Os27 -0.00049 -0.00030 -0.00031
Os28 0.00005 -0.00034 -0.00045
Os29 0.00010 -0.00665 0.00031
Os30 -0.00413 0.00011 0.00221
Os31 0.00245 -0.00158 0.00106
Os32 -0.00134 0.00347 0.00235
Os33 0.00155 -0.00439 0.00296
Os34 -0.00783 0.00221 0.06852
Os35 -0.00353 0.00041 0.00486
Os36 -0.00104 -0.00034 -0.00127
Os37 -0.00122 0.00249 0.00060
Os38 0.00006 0.00013 -0.00075
Os39 -0.00013 -0.00058 0.00049
Os40 -0.00139 -0.00193 0.00131

Os13 moved by 0.00167 0.00000 -0.01491
Pd1 -0.00006 0.00109 0.00024
Pd2 -0.00233 -0.00327 -0.00105
Pd3 -0.00014 -0.00063 0.00012
Pd4 -0.00075 -0.00466 0.00035
Pd5 0.00414 -0.00344 0.00041
Pd6 0.00091 0.00193 -0.00027
Pd7 -0.00010 0.00246 0.00014
Pd8 -0.00325 0.00162 0.00021
Pd9 0.00036 -0.00072 0.00011
Pd10 -0.00021 0.00337 -0.00033
Pd11 0.00061 -0.00366 -0.00097
Pd12 -0.00035 0.00163 -0.00020
Pd13 -0.00305 -0.00143 -0.00140
Pd14 0.00020 -0.00183 0.00009
Pd15 -0.00021 0.00058 0.00014
Pd16 0.00065 0.00237 -0.00053
Pd17 0.00212 -0.00059 0.00297
Pd18 0.00003 -0.00074 0.00000
Pd19 -0.00187 0.00511 -0.00015
Pd20 -0.00160 -0.00112 -0.00043
Pd21 0.00042 0.00159 0.00069
Pd22 0.00001 -0.00167 0.00009
Pd23 0.00065 0.00370 -0.00005
Pd24 0.00314 -0.00351 0.00051
Os1 -0.00008 0.00069 0.00316
Os2 0.00914 -0.00062 -0.00731
Os3 0.00649 -0.00026 -0.04278
Os4 -0.00941 -0.00078 -0.01127
Os5 0.00092 0.00448 -0.00084
Os6 -0.00085 -0.00169 0.00137
Os7 0.00207 0.00059 0.00019
Os8 0.00001 -0.00007 0.00060
Os9 -0.00322 0.00044 -0.00395
Os10 -0.00101 0.00203 -0.00046
Os11 -0.00476 -0.00232 -0.00335
Os12 0.04625 -0.00132 -0.02987
Os13 -0.03820 0.00039 0.31392
Os14 -0.03547 0.00106 -0.03404
Os15 0.00066 0.00278 0.00098
Os16 -0.00110 0.00077 -0.00120
Os17 0.00046 -0.00139 -0.00057
Os18 0.00014 -0.00313 -0.00023
Os19 -0.00278 0.00083 0.00021
Os20 -0.00110 -0.00199 0.00139
Os21 0.00437 0.00128 0.00123
Os22 0.00402 -0.00178 0.00417
Os23 -0.04701 0.00419 -0.03991
Os24 0.00519 0.00387 -0.04843
Os25 0.05298 0.00255 -0.02561
Os26 -0.00054 -0.00161 -0.00027
Os27 -0.00151 -0.00048 0.00131
Os28 0.00171 -0.00021 -0.00072
Os29 -0.00100 -0.00656 0.00060
Os30 -0.00313 0.00016 0.00333
Os31 0.00334 -0.00153 0.00007
Os32 0.00108 0.00357 -0.00232
Os33 -0.00299 -0.00428 -0.00490
Os34 0.00747 0.00235 -0.06858
Os35 0.00265 0.00030 -0.00498
Os36 -0.00125 -0.00050 0.00063
Os37 -0.00015 0.00266 -0.00092
Os38 0.00127 0.00018 -0.00028
Os39 -0.00006 -0.00070 -0.00089
Os40 0.00603 -0.00210 -0.00021

Os14 moved by 0.01499 -0.00058 0.00000
Pd1 0.00003 0.00109 0.00014
Pd2 -0.00217 -0.00315 -0.00081
Pd3 -0.00036 -0.00060 0.00013
Pd4 -0.00060 -0.00455 0.00035
Pd5 0.00329 -0.00338 0.00022
Pd6 0.00061 0.00186 -0.00190
Pd7 -0.00023 0.00243 0.00014
Pd8 -0.00388 0.00158 0.00049
Pd9 0.00072 -0.00075 -0.00006
Pd10 -0.00021 0.00338 -0.00020
Pd11 0.00060 -0.00374 -0.00061
Pd12 -0.00028 0.00160 -0.00010
Pd13 -0.00335 -0.00141 -0.00102
Pd14 -0.00007 -0.00181 0.00028
Pd15 -0.00023 0.00056 0.00024
Pd16 0.00083 0.00247 -0.00075
Pd17 0.00096 -0.00050 0.00266
Pd18 0.00000 -0.00065 -0.00020
Pd19 -0.00173 0.00508 -0.00007
Pd20 -0.00138 -0.00102 -0.00082
Pd21 0.00041 0.00139 0.00073
Pd22 -0.00027 -0.00173 -0.00005
Pd23 0.00035 0.00366 0.00002
Pd24 0.00367 -0.00351 -0.00016
Os1 0.03511 0.00017 0.05056
Os2 0.00121 -0.00062 0.00057
Os3 0.05024 -0.00080 -0.04457
Os4 0.00548 -0.00163 -0.00697
Os5 -0.00120 0.00447 0.00118
Os6 0.00134 -0.00165 0.00066
Os7 0.01260 0.00065 0.00262
Os8 -0.00423 -0.00005 -0.00097
Os9 -0.00328 0.00026 -0.00600
Os10 0.00752 0.00186 0.00263
Os11 0.08542 -0.00533 -0.03772
Os12 0.01179 -0.00160 -0.00387
Os13 0.05167 -0.00147 0.04060
Os14 -0.31424 0.00999 0.00206
Os15 -0.00329 0.00271 0.00016
Os16 0.01388 0.00066 0.00522
Os17 0.00140 -0.00126 0.00102
Os18 0.00310 -0.00300 0.00059
Os19 0.00244 0.00093 0.00015
Os20 0.00114 -0.00180 0.00081
Os21 0.00441 0.00125 0.00110
Os22 0.01137 -0.00165 -0.00814
Os23 -0.00211 0.00425 0.00393
Os24 0.00734 0.00403 0.00978
Os25 0.00445 0.00148 -0.00439
Os26 0.00219 -0.00154 0.00115
Os27 0.00000 -0.00049 -0.00312
Os28 0.00809 -0.00013 0.00082
Os29 -0.00502 -0.00669 -0.00102
Os30 -0.00430 -0.00003 0.00288
Os31 0.01132 -0.00155 -0.00015
Os32 -0.00062 0.00345 -0.00013
Os33 0.00247 -0.00431 0.00061
Os34 0.00093 0.00218 -0.00189
Os35 0.00228 -0.00074 -0.00630
Os36 -0.00121 -0.00040 -0.00049
Os37 0.00235 0.00264 -0.00129
Os38 0.00133 0.00025 -0.00019
Os39 -0.00071 -0.00074 -0.00013
Os40 0.00059 -0.00204 -0.00043

Os14 moved by -0.01499 0.00058 0.00000
Pd1 0.00006 0.00107 0.00014
Pd2 -0.00224 -0.00311 -0.00112
Pd3 0.00002 -0.00066 0.00033
Pd4 -0.00038 -0.00463 0.00027
Pd5 0.00376 -0.00335 0.00037
Pd6 0.00427 0.00187 -0.00157
Pd7 -0.00023 0.00250 0.00011
Pd8 -0.00288 0.00153 0.00015
Pd9 0.00024 -0.00069 0.00022
Pd10 -0.00024 0.00334 -0.00034
Pd11 0.00150 -0.00367 -0.00068
Pd12 -0.00040 0.00158 -0.00015
Pd13 -0.00305 -0.00153 -0.00119
Pd14 0.00032 -0.00185 0.00010
Pd15 -0.00029 0.00064 0.00015
Pd16 0.00016 0.00244 -0.00104
Pd17 0.00335 -0.00058 0.00321
Pd18 0.00015 -0.00078 0.00002
Pd19 -0.00190 0.00505 -0.00047
Pd20 -0.00178 -0.00105 -0.00027
Pd21 0.00040 0.00154 0.00052
Pd22 0.00012 -0.00169 0.00028
Pd23 0.00095 0.00375 0.00012
Pd24 0.00247 -0.00350 0.00107
Os1 -0.03168 0.00102 -0.04811
Os2 -0.00199 -0.00082 -0.00115
Os3 -0.05462 0.00050 0.04696
Os4 -0.00580 0.00029 0.00724
Os5 0.00366 0.00443 -0.00134
Os6 -0.00138 -0.00164 -0.00025
Os7 -0.01036 0.00044 -0.00205
Os8 0.00415 -0.00005 0.00165
Os9 -0.00245 0.00030 -0.00203
Os10 -0.00524 0.00187 -0.00204
Os11 -0.07573 0.00029 0.03550
Os12 -0.01321 -0.00136 0.00184
Os13 -0.05665 0.00296 -0.04257
Os14 0.31028 -0.00770 -0.00254
Os15 0.00463 0.00282 0.00125
Os16 -0.01370 0.00088 -0.00460
Os17 0.00069 -0.00136 -0.00055
Os18 -0.00306 -0.00320 -0.00177
Os19 -0.00778 0.00095 -0.00029
Os20 -0.00168 -0.00185 0.00029
Os21 0.00462 0.00129 0.00027
Os22 -0.00965 -0.00192 0.00822
Os23 -0.00030 0.00420 -0.00465
Os24 -0.00615 0.00364 -0.01038
Os25 -0.00648 0.00341 0.00548
Os26 -0.00257 -0.00176 0.00018
Os27 -0.00206 -0.00030 0.00397
Os28 -0.00633 -0.00043 -0.00198
Os29 0.00428 -0.00653 0.00197
Os30 -0.00296 0.00029 0.00274
Os31 -0.00602 -0.00157 0.00147
Os32 0.00040 0.00360 0.00003
Os33 -0.00382 -0.00437 -0.00222
Os34 -0.00130 0.00238 0.00173
Os35 -0.00341 0.00146 0.00631
Os36 -0.00109 -0.00045 -0.00016
Os37 -0.00366 0.00251 0.00097
Os38 0.00006 0.00006 -0.00089
Os39 0.00045 -0.00053 -0.00029
Os40 0.00352 -0.00199 0.00156

Os14 moved by -0.00167 0.00000 0.01491
Pd1 0.00000 0.00109 0.00026
Pd2 -0.00201 -0.00311 -0.00086
Pd3 -0.00015 -0.00057 0.00013
Pd4 -0.00049 -0.00459 0.00046
Pd5 0.00379 -0.00333 0.00016
Pd6 0.00283 0.00187 -0.00152
Pd7 -0.00012 0.00252 0.00012
Pd8 -0.00332 0.00158 0.00018
Pd9 0.00049 -0.00073 0.00014
Pd10 -0.00033 0.00330 -0.00028
Pd11 0.00103 -0.00370 -0.00067
Pd12 -0.00024 0.00156 -0.00028
Pd13 -0.00316 -0.00145 -0.00122
Pd14 0.00003 -0.00177 0.00017
Pd15 -0.00010 0.00065 0.00016
Pd16 0.00066 0.00243 -0.00091
Pd17 0.00246 -0.00058 0.00285
Pd18 -0.00006 -0.00073 -0.00011
Pd19 -0.00149 0.00510 -0.00029
Pd20 -0.00179 -0.00112 -0.00062
Pd21 0.00043 0.00139 0.00065
Pd22 -0.00019 -0.00173 0.00009
Pd23 0.00070 0.00368 0.00015
Pd24 0.00319 -0.00350 0.00059
Os1 0.04470 0.00069 0.03882
Os2 -0.00175 -0.00076 -0.00382
Os3 -0.05111 -0.00026 0.02513
Os4 -0.00683 -0.00075 0.05276
Os5 0.00124 0.00445 -0.00011
Os6 0.00353 -0.00172 -0.00235
Os7 0.00223 0.00049 -0.00097
Os8 0.00104 -0.00003 0.00054
Os9 -0.00341 0.00026 -0.00320
Os10 0.00108 0.00185 -0.00017
Os11 -0.04348 -0.00245 0.02626
Os12 0.00280 -0.00137 0.00453
Os13 0.03618 0.00058 0.03455
Os14 0.03586 0.00131 -0.32029
Os15 0.00031 0.00275 0.00011
Os16 -0.00681 0.00079 0.00454
Os17 0.00202 -0.00132 -0.00165
Os18 -0.00148 -0.00303 0.00009
Os19 -0.00227 0.00092 0.00022
Os20 -0.00096 -0.00171 0.00088
Os21 0.00388 0.00127 0.00063
Os22 -0.00853 -0.00171 0.00965
Os23 -0.00162 0.00429 -0.00418
Os24 0.00793 0.00377 0.01109
Os25 -0.00509 0.00253 0.04642
Os26 -0.00122 -0.00168 0.00016
Os27 -0.00127 -0.00046 -0.00321
Os28 0.00035 -0.00029 -0.00134
Os29 -0.00046 -0.00670 0.00139
Os30 -0.00356 0.00020 0.00352
Os31 0.00215 -0.00154 -0.00008
Os32 0.00149 0.00343 0.00491
Os33 -0.00194 -0.00443 0.00179
Os34 -0.00215 0.00224 0.00555
Os35 -0.00877 0.00040 0.06833
Os36 -0.00099 -0.00043 0.00052
Os37 0.00050 0.00267 0.00135
Os38 0.00080 0.00020 -0.00077
Os39 0.00067 -0.00064 -0.00076
Os40 0.00280 -0.00207 -0.00017

Os14 moved by 0.00167 0.00000 -0.01491
Pd1 0.00010 0.00107 0.00003
Pd2 -0.00239 -0.00315 -0.00106
Pd3 -0.00019 -0.00069 0.00034
Pd4 -0.00049 -0.00459 0.00016
Pd5 0.00327 -0.00340 0.00044
Pd6 0.00199 0.00186 -0.00195
Pd7 -0.00033 0.00241 0.00013
Pd8 -0.00345 0.00153 0.00047
Pd9 0.00047 -0.00071 0.00003
Pd10 -0.00011 0.00342 -0.00025
Pd11 0.00106 -0.00370 -0.00062
Pd12 -0.00044 0.00163 0.00003
Pd13 -0.00324 -0.00149 -0.00099
Pd14 0.00021 -0.00189 0.00020
Pd15 -0.00041 0.00055 0.00022
Pd16 0.00035 0.00248 -0.00088
Pd17 0.00187 -0.00050 0.00302
Pd18 0.00022 -0.00070 -0.00007
Pd19 -0.00215 0.00502 -0.00027
Pd20 -0.00139 -0.00095 -0.00046
Pd21 0.00038 0.00154 0.00059
Pd22 0.00003 -0.00170 0.00012
Pd23 0.00058 0.00372 -0.00002
Pd24 0.00297 -0.00351 0.00031
Os1 -0.04210 0.00053 -0.03805
Os2 0.00116 -0.00067 0.00323
Os3 0.04907 -0.00007 -0.02496
Os4 0.00554 -0.00062 -0.04576
Os5 0.00118 0.00446 -0.00002
Os6 -0.00393 -0.00158 0.00270
Os7 0.00010 0.00059 0.00150
Os8 -0.00108 -0.00007 0.00016
Os9 -0.00232 0.00029 -0.00484
Os10 0.00127 0.00188 0.00078
Os11 0.04697 -0.00234 -0.02629
Os12 -0.00333 -0.00159 -0.00641
Os13 -0.03787 0.00065 -0.03399
Os14 -0.03821 0.00096 0.31854
Os15 0.00092 0.00278 0.00123
Os16 0.00616 0.00074 -0.00391
Os17 0.00016 -0.00130 0.00212
Os18 0.00162 -0.00317 -0.00127
Os19 -0.00302 0.00096 -0.00032
Os20 0.00041 -0.00193 0.00024
Os21 0.00515 0.00127 0.00079
Os22 0.01055 -0.00185 -0.00999
Os23 -0.00049 0.00417 0.00362
Os24 -0.00686 0.00390 -0.01217
Os25 0.00371 0.00240 -0.05246
Os26 0.00078 -0.00163 0.00117
Os27 -0.00126 -0.00032 0.00425
Os28 0.00138 -0.00026 0.00020
Os29 -0.00015 -0.00651 -0.00046
Os30 -0.00370 0.00007 0.00206
Os31 0.00321 -0.00158 0.00135
Os32 -0.00145 0.00361 -0.00432
Os33 0.00080 -0.00424 -0.00326
Os34 0.00153 0.00231 -0.00535
Os35 0.00760 0.00031 -0.06812
Os36 -0.00127 -0.00042 -0.00113
Os37 -0.00197 0.00248 -0.00168
Os38 0.00052 0.00011 -0.00032
Os39 -0.00084 -0.00064 0.00031
Os40 0.00115 -0.00196 0.00134

Os15 moved by 0.01499 -0.00058 0.00000
Pd1 0.00025 0.00104 0.00038
Pd2 -0.00257 -0.00316 -0.00181
Pd3 0.00131 -0.00061 0.00109
Pd4 -0.00064 -0.00460 -0.00005
Pd5 0.00333 -0.00337 0.00017
Pd6 0.00270 0.00188 -0.00176
Pd7 -0.00002 0.00242 0.00002
Pd8 0.01120 0.00132 0.00657
Pd9 -0.00060 -0.00080 0.00055
Pd10 0.00009 0.00340 -0.00020
Pd11 0.00101 -0.00370 -0.00070
Pd12 -0.00057 0.00164 -0.00043
Pd13 0.00234 -0.00150 -0.00160
Pd14 -0.00085 -0.00181 -0.00036
Pd15 -0.00038 0.00063 0.00040
Pd16 0.00044 0.00240 -0.00107
Pd17 0.00199 -0.00048 0.00276
Pd18 0.00064 -0.00070 0.00020
Pd19 -0.00074 0.00512 -0.00152
Pd20 0.00418 -0.00113 -0.00374
Pd21 0.00204 0.00153 -0.00045
Pd22 -0.00015 -0.00169 0.00012
Pd23 0.00070 0.00374 0.00020
Pd24 0.00298 -0.00348 0.00053
Os1 -0.00211 0.00063 -0.00081
Os2 -0.00051 -0.00079 -0.00043
Os3 0.00055 -0.00013 -0.00011
Os4 0.00120 -0.00076 0.00030
Os5 -0.00151 0.00328 -0.00147
Os6 0.00493 -0.00169 0.00124
Os7 0.00320 0.00062 -0.00119
Os8 0.00906 0.00021 -0.00899
Os9 0.00503 0.00020 0.00457
Os10 0.00117 0.00196 0.00019
Os11 0.00167 -0.00237 0.00055
Os12 -0.00110 -0.00151 -0.00188
Os13 0.00419 0.00061 0.00094
Os14 -0.00515 0.00115 -0.00095
Os15 -0.36815 0.01263 -0.01153
Os16 0.00119 0.00082 -0.00107
Os17 0.01477 -0.00141 0.00565
Os18 0.08924 -0.00600 -0.03962
Os19 0.08992 -0.00166 0.04892
Os20 0.00089 -0.00191 0.00079
Os21 0.00419 0.00122 0.00094
Os22 -0.00423 -0.00168 0.00037
Os23 -0.00045 0.00424 0.00017
Os24 0.00083 0.00386 0.00035
Os25 -0.00202 0.00243 -0.00022
Os26 -0.00175 -0.00267 -0.00795
Os27 0.01179 -0.00035 0.00318
Os28 0.00123 -0.00024 -0.00029
Os29 0.03481 -0.00712 0.05308
Os30 0.07280 -0.00053 -0.03503
Os31 0.00205 -0.00164 0.00083
Os32 -0.00014 0.00357 -0.00068
Os33 -0.00160 -0.00434 -0.00100
Os34 -0.00072 0.00226 -0.00040
Os35 -0.00066 0.00035 0.00013
Os36 0.00264 -0.00141 -0.00740
Os37 -0.00093 0.00261 0.00007
Os38 0.00336 0.00012 -0.00236
Os39 -0.00003 -0.00071 0.00121
Os40 0.00169 -0.00196 0.00061

Os15 moved by -0.01499 0.00058 0.00000
Pd1 -0.00019 0.00113 -0.00010
Pd2 -0.00186 -0.00310 -0.00010
Pd3 -0.00167 -0.00065 -0.00065
Pd4 -0.00034 -0.00458 0.00069
Pd5 0.00374 -0.00336 0.00044
Pd6 0.00217 0.00186 -0.00168
Pd7 -0.00042 0.00251 0.00022
Pd8 -0.01800 0.00179 -0.00593
Pd9 0.00159 -0.00064 -0.00039
Pd10 -0.00055 0.00333 -0.00034
Pd11 0.00108 -0.00370 -0.00061
Pd12 -0.00009 0.00154 0.00017
Pd13 -0.00831 -0.00144 -0.00069
Pd14 0.00109 -0.00185 0.00074
Pd15 -0.00014 0.00057 -0.00002
Pd16 0.00056 0.00250 -0.00071
Pd17 0.00233 -0.00060 0.00309
Pd18 -0.00048 -0.00072 -0.00038
Pd19 -0.00289 0.00500 0.00092
Pd20 -0.00727 -0.00094 0.00261
Pd21 -0.00122 0.00139 0.00171
Pd22 -0.00002 -0.00174 0.00009
Pd23 0.00059 0.00367 -0.00007
Pd24 0.00321 -0.00353 0.00039
Os1 0.00278 0.00058 0.00088
Os2 -0.00014 -0.00065 -0.00019
Os3 -0.00069 -0.00020 0.00013
Os4 -0.00168 -0.00062 0.00060
Os5 0.00406 0.00565 -0.00015
Os6 -0.00545 -0.00161 -0.00092
Os7 -0.00048 0.00046 0.00183
Os8 -0.00961 -0.00030 0.00966
Os9 -0.01056 0.00035 -0.01251
Os10 0.00128 0.00177 0.00043
Os11 -0.00067 -0.00241 -0.00063
Os12 0.00006 -0.00145 -0.00034
Os13 -0.00356 0.00064 0.00008
Os14 0.00276 0.00112 0.00054
Os15 0.36855 -0.00710 0.01233
Os16 -0.00138 0.00072 0.00157
Os17 -0.01258 -0.00121 -0.00523
Os18 -0.09844 0.00006 0.04072
Os19 -0.08751 0.00329 -0.04488
Os20 -0.00141 -0.00174 0.00034
Os21 0.00483 0.00132 0.00046
Os22 0.00564 -0.00187 -0.00029
Os23 -0.00218 0.00423 -0.00087
Os24 0.00066 0.00381 -0.00084
Os25 0.00015 0.00248 -0.00019
Os26 0.00145 -0.00066 0.00973
Os27 -0.01388 -0.00042 -0.00214
Os28 0.00066 -0.00033 -0.00088
Os29 -0.03879 -0.00606 -0.05477
Os30 -0.07493 0.00077 0.03805
Os31 0.00329 -0.00148 0.00044
Os32 -0.00004 0.00347 0.00082
Os33 0.00034 -0.00434 -0.00053
Os34 0.00039 0.00231 0.00023
Os35 -0.00049 0.00036 0.00008
Os36 -0.00494 0.00056 0.00700
Os37 -0.00049 0.00254 -0.00038
Os38 -0.00216 0.00019 0.00120
Os39 -0.00016 -0.00056 -0.00140
Os40 0.00239 -0.00209 0.00060

Os15 moved by -0.00167 0.00000 0.01491
Pd1 0.00029 0.00105 0.00013
Pd2 -0.00179 -0.00304 -0.00360
Pd3 0.00034 -0.00058 0.00055
Pd4 -0.00043 -0.00447 0.00012
Pd5 0.00353 -0.00330 0.00034
Pd6 0.00230 0.00180 -0.00186
Pd7 -0.00055 0.00249 0.00028
Pd8 0.00254 0.00149 0.00213
Pd9 0.00122 -0.00071 0.00007
Pd10 -0.00008 0.00325 -0.00020
Pd11 0.00105 -0.00371 -0.00052
Pd12 -0.00014 0.00165 -0.00022
Pd13 -0.00237 -0.00149 0.00255
Pd14 -0.00037 -0.00192 0.00071
Pd15 -0.00010 0.00071 0.00010
Pd16 0.00052 0.00240 -0.00088
Pd17 0.00207 -0.00060 0.00299
Pd18 -0.00012 -0.00078 -0.00007
Pd19 -0.00319 0.00509 0.00185
Pd20 -0.00631 -0.00095 0.00142
Pd21 -0.00047 0.00141 0.00112
Pd22 -0.00014 -0.00170 0.00021
Pd23 0.00048 0.00364 -0.00001
Pd24 0.00278 -0.00337 0.00067
Os1 -0.00068 0.00056 -0.00142
Os2 -0.00043 -0.00062 -0.00016
Os3 -0.00041 -0.00017 0.00066
Os4 -0.00025 -0.00057 0.00076
Os5 -0.00322 0.00432 0.06242
Os6 0.00143 -0.00151 -0.00063
Os7 0.00143 0.00043 -0.00274
Os8 -0.00823 -0.00003 0.00942
Os9 0.00451 0.00025 0.01384
Os10 0.00143 0.00169 0.00021
Os11 0.00016 -0.00232 -0.00028
Os12 -0.00110 -0.00159 -0.00056
Os13 0.00069 0.00069 0.00029
Os14 -0.00126 0.00108 -0.00075
Os15 0.02988 0.00285 -0.34410
Os16 0.00036 0.00065 0.00117
Os17 -0.00451 -0.00120 0.00416
Os18 -0.05152 -0.00311 0.02910
Os19 0.04170 0.00102 0.03448
Os20 -0.00039 -0.00186 0.00064
Os21 0.00451 0.00143 0.00061
Os22 0.00190 -0.00192 0.00014
Os23 -0.00116 0.00435 -0.00006
Os24 0.00054 0.00374 0.00007
Os25 -0.00068 0.00248 -0.00026
Os26 -0.00310 -0.00164 0.05361
Os27 -0.00353 -0.00033 -0.00193
Os28 0.00432 -0.00040 -0.00317
Os29 0.04983 -0.00665 0.04797
Os30 -0.06547 0.00004 0.02604
Os31 0.00293 -0.00156 0.00046
Os32 0.00062 0.00350 -0.00042
Os33 -0.00033 -0.00427 -0.00087
Os34 -0.00038 0.00224 -0.00066
Os35 -0.00067 0.00033 0.00026
Os36 -0.00566 -0.00031 0.05829
Os37 -0.00031 0.00258 0.00035
Os38 0.00152 0.00017 0.00247
Os39 0.00185 -0.00059 0.00215
Os40 0.00258 -0.00210 0.00057

Os15 moved by 0.00167 0.00000 -0.01491
Pd1 -0.00021 0.00111 0.00014
Pd2 -0.00264 -0.00322 0.00163
Pd3 -0.00072 -0.00068 -0.00011
Pd4 -0.00053 -0.00471 0.00051
Pd5 0.00352 -0.00343 0.00026
Pd6 0.00254 0.00195 -0.00159
Pd7 0.00010 0.00243 -0.00002
Pd8 -0.00945 0.00162 -0.00157
Pd9 -0.00020 -0.00073 0.00006
Pd10 -0.00037 0.00348 -0.00034
Pd11 0.00104 -0.00369 -0.00078
Pd12 -0.00055 0.00154 -0.00003
Pd13 -0.00424 -0.00145 -0.00479
Pd14 0.00064 -0.00173 -0.00032
Pd15 -0.00041 0.00049 0.00029
Pd16 0.00047 0.00250 -0.00091
Pd17 0.00225 -0.00048 0.00287
Pd18 0.00027 -0.00064 -0.00012
Pd19 -0.00030 0.00503 -0.00272
Pd20 0.00314 -0.00112 -0.00249
Pd21 0.00130 0.00152 0.00012
Pd22 -0.00003 -0.00173 0.00002
Pd23 0.00080 0.00377 0.00014
Pd24 0.00339 -0.00364 0.00024
Os1 0.00116 0.00065 0.00152
Os2 -0.00023 -0.00082 -0.00046
Os3 0.00025 -0.00017 -0.00060
Os4 -0.00017 -0.00080 0.00015
Os5 0.00522 0.00459 -0.05707
Os6 -0.00184 -0.00179 0.00094
Os7 0.00171 0.00066 0.00327
Os8 0.00752 -0.00007 -0.00828
Os9 -0.00995 0.00031 -0.02130
Os10 0.00100 0.00204 0.00041
Os11 0.00079 -0.00246 0.00012
Os12 0.00001 -0.00137 -0.00166
Os13 -0.00005 0.00056 0.00074
Os14 -0.00107 0.00118 0.00033
Os15 -0.02838 0.00270 0.34622
Os16 -0.00064 0.00089 -0.00079
Os17 0.00765 -0.00142 -0.00377
Os18 0.04826 -0.00309 -0.03020
Os19 -0.04493 0.00086 -0.03429
Os20 -0.00015 -0.00179 0.00048
Os21 0.00456 0.00111 0.00080
Os22 -0.00057 -0.00163 -0.00005
Os23 -0.00150 0.00411 -0.00064
Os24 0.00093 0.00394 -0.00056
Os25 -0.00108 0.00244 -0.00014
Os26 0.00361 -0.00167 -0.05821
Os27 0.00140 -0.00045 0.00299
Os28 -0.00236 -0.00016 0.00207
Os29 -0.05273 -0.00656 -0.04757
Os30 0.06009 0.00022 -0.02051
Os31 0.00243 -0.00156 0.00084
Os32 -0.00081 0.00355 0.00050
Os33 -0.00090 -0.00442 -0.00065
Os34 0.00004 0.00232 0.00048
Os35 -0.00048 0.00038 -0.00005
Os36 0.00335 -0.00054 -0.05899
Os37 -0.00110 0.00256 -0.00062
Os38 -0.00015 0.00014 -0.00363
Os39 -0.00224 -0.00067 -0.00293
Os40 0.00155 -0.00194 0.00062

Os16 moved by 0.01499 -0.00058 0.00000
Pd1 0.00005 0.00106 0.00023
Pd2 -0.00206 -0.00315 -0.00103
Pd3 -0.00046 -0.00063 0.00009
Pd4 -0.00035 -0.00457 0.00036
Pd5 0.00344 -0.00336 0.00055
Pd6 0.00258 0.00189 -0.00209
Pd7 -0.00011 0.00251 0.00013
Pd8 -0.00370 0.00153 -0.00038
Pd9 0.00064 -0.00071 0.00003
Pd10 -0.00035 0.00332 -0.00034
Pd11 0.00124 -0.00371 -0.00092
Pd12 -0.00027 0.00157 0.00002
Pd13 -0.00345 -0.00145 -0.00015
Pd14 -0.00004 -0.00186 0.00024
Pd15 0.00000 0.00064 0.00032
Pd16 0.00064 0.00243 -0.00100
Pd17 0.00203 -0.00051 0.00318
Pd18 0.00016 -0.00071 -0.00014
Pd19 -0.00102 0.00501 -0.00029
Pd20 -0.00173 -0.00102 -0.00045
Pd21 0.00067 0.00150 0.00076
Pd22 -0.00009 -0.00173 0.00005
Pd23 0.00067 0.00371 0.00032
Pd24 0.00413 -0.00346 0.00054
Os1 0.05799 -0.00007 -0.04735
Os2 -0.00427 -0.00079 -0.00281
Os3 0.01232 -0.00007 0.00109
Os4 0.00053 -0.00070 0.00066
Os5 0.01428 0.00445 0.00000
Os6 0.00472 -0.00246 -0.00601
Os7 0.03570 0.00000 0.04844
Os8 0.00076 -0.00003 0.00181
Os9 -0.00676 0.00035 -0.00502
Os10 0.00316 0.00189 0.00153
Os11 0.06207 -0.00482 0.04767
Os12 0.00092 -0.00144 -0.00118
Os13 0.00034 0.00057 0.00163
Os14 0.01244 0.00111 -0.00519
Os15 0.00194 0.00284 0.00132
Os16 -0.32524 0.00990 0.00149
Os17 0.08537 -0.00405 -0.03603
Os18 0.01166 -0.00324 0.00463
Os19 -0.00240 0.00092 0.00185
Os20 -0.00109 -0.00186 0.00055
Os21 0.00470 0.00124 0.00045
Os22 0.00518 -0.00151 0.00924
Os23 -0.00609 0.00422 -0.00054
Os24 0.00760 0.00387 0.00097
Os25 -0.00028 0.00245 0.00385
Os26 0.00642 -0.00157 0.00348
Os27 0.00327 -0.00146 -0.00637
Os28 0.01134 -0.00013 -0.00885
Os29 0.00067 -0.00662 -0.00357
Os30 -0.00742 0.00007 -0.00130
Os31 0.00101 -0.00152 0.00187
Os32 -0.00065 0.00349 -0.00223
Os33 -0.00043 -0.00435 -0.00048
Os34 0.00125 0.00225 -0.00045
Os35 0.00181 0.00038 0.00048
Os36 -0.00065 -0.00045 0.00049
Os37 0.00345 0.00151 -0.00614
Os38 -0.00019 0.00005 0.00123
Os39 0.00244 -0.00058 -0.00101
Os40 -0.00049 -0.00211 -0.00026

Os16 moved by -0.01499 0.00058 0.00000
Pd1 0.00005 0.00110 0.00005
Pd2 -0.00235 -0.00311 -0.00091
Pd3 0.00011 -0.00063 0.00037
Pd4 -0.00063 -0.00461 0.00026
Pd5 0.00362 -0.00337 0.00006
Pd6 0.00228 0.00185 -0.00136
Pd7 -0.00035 0.00242 0.00011
Pd8 -0.00306 0.00158 0.00103
Pd9 0.00032 -0.00073 0.00014
Pd10 -0.00010 0.00340 -0.00019
Pd11 0.00086 -0.00370 -0.00038
Pd12 -0.00040 0.00161 -0.00028
Pd13 -0.00294 -0.00148 -0.00205
Pd14 0.00029 -0.00180 0.00014
Pd15 -0.00052 0.00056 0.00007
Pd16 0.00036 0.00248 -0.00080
Pd17 0.00229 -0.00057 0.00269
Pd18 -0.00001 -0.00072 -0.00004
Pd19 -0.00261 0.00512 -0.00024
Pd20 -0.00145 -0.00106 -0.00063
Pd21 0.00014 0.00143 0.00049
Pd22 -0.00007 -0.00170 0.00017
Pd23 0.00060 0.00370 -0.00018
Pd24 0.00205 -0.00355 0.00039
Os1 -0.06206 0.00132 0.04982
Os2 0.00349 -0.00065 0.00212
Os3 -0.01236 -0.00026 -0.00110
Os4 -0.00124 -0.00068 0.00028
Os5 -0.01194 0.00447 -0.00025
Os6 -0.00493 -0.00080 0.00576
Os7 -0.03053 0.00106 -0.04553
Os8 -0.00067 -0.00006 -0.00103
Os9 0.00107 0.00020 -0.00293
Os10 -0.00068 0.00184 -0.00086
Os11 -0.06778 0.00028 -0.05093
Os12 -0.00198 -0.00152 -0.00106
Os13 0.00040 0.00068 -0.00054
Os14 -0.01514 0.00115 0.00475
Os15 -0.00064 0.00269 0.00002
Os16 0.32554 -0.00836 -0.00099
Os17 -0.07503 0.00117 0.03437
Os18 -0.01123 -0.00295 -0.00570
Os19 -0.00292 0.00095 -0.00193
Os20 0.00053 -0.00179 0.00058
Os21 0.00433 0.00130 0.00092
Os22 -0.00402 -0.00204 -0.00910
Os23 0.00349 0.00425 -0.00023
Os24 -0.00618 0.00379 -0.00146
Os25 -0.00158 0.00246 -0.00432
Os26 -0.00671 -0.00173 -0.00215
Os27 -0.00555 0.00067 0.00881
Os28 -0.00924 -0.00045 0.00764
Os29 -0.00152 -0.00660 0.00449
Os30 0.00015 0.00020 0.00684
Os31 0.00437 -0.00159 -0.00056
Os32 0.00038 0.00355 0.00234
Os33 -0.00078 -0.00432 -0.00105
Os34 -0.00155 0.00231 0.00029
Os35 -0.00302 0.00033 -0.00035
Os36 -0.00159 -0.00039 -0.00107
Os37 -0.00478 0.00364 0.00566
Os38 0.00147 0.00026 -0.00254
Os39 -0.00261 -0.00069 0.00059
Os40 0.00455 -0.00193 0.00147

Os16 moved by -0.00167 0.00000 0.01491
Pd1 0.00004 0.00112 0.00020
Pd2 -0.00198 -0.00313 -0.00094
Pd3 -0.00009 -0.00053 0.00014
Pd4 -0.00048 -0.00452 0.00049
Pd5 0.00368 -0.00333 0.00022
Pd6 0.00264 0.00187 -0.00168
Pd7 -0.00020 0.00245 0.00017
Pd8 -0.00335 0.00152 0.00025
Pd9 0.00043 -0.00073 0.00004
Pd10 -0.00034 0.00330 -0.00025
Pd11 0.00102 -0.00373 -0.00056
Pd12 -0.00033 0.00155 -0.00014
Pd13 -0.00328 -0.00141 -0.00102
Pd14 0.00002 -0.00173 0.00019
Pd15 -0.00014 0.00066 0.00011
Pd16 0.00056 0.00248 -0.00090
Pd17 0.00250 -0.00060 0.00281
Pd18 0.00010 -0.00073 -0.00016
Pd19 -0.00164 0.00510 -0.00031
Pd20 -0.00148 -0.00110 -0.00084
Pd21 0.00036 0.00136 0.00073
Pd22 -0.00018 -0.00175 0.00015
Pd23 0.00060 0.00363 -0.00001
Pd24 0.00327 -0.00355 0.00059
Os1 -0.05594 0.00062 0.03143
Os2 -0.00049 -0.00075 -0.00042
Os3 0.00093 -0.00020 -0.00134
Os4 -0.00412 -0.00079 -0.00360
Os5 0.00221 0.00441 -0.00141
Os6 -0.00828 -0.00154 0.05249
Os7 0.04667 0.00051 0.03793
Os8 0.00386 -0.00005 -0.00149
Os9 -0.00293 0.00030 -0.00304
Os10 0.00151 0.00186 0.00011
Os11 0.04175 -0.00249 0.03704
Os12 -0.00029 -0.00146 -0.00084
Os13 0.00073 0.00059 0.00187
Os14 0.00252 0.00125 0.00522
Os15 -0.00081 0.00270 0.00153
Os16 0.03760 0.00084 -0.32641
Os17 -0.04321 -0.00142 0.02589
Os18 -0.00415 -0.00297 0.00027
Os19 -0.00272 0.00091 -0.00013
Os20 -0.00071 -0.00182 0.00107
Os21 0.00386 0.00128 0.00063
Os22 0.00872 -0.00183 0.01127
Os23 0.00000 0.00432 -0.00089
Os24 -0.00049 0.00379 -0.00166
Os25 -0.00031 0.00246 -0.00378
Os26 -0.00023 -0.00158 -0.00084
Os27 -0.00502 -0.00028 0.04890
Os28 -0.00830 -0.00028 0.00887
Os29 -0.00161 -0.00665 -0.00137
Os30 -0.00382 0.00008 0.00295
Os31 0.00227 -0.00150 0.00038
Os32 -0.00291 0.00356 0.00439
Os33 -0.00106 -0.00433 -0.00140
Os34 -0.00021 0.00230 0.00129
Os35 -0.00230 0.00037 0.00164
Os36 -0.00041 -0.00045 0.00110
Os37 -0.00834 0.00252 0.06660
Os38 0.00152 0.00015 0.00409
Os39 0.00102 -0.00058 0.00131
Os40 0.00173 -0.00206 0.00107

Os16 moved by 0.00167 0.00000 -0.01491
Pd1 0.00005 0.00104 0.00008
Pd2 -0.00243 -0.00313 -0.00101
Pd3 -0.00025 -0.00074 0.00033
Pd4 -0.00050 -0.00466 0.00014
Pd5 0.00338 -0.00340 0.00038
Pd6 0.00221 0.00187 -0.00178
Pd7 -0.00026 0.00248 0.00009
Pd8 -0.00343 0.00160 0.00039
Pd9 0.00054 -0.00071 0.00011
Pd10 -0.00010 0.00342 -0.00028
Pd11 0.00107 -0.00367 -0.00072
Pd12 -0.00036 0.00164 -0.00011
Pd13 -0.00314 -0.00153 -0.00116
Pd14 0.00022 -0.00192 0.00018
Pd15 -0.00038 0.00054 0.00027
Pd16 0.00044 0.00242 -0.00089
Pd17 0.00181 -0.00048 0.00304
Pd18 0.00006 -0.00070 -0.00003
Pd19 -0.00196 0.00503 -0.00021
Pd20 -0.00171 -0.00097 -0.00025
Pd21 0.00044 0.00157 0.00053
Pd22 0.00001 -0.00168 0.00007
Pd23 0.00069 0.00377 0.00014
Pd24 0.00289 -0.00346 0.00032
Os1 0.05461 0.00059 -0.03119
Os2 -0.00023 -0.00069 -0.00016
Os3 -0.00111 -0.00014 0.00129
Os4 0.00371 -0.00058 0.00458
Os5 0.00032 0.00450 0.00116
Os6 0.00711 -0.00175 -0.04616
Os7 -0.04247 0.00058 -0.03687
Os8 -0.00406 -0.00004 0.00219
Os9 -0.00282 0.00026 -0.00500
Os10 0.00098 0.00186 0.00048
Os11 -0.04320 -0.00231 -0.03775
Os12 -0.00088 -0.00150 -0.00136
Os13 -0.00017 0.00066 -0.00075
Os14 -0.00420 0.00101 -0.00544
Os15 0.00211 0.00282 0.00002
Os16 -0.03727 0.00070 0.32581
Os17 0.04776 -0.00120 -0.02533
Os18 0.00364 -0.00322 -0.00149
Os19 -0.00245 0.00097 -0.00004
Os20 0.00020 -0.00182 0.00007
Os21 0.00516 0.00125 0.00074
Os22 -0.00771 -0.00173 -0.01176
Os23 -0.00277 0.00414 0.00014
Os24 0.00193 0.00389 0.00113
Os25 -0.00109 0.00246 0.00362
Os26 -0.00009 -0.00172 0.00221
Os27 0.00346 -0.00048 -0.05340
Os28 0.01060 -0.00028 -0.01045
Os29 0.00036 -0.00657 0.00238
Os30 -0.00340 0.00019 0.00258
Os31 0.00319 -0.00162 0.00092
Os32 0.00238 0.00348 -0.00387
Os33 -0.00016 -0.00434 -0.00014
Os34 -0.00016 0.00226 -0.00139
Os35 0.00125 0.00034 -0.00142
Os36 -0.00181 -0.00040 -0.00171
Os37 0.00699 0.00263 -0.06696
Os38 -0.00004 0.00016 -0.00475
Os39 -0.00140 -0.00070 -0.00171
Os40 0.00243 -0.00199 0.00014

Os17 moved by 0.01499 -0.00058 0.00000
Pd1 0.00016 0.00112 0.00011
Pd2 -0.00244 -0.00312 -0.00177
Pd3 -0.00018 -0.00067 0.00045
Pd4 -0.00071 -0.00463 0.00038
Pd5 0.00374 -0.00333 0.00020
Pd6 0.00268 0.00183 -0.00155
Pd7 -0.00035 0.00250 0.00007
Pd8 -0.00331 0.00156 0.00058
Pd9 0.00062 -0.00069 -0.00024
Pd10 -0.00004 0.00341 -0.00019
Pd11 0.00102 -0.00372 -0.00046
Pd12 -0.00025 0.00159 -0.00003
Pd13 -0.00431 -0.00152 -0.00105
Pd14 0.00028 -0.00180 0.00019
Pd15 -0.00033 0.00054 0.00008
Pd16 0.00046 0.00242 -0.00097
Pd17 0.00239 -0.00051 0.00294
Pd18 -0.00024 -0.00071 -0.00019
Pd19 -0.00160 0.00504 -0.00023
Pd20 -0.00270 -0.00097 -0.00098
Pd21 -0.00027 0.00140 0.00087
Pd22 -0.00005 -0.00166 0.00019
Pd23 0.00063 0.00371 0.00015
Pd24 0.00302 -0.00344 0.00032
Os1 0.00067 0.00062 -0.00311
Os2 0.00086 -0.00066 0.00011
Os3 -0.00416 -0.00024 -0.00100
Os4 0.00696 -0.00060 0.00106
Os5 0.00032 0.00438 0.00328
Os6 0.00931 -0.00154 -0.00698
Os7 0.00699 -0.00054 -0.00481
Os8 0.00495 0.00029 0.01129
Os9 0.00209 0.00028 -0.00086
Os10 0.00103 0.00193 -0.00022
Os11 0.01360 -0.00249 0.00492
Os12 -0.00450 -0.00144 -0.00167
Os13 0.00274 0.00063 0.00142
Os14 -0.00083 0.00116 0.00075
Os15 0.01452 0.00251 -0.00396
Os16 0.07592 -0.00176 -0.03554
Os17 -0.30627 0.00743 0.00063
Os18 0.05641 -0.00545 0.04287
Os19 -0.00158 0.00102 0.00014
Os20 -0.00014 -0.00179 0.00028
Os21 0.00421 0.00118 0.00057
Os22 0.00148 -0.00173 0.00096
Os23 -0.00307 0.00424 0.00016
Os24 -0.00366 0.00384 -0.00048
Os25 0.01086 0.00263 0.00140
Os26 -0.00065 -0.00163 -0.00027
Os27 0.03001 -0.00086 0.04881
Os28 0.00532 -0.00131 -0.00716
Os29 0.05423 -0.00706 -0.04475
Os30 0.00643 0.00020 0.00382
Os31 0.00344 -0.00159 0.00031
Os32 0.00291 0.00358 -0.00135
Os33 -0.00082 -0.00440 -0.00088
Os34 -0.00045 0.00226 -0.00047
Os35 0.00052 0.00037 0.00063
Os36 0.00216 -0.00039 0.00088
Os37 -0.00017 0.00244 -0.00093
Os38 0.00428 -0.00095 -0.00744
Os39 0.00032 -0.00075 -0.00240
Os40 0.00557 -0.00211 0.00115

Os17 moved by -0.01499 0.00058 0.00000
Pd1 -0.00006 0.00105 0.00018
Pd2 -0.00199 -0.00314 -0.00017
Pd3 -0.00017 -0.00059 0.00001
Pd4 -0.00027 -0.00455 0.00025
Pd5 0.00332 -0.00341 0.00039
Pd6 0.00217 0.00191 -0.00190
Pd7 -0.00010 0.00243 0.00018
Pd8 -0.00343 0.00156 0.00007
Pd9 0.00035 -0.00075 0.00041
Pd10 -0.00039 0.00332 -0.00034
Pd11 0.00107 -0.00368 -0.00083
Pd12 -0.00043 0.00160 -0.00022
Pd13 -0.00208 -0.00142 -0.00114
Pd14 -0.00004 -0.00185 0.00018
Pd15 -0.00019 0.00066 0.00031
Pd16 0.00054 0.00248 -0.00082
Pd17 0.00192 -0.00057 0.00292
Pd18 0.00040 -0.00071 0.00000
Pd19 -0.00206 0.00508 -0.00031
Pd20 -0.00048 -0.00110 -0.00010
Pd21 0.00107 0.00153 0.00038
Pd22 -0.00012 -0.00176 0.00004
Pd23 0.00066 0.00370 -0.00002
Pd24 0.00313 -0.00357 0.00059
Os1 0.00000 0.00060 0.00329
Os2 -0.00152 -0.00077 -0.00072
Os3 0.00396 -0.00010 0.00109
Os4 -0.00744 -0.00077 -0.00019
Os5 0.00206 0.00453 -0.00337
Os6 -0.01001 -0.00173 0.00735
Os7 -0.00439 0.00166 0.00396
Os8 -0.00482 -0.00039 -0.01053
Os9 -0.00770 0.00028 -0.00713
Os10 0.00141 0.00180 0.00086
Os11 -0.01287 -0.00231 -0.00516
Os12 0.00345 -0.00152 -0.00057
Os13 -0.00214 0.00062 -0.00040
Os14 -0.00154 0.00110 -0.00120
Os15 -0.01281 0.00302 0.00520
Os16 -0.08447 0.00356 0.03802
Os17 0.30963 -0.01009 -0.00018
Os18 -0.05068 -0.00097 -0.04113
Os19 -0.00370 0.00086 -0.00016
Os20 -0.00038 -0.00185 0.00085
Os21 0.00482 0.00135 0.00083
Os22 -0.00028 -0.00182 -0.00093
Os23 0.00053 0.00422 -0.00089
Os24 0.00509 0.00383 -0.00002
Os25 -0.01259 0.00230 -0.00179
Os26 0.00052 -0.00166 0.00154
Os27 -0.03492 0.00012 -0.05014
Os28 -0.00365 0.00072 0.00665
Os29 -0.05085 -0.00620 0.04337
Os30 -0.01373 0.00006 0.00173
Os31 0.00194 -0.00153 0.00095
Os32 -0.00318 0.00346 0.00146
Os33 -0.00046 -0.00428 -0.00065
Os34 0.00016 0.00230 0.00030
Os35 -0.00175 0.00033 -0.00046
Os36 -0.00444 -0.00046 -0.00140
Os37 -0.00117 0.00271 0.00088
Os38 -0.00297 0.00125 0.00655
Os39 -0.00048 -0.00051 0.00199
Os40 -0.00148 -0.00193 0.00009

Os17 moved by -0.00167 0.00000 0.01491
Pd1 0.00012 0.00105 0.00002
Pd2 -0.00236 -0.00305 -0.00093
Pd3 -0.00022 -0.00062 0.00043
Pd4 -0.00042 -0.00451 0.00030
Pd5 0.00334 -0.00330 0.00035
Pd6 0.00234 0.00190 -0.00181
Pd7 -0.00018 0.00253 0.00007
Pd8 -0.00348 0.00148 0.00046
Pd9 0.00047 -0.00074 0.00027
Pd10 -0.00027 0.00330 -0.00019
Pd11 0.00103 -0.00372 -0.00060
Pd12 -0.00036 0.00154 -0.00013
Pd13 -0.00281 -0.00146 -0.00137
Pd14 0.00009 -0.00189 0.00008
Pd15 -0.00021 0.00065 0.00022
Pd16 0.00051 0.00252 -0.00101
Pd17 0.00203 -0.00057 0.00302
Pd18 0.00011 -0.00069 -0.00012
Pd19 -0.00185 0.00505 -0.00087
Pd20 -0.00167 -0.00092 -0.00002
Pd21 0.00035 0.00141 0.00050
Pd22 -0.00011 -0.00178 0.00002
Pd23 0.00063 0.00368 0.00011
Pd24 0.00273 -0.00351 0.00053
Os1 0.00070 0.00052 -0.00402
Os2 -0.00070 -0.00068 -0.00053
Os3 -0.00051 -0.00010 0.00037
Os4 -0.00017 -0.00068 0.00010
Os5 0.00074 0.00447 -0.00489
Os6 -0.01042 -0.00162 0.01024
Os7 -0.00388 0.00054 0.05042
Os8 0.00839 0.00002 0.01299
Os9 -0.00278 0.00014 -0.00347
Os10 0.00130 0.00180 0.00121
Os11 -0.00611 -0.00230 0.00321
Os12 -0.00107 -0.00156 -0.00155
Os13 -0.00090 0.00078 0.00115
Os14 -0.00046 0.00106 -0.00214
Os15 0.00430 0.00275 0.00564
Os16 -0.04515 0.00063 0.02602
Os17 0.03573 -0.00109 -0.31324
Os18 0.03792 -0.00299 0.03226
Os19 -0.00246 0.00104 -0.00153
Os20 0.00008 -0.00175 -0.00042
Os21 0.00499 0.00122 0.00071
Os22 0.00476 -0.00190 -0.00225
Os23 -0.00196 0.00421 -0.00031
Os24 0.00185 0.00382 0.00028
Os25 -0.00004 0.00237 -0.00154
Os26 -0.00181 -0.00174 -0.00244
Os27 0.03953 -0.00039 0.03648
Os28 -0.00273 -0.00034 0.04777
Os29 -0.04854 -0.00676 0.02550
Os30 -0.00438 0.00006 0.00199
Os31 0.00253 -0.00157 0.00184
Os32 0.00140 0.00361 0.00129
Os33 -0.00080 -0.00431 -0.00031
Os34 0.00025 0.00225 -0.00076
Os35 -0.00010 0.00040 0.00052
Os36 -0.00224 -0.00038 0.00181
Os37 -0.00019 0.00259 0.00482
Os38 -0.00802 0.00010 0.06851
Os39 -0.00198 -0.00055 0.00401
Os40 0.00308 -0.00200 0.00089

Os17 moved by 0.00167 0.00000 -0.01491
Pd1 -0.00002 0.00112 0.00027
Pd2 -0.00203 -0.00322 -0.00100
Pd3 -0.00011 -0.00065 0.00003
Pd4 -0.00056 -0.00467 0.00032
Pd5 0.00373 -0.00344 0.00025
Pd6 0.00252 0.00184 -0.00162
Pd7 -0.00028 0.00240 0.00017
Pd8 -0.00333 0.00164 0.00017
Pd9 0.00049 -0.00070 -0.00011
Pd10 -0.00017 0.00343 -0.00035
Pd11 0.00107 -0.00368 -0.00069
Pd12 -0.00033 0.00165 -0.00012
Pd13 -0.00358 -0.00148 -0.00086
Pd14 0.00015 -0.00176 0.00030
Pd15 -0.00032 0.00055 0.00016
Pd16 0.00048 0.00239 -0.00077
Pd17 0.00230 -0.00051 0.00284
Pd18 0.00005 -0.00073 -0.00007
Pd19 -0.00182 0.00508 0.00032
Pd20 -0.00151 -0.00115 -0.00106
Pd21 0.00046 0.00152 0.00075
Pd22 -0.00005 -0.00165 0.00021
Pd23 0.00065 0.00372 0.00002
Pd24 0.00343 -0.00350 0.00038
Os1 0.00034 0.00070 0.00392
Os2 0.00007 -0.00075 -0.00006
Os3 0.00020 -0.00023 -0.00030
Os4 -0.00032 -0.00069 0.00081
Os5 0.00128 0.00443 0.00461
Os6 0.00955 -0.00166 -0.00950
Os7 0.00566 0.00053 -0.04412
Os8 -0.00813 -0.00011 -0.01178
Os9 -0.00292 0.00042 -0.00459
Os10 0.00110 0.00193 -0.00065
Os11 0.00769 -0.00249 -0.00344
Os12 0.00009 -0.00140 -0.00061
Os13 0.00146 0.00047 -0.00015
Os14 -0.00195 0.00121 0.00167
Os15 -0.00349 0.00278 -0.00453
Os16 0.04267 0.00091 -0.02556
Os17 -0.03360 -0.00155 0.31495
Os18 -0.03554 -0.00319 -0.03295
Os19 -0.00271 0.00084 0.00148
Os20 -0.00059 -0.00190 0.00157
Os21 0.00404 0.00132 0.00069
Os22 -0.00329 -0.00165 0.00225
Os23 -0.00059 0.00425 -0.00039
Os24 -0.00044 0.00385 -0.00083
Os25 -0.00182 0.00255 0.00127
Os26 0.00140 -0.00157 0.00377
Os27 -0.04354 -0.00038 -0.03608
Os28 0.00522 -0.00023 -0.05505
Os29 0.04955 -0.00645 -0.02465
Os30 -0.00282 0.00020 0.00363
Os31 0.00287 -0.00154 -0.00060
Os32 -0.00148 0.00342 -0.00109
Os33 -0.00042 -0.00436 -0.00123
Os34 -0.00062 0.00232 0.00062
Os35 -0.00108 0.00031 -0.00036
Os36 -0.00014 -0.00047 -0.00254
Os37 -0.00134 0.00256 -0.00554
Os38 0.00935 0.00020 -0.06972
Os39 0.00206 -0.00071 -0.00479
Os40 0.00101 -0.00205 0.00031

Os18 moved by 0.01499 -0.00058 0.00000
Pd1 -0.00010 0.00102 0.00028
Pd2 -0.00117 -0.00312 0.00027
Pd3 -0.00007 -0.00057 0.00011
Pd4 -0.00052 -0.00454 0.00029
Pd5 0.00352 -0.00342 0.00039
Pd6 0.00238 0.00183 -0.00163
Pd7 -0.00028 0.00245 0.00032
Pd8 -0.00384 0.00154 -0.00009
Pd9 0.00013 -0.00074 0.00004
Pd10 -0.00032 0.00337 -0.00034
Pd11 0.00098 -0.00366 -0.00039
Pd12 -0.00034 0.00156 -0.00007
Pd13 -0.00187 -0.00146 -0.00086
Pd14 0.00039 -0.00184 0.00029
Pd15 -0.00035 0.00062 0.00017
Pd16 0.00054 0.00249 -0.00092
Pd17 0.00217 -0.00058 0.00311
Pd18 0.00024 -0.00067 -0.00031
Pd19 -0.00142 0.00508 -0.00110
Pd20 0.00003 -0.00103 -0.00125
Pd21 0.00033 0.00147 0.00062
Pd22 -0.00009 -0.00177 0.00016
Pd23 0.00068 0.00372 -0.00015
Pd24 0.00292 -0.00355 0.00052
Os1 0.01149 0.00060 0.00191
Os2 0.00043 -0.00071 -0.00042
Os3 -0.00257 -0.00016 0.00065
Os4 -0.00427 -0.00071 -0.00052
Os5 0.03767 0.00399 0.05551
Os6 0.00101 -0.00159 -0.00014
Os7 0.05286 -0.00004 -0.04307
Os8 0.00443 -0.00099 -0.00714
Os9 0.00162 0.00036 -0.00332
Os10 0.00092 0.00182 0.00051
Os11 0.00058 -0.00240 0.00038
Os12 0.00385 -0.00150 -0.00039
Os13 -0.00423 0.00061 -0.00013
Os14 0.00185 0.00113 -0.00140
Os15 0.09916 -0.00023 -0.04008
Os16 0.01116 0.00070 -0.00230
Os17 0.05197 -0.00352 0.04166
Os18 -0.32435 0.00595 -0.00107
Os19 0.01165 0.00086 0.00624
Os20 -0.00129 -0.00181 0.00009
Os21 0.00479 0.00135 0.00024
Os22 0.00822 -0.00182 0.00004
Os23 -0.00135 0.00428 -0.00103
Os24 0.00257 0.00386 -0.00016
Os25 -0.00544 0.00244 0.00054
Os26 0.01041 -0.00151 -0.00536
Os27 -0.00111 -0.00044 0.00435
Os28 0.00608 0.00004 0.00832
Os29 0.00435 -0.00763 0.00040
Os30 0.00185 0.00011 -0.00386
Os31 0.00305 -0.00154 0.00133
Os32 0.00075 0.00352 0.00008
Os33 -0.00063 -0.00431 -0.00030
Os34 0.00042 0.00228 -0.00042
Os35 -0.00105 0.00040 0.00049
Os36 0.00016 -0.00048 -0.00086
Os37 0.00290 0.00258 0.00077
Os38 0.00138 0.00004 -0.00333
Os39 0.00345 -0.00165 -0.00774
Os40 0.00130 -0.00205 0.00006

Os18 moved by -0.01499 0.00058 0.00000
Pd1 0.00019 0.00114 0.00000
Pd2 -0.00330 -0.00314 -0.00224
Pd3 -0.00027 -0.00069 0.00035
Pd4 -0.00045 -0.00464 0.00034
Pd5 0.00354 -0.00331 0.00020
Pd6 0.00248 0.00191 -0.00183
Pd7 -0.00018 0.00248 -0.00007
Pd8 -0.00296 0.00157 0.00068
Pd9 0.00085 -0.00070 0.00011
Pd10 -0.00013 0.00335 -0.00020
Pd11 0.00112 -0.00374 -0.00090
Pd12 -0.00033 0.00162 -0.00019
Pd13 -0.00458 -0.00148 -0.00131
Pd14 -0.00015 -0.00182 0.00009
Pd15 -0.00017 0.00059 0.00022
Pd16 0.00046 0.00241 -0.00087
Pd17 0.00216 -0.00050 0.00275
Pd18 -0.00007 -0.00075 0.00012
Pd19 -0.00218 0.00505 0.00054
Pd20 -0.00324 -0.00104 0.00017
Pd21 0.00048 0.00146 0.00062
Pd22 -0.00008 -0.00166 0.00007
Pd23 0.00061 0.00369 0.00028
Pd24 0.00327 -0.00346 0.00040
Os1 -0.01094 0.00061 -0.00190
Os2 -0.00111 -0.00072 -0.00020
Os3 0.00247 -0.00017 -0.00059
Os4 0.00378 -0.00066 0.00144
Os5 -0.03217 0.00488 -0.05333
Os6 -0.00155 -0.00171 0.00048
Os7 -0.05453 0.00116 0.04598
Os8 -0.00447 0.00092 0.00727
Os9 -0.00704 0.00020 -0.00451
Os10 0.00148 0.00191 0.00009
Os11 0.00055 -0.00239 -0.00055
Os12 -0.00493 -0.00147 -0.00176
Os13 0.00492 0.00065 0.00115
Os14 -0.00430 0.00113 0.00104
Os15 -0.08853 0.00549 0.03928
Os16 -0.01173 0.00084 0.00296
Os17 -0.05510 0.00112 -0.04423
Os18 0.32158 -0.01210 -0.00009
Os19 -0.01658 0.00103 -0.00627
Os20 0.00078 -0.00183 0.00105
Os21 0.00424 0.00119 0.00116
Os22 -0.00686 -0.00173 0.00004
Os23 -0.00122 0.00419 0.00032
Os24 -0.00112 0.00382 -0.00034
Os25 0.00357 0.00248 -0.00095
Os26 -0.01053 -0.00181 0.00671
Os27 -0.00095 -0.00034 -0.00340
Os28 -0.00449 -0.00059 -0.00948
Os29 -0.00513 -0.00561 0.00180
Os30 -0.00912 0.00016 0.00939
Os31 0.00232 -0.00158 -0.00005
Os32 -0.00098 0.00352 0.00008
Os33 -0.00063 -0.00437 -0.00125
Os34 -0.00074 0.00228 0.00026
Os35 -0.00012 0.00031 -0.00028
Os36 -0.00245 -0.00038 0.00007
Os37 -0.00431 0.00257 -0.00113
Os38 -0.00019 0.00027 0.00214
Os39 -0.00367 0.00038 0.00714
Os40 0.00276 -0.00199 0.00110

Os18 moved by -0.00167 0.00000 0.01491
Pd1 0.00006 0.00102 0.00016
Pd2 -0.00216 -0.00306 -0.00069
Pd3 -0.00013 -0.00057 0.00013
Pd4 -0.00051 -0.00452 0.00027
Pd5 0.00365 -0.00342 0.00008
Pd6 0.00259 0.00195 -0.00175
Pd7 -0.00018 0.00250 0.00009
Pd8 -0.00302 0.00160 -0.00025
Pd9 0.00072 -0.00076 0.00005
Pd10 -0.00021 0.00335 -0.00029
Pd11 0.00107 -0.00381 -0.00075
Pd12 -0.00051 0.00159 -0.00011
Pd13 -0.00419 -0.00152 -0.00092
Pd14 0.00004 -0.00173 0.00039
Pd15 -0.00022 0.00061 0.00018
Pd16 0.00047 0.00251 -0.00081
Pd17 0.00236 -0.00048 0.00277
Pd18 0.00018 -0.00067 0.00001
Pd19 -0.00066 0.00513 -0.00124
Pd20 -0.00124 -0.00116 -0.00067
Pd21 0.00063 0.00139 0.00043
Pd22 -0.00019 -0.00180 0.00014
Pd23 0.00058 0.00366 0.00003
Pd24 0.00318 -0.00359 0.00052
Os1 0.00026 0.00058 -0.00086
Os2 0.00000 -0.00082 0.00098
Os3 0.00050 -0.00018 0.00025
Os4 -0.00069 -0.00076 0.00074
Os5 0.04957 0.00456 0.04436
Os6 -0.00370 -0.00171 -0.00307
Os7 -0.05014 0.00051 0.02578
Os8 -0.00305 -0.00001 0.04998
Os9 -0.00048 0.00020 -0.00407
Os10 0.00131 0.00190 0.00022
Os11 0.00201 -0.00249 0.00079
Os12 -0.00103 -0.00141 -0.00105
Os13 0.00001 0.00057 0.00011
Os14 -0.00037 0.00122 0.00069
Os15 -0.04846 0.00269 0.03026
Os16 0.00407 0.00092 0.00208
Os17 0.03576 -0.00138 0.03252
Os18 0.03522 -0.00302 -0.31820
Os19 -0.00753 0.00091 -0.00123
Os20 0.00002 -0.00176 0.00053
Os21 0.00407 0.00127 0.00096
Os22 0.00155 -0.00181 -0.00118
Os23 -0.00039 0.00428 0.00043
Os24 -0.00007 0.00383 -0.00101
Os25 -0.00092 0.00257 0.00010
Os26 -0.00896 -0.00165 0.00892
Os27 -0.00169 -0.00042 -0.00206
Os28 0.00969 -0.00034 0.01105
Os29 -0.00614 -0.00660 0.04496
Os30 -0.00390 0.00021 0.00318
Os31 0.00270 -0.00152 0.00004
Os32 -0.00099 0.00357 0.00134
Os33 -0.00124 -0.00433 -0.00132
Os34 -0.00025 0.00223 0.00042
Os35 -0.00094 0.00035 -0.00020
Os36 0.00000 -0.00046 0.00525
Os37 -0.00262 0.00261 0.00158
Os38 -0.00088 0.00017 0.00368
Os39 -0.00655 -0.00064 0.06504
Os40 0.00191 -0.00204 0.00022

Os18 moved by 0.00167 0.00000 -0.01491
Pd1 0.00003 0.00114 0.00013
Pd2 -0.00223 -0.00320 -0.00122
Pd3 -0.00020 -0.00069 0.00034
Pd4 -0.00046 -0.00466 0.00035
Pd5 0.00340 -0.00331 0.00052
Pd6 0.00226 0.00178 -0.00172
Pd7 -0.00027 0.00243 0.00016
Pd8 -0.00365 0.00152 0.00089
Pd9 0.00023 -0.00068 0.00013
Pd10 -0.00024 0.00337 -0.00025
Pd11 0.00103 -0.00359 -0.00054
Pd12 -0.00017 0.00160 -0.00016
Pd13 -0.00216 -0.00142 -0.00133
Pd14 0.00019 -0.00192 -0.00001
Pd15 -0.00030 0.00059 0.00021
Pd16 0.00052 0.00239 -0.00099
Pd17 0.00195 -0.00060 0.00309
Pd18 -0.00001 -0.00076 -0.00019
Pd19 -0.00301 0.00500 0.00071
Pd20 -0.00193 -0.00092 -0.00041
Pd21 0.00019 0.00154 0.00080
Pd22 0.00002 -0.00163 0.00009
Pd23 0.00069 0.00374 0.00011
Pd24 0.00300 -0.00342 0.00041
Os1 0.00034 0.00063 0.00084
Os2 -0.00073 -0.00062 -0.00167
Os3 -0.00057 -0.00015 -0.00017
Os4 0.00022 -0.00061 0.00015
Os5 -0.04501 0.00435 -0.04383
Os6 0.00330 -0.00158 0.00332
Os7 0.05108 0.00056 -0.02506
Os8 0.00197 -0.00010 -0.04315
Os9 -0.00526 0.00035 -0.00401
Os10 0.00113 0.00183 0.00043
Os11 -0.00106 -0.00230 -0.00078
Os12 0.00002 -0.00155 -0.00116
Os13 0.00064 0.00068 0.00097
Os14 -0.00204 0.00105 -0.00121
Os15 0.05228 0.00283 -0.02894
Os16 -0.00368 0.00062 -0.00142
Os17 -0.03580 -0.00126 -0.03248
Os18 -0.03568 -0.00315 0.31573
Os19 0.00152 0.00097 0.00121
Os20 -0.00054 -0.00189 0.00056
Os21 0.00495 0.00127 0.00044
Os22 -0.00014 -0.00174 0.00129
Os23 -0.00219 0.00419 -0.00118
Os24 0.00159 0.00385 0.00052
Os25 -0.00111 0.00234 -0.00054
Os26 0.00914 -0.00166 -0.00800
Os27 -0.00003 -0.00035 0.00317
Os28 -0.00815 -0.00022 -0.01270
Os29 0.00598 -0.00661 -0.04941
Os30 -0.00377 0.00006 0.00251
Os31 0.00263 -0.00160 0.00129
Os32 0.00079 0.00348 -0.00120
Os33 0.00000 -0.00434 -0.00018
Os34 -0.00009 0.00233 -0.00062
Os35 -0.00023 0.00036 0.00040
Os36 -0.00210 -0.00038 -0.00547
Os37 0.00132 0.00254 -0.00173
Os38 0.00191 0.00014 -0.00443
Os39 0.00634 -0.00062 -0.06561
Os40 0.00216 -0.00201 0.00098

Os19 moved by 0.01499 -0.00058 0.00000
Pd1 0.00016 0.00114 0.00027
Pd2 -0.00024 -0.00305 0.00282
Pd3 0.00055 -0.00061 0.00022
Pd4 -0.00014 -0.00463 0.00086
Pd5 0.00345 -0.00341 0.00012
Pd6 0.00211 0.00188 -0.00179
Pd7 -0.00036 0.00249 0.00020
Pd8 0.04219 0.00103 0.02036
Pd9 0.00505 -0.00069 -0.00052
Pd10 -0.00022 0.00334 -0.00031
Pd11 0.00118 -0.00366 -0.00037
Pd12 -0.00144 0.00146 0.00002
Pd13 0.02541 -0.00156 -0.01548
Pd14 -0.00096 -0.00182 0.00108
Pd15 -0.00008 0.00065 0.00003
Pd16 0.00036 0.00247 -0.00102
Pd17 0.00217 -0.00051 0.00270
Pd18 0.00040 -0.00067 -0.00060
Pd19 -0.00332 0.00451 -0.00347
Pd20 0.00081 -0.00102 -0.00404
Pd21 -0.00019 0.00139 0.00137
Pd22 0.00007 -0.00180 0.00026
Pd23 0.00088 0.00374 0.00008
Pd24 0.00346 -0.00354 0.00037
Os1 -0.00301 0.00054 -0.00048
Os2 -0.00060 -0.00081 -0.00047
Os3 0.00065 -0.00013 -0.00035
Os4 0.00041 -0.00067 -0.00005
Os5 0.07000 0.00383 -0.05484
Os6 -0.00363 -0.00164 -0.00092
Os7 0.01227 0.00058 0.00094
Os8 0.00509 -0.00002 0.00041
Os9 -0.00535 -0.00047 0.00228
Os10 0.00099 0.00178 0.00088
Os11 -0.00328 -0.00235 -0.00056
Os12 -0.00170 -0.00143 -0.00053
Os13 -0.00060 0.00062 0.00057
Os14 0.00399 0.00110 0.00074
Os15 0.08501 0.00017 0.05218
Os16 0.00019 0.00067 0.00017
Os17 0.00221 -0.00137 0.00044
Os18 0.01381 -0.00306 -0.00347
Os19 -0.27899 0.00637 0.00959
Os20 -0.00088 -0.00188 0.00089
Os21 0.00543 0.00134 0.00097
Os22 0.00216 -0.00190 0.00066
Os23 -0.00235 0.00431 -0.00092
Os24 0.00142 0.00381 -0.00003
Os25 -0.00074 0.00248 -0.00092
Os26 0.00889 -0.00160 0.01147
Os27 -0.00511 -0.00037 -0.00018
Os28 0.00640 -0.00019 0.00087
Os29 0.00125 -0.00659 0.00543
Os30 -0.00359 -0.00039 -0.02748
Os31 0.00306 -0.00149 0.00091
Os32 0.00028 0.00358 0.00015
Os33 -0.00012 -0.00439 -0.00109
Os34 -0.00064 0.00232 0.00044
Os35 -0.00115 0.00033 0.00019
Os36 0.00163 -0.00029 -0.00102
Os37 -0.00017 0.00257 0.00089
Os38 0.00172 0.00020 -0.00100
Os39 0.00132 -0.00072 0.00018
Os40 0.00244 -0.00196 -0.00014

Os19 moved by -0.01499 0.00058 0.00000
Pd1 -0.00007 0.00102 0.00003
Pd2 -0.00405 -0.00322 -0.00450
Pd3 -0.00084 -0.00065 0.00022
Pd4 -0.00081 -0.00455 -0.00024
Pd5 0.00359 -0.00332 0.00048
Pd6 0.00275 0.00186 -0.00167
Pd7 -0.00011 0.00245 0.00001
Pd8 -0.04710 0.00199 -0.01862
Pd9 -0.00383 -0.00075 0.00069
Pd10 -0.00022 0.00338 -0.00022
Pd11 0.00091 -0.00375 -0.00092
Pd12 0.00077 0.00172 -0.00025
Pd13 -0.03040 -0.00138 0.01252
Pd14 0.00113 -0.00183 -0.00065
Pd15 -0.00044 0.00055 0.00036
Pd16 0.00064 0.00243 -0.00078
Pd17 0.00215 -0.00057 0.00316
Pd18 -0.00026 -0.00075 0.00043
Pd19 -0.00033 0.00561 0.00283
Pd20 -0.00376 -0.00105 0.00272
Pd21 0.00097 0.00153 -0.00014
Pd22 -0.00023 -0.00163 -0.00006
Pd23 0.00039 0.00367 0.00006
Pd24 0.00270 -0.00347 0.00056
Os1 0.00366 0.00068 0.00051
Os2 -0.00006 -0.00063 -0.00014
Os3 -0.00080 -0.00020 0.00042
Os4 -0.00088 -0.00070 0.00096
Os5 -0.07381 0.00510 0.05836
Os6 0.00297 -0.00165 0.00120
Os7 -0.00917 0.00050 -0.00035
Os8 -0.00567 -0.00008 0.00019
Os9 -0.00108 0.00106 -0.01173
Os10 0.00146 0.00195 -0.00029
Os11 0.00422 -0.00244 0.00040
Os12 0.00063 -0.00153 -0.00168
Os13 0.00117 0.00062 0.00047
Os14 -0.00623 0.00116 -0.00116
Os15 -0.09239 0.00562 -0.05487
Os16 -0.00034 0.00087 0.00038
Os17 0.00011 -0.00126 -0.00004
Os18 -0.01442 -0.00313 0.00246
Os19 0.28773 -0.00471 -0.00991
Os20 0.00030 -0.00178 0.00025
Os21 0.00366 0.00120 0.00039
Os22 -0.00056 -0.00166 -0.00055
Os23 -0.00023 0.00416 0.00023
Os24 0.00004 0.00386 -0.00048
Os25 -0.00117 0.00244 0.00054
Os26 -0.00919 -0.00170 -0.01024
Os27 0.00279 -0.00040 0.00110
Os28 -0.00435 -0.00037 -0.00198
Os29 -0.00237 -0.00662 -0.00462
Os30 -0.00522 0.00068 0.03474
Os31 0.00232 -0.00163 0.00042
Os32 -0.00048 0.00346 -0.00005
Os33 -0.00109 -0.00428 -0.00048
Os34 0.00025 0.00224 -0.00059
Os35 0.00001 0.00038 -0.00001
Os36 -0.00413 -0.00056 0.00067
Os37 -0.00125 0.00258 -0.00116
Os38 -0.00028 0.00011 -0.00011
Os39 -0.00139 -0.00055 -0.00062
Os40 0.00166 -0.00208 0.00133

Os19 moved by -0.00167 0.00000 0.01491
Pd1 0.00064 0.00099 0.00038
Pd2 -0.00134 -0.00319 0.00607
Pd3 -0.00005 -0.00061 -0.00028
Pd4 -0.00034 -0.00456 0.00080
Pd5 0.00345 -0.00339 0.00060
Pd6 0.00268 0.00185 -0.00158
Pd7 -0.00019 0.00246 -0.00015
Pd8 0.00658 0.00152 0.00053
Pd9 -0.00069 -0.00060 0.00028
Pd10 -0.00052 0.00343 -0.00018
Pd11 0.00110 -0.00369 -0.00086
Pd12 -0.00026 0.00154 -0.00029
Pd13 -0.01699 -0.00152 0.00436
Pd14 0.00105 -0.00190 -0.00030
Pd15 -0.00035 0.00054 0.00009
Pd16 0.00070 0.00247 -0.00083
Pd17 0.00223 -0.00050 0.00295
Pd18 -0.00062 -0.00063 0.00014
Pd19 -0.00686 0.00493 0.03441
Pd20 -0.00157 -0.00104 0.00190
Pd21 0.00096 0.00146 -0.00031
Pd22 0.00025 -0.00168 -0.00020
Pd23 0.00055 0.00368 0.00013
Pd24 0.00321 -0.00347 0.00046
Os1 0.00206 0.00060 0.00088
Os2 0.00011 -0.00073 -0.00001
Os3 0.00011 -0.00020 -0.00034
Os4 -0.00017 -0.00073 0.00133
Os5 -0.04578 0.00449 0.02855
Os6 -0.00250 -0.00160 0.00012
Os7 -0.00197 0.00050 -0.00101
Os8 -0.00223 -0.00015 0.00344
Os9 -0.01796 0.00036 0.06501
Os10 0.00119 0.00177 -0.00016
Os11 -0.00002 -0.00245 0.00084
Os12 -0.00035 -0.00145 -0.00125
Os13 0.00028 0.00069 0.00025
Os14 -0.00150 0.00122 -0.00007
Os15 0.03723 0.00274 0.03469
Os16 0.00175 0.00082 0.00042
Os17 0.00122 -0.00130 -0.00127
Os18 0.00455 -0.00304 -0.00078
Os19 0.04060 0.00083 -0.25915
Os20 -0.00016 -0.00165 0.00121
Os21 0.00431 0.00111 0.00040
Os22 0.00063 -0.00156 -0.00061
Os23 -0.00131 0.00425 -0.00065
Os24 0.00066 0.00379 -0.00053
Os25 -0.00111 0.00242 0.00015
Os26 0.01360 -0.00162 0.01193
Os27 -0.00067 -0.00036 0.00221
Os28 0.00397 -0.00019 -0.00014
Os29 -0.00338 -0.00663 -0.00224
Os30 -0.01519 0.00046 0.06371
Os31 0.00246 -0.00162 -0.00012
Os32 -0.00057 0.00351 0.00081
Os33 -0.00060 -0.00433 -0.00109
Os34 -0.00056 0.00230 0.00043
Os35 -0.00040 0.00031 -0.00045
Os36 -0.01279 -0.00052 0.00593
Os37 -0.00138 0.00243 -0.00021
Os38 0.00102 0.00019 -0.00104
Os39 -0.00033 -0.00068 -0.00039
Os40 0.00155 -0.00200 0.00106

Os19 moved by 0.00167 0.00000 -0.01491
Pd1 -0.00056 0.00117 -0.00011
Pd2 -0.00294 -0.00308 -0.00775
Pd3 -0.00021 -0.00065 0.00074
Pd4 -0.00063 -0.00461 -0.00019
Pd5 0.00361 -0.00334 0.00002
Pd6 0.00218 0.00189 -0.00186
Pd7 -0.00026 0.00248 0.00038
Pd8 -0.01415 0.00160 -0.00005
Pd9 0.00174 -0.00084 -0.00011
Pd10 0.00006 0.00329 -0.00035
Pd11 0.00100 -0.00371 -0.00044
Pd12 -0.00042 0.00165 0.00005
Pd13 0.01108 -0.00142 -0.00676
Pd14 -0.00086 -0.00176 0.00070
Pd15 -0.00015 0.00066 0.00029
Pd16 0.00029 0.00244 -0.00095
Pd17 0.00206 -0.00058 0.00292
Pd18 0.00075 -0.00079 -0.00031
Pd19 0.00326 0.00519 -0.03509
Pd20 -0.00155 -0.00103 -0.00309
Pd21 -0.00014 0.00147 0.00152
Pd22 -0.00041 -0.00175 0.00040
Pd23 0.00073 0.00373 0.00000
Pd24 0.00295 -0.00354 0.00047
Os1 -0.00143 0.00061 -0.00083
Os2 -0.00081 -0.00071 -0.00065
Os3 -0.00032 -0.00013 0.00039
Os4 -0.00022 -0.00063 -0.00045
Os5 0.04586 0.00442 -0.02767
Os6 0.00210 -0.00169 0.00015
Os7 0.00463 0.00059 0.00174
Os8 0.00168 0.00005 -0.00290
Os9 0.01103 0.00021 -0.06463
Os10 0.00130 0.00196 0.00078
Os11 0.00097 -0.00234 -0.00091
Os12 -0.00069 -0.00151 -0.00106
Os13 0.00034 0.00056 0.00086
Os14 -0.00079 0.00104 -0.00045
Os15 -0.03619 0.00279 -0.03263
Os16 -0.00195 0.00072 0.00007
Os17 0.00117 -0.00132 0.00177
Os18 -0.00477 -0.00316 -0.00040
Os19 -0.04193 0.00105 0.25649
Os20 -0.00037 -0.00200 -0.00010
Os21 0.00472 0.00143 0.00099
Os22 0.00089 -0.00199 0.00069
Os23 -0.00134 0.00422 -0.00007
Os24 0.00085 0.00389 0.00002
Os25 -0.00084 0.00251 -0.00058
Os26 -0.01432 -0.00169 -0.01123
Os27 -0.00159 -0.00041 -0.00121
Os28 -0.00207 -0.00036 -0.00097
Os29 0.00256 -0.00658 0.00326
Os30 0.00885 -0.00020 -0.06543
Os31 0.00291 -0.00150 0.00144
Os32 0.00038 0.00354 -0.00070
Os33 -0.00064 -0.00434 -0.00042
Os34 0.00021 0.00225 -0.00060
Os35 -0.00077 0.00040 0.00065
Os36 0.01007 -0.00032 -0.00592
Os37 -0.00001 0.00272 -0.00009
Os38 0.00033 0.00012 -0.00002
Os39 0.00018 -0.00059 -0.00004
Os40 0.00257 -0.00204 0.00022

Os20 moved by 0.01499 -0.00058 0.00000
Pd1 0.00065 0.00103 0.00019
Pd2 -0.00209 -0.00311 -0.00085
Pd3 -0.00014 -0.00065 0.00020
Pd4 -0.00020 -0.00458 0.00015
Pd5 0.02072 -0.00367 -0.00341
Pd6 0.00837 0.00195 -0.00630
Pd7 0.00011 0.00241 -0.00010
Pd8 -0.00326 0.00155 0.00024
Pd9 0.00040 -0.00073 0.00013
Pd10 -0.00061 0.00340 0.00073
Pd11 0.00601 -0.00363 -0.00356
Pd12 -0.00031 0.00156 -0.00033
Pd13 -0.00315 -0.00146 -0.00151
Pd14 0.00015 -0.00166 0.00040
Pd15 -0.00103 0.00059 0.00002
Pd16 0.00086 0.00249 -0.00093
Pd17 0.04397 -0.00077 0.04234
Pd18 0.00020 -0.00069 0.00020
Pd19 -0.00183 0.00507 -0.00028
Pd20 -0.00188 -0.00116 -0.00027
Pd21 0.00042 0.00138 0.00030
Pd22 0.00012 -0.00168 -0.00042
Pd23 -0.00009 0.00376 0.00130
Pd24 0.00306 -0.00362 0.00281
Os1 -0.00414 0.00062 -0.00115
Os2 0.05931 -0.00121 -0.05097
Os3 0.00015 -0.00031 -0.00027
Os4 0.01272 -0.00069 0.00073
Os5 0.00058 0.00455 -0.00044
Os6 -0.00221 -0.00157 0.00007
Os7 0.00183 0.00064 0.00055
Os8 0.00045 -0.00001 -0.00059
Os9 -0.00203 0.00014 -0.00383
Os10 -0.00686 0.00095 -0.01348
Os11 0.00012 -0.00235 0.00078
Os12 0.00043 -0.00156 -0.00354
Os13 0.00263 0.00079 0.00171
Os14 0.00019 0.00106 -0.00077
Os15 0.00176 0.00264 0.00069
Os16 -0.00095 0.00064 -0.00030
Os17 0.00122 -0.00126 0.00055
Os18 -0.00098 -0.00299 -0.00044
Os19 -0.00321 0.00105 -0.00002
Os20 -0.32298 0.00620 0.00499
Os21 0.09684 -0.00077 -0.01766
Os22 -0.00449 -0.00173 0.00017
Os23 0.00476 0.00446 0.00872
Os24 0.00237 0.00386 0.00231
Os25 0.00639 0.00235 0.00068
Os26 -0.00061 -0.00147 0.00051
Os27 0.00122 -0.00047 0.00130
Os28 0.00160 -0.00018 -0.00033
Os29 -0.00056 -0.00677 0.00016
Os30 -0.00366 0.00012 0.00315
Os31 0.00553 -0.00253 -0.00360
Os32 0.00163 0.00341 -0.00060
Os33 0.06745 -0.00666 0.04987
Os34 0.01251 0.00225 -0.00295
Os35 -0.00019 0.00034 0.00141
Os36 -0.00133 -0.00053 -0.00014
Os37 -0.00485 0.00259 -0.00082
Os38 0.00601 0.00015 -0.00026
Os39 -0.00199 -0.00066 0.00065
Os40 0.00289 -0.00281 -0.00787

Os20 moved by -0.01499 0.00058 0.00000
Pd1 -0.00056 0.00114 0.00010
Pd2 -0.00229 -0.00315 -0.00110
Pd3 -0.00020 -0.00062 0.00026
Pd4 -0.00077 -0.00461 0.00049
Pd5 -0.01383 -0.00306 0.00394
Pd6 -0.00375 0.00180 0.00326
Pd7 -0.00056 0.00252 0.00034
Pd8 -0.00352 0.00156 0.00041
Pd9 0.00059 -0.00071 0.00002
Pd10 0.00019 0.00332 -0.00126
Pd11 -0.00424 -0.00378 0.00222
Pd12 -0.00036 0.00162 0.00009
Pd13 -0.00324 -0.00147 -0.00069
Pd14 0.00008 -0.00199 -0.00004
Pd15 0.00051 0.00062 0.00036
Pd16 0.00010 0.00242 -0.00085
Pd17 -0.04207 -0.00030 -0.03897
Pd18 -0.00004 -0.00074 -0.00037
Pd19 -0.00182 0.00505 -0.00026
Pd20 -0.00130 -0.00092 -0.00081
Pd21 0.00039 0.00156 0.00094
Pd22 -0.00032 -0.00174 0.00065
Pd23 0.00140 0.00365 -0.00119
Pd24 0.00313 -0.00340 -0.00207
Os1 0.00485 0.00059 0.00119
Os2 -0.05508 -0.00026 0.04805
Os3 -0.00027 -0.00003 0.00027
Os4 -0.01334 -0.00068 0.00034
Os5 0.00188 0.00434 0.00023
Os6 0.00189 -0.00172 0.00025
Os7 0.00059 0.00044 0.00003
Os8 -0.00056 -0.00008 0.00132
Os9 -0.00376 0.00043 -0.00414
Os10 0.00942 0.00280 0.01179
Os11 0.00108 -0.00244 -0.00085
Os12 -0.00148 -0.00138 0.00123
Os13 -0.00196 0.00047 -0.00071
Os14 -0.00263 0.00121 0.00030
Os15 -0.00053 0.00289 0.00068
Os16 0.00068 0.00092 0.00080
Os17 0.00098 -0.00136 -0.00014
Os18 0.00108 -0.00321 -0.00076
Os19 -0.00205 0.00082 -0.00008
Os20 0.32164 -0.00980 -0.00311
Os21 -0.09620 0.00352 0.02126
Os22 0.00596 -0.00182 -0.00012
Os23 -0.00704 0.00398 -0.00941
Os24 -0.00097 0.00381 -0.00273
Os25 -0.00825 0.00257 -0.00097
Os26 0.00030 -0.00183 0.00080
Os27 -0.00340 -0.00030 -0.00035
Os28 0.00018 -0.00038 -0.00085
Os29 -0.00021 -0.00644 0.00078
Os30 -0.00365 0.00016 0.00244
Os31 -0.00052 -0.00064 0.00533
Os32 -0.00182 0.00364 0.00074
Os33 -0.06154 -0.00224 -0.04831
Os34 -0.01257 0.00231 0.00280
Os35 -0.00106 0.00037 -0.00124
Os36 -0.00091 -0.00031 -0.00045
Os37 0.00351 0.00255 0.00060
Os38 -0.00473 0.00015 -0.00089
Os39 0.00175 -0.00061 -0.00109
Os40 0.00126 -0.00121 0.00951

Os20 moved by -0.00167 0.00000 0.01491
Pd1 -0.00019 0.00103 0.00000
Pd2 -0.00230 -0.00305 -0.00092
Pd3 -0.00016 -0.00056 0.00029
Pd4 -0.00029 -0.00451 0.00056
Pd5 -0.00274 -0.00325 0.00273
Pd6 -0.00609 0.00184 0.00563
Pd7 0.00000 0.00248 0.00043
Pd8 -0.00336 0.00149 0.00028
Pd9 0.00049 -0.00078 0.00012
Pd10 0.00017 0.00328 -0.00097
Pd11 0.00386 -0.00377 0.00202
Pd12 -0.00081 0.00152 -0.00050
Pd13 -0.00332 -0.00139 -0.00095
Pd14 0.00034 -0.00189 0.00024
Pd15 -0.00054 0.00078 0.00001
Pd16 0.00097 0.00254 -0.00025
Pd17 0.05138 -0.00038 0.03346
Pd18 0.00031 -0.00061 0.00034
Pd19 -0.00186 0.00501 -0.00002
Pd20 -0.00140 -0.00108 -0.00043
Pd21 0.00021 0.00139 0.00044
Pd22 0.00075 -0.00185 0.00005
Pd23 0.00042 0.00362 -0.00234
Pd24 0.00277 -0.00364 0.00266
Os1 -0.00089 0.00066 0.00001
Os2 -0.05299 -0.00061 0.04099
Os3 -0.00366 -0.00015 -0.00141
Os4 0.00201 -0.00071 -0.00022
Os5 0.00115 0.00438 -0.00050
Os6 -0.00129 -0.00159 -0.00030
Os7 0.00166 0.00057 0.00069
Os8 0.00024 0.00001 0.00081
Os9 -0.00268 0.00034 -0.00422
Os10 0.00890 0.00191 0.04167
Os11 0.00088 -0.00242 -0.00102
Os12 -0.00720 -0.00149 0.00227
Os13 -0.00097 0.00057 -0.00061
Os14 -0.00114 0.00120 0.00016
Os15 0.00072 0.00284 0.00081
Os16 -0.00005 0.00083 0.00080
Os17 0.00080 -0.00133 -0.00082
Os18 -0.00031 -0.00315 -0.00070
Os19 -0.00225 0.00095 0.00061
Os20 0.03877 -0.00190 -0.29435
Os21 -0.05158 0.00123 0.02099
Os22 0.00197 -0.00174 0.00012
Os23 0.00220 0.00426 0.01303
Os24 0.00442 0.00382 -0.00231
Os25 -0.00364 0.00235 -0.00110
Os26 -0.00009 -0.00162 0.00015
Os27 -0.00049 -0.00039 0.00071
Os28 0.00131 -0.00021 -0.00010
Os29 -0.00119 -0.00668 0.00077
Os30 -0.00385 0.00006 0.00224
Os31 -0.01683 -0.00162 0.02324
Os32 -0.00015 0.00346 0.00016
Os33 0.05314 -0.00433 0.04203
Os34 -0.00199 0.00228 0.00340
Os35 0.00053 0.00036 -0.00021
Os36 -0.00164 -0.00040 -0.00001
Os37 -0.00082 0.00256 -0.00005
Os38 0.00110 0.00009 -0.00064
Os39 0.00035 -0.00061 -0.00029
Os40 -0.00309 -0.00201 0.07030

Os20 moved by 0.00167 0.00000 -0.01491
Pd1 0.00028 0.00114 0.00030
Pd2 -0.00210 -0.00322 -0.00101
Pd3 -0.00019 -0.00070 0.00017
Pd4 -0.00067 -0.00467 0.00009
Pd5 0.00976 -0.00348 -0.00220
Pd6 0.01071 0.00190 -0.00875
Pd7 -0.00046 0.00245 -0.00019
Pd8 -0.00342 0.00162 0.00037
Pd9 0.00048 -0.00066 0.00004
Pd10 -0.00057 0.00344 0.00047
Pd11 -0.00181 -0.00363 -0.00325
Pd12 0.00016 0.00166 0.00026
Pd13 -0.00306 -0.00155 -0.00127
Pd14 -0.00011 -0.00176 0.00013
Pd15 0.00003 0.00042 0.00034
Pd16 0.00000 0.00236 -0.00157
Pd17 -0.04839 -0.00070 -0.02798
Pd18 -0.00015 -0.00082 -0.00053
Pd19 -0.00179 0.00511 -0.00053
Pd20 -0.00176 -0.00100 -0.00065
Pd21 0.00060 0.00154 0.00081
Pd22 -0.00096 -0.00158 0.00013
Pd23 0.00083 0.00379 0.00245
Pd24 0.00339 -0.00339 -0.00185
Os1 0.00165 0.00056 0.00006
Os2 0.05396 -0.00082 -0.04180
Os3 0.00352 -0.00019 0.00147
Os4 -0.00265 -0.00066 0.00119
Os5 0.00130 0.00452 0.00036
Os6 0.00083 -0.00170 0.00060
Os7 0.00080 0.00052 -0.00007
Os8 -0.00036 -0.00009 -0.00013
Os9 -0.00308 0.00021 -0.00383
Os10 -0.00694 0.00182 -0.03656
Os11 0.00030 -0.00237 0.00099
Os12 0.00649 -0.00147 -0.00484
Os13 0.00160 0.00068 0.00158
Os14 -0.00135 0.00107 -0.00066
Os15 0.00052 0.00270 0.00061
Os16 -0.00021 0.00071 -0.00032
Os17 0.00139 -0.00130 0.00131
Os18 0.00043 -0.00305 -0.00053
Os19 -0.00302 0.00092 -0.00076
Os20 -0.04100 -0.00176 0.29675
Os21 0.05907 0.00133 -0.01958
Os22 -0.00025 -0.00182 0.00000
Os23 -0.00433 0.00420 -0.01330
Os24 -0.00338 0.00385 0.00161
Os25 0.00165 0.00257 0.00070
Os26 -0.00026 -0.00169 0.00120
Os27 -0.00175 -0.00039 0.00024
Os28 0.00042 -0.00034 -0.00107
Os29 0.00044 -0.00653 0.00017
Os30 -0.00343 0.00021 0.00333
Os31 0.02339 -0.00151 -0.02790
Os32 0.00009 0.00359 0.00003
Os33 -0.05163 -0.00434 -0.04283
Os34 0.00123 0.00228 -0.00372
Os35 -0.00173 0.00034 0.00031
Os36 -0.00064 -0.00044 -0.00060
Os37 -0.00054 0.00258 -0.00023
Os38 0.00014 0.00022 -0.00044
Os39 -0.00051 -0.00066 -0.00011
Os40 0.00704 -0.00202 -0.06898

Os21 moved by 0.01499 -0.00058 0.00000
Pd1 -0.00048 0.00107 0.00012
Pd2 -0.00229 -0.00322 -0.00125
Pd3 -0.00022 -0.00071 0.00021
Pd4 -0.00044 -0.00455 -0.00042
Pd5 0.05033 -0.00358 -0.01029
Pd6 0.00757 0.00062 -0.01823
Pd7 -0.00006 0.00252 0.00080
Pd8 -0.00352 0.00155 0.00034
Pd9 0.00063 -0.00075 0.00023
Pd10 0.00419 0.00334 -0.00073
Pd11 0.01697 -0.00390 0.01452
Pd12 -0.00002 0.00156 -0.00043
Pd13 -0.00324 -0.00143 -0.00099
Pd14 0.00050 -0.00182 0.00014
Pd15 -0.00178 0.00070 0.00053
Pd16 0.00111 0.00243 0.00035
Pd17 0.00571 -0.00165 0.00862
Pd18 -0.00018 -0.00071 -0.00012
Pd19 -0.00164 0.00514 -0.00010
Pd20 -0.00166 -0.00107 -0.00050
Pd21 0.00049 0.00155 0.00067
Pd22 -0.00044 -0.00169 0.00074
Pd23 0.00201 0.00367 -0.00379
Pd24 0.00164 -0.00336 -0.00061
Os1 0.00226 0.00058 0.00016
Os2 0.00575 -0.00063 0.00005
Os3 0.00497 -0.00008 0.00086
Os4 -0.00396 -0.00072 0.00047
Os5 0.00071 0.00448 0.00012
Os6 -0.00024 -0.00168 0.00041
Os7 0.00153 0.00054 -0.00003
Os8 -0.00050 -0.00005 0.00074
Os9 -0.00252 0.00031 -0.00412
Os10 0.03028 0.00119 0.05166
Os11 0.00111 -0.00246 0.00019
Os12 -0.00035 -0.00143 -0.00276
Os13 -0.00009 0.00057 0.00059
Os14 -0.00134 0.00117 -0.00088
Os15 0.00030 0.00277 0.00063
Os16 0.00006 0.00086 -0.00038
Os17 0.00080 -0.00136 0.00068
Os18 0.00033 -0.00313 -0.00102
Os19 -0.00175 0.00101 -0.00016
Os20 0.10069 -0.00422 -0.04571
Os21 -0.24935 0.00661 0.00762
Os22 -0.00006 -0.00178 0.00039
Os23 0.00487 0.00437 0.00150
Os24 0.00811 0.00378 0.00270
Os25 -0.00368 0.00258 -0.00029
Os26 0.00020 -0.00182 0.00101
Os27 -0.00121 -0.00041 0.00033
Os28 0.00089 -0.00030 -0.00029
Os29 -0.00071 -0.00660 0.00054
Os30 -0.00362 0.00014 0.00272
Os31 0.00813 -0.00147 -0.00707
Os32 -0.00229 0.00356 -0.00069
Os33 0.02408 -0.00442 0.00184
Os34 -0.00138 0.00232 -0.00091
Os35 -0.00146 0.00038 0.00016
Os36 -0.00136 -0.00036 -0.00048
Os37 0.00178 0.00255 0.00015
Os38 -0.00005 0.00006 -0.00084
Os39 0.00012 -0.00059 -0.00053
Os40 0.00382 -0.00204 0.00082

Os21 moved by -0.01499 0.00058 0.00000
Pd1 0.00058 0.00109 0.00016
Pd2 -0.00212 -0.00305 -0.00068
Pd3 -0.00014 -0.00055 0.00025
Pd4 -0.00049 -0.00464 0.00107
Pd5 -0.04660 -0.00306 0.01161
Pd6 -0.00274 0.00315 0.01467
Pd7 -0.00042 0.00241 -0.00057
Pd8 -0.00328 0.00155 0.00031
Pd9 0.00035 -0.00069 -0.00007
Pd10 -0.00480 0.00338 0.00017
Pd11 -0.01586 -0.00351 -0.01655
Pd12 -0.00065 0.00163 0.00020
Pd13 -0.00313 -0.00150 -0.00122
Pd14 -0.00026 -0.00183 0.00024
Pd15 0.00133 0.00050 -0.00017
Pd16 -0.00017 0.00247 -0.00214
Pd17 -0.00118 0.00055 -0.00277
Pd18 0.00035 -0.00071 -0.00007
Pd19 -0.00201 0.00498 -0.00045
Pd20 -0.00153 -0.00100 -0.00060
Pd21 0.00033 0.00138 0.00057
Pd22 0.00031 -0.00174 -0.00050
Pd23 -0.00076 0.00374 0.00397
Pd24 0.00464 -0.00365 0.00149
Os1 -0.00159 0.00063 -0.00009
Os2 -0.00635 -0.00080 -0.00070
Os3 -0.00525 -0.00026 -0.00077
Os4 0.00352 -0.00065 0.00047
Os5 0.00176 0.00442 -0.00030
Os6 -0.00014 -0.00162 -0.00010
Os7 0.00091 0.00054 0.00064
Os8 0.00036 -0.00005 -0.00005
Os9 -0.00321 0.00024 -0.00391
Os10 -0.02576 0.00253 -0.04851
Os11 0.00004 -0.00233 -0.00031
Os12 -0.00069 -0.00152 0.00059
Os13 0.00076 0.00068 0.00043
Os14 -0.00113 0.00110 0.00042
Os15 0.00094 0.00276 0.00076
Os16 -0.00032 0.00069 0.00089
Os17 0.00140 -0.00126 -0.00022
Os18 -0.00022 -0.00308 -0.00020
Os19 -0.00351 0.00086 0.00004
Os20 -0.09228 0.00032 0.04400
Os21 0.25083 -0.00390 -0.00582
Os22 0.00157 -0.00177 -0.00028
Os23 -0.00704 0.00409 -0.00221
Os24 -0.00690 0.00390 -0.00316
Os25 0.00182 0.00234 -0.00010
Os26 -0.00055 -0.00149 0.00032
Os27 -0.00095 -0.00037 0.00062
Os28 0.00085 -0.00026 -0.00088
Os29 0.00000 -0.00661 0.00038
Os30 -0.00367 0.00013 0.00288
Os31 -0.00267 -0.00166 0.00828
Os32 0.00219 0.00349 0.00086
Os33 -0.02494 -0.00427 -0.00334
Os34 0.00102 0.00224 0.00071
Os35 0.00026 0.00032 0.00006
Os36 -0.00090 -0.00048 -0.00013
Os37 -0.00320 0.00259 -0.00045
Os38 0.00138 0.00025 -0.00025
Os39 -0.00037 -0.00069 0.00012
Os40 0.00030 -0.00201 0.00034

Os21 moved by -0.00167 0.00000 0.01491
Pd1 0.00022 0.00111 -0.00005
Pd2 -0.00219 -0.00318 -0.00116
Pd3 -0.00016 -0.00073 0.00019
Pd4 -0.00190 -0.00460 0.00019
Pd5 -0.00125 -0.00340 -0.00614
Pd6 -0.01077 0.00180 0.08132
Pd7 -0.00113 0.00250 -0.00036
Pd8 -0.00359 0.00166 0.00045
Pd9 0.00038 -0.00073 -0.00028
Pd10 -0.00060 0.00334 0.00022
Pd11 0.00438 -0.00374 -0.00042
Pd12 0.00021 0.00158 0.00033
Pd13 -0.00319 -0.00145 -0.00114
Pd14 0.00017 -0.00177 0.00062
Pd15 0.00058 0.00062 0.00076
Pd16 0.00243 0.00244 0.00468
Pd17 -0.00278 -0.00060 0.06872
Pd18 0.00033 -0.00069 -0.00035
Pd19 -0.00215 0.00500 -0.00056
Pd20 -0.00143 -0.00113 -0.00065
Pd21 0.00051 0.00146 0.00076
Pd22 0.00024 -0.00170 -0.00051
Pd23 -0.00191 0.00376 0.00528
Pd24 0.00396 -0.00346 0.00175
Os1 -0.00105 0.00063 -0.00044
Os2 0.00315 -0.00084 -0.00403
Os3 -0.00200 -0.00020 -0.00032
Os4 -0.00073 -0.00071 0.00058
Os5 0.00117 0.00438 -0.00012
Os6 0.00082 -0.00162 0.00068
Os7 0.00128 0.00052 0.00036
Os8 0.00043 -0.00010 0.00007
Os9 -0.00291 0.00036 -0.00384
Os10 0.02627 0.00187 0.02539
Os11 0.00114 -0.00243 0.00062
Os12 0.00036 -0.00137 -0.00181
Os13 -0.00120 0.00065 -0.00019
Os14 -0.00080 0.00118 -0.00020
Os15 0.00090 0.00271 0.00065
Os16 -0.00038 0.00078 0.00024
Os17 0.00100 -0.00130 0.00019
Os18 -0.00043 -0.00304 -0.00037
Os19 -0.00244 0.00088 -0.00031
Os20 -0.03011 -0.00190 0.02394
Os21 0.03779 0.00136 -0.21478
Os22 0.00016 -0.00169 0.00034
Os23 0.00761 0.00418 0.00359
Os24 0.00111 0.00391 -0.00190
Os25 0.00107 0.00243 0.00039
Os26 -0.00048 -0.00174 0.00050
Os27 -0.00115 -0.00044 0.00052
Os28 0.00069 -0.00027 -0.00051
Os29 0.00010 -0.00657 0.00030
Os30 -0.00384 0.00019 0.00344
Os31 -0.01359 -0.00148 0.01244
Os32 0.00085 0.00352 0.00071
Os33 -0.01359 -0.00421 -0.00717
Os34 0.00323 0.00227 0.00084
Os35 -0.00278 0.00037 -0.00018
Os36 -0.00074 -0.00031 -0.00022
Os37 -0.00096 0.00247 -0.00033
Os38 0.00079 0.00020 -0.00038
Os39 -0.00074 -0.00065 -0.00031
Os40 0.00965 -0.00208 0.00796

Os21 moved by 0.00167 0.00000 -0.01491
Pd1 -0.00014 0.00106 0.00034
Pd2 -0.00222 -0.00309 -0.00077
Pd3 -0.00018 -0.00054 0.00026
Pd4 0.00087 -0.00458 0.00046
Pd5 0.00861 -0.00333 0.00676
Pd6 0.01473 0.00194 -0.07856
Pd7 0.00068 0.00244 0.00061
Pd8 -0.00319 0.00145 0.00021
Pd9 0.00058 -0.00072 0.00044
Pd10 0.00031 0.00338 -0.00070
Pd11 -0.00252 -0.00367 -0.00086
Pd12 -0.00087 0.00161 -0.00058
Pd13 -0.00321 -0.00149 -0.00108
Pd14 0.00007 -0.00188 -0.00024
Pd15 -0.00106 0.00059 -0.00038
Pd16 -0.00140 0.00247 -0.00661
Pd17 0.00746 -0.00048 -0.06797
Pd18 -0.00018 -0.00074 0.00016
Pd19 -0.00150 0.00512 0.00002
Pd20 -0.00174 -0.00094 -0.00043
Pd21 0.00028 0.00147 0.00048
Pd22 -0.00039 -0.00172 0.00070
Pd23 0.00320 0.00364 -0.00514
Pd24 0.00218 -0.00355 -0.00093
Os1 0.00177 0.00058 0.00050
Os2 -0.00397 -0.00059 0.00353
Os3 0.00178 -0.00013 0.00037
Os4 0.00025 -0.00067 0.00033
Os5 0.00128 0.00453 -0.00003
Os6 -0.00125 -0.00167 -0.00039
Os7 0.00117 0.00057 0.00025
Os8 -0.00055 0.00000 0.00060
Os9 -0.00281 0.00020 -0.00421
Os10 -0.02227 0.00185 -0.02380
Os11 0.00003 -0.00236 -0.00069
Os12 -0.00135 -0.00159 -0.00048
Os13 0.00177 0.00060 0.00121
Os14 -0.00165 0.00108 -0.00028
Os15 0.00035 0.00282 0.00077
Os16 0.00013 0.00076 0.00027
Os17 0.00118 -0.00133 0.00029
Os18 0.00054 -0.00316 -0.00087
Os19 -0.00282 0.00099 0.00019
Os20 0.03004 -0.00173 -0.02233
Os21 -0.03120 0.00117 0.21352
Os22 0.00135 -0.00186 -0.00025
Os23 -0.00992 0.00429 -0.00414
Os24 0.00031 0.00377 0.00136
Os25 -0.00301 0.00249 -0.00076
Os26 0.00014 -0.00157 0.00082
Os27 -0.00101 -0.00033 0.00043
Os28 0.00107 -0.00029 -0.00066
Os29 -0.00084 -0.00664 0.00064
Os30 -0.00345 0.00008 0.00215
Os31 0.01949 -0.00166 -0.01155
Os32 -0.00101 0.00352 -0.00058
Os33 0.01252 -0.00446 0.00568
Os34 -0.00362 0.00229 -0.00101
Os35 0.00162 0.00034 0.00037
Os36 -0.00153 -0.00053 -0.00040
Os37 -0.00044 0.00268 0.00006
Os38 0.00056 0.00011 -0.00073
Os39 0.00050 -0.00062 -0.00008
Os40 -0.00548 -0.00195 -0.00628

Os22 moved by 0.01499 -0.00058 0.00000
Pd1 0.00003 0.00105 0.00017
Pd2 -0.00227 -0.00317 -0.00051
Pd3 -0.00018 -0.00056 -0.00002
Pd4 -0.00045 -0.00457 0.00028
Pd5 0.00353 -0.00335 0.00050
Pd6 0.00110 0.00186 -0.00235
Pd7 -0.00023 0.00248 0.00018
Pd8 -0.00376 0.00150 0.00059
Pd9 0.00069 -0.00072 0.00014
Pd10 -0.00028 0.00333 -0.00033
Pd11 0.00119 -0.00376 -0.00052
Pd12 -0.00026 0.00158 -0.00002
Pd13 -0.00264 -0.00145 -0.00111
Pd14 -0.00008 -0.00185 0.00034
Pd15 -0.00004 0.00059 0.00025
Pd16 0.00063 0.00251 -0.00083
Pd17 0.00247 -0.00057 0.00296
Pd18 0.00003 -0.00069 -0.00012
Pd19 -0.00333 0.00506 -0.00020
Pd20 -0.00119 -0.00099 -0.00051
Pd21 0.00044 0.00147 0.00069
Pd22 -0.00013 -0.00173 0.00017
Pd23 0.00057 0.00369 0.00024
Pd24 0.00372 -0.00349 0.00016
Os1 0.00473 -0.00040 -0.00680
Os2 0.00109 -0.00066 0.00058
Os3 0.00287 -0.00030 -0.00158
Os4 -0.00171 -0.00076 0.00214
Os5 0.00189 0.00433 0.00046
Os6 0.00009 -0.00176 -0.00104
Os7 0.00372 0.00053 0.00118
Os8 0.00066 0.00005 -0.00048
Os9 -0.00256 0.00029 -0.00519
Os10 0.00148 0.00187 -0.00013
Os11 0.00599 -0.00341 -0.00566
Os12 0.00524 -0.00151 0.00157
Os13 0.00064 0.00079 -0.00278
Os14 0.00911 0.00131 -0.00863
Os15 -0.00429 0.00281 0.00139
Os16 0.00459 0.00103 0.00901
Os17 0.00195 -0.00126 0.00444
Os18 0.00757 -0.00316 0.00106
Os19 -0.00129 0.00107 -0.00004
Os20 -0.00550 -0.00185 0.00111
Os21 0.00369 0.00125 0.00000
Os22 -0.32504 0.00741 -0.00120
Os23 -0.00050 0.00437 -0.00007
Os24 0.01464 0.00365 0.00525
Os25 0.07648 0.00003 -0.03800
Os26 0.00152 -0.00154 -0.00088
Os27 0.06852 -0.00328 0.04714
Os28 0.01310 -0.00035 -0.00510
Os29 0.00054 -0.00661 -0.00087
Os30 -0.00647 -0.00006 0.00129
Os31 0.00289 -0.00164 0.00023
Os32 0.00467 0.00268 -0.00423
Os33 0.01139 -0.00425 -0.00043
Os34 -0.00008 0.00235 0.00146
Os35 0.03364 -0.00030 0.04803
Os36 -0.00399 -0.00040 0.00089
Os37 0.05661 0.00184 -0.04758
Os38 0.00154 0.00024 0.00279
Os39 0.01137 -0.00065 0.00135
Os40 -0.00036 -0.00202 -0.00086

Os22 moved by -0.01499 0.00058 0.00000
Pd1 0.00007 0.00112 0.00011
Pd2 -0.00213 -0.00309 -0.00140
Pd3 -0.00015 -0.00070 0.00047
Pd4 -0.00053 -0.00461 0.00035
Pd5 0.00353 -0.00338 0.00011
Pd6 0.00376 0.00188 -0.00110
Pd7 -0.00021 0.00245 0.00006
Pd8 -0.00301 0.00160 0.00005
Pd9 0.00027 -0.00072 0.00004
Pd10 -0.00017 0.00339 -0.00021
Pd11 0.00092 -0.00365 -0.00075
Pd12 -0.00041 0.00160 -0.00023
Pd13 -0.00375 -0.00148 -0.00110
Pd14 0.00032 -0.00181 0.00003
Pd15 -0.00049 0.00061 0.00015
Pd16 0.00038 0.00239 -0.00097
Pd17 0.00185 -0.00050 0.00290
Pd18 0.00014 -0.00074 -0.00007
Pd19 -0.00033 0.00506 -0.00035
Pd20 -0.00200 -0.00108 -0.00056
Pd21 0.00036 0.00146 0.00055
Pd22 -0.00004 -0.00170 0.00005
Pd23 0.00070 0.00372 -0.00012
Pd24 0.00245 -0.00352 0.00076
Os1 -0.00400 0.00161 0.00711
Os2 -0.00174 -0.00078 -0.00124
Os3 -0.00316 -0.00004 0.00172
Os4 0.00126 -0.00061 -0.00112
Os5 0.00052 0.00458 -0.00063
Os6 -0.00047 -0.00153 0.00139
Os7 -0.00119 0.00055 -0.00048
Os8 -0.00074 -0.00015 0.00114
Os9 -0.00316 0.00026 -0.00287
Os10 0.00089 0.00185 0.00074
Os11 -0.00466 -0.00136 0.00409
Os12 -0.00632 -0.00146 -0.00383
Os13 0.00010 0.00047 0.00381
Os14 -0.01192 0.00097 0.00820
Os15 0.00559 0.00272 0.00001
Os16 -0.00461 0.00050 -0.00853
Os17 0.00019 -0.00136 -0.00386
Os18 -0.00750 -0.00303 -0.00233
Os19 -0.00403 0.00081 -0.00007
Os20 0.00496 -0.00179 0.00005
Os21 0.00533 0.00129 0.00138
Os22 0.32625 -0.01097 0.00111
Os23 -0.00200 0.00409 -0.00068
Os24 -0.01362 0.00401 -0.00589
Os25 -0.08646 0.00513 0.03967
Os26 -0.00184 -0.00177 0.00219
Os27 -0.06372 0.00226 -0.04287
Os28 -0.01121 -0.00021 0.00390
Os29 -0.00132 -0.00660 0.00183
Os30 -0.00080 0.00032 0.00424
Os31 0.00244 -0.00148 0.00104
Os32 -0.00490 0.00434 0.00500
Os33 -0.01254 -0.00442 -0.00103
Os34 -0.00035 0.00220 -0.00169
Os35 -0.03779 0.00104 -0.05024
Os36 0.00181 -0.00045 -0.00148
Os37 -0.05357 0.00326 0.04496
Os38 0.00005 0.00009 -0.00395
Os39 -0.01170 -0.00062 -0.00171
Os40 0.00440 -0.00202 0.00212

Os22 moved by -0.00167 0.00000 0.01491
Pd1 0.00010 0.00117 0.00011
Pd2 -0.00221 -0.00319 -0.00110
Pd3 -0.00032 -0.00070 0.00028
Pd4 -0.00048 -0.00467 0.00024
Pd5 0.00360 -0.00334 0.00047
Pd6 0.00231 0.00185 -0.00150
Pd7 -0.00030 0.00242 0.00018
Pd8 -0.00325 0.00163 0.00031
Pd9 0.00062 -0.00069 0.00000
Pd10 -0.00029 0.00338 -0.00030
Pd11 0.00088 -0.00367 -0.00080
Pd12 -0.00033 0.00158 -0.00007
Pd13 -0.00337 -0.00154 -0.00120
Pd14 0.00000 -0.00184 0.00018
Pd15 -0.00016 0.00059 0.00022
Pd16 0.00060 0.00245 -0.00089
Pd17 0.00220 -0.00061 0.00310
Pd18 0.00001 -0.00074 -0.00013
Pd19 -0.00168 0.00512 -0.00033
Pd20 -0.00162 -0.00105 -0.00057
Pd21 0.00047 0.00152 0.00060
Pd22 -0.00009 -0.00167 0.00024
Pd23 0.00061 0.00373 0.00006
Pd24 0.00305 -0.00352 0.00045
Os1 -0.00689 0.00051 0.06633
Os2 -0.00039 -0.00074 -0.00013
Os3 0.00135 -0.00006 0.00227
Os4 0.00021 -0.00079 0.00534
Os5 0.00023 0.00438 -0.00077
Os6 -0.00179 -0.00160 0.00407
Os7 -0.00046 0.00054 0.00169
Os8 -0.00065 -0.00002 0.00151
Os9 -0.00300 0.00041 -0.00302
Os10 0.00030 0.00188 0.00118
Os11 -0.00632 -0.00229 0.05469
Os12 -0.00005 -0.00148 -0.00288
Os13 0.00038 0.00054 -0.00326
Os14 -0.01078 0.00118 0.00982
Os15 0.00156 0.00265 0.00074
Os16 0.00866 0.00073 0.01208
Os17 0.00167 -0.00144 -0.00251
Os18 -0.00076 -0.00316 -0.00201
Os19 -0.00220 0.00094 -0.00062
Os20 0.00044 -0.00179 0.00058
Os21 0.00496 0.00125 0.00110
Os22 0.03581 -0.00168 -0.32888
Os23 -0.00179 0.00414 0.00004
Os24 -0.00373 0.00395 0.00260
Os25 -0.04930 0.00235 0.02724
Os26 0.00075 -0.00157 0.00005
Os27 0.03869 -0.00031 0.03618
Os28 0.00513 -0.00019 0.00383
Os29 0.00013 -0.00658 0.00103
Os30 -0.00397 0.00017 0.00344
Os31 0.00296 -0.00148 0.00144
Os32 -0.00492 0.00351 0.04791
Os33 -0.00030 -0.00439 -0.00219
Os34 0.00436 0.00225 -0.00310
Os35 0.04370 0.00043 0.04026
Os36 -0.00165 -0.00051 0.00009
Os37 -0.05298 0.00263 0.02959
Os38 -0.00183 0.00012 -0.00497
Os39 0.00038 -0.00068 -0.00049
Os40 0.00175 -0.00201 0.00016

Os22 moved by 0.00167 0.00000 -0.01491
Pd1 -0.00001 0.00100 0.00019
Pd2 -0.00220 -0.00307 -0.00081
Pd3 -0.00001 -0.00056 0.00018
Pd4 -0.00049 -0.00451 0.00038
Pd5 0.00346 -0.00339 0.00013
Pd6 0.00257 0.00189 -0.00193
Pd7 -0.00015 0.00252 0.00006
Pd8 -0.00352 0.00148 0.00033
Pd9 0.00034 -0.00075 0.00017
Pd10 -0.00015 0.00334 -0.00025
Pd11 0.00122 -0.00373 -0.00048
Pd12 -0.00035 0.00161 -0.00020
Pd13 -0.00303 -0.00139 -0.00102
Pd14 0.00023 -0.00182 0.00019
Pd15 -0.00036 0.00061 0.00018
Pd16 0.00041 0.00245 -0.00091
Pd17 0.00211 -0.00047 0.00276
Pd18 0.00016 -0.00069 -0.00004
Pd19 -0.00203 0.00501 -0.00021
Pd20 -0.00154 -0.00102 -0.00051
Pd21 0.00033 0.00141 0.00065
Pd22 -0.00007 -0.00176 -0.00001
Pd23 0.00068 0.00368 0.00007
Pd24 0.00313 -0.00349 0.00047
Os1 0.00757 0.00070 -0.06617
Os2 -0.00026 -0.00069 -0.00055
Os3 -0.00144 -0.00028 -0.00219
Os4 -0.00096 -0.00058 -0.00490
Os5 0.00222 0.00452 0.00066
Os6 0.00164 -0.00170 -0.00412
Os7 0.00283 0.00054 -0.00108
Os8 0.00054 -0.00009 -0.00082
Os9 -0.00270 0.00014 -0.00504
Os10 0.00205 0.00185 -0.00051
Os11 0.00690 -0.00251 -0.04934
Os12 -0.00094 -0.00148 0.00064
Os13 0.00070 0.00072 0.00423
Os14 0.00783 0.00108 -0.00987
Os15 -0.00018 0.00289 0.00064
Os16 -0.00856 0.00081 -0.01103
Os17 0.00000 -0.00118 0.00272
Os18 0.00091 -0.00304 0.00083
Os19 -0.00311 0.00093 0.00056
Os20 -0.00101 -0.00185 0.00055
Os21 0.00411 0.00129 0.00028
Os22 -0.03436 -0.00187 0.33026
Os23 -0.00082 0.00432 -0.00092
Os24 0.00589 0.00372 -0.00319
Os25 0.04490 0.00258 -0.02763
Os26 -0.00100 -0.00173 0.00128
Os27 -0.03828 -0.00045 -0.03471
Os28 -0.00403 -0.00036 -0.00516
Os29 -0.00080 -0.00664 -0.00015
Os30 -0.00337 0.00010 0.00212
Os31 0.00235 -0.00165 -0.00013
Os32 0.00542 0.00353 -0.05388
Os33 -0.00095 -0.00430 0.00077
Os34 -0.00459 0.00231 0.00292
Os35 -0.04683 0.00027 -0.04068
Os36 -0.00061 -0.00033 -0.00075
Os37 0.05353 0.00251 -0.03009
Os38 0.00306 0.00020 0.00386
Os39 -0.00053 -0.00059 0.00015
Os40 0.00218 -0.00204 0.00109

Os23 moved by 0.01499 -0.00058 0.00000
Pd1 -0.00041 0.00092 0.00021
Pd2 -0.00260 -0.00304 -0.00056
Pd3 0.00001 -0.00045 0.00009
Pd4 -0.00044 -0.00462 0.00003
Pd5 0.00297 -0.00333 -0.00146
Pd6 0.00950 0.00196 -0.00299
Pd7 0.00019 0.00254 0.00009
Pd8 -0.00314 0.00148 0.00052
Pd9 0.00027 -0.00083 0.00024
Pd10 -0.00020 0.00335 -0.00003
Pd11 0.00178 -0.00376 0.00036
Pd12 -0.00080 0.00167 -0.00031
Pd13 -0.00326 -0.00148 -0.00155
Pd14 0.00005 -0.00186 0.00039
Pd15 -0.00018 0.00055 0.00022
Pd16 0.00109 0.00256 -0.00063
Pd17 0.00225 -0.00062 0.00377
Pd18 0.00030 -0.00067 -0.00012
Pd19 -0.00227 0.00514 -0.00011
Pd20 -0.00131 -0.00098 -0.00049
Pd21 0.00047 0.00140 0.00027
Pd22 0.00025 -0.00170 0.00019
Pd23 0.00146 0.00367 -0.00045
Pd24 0.00534 -0.00350 0.00222
Os1 0.00035 0.00065 0.00070
Os2 0.00256 -0.00177 -0.00520
Os3 0.00098 -0.00022 0.00324
Os4 0.00328 -0.00067 -0.00012
Os5 0.00069 0.00457 -0.00013
Os6 0.00057 -0.00163 -0.00064
Os7 0.00149 0.00062 0.00064
Os8 -0.00097 0.00000 -0.00029
Os9 -0.00198 0.00020 -0.00394
Os10 0.08492 -0.00153 0.03799
Os11 0.01352 -0.00240 0.00150
Os12 -0.00189 -0.00245 -0.00726
Os13 0.03381 0.00007 0.05027
Os14 -0.00220 0.00117 -0.00087
Os15 0.00151 0.00277 0.00097
Os16 -0.00487 0.00080 0.00113
Os17 -0.00074 -0.00132 -0.00066
Os18 -0.00001 -0.00314 0.00027
Os19 -0.00372 0.00096 -0.00017
Os20 0.00554 -0.00163 0.00451
Os21 0.01043 0.00148 0.01010
Os22 0.00147 -0.00168 -0.00034
Os23 -0.33930 0.01395 0.00376
Os24 0.07876 0.00107 -0.03662
Os25 0.01318 0.00223 0.00521
Os26 -0.00111 -0.00157 0.00057
Os27 0.00010 -0.00034 0.00081
Os28 -0.00346 -0.00023 -0.00131
Os29 0.00444 -0.00672 0.00066
Os30 -0.00365 0.00015 0.00326
Os31 0.00485 -0.00150 -0.00446
Os32 0.00483 0.00356 0.00047
Os33 -0.00157 -0.00547 -0.00500
Os34 0.01032 0.00259 -0.01057
Os35 0.00127 0.00038 -0.00239
Os36 -0.00106 -0.00060 -0.00102
Os37 -0.00385 0.00258 -0.00049
Os38 0.00238 0.00010 -0.00051
Os39 0.00037 -0.00072 -0.00025
Os40 0.07741 -0.00267 -0.04373

Os23 moved by -0.01499 0.00058 0.00000
Pd1 0.00049 0.00124 0.00008
Pd2 -0.00181 -0.00322 -0.00136
Pd3 -0.00034 -0.00082 0.00037
Pd4 -0.00054 -0.00456 0.00060
Pd5 0.00407 -0.00340 0.00204
Pd6 -0.00472 0.00176 -0.00043
Pd7 -0.00064 0.00239 0.00017
Pd8 -0.00363 0.00163 0.00012
Pd9 0.00069 -0.00061 -0.00008
Pd10 -0.00024 0.00337 -0.00052
Pd11 0.00033 -0.00365 -0.00163
Pd12 0.00013 0.00151 0.00005
Pd13 -0.00313 -0.00146 -0.00066
Pd14 0.00019 -0.00179 -0.00002
Pd15 -0.00034 0.00066 0.00018
Pd16 -0.00012 0.00234 -0.00115
Pd17 0.00206 -0.00046 0.00206
Pd18 -0.00014 -0.00075 -0.00008
Pd19 -0.00138 0.00498 -0.00043
Pd20 -0.00186 -0.00109 -0.00059
Pd21 0.00034 0.00153 0.00098
Pd22 -0.00040 -0.00172 0.00004
Pd23 -0.00018 0.00374 0.00056
Pd24 0.00069 -0.00352 -0.00126
Os1 0.00041 0.00057 -0.00057
Os2 -0.00324 0.00032 0.00439
Os3 -0.00115 -0.00012 -0.00326
Os4 -0.00374 -0.00070 0.00098
Os5 0.00178 0.00433 -0.00003
Os6 -0.00100 -0.00168 0.00089
Os7 0.00095 0.00047 -0.00004
Os8 0.00085 -0.00010 0.00099
Os9 -0.00376 0.00036 -0.00407
Os10 -0.09045 0.00554 -0.04121
Os11 -0.01244 -0.00238 -0.00166
Os12 0.00094 -0.00050 0.00442
Os13 -0.03018 0.00114 -0.04694
Os14 -0.00039 0.00111 0.00048
Os15 -0.00022 0.00276 0.00045
Os16 0.00471 0.00074 -0.00058
Os17 0.00287 -0.00130 0.00111
Os18 0.00012 -0.00305 -0.00152
Os19 -0.00159 0.00091 0.00004
Os20 -0.00626 -0.00200 -0.00336
Os21 -0.00149 0.00106 -0.00885
Os22 -0.00002 -0.00187 0.00046
Os23 0.33973 -0.00551 -0.00427
Os24 -0.06976 0.00637 0.03423
Os25 -0.01489 0.00268 -0.00554
Os26 0.00081 -0.00173 0.00075
Os27 -0.00208 -0.00044 0.00010
Os28 0.00512 -0.00033 0.00011
Os29 -0.00520 -0.00649 0.00032
Os30 -0.00363 0.00012 0.00231
Os31 0.00058 -0.00162 0.00567
Os32 -0.00477 0.00350 -0.00032
Os33 -0.00001 -0.00323 0.00496
Os34 -0.01016 0.00196 0.01032
Os35 -0.00270 0.00033 0.00255
Os36 -0.00123 -0.00024 0.00039
Os37 0.00243 0.00257 0.00017
Os38 -0.00107 0.00021 -0.00058
Os39 -0.00064 -0.00056 -0.00016
Os40 -0.07879 -0.00133 0.04784

Os23 moved by -0.00167 0.00000 0.01491
Pd1 0.00005 0.00109 0.00016
Pd2 -0.00214 -0.00325 -0.00117
Pd3 -0.00009 -0.00063 0.00022
Pd4 -0.00067 -0.00459 0.00035
Pd5 0.00405 -0.00338 0.00065
Pd6 0.00109 0.00196 -0.00271
Pd7 -0.00037 0.00248 0.00039
Pd8 -0.00321 0.00163 0.00020
Pd9 0.00050 -0.00067 -0.00002
Pd10 0.00011 0.00335 -0.00033
Pd11 -0.00009 -0.00369 -0.00168
Pd12 -0.00017 0.00161 -0.00012
Pd13 -0.00335 -0.00144 -0.00093
Pd14 0.00042 -0.00186 0.00012
Pd15 -0.00076 0.00056 0.00004
Pd16 -0.00006 0.00236 -0.00041
Pd17 -0.00002 -0.00048 0.00207
Pd18 -0.00001 -0.00079 -0.00018
Pd19 -0.00180 0.00499 -0.00013
Pd20 -0.00173 -0.00098 -0.00049
Pd21 0.00023 0.00155 0.00069
Pd22 0.00035 -0.00169 0.00013
Pd23 0.00126 0.00369 0.00033
Pd24 0.00338 -0.00353 -0.00200
Os1 0.00081 0.00068 0.00129
Os2 -0.00923 -0.00074 0.05614
Os3 0.00088 -0.00017 0.00397
Os4 0.00059 -0.00066 0.00168
Os5 0.00128 0.00459 -0.00038
Os6 0.00061 -0.00165 -0.00091
Os7 0.00140 0.00059 0.00114
Os8 0.00058 0.00003 -0.00041
Os9 -0.00306 0.00017 -0.00349
Os10 0.04534 0.00209 0.02279
Os11 -0.00116 -0.00235 -0.00141
Os12 -0.00323 -0.00151 0.06431
Os13 0.04526 0.00073 0.03986
Os14 0.00301 0.00100 -0.00355
Os15 0.00109 0.00289 0.00102
Os16 0.00035 0.00063 -0.00036
Os17 0.00172 -0.00130 0.00042
Os18 -0.00059 -0.00304 0.00001
Os19 -0.00311 0.00089 -0.00039
Os20 0.00795 -0.00190 0.01402
Os21 0.00592 0.00121 0.00379
Os22 0.00099 -0.00183 0.00068
Os23 0.04063 0.00415 -0.34010
Os24 -0.04365 0.00388 0.02289
Os25 -0.00444 0.00251 0.00391
Os26 -0.00110 -0.00162 0.00104
Os27 -0.00246 -0.00042 0.00080
Os28 0.00168 -0.00030 -0.00132
Os29 -0.00010 -0.00669 0.00072
Os30 -0.00248 0.00010 0.00297
Os31 0.00110 -0.00153 0.00855
Os32 0.00148 0.00350 -0.00111
Os33 -0.00789 -0.00425 0.05979
Os34 -0.01053 0.00231 0.01069
Os35 -0.00107 0.00038 -0.00274
Os36 -0.00162 -0.00049 -0.00069
Os37 -0.00177 0.00258 -0.00042
Os38 0.00042 0.00018 -0.00077
Os39 -0.00060 -0.00068 0.00016
Os40 -0.06198 -0.00223 0.04021

Os23 moved by 0.00167 0.00000 -0.01491
Pd1 0.00005 0.00108 0.00013
Pd2 -0.00226 -0.00301 -0.00076
Pd3 -0.00025 -0.00064 0.00025
Pd4 -0.00029 -0.00459 0.00027
Pd5 0.00298 -0.00335 -0.00002
Pd6 0.00399 0.00178 -0.00055
Pd7 -0.00009 0.00245 -0.00014
Pd8 -0.00356 0.00148 0.00043
Pd9 0.00046 -0.00076 0.00018
Pd10 -0.00054 0.00337 -0.00022
Pd11 0.00221 -0.00371 0.00039
Pd12 -0.00050 0.00158 -0.00015
Pd13 -0.00304 -0.00151 -0.00128
Pd14 -0.00017 -0.00179 0.00025
Pd15 0.00022 0.00064 0.00036
Pd16 0.00104 0.00253 -0.00140
Pd17 0.00433 -0.00060 0.00380
Pd18 0.00016 -0.00064 0.00000
Pd19 -0.00186 0.00514 -0.00043
Pd20 -0.00145 -0.00109 -0.00058
Pd21 0.00058 0.00139 0.00056
Pd22 -0.00050 -0.00174 0.00010
Pd23 0.00001 0.00371 -0.00022
Pd24 0.00280 -0.00349 0.00291
Os1 -0.00003 0.00053 -0.00121
Os2 0.00859 -0.00070 -0.05696
Os3 -0.00092 -0.00016 -0.00339
Os4 -0.00122 -0.00071 -0.00072
Os5 0.00112 0.00431 0.00021
Os6 -0.00104 -0.00164 0.00121
Os7 0.00103 0.00050 -0.00050
Os8 -0.00068 -0.00014 0.00111
Os9 -0.00263 0.00039 -0.00452
Os10 -0.04495 0.00164 -0.02245
Os11 0.00225 -0.00244 0.00119
Os12 0.00149 -0.00143 -0.06038
Os13 -0.04244 0.00052 -0.03846
Os14 -0.00571 0.00127 0.00314
Os15 0.00023 0.00265 0.00038
Os16 -0.00040 0.00091 0.00090
Os17 0.00028 -0.00133 0.00002
Os18 0.00074 -0.00315 -0.00126
Os19 -0.00220 0.00099 0.00029
Os20 -0.00876 -0.00175 -0.01344
Os21 0.00356 0.00133 -0.00222
Os22 0.00056 -0.00172 -0.00044
Os23 -0.04292 0.00430 0.33799
Os24 0.04806 0.00379 -0.02325
Os25 0.00157 0.00241 -0.00433
Os26 0.00087 -0.00169 0.00030
Os27 0.00055 -0.00036 0.00012
Os28 -0.00005 -0.00025 0.00018
Os29 -0.00073 -0.00652 0.00025
Os30 -0.00483 0.00018 0.00257
Os31 0.00382 -0.00159 -0.00678
Os32 -0.00157 0.00355 0.00124
Os33 0.00714 -0.00442 -0.06703
Os34 0.01072 0.00225 -0.01131
Os35 -0.00068 0.00033 0.00298
Os36 -0.00067 -0.00036 0.00008
Os37 0.00051 0.00257 0.00009
Os38 0.00084 0.00012 -0.00036
Os39 0.00036 -0.00060 -0.00057
Os40 0.06382 -0.00181 -0.03856

Os24 moved by 0.01499 -0.00058 0.00000
Pd1 0.00015 0.00113 0.00004
Pd2 -0.00214 -0.00316 -0.00110
Pd3 -0.00037 -0.00070 0.00043
Pd4 -0.00025 -0.00459 0.00043
Pd5 0.00268 -0.00337 0.00106
Pd6 0.00274 0.00191 -0.00165
Pd7 -0.00047 0.00249 0.00024
Pd8 -0.00343 0.00162 -0.00006
Pd9 0.00048 -0.00068 0.00014
Pd10 -0.00019 0.00334 -0.00055
Pd11 0.00091 -0.00367 -0.00070
Pd12 -0.00041 0.00158 -0.00032
Pd13 -0.00284 -0.00151 -0.00102
Pd14 0.00018 -0.00186 -0.00008
Pd15 -0.00024 0.00067 0.00020
Pd16 0.00096 0.00243 -0.00097
Pd17 0.00169 -0.00048 0.00312
Pd18 0.00005 -0.00074 -0.00001
Pd19 -0.00141 0.00508 -0.00014
Pd20 -0.00188 -0.00103 -0.00029
Pd21 0.00050 0.00150 0.00069
Pd22 -0.00020 -0.00175 0.00019
Pd23 0.00022 0.00370 -0.00030
Pd24 0.00542 -0.00353 0.00031
Os1 0.00268 0.00066 0.00180
Os2 -0.00046 -0.00075 -0.00133
Os3 0.00275 -0.00123 -0.00768
Os4 0.00208 -0.00077 -0.00129
Os5 0.00030 0.00444 0.00045
Os6 0.00087 -0.00161 -0.00006
Os7 0.00081 0.00054 0.00135
Os8 0.00078 -0.00003 -0.00007
Os9 -0.00317 0.00020 -0.00422
Os10 0.01221 0.00174 0.00417
Os11 0.00051 -0.00240 0.00452
Os12 0.00941 -0.00135 -0.00781
Os13 0.00498 -0.00023 -0.00371
Os14 0.00561 0.00151 0.00792
Os15 0.00071 0.00288 0.00051
Os16 0.00680 0.00074 -0.00019
Os17 -0.00332 -0.00137 0.00089
Os18 0.00190 -0.00309 -0.00124
Os19 -0.00194 0.00096 -0.00007
Os20 0.00129 -0.00177 0.00461
Os21 0.01206 0.00131 0.00193
Os22 0.01505 -0.00175 -0.00319
Os23 0.06913 0.00181 -0.03717
Os24 -0.30653 0.01271 -0.00097
Os25 0.06242 -0.00026 0.04654
Os26 0.00523 -0.00166 0.00111
Os27 -0.00085 -0.00040 0.00118
Os28 0.00332 -0.00019 -0.00083
Os29 -0.00560 -0.00668 0.00017
Os30 -0.00501 0.00015 0.00220
Os31 0.00321 -0.00164 -0.00023
Os32 0.00206 0.00354 0.00069
Os33 0.02910 -0.00486 0.04434
Os34 0.00403 0.00131 -0.00343
Os35 0.05471 -0.00027 -0.04621
Os36 -0.00200 -0.00047 0.00044
Os37 0.01146 0.00249 0.00069
Os38 -0.00377 0.00006 -0.00105
Os39 -0.00155 -0.00062 -0.00088
Os40 0.00656 -0.00202 -0.00350

Os24 moved by -0.01499 0.00058 0.00000
Pd1 -0.00006 0.00103 0.00025
Pd2 -0.00227 -0.00310 -0.00084
Pd3 0.00003 -0.00057 0.00004
Pd4 -0.00073 -0.00459 0.00020
Pd5 0.00437 -0.00336 -0.00045
Pd6 0.00217 0.00182 -0.00176
Pd7 0.00002 0.00245 0.00001
Pd8 -0.00334 0.00149 0.00071
Pd9 0.00049 -0.00076 0.00003
Pd10 -0.00027 0.00338 0.00001
Pd11 0.00118 -0.00373 -0.00059
Pd12 -0.00027 0.00160 0.00006
Pd13 -0.00354 -0.00143 -0.00119
Pd14 0.00005 -0.00179 0.00045
Pd15 -0.00029 0.00053 0.00019
Pd16 0.00004 0.00248 -0.00082
Pd17 0.00261 -0.00060 0.00273
Pd18 0.00011 -0.00069 -0.00018
Pd19 -0.00223 0.00504 -0.00040
Pd20 -0.00129 -0.00105 -0.00079
Pd21 0.00031 0.00142 0.00056
Pd22 0.00003 -0.00168 0.00003
Pd23 0.00107 0.00371 0.00042
Pd24 0.00073 -0.00349 0.00061
Os1 -0.00186 0.00056 -0.00165
Os2 -0.00022 -0.00069 0.00087
Os3 -0.00299 0.00090 0.00801
Os4 -0.00256 -0.00060 0.00225
Os5 0.00214 0.00446 -0.00062
Os6 -0.00131 -0.00168 0.00034
Os7 0.00164 0.00055 -0.00072
Os8 -0.00090 -0.00006 0.00076
Os9 -0.00255 0.00035 -0.00383
Os10 -0.01024 0.00199 -0.00373
Os11 0.00064 -0.00239 -0.00457
Os12 -0.01069 -0.00160 0.00561
Os13 -0.00421 0.00150 0.00329
Os14 -0.00789 0.00076 -0.00846
Os15 0.00053 0.00265 0.00087
Os16 -0.00698 0.00080 0.00069
Os17 0.00544 -0.00126 -0.00043
Os18 -0.00178 -0.00311 0.00002
Os19 -0.00332 0.00092 -0.00004
Os20 -0.00206 -0.00188 -0.00361
Os21 -0.00295 0.00123 -0.00056
Os22 -0.01322 -0.00179 0.00331
Os23 -0.07941 0.00689 0.03847
Os24 0.30754 -0.00504 0.00030
Os25 -0.05785 0.00493 -0.04378
Os26 -0.00557 -0.00165 0.00021
Os27 -0.00130 -0.00038 -0.00022
Os28 -0.00158 -0.00036 -0.00033
Os29 0.00482 -0.00653 0.00076
Os30 -0.00225 0.00013 0.00338
Os31 0.00209 -0.00148 0.00161
Os32 -0.00187 0.00351 -0.00058
Os33 -0.03298 -0.00378 -0.04804
Os34 -0.00450 0.00322 0.00397
Os35 -0.05156 0.00094 0.04405
Os36 -0.00027 -0.00038 -0.00103
Os37 -0.01298 0.00265 -0.00094
Os38 0.00520 0.00024 -0.00008
Os39 0.00130 -0.00065 0.00048
Os40 -0.00244 -0.00202 0.00470

Os24 moved by -0.00167 0.00000 0.01491
Pd1 0.00010 0.00116 0.00006
Pd2 -0.00222 -0.00312 -0.00124
Pd3 -0.00018 -0.00073 0.00030
Pd4 -0.00066 -0.00468 0.00033
Pd5 0.00331 -0.00333 0.00037
Pd6 0.00225 0.00183 -0.00224
Pd7 -0.00020 0.00246 0.00017
Pd8 -0.00322 0.00159 0.00040
Pd9 0.00049 -0.00070 0.00011
Pd10 -0.00008 0.00341 -0.00016
Pd11 0.00117 -0.00367 -0.00040
Pd12 -0.00048 0.00160 -0.00020
Pd13 -0.00329 -0.00154 -0.00116
Pd14 0.00010 -0.00185 0.00022
Pd15 -0.00007 0.00061 0.00020
Pd16 0.00073 0.00243 -0.00062
Pd17 0.00237 -0.00058 0.00293
Pd18 0.00009 -0.00074 0.00006
Pd19 -0.00183 0.00510 -0.00061
Pd20 -0.00163 -0.00109 -0.00044
Pd21 0.00032 0.00152 0.00063
Pd22 -0.00025 -0.00168 0.00011
Pd23 0.00036 0.00375 -0.00009
Pd24 0.00319 -0.00350 0.00058
Os1 -0.00053 0.00060 0.00130
Os2 0.00072 -0.00077 0.00471
Os3 -0.00612 -0.00039 0.06817
Os4 -0.00310 -0.00065 0.00489
Os5 0.00054 0.00444 -0.00038
Os6 -0.00078 -0.00164 0.00107
Os7 0.00084 0.00048 -0.00010
Os8 -0.00041 -0.00005 0.00092
Os9 -0.00287 0.00043 -0.00396
Os10 -0.00274 0.00188 0.00401
Os11 -0.00029 -0.00239 -0.00370
Os12 -0.01171 -0.00139 0.00778
Os13 -0.00565 0.00066 0.04825
Os14 0.00825 0.00103 0.01189
Os15 0.00120 0.00269 0.00110
Os16 0.00034 0.00075 -0.00097
Os17 0.00140 -0.00130 0.00072
Os18 -0.00007 -0.00315 -0.00129
Os19 -0.00250 0.00076 -0.00031
Os20 0.00210 -0.00192 -0.00160
Os21 0.00653 0.00122 -0.00076
Os22 0.00446 -0.00175 0.00382
Os23 -0.04594 0.00421 0.02294
Os24 0.03419 0.00389 -0.31444
Os25 0.04033 0.00260 0.03796
Os26 -0.00053 -0.00154 0.00076
Os27 -0.00085 -0.00046 0.00081
Os28 0.00235 -0.00011 -0.00010
Os29 -0.00059 -0.00654 0.00095
Os30 -0.00366 0.00026 0.00272
Os31 0.00389 -0.00147 0.00142
Os32 -0.00433 0.00350 -0.00486
Os33 0.03965 -0.00411 0.03390
Os34 -0.00489 0.00215 0.04737
Os35 -0.04993 0.00027 0.02792
Os36 -0.00066 -0.00052 -0.00001
Os37 -0.00131 0.00263 -0.00058
Os38 0.00039 0.00019 -0.00108
Os39 -0.00002 -0.00073 0.00052
Os40 0.00195 -0.00201 -0.00106

Os24 moved by 0.00167 0.00000 -0.01491
Pd1 0.00000 0.00101 0.00023
Pd2 -0.00218 -0.00315 -0.00069
Pd3 -0.00016 -0.00053 0.00016
Pd4 -0.00032 -0.00451 0.00030
Pd5 0.00377 -0.00341 0.00023
Pd6 0.00258 0.00191 -0.00122
Pd7 -0.00025 0.00247 0.00008
Pd8 -0.00353 0.00152 0.00024
Pd9 0.00048 -0.00075 0.00005
Pd10 -0.00037 0.00332 -0.00038
Pd11 0.00092 -0.00374 -0.00089
Pd12 -0.00019 0.00159 -0.00005
Pd13 -0.00311 -0.00140 -0.00104
Pd14 0.00013 -0.00181 0.00015
Pd15 -0.00045 0.00059 0.00019
Pd16 0.00027 0.00248 -0.00119
Pd17 0.00194 -0.00049 0.00294
Pd18 0.00007 -0.00068 -0.00023
Pd19 -0.00179 0.00502 0.00007
Pd20 -0.00153 -0.00098 -0.00064
Pd21 0.00048 0.00141 0.00062
Pd22 0.00007 -0.00174 0.00012
Pd23 0.00092 0.00366 0.00023
Pd24 0.00297 -0.00352 0.00032
Os1 0.00119 0.00061 -0.00123
Os2 -0.00168 -0.00066 -0.00575
Os3 0.00595 0.00006 -0.06809
Os4 0.00287 -0.00072 -0.00433
Os5 0.00188 0.00446 0.00026
Os6 0.00035 -0.00166 -0.00080
Os7 0.00163 0.00061 0.00075
Os8 0.00029 -0.00006 -0.00025
Os9 -0.00287 0.00013 -0.00407
Os10 0.00553 0.00185 -0.00332
Os11 0.00091 -0.00240 0.00346
Os12 0.01026 -0.00156 -0.00954
Os13 0.00577 0.00057 -0.04170
Os14 -0.01030 0.00123 -0.01180
Os15 0.00005 0.00284 0.00030
Os16 -0.00054 0.00080 0.00145
Os17 0.00088 -0.00132 -0.00020
Os18 0.00016 -0.00305 0.00008
Os19 -0.00278 0.00112 0.00019
Os20 -0.00254 -0.00172 0.00267
Os21 0.00237 0.00131 0.00213
Os22 -0.00349 -0.00180 -0.00394
Os23 0.04100 0.00425 -0.02374
Os24 -0.03288 0.00379 0.31534
Os25 -0.04008 0.00233 -0.03786
Os26 0.00018 -0.00176 0.00061
Os27 -0.00120 -0.00033 0.00007
Os28 -0.00053 -0.00044 -0.00104
Os29 -0.00021 -0.00667 -0.00004
Os30 -0.00358 0.00000 0.00282
Os31 0.00160 -0.00166 -0.00013
Os32 0.00422 0.00356 0.00489
Os33 -0.04252 -0.00458 -0.03581
Os34 0.00524 0.00241 -0.05374
Os35 0.05054 0.00044 -0.02797
Os36 -0.00160 -0.00032 -0.00066
Os37 -0.00008 0.00252 0.00034
Os38 0.00096 0.00013 -0.00003
Os39 -0.00030 -0.00054 -0.00092
Os40 0.00260 -0.00202 0.00197

Os25 moved by 0.01499 -0.00058 0.00000
Pd1 0.00010 0.00109 0.00021
Pd2 -0.00222 -0.00312 -0.00129
Pd3 -0.00013 -0.00068 0.00026
Pd4 -0.00059 -0.00465 0.00026
Pd5 0.00387 -0.00337 -0.00028
Pd6 0.00272 0.00186 -0.00171
Pd7 -0.00010 0.00245 -0.00002
Pd8 -0.00322 0.00149 0.00053
Pd9 0.00039 -0.00068 -0.00004
Pd10 -0.00033 0.00339 -0.00024
Pd11 0.00080 -0.00375 -0.00086
Pd12 -0.00031 0.00158 -0.00009
Pd13 -0.00359 -0.00145 -0.00087
Pd14 0.00027 -0.00183 0.00027
Pd15 -0.00050 0.00060 0.00026
Pd16 0.00027 0.00240 -0.00104
Pd17 0.00228 -0.00058 0.00329
Pd18 0.00008 -0.00072 -0.00014
Pd19 -0.00138 0.00503 -0.00031
Pd20 -0.00169 -0.00100 -0.00097
Pd21 0.00020 0.00146 0.00070
Pd22 -0.00014 -0.00164 0.00014
Pd23 0.00081 0.00374 0.00048
Pd24 0.00135 -0.00345 -0.00007
Os1 -0.00009 0.00047 0.00075
Os2 0.00213 -0.00063 0.00212
Os3 0.00076 -0.00024 -0.00064
Os4 0.00222 -0.00175 -0.00645
Os5 0.00091 0.00443 -0.00084
Os6 0.00198 -0.00156 -0.00129
Os7 0.00257 0.00057 0.00016
Os8 -0.00055 -0.00008 0.00014
Os9 -0.00323 0.00039 -0.00345
Os10 0.00100 0.00191 0.00227
Os11 0.03488 -0.00291 0.04927
Os12 0.00081 -0.00140 -0.00186
Os13 0.05299 -0.00007 -0.04565
Os14 0.00428 0.00021 -0.00439
Os15 -0.00046 0.00268 0.00079
Os16 0.00068 0.00075 0.00074
Os17 0.01272 -0.00121 0.00244
Os18 -0.00442 -0.00303 -0.00104
Os19 -0.00242 0.00093 -0.00016
Os20 0.00708 -0.00187 -0.00126
Os21 0.00176 0.00129 0.00244
Os22 0.08626 -0.00450 -0.03923
Os23 0.01262 0.00421 -0.00178
Os24 0.05762 0.00137 0.04530
Os25 -0.31995 0.01137 0.00125
Os26 -0.00453 -0.00170 0.00028
Os27 0.01249 -0.00045 0.00742
Os28 0.00081 -0.00032 -0.00075
Os29 0.00245 -0.00655 0.00175
Os30 -0.00024 0.00006 0.00385
Os31 0.00463 -0.00148 0.00159
Os32 0.00939 0.00362 -0.01008
Os33 -0.00061 -0.00438 0.00273
Os34 0.00596 0.00253 0.00706
Os35 0.00318 -0.00056 -0.00469
Os36 0.00080 -0.00038 -0.00067
Os37 0.00032 0.00256 -0.00289
Os38 0.00852 0.00023 -0.00088
Os39 -0.00459 -0.00061 -0.00105
Os40 0.01030 -0.00208 -0.00176

Os25 moved by -0.01499 0.00058 0.00000
Pd1 -0.00001 0.00108 0.00008
Pd2 -0.00219 -0.00314 -0.00064
Pd3 -0.00020 -0.00059 0.00020
Pd4 -0.00038 -0.00453 0.00037
Pd5 0.00320 -0.00337 0.00089
Pd6 0.00211 0.00187 -0.00173
Pd7 -0.00036 0.00248 0.00026
Pd8 -0.00356 0.00162 0.00011
Pd9 0.00057 -0.00076 0.00021
Pd10 -0.00011 0.00333 -0.00030
Pd11 0.00129 -0.00365 -0.00044
Pd12 -0.00036 0.00160 -0.00016
Pd13 -0.00280 -0.00149 -0.00134
Pd14 -0.00003 -0.00183 0.00010
Pd15 -0.00002 0.00060 0.00013
Pd16 0.00073 0.00251 -0.00075
Pd17 0.00202 -0.00051 0.00256
Pd18 0.00008 -0.00071 -0.00004
Pd19 -0.00227 0.00509 -0.00021
Pd20 -0.00148 -0.00107 -0.00011
Pd21 0.00061 0.00147 0.00055
Pd22 -0.00003 -0.00179 0.00008
Pd23 0.00047 0.00367 -0.00035
Pd24 0.00481 -0.00357 0.00100
Os1 0.00074 0.00074 -0.00083
Os2 -0.00291 -0.00081 -0.00278
Os3 -0.00097 -0.00010 0.00061
Os4 -0.00270 0.00038 0.00723
Os5 0.00157 0.00447 0.00066
Os6 -0.00233 -0.00173 0.00160
Os7 -0.00010 0.00052 0.00046
Os8 0.00039 -0.00001 0.00057
Os9 -0.00250 0.00018 -0.00460
Os10 0.00147 0.00181 -0.00162
Os11 -0.03103 -0.00191 -0.04706
Os12 -0.00206 -0.00157 -0.00036
Os13 -0.05665 0.00135 0.04907
Os14 -0.00665 0.00208 0.00324
Os15 0.00172 0.00285 0.00062
Os16 -0.00062 0.00080 -0.00019
Os17 -0.01073 -0.00142 -0.00199
Os18 0.00458 -0.00317 -0.00021
Os19 -0.00284 0.00095 0.00006
Os20 -0.00756 -0.00177 0.00242
Os21 0.00726 0.00125 -0.00106
Os22 -0.07668 0.00070 0.03730
Os23 -0.01546 0.00426 0.00110
Os24 -0.06265 0.00654 -0.04907
Os25 0.31795 -0.00644 -0.00144
Os26 0.00424 -0.00161 0.00102
Os27 -0.01409 -0.00032 -0.00632
Os28 0.00089 -0.00022 -0.00041
Os29 -0.00324 -0.00667 -0.00080
Os30 -0.00708 0.00020 0.00171
Os31 0.00072 -0.00164 -0.00031
Os32 -0.00917 0.00341 0.01016
Os33 -0.00061 -0.00430 -0.00434
Os34 -0.00647 0.00204 -0.00719
Os35 -0.00462 0.00124 0.00627
Os36 -0.00311 -0.00047 0.00009
Os37 -0.00180 0.00258 0.00255
Os38 -0.00707 0.00008 -0.00021
Os39 0.00432 -0.00065 0.00060
Os40 -0.00619 -0.00195 0.00301

Os25 moved by -0.00167 0.00000 0.01491
Pd1 -0.00005 0.00112 0.00018
Pd2 -0.00215 -0.00324 -0.00098
Pd3 -0.00009 -0.00068 0.00018
Pd4 -0.00057 -0.00460 0.00024
Pd5 0.00348 -0.00344 0.00038
Pd6 0.00263 0.00187 -0.00199
Pd7 -0.00025 0.00246 0.00017
Pd8 -0.00333 0.00161 0.00043
Pd9 0.00045 -0.00069 0.00003
Pd10 -0.00012 0.00341 -0.00025
Pd11 0.00094 -0.00364 -0.00056
Pd12 -0.00033 0.00161 -0.00011
Pd13 -0.00315 -0.00145 -0.00122
Pd14 0.00024 -0.00183 0.00015
Pd15 -0.00044 0.00052 0.00020
Pd16 0.00036 0.00240 -0.00094
Pd17 0.00205 -0.00049 0.00302
Pd18 0.00014 -0.00078 -0.00013
Pd19 -0.00219 0.00508 0.00010
Pd20 -0.00142 -0.00108 -0.00044
Pd21 0.00039 0.00158 0.00061
Pd22 0.00000 -0.00167 0.00005
Pd23 0.00071 0.00372 0.00008
Pd24 0.00311 -0.00351 0.00015
Os1 0.00270 0.00060 0.00597
Os2 -0.00180 -0.00078 0.00204
Os3 -0.00195 -0.00024 0.00486
Os4 -0.00787 -0.00076 0.06890
Os5 0.00178 0.00448 0.00021
Os6 0.00046 -0.00154 0.00177
Os7 0.00133 0.00060 0.00037
Os8 0.00096 -0.00004 0.00005
Os9 -0.00279 0.00027 -0.00401
Os10 0.00194 0.00192 0.00050
Os11 0.04572 -0.00237 0.03982
Os12 -0.00180 -0.00133 -0.00355
Os13 -0.05216 0.00055 0.02611
Os14 -0.00704 0.00113 0.05221
Os15 0.00070 0.00279 0.00062
Os16 0.00387 0.00067 -0.00301
Os17 0.00133 -0.00136 -0.00129
Os18 0.00134 -0.00308 -0.00014
Os19 -0.00339 0.00092 0.00024
Os20 -0.00031 -0.00186 -0.00003
Os21 0.00471 0.00129 0.00105
Os22 -0.04575 -0.00189 0.02744
Os23 0.00278 0.00416 0.00464
Os24 0.03770 0.00398 0.03714
Os25 0.03588 0.00248 -0.32517
Os26 -0.00024 -0.00168 0.00042
Os27 -0.00594 -0.00034 0.00506
Os28 0.00121 -0.00030 -0.00188
Os29 -0.00185 -0.00655 0.00073
Os30 -0.00338 0.00015 0.00362
Os31 0.00296 -0.00153 0.00014
Os32 -0.00978 0.00360 0.01038
Os33 -0.00065 -0.00440 -0.00424
Os34 0.00603 0.00235 0.01052
Os35 -0.00563 0.00042 0.04616
Os36 -0.00160 -0.00046 -0.00071
Os37 -0.00050 0.00250 -0.00410
Os38 0.00073 0.00012 -0.00033
Os39 -0.00128 -0.00068 -0.00090
Os40 0.00118 -0.00205 -0.00096

Os25 moved by 0.00167 0.00000 -0.01491
Pd1 0.00014 0.00105 0.00011
Pd2 -0.00226 -0.00302 -0.00093
Pd3 -0.00026 -0.00058 0.00028
Pd4 -0.00040 -0.00458 0.00037
Pd5 0.00359 -0.00330 0.00022
Pd6 0.00219 0.00187 -0.00148
Pd7 -0.00020 0.00247 0.00007
Pd8 -0.00344 0.00150 0.00021
Pd9 0.00052 -0.00075 0.00014
Pd10 -0.00032 0.00332 -0.00029
Pd11 0.00116 -0.00376 -0.00072
Pd12 -0.00035 0.00157 -0.00014
Pd13 -0.00325 -0.00149 -0.00099
Pd14 0.00000 -0.00182 0.00022
Pd15 -0.00008 0.00068 0.00019
Pd16 0.00063 0.00250 -0.00088
Pd17 0.00229 -0.00059 0.00285
Pd18 0.00002 -0.00065 -0.00004
Pd19 -0.00147 0.00504 -0.00065
Pd20 -0.00175 -0.00099 -0.00063
Pd21 0.00042 0.00135 0.00063
Pd22 -0.00016 -0.00176 0.00017
Pd23 0.00058 0.00369 0.00006
Pd24 0.00307 -0.00350 0.00078
Os1 -0.00167 0.00062 -0.00541
Os2 0.00126 -0.00065 -0.00261
Os3 0.00145 -0.00010 -0.00451
Os4 0.00734 -0.00062 -0.06816
Os5 0.00067 0.00442 -0.00031
Os6 -0.00101 -0.00175 -0.00152
Os7 0.00112 0.00048 0.00029
Os8 -0.00110 -0.00006 0.00063
Os9 -0.00293 0.00029 -0.00407
Os10 0.00042 0.00181 0.00008
Os11 -0.04271 -0.00241 -0.03927
Os12 0.00087 -0.00163 0.00136
Os13 0.05088 0.00069 -0.02493
Os14 0.00399 0.00114 -0.04643
Os15 0.00050 0.00275 0.00076
Os16 -0.00410 0.00086 0.00358
Os17 0.00076 -0.00126 0.00166
Os18 -0.00114 -0.00311 -0.00105
Os19 -0.00189 0.00096 -0.00035
Os20 -0.00032 -0.00179 0.00118
Os21 0.00428 0.00124 0.00031
Os22 0.04959 -0.00166 -0.02731
Os23 -0.00480 0.00430 -0.00512
Os24 -0.03869 0.00368 -0.03822
Os25 -0.03778 0.00245 0.32329
Os26 -0.00015 -0.00163 0.00091
Os27 0.00331 -0.00045 -0.00405
Os28 0.00052 -0.00026 0.00081
Os29 0.00117 -0.00667 0.00018
Os30 -0.00388 0.00011 0.00195
Os31 0.00235 -0.00159 0.00114
Os32 0.01014 0.00345 -0.01071
Os33 -0.00013 -0.00427 0.00288
Os34 -0.00674 0.00220 -0.01113
Os35 0.00510 0.00029 -0.05130
Os36 -0.00071 -0.00039 0.00006
Os37 -0.00135 0.00265 0.00394
Os38 0.00065 0.00019 -0.00078
Os39 0.00120 -0.00060 0.00048
Os40 0.00288 -0.00199 0.00218

Os26 moved by 0.01499 -0.00058 0.00000
Pd1 -0.00005 0.00101 0.00046
Pd2 -0.00246 -0.00318 -0.00055
Pd3 0.00040 -0.00062 0.00009
Pd4 -0.00054 -0.00462 0.00029
Pd5 0.00322 -0.00337 0.00039
Pd6 0.00245 0.00192 -0.00178
Pd7 0.00039 0.00246 -0.00021
Pd8 -0.00445 0.00149 -0.00180
Pd9 0.00202 -0.00074 0.00171
Pd10 -0.00039 0.00333 -0.00053
Pd11 0.00115 -0.00382 -0.00048
Pd12 -0.00044 0.00153 -0.00040
Pd13 0.01230 -0.00168 0.00473
Pd14 -0.00098 -0.00182 0.00027
Pd15 0.00008 0.00073 0.00035
Pd16 0.00042 0.00245 -0.00113
Pd17 0.00188 -0.00041 0.00275
Pd18 0.00027 -0.00069 -0.00027
Pd19 0.05417 0.00478 -0.03202
Pd20 0.00357 -0.00106 0.00139
Pd21 -0.00047 0.00156 0.00030
Pd22 0.00000 -0.00173 0.00042
Pd23 0.00065 0.00379 0.00013
Pd24 0.00293 -0.00355 0.00063
Os1 0.00052 0.00068 -0.00096
Os2 -0.00088 -0.00066 -0.00007
Os3 -0.00082 -0.00025 -0.00017
Os4 -0.00058 -0.00074 0.00089
Os5 0.00259 0.00358 -0.00794
Os6 0.00123 -0.00176 0.00045
Os7 0.00401 0.00068 -0.00104
Os8 -0.00148 -0.00027 0.00142
Os9 0.00055 0.00035 -0.01368
Os10 0.00109 0.00205 0.00045
Os11 -0.00360 -0.00245 -0.00069
Os12 -0.00025 -0.00140 -0.00136
Os13 0.00023 0.00047 0.00087
Os14 0.00115 0.00120 -0.00098
Os15 -0.00096 0.00176 -0.00387
Os16 0.00635 0.00084 0.00090
Os17 0.00057 -0.00143 -0.00136
Os18 0.01025 -0.00288 -0.00847
Os19 0.00648 0.00088 0.01526
Os20 -0.00073 -0.00181 0.00060
Os21 0.00491 0.00120 0.00044
Os22 0.00234 -0.00176 0.00108
Os23 -0.00223 0.00430 -0.00146
Os24 0.00611 0.00391 -0.00001
Os25 -0.00533 0.00251 -0.00070
Os26 -0.29248 0.00590 0.00101
Os27 0.00004 -0.00042 -0.00023
Os28 0.01370 -0.00042 0.00359
Os29 0.07683 -0.00871 -0.03871
Os30 0.05585 -0.00174 0.03362
Os31 0.00306 -0.00184 0.00037
Os32 -0.00466 0.00358 0.00005
Os33 0.00056 -0.00443 0.00034
Os34 0.00037 0.00232 0.00009
Os35 -0.00308 0.00035 -0.00009
Os36 -0.00131 -0.00097 -0.00231
Os37 0.01167 0.00269 0.00268
Os38 0.00234 -0.00002 0.00017
Os39 0.02830 -0.00106 0.04429
Os40 0.00116 -0.00198 0.00077

Os26 moved by -0.01499 0.00058 0.00000
Pd1 0.00016 0.00116 -0.00017
Pd2 -0.00191 -0.00308 -0.00139
Pd3 -0.00072 -0.00064 0.00034
Pd4 -0.00043 -0.00456 0.00034
Pd5 0.00384 -0.00335 0.00021
Pd6 0.00242 0.00181 -0.00167
Pd7 -0.00085 0.00247 0.00043
Pd8 -0.00233 0.00162 0.00247
Pd9 -0.00106 -0.00071 -0.00155
Pd10 -0.00006 0.00338 -0.00002
Pd11 0.00095 -0.00358 -0.00081
Pd12 -0.00024 0.00166 0.00013
Pd13 -0.01867 -0.00125 -0.00689
Pd14 0.00121 -0.00184 0.00008
Pd15 -0.00061 0.00047 0.00006
Pd16 0.00058 0.00245 -0.00067
Pd17 0.00242 -0.00067 0.00312
Pd18 -0.00012 -0.00074 0.00009
Pd19 -0.05415 0.00534 0.02928
Pd20 -0.00646 -0.00101 -0.00248
Pd21 0.00128 0.00137 0.00095
Pd22 -0.00016 -0.00169 -0.00019
Pd23 0.00063 0.00361 0.00000
Pd24 0.00323 -0.00345 0.00028
Os1 0.00024 0.00054 0.00107
Os2 0.00021 -0.00077 -0.00054
Os3 0.00061 -0.00008 0.00025
Os4 0.00007 -0.00063 -0.00002
Os5 -0.00018 0.00534 0.00810
Os6 -0.00176 -0.00154 -0.00019
Os7 -0.00164 0.00040 0.00168
Os8 0.00132 0.00018 -0.00072
Os9 -0.00615 0.00021 0.00525
Os10 0.00130 0.00166 0.00017
Os11 0.00476 -0.00234 0.00061
Os12 -0.00066 -0.00156 -0.00089
Os13 0.00042 0.00078 0.00012
Os14 -0.00360 0.00106 0.00050
Os15 0.00222 0.00380 0.00325
Os16 -0.00677 0.00070 -0.00044
Os17 0.00175 -0.00120 0.00200
Os18 -0.01070 -0.00332 0.00738
Os19 -0.01160 0.00098 -0.01483
Os20 0.00020 -0.00182 0.00053
Os21 0.00415 0.00133 0.00097
Os22 -0.00101 -0.00179 -0.00104
Os23 -0.00031 0.00417 0.00074
Os24 -0.00470 0.00376 -0.00049
Os25 0.00343 0.00242 0.00037
Os26 0.29367 -0.00927 0.00031
Os27 -0.00201 -0.00036 0.00120
Os28 -0.01217 -0.00014 -0.00489
Os29 -0.08592 -0.00426 0.04155
Os30 -0.05684 0.00181 -0.02510
Os31 0.00231 -0.00129 0.00092
Os32 0.00453 0.00346 0.00008
Os33 -0.00182 -0.00425 -0.00187
Os34 -0.00066 0.00224 -0.00026
Os35 0.00187 0.00036 0.00028
Os36 -0.00096 0.00010 0.00260
Os37 -0.01284 0.00247 -0.00284
Os38 -0.00102 0.00032 -0.00140
Os39 -0.03157 -0.00018 -0.04679
Os40 0.00288 -0.00206 0.00045

Os26 moved by -0.00167 0.00000 0.01491
Pd1 0.00032 0.00110 0.00002
Pd2 -0.00318 -0.00316 -0.00154
Pd3 -0.00092 -0.00066 0.00051
Pd4 -0.00037 -0.00463 0.00063
Pd5 0.00355 -0.00337 0.00040
Pd6 0.00223 0.00193 -0.00174
Pd7 -0.00024 0.00250 0.00027
Pd8 -0.00421 0.00159 -0.00169
Pd9 0.00110 -0.00073 0.00048
Pd10 -0.00039 0.00343 -0.00051
Pd11 0.00103 -0.00361 -0.00085
Pd12 -0.00018 0.00165 0.00036
Pd13 0.00280 -0.00144 0.00040
Pd14 -0.00018 -0.00184 -0.00006
Pd15 -0.00029 0.00042 0.00029
Pd16 0.00056 0.00246 -0.00063
Pd17 0.00204 -0.00060 0.00317
Pd18 -0.00004 -0.00075 -0.00017
Pd19 -0.04878 0.00493 0.02074
Pd20 -0.00431 -0.00106 0.00094
Pd21 0.00031 0.00149 0.00093
Pd22 -0.00027 -0.00162 -0.00018
Pd23 0.00063 0.00368 -0.00005
Pd24 0.00314 -0.00354 0.00037
Os1 0.00063 0.00058 -0.00033
Os2 -0.00048 -0.00078 -0.00103
Os3 0.00051 -0.00006 -0.00010
Os4 -0.00047 -0.00073 0.00009
Os5 -0.00542 0.00451 0.05785
Os6 0.00096 -0.00168 0.00030
Os7 0.00226 0.00060 0.00268
Os8 0.00062 -0.00014 0.00583
Os9 -0.00528 0.00034 0.00379
Os10 0.00150 0.00179 0.00025
Os11 -0.00131 -0.00243 0.00011
Os12 -0.00047 -0.00145 -0.00135
Os13 -0.00002 0.00054 0.00139
Os14 -0.00097 0.00113 -0.00059
Os15 -0.00823 0.00264 0.05861
Os16 0.00194 0.00083 -0.00104
Os17 0.00051 -0.00137 -0.00286
Os18 -0.00744 -0.00310 0.00821
Os19 0.00744 0.00091 0.01127
Os20 -0.00035 -0.00182 0.00003
Os21 0.00480 0.00113 0.00060
Os22 -0.00105 -0.00161 -0.00087
Os23 -0.00131 0.00421 0.00012
Os24 0.00062 0.00392 -0.00014
Os25 -0.00084 0.00235 -0.00041
Os26 0.03320 -0.00145 -0.32727
Os27 -0.00049 -0.00048 0.00056
Os28 0.00033 -0.00009 0.00227
Os29 -0.05721 -0.00656 0.03087
Os30 0.03151 0.00019 0.04129
Os31 0.00241 -0.00144 0.00153
Os32 0.00084 0.00340 0.00012
Os33 -0.00091 -0.00428 -0.00048
Os34 0.00013 0.00225 0.00044
Os35 -0.00010 0.00039 0.00027
Os36 0.00529 -0.00056 0.04096
Os37 -0.00167 0.00261 -0.00129
Os38 0.00425 0.00018 -0.00330
Os39 0.03761 -0.00064 0.04905
Os40 0.00230 -0.00197 0.00051

Os26 moved by 0.00167 0.00000 -0.01491
Pd1 -0.00022 0.00106 0.00027
Pd2 -0.00119 -0.00310 -0.00040
Pd3 0.00062 -0.00060 -0.00005
Pd4 -0.00060 -0.00456 0.00000
Pd5 0.00352 -0.00336 0.00021
Pd6 0.00264 0.00181 -0.00171
Pd7 -0.00022 0.00244 -0.00005
Pd8 -0.00259 0.00152 0.00234
Pd9 -0.00019 -0.00071 -0.00035
Pd10 -0.00004 0.00329 -0.00003
Pd11 0.00106 -0.00380 -0.00044
Pd12 -0.00050 0.00153 -0.00061
Pd13 -0.00930 -0.00150 -0.00262
Pd14 0.00047 -0.00182 0.00042
Pd15 -0.00024 0.00078 0.00010
Pd16 0.00044 0.00245 -0.00117
Pd17 0.00229 -0.00048 0.00268
Pd18 0.00019 -0.00067 -0.00002
Pd19 0.04675 0.00520 -0.02144
Pd20 0.00111 -0.00101 -0.00203
Pd21 0.00046 0.00144 0.00033
Pd22 0.00010 -0.00180 0.00042
Pd23 0.00065 0.00373 0.00017
Pd24 0.00304 -0.00347 0.00056
Os1 0.00011 0.00063 0.00042
Os2 -0.00015 -0.00066 0.00042
Os3 -0.00074 -0.00027 0.00016
Os4 -0.00002 -0.00064 0.00080
Os5 0.00776 0.00440 -0.05791
Os6 -0.00138 -0.00161 -0.00004
Os7 0.00013 0.00049 -0.00204
Os8 -0.00087 0.00004 -0.00556
Os9 -0.00029 0.00021 -0.01218
Os10 0.00094 0.00194 0.00038
Os11 0.00228 -0.00236 -0.00022
Os12 -0.00052 -0.00151 -0.00087
Os13 0.00070 0.00072 -0.00035
Os14 -0.00140 0.00113 0.00014
Os15 0.00898 0.00290 -0.05203
Os16 -0.00219 0.00071 0.00152
Os17 0.00218 -0.00126 0.00319
Os18 0.00690 -0.00310 -0.00913
Os19 -0.01215 0.00096 -0.01094
Os20 -0.00016 -0.00182 0.00112
Os21 0.00422 0.00141 0.00078
Os22 0.00237 -0.00193 0.00094
Os23 -0.00133 0.00425 -0.00085
Os24 0.00092 0.00376 -0.00034
Os25 -0.00108 0.00257 0.00004
Os26 -0.03270 -0.00186 0.32967
Os27 -0.00159 -0.00030 0.00036
Os28 0.00195 -0.00047 -0.00343
Os29 0.05368 -0.00666 -0.02984
Os30 -0.03713 0.00008 -0.03515
Os31 0.00290 -0.00168 -0.00026
Os32 -0.00102 0.00365 0.00001
Os33 -0.00039 -0.00440 -0.00106
Os34 -0.00046 0.00230 -0.00061
Os35 -0.00105 0.00032 -0.00005
Os36 -0.00745 -0.00028 -0.04765
Os37 0.00035 0.00254 0.00112
Os38 -0.00286 0.00013 0.00211
Os39 -0.03945 -0.00062 -0.04997
Os40 0.00176 -0.00206 0.00070

Os27 moved by 0.01499 -0.00058 0.00000
Pd1 -0.00004 0.00115 0.00014
Pd2 -0.00225 -0.00311 -0.00083
Pd3 0.00016 -0.00068 0.00027
Pd4 -0.00049 -0.00460 0.00035
Pd5 0.00346 -0.00338 0.00035
Pd6 0.00353 0.00186 -0.00140
Pd7 -0.00012 0.00243 0.00013
Pd8 -0.00309 0.00157 0.00004
Pd9 0.00016 -0.00074 0.00001
Pd10 -0.00008 0.00338 -0.00031
Pd11 0.00121 -0.00361 -0.00035
Pd12 -0.00031 0.00161 -0.00031
Pd13 -0.00335 -0.00146 -0.00154
Pd14 0.00024 -0.00180 0.00006
Pd15 -0.00045 0.00061 0.00032
Pd16 0.00056 0.00239 -0.00118
Pd17 0.00229 -0.00052 0.00262
Pd18 0.00014 -0.00078 0.00004
Pd19 -0.00403 0.00508 -0.00074
Pd20 -0.00213 -0.00110 -0.00003
Pd21 0.00044 0.00148 0.00066
Pd22 -0.00003 -0.00169 0.00017
Pd23 0.00068 0.00371 -0.00017
Pd24 0.00276 -0.00352 0.00092
Os1 0.00061 0.00054 -0.00130
Os2 -0.00006 -0.00083 0.00043
Os3 0.00029 -0.00007 -0.00133
Os4 0.00288 -0.00070 0.00181
Os5 0.00202 0.00458 0.00106
Os6 0.00266 -0.00274 -0.00704
Os7 0.00214 0.00050 0.00352
Os8 0.00272 0.00003 0.00010
Os9 -0.00282 0.00024 -0.00431
Os10 -0.00093 0.00181 0.00038
Os11 0.05804 -0.00304 -0.04826
Os12 -0.00336 -0.00155 -0.00276
Os13 0.01226 0.00066 0.00233
Os14 -0.00035 0.00107 -0.00010
Os15 0.01345 0.00283 -0.00038
Os16 0.00435 -0.00009 -0.00380
Os17 0.03489 -0.00189 0.04675
Os18 0.00004 -0.00311 -0.00142
Os19 -0.00660 0.00084 -0.00004
Os20 0.00206 -0.00180 0.00147
Os21 0.00439 0.00126 0.00062
Os22 0.06331 -0.00443 0.04451
Os23 -0.00023 0.00426 -0.00174
Os24 0.00102 0.00382 -0.00003
Os25 0.01223 0.00248 -0.00334
Os26 0.00083 -0.00169 0.00134
Os27 -0.32065 0.00862 0.00315
Os28 0.07731 -0.00271 -0.03484
Os29 0.01261 -0.00683 0.00863
Os30 -0.00451 0.00028 0.00491
Os31 0.00176 -0.00155 -0.00022
Os32 0.00579 0.00377 0.00813
Os33 -0.00486 -0.00430 -0.00029
Os34 0.00570 0.00221 0.00052
Os35 0.00103 0.00032 0.00510
Os36 0.00321 -0.00048 -0.00143
Os37 0.00451 0.00168 -0.00638
Os38 0.01122 0.00021 -0.01137
Os39 0.00172 -0.00056 -0.00483
Os40 0.00005 -0.00193 0.00121

Os27 moved by -0.01499 0.00058 0.00000
Pd1 0.00013 0.00102 0.00016
Pd2 -0.00215 -0.00316 -0.00108
Pd3 -0.00049 -0.00058 0.00019
Pd4 -0.00049 -0.00459 0.00028
Pd5 0.00361 -0.00335 0.00025
Pd6 0.00133 0.00188 -0.00203
Pd7 -0.00032 0.00250 0.00012
Pd8 -0.00369 0.00154 0.00059
Pd9 0.00080 -0.00070 0.00016
Pd10 -0.00037 0.00335 -0.00023
Pd11 0.00089 -0.00380 -0.00094
Pd12 -0.00037 0.00157 0.00005
Pd13 -0.00305 -0.00148 -0.00068
Pd14 0.00000 -0.00186 0.00031
Pd15 -0.00008 0.00059 0.00008
Pd16 0.00044 0.00252 -0.00062
Pd17 0.00202 -0.00056 0.00324
Pd18 0.00003 -0.00064 -0.00022
Pd19 0.00038 0.00505 0.00017
Pd20 -0.00105 -0.00097 -0.00105
Pd21 0.00038 0.00144 0.00058
Pd22 -0.00015 -0.00174 0.00006
Pd23 0.00061 0.00371 0.00030
Pd24 0.00342 -0.00349 0.00000
Os1 0.00001 0.00068 0.00138
Os2 -0.00057 -0.00060 -0.00103
Os3 -0.00049 -0.00027 0.00143
Os4 -0.00340 -0.00067 -0.00098
Os5 0.00047 0.00433 -0.00117
Os6 -0.00313 -0.00056 0.00706
Os7 0.00031 0.00058 -0.00305
Os8 -0.00275 -0.00012 0.00057
Os9 -0.00291 0.00033 -0.00374
Os10 0.00332 0.00192 0.00022
Os11 -0.06163 -0.00171 0.05056
Os12 0.00229 -0.00141 0.00052
Os13 -0.01146 0.00059 -0.00136
Os14 -0.00242 0.00118 -0.00033
Os15 -0.01222 0.00271 0.00171
Os16 -0.00447 0.00165 0.00376
Os17 -0.03003 -0.00076 -0.04406
Os18 0.00020 -0.00308 0.00026
Os19 0.00131 0.00103 -0.00007
Os20 -0.00257 -0.00184 -0.00031
Os21 0.00465 0.00128 0.00079
Os22 -0.06892 0.00113 -0.04775
Os23 -0.00240 0.00420 0.00105
Os24 0.00057 0.00385 -0.00043
Os25 -0.01435 0.00244 0.00298
Os26 -0.00123 -0.00162 0.00001
Os27 0.32024 -0.00941 -0.00207
Os28 -0.06826 0.00192 0.03176
Os29 -0.01294 -0.00639 -0.00749
Os30 -0.00270 -0.00002 0.00069
Os31 0.00360 -0.00157 0.00148
Os32 -0.00609 0.00328 -0.00797
Os33 0.00356 -0.00438 -0.00128
Os34 -0.00597 0.00234 -0.00066
Os35 -0.00231 0.00038 -0.00506
Os36 -0.00537 -0.00037 0.00080
Os37 -0.00614 0.00345 0.00754
Os38 -0.00951 0.00008 0.01018
Os39 -0.00210 -0.00071 0.00436
Os40 0.00400 -0.00211 0.00003

Os27 moved by -0.00167 0.00000 0.01491
Pd1 0.00003 0.00109 0.00009
Pd2 -0.00231 -0.00322 -0.00118
Pd3 -0.00027 -0.00065 0.00025
Pd4 -0.00052 -0.00465 0.00038
Pd5 0.00360 -0.00346 0.00026
Pd6 0.00252 0.00188 -0.00145
Pd7 -0.00025 0.00247 0.00012
Pd8 -0.00338 0.00158 0.00040
Pd9 0.00055 -0.00068 0.00013
Pd10 -0.00019 0.00342 -0.00023
Pd11 0.00109 -0.00368 -0.00064
Pd12 -0.00027 0.00164 -0.00010
Pd13 -0.00312 -0.00149 -0.00119
Pd14 0.00023 -0.00187 0.00019
Pd15 -0.00027 0.00050 0.00023
Pd16 0.00035 0.00235 -0.00086
Pd17 0.00187 -0.00041 0.00300
Pd18 0.00000 -0.00078 -0.00011
Pd19 -0.00197 0.00507 0.00007
Pd20 -0.00182 -0.00099 -0.00040
Pd21 0.00046 0.00159 0.00068
Pd22 -0.00002 -0.00163 -0.00006
Pd23 0.00065 0.00372 0.00006
Pd24 0.00325 -0.00351 0.00030
Os1 -0.00144 0.00051 0.00455
Os2 -0.00124 -0.00075 -0.00115
Os3 -0.00057 -0.00013 0.00134
Os4 -0.00127 -0.00075 0.00170
Os5 0.00213 0.00450 0.00124
Os6 -0.00725 -0.00164 0.06661
Os7 0.00158 0.00058 0.00655
Os8 0.00068 -0.00003 0.00229
Os9 -0.00245 0.00018 -0.00415
Os10 0.00136 0.00194 0.00020
Os11 -0.05565 -0.00234 0.03021
Os12 -0.00058 -0.00145 -0.00169
Os13 0.00052 0.00050 -0.00035
Os14 -0.00479 0.00117 -0.00438
Os15 0.00190 0.00277 -0.00139
Os16 -0.00847 0.00079 0.05403
Os17 0.04750 -0.00129 0.03726
Os18 0.00389 -0.00306 -0.00273
Os19 -0.00281 0.00103 0.00157
Os20 0.00032 -0.00182 0.00079
Os21 0.00439 0.00129 0.00073
Os22 0.03685 -0.00169 0.03509
Os23 -0.00112 0.00419 0.00015
Os24 0.00136 0.00387 0.00024
Os25 0.00474 0.00246 0.00557
Os26 -0.00096 -0.00171 0.00069
Os27 0.03740 -0.00039 -0.32399
Os28 -0.04117 -0.00041 0.02383
Os29 -0.00611 -0.00655 0.00168
Os30 -0.00408 0.00006 0.00337
Os31 0.00305 -0.00159 0.00073
Os32 0.00788 0.00342 0.01130
Os33 -0.00048 -0.00432 -0.00066
Os34 -0.00076 0.00232 -0.00132
Os35 0.00094 0.00035 -0.00249
Os36 -0.00063 -0.00035 -0.00139
Os37 -0.00599 0.00262 0.04752
Os38 -0.00983 0.00022 0.00904
Os39 -0.00077 -0.00072 -0.00357
Os40 0.00169 -0.00207 0.00104

Os27 moved by 0.00167 0.00000 -0.01491
Pd1 0.00007 0.00108 0.00020
Pd2 -0.00209 -0.00305 -0.00076
Pd3 -0.00008 -0.00061 0.00022
Pd4 -0.00046 -0.00453 0.00024
Pd5 0.00346 -0.00327 0.00034
Pd6 0.00233 0.00186 -0.00200
Pd7 -0.00020 0.00246 0.00013
Pd8 -0.00340 0.00153 0.00021
Pd9 0.00042 -0.00076 0.00004
Pd10 -0.00025 0.00331 -0.00031
Pd11 0.00101 -0.00372 -0.00063
Pd12 -0.00042 0.00155 -0.00016
Pd13 -0.00327 -0.00146 -0.00101
Pd14 0.00001 -0.00179 0.00019
Pd15 -0.00025 0.00070 0.00015
Pd16 0.00064 0.00255 -0.00094
Pd17 0.00243 -0.00067 0.00286
Pd18 0.00015 -0.00064 -0.00007
Pd19 -0.00159 0.00505 -0.00065
Pd20 -0.00139 -0.00107 -0.00067
Pd21 0.00033 0.00134 0.00057
Pd22 -0.00014 -0.00180 0.00029
Pd23 0.00064 0.00369 0.00007
Pd24 0.00292 -0.00350 0.00061
Os1 0.00186 0.00070 -0.00408
Os2 0.00052 -0.00069 0.00050
Os3 0.00039 -0.00020 -0.00120
Os4 0.00085 -0.00063 -0.00077
Os5 0.00027 0.00440 -0.00134
Os6 0.00685 -0.00165 -0.06635
Os7 0.00105 0.00051 -0.00549
Os8 -0.00093 -0.00007 -0.00164
Os9 -0.00328 0.00038 -0.00387
Os10 0.00113 0.00179 0.00047
Os11 0.05465 -0.00245 -0.03003
Os12 -0.00047 -0.00151 -0.00053
Os13 0.00009 0.00075 0.00133
Os14 0.00249 0.00110 0.00390
Os15 -0.00054 0.00276 0.00271
Os16 0.00762 0.00075 -0.04744
Os17 -0.04366 -0.00133 -0.03621
Os18 -0.00383 -0.00314 0.00145
Os19 -0.00242 0.00085 -0.00170
Os20 -0.00081 -0.00183 0.00033
Os21 0.00465 0.00125 0.00065
Os22 -0.03788 -0.00187 -0.03555
Os23 -0.00158 0.00427 -0.00092
Os24 0.00003 0.00381 -0.00062
Os25 -0.00598 0.00245 -0.00578
Os26 0.00068 -0.00160 0.00080
Os27 -0.03911 -0.00038 0.32371
Os28 0.04530 -0.00015 -0.02493
Os29 0.00476 -0.00666 -0.00067
Os30 -0.00313 0.00021 0.00215
Os31 0.00232 -0.00153 0.00058
Os32 -0.00841 0.00361 -0.01173
Os33 -0.00088 -0.00436 -0.00091
Os34 0.00044 0.00224 0.00113
Os35 -0.00172 0.00036 0.00288
Os36 -0.00160 -0.00049 0.00074
Os37 0.00527 0.00253 -0.05337
Os38 0.01162 0.00010 -0.01065
Os39 0.00002 -0.00055 0.00333
Os40 0.00247 -0.00197 0.00016

Os28 moved by 0.01499 -0.00058 0.00000
Pd1 -0.00001 0.00115 -0.00012
Pd2 -0.00230 -0.00317 -0.00188
Pd3 -0.00063 -0.00075 0.00033
Pd4 -0.00039 -0.00461 0.00046
Pd5 0.00352 -0.00343 0.00048
Pd6 0.00239 0.00195 -0.00192
Pd7 -0.00017 0.00248 0.00002
Pd8 -0.00387 0.00165 -0.00042
Pd9 0.00075 -0.00066 0.00026
Pd10 -0.00040 0.00337 -0.00015
Pd11 0.00106 -0.00365 -0.00104
Pd12 -0.00043 0.00160 -0.00007
Pd13 -0.00269 -0.00156 0.00008
Pd14 0.00009 -0.00185 -0.00003
Pd15 -0.00020 0.00056 0.00015
Pd16 0.00050 0.00245 -0.00091
Pd17 0.00173 -0.00059 0.00303
Pd18 0.00017 -0.00073 0.00002
Pd19 0.00513 0.00501 -0.00094
Pd20 -0.00177 -0.00107 -0.00026
Pd21 0.00013 0.00154 0.00078
Pd22 -0.00008 -0.00174 -0.00010
Pd23 0.00037 0.00374 0.00027
Pd24 0.00338 -0.00352 0.00069
Os1 0.00310 0.00055 -0.00161
Os2 -0.00063 -0.00074 -0.00040
Os3 0.00001 -0.00019 -0.00025
Os4 0.00083 -0.00066 0.00137
Os5 0.00359 0.00438 -0.00059
Os6 0.00047 -0.00170 0.00068
Os7 0.00262 -0.00056 -0.00806
Os8 0.00223 -0.00017 -0.00102
Os9 -0.00235 0.00036 -0.00138
Os10 0.00527 0.00188 0.00027
Os11 0.00103 -0.00240 -0.00288
Os12 0.00038 -0.00134 -0.00140
Os13 -0.00329 0.00043 -0.00070
Os14 0.00592 0.00133 0.00006
Os15 0.00098 0.00282 0.00415
Os16 0.01000 0.00099 -0.00804
Os17 0.00563 -0.00225 -0.00396
Os18 0.00546 -0.00283 0.00892
Os19 0.00269 0.00092 0.00357
Os20 0.00045 -0.00181 0.00109
Os21 0.00453 0.00128 0.00051
Os22 0.01264 -0.00188 0.00585
Os23 -0.00558 0.00421 0.00005
Os24 0.00316 0.00398 0.00146
Os25 -0.00099 0.00245 0.00016
Os26 0.01284 -0.00170 0.00133
Os27 0.06797 -0.00280 -0.03389
Os28 -0.30427 0.00852 -0.00345
Os29 0.06232 -0.00945 0.04485
Os30 -0.00395 0.00022 -0.00065
Os31 0.00222 -0.00153 0.00003
Os32 -0.00013 0.00347 0.00076
Os33 -0.00281 -0.00436 -0.00161
Os34 -0.00388 0.00225 0.00008
Os35 0.01098 0.00049 0.00054
Os36 0.00325 -0.00039 -0.00205
Os37 0.03114 0.00208 0.04748
Os38 0.00372 -0.00075 -0.00461
Os39 0.05317 -0.00113 -0.04646
Os40 0.00299 -0.00218 0.00107

Os28 moved by -0.01499 0.00058 0.00000
Pd1 0.00010 0.00102 0.00041
Pd2 -0.00211 -0.00310 -0.00005
Pd3 0.00031 -0.00052 0.00012
Pd4 -0.00059 -0.00457 0.00017
Pd5 0.00355 -0.00330 0.00011
Pd6 0.00247 0.00179 -0.00154
Pd7 -0.00028 0.00245 0.00023
Pd8 -0.00288 0.00146 0.00106
Pd9 0.00022 -0.00078 -0.00008
Pd10 -0.00004 0.00334 -0.00038
Pd11 0.00104 -0.00376 -0.00024
Pd12 -0.00025 0.00158 -0.00019
Pd13 -0.00369 -0.00138 -0.00230
Pd14 0.00015 -0.00180 0.00040
Pd15 -0.00032 0.00065 0.00024
Pd16 0.00049 0.00245 -0.00088
Pd17 0.00257 -0.00050 0.00283
Pd18 -0.00001 -0.00069 -0.00021
Pd19 -0.00884 0.00511 0.00044
Pd20 -0.00139 -0.00100 -0.00083
Pd21 0.00067 0.00139 0.00046
Pd22 -0.00008 -0.00169 0.00032
Pd23 0.00091 0.00367 -0.00014
Pd24 0.00281 -0.00350 0.00022
Os1 -0.00245 0.00066 0.00168
Os2 -0.00003 -0.00069 -0.00017
Os3 -0.00018 -0.00014 0.00033
Os4 -0.00136 -0.00072 -0.00050
Os5 -0.00111 0.00453 0.00054
Os6 -0.00097 -0.00159 -0.00027
Os7 -0.00020 0.00165 0.00895
Os8 -0.00226 0.00007 0.00177
Os9 -0.00340 0.00019 -0.00667
Os10 -0.00287 0.00184 0.00029
Os11 0.00020 -0.00238 0.00284
Os12 -0.00132 -0.00163 -0.00080
Os13 0.00391 0.00081 0.00178
Os14 -0.00850 0.00093 -0.00052
Os15 0.00040 0.00271 -0.00265
Os16 -0.01058 0.00057 0.00865
Os17 -0.00336 -0.00036 0.00302
Os18 -0.00511 -0.00338 -0.01020
Os19 -0.00804 0.00096 -0.00370
Os20 -0.00095 -0.00183 0.00005
Os21 0.00449 0.00126 0.00088
Os22 -0.01167 -0.00167 -0.00607
Os23 0.00301 0.00425 -0.00074
Os24 -0.00175 0.00370 -0.00197
Os25 -0.00092 0.00246 -0.00052
Os26 -0.01302 -0.00161 0.00007
Os27 -0.07757 0.00225 0.03681
Os28 0.30549 -0.00908 0.00216
Os29 -0.05646 -0.00401 -0.04083
Os30 -0.00335 0.00005 0.00622
Os31 0.00314 -0.00159 0.00123
Os32 -0.00012 0.00357 -0.00066
Os33 0.00154 -0.00433 0.00011
Os34 0.00360 0.00231 -0.00026
Os35 -0.01208 0.00022 -0.00034
Os36 -0.00527 -0.00044 0.00121
Os37 -0.03523 0.00310 -0.05001
Os38 -0.00253 0.00103 0.00406
Os39 -0.04895 -0.00017 0.04391
Os40 0.00106 -0.00186 0.00015

Os28 moved by -0.00167 0.00000 0.01491
Pd1 0.00004 0.00114 0.00023
Pd2 -0.00205 -0.00315 -0.00073
Pd3 -0.00019 -0.00064 0.00033
Pd4 -0.00046 -0.00464 0.00015
Pd5 0.00345 -0.00342 0.00044
Pd6 0.00220 0.00188 -0.00170
Pd7 -0.00028 0.00244 0.00007
Pd8 -0.00397 0.00159 0.00058
Pd9 0.00059 -0.00072 -0.00007
Pd10 -0.00023 0.00344 -0.00027
Pd11 0.00104 -0.00367 -0.00081
Pd12 -0.00037 0.00161 0.00000
Pd13 -0.00342 -0.00154 -0.00091
Pd14 0.00014 -0.00180 0.00027
Pd15 -0.00029 0.00055 0.00023
Pd16 0.00049 0.00252 -0.00082
Pd17 0.00233 -0.00062 0.00291
Pd18 0.00008 -0.00075 -0.00008
Pd19 -0.00179 0.00512 -0.00224
Pd20 -0.00152 -0.00106 -0.00070
Pd21 0.00034 0.00144 0.00073
Pd22 -0.00007 -0.00173 0.00023
Pd23 0.00057 0.00373 -0.00011
Pd24 0.00302 -0.00359 0.00083
Os1 0.00213 0.00066 0.00149
Os2 -0.00012 -0.00068 -0.00043
Os3 -0.00014 -0.00018 -0.00034
Os4 -0.00022 -0.00053 0.00081
Os5 0.00022 0.00444 0.00115
Os6 0.00143 -0.00172 0.00554
Os7 -0.00646 0.00052 0.06894
Os8 -0.00282 -0.00003 0.00283
Os9 -0.00288 0.00041 -0.00542
Os10 0.00170 0.00180 0.00055
Os11 0.00076 -0.00249 -0.00295
Os12 -0.00051 -0.00150 -0.00157
Os13 -0.00021 0.00058 0.00071
Os14 -0.00064 0.00110 -0.00089
Os15 0.00066 0.00272 -0.00237
Os16 -0.00969 0.00087 0.01012
Os17 -0.00664 -0.00134 0.05406
Os18 0.00853 -0.00327 0.01149
Os19 -0.00180 0.00084 0.00010
Os20 -0.00012 -0.00189 0.00102
Os21 0.00482 0.00136 0.00081
Os22 -0.00477 -0.00169 0.00330
Os23 -0.00148 0.00413 -0.00123
Os24 0.00017 0.00396 -0.00001
Os25 -0.00118 0.00244 -0.00164
Os26 0.00230 -0.00151 0.00381
Os27 -0.04340 -0.00050 0.02507
Os28 0.03191 0.00001 -0.31910
Os29 0.04054 -0.00649 0.03604
Os30 -0.00278 0.00021 0.00263
Os31 0.00196 -0.00153 0.00029
Os32 0.00287 0.00348 -0.00248
Os33 -0.00052 -0.00434 -0.00039
Os34 0.00105 0.00223 0.00046
Os35 -0.00072 0.00034 -0.00095
Os36 -0.00444 -0.00059 -0.00092
Os37 0.04215 0.00256 0.03745
Os38 -0.00214 0.00006 0.04248
Os39 -0.05090 -0.00070 0.02951
Os40 0.00171 -0.00190 0.00147

Os28 moved by 0.00167 0.00000 -0.01491
Pd1 0.00005 0.00103 0.00007
Pd2 -0.00235 -0.00312 -0.00119
Pd3 -0.00016 -0.00063 0.00012
Pd4 -0.00051 -0.00454 0.00047
Pd5 0.00362 -0.00331 0.00017
Pd6 0.00264 0.00186 -0.00174
Pd7 -0.00018 0.00249 0.00017
Pd8 -0.00280 0.00152 0.00006
Pd9 0.00037 -0.00072 0.00025
Pd10 -0.00022 0.00329 -0.00028
Pd11 0.00106 -0.00373 -0.00047
Pd12 -0.00032 0.00157 -0.00026
Pd13 -0.00300 -0.00139 -0.00131
Pd14 0.00010 -0.00186 0.00010
Pd15 -0.00023 0.00066 0.00016
Pd16 0.00051 0.00238 -0.00097
Pd17 0.00199 -0.00047 0.00296
Pd18 0.00008 -0.00067 -0.00010
Pd19 -0.00181 0.00501 0.00174
Pd20 -0.00164 -0.00102 -0.00040
Pd21 0.00048 0.00149 0.00051
Pd22 -0.00010 -0.00170 0.00000
Pd23 0.00072 0.00368 0.00025
Pd24 0.00316 -0.00342 0.00009
Os1 -0.00125 0.00056 -0.00145
Os2 -0.00055 -0.00076 -0.00020
Os3 -0.00006 -0.00015 0.00046
Os4 -0.00034 -0.00085 -0.00001
Os5 0.00206 0.00447 -0.00122
Os6 -0.00212 -0.00157 -0.00572
Os7 0.00888 0.00056 -0.06816
Os8 0.00298 -0.00008 -0.00252
Os9 -0.00282 0.00014 -0.00267
Os10 0.00068 0.00193 0.00006
Os11 0.00090 -0.00230 0.00280
Os12 -0.00044 -0.00146 -0.00067
Os13 0.00069 0.00067 0.00036
Os14 -0.00181 0.00117 0.00040
Os15 0.00015 0.00280 0.00356
Os16 0.00900 0.00067 -0.00923
Os17 0.00809 -0.00130 -0.04798
Os18 -0.00799 -0.00292 -0.01211
Os19 -0.00343 0.00104 -0.00024
Os20 -0.00049 -0.00176 0.00010
Os21 0.00423 0.00117 0.00056
Os22 0.00689 -0.00186 -0.00335
Os23 -0.00102 0.00434 0.00052
Os24 0.00120 0.00371 -0.00051
Os25 -0.00085 0.00248 0.00116
Os26 -0.00327 -0.00179 -0.00270
Os27 0.03900 -0.00028 -0.02415
Os28 -0.03037 -0.00057 0.31897
Os29 -0.03897 -0.00670 -0.03452
Os30 -0.00432 0.00005 0.00301
Os31 0.00339 -0.00159 0.00104
Os32 -0.00301 0.00356 0.00273
Os33 -0.00059 -0.00433 -0.00112
Os34 -0.00139 0.00233 -0.00066
Os35 -0.00051 0.00037 0.00121
Os36 0.00213 -0.00025 0.00016
Os37 -0.04521 0.00259 -0.03819
Os38 0.00395 0.00025 -0.04976
Os39 0.05276 -0.00057 -0.03009
Os40 0.00238 -0.00213 -0.00025

Os29 moved by 0.01499 -0.00058 0.00000
Pd1 0.00016 0.00104 -0.00002
Pd2 -0.00167 -0.00309 -0.00115
Pd3 -0.00008 -0.00054 0.00001
Pd4 -0.00064 -0.00462 0.00034
Pd5 0.00378 -0.00328 0.00009
Pd6 0.00210 0.00187 -0.00179
Pd7 -0.00025 0.00244 0.00013
Pd8 -0.00182 0.00146 0.00216
Pd9 0.00002 -0.00073 -0.00009
Pd10 -0.00024 0.00335 -0.00024
Pd11 0.00096 -0.00383 -0.00078
Pd12 -0.00025 0.00163 -0.00007
Pd13 -0.00488 -0.00146 -0.00249
Pd14 -0.00003 -0.00185 0.00000
Pd15 -0.00030 0.00063 0.00021
Pd16 0.00046 0.00251 -0.00049
Pd17 0.00243 -0.00053 0.00299
Pd18 -0.00006 -0.00070 -0.00004
Pd19 -0.00120 0.00515 -0.00012
Pd20 -0.00164 -0.00091 -0.00166
Pd21 0.00111 0.00139 0.00033
Pd22 -0.00014 -0.00171 -0.00004
Pd23 0.00066 0.00367 -0.00004
Pd24 0.00298 -0.00349 0.00031
Os1 0.00171 0.00066 -0.00008
Os2 -0.00067 -0.00067 0.00007
Os3 0.00028 -0.00016 0.00020
Os4 -0.00078 -0.00065 0.00057
Os5 0.00104 0.00442 0.00222
Os6 0.00219 -0.00157 0.00201
Os7 0.00247 0.00034 -0.00137
Os8 0.00310 -0.00107 -0.00587
Os9 -0.00148 0.00024 -0.00304
Os10 -0.00010 0.00180 0.00003
Os11 0.01284 -0.00243 0.00179
Os12 -0.00003 -0.00161 -0.00130
Os13 -0.00181 0.00077 0.00082
Os14 -0.00591 0.00103 -0.00090
Os15 0.03895 0.00205 0.05753
Os16 0.00083 0.00071 -0.00062
Os17 0.05153 -0.00181 -0.04210
Os18 0.00479 -0.00395 -0.00646
Os19 -0.00078 0.00112 -0.00277
Os20 -0.00044 -0.00188 -0.00026
Os21 0.00416 0.00129 0.00111
Os22 0.00166 -0.00183 0.00057
Os23 0.00355 0.00425 0.00053
Os24 -0.00450 0.00362 -0.00103
Os25 0.00187 0.00249 -0.00135
Os26 0.08532 -0.00400 -0.04694
Os27 0.01164 -0.00027 -0.00349
Os28 0.05708 -0.00276 0.04447
Os29 -0.31707 0.00213 -0.00239
Os30 0.01834 -0.00012 0.01999
Os31 0.00271 -0.00147 0.00092
Os32 0.00628 0.00345 0.00046
Os33 -0.00059 -0.00423 -0.00125
Os34 0.00141 0.00232 -0.00004
Os35 -0.00448 0.00033 0.00096
Os36 0.00989 -0.00044 -0.01769
Os37 -0.00031 0.00257 0.00270
Os38 0.00471 0.00054 0.00725
Os39 0.00653 -0.00157 -0.00378
Os40 0.00262 -0.00205 0.00096

Os29 moved by -0.01499 0.00058 0.00000
Pd1 -0.00006 0.00113 0.00029
Pd2 -0.00271 -0.00317 -0.00079
Pd3 -0.00026 -0.00073 0.00045
Pd4 -0.00034 -0.00456 0.00028
Pd5 0.00327 -0.00345 0.00050
Pd6 0.00277 0.00187 -0.00166
Pd7 -0.00020 0.00249 0.00012
Pd8 -0.00497 0.00165 -0.00155
Pd9 0.00093 -0.00071 0.00023
Pd10 -0.00020 0.00338 -0.00029
Pd11 0.00115 -0.00358 -0.00050
Pd12 -0.00043 0.00155 -0.00018
Pd13 -0.00155 -0.00148 0.00024
Pd14 0.00030 -0.00181 0.00038
Pd15 -0.00022 0.00057 0.00017
Pd16 0.00054 0.00240 -0.00131
Pd17 0.00187 -0.00055 0.00286
Pd18 0.00022 -0.00072 -0.00015
Pd19 -0.00238 0.00498 -0.00045
Pd20 -0.00159 -0.00116 0.00058
Pd21 -0.00031 0.00154 0.00093
Pd22 -0.00002 -0.00172 0.00028
Pd23 0.00062 0.00374 0.00018
Pd24 0.00321 -0.00353 0.00061
Os1 -0.00103 0.00055 0.00017
Os2 0.00005 -0.00076 -0.00064
Os3 -0.00048 -0.00018 -0.00012
Os4 0.00031 -0.00072 0.00032
Os5 0.00143 0.00449 -0.00244
Os6 -0.00275 -0.00172 -0.00176
Os7 -0.00012 0.00075 0.00196
Os8 -0.00316 0.00097 0.00630
Os9 -0.00430 0.00031 -0.00498
Os10 0.00247 0.00192 0.00055
Os11 -0.01167 -0.00236 -0.00194
Os12 -0.00095 -0.00134 -0.00093
Os13 0.00251 0.00048 0.00019
Os14 0.00339 0.00124 0.00046
Os15 -0.03463 0.00343 -0.05385
Os16 -0.00136 0.00082 0.00111
Os17 -0.05354 -0.00078 0.04480
Os18 -0.00470 -0.00223 0.00468
Os19 -0.00441 0.00077 0.00279
Os20 -0.00010 -0.00177 0.00141
Os21 0.00487 0.00125 0.00025
Os22 -0.00019 -0.00172 -0.00057
Os23 -0.00610 0.00421 -0.00119
Os24 0.00593 0.00406 0.00052
Os25 -0.00381 0.00243 0.00104
Os26 -0.07743 0.00046 0.04639
Os27 -0.01393 -0.00051 0.00456
Os28 -0.06171 0.00245 -0.04883
Os29 0.31577 -0.01534 0.00358
Os30 -0.02521 0.00038 -0.01431
Os31 0.00263 -0.00165 0.00035
Os32 -0.00631 0.00359 -0.00029
Os33 -0.00066 -0.00444 -0.00031
Os34 -0.00173 0.00224 -0.00011
Os35 0.00322 0.00037 -0.00074
Os36 -0.01185 -0.00042 0.01682
Os37 -0.00106 0.00258 -0.00306
Os38 -0.00352 -0.00023 -0.00840
Os39 -0.00696 0.00027 0.00470
Os40 0.00146 -0.00199 0.00027

Os29 moved by -0.00167 0.00000 0.01491
Pd1 0.00006 0.00116 0.00011
Pd2 -0.00260 -0.00321 -0.00081
Pd3 -0.00011 -0.00071 0.00003
Pd4 -0.00059 -0.00469 0.00029
Pd5 0.00344 -0.00339 0.00021
Pd6 0.00244 0.00183 -0.00164
Pd7 -0.00014 0.00237 0.00018
Pd8 -0.00344 0.00163 0.00037
Pd9 0.00036 -0.00069 0.00022
Pd10 -0.00019 0.00340 -0.00024
Pd11 0.00101 -0.00364 -0.00056
Pd12 -0.00025 0.00161 -0.00021
Pd13 -0.00292 -0.00144 -0.00135
Pd14 0.00034 -0.00185 0.00006
Pd15 -0.00031 0.00061 0.00029
Pd16 0.00055 0.00230 -0.00114
Pd17 0.00199 -0.00052 0.00312
Pd18 -0.00007 -0.00077 -0.00009
Pd19 -0.00387 0.00499 0.00085
Pd20 -0.00231 -0.00105 0.00016
Pd21 0.00016 0.00158 0.00065
Pd22 0.00002 -0.00164 0.00007
Pd23 0.00070 0.00382 0.00019
Pd24 0.00329 -0.00346 0.00011
Os1 -0.00051 0.00060 0.00132
Os2 -0.00055 -0.00073 -0.00066
Os3 -0.00015 -0.00029 0.00056
Os4 -0.00055 -0.00071 -0.00009
Os5 0.00353 0.00439 0.00160
Os6 -0.00311 -0.00170 0.00157
Os7 0.00150 0.00050 0.00459
Os8 -0.00995 -0.00016 0.06747
Os9 -0.00146 0.00040 -0.00594
Os10 0.00118 0.00188 0.00004
Os11 0.00042 -0.00238 -0.00200
Os12 0.00005 -0.00145 -0.00001
Os13 0.00103 0.00063 0.00039
Os14 -0.00217 0.00109 0.00059
Os15 0.05120 0.00291 0.04859
Os16 -0.00423 0.00083 -0.00203
Os17 -0.04939 -0.00134 0.02536
Os18 -0.00154 -0.00305 0.05010
Os19 0.00214 0.00077 -0.00197
Os20 -0.00056 -0.00188 0.00089
Os21 0.00464 0.00133 0.00049
Os22 -0.00075 -0.00172 0.00045
Os23 -0.00166 0.00415 -0.00025
Os24 0.00105 0.00392 0.00032
Os25 -0.00003 0.00246 0.00033
Os26 -0.04787 -0.00184 0.03171
Os27 0.00581 -0.00032 0.00313
Os28 0.03572 -0.00026 0.03396
Os29 0.03161 -0.00655 -0.32511
Os30 -0.00679 0.00028 0.00216
Os31 0.00309 -0.00158 0.00027
Os32 0.00033 0.00353 -0.00135
Os33 -0.00066 -0.00435 -0.00019
Os34 -0.00038 0.00237 -0.00052
Os35 0.00033 0.00028 0.00008
Os36 -0.01170 -0.00032 0.01061
Os37 0.00139 0.00245 -0.00266
Os38 0.00871 0.00019 0.00986
Os39 -0.00859 -0.00063 0.04521
Os40 0.00136 -0.00193 0.00026

Os29 moved by 0.00167 0.00000 -0.01491
Pd1 0.00004 0.00100 0.00019
Pd2 -0.00182 -0.00305 -0.00110
Pd3 -0.00022 -0.00055 0.00042
Pd4 -0.00039 -0.00449 0.00033
Pd5 0.00362 -0.00334 0.00040
Pd6 0.00242 0.00191 -0.00179
Pd7 -0.00031 0.00257 0.00007
Pd8 -0.00332 0.00148 0.00027
Pd9 0.00061 -0.00075 -0.00004
Pd10 -0.00026 0.00332 -0.00031
Pd11 0.00108 -0.00376 -0.00073
Pd12 -0.00042 0.00157 -0.00005
Pd13 -0.00338 -0.00149 -0.00089
Pd14 -0.00011 -0.00181 0.00032
Pd15 -0.00022 0.00059 0.00011
Pd16 0.00045 0.00260 -0.00066
Pd17 0.00232 -0.00056 0.00274
Pd18 0.00023 -0.00065 -0.00009
Pd19 -0.00003 0.00513 -0.00126
Pd20 -0.00080 -0.00103 -0.00126
Pd21 0.00065 0.00135 0.00059
Pd22 -0.00018 -0.00179 0.00016
Pd23 0.00058 0.00359 -0.00005
Pd24 0.00289 -0.00355 0.00081
Os1 0.00127 0.00061 -0.00124
Os2 -0.00012 -0.00070 -0.00001
Os3 -0.00004 -0.00005 -0.00046
Os4 -0.00002 -0.00066 0.00093
Os5 -0.00083 0.00452 -0.00128
Os6 0.00278 -0.00159 -0.00123
Os7 0.00075 0.00059 -0.00354
Os8 0.00965 0.00007 -0.06665
Os9 -0.00438 0.00015 -0.00212
Os10 0.00124 0.00185 0.00066
Os11 0.00061 -0.00241 0.00185
Os12 -0.00106 -0.00151 -0.00221
Os13 -0.00033 0.00062 0.00066
Os14 -0.00023 0.00117 -0.00107
Os15 -0.04786 0.00262 -0.04656
Os16 0.00402 0.00071 0.00243
Os17 0.04991 -0.00129 -0.02466
Os18 0.00091 -0.00314 -0.04537
Os19 -0.00745 0.00111 0.00179
Os20 0.00003 -0.00177 0.00018
Os21 0.00440 0.00120 0.00091
Os22 0.00213 -0.00183 -0.00030
Os23 -0.00092 0.00431 -0.00057
Os24 0.00046 0.00375 -0.00077
Os25 -0.00193 0.00245 -0.00077
Os26 0.05004 -0.00147 -0.03046
Os27 -0.00739 -0.00045 -0.00192
Os28 -0.03622 -0.00031 -0.03575
Os29 -0.03288 -0.00665 0.32495
Os30 -0.00125 -0.00002 0.00342
Os31 0.00229 -0.00154 0.00108
Os32 -0.00051 0.00351 0.00147
Os33 -0.00052 -0.00432 -0.00128
Os34 0.00010 0.00219 0.00028
Os35 -0.00166 0.00043 0.00012
Os36 0.00997 -0.00053 -0.01161
Os37 -0.00233 0.00270 0.00267
Os38 -0.00774 0.00012 -0.01161
Os39 0.00903 -0.00064 -0.05102
Os40 0.00263 -0.00211 0.00090

Os30 moved by 0.01499 -0.00058 0.00000
Pd1 0.00109 0.00125 -0.00041
Pd2 0.00013 -0.00305 -0.00244
Pd3 -0.00028 -0.00071 0.00043
Pd4 -0.00041 -0.00464 0.00009
Pd5 0.00381 -0.00333 0.00046
Pd6 0.00267 0.00181 -0.00148
Pd7 -0.00035 0.00249 0.00063
Pd8 -0.00022 0.00147 0.00518
Pd9 0.00155 -0.00071 0.00021
Pd10 0.00040 0.00331 -0.00008
Pd11 0.00095 -0.00368 -0.00061
Pd12 0.00009 0.00164 0.00014
Pd13 0.06242 -0.00219 0.02480
Pd14 0.00556 -0.00179 -0.00033
Pd15 -0.00058 0.00058 0.00005
Pd16 0.00069 0.00247 -0.00077
Pd17 0.00226 -0.00060 0.00312
Pd18 -0.00131 -0.00074 0.00007
Pd19 -0.00146 0.00461 -0.01994
Pd20 0.01698 -0.00118 -0.00982
Pd21 -0.00054 0.00138 0.00105
Pd22 -0.00017 -0.00176 -0.00010
Pd23 0.00046 0.00363 -0.00002
Pd24 0.00310 -0.00351 0.00051
Os1 0.00078 0.00057 0.00018
Os2 0.00011 -0.00078 -0.00048
Os3 -0.00108 -0.00001 0.00018
Os4 0.00045 -0.00070 0.00056
Os5 0.00592 0.00440 -0.00406
Os6 -0.00018 -0.00162 0.00038
Os7 0.00087 0.00057 0.00065
Os8 0.00044 0.00002 0.00129
Os9 -0.00391 -0.00051 -0.00651
Os10 0.00107 0.00186 -0.00033
Os11 0.00023 -0.00240 -0.00055
Os12 -0.00100 -0.00152 -0.00123
Os13 0.00096 0.00060 0.00008
Os14 -0.00187 0.00113 -0.00025
Os15 0.07194 0.00208 -0.05262
Os16 -0.00402 0.00074 -0.00041
Os17 0.01136 -0.00129 0.00060
Os18 0.00525 -0.00296 -0.00005
Os19 -0.00168 0.00027 -0.01193
Os20 -0.00026 -0.00191 0.00037
Os21 0.00455 0.00133 0.00049
Os22 -0.00219 -0.00180 -0.00059
Os23 -0.00129 0.00415 0.00083
Os24 -0.00069 0.00390 -0.00045
Os25 0.00254 0.00234 0.00046
Os26 0.05261 -0.00329 0.03973
Os27 -0.00195 -0.00048 -0.00007
Os28 0.00066 -0.00017 0.00016
Os29 0.02132 -0.00680 0.00013
Os30 -0.27032 0.00520 0.02396
Os31 0.00278 -0.00134 0.00054
Os32 0.00161 0.00350 0.00025
Os33 -0.00138 -0.00429 -0.00110
Os34 -0.00020 0.00220 -0.00002
Os35 0.00041 0.00039 0.00007
Os36 0.00089 -0.00023 0.00530
Os37 -0.00577 0.00247 -0.00109
Os38 0.00649 0.00025 -0.00022
Os39 0.00513 -0.00062 0.00385
Os40 0.00258 -0.00204 0.00113

Os30 moved by -0.01499 0.00058 0.00000
Pd1 -0.00100 0.00092 0.00070
Pd2 -0.00446 -0.00321 0.00044
Pd3 -0.00005 -0.00056 -0.00002
Pd4 -0.00056 -0.00454 0.00051
Pd5 0.00324 -0.00340 0.00015
Pd6 0.00220 0.00193 -0.00198
Pd7 -0.00013 0.00245 -0.00040
Pd8 -0.00654 0.00163 -0.00448
Pd9 -0.00048 -0.00073 -0.00006
Pd10 -0.00084 0.00341 -0.00045
Pd11 0.00116 -0.00372 -0.00069
Pd12 -0.00078 0.00154 -0.00038
Pd13 -0.06583 -0.00087 -0.02523
Pd14 -0.00511 -0.00186 0.00070
Pd15 0.00006 0.00062 0.00033
Pd16 0.00031 0.00243 -0.00103
Pd17 0.00206 -0.00049 0.00274
Pd18 0.00147 -0.00069 -0.00023
Pd19 -0.00273 0.00549 0.02002
Pd20 -0.01852 -0.00090 0.00800
Pd21 0.00129 0.00155 0.00025
Pd22 0.00001 -0.00166 0.00032
Pd23 0.00083 0.00377 0.00017
Pd24 0.00307 -0.00350 0.00041
Os1 0.00000 0.00065 -0.00011
Os2 -0.00079 -0.00066 -0.00014
Os3 0.00088 -0.00032 -0.00009
Os4 -0.00094 -0.00068 0.00036
Os5 -0.00370 0.00451 0.00409
Os6 -0.00029 -0.00167 -0.00005
Os7 0.00161 0.00051 0.00003
Os8 -0.00049 -0.00011 -0.00064
Os9 -0.00184 0.00107 -0.00186
Os10 0.00136 0.00187 0.00094
Os11 0.00087 -0.00239 0.00047
Os12 0.00004 -0.00144 -0.00101
Os13 -0.00032 0.00065 0.00095
Os14 -0.00055 0.00114 -0.00023
Os15 -0.07577 0.00347 0.05713
Os16 0.00354 0.00079 0.00086
Os17 -0.00880 -0.00133 -0.00011
Os18 -0.00574 -0.00324 -0.00114
Os19 -0.00331 0.00161 0.01212
Os20 -0.00025 -0.00175 0.00079
Os21 0.00449 0.00122 0.00088
Os22 0.00347 -0.00175 0.00065
Os23 -0.00126 0.00431 -0.00153
Os24 0.00207 0.00378 -0.00005
Os25 -0.00430 0.00257 -0.00080
Os26 -0.06005 0.00020 -0.04196
Os27 -0.00011 -0.00031 0.00109
Os28 0.00126 -0.00038 -0.00132
Os29 -0.02223 -0.00642 0.00082
Os30 0.27122 -0.00502 -0.01974
Os31 0.00258 -0.00178 0.00073
Os32 -0.00170 0.00354 -0.00012
Os33 0.00006 -0.00439 -0.00048
Os34 -0.00012 0.00236 -0.00015
Os35 -0.00158 0.00032 0.00015
Os36 -0.00318 -0.00061 -0.00591
Os37 0.00431 0.00267 0.00079
Os38 -0.00492 0.00005 -0.00089
Os39 -0.00569 -0.00066 -0.00443
Os40 0.00150 -0.00200 0.00009

Os30 moved by -0.00167 0.00000 0.01491
Pd1 -0.00092 0.00108 0.00017
Pd2 -0.00470 -0.00314 0.00051
Pd3 0.00082 -0.00068 -0.00003
Pd4 -0.00067 -0.00464 -0.00017
Pd5 0.00351 -0.00337 -0.00031
Pd6 0.00258 0.00187 -0.00166
Pd7 0.00023 0.00240 0.00016
Pd8 -0.00023 0.00162 0.00724
Pd9 0.00136 -0.00076 -0.00012
Pd10 0.00001 0.00342 0.00050
Pd11 0.00104 -0.00362 -0.00053
Pd12 -0.00079 0.00162 -0.00025
Pd13 0.00538 -0.00140 -0.00281
Pd14 -0.00043 -0.00181 0.00044
Pd15 -0.00052 0.00058 0.00030
Pd16 0.00035 0.00246 -0.00111
Pd17 0.00222 -0.00061 0.00289
Pd18 0.00076 -0.00079 -0.00005
Pd19 -0.00400 0.00507 0.03672
Pd20 -0.01318 -0.00100 0.00582
Pd21 0.00086 0.00149 0.00003
Pd22 -0.00021 -0.00172 0.00017
Pd23 0.00102 0.00372 0.00018
Pd24 0.00305 -0.00344 0.00025
Os1 -0.00060 0.00060 0.00094
Os2 -0.00030 -0.00072 -0.00039
Os3 -0.00063 -0.00019 0.00005
Os4 0.00018 -0.00068 0.00001
Os5 -0.00404 0.00433 0.01110
Os6 -0.00043 -0.00164 0.00011
Os7 0.00150 0.00057 0.00010
Os8 -0.00139 0.00003 -0.00080
Os9 -0.00480 0.00032 0.04125
Os10 0.00066 0.00190 0.00027
Os11 0.00187 -0.00236 -0.00028
Os12 -0.00018 -0.00148 -0.00102
Os13 0.00013 0.00066 0.00000
Os14 -0.00106 0.00110 0.00049
Os15 -0.04505 0.00281 0.02653
Os16 -0.00380 0.00071 0.00003
Os17 0.00114 -0.00128 -0.00048
Os18 -0.00727 -0.00314 -0.00111
Os19 -0.03443 0.00089 0.06661
Os20 0.00009 -0.00190 0.00008
Os21 0.00443 0.00134 0.00134
Os22 -0.00045 -0.00186 0.00060
Os23 -0.00083 0.00418 -0.00024
Os24 0.00030 0.00388 -0.00035
Os25 -0.00024 0.00253 0.00069
Os26 0.02243 -0.00164 0.03774
Os27 0.00110 -0.00042 0.00140
Os28 -0.00242 -0.00033 -0.00126
Os29 0.01410 -0.00659 0.00185
Os30 0.05071 -0.00002 -0.23713
Os31 0.00293 -0.00151 0.00103
Os32 0.00120 0.00358 -0.00025
Os33 -0.00167 -0.00434 -0.00065
Os34 0.00058 0.00226 -0.00026
Os35 -0.00170 0.00039 0.00033
Os36 0.00656 -0.00039 0.00859
Os37 -0.00062 0.00266 0.00032
Os38 0.00419 0.00016 -0.00041
Os39 -0.00206 -0.00065 -0.00519
Os40 0.00235 -0.00210 -0.00003

Os30 moved by 0.00167 0.00000 -0.01491
Pd1 0.00102 0.00108 0.00012
Pd2 0.00036 -0.00312 -0.00249
Pd3 -0.00116 -0.00058 0.00046
Pd4 -0.00029 -0.00454 0.00079
Pd5 0.00355 -0.00336 0.00093
Pd6 0.00228 0.00186 -0.00179
Pd7 -0.00072 0.00254 0.00004
Pd8 -0.00655 0.00149 -0.00657
Pd9 -0.00027 -0.00069 0.00028
Pd10 -0.00046 0.00330 -0.00105
Pd11 0.00106 -0.00378 -0.00077
Pd12 0.00012 0.00156 0.00001
Pd13 -0.01247 -0.00153 0.00078
Pd14 0.00070 -0.00185 -0.00007
Pd15 0.00001 0.00062 0.00010
Pd16 0.00066 0.00244 -0.00068
Pd17 0.00209 -0.00047 0.00297
Pd18 -0.00062 -0.00063 -0.00010
Pd19 0.00064 0.00505 -0.04031
Pd20 0.01034 -0.00107 -0.00711
Pd21 -0.00006 0.00144 0.00126
Pd22 0.00006 -0.00170 0.00003
Pd23 0.00025 0.00369 -0.00005
Pd24 0.00313 -0.00357 0.00068
Os1 0.00133 0.00061 -0.00089
Os2 -0.00037 -0.00072 -0.00026
Os3 0.00042 -0.00014 0.00003
Os4 -0.00067 -0.00069 0.00090
Os5 0.00621 0.00457 -0.01079
Os6 -0.00004 -0.00165 0.00022
Os7 0.00109 0.00052 0.00055
Os8 0.00122 -0.00013 0.00142
Os9 -0.00098 0.00024 -0.04952
Os10 0.00177 0.00182 0.00035
Os11 -0.00076 -0.00242 0.00020
Os12 -0.00081 -0.00149 -0.00121
Os13 0.00049 0.00059 0.00105
Os14 -0.00135 0.00117 -0.00099
Os15 0.04406 0.00273 -0.02413
Os16 0.00346 0.00083 0.00043
Os17 0.00130 -0.00134 0.00100
Os18 0.00713 -0.00306 -0.00018
Os19 0.02767 0.00099 -0.05821
Os20 -0.00060 -0.00175 0.00106
Os21 0.00459 0.00120 0.00003
Os22 0.00185 -0.00169 -0.00053
Os23 -0.00176 0.00428 -0.00048
Os24 0.00116 0.00380 -0.00016
Os25 -0.00162 0.00239 -0.00108
Os26 -0.02335 -0.00166 -0.03617
Os27 -0.00329 -0.00036 -0.00042
Os28 0.00435 -0.00022 0.00006
Os29 -0.01517 -0.00663 -0.00079
Os30 -0.05309 0.00027 0.23601
Os31 0.00241 -0.00162 0.00028
Os32 -0.00137 0.00346 0.00037
Os33 0.00038 -0.00434 -0.00088
Os34 -0.00091 0.00230 0.00008
Os35 0.00058 0.00032 -0.00012
Os36 -0.00900 -0.00046 -0.00967
Os37 -0.00078 0.00249 -0.00058
Os38 -0.00284 0.00014 -0.00067
Os39 0.00187 -0.00061 0.00496
Os40 0.00176 -0.00194 0.00125

Os31 moved by 0.01499 -0.00058 0.00000
Pd1 0.00053 0.00110 0.00047
Pd2 -0.00215 -0.00329 -0.00099
Pd3 -0.00001 -0.00063 0.00007
Pd4 -0.00051 -0.00469 0.00007
Pd5 0.00305 -0.00338 0.00121
Pd6 0.00194 0.00186 0.00220
Pd7 -0.00028 0.00245 0.00020
Pd8 -0.00348 0.00155 0.00031
Pd9 0.00033 -0.00080 0.00003
Pd10 0.00026 0.00343 -0.00052
Pd11 -0.00073 -0.00376 -0.00067
Pd12 0.00000 0.00170 -0.00012
Pd13 -0.00309 -0.00140 -0.00110
Pd14 0.00015 -0.00181 0.00020
Pd15 -0.00051 0.00058 0.00069
Pd16 0.00404 0.00235 -0.00055
Pd17 0.05853 -0.00142 -0.00652
Pd18 -0.00024 -0.00080 -0.00020
Pd19 -0.00207 0.00511 0.00009
Pd20 -0.00152 -0.00102 -0.00065
Pd21 0.00049 0.00162 0.00070
Pd22 -0.00036 -0.00174 -0.00014
Pd23 0.00014 0.00376 0.00050
Pd24 0.02924 -0.00360 0.02242
Os1 0.00074 0.00055 -0.00097
Os2 0.10862 -0.00398 0.06430
Os3 0.01505 -0.00033 -0.00325
Os4 -0.00261 -0.00070 0.00121
Os5 0.00087 0.00426 0.00029
Os6 -0.00185 -0.00168 -0.00027
Os7 0.00437 0.00052 0.00039
Os8 -0.00071 0.00005 0.00023
Os9 -0.00291 0.00045 -0.00417
Os10 0.00416 0.00072 -0.00963
Os11 -0.00141 -0.00241 -0.00028
Os12 0.07596 -0.00226 -0.05416
Os13 0.00551 0.00068 0.00065
Os14 0.00724 0.00121 0.00022
Os15 0.00001 0.00287 0.00086
Os16 -0.00178 0.00074 -0.00041
Os17 0.00182 -0.00139 0.00014
Os18 0.00040 -0.00318 -0.00052
Os19 -0.00228 0.00088 -0.00023
Os20 0.00310 -0.00272 -0.01980
Os21 0.00981 0.00145 -0.01508
Os22 0.00096 -0.00193 0.00037
Os23 0.00091 0.00423 -0.00159
Os24 0.00128 0.00392 0.00097
Os25 0.00097 0.00254 0.00034
Os26 0.00020 -0.00175 0.00047
Os27 -0.00198 -0.00026 0.00072
Os28 0.00044 -0.00027 -0.00133
Os29 -0.00034 -0.00647 0.00086
Os30 -0.00355 0.00013 0.00305
Os31 -0.31477 0.00591 0.00085
Os32 -0.00255 0.00359 -0.00035
Os33 0.00629 -0.00425 0.00572
Os34 0.00321 0.00234 0.00524
Os35 0.00287 0.00033 0.00028
Os36 -0.00118 -0.00031 -0.00058
Os37 0.00040 0.00252 0.00073
Os38 0.00070 0.00019 -0.00104
Os39 -0.00035 -0.00079 0.00015
Os40 -0.00139 -0.00255 0.00793

Os31 moved by -0.01499 0.00058 0.00000
Pd1 -0.00045 0.00106 -0.00019
Pd2 -0.00225 -0.00297 -0.00094
Pd3 -0.00033 -0.00063 0.00040
Pd4 -0.00047 -0.00449 0.00057
Pd5 0.00401 -0.00335 -0.00059
Pd6 0.00292 0.00187 -0.00569
Pd7 -0.00019 0.00248 0.00005
Pd8 -0.00328 0.00156 0.00034
Pd9 0.00063 -0.00065 0.00013
Pd10 -0.00070 0.00329 -0.00003
Pd11 0.00268 -0.00364 -0.00057
Pd12 -0.00068 0.00149 -0.00014
Pd13 -0.00330 -0.00153 -0.00110
Pd14 0.00009 -0.00185 0.00017
Pd15 0.00002 0.00062 -0.00032
Pd16 -0.00321 0.00255 -0.00125
Pd17 -0.05768 0.00047 0.01308
Pd18 0.00040 -0.00063 0.00001
Pd19 -0.00154 0.00502 -0.00061
Pd20 -0.00165 -0.00105 -0.00045
Pd21 0.00031 0.00131 0.00054
Pd22 0.00019 -0.00169 0.00038
Pd23 0.00113 0.00365 -0.00041
Pd24 -0.02427 -0.00341 -0.02255
Os1 -0.00010 0.00067 0.00098
Os2 -0.10084 0.00230 -0.06080
Os3 -0.01480 0.00000 0.00339
Os4 0.00191 -0.00066 -0.00029
Os5 0.00165 0.00465 -0.00047
Os6 0.00157 -0.00162 0.00064
Os7 -0.00206 0.00057 0.00015
Os8 0.00060 -0.00014 0.00047
Os9 -0.00288 0.00010 -0.00385
Os10 -0.00175 0.00301 0.01044
Os11 0.00277 -0.00237 0.00022
Os12 -0.07145 -0.00074 0.04889
Os13 -0.00441 0.00060 0.00043
Os14 -0.01011 0.00104 -0.00066
Os15 0.00123 0.00265 0.00049
Os16 0.00159 0.00080 0.00090
Os17 0.00033 -0.00124 0.00032
Os18 -0.00032 -0.00302 -0.00067
Os19 -0.00301 0.00100 0.00013
Os20 -0.00294 -0.00091 0.01991
Os21 -0.00099 0.00108 0.01697
Os22 0.00051 -0.00162 -0.00028
Os23 -0.00336 0.00422 0.00066
Os24 0.00015 0.00374 -0.00146
Os25 -0.00294 0.00238 -0.00070
Os26 -0.00056 -0.00154 0.00088
Os27 -0.00015 -0.00052 0.00019
Os28 0.00136 -0.00028 0.00021
Os29 -0.00042 -0.00675 0.00004
Os30 -0.00373 0.00013 0.00252
Os31 0.30971 -0.00892 -0.00038
Os32 0.00239 0.00346 0.00047
Os33 -0.00755 -0.00443 -0.00735
Os34 -0.00307 0.00222 -0.00513
Os35 -0.00424 0.00038 -0.00013
Os36 -0.00111 -0.00054 0.00001
Os37 -0.00179 0.00263 -0.00101
Os38 0.00061 0.00012 -0.00008
Os39 0.00015 -0.00047 -0.00060
Os40 0.00566 -0.00147 -0.00629

Os31 moved by -0.00167 0.00000 0.01491
Pd1 0.00048 0.00117 0.00040
Pd2 -0.00207 -0.00321 -0.00083
Pd3 -0.00023 -0.00068 0.00017
Pd4 0.00023 -0.00469 0.00052
Pd5 0.00389 -0.00341 -0.00237
Pd6 0.00434 0.00185 -0.00068
Pd7 -0.00048 0.00241 -0.00022
Pd8 -0.00354 0.00162 0.00028
Pd9 0.00043 -0.00070 -0.00002
Pd10 -0.00041 0.00346 -0.00007
Pd11 0.00093 -0.00364 -0.00094
Pd12 -0.00017 0.00159 0.00011
Pd13 -0.00313 -0.00155 -0.00118
Pd14 -0.00005 -0.00176 0.00018
Pd15 -0.00100 0.00040 -0.00036
Pd16 0.00051 0.00249 -0.00059
Pd17 -0.02447 -0.00064 0.01229
Pd18 -0.00032 -0.00082 -0.00038
Pd19 -0.00148 0.00500 -0.00064
Pd20 -0.00166 -0.00100 -0.00054
Pd21 0.00070 0.00145 0.00080
Pd22 -0.00066 -0.00151 0.00018
Pd23 0.00246 0.00378 0.00197
Pd24 0.03960 -0.00349 0.01872
Os1 0.00302 0.00073 0.00050
Os2 0.03959 -0.00073 0.03654
Os3 0.00545 -0.00011 0.00163
Os4 -0.00217 -0.00071 0.00051
Os5 0.00182 0.00452 0.00047
Os6 -0.00036 -0.00174 0.00112
Os7 0.00144 0.00063 0.00073
Os8 -0.00099 -0.00006 0.00001
Os9 -0.00353 0.00032 -0.00414
Os10 -0.00627 0.00174 0.07063
Os11 -0.00180 -0.00234 -0.00005
Os12 -0.05156 -0.00155 0.03449
Os13 -0.00470 0.00070 0.00054
Os14 -0.00314 0.00109 -0.00110
Os15 0.00089 0.00269 0.00052
Os16 0.00131 0.00074 0.00018
Os17 0.00066 -0.00129 0.00145
Os18 0.00071 -0.00314 -0.00117
Os19 -0.00243 0.00102 -0.00082
Os20 -0.00548 -0.00172 0.03076
Os21 -0.00382 0.00131 0.01362
Os22 0.00036 -0.00182 0.00075
Os23 -0.00644 0.00413 0.00660
Os24 -0.00025 0.00371 0.00027
Os25 -0.00033 0.00247 -0.00067
Os26 -0.00048 -0.00155 0.00157
Os27 -0.00182 -0.00049 0.00041
Os28 0.00033 -0.00030 -0.00094
Os29 -0.00010 -0.00666 0.00004
Os30 -0.00375 0.00009 0.00312
Os31 0.03700 -0.00140 -0.26231
Os32 0.00037 0.00351 0.00064
Os33 0.01142 -0.00442 0.01385
Os34 0.00223 0.00239 -0.00141
Os35 0.00075 0.00034 -0.00036
Os36 -0.00112 -0.00042 -0.00106
Os37 -0.00020 0.00258 -0.00055
Os38 -0.00013 0.00023 -0.00033
Os39 0.00024 -0.00062 0.00012
Os40 -0.02065 -0.00199 0.02704

Os31 moved by 0.00167 0.00000 -0.01491
Pd1 -0.00040 0.00100 -0.00012
Pd2 -0.00234 -0.00305 -0.00110
Pd3 -0.00012 -0.00058 0.00030
Pd4 -0.00120 -0.00449 0.00014
Pd5 0.00308 -0.00332 0.00298
Pd6 0.00043 0.00188 -0.00286
Pd7 0.00000 0.00252 0.00047
Pd8 -0.00323 0.00148 0.00037
Pd9 0.00053 -0.00075 0.00019
Pd10 -0.00001 0.00326 -0.00046
Pd11 0.00095 -0.00376 -0.00035
Pd12 -0.00051 0.00160 -0.00037
Pd13 -0.00325 -0.00139 -0.00103
Pd14 0.00030 -0.00190 0.00019
Pd15 0.00050 0.00080 0.00074
Pd16 0.00040 0.00242 -0.00119
Pd17 0.02787 -0.00044 -0.00632
Pd18 0.00047 -0.00061 0.00020
Pd19 -0.00218 0.00513 0.00009
Pd20 -0.00150 -0.00107 -0.00054
Pd21 0.00011 0.00148 0.00044
Pd22 0.00048 -0.00192 0.00002
Pd23 -0.00119 0.00363 -0.00190
Pd24 -0.03443 -0.00353 -0.01786
Os1 -0.00241 0.00049 -0.00044
Os2 -0.03870 -0.00070 -0.03714
Os3 -0.00582 -0.00023 -0.00180
Os4 0.00168 -0.00066 0.00038
Os5 0.00068 0.00439 -0.00059
Os6 0.00013 -0.00155 -0.00081
Os7 0.00089 0.00046 -0.00010
Os8 0.00083 -0.00003 0.00067
Os9 -0.00225 0.00023 -0.00390
Os10 0.00881 0.00198 -0.07061
Os11 0.00301 -0.00245 0.00005
Os12 0.05263 -0.00141 -0.03736
Os13 0.00575 0.00055 0.00062
Os14 0.00041 0.00118 0.00062
Os15 0.00036 0.00284 0.00090
Os16 -0.00147 0.00080 0.00031
Os17 0.00146 -0.00134 -0.00094
Os18 -0.00058 -0.00305 -0.00006
Os19 -0.00284 0.00086 0.00065
Os20 0.00406 -0.00193 -0.02383
Os21 0.01263 0.00122 -0.01222
Os22 0.00121 -0.00174 -0.00066
Os23 0.00412 0.00434 -0.00785
Os24 0.00172 0.00397 -0.00081
Os25 -0.00179 0.00245 0.00024
Os26 0.00014 -0.00176 -0.00020
Os27 -0.00032 -0.00029 0.00051
Os28 0.00143 -0.00026 -0.00023
Os29 -0.00066 -0.00655 0.00087
Os30 -0.00354 0.00017 0.00246
Os31 -0.03378 -0.00174 0.26454
Os32 -0.00048 0.00353 -0.00050
Os33 -0.01218 -0.00425 -0.01486
Os34 -0.00253 0.00217 0.00126
Os35 -0.00201 0.00037 0.00057
Os36 -0.00112 -0.00042 0.00041
Os37 -0.00120 0.00257 0.00031
Os38 0.00141 0.00008 -0.00078
Os39 -0.00045 -0.00065 -0.00052
Os40 0.02600 -0.00204 -0.03115

Os32 moved by 0.01499 -0.00058 0.00000
Pd1 -0.00004 0.00107 0.00020
Pd2 -0.00190 -0.00314 -0.00121
Pd3 -0.00022 -0.00057 0.00019
Pd4 -0.00042 -0.00452 0.00037
Pd5 0.00355 -0.00334 0.00015
Pd6 0.00322 0.00191 -0.00139
Pd7 -0.00023 0.00247 0.00019
Pd8 -0.00304 0.00147 0.00034
Pd9 0.00068 -0.00072 -0.00015
Pd10 -0.00034 0.00335 -0.00019
Pd11 0.00117 -0.00372 -0.00038
Pd12 -0.00025 0.00158 -0.00010
Pd13 -0.00345 -0.00150 -0.00110
Pd14 0.00021 -0.00181 0.00028
Pd15 -0.00011 0.00058 0.00020
Pd16 0.00053 0.00243 -0.00104
Pd17 0.00104 -0.00050 0.00231
Pd18 0.00009 -0.00074 -0.00028
Pd19 -0.00347 0.00501 -0.00101
Pd20 -0.00178 -0.00102 -0.00069
Pd21 0.00042 0.00142 0.00068
Pd22 -0.00017 -0.00167 0.00021
Pd23 0.00088 0.00368 -0.00021
Pd24 0.00300 -0.00353 0.00078
Os1 0.00537 -0.00037 -0.00444
Os2 0.01076 -0.00068 -0.00074
Os3 0.00044 -0.00013 0.00011
Os4 0.03451 -0.00119 0.04679
Os5 -0.00186 0.00453 -0.00110
Os6 0.05711 -0.00238 -0.04905
Os7 0.00249 0.00052 0.00108
Os8 0.01200 -0.00002 0.00278
Os9 -0.00519 0.00025 -0.00366
Os10 -0.00267 0.00193 -0.00096
Os11 0.00496 -0.00344 -0.00785
Os12 0.00015 -0.00151 -0.00052
Os13 0.00391 0.00069 -0.00028
Os14 -0.00173 0.00096 0.00126
Os15 0.00056 0.00266 0.00142
Os16 -0.00063 0.00075 -0.00247
Os17 0.00416 -0.00122 0.00206
Os18 0.00093 -0.00310 -0.00140
Os19 -0.00226 0.00105 -0.00050
Os20 0.00143 -0.00190 0.00062
Os21 0.00228 0.00119 0.00136
Os22 0.00557 -0.00270 -0.00538
Os23 0.00357 0.00421 0.00173
Os24 0.00269 0.00394 -0.00430
Os25 0.00815 0.00256 -0.00915
Os26 -0.00481 -0.00174 0.00111
Os27 0.00501 -0.00017 0.00933
Os28 0.00082 -0.00031 0.00238
Os29 0.00601 -0.00655 0.00160
Os30 -0.00196 0.00022 0.00428
Os31 0.00018 -0.00149 0.00081
Os32 -0.32748 0.01257 0.00383
Os33 0.00005 -0.00428 -0.00016
Os34 0.01142 0.00217 0.00512
Os35 0.08773 -0.00252 -0.03393
Os36 0.00094 -0.00041 -0.00197
Os37 0.05829 0.00040 0.04739
Os38 0.01440 0.00009 -0.00514
Os39 0.00056 -0.00069 -0.00040
Os40 0.00276 -0.00207 0.00018

Os32 moved by -0.01499 0.00058 0.00000
Pd1 0.00013 0.00109 0.00008
Pd2 -0.00249 -0.00312 -0.00072
Pd3 -0.00012 -0.00069 0.00027
Pd4 -0.00056 -0.00466 0.00026
Pd5 0.00350 -0.00339 0.00044
Pd6 0.00164 0.00183 -0.00206
Pd7 -0.00022 0.00247 0.00007
Pd8 -0.00374 0.00164 0.00032
Pd9 0.00029 -0.00072 0.00031
Pd10 -0.00011 0.00337 -0.00035
Pd11 0.00093 -0.00369 -0.00089
Pd12 -0.00043 0.00161 -0.00016
Pd13 -0.00295 -0.00144 -0.00111
Pd14 0.00003 -0.00185 0.00011
Pd15 -0.00040 0.00062 0.00019
Pd16 0.00047 0.00247 -0.00074
Pd17 0.00327 -0.00057 0.00354
Pd18 0.00006 -0.00069 0.00010
Pd19 -0.00019 0.00511 0.00047
Pd20 -0.00138 -0.00105 -0.00040
Pd21 0.00038 0.00151 0.00056
Pd22 0.00000 -0.00175 0.00002
Pd23 0.00041 0.00373 0.00033
Pd24 0.00315 -0.00348 0.00013
Os1 -0.00485 0.00155 0.00514
Os2 -0.01125 -0.00077 0.00017
Os3 -0.00087 -0.00020 -0.00013
Os4 -0.03789 -0.00015 -0.04826
Os5 0.00431 0.00438 0.00094
Os6 -0.05294 -0.00096 0.04694
Os7 0.00013 0.00058 -0.00054
Os8 -0.01216 -0.00007 -0.00204
Os9 -0.00056 0.00030 -0.00438
Os10 0.00502 0.00180 0.00157
Os11 -0.00374 -0.00136 0.00798
Os12 -0.00117 -0.00145 -0.00173
Os13 -0.00339 0.00056 0.00133
Os14 -0.00071 0.00130 -0.00158
Os15 0.00067 0.00287 -0.00001
Os16 0.00040 0.00079 0.00297
Os17 -0.00193 -0.00141 -0.00152
Os18 -0.00080 -0.00309 0.00020
Os19 -0.00302 0.00083 0.00037
Os20 -0.00203 -0.00174 0.00047
Os21 0.00676 0.00134 0.00000
Os22 -0.00399 -0.00083 0.00395
Os23 -0.00603 0.00424 -0.00242
Os24 -0.00124 0.00373 0.00385
Os25 -0.01041 0.00237 0.00880
Os26 0.00439 -0.00156 0.00026
Os27 -0.00688 -0.00060 -0.00838
Os28 0.00083 -0.00024 -0.00354
Os29 -0.00660 -0.00666 -0.00065
Os30 -0.00528 0.00005 0.00133
Os31 0.00512 -0.00162 0.00051
Os32 0.32888 -0.00556 -0.00365
Os33 -0.00125 -0.00440 -0.00138
Os34 -0.01200 0.00238 -0.00533
Os35 -0.09797 0.00348 0.03634
Os36 -0.00311 -0.00043 0.00125
Os37 -0.05383 0.00452 -0.04456
Os38 -0.01271 0.00022 0.00390
Os39 -0.00091 -0.00057 0.00005
Os40 0.00133 -0.00197 0.00102

Os32 moved by -0.00167 0.00000 0.01491
Pd1 0.00007 0.00109 0.00028
Pd2 -0.00234 -0.00313 -0.00078
Pd3 -0.00011 -0.00058 0.00022
Pd4 -0.00045 -0.00449 0.00030
Pd5 0.00366 -0.00333 0.00039
Pd6 0.00252 0.00186 -0.00169
Pd7 -0.00027 0.00250 0.00005
Pd8 -0.00358 0.00148 0.00006
Pd9 0.00029 -0.00078 0.00016
Pd10 -0.00020 0.00331 -0.00050
Pd11 0.00113 -0.00365 -0.00049
Pd12 -0.00035 0.00156 -0.00024
Pd13 -0.00309 -0.00140 -0.00132
Pd14 0.00012 -0.00187 0.00029
Pd15 -0.00033 0.00062 0.00023
Pd16 0.00038 0.00253 -0.00115
Pd17 0.00263 -0.00056 0.00286
Pd18 0.00011 -0.00067 -0.00004
Pd19 -0.00192 0.00508 -0.00011
Pd20 -0.00165 -0.00100 -0.00055
Pd21 0.00045 0.00139 0.00058
Pd22 -0.00009 -0.00179 0.00027
Pd23 0.00107 0.00366 0.00009
Pd24 0.00292 -0.00350 0.00082
Os1 -0.00760 0.00058 0.04837
Os2 0.00075 -0.00073 -0.00153
Os3 0.00359 -0.00021 -0.00323
Os4 0.04503 -0.00059 0.04051
Os5 0.00051 0.00442 -0.00037
Os6 -0.05204 -0.00157 0.03012
Os7 -0.00220 0.00047 -0.00397
Os8 0.00016 -0.00010 -0.00002
Os9 -0.00259 0.00026 -0.00393
Os10 -0.00015 0.00180 -0.00016
Os11 -0.00525 -0.00238 0.06652
Os12 -0.00045 -0.00139 -0.00030
Os13 0.00201 0.00066 0.00318
Os14 -0.00134 0.00109 0.00398
Os15 -0.00012 0.00282 0.00007
Os16 -0.00219 0.00072 0.00423
Os17 -0.00069 -0.00123 0.00108
Os18 -0.00001 -0.00308 0.00073
Os19 -0.00257 0.00100 0.00077
Os20 -0.00118 -0.00190 0.00051
Os21 0.00400 0.00123 0.00120
Os22 -0.00467 -0.00182 0.05369
Os23 -0.00141 0.00439 -0.00174
Os24 0.00138 0.00376 -0.00465
Os25 -0.01233 0.00248 0.01046
Os26 0.00038 -0.00169 0.00068
Os27 0.00646 -0.00045 0.01216
Os28 0.00133 -0.00035 -0.00357
Os29 -0.00067 -0.00664 -0.00104
Os30 -0.00366 0.00003 0.00233
Os31 0.00253 -0.00164 0.00117
Os32 0.04004 0.00354 -0.32619
Os33 -0.00017 -0.00429 -0.00016
Os34 -0.00547 0.00223 0.00230
Os35 -0.04920 0.00039 0.02673
Os36 -0.00043 -0.00035 0.00077
Os37 0.03902 0.00260 0.03443
Os38 0.00440 0.00023 0.00451
Os39 0.00079 -0.00063 -0.00065
Os40 0.00306 -0.00201 0.00122

Os32 moved by 0.00167 0.00000 -0.01491
Pd1 0.00003 0.00108 0.00003
Pd2 -0.00206 -0.00313 -0.00115
Pd3 -0.00023 -0.00069 0.00024
Pd4 -0.00052 -0.00469 0.00032
Pd5 0.00342 -0.00340 0.00022
Pd6 0.00234 0.00188 -0.00175
Pd7 -0.00019 0.00244 0.00019
Pd8 -0.00320 0.00163 0.00059
Pd9 0.00068 -0.00067 0.00001
Pd10 -0.00024 0.00341 -0.00005
Pd11 0.00096 -0.00375 -0.00080
Pd12 -0.00033 0.00162 -0.00002
Pd13 -0.00331 -0.00154 -0.00089
Pd14 0.00011 -0.00178 0.00007
Pd15 -0.00019 0.00058 0.00015
Pd16 0.00061 0.00237 -0.00064
Pd17 0.00173 -0.00052 0.00302
Pd18 0.00004 -0.00076 -0.00015
Pd19 -0.00177 0.00505 -0.00042
Pd20 -0.00153 -0.00108 -0.00055
Pd21 0.00036 0.00154 0.00066
Pd22 -0.00008 -0.00163 -0.00003
Pd23 0.00023 0.00374 0.00004
Pd24 0.00325 -0.00352 0.00009
Os1 0.00910 0.00064 -0.05439
Os2 -0.00143 -0.00071 0.00094
Os3 -0.00372 -0.00012 0.00336
Os4 -0.04744 -0.00078 -0.04034
Os5 0.00196 0.00449 0.00023
Os6 0.05364 -0.00172 -0.02998
Os7 0.00451 0.00061 0.00453
Os8 -0.00027 -0.00001 0.00082
Os9 -0.00322 0.00029 -0.00415
Os10 0.00246 0.00193 0.00087
Os11 0.00638 -0.00242 -0.06653
Os12 -0.00052 -0.00156 -0.00193
Os13 -0.00131 0.00059 -0.00214
Os14 -0.00129 0.00117 -0.00491
Os15 0.00136 0.00272 0.00132
Os16 0.00225 0.00082 -0.00412
Os17 0.00277 -0.00139 -0.00059
Os18 0.00017 -0.00312 -0.00199
Os19 -0.00268 0.00088 -0.00086
Os20 0.00053 -0.00174 0.00054
Os21 0.00506 0.00130 0.00023
Os22 0.00558 -0.00175 -0.04810
Os23 -0.00114 0.00407 0.00098
Os24 0.00057 0.00391 0.00406
Os25 0.00987 0.00244 -0.01037
Os26 -0.00062 -0.00161 0.00067
Os27 -0.00824 -0.00032 -0.01070
Os28 -0.00008 -0.00021 0.00214
Os29 -0.00001 -0.00658 0.00195
Os30 -0.00365 0.00023 0.00325
Os31 0.00280 -0.00148 0.00015
Os32 -0.04043 0.00351 0.32769
Os33 -0.00108 -0.00440 -0.00140
Os34 0.00574 0.00233 -0.00260
Os35 0.04566 0.00032 -0.02660
Os36 -0.00176 -0.00049 -0.00135
Os37 -0.03791 0.00256 -0.03418
Os38 -0.00374 0.00008 -0.00577
Os39 -0.00092 -0.00064 0.00013
Os40 0.00094 -0.00203 -0.00003

Os33 moved by 0.01499 -0.00058 0.00000
Pd1 0.00014 0.00108 0.00031
Pd2 -0.00211 -0.00308 -0.00084
Pd3 -0.00033 -0.00061 0.00031
Pd4 -0.00055 -0.00456 0.00043
Pd5 0.00184 -0.00339 0.00105
Pd6 0.00241 0.00181 0.00026
Pd7 -0.00077 0.00242 -0.00005
Pd8 -0.00363 0.00159 0.00036
Pd9 0.00057 -0.00066 0.00005
Pd10 -0.00031 0.00336 -0.00039
Pd11 0.00021 -0.00374 0.00080
Pd12 0.00012 0.00160 0.00019
Pd13 -0.00304 -0.00151 -0.00082
Pd14 0.00012 -0.00186 0.00010
Pd15 -0.00003 0.00055 0.00006
Pd16 0.00092 0.00250 -0.00006
Pd17 0.00163 -0.00036 0.00335
Pd18 -0.00024 -0.00067 -0.00041
Pd19 -0.00211 0.00501 -0.00021
Pd20 -0.00181 -0.00096 -0.00068
Pd21 0.00040 0.00138 0.00087
Pd22 0.00040 -0.00175 0.00026
Pd23 0.00179 0.00371 -0.00062
Pd24 0.00407 -0.00352 0.00028
Os1 0.00723 0.00062 0.00064
Os2 0.00407 -0.00169 -0.00873
Os3 0.00931 0.00012 -0.00986
Os4 0.00026 -0.00063 -0.00139
Os5 0.00193 0.00443 0.00024
Os6 -0.00428 -0.00168 -0.00095
Os7 0.00270 0.00043 0.00023
Os8 -0.00020 -0.00008 0.00148
Os9 -0.00344 0.00024 -0.00471
Os10 0.06918 0.00121 -0.04668
Os11 0.00095 -0.00245 0.00048
Os12 0.00282 -0.00247 -0.00637
Os13 0.00124 0.00040 0.00281
Os14 0.00194 0.00126 -0.00127
Os15 -0.00033 0.00276 0.00087
Os16 0.00002 0.00089 -0.00019
Os17 0.00091 -0.00133 0.00001
Os18 0.00005 -0.00304 -0.00122
Os19 -0.00217 0.00093 0.00002
Os20 0.06081 -0.00400 0.05888
Os21 0.02885 0.00116 -0.00975
Os22 0.01265 -0.00181 0.00169
Os23 -0.00186 0.00318 -0.00826
Os24 0.03307 0.00333 0.04567
Os25 -0.00085 0.00257 -0.00039
Os26 0.00100 -0.00173 0.00055
Os27 -0.00522 -0.00029 0.00022
Os28 -0.00134 -0.00033 -0.00079
Os29 -0.00032 -0.00659 0.00039
Os30 -0.00435 0.00015 0.00168
Os31 0.00955 -0.00135 0.01325
Os32 0.00057 0.00364 0.00056
Os33 -0.32221 0.00467 0.00103
Os34 0.08195 -0.00068 -0.03473
Os35 0.01254 0.00014 0.00476
Os36 -0.00167 -0.00032 0.00045
Os37 0.00208 0.00257 0.00117
Os38 -0.00376 0.00021 -0.00046
Os39 0.00430 -0.00066 -0.00060
Os40 0.00230 -0.00213 -0.00535

Os33 moved by -0.01499 0.00058 0.00000
Pd1 -0.00003 0.00108 -0.00001
Pd2 -0.00228 -0.00319 -0.00109
Pd3 -0.00001 -0.00065 0.00015
Pd4 -0.00042 -0.00462 0.00019
Pd5 0.00525 -0.00334 -0.00047
Pd6 0.00241 0.00193 -0.00367
Pd7 0.00032 0.00251 0.00029
Pd8 -0.00315 0.00152 0.00028
Pd9 0.00041 -0.00078 0.00011
Pd10 -0.00013 0.00336 -0.00015
Pd11 0.00192 -0.00367 -0.00201
Pd12 -0.00077 0.00159 -0.00044
Pd13 -0.00335 -0.00143 -0.00140
Pd14 0.00011 -0.00179 0.00026
Pd15 -0.00050 0.00065 0.00032
Pd16 0.00009 0.00241 -0.00174
Pd17 0.00266 -0.00072 0.00246
Pd18 0.00039 -0.00076 0.00023
Pd19 -0.00156 0.00511 -0.00032
Pd20 -0.00137 -0.00111 -0.00041
Pd21 0.00040 0.00155 0.00037
Pd22 -0.00057 -0.00168 -0.00003
Pd23 -0.00053 0.00369 0.00072
Pd24 0.00210 -0.00349 0.00061
Os1 -0.00654 0.00059 -0.00053
Os2 -0.00481 0.00024 0.00952
Os3 -0.00922 -0.00047 0.00982
Os4 -0.00088 -0.00074 0.00224
Os5 0.00049 0.00448 -0.00038
Os6 0.00397 -0.00161 0.00126
Os7 -0.00026 0.00066 0.00036
Os8 0.00001 -0.00002 -0.00080
Os9 -0.00229 0.00031 -0.00332
Os10 -0.07190 0.00256 0.04981
Os11 0.00031 -0.00234 -0.00054
Os12 -0.00385 -0.00050 0.00392
Os13 -0.00057 0.00085 -0.00195
Os14 -0.00436 0.00100 0.00076
Os15 0.00161 0.00277 0.00052
Os16 -0.00034 0.00065 0.00067
Os17 0.00126 -0.00130 0.00043
Os18 0.00005 -0.00317 0.00002
Os19 -0.00314 0.00096 -0.00014
Os20 -0.06818 0.00059 -0.06096
Os21 -0.02014 0.00138 0.01101
Os22 -0.01128 -0.00174 -0.00164
Os23 -0.00030 0.00530 0.00707
Os24 -0.02902 0.00431 -0.04392
Os25 -0.00086 0.00236 0.00012
Os26 -0.00138 -0.00158 0.00081
Os27 0.00320 -0.00048 0.00077
Os28 0.00302 -0.00023 -0.00039
Os29 -0.00038 -0.00662 0.00052
Os30 -0.00290 0.00011 0.00391
Os31 -0.00431 -0.00176 -0.01203
Os32 -0.00073 0.00342 -0.00050
Os33 0.32145 -0.01332 -0.00239
Os34 -0.07386 0.00499 0.03243
Os35 -0.01372 0.00056 -0.00444
Os36 -0.00055 -0.00052 -0.00115
Os37 -0.00341 0.00257 -0.00137
Os38 0.00513 0.00010 -0.00067
Os39 -0.00458 -0.00061 0.00026
Os40 0.00189 -0.00191 0.00658

Os33 moved by -0.00167 0.00000 0.01491
Pd1 0.00003 0.00106 0.00001
Pd2 -0.00216 -0.00306 -0.00086
Pd3 -0.00022 -0.00063 0.00023
Pd4 -0.00046 -0.00450 0.00046
Pd5 0.00385 -0.00339 0.00000
Pd6 0.00316 0.00185 -0.00266
Pd7 -0.00004 0.00250 0.00006
Pd8 -0.00331 0.00155 0.00020
Pd9 0.00054 -0.00072 0.00014
Pd10 -0.00023 0.00334 -0.00016
Pd11 0.00186 -0.00367 0.00049
Pd12 -0.00052 0.00157 0.00017
Pd13 -0.00321 -0.00146 -0.00131
Pd14 -0.00004 -0.00178 0.00001
Pd15 0.00003 0.00059 0.00020
Pd16 0.00041 0.00239 -0.00123
Pd17 0.00350 -0.00059 0.00400
Pd18 0.00020 -0.00072 -0.00016
Pd19 -0.00144 0.00501 -0.00013
Pd20 -0.00141 -0.00106 -0.00048
Pd21 0.00046 0.00144 0.00064
Pd22 -0.00053 -0.00174 0.00006
Pd23 0.00051 0.00369 0.00021
Pd24 0.00143 -0.00343 -0.00071
Os1 0.00072 0.00059 -0.00088
Os2 -0.00183 -0.00062 0.05178
Os3 -0.01193 -0.00011 0.00801
Os4 -0.00059 -0.00077 -0.00127
Os5 0.00112 0.00455 -0.00009
Os6 -0.00025 -0.00165 -0.00043
Os7 0.00113 0.00060 0.00022
Os8 -0.00036 -0.00016 0.00049
Os9 -0.00285 0.00018 -0.00369
Os10 -0.05992 0.00182 0.03330
Os11 0.00151 -0.00233 0.00184
Os12 -0.00627 -0.00148 0.05554
Os13 -0.00066 0.00061 0.00427
Os14 -0.00022 0.00116 0.00259
Os15 0.00048 0.00274 0.00053
Os16 0.00017 0.00073 -0.00028
Os17 0.00099 -0.00133 0.00070
Os18 0.00053 -0.00310 -0.00105
Os19 -0.00297 0.00091 -0.00042
Os20 0.04017 -0.00186 0.04148
Os21 0.00463 0.00138 -0.00420
Os22 -0.00025 -0.00188 -0.00162
Os23 -0.00643 0.00421 0.06647
Os24 0.04401 0.00399 0.03493
Os25 0.00251 0.00248 -0.00336
Os26 0.00083 -0.00170 0.00110
Os27 -0.00009 -0.00040 0.00069
Os28 0.00018 -0.00034 -0.00029
Os29 -0.00081 -0.00655 0.00096
Os30 -0.00387 0.00023 0.00298
Os31 0.00822 -0.00150 0.01405
Os32 0.00048 0.00354 0.00073
Os33 0.03725 -0.00452 -0.33965
Os34 -0.03825 0.00219 0.02450
Os35 -0.00721 0.00039 0.00341
Os36 -0.00148 -0.00036 -0.00060
Os37 -0.00118 0.00264 0.00030
Os38 0.00017 0.00011 -0.00112
Os39 0.00010 -0.00057 -0.00005
Os40 -0.00016 -0.00207 0.00895

Os33 moved by 0.00167 0.00000 -0.01491
Pd1 0.00006 0.00111 0.00028
Pd2 -0.00226 -0.00319 -0.00107
Pd3 -0.00012 -0.00064 0.00023
Pd4 -0.00051 -0.00468 0.00017
Pd5 0.00315 -0.00334 0.00061
Pd6 0.00170 0.00188 -0.00079
Pd7 -0.00042 0.00243 0.00018
Pd8 -0.00347 0.00156 0.00044
Pd9 0.00044 -0.00073 0.00003
Pd10 -0.00019 0.00338 -0.00039
Pd11 0.00020 -0.00373 -0.00177
Pd12 -0.00016 0.00161 -0.00043
Pd13 -0.00319 -0.00148 -0.00090
Pd14 0.00027 -0.00187 0.00035
Pd15 -0.00055 0.00061 0.00017
Pd16 0.00059 0.00251 -0.00056
Pd17 0.00103 -0.00049 0.00202
Pd18 -0.00004 -0.00071 -0.00002
Pd19 -0.00222 0.00511 -0.00039
Pd20 -0.00176 -0.00102 -0.00061
Pd21 0.00035 0.00149 0.00061
Pd22 0.00036 -0.00169 0.00018
Pd23 0.00081 0.00372 -0.00009
Pd24 0.00477 -0.00358 0.00160
Os1 0.00003 0.00062 0.00095
Os2 0.00179 -0.00082 -0.05797
Os3 0.01216 -0.00022 -0.00837
Os4 -0.00046 -0.00060 0.00236
Os5 0.00132 0.00436 -0.00006
Os6 -0.00003 -0.00164 0.00071
Os7 0.00130 0.00048 0.00036
Os8 0.00018 0.00006 0.00020
Os9 -0.00288 0.00038 -0.00435
Os10 0.06021 0.00190 -0.03263
Os11 -0.00033 -0.00247 -0.00193
Os12 0.00523 -0.00147 -0.05763
Os13 0.00146 0.00062 -0.00284
Os14 -0.00233 0.00111 -0.00300
Os15 0.00074 0.00280 0.00085
Os16 -0.00036 0.00082 0.00082
Os17 0.00118 -0.00129 -0.00025
Os18 -0.00042 -0.00311 -0.00015
Os19 -0.00226 0.00097 0.00033
Os20 -0.04306 -0.00180 -0.04098
Os21 0.00492 0.00116 0.00576
Os22 0.00183 -0.00167 0.00165
Os23 0.00331 0.00425 -0.06097
Os24 -0.04094 0.00369 -0.03509
Os25 -0.00451 0.00244 0.00291
Os26 -0.00111 -0.00161 0.00024
Os27 -0.00201 -0.00038 0.00026
Os28 0.00141 -0.00022 -0.00087
Os29 0.00012 -0.00666 -0.00004
Os30 -0.00342 0.00003 0.00258
Os31 -0.00325 -0.00162 -0.01330
Os32 -0.00059 0.00351 -0.00053
Os33 -0.03775 -0.00414 0.33728
Os34 0.04072 0.00236 -0.02491
Os35 0.00522 0.00032 -0.00316
Os36 -0.00076 -0.00048 -0.00004
Os37 -0.00012 0.00251 -0.00055
Os38 0.00110 0.00020 -0.00002
Os39 -0.00032 -0.00069 -0.00036
Os40 0.00383 -0.00197 -0.00712

Os34 moved by 0.01499 -0.00058 0.00000
Pd1 -0.00003 0.00108 0.00014
Pd2 -0.00237 -0.00311 -0.00103
Pd3 -0.00003 -0.00063 0.00014
Pd4 -0.00046 -0.00464 0.00031
Pd5 0.00396 -0.00340 -0.00110
Pd6 0.00494 0.00194 -0.00178
Pd7 -0.00012 0.00245 0.00006
Pd8 -0.00356 0.00156 0.00060
Pd9 0.00032 -0.00077 0.00016
Pd10 -0.00008 0.00341 -0.00025
Pd11 0.00118 -0.00373 -0.00052
Pd12 -0.00050 0.00160 -0.00027
Pd13 -0.00324 -0.00144 -0.00122
Pd14 0.00010 -0.00178 0.00027
Pd15 -0.00032 0.00066 0.00035
Pd16 0.00031 0.00246 -0.00081
Pd17 0.00772 -0.00057 0.00454
Pd18 0.00006 -0.00074 -0.00020
Pd19 -0.00231 0.00510 -0.00014
Pd20 -0.00131 -0.00107 -0.00076
Pd21 0.00035 0.00145 0.00057
Pd22 -0.00001 -0.00170 0.00019
Pd23 0.00134 0.00374 0.00045
Pd24 0.00215 -0.00354 -0.00022
Os1 0.00196 0.00064 -0.00024
Os2 0.03299 -0.00133 0.04809
Os3 0.00546 -0.00110 -0.00501
Os4 0.05163 -0.00134 -0.04522
Os5 0.00172 0.00440 -0.00024
Os6 0.01163 -0.00165 0.00220
Os7 -0.00259 0.00050 -0.00075
Os8 -0.00220 0.00001 0.00069
Os9 -0.00271 0.00023 -0.00360
Os10 0.00486 0.00183 -0.00343
Os11 0.00381 -0.00232 0.00125
Os12 -0.00015 -0.00145 -0.00128
Os13 0.00381 -0.00043 -0.00663
Os14 -0.00007 0.00099 -0.00192
Os15 0.00007 0.00273 0.00041
Os16 0.00128 0.00078 0.00037
Os17 0.00079 -0.00135 0.00065
Os18 0.00064 -0.00308 -0.00061
Os19 -0.00307 0.00088 -0.00050
Os20 0.01210 -0.00189 0.00031
Os21 0.00336 0.00130 0.00405
Os22 0.00084 -0.00179 0.00458
Os23 0.00883 0.00440 -0.00987
Os24 0.00504 0.00290 -0.00560
Os25 0.00536 0.00270 0.00690
Os26 0.00033 -0.00163 0.00104
Os27 0.00481 -0.00045 0.00053
Os28 -0.00289 -0.00029 0.00023
Os29 0.00121 -0.00663 0.00039
Os30 -0.00367 0.00023 0.00354
Os31 0.00569 -0.00141 0.00328
Os32 0.01184 0.00353 -0.00430
Os33 0.07299 -0.00703 -0.03078
Os34 -0.30144 0.01108 -0.00148
Os35 0.05345 -0.00195 0.04447
Os36 0.00211 -0.00045 -0.00034
Os37 -0.00042 0.00265 0.00098
Os38 0.00267 0.00005 -0.00237
Os39 -0.00413 -0.00061 -0.00077
Os40 0.00394 -0.00198 0.00151

Os34 moved by -0.01499 0.00058 0.00000
Pd1 0.00012 0.00108 0.00015
Pd2 -0.00204 -0.00315 -0.00090
Pd3 -0.00032 -0.00063 0.00032
Pd4 -0.00052 -0.00455 0.00032
Pd5 0.00311 -0.00333 0.00168
Pd6 -0.00007 0.00179 -0.00167
Pd7 -0.00032 0.00248 0.00018
Pd8 -0.00323 0.00156 0.00005
Pd9 0.00066 -0.00067 0.00000
Pd10 -0.00037 0.00331 -0.00029
Pd11 0.00092 -0.00368 -0.00078
Pd12 -0.00018 0.00158 0.00002
Pd13 -0.00315 -0.00150 -0.00098
Pd14 0.00014 -0.00188 0.00011
Pd15 -0.00021 0.00054 0.00004
Pd16 0.00069 0.00244 -0.00099
Pd17 -0.00329 -0.00050 0.00133
Pd18 0.00010 -0.00069 0.00001
Pd19 -0.00135 0.00503 -0.00041
Pd20 -0.00186 -0.00100 -0.00032
Pd21 0.00045 0.00148 0.00067
Pd22 -0.00017 -0.00172 0.00004
Pd23 -0.00005 0.00367 -0.00033
Pd24 0.00400 -0.00347 0.00112
Os1 -0.00110 0.00059 0.00027
Os2 -0.03658 -0.00007 -0.05094
Os3 -0.00581 0.00073 0.00568
Os4 -0.04800 -0.00006 0.04394
Os5 0.00071 0.00451 0.00011
Os6 -0.01201 -0.00165 -0.00185
Os7 0.00503 0.00059 0.00131
Os8 0.00201 -0.00010 0.00001
Os9 -0.00302 0.00032 -0.00445
Os10 -0.00254 0.00190 0.00405
Os11 -0.00251 -0.00247 -0.00130
Os12 -0.00089 -0.00151 -0.00084
Os13 -0.00329 0.00168 0.00797
Os14 -0.00229 0.00128 0.00153
Os15 0.00117 0.00280 0.00095
Os16 -0.00152 0.00077 0.00011
Os17 0.00140 -0.00128 -0.00016
Os18 -0.00052 -0.00312 -0.00058
Os19 -0.00217 0.00100 0.00038
Os20 -0.01298 -0.00174 0.00075
Os21 0.00576 0.00123 -0.00258
Os22 0.00057 -0.00176 -0.00447
Os23 -0.01164 0.00407 0.00920
Os24 -0.00349 0.00479 0.00363
Os25 -0.00706 0.00222 -0.00732
Os26 -0.00069 -0.00167 0.00032
Os27 -0.00686 -0.00033 0.00044
Os28 0.00459 -0.00027 -0.00138
Os29 -0.00193 -0.00659 0.00052
Os30 -0.00360 0.00004 0.00205
Os31 -0.00060 -0.00172 -0.00220
Os32 -0.01157 0.00353 0.00433
Os33 -0.08283 -0.00139 0.03123
Os34 0.30302 -0.00655 0.00149
Os35 -0.04922 0.00243 -0.04144
Os36 -0.00433 -0.00040 -0.00030
Os37 -0.00096 0.00250 -0.00123
Os38 -0.00133 0.00026 0.00126
Os39 0.00387 -0.00066 0.00037
Os40 0.00013 -0.00206 -0.00021

Os34 moved by -0.00167 0.00000 0.01491
Pd1 0.00010 0.00107 0.00038
Pd2 -0.00205 -0.00317 -0.00069
Pd3 -0.00032 -0.00062 0.00022
Pd4 -0.00047 -0.00456 0.00033
Pd5 0.00344 -0.00330 0.00034
Pd6 0.00256 0.00187 -0.00175
Pd7 -0.00022 0.00252 0.00000
Pd8 -0.00346 0.00164 0.00018
Pd9 0.00046 -0.00076 0.00003
Pd10 -0.00035 0.00327 -0.00043
Pd11 0.00093 -0.00372 -0.00076
Pd12 -0.00025 0.00161 -0.00017
Pd13 -0.00320 -0.00141 -0.00102
Pd14 0.00015 -0.00183 0.00026
Pd15 -0.00014 0.00060 0.00020
Pd16 0.00027 0.00252 -0.00089
Pd17 0.00226 -0.00056 0.00139
Pd18 -0.00004 -0.00068 -0.00012
Pd19 -0.00176 0.00511 -0.00020
Pd20 -0.00177 -0.00103 -0.00064
Pd21 0.00049 0.00141 0.00068
Pd22 0.00010 -0.00175 0.00021
Pd23 0.00098 0.00367 0.00039
Pd24 0.00312 -0.00352 0.00021
Os1 -0.00251 0.00066 -0.00338
Os2 0.04313 -0.00061 0.04226
Os3 -0.00565 -0.00006 0.04413
Os4 -0.04630 -0.00079 0.02492
Os5 0.00128 0.00435 0.00042
Os6 -0.00103 -0.00171 -0.00100
Os7 0.00094 0.00054 0.00022
Os8 0.00044 -0.00018 0.00100
Os9 -0.00293 0.00035 -0.00443
Os10 0.00061 0.00190 -0.00269
Os11 -0.00167 -0.00250 0.00090
Os12 0.00109 -0.00153 0.00166
Os13 -0.00700 0.00046 0.06912
Os14 -0.00302 0.00120 0.00505
Os15 0.00036 0.00274 0.00012
Os16 -0.00064 0.00088 0.00152
Os17 0.00074 -0.00134 -0.00051
Os18 -0.00035 -0.00304 -0.00011
Os19 -0.00207 0.00097 0.00055
Os20 -0.00421 -0.00188 0.00377
Os21 0.00374 0.00123 0.00116
Os22 0.00207 -0.00177 -0.00337
Os23 -0.01305 0.00425 0.01076
Os24 -0.00368 0.00374 0.05327
Os25 0.00561 0.00241 0.01088
Os26 -0.00007 -0.00172 0.00118
Os27 -0.00113 -0.00036 -0.00071
Os28 0.00153 -0.00032 -0.00010
Os29 -0.00052 -0.00662 0.00006
Os30 -0.00356 0.00011 0.00255
Os31 0.00749 -0.00164 -0.00041
Os32 0.00358 0.00362 0.00342
Os33 -0.04386 -0.00440 0.02373
Os34 0.03211 0.00248 -0.31639
Os35 0.03570 0.00043 0.03331
Os36 -0.00144 -0.00040 -0.00054
Os37 -0.00057 0.00252 -0.00029
Os38 0.00153 0.00019 -0.00030
Os39 -0.00010 -0.00057 -0.00028
Os40 0.00258 -0.00195 0.00038

Os34 moved by 0.00167 0.00000 -0.01491
Pd1 -0.00001 0.00110 -0.00010
Pd2 -0.00235 -0.00309 -0.00125
Pd3 -0.00002 -0.00064 0.00025
Pd4 -0.00051 -0.00463 0.00031
Pd5 0.00364 -0.00343 0.00027
Pd6 0.00229 0.00187 -0.00172
Pd7 -0.00022 0.00241 0.00024
Pd8 -0.00332 0.00147 0.00047
Pd9 0.00051 -0.00068 0.00013
Pd10 -0.00009 0.00345 -0.00011
Pd11 0.00117 -0.00368 -0.00055
Pd12 -0.00042 0.00158 -0.00009
Pd13 -0.00319 -0.00152 -0.00118
Pd14 0.00009 -0.00183 0.00011
Pd15 -0.00039 0.00060 0.00018
Pd16 0.00073 0.00238 -0.00091
Pd17 0.00200 -0.00052 0.00450
Pd18 0.00021 -0.00075 -0.00006
Pd19 -0.00188 0.00501 -0.00034
Pd20 -0.00140 -0.00104 -0.00045
Pd21 0.00030 0.00152 0.00057
Pd22 -0.00027 -0.00167 0.00001
Pd23 0.00030 0.00374 -0.00027
Pd24 0.00307 -0.00350 0.00074
Os1 0.00316 0.00055 0.00347
Os2 -0.04580 -0.00083 -0.04361
Os3 0.00632 -0.00026 -0.05025
Os4 0.04746 -0.00058 -0.02414
Os5 0.00119 0.00456 -0.00058
Os6 0.00077 -0.00159 0.00135
Os7 0.00151 0.00055 0.00031
Os8 -0.00068 0.00008 -0.00033
Os9 -0.00279 0.00020 -0.00358
Os10 0.00223 0.00183 0.00322
Os11 0.00274 -0.00229 -0.00101
Os12 -0.00231 -0.00142 -0.00419
Os13 0.00766 0.00077 -0.06806
Os14 0.00083 0.00106 -0.00583
Os15 0.00087 0.00280 0.00128
Os16 0.00039 0.00066 -0.00105
Os17 0.00146 -0.00128 0.00104
Os18 0.00046 -0.00316 -0.00108
Os19 -0.00319 0.00091 -0.00070
Os20 0.00434 -0.00175 -0.00275
Os21 0.00508 0.00130 0.00023
Os22 -0.00103 -0.00178 0.00330
Os23 0.01001 0.00421 -0.01103
Os24 0.00462 0.00394 -0.04803
Os25 -0.00718 0.00250 -0.01077
Os26 -0.00030 -0.00159 0.00017
Os27 -0.00100 -0.00042 0.00162
Os28 0.00036 -0.00023 -0.00107
Os29 -0.00024 -0.00659 0.00084
Os30 -0.00371 0.00016 0.00303
Os31 -0.00212 -0.00149 0.00171
Os32 -0.00422 0.00342 -0.00361
Os33 0.04022 -0.00428 -0.02511
Os34 -0.03220 0.00207 0.31724
Os35 -0.03491 0.00029 -0.03256
Os36 -0.00078 -0.00044 -0.00010
Os37 -0.00075 0.00262 0.00000
Os38 -0.00013 0.00012 -0.00078
Os39 -0.00024 -0.00070 -0.00008
Os40 0.00165 -0.00210 0.00074

Os35 moved by 0.01499 -0.00058 0.00000
Pd1 0.00004 0.00111 0.00014
Pd2 -0.00217 -0.00305 -0.00106
Pd3 -0.00029 -0.00066 0.00022
Pd4 -0.00074 -0.00458 0.00038
Pd5 0.00382 -0.00333 0.00110
Pd6 0.00098 0.00185 -0.00256
Pd7 -0.00011 0.00250 0.00014
Pd8 -0.00326 0.00160 0.00012
Pd9 0.00050 -0.00070 0.00013
Pd10 -0.00021 0.00334 -0.00033
Pd11 0.00053 -0.00364 -0.00133
Pd12 -0.00033 0.00160 -0.00011
Pd13 -0.00320 -0.00152 -0.00097
Pd14 0.00015 -0.00184 0.00019
Pd15 -0.00037 0.00054 -0.00001
Pd16 0.00047 0.00242 -0.00098
Pd17 0.00093 -0.00054 0.00324
Pd18 0.00009 -0.00071 0.00009
Pd19 0.00024 0.00501 -0.00042
Pd20 -0.00161 -0.00101 -0.00031
Pd21 0.00038 0.00143 0.00057
Pd22 -0.00007 -0.00172 -0.00005
Pd23 0.00034 0.00365 0.00016
Pd24 0.00336 -0.00351 0.00070
Os1 0.00913 0.00080 -0.00894
Os2 0.00136 -0.00075 0.00460
Os3 0.00505 0.00014 0.00893
Os4 0.00403 -0.00175 -0.00160
Os5 0.00255 0.00446 -0.00042
Os6 0.00303 -0.00159 -0.00315
Os7 0.00775 0.00070 0.00099
Os8 -0.00434 -0.00014 -0.00105
Os9 -0.00196 0.00030 -0.00308
Os10 0.01206 0.00183 0.00057
Os11 0.00041 -0.00245 0.00091
Os12 0.00234 -0.00147 0.00069
Os13 0.00091 0.00051 -0.00256
Os14 0.00164 0.00004 -0.00823
Os15 0.00055 0.00288 0.00059
Os16 0.00231 0.00079 -0.00127
Os17 0.00223 -0.00132 0.00088
Os18 -0.00042 -0.00312 -0.00101
Os19 -0.00322 0.00091 0.00006
Os20 0.00020 -0.00174 0.00175
Os21 0.00362 0.00126 -0.00161
Os22 0.03796 -0.00240 0.05076
Os23 0.00063 0.00431 -0.00032
Os24 0.05171 0.00318 -0.04367
Os25 0.00302 0.00159 -0.00552
Os26 -0.00266 -0.00160 0.00087
Os27 0.00072 -0.00037 0.00202
Os28 0.01230 -0.00019 0.00056
Os29 -0.00416 -0.00662 0.00104
Os30 -0.00264 0.00008 0.00175
Os31 0.00619 -0.00156 0.00241
Os32 0.09733 0.00034 -0.03835
Os33 0.01228 -0.00439 -0.00547
Os34 0.04849 0.00011 0.03974
Os35 -0.32323 0.00953 0.00242
Os36 -0.00348 -0.00047 -0.00046
Os37 0.01138 0.00237 0.00414
Os38 0.00102 0.00024 -0.00071
Os39 0.00112 -0.00062 0.00135
Os40 0.00331 -0.00206 0.00131

Os35 moved by -0.01499 0.00058 0.00000
Pd1 0.00006 0.00106 0.00015
Pd2 -0.00224 -0.00321 -0.00088
Pd3 -0.00004 -0.00060 0.00025
Pd4 -0.00025 -0.00460 0.00025
Pd5 0.00325 -0.00340 -0.00051
Pd6 0.00387 0.00189 -0.00089
Pd7 -0.00034 0.00244 0.00011
Pd8 -0.00351 0.00151 0.00053
Pd9 0.00047 -0.00074 0.00004
Pd10 -0.00022 0.00337 -0.00020
Pd11 0.00157 -0.00376 0.00006
Pd12 -0.00035 0.00158 -0.00015
Pd13 -0.00319 -0.00142 -0.00124
Pd14 0.00010 -0.00181 0.00019
Pd15 -0.00015 0.00066 0.00040
Pd16 0.00053 0.00248 -0.00081
Pd17 0.00339 -0.00054 0.00260
Pd18 0.00007 -0.00072 -0.00027
Pd19 -0.00389 0.00511 -0.00010
Pd20 -0.00157 -0.00106 -0.00078
Pd21 0.00042 0.00150 0.00067
Pd22 -0.00010 -0.00170 0.00027
Pd23 0.00095 0.00376 -0.00004
Pd24 0.00281 -0.00350 0.00020
Os1 -0.00812 0.00041 0.00901
Os2 -0.00196 -0.00069 -0.00523
Os3 -0.00554 -0.00047 -0.00882
Os4 -0.00453 0.00035 0.00387
Os5 -0.00016 0.00445 0.00025
Os6 -0.00336 -0.00170 0.00333
Os7 -0.00537 0.00039 -0.00038
Os8 0.00428 0.00005 0.00173
Os9 -0.00379 0.00026 -0.00494
Os10 -0.00964 0.00190 -0.00001
Os11 0.00074 -0.00234 -0.00114
Os12 -0.00337 -0.00149 -0.00297
Os13 -0.00033 0.00074 0.00352
Os14 -0.00405 0.00223 0.00762
Os15 0.00071 0.00265 0.00080
Os16 -0.00252 0.00074 0.00176
Os17 -0.00003 -0.00130 -0.00037
Os18 0.00052 -0.00308 -0.00020
Os19 -0.00206 0.00097 -0.00018
Os20 -0.00068 -0.00190 -0.00061
Os21 0.00535 0.00128 0.00300
Os22 -0.03346 -0.00119 -0.04828
Os23 -0.00335 0.00414 -0.00037
Os24 -0.05455 0.00453 0.04550
Os25 -0.00476 0.00335 0.00441
Os26 0.00228 -0.00171 0.00047
Os27 -0.00262 -0.00041 -0.00103
Os28 -0.01075 -0.00037 -0.00180
Os29 0.00354 -0.00659 -0.00011
Os30 -0.00463 0.00019 0.00382
Os31 -0.00092 -0.00156 -0.00115
Os32 -0.08836 0.00646 0.03631
Os33 -0.01398 -0.00429 0.00407
Os34 -0.05417 0.00466 -0.04279
Os35 0.31968 -0.00878 -0.00229
Os36 0.00123 -0.00037 -0.00020
Os37 -0.01248 0.00278 -0.00428
Os38 0.00017 0.00007 -0.00038
Os39 -0.00129 -0.00066 -0.00170
Os40 0.00070 -0.00198 -0.00008

Os35 moved by -0.00167 0.00000 0.01491
Pd1 0.00009 0.00100 -0.00004
Pd2 -0.00220 -0.00312 -0.00095
Pd3 -0.00005 -0.00054 0.00013
Pd4 -0.00047 -0.00456 0.00034
Pd5 0.00370 -0.00337 0.00004
Pd6 0.00257 0.00188 -0.00156
Pd7 -0.00018 0.00247 0.00021
Pd8 -0.00326 0.00149 0.00044
Pd9 0.00045 -0.00073 0.00008
Pd10 -0.00028 0.00335 -0.00007
Pd11 0.00112 -0.00379 -0.00064
Pd12 -0.00037 0.00161 -0.00009
Pd13 -0.00313 -0.00148 -0.00098
Pd14 0.00013 -0.00178 0.00017
Pd15 -0.00009 0.00064 0.00013
Pd16 0.00058 0.00248 -0.00073
Pd17 0.00211 -0.00052 0.00282
Pd18 0.00006 -0.00070 -0.00014
Pd19 -0.00157 0.00502 0.00019
Pd20 -0.00163 -0.00102 -0.00074
Pd21 0.00033 0.00145 0.00064
Pd22 -0.00019 -0.00175 0.00004
Pd23 0.00032 0.00369 0.00007
Pd24 0.00288 -0.00350 0.00051
Os1 -0.00992 0.00055 0.01016
Os2 0.00016 -0.00077 -0.00254
Os3 0.00683 -0.00011 0.01139
Os4 -0.00570 -0.00059 0.04722
Os5 0.00103 0.00443 0.00046
Os6 -0.00003 -0.00174 -0.00349
Os7 0.00136 0.00057 0.00011
Os8 -0.00091 0.00001 -0.00028
Os9 -0.00329 0.00029 -0.00366
Os10 0.00050 0.00182 -0.00078
Os11 0.00261 -0.00243 0.00479
Os12 -0.00210 -0.00161 0.00042
Os13 -0.00297 0.00053 0.00564
Os14 -0.00778 0.00113 0.06818
Os15 0.00064 0.00281 0.00088
Os16 -0.00005 0.00083 0.00198
Os17 0.00153 -0.00126 0.00072
Os18 0.00050 -0.00314 -0.00082
Os19 -0.00243 0.00098 -0.00060
Os20 0.00093 -0.00186 0.00039
Os21 0.00465 0.00130 0.00064
Os22 0.04661 -0.00184 0.04079
Os23 -0.00389 0.00431 -0.00347
Os24 -0.05097 0.00379 0.02767
Os25 -0.00720 0.00263 0.05149
Os26 -0.00014 -0.00165 0.00078
Os27 0.00376 -0.00043 -0.00179
Os28 0.00000 -0.00038 -0.00179
Os29 0.00095 -0.00659 0.00047
Os30 -0.00379 0.00006 0.00311
Os31 0.00242 -0.00155 0.00001
Os32 -0.04415 0.00361 0.02701
Os33 0.00280 -0.00429 0.00366
Os34 0.03562 0.00227 0.03282
Os35 0.03747 0.00031 -0.32436
Os36 -0.00132 -0.00040 -0.00028
Os37 -0.00644 0.00262 0.00372
Os38 0.00023 0.00010 -0.00133
Os39 -0.00007 -0.00059 0.00011
Os40 0.00162 -0.00195 0.00071

Os35 moved by 0.00167 0.00000 -0.01491
Pd1 0.00001 0.00117 0.00034
Pd2 -0.00221 -0.00314 -0.00096
Pd3 -0.00029 -0.00073 0.00033
Pd4 -0.00050 -0.00462 0.00028
Pd5 0.00337 -0.00337 0.00058
Pd6 0.00228 0.00186 -0.00186
Pd7 -0.00028 0.00246 0.00003
Pd8 -0.00353 0.00162 0.00021
Pd9 0.00052 -0.00071 0.00008
Pd10 -0.00017 0.00337 -0.00048
Pd11 0.00100 -0.00361 -0.00063
Pd12 -0.00030 0.00158 -0.00017
Pd13 -0.00327 -0.00146 -0.00123
Pd14 0.00010 -0.00188 0.00021
Pd15 -0.00042 0.00056 0.00026
Pd16 0.00042 0.00242 -0.00108
Pd17 0.00217 -0.00056 0.00300
Pd18 0.00011 -0.00072 -0.00004
Pd19 -0.00207 0.00510 -0.00074
Pd20 -0.00156 -0.00105 -0.00034
Pd21 0.00048 0.00148 0.00060
Pd22 0.00002 -0.00167 0.00020
Pd23 0.00098 0.00371 0.00004
Pd24 0.00330 -0.00351 0.00044
Os1 0.01117 0.00066 -0.01052
Os2 -0.00031 -0.00066 0.00214
Os3 -0.00744 -0.00023 -0.01185
Os4 0.00589 -0.00077 -0.05196
Os5 0.00137 0.00447 -0.00061
Os6 -0.00081 -0.00156 0.00390
Os7 0.00109 0.00051 0.00050
Os8 0.00091 -0.00011 0.00094
Os9 -0.00246 0.00027 -0.00445
Os10 0.00180 0.00191 0.00128
Os11 -0.00117 -0.00237 -0.00438
Os12 0.00128 -0.00135 -0.00266
Os13 0.00323 0.00072 -0.00420
Os14 0.00537 0.00113 -0.06863
Os15 0.00057 0.00273 0.00054
Os16 -0.00034 0.00072 -0.00152
Os17 0.00070 -0.00136 -0.00015
Os18 -0.00037 -0.00306 -0.00039
Os19 -0.00276 0.00090 0.00049
Os20 -0.00159 -0.00178 0.00088
Os21 0.00437 0.00123 0.00066
Os22 -0.04313 -0.00171 -0.04007
Os23 0.00146 0.00415 0.00280
Os24 0.05058 0.00388 -0.02810
Os25 0.00456 0.00230 -0.04587
Os26 -0.00033 -0.00166 0.00055
Os27 -0.00597 -0.00034 0.00279
Os28 0.00169 -0.00018 0.00054
Os29 -0.00159 -0.00662 0.00045
Os30 -0.00348 0.00021 0.00244
Os31 0.00280 -0.00158 0.00128
Os32 0.04635 0.00344 -0.02681
Os33 -0.00345 -0.00439 -0.00500
Os34 -0.03834 0.00228 -0.03343
Os35 -0.03874 0.00040 0.32325
Os36 -0.00097 -0.00045 -0.00034
Os37 0.00448 0.00252 -0.00399
Os38 0.00112 0.00022 0.00037
Os39 -0.00007 -0.00068 -0.00053
Os40 0.00240 -0.00208 0.00055

Os36 moved by 0.01499 -0.00058 0.00000
Pd1 -0.00002 0.00119 0.00004
Pd2 0.00267 -0.00308 -0.00423
Pd3 -0.00095 -0.00060 -0.00054
Pd4 -0.00049 -0.00459 0.00046
Pd5 0.00373 -0.00339 0.00010
Pd6 0.00240 0.00180 -0.00175
Pd7 -0.00022 0.00234 0.00011
Pd8 0.00199 0.00156 -0.00175
Pd9 0.00169 -0.00069 -0.00075
Pd10 -0.00025 0.00340 -0.00012
Pd11 0.00098 -0.00365 -0.00048
Pd12 0.00062 0.00166 0.00001
Pd13 -0.00319 -0.00156 -0.00071
Pd14 0.00054 -0.00195 0.00053
Pd15 -0.00024 0.00049 0.00012
Pd16 0.00045 0.00244 -0.00081
Pd17 0.00214 -0.00050 0.00274
Pd18 -0.00026 -0.00072 -0.00031
Pd19 0.06373 0.00369 0.03395
Pd20 -0.00092 -0.00093 -0.00042
Pd21 -0.00017 0.00133 0.00066
Pd22 0.00012 -0.00161 0.00024
Pd23 0.00067 0.00365 0.00003
Pd24 0.00304 -0.00341 0.00026
Os1 -0.00293 0.00062 0.00055
Os2 0.00044 -0.00074 -0.00023
Os3 -0.00026 -0.00020 0.00000
Os4 -0.00172 -0.00068 0.00038
Os5 -0.00138 0.00359 -0.01896
Os6 0.00923 -0.00165 0.00210
Os7 0.00425 0.00050 0.00064
Os8 0.04488 -0.00061 0.05585
Os9 0.02505 -0.00061 -0.01711
Os10 0.00091 0.00185 0.00104
Os11 0.00066 -0.00235 -0.00080
Os12 -0.00064 -0.00140 -0.00088
Os13 -0.00032 0.00076 0.00054
Os14 -0.00130 0.00111 -0.00010
Os15 0.00445 0.00188 -0.00336
Os16 0.00030 0.00076 0.00100
Os17 0.00441 -0.00117 -0.00045
Os18 0.00130 -0.00318 0.00062
Os19 0.00021 0.00097 -0.01143
Os20 -0.00047 -0.00177 0.00002
Os21 0.00429 0.00133 0.00107
Os22 -0.00219 -0.00176 -0.00079
Os23 -0.00118 0.00412 -0.00084
Os24 -0.00013 0.00377 0.00012
Os25 0.00100 0.00247 -0.00042
Os26 -0.00051 -0.00240 0.00656
Os27 0.00331 -0.00034 0.00142
Os28 0.00500 -0.00031 -0.00332
Os29 0.01045 -0.00650 -0.00921
Os30 -0.00151 0.00020 0.01097
Os31 0.00264 -0.00159 0.00065
Os32 0.00194 0.00353 0.00094
Os33 -0.00122 -0.00432 -0.00119
Os34 0.00314 0.00222 -0.00007
Os35 -0.00301 0.00032 -0.00035
Os36 -0.30378 0.00832 -0.01040
Os37 -0.00145 0.00261 -0.00132
Os38 0.01289 0.00014 0.00501
Os39 0.10280 -0.00426 -0.03639
Os40 0.00239 -0.00207 0.00081

Os36 moved by -0.01499 0.00058 0.00000
Pd1 0.00011 0.00098 0.00025
Pd2 -0.00690 -0.00318 0.00228
Pd3 0.00066 -0.00067 0.00098
Pd4 -0.00048 -0.00459 0.00017
Pd5 0.00334 -0.00334 0.00050
Pd6 0.00245 0.00194 -0.00170
Pd7 -0.00023 0.00260 0.00013
Pd8 -0.00868 0.00155 0.00233
Pd9 -0.00072 -0.00076 0.00091
Pd10 -0.00019 0.00332 -0.00043
Pd11 0.00111 -0.00375 -0.00081
Pd12 -0.00130 0.00152 -0.00025
Pd13 -0.00321 -0.00137 -0.00152
Pd14 -0.00029 -0.00171 -0.00015
Pd15 -0.00028 0.00071 0.00027
Pd16 0.00054 0.00246 -0.00098
Pd17 0.00218 -0.00058 0.00314
Pd18 0.00040 -0.00071 0.00012
Pd19 -0.06395 0.00628 -0.03251
Pd20 -0.00218 -0.00115 -0.00058
Pd21 0.00096 0.00160 0.00059
Pd22 -0.00029 -0.00181 -0.00001
Pd23 0.00061 0.00376 0.00010
Pd24 0.00312 -0.00360 0.00065
Os1 0.00345 0.00060 -0.00048
Os2 -0.00110 -0.00070 -0.00038
Os3 0.00005 -0.00013 0.00012
Os4 0.00126 -0.00069 0.00050
Os5 0.00343 0.00529 0.01952
Os6 -0.00921 -0.00165 -0.00171
Os7 -0.00223 0.00059 -0.00011
Os8 -0.04846 0.00055 -0.05794
Os9 -0.02759 0.00114 0.00786
Os10 0.00150 0.00188 -0.00039
Os11 0.00059 -0.00244 0.00072
Os12 -0.00034 -0.00157 -0.00132
Os13 0.00092 0.00049 0.00047
Os14 -0.00118 0.00115 -0.00037
Os15 -0.00314 0.00365 0.00487
Os16 -0.00064 0.00078 -0.00051
Os17 -0.00220 -0.00145 0.00092
Os18 -0.00131 -0.00302 -0.00179
Os19 -0.00553 0.00091 0.01092
Os20 -0.00006 -0.00187 0.00108
Os21 0.00475 0.00120 0.00033
Os22 0.00362 -0.00179 0.00090
Os23 -0.00134 0.00434 0.00009
Os24 0.00161 0.00390 -0.00063
Os25 -0.00291 0.00245 0.00003
Os26 -0.00014 -0.00087 -0.00619
Os27 -0.00529 -0.00043 -0.00052
Os28 -0.00353 -0.00024 0.00231
Os29 -0.01129 -0.00670 0.01015
Os30 -0.00558 0.00005 -0.00513
Os31 0.00272 -0.00153 0.00066
Os32 -0.00211 0.00352 -0.00085
Os33 -0.00009 -0.00436 -0.00034
Os34 -0.00331 0.00235 -0.00013
Os35 0.00170 0.00039 0.00054
Os36 0.30918 -0.00927 0.00960
Os37 0.00017 0.00254 0.00111
Os38 -0.01180 0.00017 -0.00626
Os39 -0.11303 0.00326 0.03847
Os40 0.00167 -0.00197 0.00040

Os36 moved by -0.00167 0.00000 0.01491
Pd1 0.00000 0.00113 0.00037
Pd2 -0.00045 -0.00311 0.00124
Pd3 -0.00023 -0.00068 0.00017
Pd4 -0.00035 -0.00449 -0.00001
Pd5 0.00355 -0.00343 0.00052
Pd6 0.00221 0.00184 -0.00181
Pd7 -0.00067 0.00245 0.00008
Pd8 -0.00927 0.00157 0.00331
Pd9 -0.00056 -0.00066 0.00039
Pd10 -0.00013 0.00332 -0.00037
Pd11 0.00081 -0.00367 -0.00068
Pd12 -0.00012 0.00157 -0.00025
Pd13 -0.00395 -0.00150 -0.00270
Pd14 0.00098 -0.00193 0.00110
Pd15 -0.00025 0.00064 0.00022
Pd16 0.00055 0.00250 -0.00109
Pd17 0.00258 -0.00060 0.00271
Pd18 -0.00016 -0.00065 0.00004
Pd19 0.03201 0.00506 0.01666
Pd20 -0.00095 -0.00099 -0.00181
Pd21 0.00064 0.00142 0.00075
Pd22 -0.00003 -0.00179 0.00039
Pd23 0.00094 0.00370 0.00022
Pd24 0.00314 -0.00357 0.00070
Os1 0.00100 0.00055 -0.00072
Os2 -0.00032 -0.00076 0.00029
Os3 -0.00052 -0.00016 0.00021
Os4 -0.00126 -0.00069 0.00115
Os5 -0.00034 0.00438 0.06059
Os6 0.00006 -0.00161 0.00011
Os7 0.00696 0.00052 -0.00398
Os8 0.04642 0.00002 0.04283
Os9 -0.04010 0.00028 0.00909
Os10 0.00157 0.00185 0.00038
Os11 0.00203 -0.00242 -0.00002
Os12 -0.00093 -0.00136 -0.00092
Os13 0.00122 0.00069 -0.00033
Os14 -0.00140 0.00109 0.00054
Os15 -0.00693 0.00289 0.05883
Os16 0.00061 0.00084 0.00164
Os17 0.00191 -0.00125 0.00261
Os18 -0.00069 -0.00312 0.00429
Os19 -0.00355 0.00097 0.00674
Os20 -0.00010 -0.00180 0.00094
Os21 0.00438 0.00141 0.00071
Os22 0.00222 -0.00183 0.00069
Os23 -0.00197 0.00426 -0.00077
Os24 0.00156 0.00377 0.00012
Os25 -0.00158 0.00251 -0.00059
Os26 -0.00277 -0.00192 0.04703
Os27 -0.00264 -0.00041 -0.00079
Os28 -0.00111 -0.00041 -0.00102
Os29 -0.01893 -0.00666 0.01092
Os30 0.00182 0.00007 0.01177
Os31 0.00236 -0.00167 -0.00012
Os32 -0.00189 0.00364 0.00083
Os33 0.00022 -0.00434 -0.00088
Os34 -0.00053 0.00227 -0.00033
Os35 -0.00048 0.00029 0.00018
Os36 0.02338 -0.00015 -0.29583
Os37 -0.00070 0.00247 0.00076
Os38 -0.00731 0.00016 0.00298
Os39 -0.03356 -0.00054 0.01956
Os40 0.00161 -0.00193 0.00037

Os36 moved by 0.00167 0.00000 -0.01491
Pd1 0.00009 0.00104 -0.00009
Pd2 -0.00409 -0.00315 -0.00323
Pd3 -0.00010 -0.00059 0.00030
Pd4 -0.00062 -0.00470 0.00065
Pd5 0.00351 -0.00330 0.00008
Pd6 0.00266 0.00190 -0.00163
Pd7 0.00022 0.00248 0.00016
Pd8 0.00259 0.00154 -0.00273
Pd9 0.00155 -0.00079 -0.00023
Pd10 -0.00031 0.00341 -0.00019
Pd11 0.00129 -0.00373 -0.00060
Pd12 -0.00057 0.00161 -0.00002
Pd13 -0.00246 -0.00144 0.00052
Pd14 -0.00076 -0.00173 -0.00075
Pd15 -0.00027 0.00056 0.00017
Pd16 0.00044 0.00241 -0.00071
Pd17 0.00176 -0.00047 0.00314
Pd18 0.00034 -0.00078 -0.00021
Pd19 -0.03461 0.00507 -0.01692
Pd20 -0.00205 -0.00108 0.00080
Pd21 0.00012 0.00152 0.00049
Pd22 -0.00014 -0.00164 -0.00016
Pd23 0.00035 0.00371 -0.00009
Pd24 0.00304 -0.00344 0.00021
Os1 -0.00029 0.00066 0.00080
Os2 -0.00037 -0.00068 -0.00092
Os3 0.00036 -0.00017 -0.00014
Os4 0.00080 -0.00069 -0.00026
Os5 0.00341 0.00452 -0.06657
Os6 -0.00041 -0.00169 0.00015
Os7 -0.00482 0.00057 0.00456
Os8 -0.04885 -0.00011 -0.04296
Os9 0.03575 0.00028 -0.01729
Os10 0.00083 0.00188 0.00022
Os11 -0.00091 -0.00237 -0.00008
Os12 -0.00003 -0.00160 -0.00130
Os13 -0.00059 0.00056 0.00139
Os14 -0.00108 0.00118 -0.00104
Os15 0.00821 0.00265 -0.05774
Os16 -0.00084 0.00070 -0.00118
Os17 0.00038 -0.00137 -0.00214
Os18 0.00052 -0.00308 -0.00605
Os19 -0.00122 0.00090 -0.00741
Os20 -0.00045 -0.00184 0.00020
Os21 0.00466 0.00112 0.00065
Os22 -0.00078 -0.00172 -0.00061
Os23 -0.00055 0.00420 0.00005
Os24 -0.00008 0.00391 -0.00062
Os25 -0.00039 0.00241 0.00021
Os26 0.00209 -0.00139 -0.03961
Os27 0.00053 -0.00037 0.00180
Os28 0.00308 -0.00015 -0.00019
Os29 0.01780 -0.00655 -0.00961
Os30 -0.00889 0.00019 -0.00593
Os31 0.00295 -0.00145 0.00141
Os32 0.00175 0.00341 -0.00074
Os33 -0.00149 -0.00434 -0.00060
Os34 0.00022 0.00229 0.00013
Os35 -0.00075 0.00042 0.00005
Os36 -0.02495 -0.00070 0.29667
Os37 -0.00074 0.00268 -0.00107
Os38 0.00926 0.00014 -0.00414
Os39 0.03147 -0.00072 -0.01994
Os40 0.00243 -0.00211 0.00086

Os37 moved by 0.01499 -0.00058 0.00000
Pd1 0.00002 0.00106 0.00007
Pd2 -0.00166 -0.00313 -0.00074
Pd3 -0.00026 -0.00060 0.00054
Pd4 -0.00041 -0.00462 0.00038
Pd5 0.00328 -0.00341 0.00005
Pd6 0.00230 0.00182 -0.00152
Pd7 -0.00041 0.00248 0.00016
Pd8 -0.00331 0.00162 0.00055
Pd9 0.00057 -0.00074 0.00012
Pd10 -0.00017 0.00337 -0.00044
Pd11 0.00102 -0.00374 -0.00023
Pd12 -0.00029 0.00159 -0.00021
Pd13 -0.00258 -0.00146 -0.00111
Pd14 -0.00004 -0.00181 0.00005
Pd15 -0.00015 0.00065 0.00018
Pd16 0.00037 0.00245 -0.00062
Pd17 0.00225 -0.00052 0.00280
Pd18 0.00023 -0.00071 -0.00016
Pd19 -0.00187 0.00513 0.00063
Pd20 -0.00096 -0.00106 -0.00063
Pd21 0.00045 0.00149 0.00069
Pd22 -0.00017 -0.00175 0.00014
Pd23 0.00088 0.00376 -0.00017
Pd24 0.00366 -0.00354 0.00022
Os1 0.00630 0.00087 0.00862
Os2 -0.00411 -0.00067 0.00046
Os3 0.00632 -0.00021 0.00130
Os4 0.00003 -0.00068 0.00474
Os5 0.00725 0.00441 0.00307
Os6 0.00456 -0.00267 -0.00262
Os7 0.01162 0.00063 -0.00841
Os8 0.00094 0.00010 -0.00261
Os9 -0.00667 0.00025 -0.00644
Os10 -0.00075 0.00184 0.00018
Os11 -0.00026 -0.00245 -0.00209
Os12 0.00007 -0.00144 0.00004
Os13 0.00051 0.00068 0.00000
Os14 0.00174 0.00113 0.00130
Os15 0.00042 0.00278 0.00106
Os16 0.00397 -0.00026 -0.00712
Os17 0.00158 -0.00146 0.00078
Os18 0.00372 -0.00300 -0.00218
Os19 -0.00210 0.00084 -0.00067
Os20 -0.00446 -0.00185 -0.00005
Os21 0.00701 0.00132 0.00072
Os22 0.05361 -0.00239 -0.04621
Os23 -0.00444 0.00406 -0.00186
Os24 0.01297 0.00390 0.00050
Os25 -0.00001 0.00254 0.00039
Os26 0.01196 -0.00164 0.00102
Os27 0.00437 -0.00123 -0.00488
Os28 0.03540 -0.00090 0.04822
Os29 0.00013 -0.00658 0.00242
Os30 -0.00863 0.00010 0.00232
Os31 0.00377 -0.00160 0.00128
Os32 0.05304 0.00147 0.04355
Os33 0.00211 -0.00440 -0.00098
Os34 0.00014 0.00229 0.00001
Os35 0.01115 0.00024 -0.00403
Os36 -0.00195 -0.00030 -0.00042
Os37 -0.32229 0.01156 0.00323
Os38 0.09315 -0.00283 -0.03962
Os39 0.01395 -0.00087 0.00426
Os40 0.00112 -0.00188 -0.00003

Os37 moved by -0.01499 0.00058 0.00000
Pd1 0.00008 0.00111 0.00022
Pd2 -0.00275 -0.00314 -0.00118
Pd3 -0.00008 -0.00066 -0.00008
Pd4 -0.00058 -0.00456 0.00025
Pd5 0.00379 -0.00331 0.00054
Pd6 0.00256 0.00192 -0.00193
Pd7 -0.00004 0.00246 0.00009
Pd8 -0.00347 0.00149 0.00009
Pd9 0.00040 -0.00070 0.00005
Pd10 -0.00028 0.00335 -0.00009
Pd11 0.00107 -0.00367 -0.00105
Pd12 -0.00039 0.00159 -0.00004
Pd13 -0.00383 -0.00148 -0.00110
Pd14 0.00028 -0.00185 0.00032
Pd15 -0.00036 0.00055 0.00020
Pd16 0.00062 0.00245 -0.00118
Pd17 0.00207 -0.00056 0.00307
Pd18 -0.00007 -0.00073 -0.00002
Pd19 -0.00176 0.00499 -0.00116
Pd20 -0.00221 -0.00101 -0.00046
Pd21 0.00036 0.00145 0.00055
Pd22 0.00000 -0.00168 0.00008
Pd23 0.00041 0.00365 0.00030
Pd24 0.00250 -0.00347 0.00070
Os1 -0.00581 0.00035 -0.00853
Os2 0.00349 -0.00077 -0.00110
Os3 -0.00662 -0.00013 -0.00121
Os4 -0.00047 -0.00069 -0.00387
Os5 -0.00481 0.00449 -0.00317
Os6 -0.00504 -0.00065 0.00439
Os7 -0.00891 0.00044 0.00896
Os8 -0.00113 -0.00020 0.00325
Os9 0.00098 0.00031 -0.00162
Os10 0.00322 0.00188 0.00043
Os11 0.00141 -0.00234 0.00195
Os12 -0.00101 -0.00152 -0.00227
Os13 0.00007 0.00057 0.00103
Os14 -0.00426 0.00112 -0.00185
Os15 0.00086 0.00276 0.00031
Os16 -0.00426 0.00182 0.00739
Os17 0.00059 -0.00117 -0.00048
Os18 -0.00349 -0.00319 0.00097
Os19 -0.00318 0.00104 0.00057
Os20 0.00390 -0.00179 0.00117
Os21 0.00203 0.00122 0.00068
Os22 -0.05658 -0.00112 0.04861
Os23 0.00184 0.00440 0.00114
Os24 -0.01148 0.00378 -0.00101
Os25 -0.00214 0.00237 -0.00071
Os26 -0.01255 -0.00167 0.00031
Os27 -0.00628 0.00047 0.00526
Os28 -0.03095 0.00030 -0.04707
Os29 -0.00062 -0.00663 -0.00141
Os30 0.00144 0.00017 0.00329
Os31 0.00158 -0.00152 0.00003
Os32 -0.05909 0.00581 -0.04641
Os33 -0.00337 -0.00428 -0.00053
Os34 -0.00039 0.00227 -0.00023
Os35 -0.01271 0.00046 0.00428
Os36 -0.00033 -0.00055 -0.00029
Os37 0.31967 -0.00637 -0.00344
Os38 -0.08302 0.00288 0.03633
Os39 -0.01386 -0.00039 -0.00457
Os40 0.00293 -0.00215 0.00126

Os37 moved by -0.00167 0.00000 0.01491
Pd1 0.00001 0.00104 0.00009
Pd2 -0.00238 -0.00313 -0.00082
Pd3 -0.00012 -0.00059 0.00021
Pd4 -0.00040 -0.00457 0.00016
Pd5 0.00359 -0.00332 0.00017
Pd6 0.00249 0.00182 -0.00162
Pd7 -0.00009 0.00248 0.00016
Pd8 -0.00348 0.00154 0.00010
Pd9 0.00051 -0.00075 0.00008
Pd10 -0.00030 0.00330 -0.00006
Pd11 0.00102 -0.00372 -0.00056
Pd12 -0.00043 0.00159 -0.00011
Pd13 -0.00326 -0.00146 -0.00126
Pd14 0.00010 -0.00177 0.00020
Pd15 -0.00025 0.00069 0.00015
Pd16 0.00066 0.00241 -0.00086
Pd17 0.00196 -0.00051 0.00305
Pd18 0.00011 -0.00074 0.00000
Pd19 -0.00190 0.00502 -0.00021
Pd20 -0.00146 -0.00105 -0.00049
Pd21 0.00039 0.00146 0.00049
Pd22 -0.00009 -0.00174 0.00008
Pd23 0.00040 0.00370 0.00016
Pd24 0.00269 -0.00344 0.00040
Os1 0.00752 0.00073 0.01131
Os2 -0.00029 -0.00070 0.00003
Os3 -0.00033 -0.00017 -0.00119
Os4 0.00093 -0.00071 -0.00220
Os5 0.00102 0.00449 -0.00045
Os6 -0.00524 -0.00160 0.04831
Os7 -0.00852 0.00060 0.01014
Os8 0.00073 -0.00015 -0.00359
Os9 -0.00337 0.00030 -0.00413
Os10 0.00205 0.00190 0.00089
Os11 -0.00140 -0.00246 0.00448
Os12 -0.00147 -0.00155 -0.00211
Os13 -0.00019 0.00061 0.00129
Os14 -0.00261 0.00110 0.00096
Os15 0.00088 0.00279 0.00117
Os16 -0.00641 0.00068 0.06715
Os17 0.00023 -0.00128 0.00545
Os18 0.00054 -0.00309 0.00135
Os19 -0.00165 0.00089 0.00006
Os20 -0.00048 -0.00185 0.00067
Os21 0.00452 0.00126 0.00052
Os22 -0.05232 -0.00174 0.03013
Os23 -0.00126 0.00425 -0.00050
Os24 0.00014 0.00381 -0.00071
Os25 -0.00376 0.00244 -0.00457
Os26 0.00122 -0.00182 -0.00026
Os27 -0.00894 -0.00040 0.05378
Os28 0.04655 -0.00022 0.03767
Os29 0.00243 -0.00651 -0.00209
Os30 -0.00400 0.00025 0.00318
Os31 0.00344 -0.00153 0.00023
Os32 0.03818 0.00356 0.03421
Os33 0.00032 -0.00435 -0.00019
Os34 0.00088 0.00222 -0.00010
Os35 0.00253 0.00039 0.00495
Os36 -0.00220 -0.00044 0.00043
Os37 0.03842 0.00257 -0.32719
Os38 -0.04567 0.00009 0.02852
Os39 -0.00398 -0.00057 0.00179
Os40 0.00178 -0.00205 0.00107

Os37 moved by 0.00167 0.00000 -0.01491
Pd1 0.00008 0.00113 0.00020
Pd2 -0.00203 -0.00313 -0.00112
Pd3 -0.00021 -0.00067 0.00025
Pd4 -0.00058 -0.00462 0.00047
Pd5 0.00348 -0.00341 0.00043
Pd6 0.00235 0.00191 -0.00183
Pd7 -0.00035 0.00245 0.00009
Pd8 -0.00331 0.00157 0.00053
Pd9 0.00045 -0.00070 0.00009
Pd10 -0.00014 0.00342 -0.00048
Pd11 0.00108 -0.00368 -0.00072
Pd12 -0.00025 0.00160 -0.00015
Pd13 -0.00314 -0.00148 -0.00096
Pd14 0.00014 -0.00189 0.00017
Pd15 -0.00027 0.00052 0.00023
Pd16 0.00033 0.00249 -0.00093
Pd17 0.00236 -0.00057 0.00280
Pd18 0.00006 -0.00069 -0.00017
Pd19 -0.00171 0.00511 -0.00032
Pd20 -0.00172 -0.00103 -0.00059
Pd21 0.00041 0.00147 0.00075
Pd22 -0.00007 -0.00169 0.00014
Pd23 0.00088 0.00371 -0.00003
Pd24 0.00348 -0.00357 0.00053
Os1 -0.00720 0.00048 -0.01175
Os2 -0.00052 -0.00074 -0.00065
Os3 0.00013 -0.00017 0.00128
Os4 -0.00100 -0.00066 0.00332
Os5 0.00136 0.00442 0.00033
Os6 0.00546 -0.00169 -0.05362
Os7 0.01148 0.00049 -0.00995
Os8 -0.00130 0.00005 0.00429
Os9 -0.00226 0.00026 -0.00394
Os10 0.00047 0.00183 -0.00024
Os11 0.00223 -0.00234 -0.00417
Os12 0.00046 -0.00140 -0.00013
Os13 0.00080 0.00063 -0.00024
Os14 0.00030 0.00116 -0.00146
Os15 0.00039 0.00274 0.00023
Os16 0.00623 0.00087 -0.06671
Os17 0.00213 -0.00134 -0.00457
Os18 -0.00055 -0.00310 -0.00253
Os19 -0.00357 0.00099 -0.00018
Os20 0.00001 -0.00179 0.00050
Os21 0.00448 0.00128 0.00085
Os22 0.05193 -0.00181 -0.02980
Os23 -0.00131 0.00422 -0.00025
Os24 0.00125 0.00386 0.00020
Os25 0.00188 0.00248 0.00420
Os26 -0.00153 -0.00149 0.00162
Os27 0.00609 -0.00038 -0.04670
Os28 -0.04300 -0.00033 -0.03822
Os29 -0.00322 -0.00671 0.00302
Os30 -0.00326 0.00002 0.00237
Os31 0.00195 -0.00159 0.00104
Os32 -0.04072 0.00347 -0.03462
Os33 -0.00160 -0.00433 -0.00137
Os34 -0.00125 0.00234 -0.00003
Os35 -0.00321 0.00032 -0.00462
Os36 0.00003 -0.00041 -0.00115
Os37 -0.03963 0.00259 0.32581
Os38 0.04937 0.00021 -0.02973
Os39 0.00311 -0.00070 -0.00195
Os40 0.00225 -0.00199 0.00012

Os38 moved by 0.01499 -0.00058 0.00000
Pd1 0.00002 0.00106 0.00023
Pd2 -0.00396 -0.00311 -0.00112
Pd3 0.00049 -0.00065 -0.00002
Pd4 -0.00069 -0.00461 0.00031
Pd5 0.00363 -0.00332 0.00035
Pd6 0.00260 0.00190 -0.00147
Pd7 -0.00021 0.00251 0.00023
Pd8 -0.00411 0.00154 -0.00010
Pd9 -0.00011 -0.00077 0.00019
Pd10 -0.00004 0.00334 -0.00019
Pd11 0.00096 -0.00370 -0.00071
Pd12 -0.00044 0.00160 -0.00031
Pd13 -0.00458 -0.00146 -0.00192
Pd14 0.00020 -0.00183 0.00052
Pd15 -0.00050 0.00061 0.00011
Pd16 0.00071 0.00250 -0.00101
Pd17 0.00250 -0.00055 0.00289
Pd18 -0.00001 -0.00067 -0.00011
Pd19 -0.00183 0.00513 -0.00067
Pd20 -0.00182 -0.00104 -0.00049
Pd21 -0.00011 0.00143 0.00015
Pd22 0.00002 -0.00174 0.00019
Pd23 0.00041 0.00369 -0.00002
Pd24 0.00256 -0.00354 0.00044
Os1 0.00134 0.00061 0.00094
Os2 -0.00222 -0.00072 0.00005
Os3 -0.00376 -0.00015 -0.00033
Os4 0.01152 -0.00059 0.00266
Os5 0.00264 0.00454 0.00008
Os6 0.03201 -0.00216 0.04708
Os7 0.00589 -0.00039 -0.00494
Os8 0.05302 -0.00070 -0.04784
Os9 0.00842 0.00022 -0.00359
Os10 0.00185 0.00185 0.00150
Os11 0.00331 -0.00239 -0.00195
Os12 -0.00095 -0.00148 -0.00111
Os13 0.00018 0.00064 -0.00012
Os14 -0.00061 0.00117 -0.00004
Os15 0.00341 0.00280 0.00186
Os16 -0.00095 0.00068 0.00102
Os17 0.00471 -0.00240 -0.00806
Os18 0.00086 -0.00321 -0.00190
Os19 -0.00162 0.00097 0.00040
Os20 0.00512 -0.00180 0.00166
Os21 0.00379 0.00126 0.00072
Os22 0.00149 -0.00186 -0.00229
Os23 0.00049 0.00440 -0.00038
Os24 -0.00379 0.00378 -0.00102
Os25 0.00684 0.00254 0.00071
Os26 0.00148 -0.00170 0.00445
Os27 0.00914 -0.00028 -0.00915
Os28 0.00402 -0.00115 -0.00399
Os29 0.00390 -0.00634 0.00917
Os30 0.00209 0.00015 0.00700
Os31 0.00272 -0.00152 -0.00012
Os32 0.01331 0.00346 0.00561
Os33 -0.00510 -0.00436 -0.00171
Os34 0.00186 0.00228 0.00096
Os35 -0.00016 0.00040 -0.00031
Os36 0.01140 -0.00059 -0.00731
Os37 0.08294 -0.00028 -0.03700
Os38 -0.31585 0.00914 0.00087
Os39 0.05804 -0.00297 0.04924
Os40 0.00154 -0.00214 -0.00032

Os38 moved by -0.01499 0.00058 0.00000
Pd1 0.00007 0.00111 0.00007
Pd2 -0.00045 -0.00316 -0.00081
Pd3 -0.00082 -0.00062 0.00047
Pd4 -0.00029 -0.00457 0.00031
Pd5 0.00343 -0.00340 0.00024
Pd6 0.00226 0.00183 -0.00199
Pd7 -0.00024 0.00243 0.00001
Pd8 -0.00267 0.00157 0.00074
Pd9 0.00109 -0.00067 -0.00003
Pd10 -0.00040 0.00338 -0.00035
Pd11 0.00114 -0.00371 -0.00058
Pd12 -0.00024 0.00159 0.00006
Pd13 -0.00183 -0.00148 -0.00031
Pd14 0.00003 -0.00183 -0.00014
Pd15 -0.00001 0.00059 0.00028
Pd16 0.00029 0.00240 -0.00079
Pd17 0.00182 -0.00053 0.00297
Pd18 0.00017 -0.00076 -0.00007
Pd19 -0.00186 0.00500 0.00012
Pd20 -0.00135 -0.00104 -0.00060
Pd21 0.00091 0.00151 0.00109
Pd22 -0.00019 -0.00168 0.00004
Pd23 0.00086 0.00372 0.00014
Pd24 0.00359 -0.00347 0.00047
Os1 -0.00091 0.00060 -0.00094
Os2 0.00156 -0.00071 -0.00068
Os3 0.00349 -0.00018 0.00043
Os4 -0.01185 -0.00079 -0.00172
Os5 -0.00002 0.00437 -0.00028
Os6 -0.03516 -0.00110 -0.04913
Os7 -0.00373 0.00144 0.00627
Os8 -0.04886 0.00058 0.04629
Os9 -0.01412 0.00034 -0.00439
Os10 0.00058 0.00187 -0.00089
Os11 -0.00215 -0.00240 0.00187
Os12 -0.00004 -0.00147 -0.00107
Os13 0.00043 0.00062 0.00112
Os14 -0.00188 0.00109 -0.00046
Os15 -0.00211 0.00274 -0.00043
Os16 0.00071 0.00087 -0.00036
Os17 -0.00254 -0.00024 0.00862
Os18 -0.00071 -0.00298 0.00072
Os19 -0.00362 0.00091 -0.00052
Os20 -0.00562 -0.00184 -0.00051
Os21 0.00521 0.00127 0.00065
Os22 0.00000 -0.00169 0.00246
Os23 -0.00298 0.00407 -0.00035
Os24 0.00518 0.00388 0.00056
Os25 -0.00876 0.00238 -0.00112
Os26 -0.00189 -0.00162 -0.00308
Os27 -0.01158 -0.00047 0.01010
Os28 -0.00224 0.00061 0.00144
Os29 -0.00432 -0.00687 -0.00828
Os30 -0.00932 0.00012 -0.00135
Os31 0.00263 -0.00161 0.00143
Os32 -0.01381 0.00358 -0.00560
Os33 0.00380 -0.00431 0.00021
Os34 -0.00215 0.00228 -0.00116
Os35 -0.00101 0.00031 0.00048
Os36 -0.01327 -0.00025 0.00657
Os37 -0.09323 0.00568 0.03890
Os38 0.31878 -0.00887 -0.00205
Os39 -0.05241 0.00148 -0.04665
Os40 0.00254 -0.00189 0.00151

Os38 moved by -0.00167 0.00000 0.01491
Pd1 0.00012 0.00104 0.00019
Pd2 -0.00189 -0.00308 -0.00062
Pd3 -0.00008 -0.00061 0.00022
Pd4 -0.00048 -0.00449 0.00034
Pd5 0.00358 -0.00333 0.00043
Pd6 0.00217 0.00178 -0.00174
Pd7 -0.00031 0.00250 0.00005
Pd8 -0.00360 0.00157 0.00047
Pd9 0.00035 -0.00073 0.00018
Pd10 -0.00029 0.00327 -0.00050
Pd11 0.00103 -0.00374 -0.00066
Pd12 -0.00039 0.00162 -0.00024
Pd13 -0.00307 -0.00145 -0.00115
Pd14 0.00014 -0.00188 0.00035
Pd15 -0.00018 0.00062 0.00027
Pd16 0.00036 0.00250 -0.00097
Pd17 0.00264 -0.00050 0.00289
Pd18 0.00019 -0.00065 -0.00008
Pd19 -0.00167 0.00505 -0.00107
Pd20 -0.00150 -0.00099 -0.00047
Pd21 0.00038 0.00140 0.00055
Pd22 -0.00001 -0.00184 0.00017
Pd23 0.00082 0.00372 0.00021
Pd24 0.00327 -0.00348 0.00055
Os1 0.00438 0.00056 -0.00293
Os2 -0.00015 -0.00071 -0.00010
Os3 0.00158 -0.00014 0.00021
Os4 -0.00052 -0.00072 -0.00055
Os5 -0.00127 0.00430 -0.00371
Os6 0.04444 -0.00157 0.03965
Os7 -0.00497 0.00048 0.04618
Os8 -0.04892 -0.00019 0.02651
Os9 -0.00324 0.00032 -0.00520
Os10 0.00052 0.00184 0.00092
Os11 0.00172 -0.00229 0.00227
Os12 -0.00103 -0.00144 -0.00058
Os13 0.00119 0.00063 0.00047
Os14 -0.00095 0.00118 -0.00049
Os15 -0.00151 0.00268 0.00341
Os16 0.00172 0.00082 0.00457
Os17 -0.00626 -0.00143 0.06946
Os18 -0.00257 -0.00293 0.00310
Os19 -0.00316 0.00099 -0.00065
Os20 -0.00056 -0.00185 0.00039
Os21 0.00430 0.00128 0.00083
Os22 0.00429 -0.00186 -0.00380
Os23 -0.00141 0.00429 -0.00057
Os24 0.00066 0.00376 -0.00073
Os25 -0.00222 0.00241 -0.00010
Os26 0.00020 -0.00180 -0.00251
Os27 -0.01317 -0.00031 0.01041
Os28 -0.00415 -0.00038 0.04815
Os29 0.00716 -0.00665 0.01134
Os30 -0.00392 0.00015 0.00246
Os31 0.00217 -0.00165 0.00091
Os32 -0.00583 0.00353 0.00410
Os33 -0.00001 -0.00432 -0.00119
Os34 -0.00221 0.00233 -0.00017
Os35 -0.00080 0.00033 -0.00080
Os36 0.00287 -0.00027 0.00462
Os37 -0.04941 0.00249 0.02901
Os38 0.03741 0.00039 -0.32017
Os39 0.03955 -0.00056 0.03567
Os40 0.00252 -0.00202 0.00023

Os38 moved by 0.00167 0.00000 -0.01491
Pd1 -0.00003 0.00112 0.00010
Pd2 -0.00255 -0.00318 -0.00131
Pd3 -0.00026 -0.00065 0.00024
Pd4 -0.00050 -0.00469 0.00029
Pd5 0.00349 -0.00339 0.00018
Pd6 0.00270 0.00195 -0.00169
Pd7 -0.00014 0.00243 0.00019
Pd8 -0.00319 0.00154 0.00017
Pd9 0.00062 -0.00072 -0.00001
Pd10 -0.00016 0.00344 -0.00004
Pd11 0.00106 -0.00366 -0.00063
Pd12 -0.00028 0.00157 -0.00001
Pd13 -0.00332 -0.00149 -0.00108
Pd14 0.00010 -0.00178 0.00003
Pd15 -0.00034 0.00057 0.00011
Pd16 0.00065 0.00239 -0.00083
Pd17 0.00167 -0.00058 0.00296
Pd18 -0.00004 -0.00078 -0.00011
Pd19 -0.00197 0.00507 0.00049
Pd20 -0.00169 -0.00109 -0.00060
Pd21 0.00045 0.00153 0.00069
Pd22 -0.00016 -0.00158 0.00006
Pd23 0.00047 0.00368 -0.00008
Pd24 0.00291 -0.00352 0.00037
Os1 -0.00368 0.00065 0.00292
Os2 -0.00044 -0.00073 -0.00054
Os3 -0.00178 -0.00019 -0.00014
Os4 0.00003 -0.00066 0.00146
Os5 0.00365 0.00460 0.00357
Os6 -0.04663 -0.00172 -0.04006
Os7 0.00800 0.00060 -0.05160
Os8 0.05056 0.00009 -0.02580
Os9 -0.00235 0.00023 -0.00293
Os10 0.00194 0.00190 -0.00027
Os11 -0.00043 -0.00250 -0.00227
Os12 0.00005 -0.00153 -0.00169
Os13 -0.00060 0.00063 0.00060
Os14 -0.00151 0.00109 -0.00008
Os15 0.00265 0.00285 -0.00203
Os16 -0.00222 0.00072 -0.00454
Os17 0.00845 -0.00120 -0.06906
Os18 0.00304 -0.00326 -0.00469
Os19 -0.00205 0.00089 0.00057
Os20 0.00002 -0.00179 0.00075
Os21 0.00473 0.00125 0.00055
Os22 -0.00225 -0.00169 0.00375
Os23 -0.00110 0.00417 -0.00017
Os24 0.00064 0.00392 0.00026
Os25 0.00020 0.00251 -0.00027
Os26 -0.00097 -0.00151 0.00357
Os27 0.01057 -0.00047 -0.00902
Os28 0.00516 -0.00018 -0.04372
Os29 -0.00749 -0.00656 -0.00993
Os30 -0.00331 0.00011 0.00306
Os31 0.00315 -0.00147 0.00041
Os32 0.00619 0.00352 -0.00393
Os33 -0.00121 -0.00436 -0.00033
Os34 0.00184 0.00223 -0.00001
Os35 -0.00039 0.00038 0.00084
Os36 -0.00561 -0.00058 -0.00531
Os37 0.04569 0.00266 -0.02922
Os38 -0.03611 -0.00009 0.32040
Os39 -0.03742 -0.00069 -0.03566
Os40 0.00150 -0.00202 0.00101

Os39 moved by 0.01499 -0.00058 0.00000
Pd1 -0.00012 0.00099 0.00039
Pd2 -0.00282 -0.00313 0.00010
Pd3 -0.00056 -0.00057 0.00049
Pd4 -0.00037 -0.00449 0.00017
Pd5 0.00348 -0.00334 0.00067
Pd6 0.00212 0.00184 -0.00171
Pd7 -0.00004 0.00257 -0.00008
Pd8 -0.00268 0.00158 -0.00004
Pd9 0.00086 -0.00074 0.00009
Pd10 -0.00050 0.00329 -0.00046
Pd11 0.00117 -0.00365 -0.00090
Pd12 -0.00043 0.00152 0.00024
Pd13 -0.00243 -0.00141 -0.00036
Pd14 0.00021 -0.00183 0.00013
Pd15 -0.00006 0.00062 0.00016
Pd16 0.00038 0.00243 -0.00093
Pd17 0.00210 -0.00068 0.00306
Pd18 0.00012 -0.00069 0.00002
Pd19 0.00514 0.00498 0.00258
Pd20 -0.00177 -0.00105 -0.00022
Pd21 0.00121 0.00145 0.00081
Pd22 -0.00029 -0.00170 0.00019
Pd23 0.00086 0.00366 0.00011
Pd24 0.00305 -0.00347 0.00053
Os1 0.00581 0.00058 0.00005
Os2 0.00006 -0.00060 -0.00049
Os3 0.00146 -0.00016 -0.00010
Os4 -0.00431 -0.00069 -0.00043
Os5 0.01066 0.00455 -0.00738
Os6 0.00135 -0.00161 0.00410
Os7 0.00690 0.00081 0.00839
Os8 0.00177 -0.00109 -0.00898
Os9 0.00488 0.00049 -0.01406
Os10 0.00134 0.00187 0.00039
Os11 0.00232 -0.00230 0.00033
Os12 -0.00107 -0.00155 -0.00143
Os13 0.00088 0.00069 0.00055
Os14 -0.00180 0.00111 0.00043
Os15 0.00073 0.00278 0.00270
Os16 0.00234 0.00083 0.00171
Os17 0.00149 -0.00138 -0.00176
Os18 0.00364 -0.00421 -0.00689
Os19 -0.00129 0.00101 -0.00018
Os20 -0.00214 -0.00182 0.00079
Os21 0.00475 0.00118 0.00010
Os22 0.01227 -0.00169 0.00175
Os23 -0.00076 0.00415 -0.00080
Os24 -0.00070 0.00385 -0.00028
Os25 -0.00542 0.00229 -0.00192
Os26 0.03124 -0.00211 0.04391
Os27 0.00084 -0.00040 0.00031
Os28 0.04974 -0.00082 -0.04586
Os29 0.00658 -0.00739 -0.00790
Os30 0.00192 0.00012 0.00160
Os31 0.00242 -0.00160 0.00095
Os32 0.00067 0.00345 0.00102
Os33 0.00380 -0.00436 -0.00005
Os34 -0.00411 0.00229 -0.00047
Os35 0.00059 0.00035 0.00021
Os36 0.11170 -0.00409 -0.02214
Os37 0.01303 0.00261 -0.00213
Os38 0.05304 -0.00210 0.04289
Os39 -0.32720 0.00873 0.00529
Os40 0.00196 -0.00191 0.00073

Os39 moved by -0.01499 0.00058 0.00000
Pd1 0.00022 0.00118 -0.00010
Pd2 -0.00160 -0.00313 -0.00204
Pd3 0.00023 -0.00069 -0.00002
Pd4 -0.00061 -0.00469 0.00046
Pd5 0.00359 -0.00339 -0.00009
Pd6 0.00274 0.00190 -0.00173
Pd7 -0.00041 0.00236 0.00032
Pd8 -0.00413 0.00153 0.00070
Pd9 0.00009 -0.00071 0.00008
Pd10 0.00006 0.00343 -0.00007
Pd11 0.00093 -0.00375 -0.00038
Pd12 -0.00024 0.00166 -0.00051
Pd13 -0.00406 -0.00153 -0.00189
Pd14 0.00002 -0.00182 0.00024
Pd15 -0.00047 0.00058 0.00023
Pd16 0.00063 0.00248 -0.00086
Pd17 0.00220 -0.00040 0.00280
Pd18 0.00004 -0.00075 -0.00020
Pd19 -0.00869 0.00515 -0.00302
Pd20 -0.00136 -0.00102 -0.00088
Pd21 -0.00041 0.00148 0.00043
Pd22 0.00012 -0.00172 0.00003
Pd23 0.00042 0.00375 0.00002
Pd24 0.00311 -0.00354 0.00039
Os1 -0.00524 0.00063 0.00001
Os2 -0.00071 -0.00084 -0.00011
Os3 -0.00166 -0.00018 0.00021
Os4 0.00387 -0.00068 0.00130
Os5 -0.00799 0.00435 0.00706
Os6 -0.00166 -0.00168 -0.00385
Os7 -0.00487 0.00027 -0.00776
Os8 -0.00198 0.00098 0.01152
Os9 -0.01053 0.00007 0.00602
Os10 0.00105 0.00186 0.00021
Os11 -0.00118 -0.00250 -0.00038
Os12 0.00011 -0.00140 -0.00082
Os13 -0.00030 0.00056 0.00050
Os14 -0.00065 0.00115 -0.00096
Os15 0.00059 0.00275 -0.00142
Os16 -0.00272 0.00071 -0.00129
Os17 0.00068 -0.00125 0.00221
Os18 -0.00347 -0.00200 0.00530
Os19 -0.00401 0.00087 0.00002
Os20 0.00160 -0.00182 0.00035
Os21 0.00427 0.00136 0.00129
Os22 -0.01080 -0.00186 -0.00176
Os23 -0.00177 0.00432 0.00005
Os24 0.00215 0.00382 -0.00024
Os25 0.00351 0.00264 0.00157
Os26 -0.02862 -0.00124 -0.04030
Os27 -0.00298 -0.00038 0.00067
Os28 -0.05238 0.00030 0.04699
Os29 -0.00691 -0.00579 0.00830
Os30 -0.00890 0.00015 0.00433
Os31 0.00291 -0.00152 0.00032
Os32 -0.00079 0.00360 -0.00087
Os33 -0.00508 -0.00432 -0.00147
Os34 0.00388 0.00228 0.00029
Os35 -0.00181 0.00036 -0.00007
Os36 -0.10417 0.00296 0.01914
Os37 -0.01480 0.00254 0.00187
Os38 -0.05740 0.00264 -0.04691
Os39 0.32422 -0.00995 -0.00579
Os40 0.00210 -0.00213 0.00054

Os39 moved by -0.00167 0.00000 0.01491
Pd1 0.00011 0.00101 -0.00004
Pd2 -0.00188 -0.00316 -0.00112
Pd3 -0.00075 -0.00049 0.00043
Pd4 -0.00050 -0.00456 0.00043
Pd5 0.00354 -0.00327 0.00028
Pd6 0.00255 0.00191 -0.00186
Pd7 -0.00012 0.00248 0.00023
Pd8 -0.00189 0.00152 -0.00021
Pd9 0.00056 -0.00076 -0.00021
Pd10 -0.00026 0.00335 -0.00018
Pd11 0.00108 -0.00379 -0.00060
Pd12 -0.00041 0.00160 -0.00006
Pd13 -0.00258 -0.00144 -0.00057
Pd14 0.00011 -0.00180 0.00011
Pd15 -0.00023 0.00062 0.00002
Pd16 0.00046 0.00242 -0.00078
Pd17 0.00186 -0.00045 0.00281
Pd18 0.00009 -0.00070 -0.00016
Pd19 -0.00157 0.00513 0.00049
Pd20 -0.00181 -0.00104 -0.00050
Pd21 0.00062 0.00146 0.00067
Pd22 -0.00011 -0.00169 0.00011
Pd23 0.00040 0.00355 -0.00023
Pd24 0.00294 -0.00347 0.00049
Os1 -0.00022 0.00067 -0.00137
Os2 -0.00033 -0.00071 0.00034
Os3 -0.00019 -0.00008 -0.00038
Os4 0.00140 -0.00066 0.00124
Os5 -0.01056 0.00449 0.01227
Os6 0.00120 -0.00164 -0.00359
Os7 0.00763 0.00050 0.01242
Os8 -0.00645 0.00002 0.05352
Os9 -0.00665 0.00018 -0.00095
Os10 0.00153 0.00189 0.00051
Os11 -0.00039 -0.00242 0.00032
Os12 -0.00107 -0.00153 -0.00136
Os13 -0.00029 0.00057 0.00116
Os14 -0.00108 0.00109 -0.00088
Os15 0.00204 0.00281 0.00333
Os16 -0.00118 0.00065 0.00150
Os17 -0.00128 -0.00143 0.00483
Os18 -0.00777 -0.00312 0.06448
Os19 -0.00249 0.00098 -0.00016
Os20 0.00077 -0.00184 0.00053
Os21 0.00418 0.00126 0.00061
Os22 0.00099 -0.00192 -0.00036
Os23 -0.00139 0.00431 0.00001
Os24 0.00027 0.00370 0.00041
Os25 -0.00135 0.00251 -0.00079
Os26 0.04264 -0.00159 0.05098
Os27 -0.00576 -0.00035 -0.00345
Os28 -0.05078 -0.00043 0.02944
Os29 -0.00557 -0.00655 0.05201
Os30 -0.00016 -0.00009 -0.00173
Os31 0.00310 -0.00154 0.00100
Os32 -0.00043 0.00351 -0.00042
Os33 -0.00151 -0.00434 -0.00073
Os34 -0.00024 0.00229 -0.00021
Os35 0.00072 0.00045 0.00054
Os36 -0.04925 -0.00047 0.01768
Os37 0.00248 0.00274 0.00262
Os38 0.04097 0.00029 0.03525
Os39 0.04178 -0.00053 -0.33048
Os40 0.00247 -0.00209 0.00030

Os39 moved by 0.00167 0.00000 -0.01491
Pd1 -0.00001 0.00115 0.00034
Pd2 -0.00248 -0.00310 -0.00083
Pd3 0.00042 -0.00077 0.00003
Pd4 -0.00047 -0.00462 0.00020
Pd5 0.00353 -0.00345 0.00032
Pd6 0.00231 0.00183 -0.00158
Pd7 -0.00033 0.00245 0.00001
Pd8 -0.00491 0.00159 0.00087
Pd9 0.00039 -0.00068 0.00038
Pd10 -0.00020 0.00337 -0.00038
Pd11 0.00101 -0.00361 -0.00068
Pd12 -0.00026 0.00159 -0.00020
Pd13 -0.00376 -0.00150 -0.00165
Pd14 0.00013 -0.00186 0.00027
Pd15 -0.00029 0.00058 0.00037
Pd16 0.00054 0.00248 -0.00102
Pd17 0.00245 -0.00063 0.00304
Pd18 0.00008 -0.00073 -0.00004
Pd19 -0.00235 0.00500 -0.00092
Pd20 -0.00136 -0.00103 -0.00062
Pd21 0.00017 0.00147 0.00058
Pd22 -0.00006 -0.00173 0.00013
Pd23 0.00088 0.00386 0.00036
Pd24 0.00323 -0.00354 0.00043
Os1 0.00095 0.00055 0.00148
Os2 -0.00033 -0.00072 -0.00097
Os3 0.00003 -0.00025 0.00049
Os4 -0.00203 -0.00071 -0.00042
Os5 0.01345 0.00441 -0.01295
Os6 -0.00118 -0.00165 0.00399
Os7 -0.00570 0.00058 -0.01235
Os8 0.00702 -0.00010 -0.05841
Os9 0.00051 0.00037 -0.00692
Os10 0.00085 0.00183 0.00012
Os11 0.00158 -0.00237 -0.00037
Os12 0.00013 -0.00143 -0.00090
Os13 0.00089 0.00069 -0.00010
Os14 -0.00136 0.00118 0.00034
Os15 -0.00055 0.00272 -0.00158
Os16 0.00099 0.00089 -0.00100
Os17 0.00318 -0.00120 -0.00393
Os18 0.00781 -0.00307 -0.06587
Os19 -0.00298 0.00090 0.00007
Os20 -0.00137 -0.00181 0.00057
Os21 0.00488 0.00128 0.00078
Os22 0.00054 -0.00164 0.00033
Os23 -0.00119 0.00416 -0.00080
Os24 0.00130 0.00397 -0.00088
Os25 -0.00070 0.00241 0.00039
Os26 -0.04126 -0.00171 -0.04882
Os27 0.00379 -0.00042 0.00443
Os28 0.05042 -0.00014 -0.03043
Os29 0.00435 -0.00666 -0.04509
Os30 -0.00716 0.00034 0.00719
Os31 0.00229 -0.00158 0.00034
Os32 0.00018 0.00353 0.00062
Os33 0.00034 -0.00434 -0.00079
Os34 0.00000 0.00227 0.00003
Os35 -0.00205 0.00026 -0.00041
Os36 0.04917 -0.00038 -0.01806
Os37 -0.00323 0.00241 -0.00255
Os38 -0.04205 0.00001 -0.03676
Os39 -0.04170 -0.00074 0.32881
Os40 0.00155 -0.00195 0.00095

Os40 moved by 0.01499 -0.00058 0.00000
Pd1 -0.00007 0.00101 -0.00016
Pd2 -0.00232 -0.00314 -0.00087
Pd3 -0.00034 -0.00053 0.00021
Pd4 -0.00058 -0.00459 0.00092
Pd5 0.00277 -0.00333 -0.00100
Pd6 0.02260 0.00162 0.01830
Pd7 0.00007 0.00249 0.00019
Pd8 -0.00315 0.00149 0.00033
Pd9 0.00090 -0.00071 -0.00007
Pd10 -0.00075 0.00327 -0.00040
Pd11 0.00078 -0.00370 0.00005
Pd12 -0.00055 0.00154 -0.00002
Pd13 -0.00323 -0.00144 -0.00115
Pd14 -0.00009 -0.00189 0.00037
Pd15 -0.00026 0.00063 -0.00039
Pd16 0.00065 0.00248 -0.00137
Pd17 0.00533 -0.00050 -0.00337
Pd18 0.00057 -0.00069 -0.00004
Pd19 -0.00134 0.00508 -0.00053
Pd20 -0.00152 -0.00097 -0.00065
Pd21 0.00040 0.00139 0.00052
Pd22 -0.00047 -0.00161 0.00045
Pd23 0.00431 0.00368 0.00027
Pd24 0.06775 -0.00449 -0.01103
Os1 -0.00349 0.00073 -0.00037
Os2 0.00838 -0.00070 0.00810
Os3 0.00108 -0.00007 0.00486
Os4 0.00613 -0.00076 0.00096
Os5 0.00070 0.00448 -0.00070
Os6 0.00122 -0.00170 0.00070
Os7 0.00064 0.00070 -0.00051
Os8 0.00067 -0.00019 0.00027
Os9 -0.00370 0.00028 -0.00315
Os10 0.00026 0.00163 0.00493
Os11 0.00159 -0.00243 -0.00049
Os12 0.09924 -0.00443 0.05815
Os13 0.01440 0.00048 -0.00168
Os14 -0.00278 0.00118 0.00044
Os15 0.00028 0.00280 0.00117
Os16 -0.00255 0.00076 -0.00036
Os17 0.00453 -0.00141 0.00163
Os18 -0.00062 -0.00307 -0.00082
Os19 -0.00227 0.00087 -0.00052
Os20 0.00052 -0.00282 -0.00433
Os21 0.00627 0.00114 0.00839
Os22 -0.00156 -0.00183 -0.00041
Os23 0.07957 0.00359 -0.05642
Os24 0.00550 0.00390 -0.00005
Os25 0.00700 0.00243 -0.00010
Os26 -0.00103 -0.00176 0.00083
Os27 -0.00303 -0.00048 -0.00015
Os28 0.00185 -0.00026 -0.00081
Os29 0.00017 -0.00654 -0.00009
Os30 -0.00310 0.00010 0.00316
Os31 -0.00046 -0.00194 -0.02390
Os32 0.00062 0.00340 0.00120
Os33 -0.00035 -0.00432 -0.00284
Os34 0.00171 0.00220 0.00063
Os35 0.00073 0.00046 -0.00017
Os36 -0.00081 -0.00042 -0.00067
Os37 -0.00156 0.00270 -0.00048
Os38 0.00016 0.00010 -0.00010
Os39 -0.00017 -0.00054 0.00023
Os40 -0.30721 0.00468 0.00287

Os40 moved by -0.01499 0.00058 0.00000
Pd1 0.00015 0.00116 0.00044
Pd2 -0.00210 -0.00312 -0.00105
Pd3 0.00001 -0.00073 0.00025
Pd4 -0.00040 -0.00459 -0.00028
Pd5 0.00425 -0.00340 0.00158
Pd6 -0.01873 0.00211 -0.02248
Pd7 -0.00054 0.00245 0.00005
Pd8 -0.00362 0.00162 0.00030
Pd9 0.00005 -0.00073 0.00024
Pd10 0.00032 0.00345 -0.00013
Pd11 0.00133 -0.00370 -0.00130
Pd12 -0.00012 0.00165 -0.00024
Pd13 -0.00315 -0.00150 -0.00106
Pd14 0.00034 -0.00176 0.00000
Pd15 -0.00024 0.00057 0.00077
Pd16 0.00028 0.00243 -0.00038
Pd17 -0.00108 -0.00058 0.00932
Pd18 -0.00041 -0.00073 -0.00015
Pd19 -0.00230 0.00505 -0.00002
Pd20 -0.00164 -0.00110 -0.00044
Pd21 0.00041 0.00153 0.00072
Pd22 0.00030 -0.00182 -0.00026
Pd23 -0.00326 0.00373 -0.00018
Pd24 -0.06547 -0.00237 0.01291
Os1 0.00436 0.00048 0.00045
Os2 -0.00908 -0.00074 -0.00874
Os3 -0.00083 -0.00026 -0.00459
Os4 -0.00693 -0.00060 -0.00008
Os5 0.00179 0.00442 0.00055
Os6 -0.00171 -0.00160 -0.00039
Os7 0.00180 0.00039 0.00112
Os8 -0.00082 0.00010 0.00044
Os9 -0.00203 0.00028 -0.00487
Os10 0.00247 0.00209 -0.00392
Os11 -0.00056 -0.00236 0.00032
Os12 -0.09168 0.00121 -0.05630
Os13 -0.01326 0.00079 0.00268
Os14 0.00015 0.00109 -0.00090
Os15 0.00098 0.00273 0.00021
Os16 0.00248 0.00077 0.00091
Os17 -0.00252 -0.00121 -0.00123
Os18 0.00083 -0.00313 -0.00041
Os19 -0.00304 0.00101 0.00042
Os20 -0.00110 -0.00080 0.00571
Os21 0.00276 0.00139 -0.00722
Os22 0.00322 -0.00172 0.00055
Os23 -0.07662 0.00484 0.05262
Os24 -0.00350 0.00378 -0.00040
Os25 -0.00949 0.00249 -0.00025
Os26 0.00070 -0.00153 0.00047
Os27 0.00093 -0.00029 0.00108
Os28 -0.00009 -0.00030 -0.00033
Os29 -0.00100 -0.00669 0.00107
Os30 -0.00418 0.00015 0.00244
Os31 0.00660 -0.00119 0.02375
Os32 -0.00080 0.00365 -0.00110
Os33 -0.00077 -0.00435 0.00113
Os34 -0.00210 0.00236 -0.00074
Os35 -0.00189 0.00025 0.00034
Os36 -0.00153 -0.00043 0.00008
Os37 0.00026 0.00245 0.00019
Os38 0.00116 0.00021 -0.00102
Os39 -0.00003 -0.00073 -0.00069
Os40 0.30072 -0.00857 -0.00196

Os40 moved by -0.00167 0.00000 0.01491
Pd1 -0.00031 0.00099 0.00014
Pd2 -0.00241 -0.00301 -0.00068
Pd3 -0.00004 -0.00066 0.00051
Pd4 -0.00072 -0.00448 0.00028
Pd5 0.00459 -0.00329 0.00096
Pd6 0.03092 0.00187 0.01540
Pd7 0.00005 0.00246 0.00017
Pd8 -0.00316 0.00147 0.00039
Pd9 0.00042 -0.00076 0.00019
Pd10 0.00028 0.00333 -0.00035
Pd11 0.00069 -0.00369 -0.00158
Pd12 -0.00063 0.00168 -0.00020
Pd13 -0.00336 -0.00139 -0.00106
Pd14 0.00020 -0.00184 0.00012
Pd15 -0.00015 0.00065 0.00040
Pd16 -0.00061 0.00246 -0.00097
Pd17 -0.00288 -0.00058 0.00736
Pd18 0.00036 -0.00065 0.00010
Pd19 -0.00202 0.00506 -0.00011
Pd20 -0.00157 -0.00112 -0.00043
Pd21 0.00028 0.00146 0.00036
Pd22 -0.00037 -0.00187 -0.00055
Pd23 0.00112 0.00375 0.00004
Pd24 -0.03254 -0.00351 0.00880
Os1 -0.00055 0.00060 0.00138
Os2 0.01063 -0.00077 0.01408
Os3 0.00045 -0.00022 -0.00172
Os4 0.00296 -0.00074 0.00084
Os5 0.00102 0.00443 -0.00022
Os6 0.00080 -0.00156 -0.00044
Os7 0.00051 0.00048 0.00116
Os8 0.00027 -0.00012 0.00076
Os9 -0.00243 0.00012 -0.00438
Os10 -0.01460 0.00188 0.03443
Os11 0.00349 -0.00238 0.00044
Os12 0.04346 -0.00131 0.03380
Os13 0.00239 0.00061 0.00185
Os14 -0.00209 0.00115 -0.00121
Os15 0.00068 0.00263 0.00063
Os16 -0.00061 0.00076 0.00068
Os17 0.00117 -0.00124 0.00046
Os18 -0.00039 -0.00298 -0.00104
Os19 -0.00341 0.00089 0.00033
Os20 -0.00900 -0.00186 0.07005
Os21 0.00450 0.00120 0.00678
Os22 -0.00048 -0.00167 -0.00050
Os23 -0.05441 0.00431 0.03964
Os24 -0.00368 0.00376 -0.00222
Os25 -0.00441 0.00242 -0.00205
Os26 0.00012 -0.00175 0.00059
Os27 -0.00023 -0.00035 0.00104
Os28 0.00122 -0.00023 0.00038
Os29 -0.00012 -0.00659 0.00023
Os30 -0.00319 0.00035 0.00214
Os31 0.00977 -0.00161 0.03559
Os32 -0.00057 0.00352 0.00050
Os33 -0.00639 -0.00433 0.00657
Os34 0.00048 0.00224 -0.00023
Os35 -0.00007 0.00035 0.00027
Os36 -0.00097 -0.00028 -0.00050
Os37 -0.00121 0.00247 0.00030
Os38 -0.00021 0.00018 -0.00110
Os39 0.00001 -0.00074 -0.00056
Os40 0.03698 -0.00196 -0.26804

Os40 moved by 0.00167 0.00000 -0.01491
Pd1 0.00041 0.00117 0.00014
Pd2 -0.00200 -0.00325 -0.00124
Pd3 -0.00031 -0.00060 -0.00004
Pd4 -0.00022 -0.00470 0.00034
Pd5 0.00242 -0.00344 -0.00035
Pd6 -0.02712 0.00186 -0.01886
Pd7 -0.00053 0.00247 0.00007
Pd8 -0.00361 0.00163 0.00025
Pd9 0.00056 -0.00069 -0.00001
Pd10 -0.00072 0.00339 -0.00017
Pd11 0.00137 -0.00371 0.00029
Pd12 -0.00007 0.00151 -0.00006
Pd13 -0.00302 -0.00156 -0.00115
Pd14 0.00003 -0.00182 0.00025
Pd15 -0.00034 0.00055 -0.00002
Pd16 0.00142 0.00244 -0.00086
Pd17 0.00715 -0.00050 -0.00151
Pd18 -0.00021 -0.00078 -0.00027
Pd19 -0.00163 0.00507 -0.00045
Pd20 -0.00160 -0.00094 -0.00064
Pd21 0.00054 0.00147 0.00087
Pd22 0.00020 -0.00156 0.00078
Pd23 0.00002 0.00366 0.00009
Pd24 0.03801 -0.00349 -0.00775
Os1 0.00129 0.00061 -0.00129
Os2 -0.01096 -0.00066 -0.01421
Os3 -0.00071 -0.00012 0.00169
Os4 -0.00348 -0.00063 0.00002
Os5 0.00148 0.00447 0.00009
Os6 -0.00118 -0.00173 0.00075
Os7 0.00186 0.00060 -0.00053
Os8 -0.00042 0.00003 -0.00008
Os9 -0.00334 0.00045 -0.00369
Os10 0.01851 0.00184 -0.04028
Os11 -0.00235 -0.00240 -0.00048
Os12 -0.04307 -0.00165 -0.03594
Os13 -0.00165 0.00063 -0.00096
Os14 -0.00044 0.00111 0.00068
Os15 0.00061 0.00291 0.00079
Os16 0.00054 0.00078 -0.00020
Os17 0.00090 -0.00139 0.00008
Os18 0.00047 -0.00321 -0.00021
Os19 -0.00186 0.00099 -0.00046
Os20 0.00845 -0.00178 -0.06839
Os21 0.00441 0.00133 -0.00579
Os22 0.00194 -0.00189 0.00065
Os23 0.05399 0.00416 -0.04109
Os24 0.00548 0.00392 0.00175
Os25 0.00218 0.00250 0.00164
Os26 -0.00039 -0.00156 0.00079
Os27 -0.00185 -0.00043 -0.00010
Os28 0.00052 -0.00033 -0.00149
Os29 -0.00067 -0.00662 0.00066
Os30 -0.00411 -0.00008 0.00339
Os31 -0.00519 -0.00153 -0.02950
Os32 0.00042 0.00353 -0.00039
Os33 0.00552 -0.00434 -0.00860
Os34 -0.00080 0.00231 0.00010
Os35 -0.00116 0.00035 -0.00009
Os36 -0.00130 -0.00056 -0.00013
Os37 -0.00012 0.00268 -0.00058
Os38 0.00149 0.00012 -0.00001
Os39 -0.00018 -0.00053 0.00017
Os40 -0.03553 -0.00207 0.27154
```

### The stretched cell

Its vectors, as rows in Å, are:

```
 0.0000   2.7423   0.0000
-1.0578   0.0000   9.4418
35.5199  -1.3712   0.0030
```

It returned this stress in GPa, positive in tension:

```
 3.6195   0.0011  -0.0036
 0.0011   3.6388   0.0330
-0.0036   0.0330   3.6500
```

So its pressure is -3.6360 GPa from the relaxed cell's -0.0000, at a volume +1.20% from it. The largest force left on an atom is 6.2 meV/Å. Its displaced cells returned these forces in eV/Å, with the shifts in Å:

```
at rest
Pd1 0.00033 0.00100 0.00010
Pd2 -0.00249 -0.00346 -0.00022
Pd3 0.00020 -0.00045 -0.00014
Pd4 -0.00058 -0.00426 0.00015
Pd5 0.00326 -0.00317 0.00010
Pd6 0.00224 0.00192 -0.00168
Pd7 0.00015 0.00233 -0.00036
Pd8 -0.00243 0.00129 -0.00026
Pd9 -0.00024 -0.00076 0.00004
Pd10 -0.00063 0.00267 -0.00020
Pd11 0.00046 -0.00316 -0.00001
Pd12 0.00032 0.00143 0.00004
Pd13 -0.00263 -0.00133 -0.00039
Pd14 0.00018 -0.00154 -0.00044
Pd15 -0.00060 0.00060 -0.00027
Pd16 0.00025 0.00239 0.00058
Pd17 0.00179 -0.00075 0.00173
Pd18 0.00013 -0.00073 0.00023
Pd19 -0.00127 0.00503 -0.00053
Pd20 -0.00020 -0.00104 0.00037
Pd21 0.00024 0.00169 -0.00007
Pd22 -0.00054 -0.00179 -0.00025
Pd23 -0.00027 0.00364 0.00024
Pd24 0.00159 -0.00305 0.00007
Os1 0.00047 0.00088 0.00012
Os2 0.00007 -0.00060 0.00061
Os3 -0.00009 -0.00012 0.00014
Os4 0.00044 -0.00098 0.00001
Os5 0.00015 0.00371 0.00030
Os6 -0.00001 -0.00171 0.00011
Os7 -0.00111 0.00070 0.00005
Os8 0.00010 0.00003 0.00007
Os9 -0.00240 0.00079 -0.00164
Os10 0.00063 0.00206 0.00036
Os11 -0.00014 -0.00214 -0.00008
Os12 -0.00006 -0.00153 0.00028
Os13 -0.00077 0.00072 -0.00077
Os14 0.00118 0.00079 0.00036
Os15 0.00033 0.00265 -0.00019
Os16 0.00038 0.00044 -0.00038
Os17 -0.00079 -0.00150 -0.00031
Os18 0.00112 -0.00299 0.00050
Os19 -0.00347 0.00114 -0.00054
Os20 0.00026 -0.00193 -0.00097
Os21 0.00422 0.00111 0.00182
Os22 -0.00083 -0.00160 0.00002
Os23 0.00039 0.00385 0.00059
Os24 -0.00047 0.00361 -0.00004
Os25 0.00097 0.00250 -0.00018
Os26 -0.00111 -0.00159 0.00032
Os27 0.00055 -0.00021 -0.00049
Os28 -0.00120 -0.00046 0.00046
Os29 0.00049 -0.00613 -0.00037
Os30 -0.00394 -0.00046 0.00162
Os31 0.00294 -0.00150 -0.00016
Os32 -0.00021 0.00317 -0.00018
Os33 0.00090 -0.00336 0.00096
Os34 -0.00038 0.00216 0.00005
Os35 0.00073 0.00049 -0.00019
Os36 -0.00156 -0.00068 -0.00129
Os37 0.00033 0.00241 0.00007
Os38 -0.00106 0.00018 0.00039
Os39 0.00042 -0.00026 -0.00011
Os40 0.00333 -0.00214 -0.00014

Pd1 moved by 0.01499 -0.00058 0.00000
Pd1 -0.12783 0.00322 0.00255
Pd2 -0.00088 -0.00352 -0.00013
Pd3 0.03864 -0.00098 0.01932
Pd4 0.04277 -0.00485 0.02250
Pd5 0.00503 -0.00319 0.00028
Pd6 0.00240 0.00190 -0.00145
Pd7 -0.00350 0.00158 -0.00740
Pd8 -0.00294 0.00135 -0.00044
Pd9 0.00021 -0.00082 0.00123
Pd10 0.02822 0.00277 -0.01551
Pd11 -0.00061 -0.00309 0.00032
Pd12 -0.00188 0.00154 -0.00056
Pd13 -0.00298 -0.00132 -0.00026
Pd14 0.00011 -0.00153 -0.00151
Pd15 -0.00079 0.00057 -0.00181
Pd16 -0.00009 0.00235 0.00057
Pd17 0.00151 -0.00078 0.00166
Pd18 -0.00277 -0.00140 -0.00718
Pd19 -0.00160 0.00499 -0.00042
Pd20 -0.00092 -0.00098 0.00057
Pd21 0.02619 0.00177 -0.01417
Pd22 -0.00005 -0.00185 0.00083
Pd23 -0.00149 0.00373 0.00004
Pd24 0.00141 -0.00301 -0.00013
Os1 0.00053 0.00088 0.00014
Os2 -0.00029 -0.00060 0.00032
Os3 -0.00021 -0.00010 0.00009
Os4 0.00058 -0.00097 0.00003
Os5 0.00023 0.00371 0.00026
Os6 0.00006 -0.00170 0.00010
Os7 -0.00111 0.00067 0.00005
Os8 0.00015 0.00005 -0.00004
Os9 -0.00277 0.00083 -0.00186
Os10 0.00097 0.00206 0.00052
Os11 -0.00014 -0.00212 -0.00010
Os12 0.00029 -0.00159 0.00030
Os13 -0.00083 0.00075 -0.00068
Os14 0.00116 0.00077 0.00031
Os15 0.00045 0.00268 0.00009
Os16 0.00039 0.00043 -0.00038
Os17 -0.00070 -0.00148 -0.00024
Os18 0.00102 -0.00298 0.00051
Os19 -0.00337 0.00108 -0.00004
Os20 0.00077 -0.00195 -0.00113
Os21 0.00377 0.00110 0.00194
Os22 -0.00084 -0.00160 0.00006
Os23 -0.00004 0.00389 0.00052
Os24 -0.00036 0.00361 0.00002
Os25 0.00101 0.00249 -0.00027
Os26 -0.00121 -0.00159 0.00055
Os27 0.00046 -0.00021 -0.00052
Os28 -0.00123 -0.00047 0.00045
Os29 0.00060 -0.00614 -0.00036
Os30 -0.00293 -0.00044 0.00082
Os31 0.00337 -0.00147 0.00026
Os32 -0.00030 0.00315 -0.00017
Os33 0.00097 -0.00335 0.00095
Os34 -0.00045 0.00211 0.00009
Os35 0.00073 0.00049 -0.00015
Os36 -0.00158 -0.00067 -0.00132
Os37 0.00032 0.00241 0.00004
Os38 -0.00108 0.00020 0.00046
Os39 0.00024 -0.00028 -0.00006
Os40 0.00322 -0.00212 -0.00045

Pd1 moved by -0.01499 0.00058 0.00000
Pd1 0.12856 -0.00122 -0.00240
Pd2 -0.00418 -0.00341 -0.00031
Pd3 -0.04041 0.00014 -0.02089
Pd4 -0.04176 -0.00374 -0.02084
Pd5 0.00156 -0.00315 -0.00009
Pd6 0.00207 0.00194 -0.00190
Pd7 0.00367 0.00307 0.00665
Pd8 -0.00190 0.00122 -0.00009
Pd9 -0.00067 -0.00070 -0.00114
Pd10 -0.02788 0.00259 0.01415
Pd11 0.00143 -0.00322 -0.00032
Pd12 0.00253 0.00131 0.00065
Pd13 -0.00229 -0.00134 -0.00051
Pd14 0.00028 -0.00154 0.00068
Pd15 -0.00044 0.00063 0.00124
Pd16 0.00059 0.00243 0.00056
Pd17 0.00205 -0.00072 0.00178
Pd18 0.00312 -0.00005 0.00766
Pd19 -0.00094 0.00507 -0.00065
Pd20 0.00059 -0.00110 0.00015
Pd21 -0.02731 0.00159 0.01496
Pd22 -0.00102 -0.00174 -0.00131
Pd23 0.00088 0.00355 0.00045
Pd24 0.00177 -0.00309 0.00028
Os1 0.00040 0.00088 0.00009
Os2 0.00042 -0.00060 0.00089
Os3 0.00002 -0.00015 0.00018
Os4 0.00030 -0.00099 -0.00002
Os5 0.00007 0.00371 0.00034
Os6 -0.00009 -0.00171 0.00012
Os7 -0.00111 0.00073 0.00005
Os8 0.00004 0.00002 0.00019
Os9 -0.00201 0.00075 -0.00142
Os10 0.00030 0.00205 0.00020
Os11 -0.00016 -0.00215 -0.00006
Os12 -0.00041 -0.00147 0.00027
Os13 -0.00071 0.00068 -0.00087
Os14 0.00121 0.00081 0.00041
Os15 0.00018 0.00263 -0.00048
Os16 0.00038 0.00046 -0.00038
Os17 -0.00087 -0.00152 -0.00039
Os18 0.00121 -0.00299 0.00049
Os19 -0.00358 0.00119 -0.00106
Os20 -0.00025 -0.00192 -0.00080
Os21 0.00468 0.00111 0.00171
Os22 -0.00082 -0.00160 -0.00003
Os23 0.00082 0.00380 0.00066
Os24 -0.00058 0.00361 -0.00009
Os25 0.00094 0.00250 -0.00010
Os26 -0.00101 -0.00159 0.00010
Os27 0.00064 -0.00020 -0.00045
Os28 -0.00116 -0.00045 0.00047
Os29 0.00039 -0.00613 -0.00039
Os30 -0.00495 -0.00047 0.00244
Os31 0.00252 -0.00152 -0.00057
Os32 -0.00012 0.00319 -0.00019
Os33 0.00081 -0.00337 0.00096
Os34 -0.00030 0.00220 0.00001
Os35 0.00073 0.00050 -0.00023
Os36 -0.00155 -0.00069 -0.00126
Os37 0.00034 0.00241 0.00010
Os38 -0.00104 0.00016 0.00032
Os39 0.00060 -0.00023 -0.00016
Os40 0.00345 -0.00215 0.00016

Pd1 moved by -0.00167 0.00000 0.01491
Pd1 0.01711 0.00101 -0.14104
Pd2 -0.00260 -0.00349 -0.00021
Pd3 0.01590 -0.00038 0.00103
Pd4 0.01592 -0.00420 0.00220
Pd5 0.00284 -0.00319 -0.00020
Pd6 0.00253 0.00190 -0.00179
Pd7 -0.00566 0.00226 0.05815
Pd8 -0.00226 0.00127 -0.00086
Pd9 0.00072 -0.00080 0.00212
Pd10 -0.01780 0.00275 0.00770
Pd11 0.00100 -0.00320 0.00004
Pd12 -0.00022 0.00148 -0.00274
Pd13 -0.00261 -0.00128 -0.00043
Pd14 -0.00138 -0.00154 0.00059
Pd15 -0.00202 0.00059 0.00087
Pd16 0.00018 0.00246 0.00056
Pd17 0.00181 -0.00069 0.00178
Pd18 -0.00728 -0.00076 0.06183
Pd19 -0.00119 0.00505 -0.00038
Pd20 0.00019 -0.00106 0.00014
Pd21 -0.01732 0.00167 0.00800
Pd22 0.00055 -0.00184 0.00190
Pd23 -0.00024 0.00358 -0.00066
Pd24 0.00129 -0.00308 0.00007
Os1 0.00034 0.00090 0.00019
Os2 -0.00011 -0.00061 0.00051
Os3 -0.00001 -0.00009 0.00016
Os4 0.00039 -0.00101 -0.00002
Os5 0.00001 0.00364 0.00017
Os6 -0.00007 -0.00175 0.00011
Os7 -0.00113 0.00073 0.00012
Os8 0.00012 0.00007 -0.00004
Os9 -0.00239 0.00083 -0.00158
Os10 0.00075 0.00211 0.00048
Os11 -0.00002 -0.00218 -0.00003
Os12 -0.00028 -0.00158 0.00039
Os13 -0.00071 0.00070 -0.00086
Os14 0.00119 0.00080 0.00046
Os15 0.00052 0.00263 -0.00020
Os16 0.00047 0.00049 -0.00033
Os17 -0.00082 -0.00155 -0.00043
Os18 0.00124 -0.00297 0.00051
Os19 -0.00342 0.00119 -0.00036
Os20 0.00025 -0.00194 -0.00108
Os21 0.00422 0.00106 0.00164
Os22 -0.00080 -0.00159 -0.00001
Os23 0.00050 0.00387 0.00062
Os24 -0.00058 0.00357 -0.00014
Os25 0.00103 0.00252 -0.00013
Os26 -0.00079 -0.00155 0.00021
Os27 0.00054 -0.00022 -0.00053
Os28 -0.00142 -0.00041 0.00050
Os29 0.00034 -0.00615 -0.00043
Os30 -0.00455 -0.00050 0.00167
Os31 0.00318 -0.00151 0.00004
Os32 -0.00015 0.00318 -0.00006
Os33 0.00102 -0.00336 0.00084
Os34 -0.00035 0.00216 0.00027
Os35 0.00071 0.00052 -0.00037
Os36 -0.00164 -0.00071 -0.00105
Os37 0.00026 0.00246 0.00002
Os38 -0.00100 0.00015 0.00043
Os39 0.00066 -0.00026 -0.00027
Os40 0.00305 -0.00213 -0.00011

Pd1 moved by 0.00167 0.00000 -0.01491
Pd1 -0.01641 0.00100 0.14123
Pd2 -0.00240 -0.00344 -0.00027
Pd3 -0.01583 -0.00053 -0.00132
Pd4 -0.01680 -0.00433 -0.00194
Pd5 0.00371 -0.00315 0.00041
Pd6 0.00193 0.00194 -0.00156
Pd7 0.00624 0.00241 -0.06228
Pd8 -0.00264 0.00131 0.00034
Pd9 -0.00121 -0.00072 -0.00204
Pd10 0.01726 0.00260 -0.00833
Pd11 -0.00012 -0.00312 -0.00005
Pd12 0.00086 0.00136 0.00283
Pd13 -0.00267 -0.00137 -0.00035
Pd14 0.00169 -0.00153 -0.00139
Pd15 0.00088 0.00061 -0.00148
Pd16 0.00035 0.00232 0.00059
Pd17 0.00177 -0.00081 0.00167
Pd18 0.00721 -0.00070 -0.05792
Pd19 -0.00134 0.00501 -0.00070
Pd20 -0.00054 -0.00101 0.00060
Pd21 0.01708 0.00170 -0.00792
Pd22 -0.00159 -0.00175 -0.00240
Pd23 -0.00026 0.00370 0.00115
Pd24 0.00188 -0.00303 0.00008
Os1 0.00060 0.00086 0.00004
Os2 0.00025 -0.00060 0.00070
Os3 -0.00018 -0.00016 0.00011
Os4 0.00049 -0.00095 0.00004
Os5 0.00031 0.00377 0.00042
Os6 0.00005 -0.00166 0.00012
Os7 -0.00109 0.00067 -0.00003
Os8 0.00006 -0.00001 0.00018
Os9 -0.00242 0.00075 -0.00169
Os10 0.00049 0.00200 0.00022
Os11 -0.00026 -0.00210 -0.00012
Os12 0.00016 -0.00149 0.00019
Os13 -0.00083 0.00074 -0.00069
Os14 0.00117 0.00078 0.00026
Os15 0.00013 0.00268 -0.00017
Os16 0.00029 0.00040 -0.00043
Os17 -0.00076 -0.00144 -0.00019
Os18 0.00099 -0.00300 0.00049
Os19 -0.00352 0.00108 -0.00071
Os20 0.00026 -0.00193 -0.00087
Os21 0.00420 0.00117 0.00201
Os22 -0.00085 -0.00160 0.00005
Os23 0.00029 0.00383 0.00057
Os24 -0.00037 0.00365 0.00006
Os25 0.00090 0.00247 -0.00024
Os26 -0.00142 -0.00163 0.00045
Os27 0.00055 -0.00019 -0.00044
Os28 -0.00099 -0.00050 0.00041
Os29 0.00065 -0.00611 -0.00033
Os30 -0.00334 -0.00041 0.00157
Os31 0.00270 -0.00148 -0.00037
Os32 -0.00027 0.00315 -0.00030
Os33 0.00078 -0.00336 0.00107
Os34 -0.00040 0.00215 -0.00017
Os35 0.00074 0.00047 -0.00001
Os36 -0.00148 -0.00065 -0.00152
Os37 0.00040 0.00236 0.00013
Os38 -0.00113 0.00021 0.00036
Os39 0.00019 -0.00026 0.00005
Os40 0.00361 -0.00214 -0.00017

Pd2 moved by 0.01499 -0.00058 0.00000
Pd1 0.00203 0.00100 0.00020
Pd2 -0.14875 -0.00099 0.00785
Pd3 0.02706 -0.00043 -0.01554
Pd4 -0.00038 -0.00424 0.00002
Pd5 0.00325 -0.00316 0.00002
Pd6 0.00233 0.00193 -0.00163
Pd7 -0.00085 0.00237 0.00016
Pd8 -0.00622 0.00064 -0.00831
Pd9 -0.00010 -0.00075 -0.00154
Pd10 -0.00074 0.00267 0.00013
Pd11 0.00046 -0.00316 -0.00014
Pd12 0.00024 0.00141 -0.00023
Pd13 -0.00490 -0.00133 -0.00102
Pd14 0.00052 -0.00152 0.00138
Pd15 -0.00089 0.00058 -0.00026
Pd16 0.00041 0.00243 0.00068
Pd17 0.00172 -0.00076 0.00168
Pd18 -0.00031 -0.00069 0.00027
Pd19 0.03766 0.00511 -0.02452
Pd20 -0.00149 -0.00171 -0.00398
Pd21 0.03662 0.00107 0.02028
Pd22 -0.00040 -0.00180 -0.00034
Pd23 -0.00061 0.00362 0.00021
Pd24 0.00169 -0.00305 -0.00002
Os1 0.00083 0.00085 -0.00005
Os2 0.00003 -0.00056 0.00055
Os3 -0.00014 -0.00015 -0.00003
Os4 0.00023 -0.00092 0.00002
Os5 0.01438 0.00359 0.00600
Os6 -0.00003 -0.00168 0.00018
Os7 -0.00144 0.00066 -0.00025
Os8 0.00011 -0.00002 -0.00077
Os9 0.02729 0.00026 0.01671
Os10 0.00086 0.00201 0.00053
Os11 -0.00017 -0.00212 -0.00023
Os12 0.00024 -0.00146 0.00036
Os13 -0.00093 0.00072 -0.00067
Os14 0.00120 0.00077 0.00052
Os15 0.00000 0.00264 0.00019
Os16 0.00049 0.00046 -0.00014
Os17 -0.00097 -0.00150 -0.00048
Os18 0.00213 -0.00296 0.00064
Os19 -0.00177 0.00115 0.00032
Os20 0.00033 -0.00192 -0.00106
Os21 0.00413 0.00106 0.00181
Os22 -0.00090 -0.00157 0.00002
Os23 0.00003 0.00378 0.00059
Os24 -0.00040 0.00364 -0.00004
Os25 0.00094 0.00250 -0.00014
Os26 -0.00145 -0.00161 -0.00058
Os27 0.00047 -0.00022 -0.00060
Os28 -0.00125 -0.00053 0.00058
Os29 0.00100 -0.00611 -0.00068
Os30 -0.00184 -0.00044 -0.00057
Os31 0.00298 -0.00154 -0.00005
Os32 0.00006 0.00312 -0.00027
Os33 0.00097 -0.00332 0.00103
Os34 -0.00054 0.00211 0.00016
Os35 0.00078 0.00050 -0.00017
Os36 0.00281 -0.00067 0.00088
Os37 0.00082 0.00244 -0.00003
Os38 -0.00265 0.00018 0.00054
Os39 -0.00020 -0.00023 0.00013
Os40 0.00322 -0.00213 -0.00033

Pd2 moved by -0.01499 0.00058 0.00000
Pd1 -0.00128 0.00101 0.00003
Pd2 0.14578 -0.00594 -0.00862
Pd3 -0.02500 -0.00046 0.01433
Pd4 -0.00077 -0.00429 0.00026
Pd5 0.00326 -0.00318 0.00017
Pd6 0.00215 0.00190 -0.00173
Pd7 0.00110 0.00230 -0.00083
Pd8 0.00121 0.00193 0.00797
Pd9 -0.00041 -0.00077 0.00155
Pd10 -0.00052 0.00267 -0.00053
Pd11 0.00045 -0.00315 0.00012
Pd12 0.00039 0.00143 0.00030
Pd13 -0.00036 -0.00132 0.00027
Pd14 -0.00017 -0.00155 -0.00224
Pd15 -0.00034 0.00062 -0.00026
Pd16 0.00009 0.00235 0.00047
Pd17 0.00185 -0.00074 0.00177
Pd18 0.00052 -0.00077 0.00016
Pd19 -0.04251 0.00493 0.02513
Pd20 0.00115 -0.00036 0.00466
Pd21 -0.03413 0.00223 -0.01919
Pd22 -0.00069 -0.00178 -0.00018
Pd23 0.00005 0.00366 0.00028
Pd24 0.00149 -0.00306 0.00016
Os1 0.00011 0.00090 0.00029
Os2 0.00010 -0.00063 0.00065
Os3 -0.00005 -0.00010 0.00031
Os4 0.00066 -0.00104 -0.00001
Os5 -0.01440 0.00384 -0.00552
Os6 -0.00002 -0.00174 0.00003
Os7 -0.00079 0.00075 0.00036
Os8 0.00013 0.00008 0.00093
Os9 -0.03468 0.00139 -0.02172
Os10 0.00040 0.00211 0.00018
Os11 -0.00011 -0.00216 0.00007
Os12 -0.00036 -0.00160 0.00020
Os13 -0.00061 0.00072 -0.00088
Os14 0.00117 0.00081 0.00021
Os15 0.00064 0.00267 -0.00058
Os16 0.00026 0.00043 -0.00061
Os17 -0.00061 -0.00149 -0.00014
Os18 0.00013 -0.00301 0.00036
Os19 -0.00518 0.00112 -0.00141
Os20 0.00018 -0.00195 -0.00089
Os21 0.00431 0.00116 0.00184
Os22 -0.00075 -0.00162 0.00002
Os23 0.00075 0.00392 0.00059
Os24 -0.00053 0.00357 -0.00003
Os25 0.00099 0.00249 -0.00024
Os26 -0.00078 -0.00157 0.00131
Os27 0.00062 -0.00019 -0.00039
Os28 -0.00114 -0.00038 0.00035
Os29 -0.00004 -0.00615 -0.00007
Os30 -0.00611 -0.00047 0.00381
Os31 0.00290 -0.00146 -0.00026
Os32 -0.00048 0.00322 -0.00009
Os33 0.00081 -0.00340 0.00089
Os34 -0.00022 0.00220 -0.00006
Os35 0.00068 0.00048 -0.00021
Os36 -0.00614 -0.00070 -0.00344
Os37 -0.00018 0.00238 0.00017
Os38 0.00054 0.00017 0.00024
Os39 0.00108 -0.00028 -0.00034
Os40 0.00344 -0.00214 0.00005

Pd2 moved by -0.00167 0.00000 0.01491
Pd1 0.00024 0.00101 0.00013
Pd2 0.02244 -0.00344 -0.15751
Pd3 -0.01382 -0.00046 0.00659
Pd4 -0.00061 -0.00422 -0.00024
Pd5 0.00321 -0.00315 0.00031
Pd6 0.00225 0.00192 -0.00171
Pd7 -0.00012 0.00233 -0.00062
Pd8 -0.00887 0.00126 0.06656
Pd9 -0.00144 -0.00077 0.00097
Pd10 -0.00028 0.00267 -0.00020
Pd11 0.00034 -0.00316 -0.00005
Pd12 0.00037 0.00140 -0.00013
Pd13 -0.00250 -0.00127 -0.00113
Pd14 0.00176 -0.00155 0.00222
Pd15 -0.00076 0.00063 -0.00003
Pd16 0.00026 0.00240 0.00068
Pd17 0.00203 -0.00073 0.00180
Pd18 0.00003 -0.00066 -0.00023
Pd19 -0.02814 0.00505 0.01083
Pd20 -0.00893 -0.00115 0.05625
Pd21 0.01469 0.00171 0.00133
Pd22 -0.00060 -0.00184 -0.00039
Pd23 -0.00027 0.00363 0.00022
Pd24 0.00156 -0.00307 0.00009
Os1 0.00065 0.00090 0.00009
Os2 -0.00009 -0.00063 0.00041
Os3 -0.00014 -0.00009 0.00009
Os4 0.00063 -0.00099 -0.00001
Os5 0.00565 0.00376 0.00247
Os6 -0.00051 -0.00172 0.00001
Os7 -0.00058 0.00071 0.00008
Os8 0.00032 0.00008 0.00024
Os9 0.00989 0.00077 0.00188
Os10 0.00049 0.00209 0.00020
Os11 0.00010 -0.00216 -0.00014
Os12 -0.00029 -0.00150 0.00026
Os13 -0.00083 0.00077 -0.00070
Os14 0.00132 0.00081 0.00044
Os15 -0.00041 0.00268 -0.00281
Os16 0.00031 0.00040 -0.00037
Os17 -0.00149 -0.00146 -0.00034
Os18 0.00216 -0.00301 0.00087
Os19 -0.00038 0.00106 0.00607
Os20 0.00036 -0.00198 -0.00093
Os21 0.00397 0.00109 0.00164
Os22 -0.00042 -0.00159 -0.00005
Os23 0.00080 0.00382 0.00044
Os24 -0.00058 0.00361 -0.00030
Os25 0.00067 0.00246 -0.00024
Os26 -0.00060 -0.00158 0.00001
Os27 0.00068 -0.00022 -0.00068
Os28 -0.00206 -0.00043 0.00059
Os29 0.00024 -0.00613 -0.00025
Os30 -0.00554 -0.00039 0.00310
Os31 0.00290 -0.00150 -0.00004
Os32 -0.00047 0.00315 -0.00004
Os33 0.00100 -0.00333 0.00106
Os34 -0.00040 0.00213 0.00029
Os35 0.00061 0.00053 -0.00021
Os36 -0.00511 -0.00069 0.00019
Os37 0.00053 0.00243 0.00026
Os38 -0.00111 0.00010 0.00066
Os39 0.00146 -0.00030 -0.00012
Os40 0.00343 -0.00219 0.00016

Pd2 moved by 0.00167 0.00000 -0.01491
Pd1 0.00043 0.00100 0.00007
Pd2 -0.02680 -0.00348 0.15767
Pd3 0.01488 -0.00045 -0.00707
Pd4 -0.00056 -0.00431 0.00054
Pd5 0.00329 -0.00319 -0.00012
Pd6 0.00222 0.00191 -0.00165
Pd7 0.00044 0.00233 -0.00010
Pd8 0.00447 0.00132 -0.07093
Pd9 0.00101 -0.00075 -0.00092
Pd10 -0.00097 0.00268 -0.00020
Pd11 0.00057 -0.00316 0.00003
Pd12 0.00027 0.00145 0.00020
Pd13 -0.00268 -0.00138 0.00038
Pd14 -0.00137 -0.00152 -0.00307
Pd15 -0.00045 0.00056 -0.00050
Pd16 0.00024 0.00237 0.00047
Pd17 0.00153 -0.00077 0.00165
Pd18 0.00022 -0.00081 0.00066
Pd19 0.02455 0.00500 -0.01158
Pd20 0.00816 -0.00093 -0.05221
Pd21 -0.01395 0.00167 -0.00154
Pd22 -0.00049 -0.00174 -0.00012
Pd23 -0.00028 0.00365 0.00027
Pd24 0.00161 -0.00304 0.00006
Os1 0.00030 0.00086 0.00014
Os2 0.00023 -0.00057 0.00080
Os3 -0.00004 -0.00015 0.00019
Os4 0.00023 -0.00098 0.00003
Os5 -0.00515 0.00366 -0.00182
Os6 0.00050 -0.00170 0.00021
Os7 -0.00163 0.00070 0.00001
Os8 -0.00016 -0.00001 -0.00007
Os9 -0.01532 0.00080 -0.00519
Os10 0.00075 0.00202 0.00050
Os11 -0.00038 -0.00212 -0.00001
Os12 0.00018 -0.00157 0.00031
Os13 -0.00072 0.00067 -0.00085
Os14 0.00104 0.00077 0.00028
Os15 0.00108 0.00262 0.00241
Os16 0.00046 0.00049 -0.00037
Os17 -0.00012 -0.00153 -0.00030
Os18 0.00008 -0.00296 0.00017
Os19 -0.00672 0.00121 -0.00735
Os20 0.00014 -0.00188 -0.00101
Os21 0.00447 0.00112 0.00201
Os22 -0.00123 -0.00160 0.00009
Os23 -0.00001 0.00388 0.00074
Os24 -0.00036 0.00360 0.00022
Os25 0.00126 0.00253 -0.00012
Os26 -0.00161 -0.00159 0.00064
Os27 0.00042 -0.00019 -0.00031
Os28 -0.00037 -0.00048 0.00034
Os29 0.00077 -0.00613 -0.00051
Os30 -0.00248 -0.00052 0.00027
Os31 0.00298 -0.00149 -0.00028
Os32 0.00005 0.00318 -0.00032
Os33 0.00079 -0.00339 0.00087
Os34 -0.00035 0.00218 -0.00020
Os35 0.00083 0.00046 -0.00017
Os36 0.00200 -0.00067 -0.00282
Os37 0.00017 0.00239 -0.00011
Os38 -0.00107 0.00025 0.00011
Os39 -0.00061 -0.00022 -0.00008
Os40 0.00324 -0.00208 -0.00044

Pd3 moved by 0.01499 -0.00058 0.00000
Pd1 0.04089 0.00042 0.02113
Pd2 0.02270 -0.00344 -0.01129
Pd3 -0.12491 0.00199 0.00275
Pd4 -0.00155 -0.00417 -0.00027
Pd5 0.00328 -0.00316 -0.00025
Pd6 0.00233 0.00193 -0.00175
Pd7 0.02881 0.00236 -0.01546
Pd8 0.03353 0.00074 0.01653
Pd9 -0.00408 -0.00148 -0.00745
Pd10 0.00155 0.00264 -0.00017
Pd11 0.00051 -0.00314 0.00046
Pd12 0.00022 0.00141 -0.00153
Pd13 -0.00232 -0.00134 0.00081
Pd14 -0.00146 -0.00142 -0.00092
Pd15 -0.00175 0.00063 0.00035
Pd16 -0.00013 0.00236 0.00047
Pd17 0.00177 -0.00074 0.00159
Pd18 0.00048 -0.00075 0.00133
Pd19 -0.00240 0.00505 0.00047
Pd20 0.00022 -0.00105 -0.00098
Pd21 -0.00359 0.00092 -0.00703
Pd22 -0.00070 -0.00180 -0.00024
Pd23 -0.00035 0.00360 0.00033
Pd24 0.00160 -0.00305 0.00022
Os1 0.00049 0.00087 0.00003
Os2 0.00004 -0.00056 0.00065
Os3 -0.00011 -0.00017 0.00021
Os4 0.00056 -0.00093 0.00000
Os5 -0.00124 0.00377 0.00072
Os6 0.00009 -0.00171 0.00012
Os7 -0.00144 0.00071 -0.00009
Os8 0.00012 0.00002 0.00040
Os9 0.00239 0.00075 -0.00302
Os10 0.00060 0.00208 0.00023
Os11 0.00006 -0.00217 0.00011
Os12 0.00012 -0.00151 0.00031
Os13 -0.00081 0.00073 -0.00081
Os14 0.00102 0.00078 0.00037
Os15 0.00172 0.00258 0.00047
Os16 0.00009 0.00044 -0.00033
Os17 -0.00079 -0.00150 -0.00036
Os18 0.00121 -0.00302 0.00054
Os19 -0.00305 0.00117 -0.00049
Os20 0.00029 -0.00192 -0.00094
Os21 0.00416 0.00110 0.00183
Os22 -0.00084 -0.00161 -0.00012
Os23 0.00056 0.00381 0.00067
Os24 -0.00067 0.00357 -0.00007
Os25 0.00102 0.00251 -0.00010
Os26 -0.00060 -0.00160 -0.00038
Os27 0.00085 -0.00019 -0.00056
Os28 -0.00164 -0.00048 0.00041
Os29 0.00061 -0.00610 -0.00029
Os30 -0.00409 -0.00042 0.00254
Os31 0.00309 -0.00152 -0.00021
Os32 -0.00026 0.00317 -0.00014
Os33 0.00074 -0.00337 0.00089
Os34 -0.00025 0.00219 -0.00007
Os35 0.00062 0.00048 -0.00010
Os36 -0.00232 -0.00071 -0.00142
Os37 0.00025 0.00245 0.00010
Os38 -0.00048 0.00014 0.00054
Os39 0.00009 -0.00020 -0.00072
Os40 0.00317 -0.00216 -0.00003

Pd3 moved by -0.01499 0.00058 0.00000
Pd1 -0.03815 0.00152 -0.01964
Pd2 -0.02936 -0.00350 0.01176
Pd3 0.12580 -0.00289 -0.00308
Pd4 0.00033 -0.00436 0.00056
Pd5 0.00323 -0.00319 0.00043
Pd6 0.00216 0.00190 -0.00160
Pd7 -0.02690 0.00232 0.01381
Pd8 -0.04054 0.00190 -0.01825
Pd9 0.00346 -0.00004 0.00754
Pd10 -0.00272 0.00270 -0.00023
Pd11 0.00042 -0.00318 -0.00048
Pd12 0.00037 0.00143 0.00158
Pd13 -0.00293 -0.00131 -0.00157
Pd14 0.00185 -0.00165 0.00007
Pd15 0.00048 0.00056 -0.00086
Pd16 0.00059 0.00242 0.00069
Pd17 0.00180 -0.00076 0.00186
Pd18 -0.00025 -0.00072 -0.00086
Pd19 -0.00013 0.00501 -0.00155
Pd20 -0.00058 -0.00103 0.00173
Pd21 0.00415 0.00247 0.00686
Pd22 -0.00037 -0.00179 -0.00027
Pd23 -0.00022 0.00368 0.00014
Pd24 0.00158 -0.00306 -0.00006
Os1 0.00045 0.00089 0.00020
Os2 0.00010 -0.00064 0.00057
Os3 -0.00007 -0.00008 0.00007
Os4 0.00031 -0.00103 0.00002
Os5 0.00159 0.00365 -0.00015
Os6 -0.00013 -0.00171 0.00010
Os7 -0.00078 0.00069 0.00019
Os8 0.00008 0.00004 -0.00025
Os9 -0.00743 0.00083 -0.00019
Os10 0.00065 0.00204 0.00048
Os11 -0.00035 -0.00211 -0.00026
Os12 -0.00023 -0.00155 0.00026
Os13 -0.00074 0.00070 -0.00074
Os14 0.00135 0.00080 0.00035
Os15 -0.00109 0.00272 -0.00084
Os16 0.00067 0.00045 -0.00042
Os17 -0.00079 -0.00150 -0.00027
Os18 0.00104 -0.00295 0.00046
Os19 -0.00392 0.00110 -0.00064
Os20 0.00021 -0.00195 -0.00100
Os21 0.00429 0.00112 0.00181
Os22 -0.00082 -0.00158 0.00016
Os23 0.00023 0.00389 0.00052
Os24 -0.00027 0.00364 0.00000
Os25 0.00092 0.00247 -0.00027
Os26 -0.00162 -0.00158 0.00102
Os27 0.00025 -0.00022 -0.00042
Os28 -0.00078 -0.00043 0.00051
Os29 0.00039 -0.00616 -0.00045
Os30 -0.00380 -0.00049 0.00069
Os31 0.00279 -0.00147 -0.00011
Os32 -0.00015 0.00317 -0.00022
Os33 0.00105 -0.00335 0.00102
Os34 -0.00051 0.00212 0.00016
Os35 0.00083 0.00051 -0.00029
Os36 -0.00079 -0.00065 -0.00115
Os37 0.00042 0.00237 0.00005
Os38 -0.00164 0.00021 0.00024
Os39 0.00076 -0.00031 0.00050
Os40 0.00350 -0.00211 -0.00027

Pd3 moved by -0.00167 0.00000 0.01491
Pd1 0.01604 0.00098 0.00124
Pd2 -0.02062 -0.00349 0.00633
Pd3 0.01714 -0.00057 -0.14296
Pd4 -0.00080 -0.00421 -0.00033
Pd5 0.00318 -0.00315 0.00002
Pd6 0.00227 0.00191 -0.00167
Pd7 -0.01703 0.00240 0.00740
Pd8 0.01360 0.00136 0.00235
Pd9 -0.00583 -0.00080 0.05860
Pd10 -0.00098 0.00266 -0.00088
Pd11 0.00059 -0.00320 -0.00012
Pd12 -0.00068 0.00145 0.00093
Pd13 -0.00121 -0.00135 0.00171
Pd14 -0.00013 -0.00152 -0.00170
Pd15 -0.00001 0.00061 -0.00055
Pd16 0.00059 0.00238 0.00050
Pd17 0.00171 -0.00068 0.00176
Pd18 0.00147 -0.00078 0.00234
Pd19 -0.00070 0.00507 -0.00145
Pd20 -0.00148 -0.00101 0.00174
Pd21 -0.00766 0.00172 0.06238
Pd22 -0.00047 -0.00180 -0.00017
Pd23 -0.00053 0.00369 0.00060
Pd24 0.00160 -0.00309 0.00016
Os1 0.00071 0.00090 0.00016
Os2 0.00008 -0.00062 0.00064
Os3 -0.00014 -0.00011 0.00024
Os4 0.00036 -0.00098 -0.00008
Os5 0.00050 0.00369 0.00073
Os6 -0.00013 -0.00172 0.00007
Os7 -0.00125 0.00070 0.00009
Os8 0.00020 0.00006 0.00002
Os9 -0.00335 0.00078 -0.00113
Os10 0.00067 0.00213 0.00032
Os11 -0.00014 -0.00217 -0.00003
Os12 0.00012 -0.00146 -0.00007
Os13 -0.00080 0.00065 -0.00069
Os14 0.00110 0.00081 0.00026
Os15 0.00098 0.00270 0.00014
Os16 0.00028 0.00052 -0.00047
Os17 -0.00061 -0.00151 -0.00011
Os18 0.00103 -0.00299 0.00041
Os19 -0.00362 0.00111 -0.00104
Os20 0.00022 -0.00196 -0.00092
Os21 0.00421 0.00107 0.00178
Os22 -0.00105 -0.00158 0.00005
Os23 0.00025 0.00389 0.00056
Os24 -0.00027 0.00357 0.00007
Os25 0.00098 0.00247 -0.00023
Os26 -0.00132 -0.00159 0.00063
Os27 0.00054 -0.00025 -0.00048
Os28 -0.00106 -0.00043 0.00058
Os29 0.00028 -0.00619 -0.00058
Os30 -0.00374 -0.00047 0.00133
Os31 0.00275 -0.00153 -0.00024
Os32 -0.00023 0.00312 -0.00020
Os33 0.00098 -0.00336 0.00097
Os34 -0.00048 0.00217 0.00002
Os35 0.00073 0.00052 -0.00029
Os36 -0.00214 -0.00070 -0.00143
Os37 0.00062 0.00245 0.00009
Os38 -0.00135 0.00014 0.00034
Os39 0.00069 -0.00021 0.00017
Os40 0.00335 -0.00219 0.00009

Pd3 moved by 0.00167 0.00000 -0.01491
Pd1 -0.01513 0.00102 -0.00105
Pd2 0.01487 -0.00344 -0.00656
Pd3 -0.01662 -0.00033 0.14255
Pd4 -0.00033 -0.00432 0.00061
Pd5 0.00334 -0.00319 0.00018
Pd6 0.00221 0.00192 -0.00168
Pd7 0.01811 0.00227 -0.00832
Pd8 -0.01878 0.00122 -0.00280
Pd9 0.00569 -0.00072 -0.06200
Pd10 -0.00028 0.00268 0.00049
Pd11 0.00034 -0.00311 0.00012
Pd12 0.00134 0.00140 -0.00091
Pd13 -0.00407 -0.00131 -0.00249
Pd14 0.00051 -0.00155 0.00087
Pd15 -0.00124 0.00058 0.00000
Pd16 -0.00011 0.00240 0.00068
Pd17 0.00186 -0.00082 0.00169
Pd18 -0.00119 -0.00068 -0.00187
Pd19 -0.00182 0.00499 0.00037
Pd20 0.00106 -0.00107 -0.00094
Pd21 0.00779 0.00166 -0.05901
Pd22 -0.00057 -0.00178 -0.00035
Pd23 -0.00001 0.00359 -0.00011
Pd24 0.00156 -0.00302 -0.00002
Os1 0.00024 0.00087 0.00008
Os2 0.00007 -0.00058 0.00058
Os3 -0.00005 -0.00014 0.00004
Os4 0.00052 -0.00098 0.00010
Os5 -0.00019 0.00372 -0.00011
Os6 0.00010 -0.00169 0.00015
Os7 -0.00098 0.00070 0.00000
Os8 0.00002 0.00000 0.00011
Os9 -0.00150 0.00080 -0.00216
Os10 0.00057 0.00198 0.00039
Os11 -0.00014 -0.00211 -0.00012
Os12 -0.00024 -0.00160 0.00064
Os13 -0.00074 0.00078 -0.00087
Os14 0.00126 0.00077 0.00046
Os15 -0.00029 0.00261 -0.00050
Os16 0.00047 0.00036 -0.00028
Os17 -0.00097 -0.00148 -0.00051
Os18 0.00122 -0.00298 0.00060
Os19 -0.00338 0.00116 -0.00011
Os20 0.00030 -0.00191 -0.00102
Os21 0.00423 0.00116 0.00186
Os22 -0.00062 -0.00162 -0.00002
Os23 0.00053 0.00381 0.00062
Os24 -0.00066 0.00365 -0.00014
Os25 0.00096 0.00251 -0.00013
Os26 -0.00088 -0.00158 0.00001
Os27 0.00056 -0.00016 -0.00050
Os28 -0.00135 -0.00048 0.00034
Os29 0.00070 -0.00608 -0.00016
Os30 -0.00419 -0.00044 0.00192
Os31 0.00311 -0.00146 -0.00008
Os32 -0.00018 0.00321 -0.00015
Os33 0.00080 -0.00336 0.00095
Os34 -0.00028 0.00214 0.00007
Os35 0.00072 0.00047 -0.00010
Os36 -0.00099 -0.00066 -0.00116
Os37 0.00005 0.00237 0.00006
Os38 -0.00077 0.00022 0.00044
Os39 0.00016 -0.00031 -0.00039
Os40 0.00331 -0.00208 -0.00038

Pd4 moved by 0.01499 -0.00058 0.00000
Pd1 0.04151 0.00046 0.02064
Pd2 -0.00229 -0.00341 -0.00022
Pd3 -0.00072 -0.00034 -0.00049
Pd4 -0.12564 -0.00193 -0.00201
Pd5 0.02628 -0.00302 -0.01070
Pd6 0.00395 0.00190 -0.00070
Pd7 0.00057 0.00229 0.00093
Pd8 -0.00247 0.00129 -0.00037
Pd9 -0.00048 -0.00079 -0.00002
Pd10 -0.00406 0.00179 -0.00673
Pd11 0.00028 -0.00315 -0.00068
Pd12 0.00019 0.00147 -0.00122
Pd13 -0.00263 -0.00136 -0.00037
Pd14 -0.00076 -0.00148 0.00002
Pd15 -0.00219 0.00070 -0.00073
Pd16 0.00079 0.00231 0.00183
Pd17 0.00175 -0.00078 0.00144
Pd18 0.02596 -0.00069 -0.01308
Pd19 -0.00112 0.00504 -0.00065
Pd20 -0.00031 -0.00109 0.00052
Pd21 0.00219 0.00166 0.00005
Pd22 -0.00387 -0.00244 -0.00873
Pd23 0.04062 0.00307 0.02135
Pd24 0.00155 -0.00302 -0.00035
Os1 0.00045 0.00088 0.00017
Os2 0.00071 -0.00064 0.00026
Os3 -0.00018 -0.00013 -0.00002
Os4 0.00037 -0.00096 0.00003
Os5 0.00067 0.00368 0.00027
Os6 0.00009 -0.00169 0.00007
Os7 -0.00114 0.00067 0.00006
Os8 0.00003 0.00005 0.00003
Os9 -0.00281 0.00077 -0.00185
Os10 0.00010 0.00205 0.00040
Os11 -0.00011 -0.00214 -0.00006
Os12 -0.00031 -0.00153 0.00048
Os13 -0.00064 0.00072 -0.00054
Os14 0.00109 0.00079 0.00034
Os15 0.00020 0.00274 -0.00019
Os16 0.00050 0.00040 -0.00037
Os17 -0.00099 -0.00149 -0.00028
Os18 0.00109 -0.00300 0.00047
Os19 -0.00323 0.00110 -0.00039
Os20 0.00055 -0.00187 -0.00082
Os21 0.00426 0.00106 0.00064
Os22 -0.00079 -0.00160 0.00004
Os23 0.00048 0.00388 0.00046
Os24 -0.00025 0.00360 -0.00017
Os25 0.00087 0.00251 -0.00026
Os26 -0.00117 -0.00167 0.00043
Os27 0.00055 -0.00021 -0.00050
Os28 -0.00113 -0.00046 0.00050
Os29 0.00037 -0.00612 -0.00048
Os30 -0.00390 -0.00041 0.00151
Os31 0.00296 -0.00145 0.00062
Os32 -0.00014 0.00319 -0.00015
Os33 0.00088 -0.00337 0.00096
Os34 -0.00034 0.00217 0.00007
Os35 0.00048 0.00048 -0.00020
Os36 -0.00157 -0.00066 -0.00117
Os37 0.00040 0.00241 0.00014
Os38 -0.00125 0.00017 0.00038
Os39 0.00055 -0.00026 -0.00011
Os40 0.00322 -0.00218 -0.00050

Pd4 moved by -0.01499 0.00058 0.00000
Pd1 -0.04302 0.00161 -0.02175
Pd2 -0.00268 -0.00352 -0.00022
Pd3 0.00117 -0.00057 0.00021
Pd4 0.12438 -0.00660 0.00207
Pd5 -0.01831 -0.00331 0.01010
Pd6 0.00055 0.00194 -0.00265
Pd7 -0.00026 0.00237 -0.00163
Pd8 -0.00237 0.00128 -0.00014
Pd9 0.00002 -0.00073 0.00011
Pd10 0.00271 0.00353 0.00639
Pd11 0.00062 -0.00316 0.00065
Pd12 0.00050 0.00138 0.00134
Pd13 -0.00261 -0.00129 -0.00041
Pd14 0.00120 -0.00159 -0.00091
Pd15 0.00097 0.00049 0.00020
Pd16 -0.00030 0.00247 -0.00067
Pd17 0.00183 -0.00073 0.00201
Pd18 -0.02724 -0.00079 0.01444
Pd19 -0.00141 0.00501 -0.00042
Pd20 -0.00009 -0.00099 0.00022
Pd21 -0.00181 0.00171 -0.00019
Pd22 0.00296 -0.00113 0.00827
Pd23 -0.03897 0.00415 -0.01949
Pd24 0.00160 -0.00309 0.00048
Os1 0.00049 0.00088 0.00006
Os2 -0.00054 -0.00056 0.00096
Os3 -0.00001 -0.00012 0.00030
Os4 0.00050 -0.00100 -0.00001
Os5 -0.00038 0.00374 0.00032
Os6 -0.00011 -0.00173 0.00016
Os7 -0.00108 0.00073 0.00003
Os8 0.00018 0.00001 0.00011
Os9 -0.00200 0.00081 -0.00142
Os10 0.00116 0.00206 0.00030
Os11 -0.00018 -0.00214 -0.00009
Os12 0.00017 -0.00154 0.00009
Os13 -0.00089 0.00071 -0.00101
Os14 0.00127 0.00079 0.00039
Os15 0.00047 0.00257 -0.00019
Os16 0.00025 0.00049 -0.00038
Os17 -0.00058 -0.00151 -0.00035
Os18 0.00115 -0.00297 0.00053
Os19 -0.00374 0.00117 -0.00071
Os20 -0.00006 -0.00199 -0.00112
Os21 0.00417 0.00116 0.00295
Os22 -0.00087 -0.00159 -0.00001
Os23 0.00030 0.00382 0.00073
Os24 -0.00070 0.00361 0.00009
Os25 0.00107 0.00248 -0.00011
Os26 -0.00104 -0.00151 0.00021
Os27 0.00055 -0.00020 -0.00048
Os28 -0.00128 -0.00046 0.00042
Os29 0.00061 -0.00615 -0.00027
Os30 -0.00400 -0.00050 0.00173
Os31 0.00291 -0.00155 -0.00093
Os32 -0.00026 0.00315 -0.00021
Os33 0.00092 -0.00335 0.00096
Os34 -0.00041 0.00213 0.00003
Os35 0.00097 0.00051 -0.00019
Os36 -0.00154 -0.00070 -0.00140
Os37 0.00025 0.00241 0.00000
Os38 -0.00089 0.00018 0.00041
Os39 0.00030 -0.00026 -0.00010
Os40 0.00347 -0.00209 0.00021

Pd4 moved by -0.00167 0.00000 0.01491
Pd1 0.01700 0.00095 0.00222
Pd2 -0.00263 -0.00340 -0.00063
Pd3 -0.00014 -0.00042 -0.00063
Pd4 0.01140 -0.00437 -0.14052
Pd5 -0.01084 -0.00320 0.00524
Pd6 0.00203 0.00189 -0.00131
Pd7 0.00143 0.00234 0.00175
Pd8 -0.00255 0.00127 -0.00023
Pd9 -0.00018 -0.00079 0.00006
Pd10 -0.00836 0.00276 0.06011
Pd11 -0.00058 -0.00321 0.00062
Pd12 -0.00114 0.00147 0.00116
Pd13 -0.00263 -0.00137 -0.00026
Pd14 0.00082 -0.00148 -0.00082
Pd15 -0.00097 0.00057 -0.00222
Pd16 0.00165 0.00239 0.00284
Pd17 0.00201 -0.00073 0.00169
Pd18 -0.01754 -0.00069 0.00862
Pd19 -0.00129 0.00501 -0.00049
Pd20 0.00001 -0.00109 0.00066
Pd21 0.00015 0.00160 -0.00082
Pd22 -0.00716 -0.00177 0.05972
Pd23 0.01704 0.00378 0.00180
Pd24 0.00198 -0.00301 0.00009
Os1 0.00044 0.00088 0.00029
Os2 -0.00032 -0.00068 0.00041
Os3 0.00000 -0.00007 0.00036
Os4 0.00050 -0.00102 -0.00012
Os5 0.00029 0.00362 0.00061
Os6 -0.00011 -0.00171 0.00004
Os7 -0.00105 0.00067 0.00009
Os8 -0.00006 0.00008 0.00014
Os9 -0.00250 0.00079 -0.00168
Os10 0.00098 0.00200 -0.00008
Os11 -0.00028 -0.00215 -0.00022
Os12 0.00021 -0.00154 0.00038
Os13 -0.00102 0.00070 -0.00085
Os14 0.00121 0.00078 0.00051
Os15 0.00001 0.00276 -0.00038
Os16 0.00041 0.00045 -0.00021
Os17 -0.00071 -0.00152 -0.00032
Os18 0.00109 -0.00302 0.00045
Os19 -0.00300 0.00106 -0.00009
Os20 0.00008 -0.00189 -0.00078
Os21 0.00366 0.00109 0.00176
Os22 -0.00087 -0.00159 -0.00005
Os23 0.00011 0.00387 0.00063
Os24 -0.00037 0.00362 0.00000
Os25 0.00094 0.00253 -0.00025
Os26 -0.00114 -0.00165 0.00059
Os27 0.00059 -0.00023 -0.00041
Os28 -0.00108 -0.00047 0.00033
Os29 0.00052 -0.00613 -0.00037
Os30 -0.00409 -0.00035 0.00118
Os31 0.00270 -0.00154 -0.00006
Os32 -0.00017 0.00318 -0.00018
Os33 0.00100 -0.00331 0.00107
Os34 -0.00040 0.00211 0.00006
Os35 0.00082 0.00051 -0.00016
Os36 -0.00143 -0.00062 -0.00159
Os37 0.00038 0.00244 -0.00007
Os38 -0.00103 0.00023 0.00042
Os39 0.00028 -0.00029 -0.00003
Os40 0.00391 -0.00210 -0.00006

Pd4 moved by 0.00167 0.00000 -0.01491
Pd1 -0.01666 0.00106 -0.00201
Pd2 -0.00235 -0.00353 0.00017
Pd3 0.00047 -0.00048 0.00033
Pd4 -0.01244 -0.00417 0.14109
Pd5 0.01798 -0.00315 -0.00521
Pd6 0.00242 0.00195 -0.00204
Pd7 -0.00115 0.00232 -0.00249
Pd8 -0.00230 0.00131 -0.00029
Pd9 -0.00033 -0.00072 0.00003
Pd10 0.00741 0.00259 -0.06409
Pd11 0.00153 -0.00310 -0.00069
Pd12 0.00174 0.00138 -0.00101
Pd13 -0.00263 -0.00129 -0.00052
Pd14 -0.00040 -0.00160 -0.00004
Pd15 -0.00026 0.00062 0.00164
Pd16 -0.00113 0.00239 -0.00167
Pd17 0.00158 -0.00078 0.00175
Pd18 0.01709 -0.00078 -0.00797
Pd19 -0.00124 0.00505 -0.00058
Pd20 -0.00040 -0.00099 0.00007
Pd21 0.00034 0.00178 0.00066
Pd22 0.00573 -0.00181 -0.05683
Pd23 -0.01726 0.00350 -0.00135
Pd24 0.00122 -0.00310 0.00006
Os1 0.00050 0.00088 -0.00005
Os2 0.00047 -0.00052 0.00081
Os3 -0.00019 -0.00018 -0.00008
Os4 0.00037 -0.00094 0.00014
Os5 0.00003 0.00380 -0.00001
Os6 0.00009 -0.00170 0.00019
Os7 -0.00117 0.00073 0.00001
Os8 0.00025 -0.00002 0.00001
Os9 -0.00232 0.00080 -0.00159
Os10 0.00027 0.00211 0.00081
Os11 -0.00002 -0.00213 0.00007
Os12 -0.00033 -0.00153 0.00017
Os13 -0.00053 0.00074 -0.00069
Os14 0.00116 0.00080 0.00021
Os15 0.00064 0.00255 0.00000
Os16 0.00035 0.00044 -0.00054
Os17 -0.00086 -0.00147 -0.00031
Os18 0.00114 -0.00295 0.00055
Os19 -0.00394 0.00121 -0.00099
Os20 0.00039 -0.00197 -0.00116
Os21 0.00483 0.00113 0.00185
Os22 -0.00079 -0.00160 0.00009
Os23 0.00067 0.00383 0.00055
Os24 -0.00058 0.00360 -0.00007
Os25 0.00101 0.00246 -0.00012
Os26 -0.00107 -0.00153 0.00006
Os27 0.00051 -0.00018 -0.00057
Os28 -0.00132 -0.00045 0.00060
Os29 0.00046 -0.00613 -0.00038
Os30 -0.00379 -0.00056 0.00207
Os31 0.00317 -0.00146 -0.00027
Os32 -0.00024 0.00316 -0.00018
Os33 0.00079 -0.00340 0.00083
Os34 -0.00036 0.00220 0.00003
Os35 0.00064 0.00047 -0.00024
Os36 -0.00169 -0.00074 -0.00098
Os37 0.00027 0.00238 0.00021
Os38 -0.00110 0.00013 0.00036
Os39 0.00056 -0.00022 -0.00020
Os40 0.00278 -0.00217 -0.00020

Pd5 moved by 0.01499 -0.00058 0.00000
Pd1 0.00202 0.00099 -0.00014
Pd2 -0.00250 -0.00345 -0.00027
Pd3 0.00021 -0.00043 -0.00022
Pd4 0.02104 -0.00414 -0.01145
Pd5 -0.13414 -0.00111 -0.01157
Pd6 0.03423 0.00203 0.02545
Pd7 -0.00078 0.00237 -0.00033
Pd8 -0.00254 0.00129 -0.00028
Pd9 -0.00029 -0.00078 -0.00018
Pd10 0.03375 0.00227 0.01681
Pd11 -0.00742 -0.00397 -0.00976
Pd12 -0.00004 0.00144 -0.00003
Pd13 -0.00260 -0.00137 -0.00032
Pd14 -0.00001 -0.00158 -0.00026
Pd15 0.00002 0.00056 0.00083
Pd16 -0.00232 0.00248 0.00073
Pd17 0.00350 -0.00076 0.00151
Pd18 -0.00027 -0.00069 0.00054
Pd19 -0.00135 0.00498 -0.00048
Pd20 -0.00009 -0.00101 0.00036
Pd21 0.00026 0.00169 0.00007
Pd22 -0.00027 -0.00181 -0.00113
Pd23 -0.00204 0.00305 -0.00737
Pd24 0.00173 -0.00305 0.00054
Os1 0.00009 0.00090 0.00034
Os2 0.00061 -0.00061 -0.00024
Os3 -0.00048 -0.00014 0.00042
Os4 0.00077 -0.00096 -0.00015
Os5 0.00017 0.00369 0.00039
Os6 0.00034 -0.00174 0.00000
Os7 -0.00130 0.00070 0.00007
Os8 0.00008 0.00002 -0.00005
Os9 -0.00244 0.00083 -0.00171
Os10 0.00609 0.00208 -0.00296
Os11 -0.00013 -0.00213 -0.00018
Os12 -0.00001 -0.00150 0.00069
Os13 -0.00062 0.00069 -0.00132
Os14 0.00096 0.00077 0.00058
Os15 0.00014 0.00270 -0.00020
Os16 0.00032 0.00041 -0.00024
Os17 -0.00061 -0.00146 -0.00047
Os18 0.00111 -0.00302 0.00061
Os19 -0.00358 0.00112 -0.00058
Os20 0.01648 -0.00216 -0.00515
Os21 0.04474 0.00081 0.00395
Os22 -0.00083 -0.00158 0.00008
Os23 -0.00018 0.00383 0.00100
Os24 -0.00117 0.00366 -0.00032
Os25 0.00126 0.00248 -0.00020
Os26 -0.00136 -0.00159 0.00033
Os27 0.00047 -0.00019 -0.00045
Os28 -0.00120 -0.00047 0.00039
Os29 0.00072 -0.00611 -0.00043
Os30 -0.00367 -0.00048 0.00159
Os31 0.00254 -0.00150 0.00016
Os32 -0.00023 0.00317 -0.00006
Os33 -0.00079 -0.00338 0.00110
Os34 0.00001 0.00215 -0.00001
Os35 0.00103 0.00045 -0.00002
Os36 -0.00140 -0.00067 -0.00125
Os37 0.00011 0.00242 0.00011
Os38 -0.00097 0.00021 0.00044
Os39 0.00038 -0.00024 -0.00010
Os40 0.00247 -0.00215 0.00082

Pd5 moved by -0.01499 0.00058 0.00000
Pd1 -0.00145 0.00101 0.00034
Pd2 -0.00249 -0.00347 -0.00018
Pd3 0.00017 -0.00047 -0.00006
Pd4 -0.02355 -0.00440 0.01254
Pd5 0.13836 -0.00520 0.01090
Pd6 -0.02834 0.00183 -0.02726
Pd7 0.00113 0.00228 -0.00038
Pd8 -0.00230 0.00129 -0.00024
Pd9 -0.00016 -0.00073 0.00026
Pd10 -0.03700 0.00313 -0.01833
Pd11 0.00821 -0.00235 0.01003
Pd12 0.00068 0.00141 0.00013
Pd13 -0.00265 -0.00128 -0.00045
Pd14 0.00039 -0.00150 -0.00062
Pd15 -0.00119 0.00063 -0.00139
Pd16 0.00280 0.00230 0.00046
Pd17 0.00007 -0.00074 0.00197
Pd18 0.00059 -0.00077 -0.00011
Pd19 -0.00118 0.00507 -0.00059
Pd20 -0.00029 -0.00107 0.00039
Pd21 0.00021 0.00168 -0.00021
Pd22 -0.00074 -0.00177 0.00068
Pd23 0.00166 0.00424 0.00778
Pd24 0.00141 -0.00305 -0.00038
Os1 0.00084 0.00086 -0.00011
Os2 -0.00049 -0.00058 0.00144
Os3 0.00029 -0.00011 -0.00014
Os4 0.00012 -0.00100 0.00017
Os5 0.00014 0.00373 0.00020
Os6 -0.00037 -0.00167 0.00023
Os7 -0.00092 0.00070 0.00003
Os8 0.00012 0.00004 0.00019
Os9 -0.00236 0.00075 -0.00156
Os10 -0.00458 0.00203 0.00369
Os11 -0.00015 -0.00215 0.00003
Os12 -0.00015 -0.00157 -0.00013
Os13 -0.00093 0.00074 -0.00025
Os14 0.00141 0.00082 0.00015
Os15 0.00051 0.00261 -0.00018
Os16 0.00044 0.00048 -0.00051
Os17 -0.00098 -0.00154 -0.00017
Os18 0.00112 -0.00295 0.00040
Os19 -0.00338 0.00115 -0.00051
Os20 -0.01556 -0.00172 0.00314
Os21 -0.03291 0.00133 -0.00101
Os22 -0.00082 -0.00162 -0.00005
Os23 0.00095 0.00386 0.00019
Os24 0.00021 0.00355 0.00023
Os25 0.00069 0.00251 -0.00016
Os26 -0.00085 -0.00159 0.00032
Os27 0.00063 -0.00022 -0.00054
Os28 -0.00120 -0.00044 0.00053
Os29 0.00028 -0.00615 -0.00032
Os30 -0.00421 -0.00044 0.00165
Os31 0.00340 -0.00149 -0.00052
Os32 -0.00019 0.00316 -0.00028
Os33 0.00249 -0.00334 0.00082
Os34 -0.00077 0.00216 0.00012
Os35 0.00045 0.00054 -0.00038
Os36 -0.00173 -0.00068 -0.00132
Os37 0.00054 0.00240 0.00003
Os38 -0.00115 0.00015 0.00035
Os39 0.00047 -0.00028 -0.00012
Os40 0.00426 -0.00212 -0.00100

Pd5 moved by -0.00167 0.00000 0.01491
Pd1 0.00031 0.00096 -0.00017
Pd2 -0.00256 -0.00342 -0.00001
Pd3 -0.00015 -0.00042 -0.00026
Pd4 -0.01366 -0.00426 0.00564
Pd5 0.00705 -0.00310 -0.15078
Pd6 0.02805 0.00194 0.01366
Pd7 0.00118 0.00237 -0.00049
Pd8 -0.00239 0.00122 -0.00036
Pd9 -0.00007 -0.00075 0.00059
Pd10 0.01153 0.00267 0.00076
Pd11 -0.00309 -0.00326 0.06883
Pd12 0.00010 0.00138 -0.00033
Pd13 -0.00259 -0.00134 -0.00027
Pd14 0.00017 -0.00152 -0.00047
Pd15 0.00081 0.00060 0.00129
Pd16 -0.00031 0.00244 -0.00043
Pd17 -0.00278 -0.00067 0.00673
Pd18 -0.00007 -0.00072 0.00060
Pd19 -0.00114 0.00496 -0.00056
Pd20 -0.00041 -0.00103 0.00044
Pd21 0.00045 0.00174 -0.00032
Pd22 -0.00122 -0.00184 0.00048
Pd23 -0.00692 0.00360 0.05640
Pd24 0.00215 -0.00308 0.00174
Os1 0.00067 0.00087 0.00019
Os2 -0.00033 -0.00048 0.00152
Os3 0.00016 -0.00011 0.00019
Os4 0.00063 -0.00100 -0.00004
Os5 0.00017 0.00367 0.00033
Os6 -0.00045 -0.00167 0.00015
Os7 -0.00111 0.00072 0.00014
Os8 0.00017 0.00007 0.00006
Os9 -0.00240 0.00083 -0.00186
Os10 0.00372 0.00210 0.00284
Os11 -0.00038 -0.00212 -0.00023
Os12 0.00043 -0.00147 0.00030
Os13 -0.00047 0.00072 -0.00077
Os14 0.00114 0.00085 0.00019
Os15 0.00025 0.00273 -0.00017
Os16 0.00060 0.00039 -0.00045
Os17 -0.00088 -0.00153 -0.00026
Os18 0.00119 -0.00300 0.00030
Os19 -0.00364 0.00114 -0.00028
Os20 -0.00466 -0.00191 0.00141
Os21 -0.00833 0.00103 -0.00511
Os22 -0.00066 -0.00168 0.00018
Os23 -0.00112 0.00382 0.00069
Os24 0.00024 0.00356 0.00011
Os25 0.00044 0.00249 -0.00016
Os26 -0.00100 -0.00161 0.00042
Os27 0.00061 -0.00017 -0.00053
Os28 -0.00103 -0.00044 0.00061
Os29 0.00028 -0.00606 -0.00048
Os30 -0.00383 -0.00047 0.00110
Os31 0.00382 -0.00158 -0.00263
Os32 -0.00036 0.00318 -0.00015
Os33 0.00171 -0.00341 0.00076
Os34 -0.00168 0.00215 -0.00006
Os35 0.00145 0.00048 -0.00036
Os36 -0.00174 -0.00065 -0.00113
Os37 0.00011 0.00242 -0.00006
Os38 -0.00099 0.00013 0.00048
Os39 0.00073 -0.00029 -0.00007
Os40 0.00210 -0.00219 0.00011

Pd5 moved by 0.00167 0.00000 -0.01491
Pd1 0.00033 0.00104 0.00035
Pd2 -0.00242 -0.00351 -0.00043
Pd3 0.00053 -0.00048 -0.00004
Pd4 0.01197 -0.00427 -0.00518
Pd5 -0.00101 -0.00324 0.15066
Pd6 -0.02272 0.00189 -0.01650
Pd7 -0.00093 0.00229 -0.00023
Pd8 -0.00246 0.00135 -0.00016
Pd9 -0.00042 -0.00077 -0.00053
Pd10 -0.01291 0.00267 -0.00104
Pd11 0.00424 -0.00305 -0.07269
Pd12 0.00053 0.00148 0.00043
Pd13 -0.00267 -0.00131 -0.00050
Pd14 0.00020 -0.00155 -0.00039
Pd15 -0.00205 0.00059 -0.00186
Pd16 0.00078 0.00234 0.00161
Pd17 0.00642 -0.00083 -0.00342
Pd18 0.00036 -0.00075 -0.00014
Pd19 -0.00139 0.00510 -0.00051
Pd20 0.00003 -0.00104 0.00030
Pd21 0.00003 0.00163 0.00018
Pd22 0.00010 -0.00175 -0.00094
Pd23 0.00594 0.00368 -0.05260
Pd24 0.00102 -0.00302 -0.00160
Os1 0.00025 0.00089 0.00003
Os2 0.00047 -0.00072 -0.00028
Os3 -0.00036 -0.00013 0.00008
Os4 0.00026 -0.00096 0.00007
Os5 0.00015 0.00375 0.00028
Os6 0.00043 -0.00175 0.00008
Os7 -0.00110 0.00069 -0.00005
Os8 0.00002 -0.00001 0.00008
Os9 -0.00240 0.00075 -0.00142
Os10 -0.00244 0.00201 -0.00217
Os11 0.00008 -0.00216 0.00008
Os12 -0.00057 -0.00160 0.00029
Os13 -0.00106 0.00071 -0.00078
Os14 0.00123 0.00073 0.00053
Os15 0.00041 0.00258 -0.00021
Os16 0.00016 0.00049 -0.00030
Os17 -0.00070 -0.00146 -0.00038
Os18 0.00103 -0.00297 0.00071
Os19 -0.00330 0.00113 -0.00081
Os20 0.00528 -0.00196 -0.00335
Os21 0.01713 0.00118 0.00896
Os22 -0.00099 -0.00152 -0.00015
Os23 0.00191 0.00388 0.00052
Os24 -0.00119 0.00365 -0.00020
Os25 0.00150 0.00250 -0.00020
Os26 -0.00121 -0.00157 0.00022
Os27 0.00050 -0.00023 -0.00045
Os28 -0.00138 -0.00048 0.00030
Os29 0.00070 -0.00620 -0.00028
Os30 -0.00406 -0.00045 0.00215
Os31 0.00211 -0.00141 0.00234
Os32 -0.00005 0.00316 -0.00021
Os33 0.00007 -0.00331 0.00112
Os34 0.00093 0.00216 0.00016
Os35 -0.00001 0.00051 -0.00004
Os36 -0.00139 -0.00071 -0.00144
Os37 0.00055 0.00240 0.00020
Os38 -0.00113 0.00022 0.00030
Os39 0.00011 -0.00023 -0.00015
Os40 0.00456 -0.00208 -0.00043

Pd6 moved by 0.01499 -0.00058 0.00000
Pd1 0.00048 0.00102 0.00042
Pd2 -0.00240 -0.00345 -0.00019
Pd3 0.00029 -0.00042 -0.00010
Pd4 0.00111 -0.00437 0.00014
Pd5 0.03383 -0.00308 0.02837
Pd6 -0.20120 0.00572 0.00720
Pd7 0.00034 0.00230 -0.00059
Pd8 -0.00237 0.00125 -0.00027
Pd9 -0.00020 -0.00078 -0.00011
Pd10 -0.00053 0.00270 0.00047
Pd11 0.00178 -0.00314 0.00214
Pd12 0.00026 0.00147 -0.00016
Pd13 -0.00258 -0.00130 -0.00036
Pd14 0.00010 -0.00155 -0.00043
Pd15 -0.00073 0.00060 0.00009
Pd16 0.00107 0.00237 -0.00093
Pd17 0.00064 -0.00084 -0.00101
Pd18 -0.00009 -0.00076 0.00014
Pd19 -0.00131 0.00500 -0.00043
Pd20 -0.00022 -0.00102 0.00030
Pd21 0.00015 0.00166 -0.00009
Pd22 -0.00002 -0.00175 -0.00025
Pd23 0.04193 0.00324 -0.01081
Pd24 0.00180 -0.00381 -0.01114
Os1 0.00058 0.00090 0.00023
Os2 0.00071 -0.00063 -0.00048
Os3 -0.00051 -0.00015 0.00009
Os4 0.00063 -0.00100 -0.00036
Os5 0.00004 0.00374 0.00033
Os6 0.00018 -0.00169 -0.00004
Os7 -0.00138 0.00067 0.00011
Os8 0.00030 0.00000 -0.00003
Os9 -0.00222 0.00087 -0.00151
Os10 0.08299 0.00070 -0.02700
Os11 -0.00096 -0.00215 -0.00051
Os12 0.00405 -0.00147 0.00210
Os13 0.00392 0.00079 0.00122
Os14 -0.00053 0.00082 0.00056
Os15 0.00058 0.00257 -0.00028
Os16 0.00053 0.00044 -0.00016
Os17 -0.00055 -0.00150 -0.00038
Os18 0.00107 -0.00298 0.00065
Os19 -0.00377 0.00105 -0.00035
Os20 0.00611 -0.00195 -0.00845
Os21 0.00978 -0.00005 -0.00984
Os22 -0.00210 -0.00161 -0.00024
Os23 0.00720 0.00385 0.00002
Os24 -0.00025 0.00357 -0.00018
Os25 0.00128 0.00249 0.00007
Os26 -0.00109 -0.00155 0.00009
Os27 0.00161 -0.00021 -0.00027
Os28 -0.00124 -0.00043 0.00023
Os29 0.00015 -0.00611 -0.00039
Os30 -0.00372 -0.00042 0.00182
Os31 0.00247 -0.00142 0.00165
Os32 0.00056 0.00313 0.00000
Os33 0.00085 -0.00333 0.00159
Os34 0.00204 0.00215 0.00046
Os35 -0.00063 0.00053 -0.00021
Os36 -0.00159 -0.00071 -0.00144
Os37 0.00020 0.00243 0.00010
Os38 -0.00090 0.00018 0.00018
Os39 0.00013 -0.00024 -0.00007
Os40 0.02135 -0.00234 0.02825

Pd6 moved by -0.01499 0.00058 0.00000
Pd1 0.00015 0.00099 -0.00022
Pd2 -0.00258 -0.00348 -0.00025
Pd3 0.00012 -0.00049 -0.00019
Pd4 -0.00229 -0.00416 0.00014
Pd5 -0.02873 -0.00329 -0.02970
Pd6 0.20281 -0.00173 -0.00973
Pd7 -0.00003 0.00236 -0.00010
Pd8 -0.00247 0.00133 -0.00025
Pd9 -0.00026 -0.00074 0.00019
Pd10 -0.00076 0.00264 -0.00090
Pd11 -0.00091 -0.00318 -0.00221
Pd12 0.00038 0.00138 0.00025
Pd13 -0.00266 -0.00135 -0.00042
Pd14 0.00026 -0.00152 -0.00044
Pd15 -0.00047 0.00059 -0.00063
Pd16 -0.00057 0.00241 0.00207
Pd17 0.00298 -0.00067 0.00447
Pd18 0.00033 -0.00070 0.00029
Pd19 -0.00122 0.00505 -0.00064
Pd20 -0.00017 -0.00106 0.00044
Pd21 0.00032 0.00172 -0.00005
Pd22 -0.00104 -0.00183 -0.00023
Pd23 -0.04533 0.00411 0.01206
Pd24 0.00168 -0.00229 0.01133
Os1 0.00036 0.00086 0.00000
Os2 -0.00055 -0.00057 0.00166
Os3 0.00039 -0.00010 0.00023
Os4 0.00023 -0.00096 0.00036
Os5 0.00027 0.00367 0.00027
Os6 -0.00021 -0.00172 0.00026
Os7 -0.00085 0.00073 -0.00003
Os8 -0.00010 0.00006 0.00019
Os9 -0.00257 0.00072 -0.00176
Os10 -0.07665 0.00325 0.02603
Os11 0.00064 -0.00213 0.00033
Os12 -0.00405 -0.00159 -0.00154
Os13 -0.00536 0.00065 -0.00272
Os14 0.00282 0.00076 0.00019
Os15 0.00007 0.00274 -0.00011
Os16 0.00025 0.00045 -0.00057
Os17 -0.00102 -0.00150 -0.00026
Os18 0.00116 -0.00299 0.00035
Os19 -0.00319 0.00122 -0.00072
Os20 -0.00555 -0.00192 0.00634
Os21 -0.00123 0.00224 0.01352
Os22 0.00042 -0.00158 0.00025
Os23 -0.00619 0.00385 0.00129
Os24 -0.00071 0.00364 0.00008
Os25 0.00066 0.00250 -0.00042
Os26 -0.00113 -0.00163 0.00055
Os27 -0.00047 -0.00020 -0.00070
Os28 -0.00116 -0.00048 0.00068
Os29 0.00082 -0.00615 -0.00034
Os30 -0.00415 -0.00049 0.00143
Os31 0.00341 -0.00157 -0.00201
Os32 -0.00096 0.00321 -0.00035
Os33 0.00083 -0.00339 0.00037
Os34 -0.00268 0.00216 -0.00034
Os35 0.00207 0.00046 -0.00018
Os36 -0.00154 -0.00065 -0.00114
Os37 0.00044 0.00239 0.00003
Os38 -0.00122 0.00017 0.00061
Os39 0.00070 -0.00027 -0.00017
Os40 -0.01352 -0.00192 -0.02692

Pd6 moved by -0.00167 0.00000 0.01491
Pd1 0.00053 0.00107 -0.00002
Pd2 -0.00245 -0.00346 -0.00025
Pd3 0.00011 -0.00050 -0.00016
Pd4 0.00022 -0.00425 0.00063
Pd5 0.02552 -0.00317 0.01464
Pd6 0.03269 0.00196 -0.18043
Pd7 -0.00046 0.00230 -0.00069
Pd8 -0.00245 0.00138 -0.00023
Pd9 -0.00007 -0.00072 0.00002
Pd10 -0.00035 0.00268 -0.00016
Pd11 -0.00069 -0.00319 0.00305
Pd12 0.00058 0.00142 0.00004
Pd13 -0.00258 -0.00139 -0.00039
Pd14 0.00010 -0.00150 -0.00051
Pd15 -0.00084 0.00059 -0.00060
Pd16 -0.00234 0.00239 0.00209
Pd17 0.00212 -0.00073 0.01164
Pd18 0.00013 -0.00072 0.00018
Pd19 -0.00122 0.00509 -0.00059
Pd20 -0.00026 -0.00105 0.00042
Pd21 0.00049 0.00163 -0.00004
Pd22 -0.00188 -0.00182 0.00016
Pd23 -0.01562 0.00366 -0.00142
Pd24 -0.00343 -0.00305 0.05486
Os1 0.00064 0.00085 0.00050
Os2 0.00077 -0.00056 -0.00037
Os3 -0.00144 -0.00016 -0.00042
Os4 0.00084 -0.00096 0.00000
Os5 0.00003 0.00364 0.00062
Os6 -0.00020 -0.00171 -0.00005
Os7 -0.00115 0.00068 0.00021
Os8 -0.00004 0.00011 0.00005
Os9 -0.00233 0.00068 -0.00198
Os10 -0.02683 0.00203 0.00661
Os11 0.00013 -0.00214 -0.00010
Os12 0.00031 -0.00156 0.00289
Os13 0.00042 0.00071 -0.00219
Os14 0.00121 0.00077 0.00052
Os15 0.00025 0.00273 -0.00028
Os16 0.00003 0.00046 -0.00041
Os17 -0.00065 -0.00150 -0.00036
Os18 0.00122 -0.00299 0.00047
Os19 -0.00349 0.00114 -0.00048
Os20 -0.00490 -0.00194 0.00591
Os21 -0.01120 0.00113 0.07234
Os22 -0.00128 -0.00159 0.00015
Os23 -0.00151 0.00394 -0.00040
Os24 -0.00041 0.00358 -0.00044
Os25 0.00095 0.00254 -0.00045
Os26 -0.00117 -0.00157 0.00034
Os27 0.00073 -0.00020 -0.00021
Os28 -0.00136 -0.00044 0.00048
Os29 0.00045 -0.00616 -0.00029
Os30 -0.00370 -0.00042 0.00168
Os31 0.00673 -0.00157 0.00110
Os32 0.00001 0.00317 -0.00014
Os33 0.00250 -0.00344 0.00016
Os34 -0.00068 0.00217 -0.00001
Os35 0.00014 0.00045 -0.00014
Os36 -0.00158 -0.00070 -0.00134
Os37 0.00052 0.00245 0.00019
Os38 -0.00082 0.00016 0.00044
Os39 0.00045 -0.00033 -0.00026
Os40 0.01858 -0.00208 0.01340

Pd6 moved by 0.00167 0.00000 -0.01491
Pd1 0.00012 0.00094 0.00023
Pd2 -0.00253 -0.00346 -0.00020
Pd3 0.00028 -0.00041 -0.00014
Pd4 -0.00135 -0.00428 -0.00032
Pd5 -0.01992 -0.00317 -0.01491
Pd6 -0.02919 0.00188 0.17955
Pd7 0.00078 0.00236 -0.00003
Pd8 -0.00240 0.00120 -0.00029
Pd9 -0.00040 -0.00079 0.00006
Pd10 -0.00093 0.00266 -0.00026
Pd11 0.00162 -0.00313 -0.00310
Pd12 0.00005 0.00143 0.00004
Pd13 -0.00268 -0.00127 -0.00039
Pd14 0.00026 -0.00157 -0.00036
Pd15 -0.00034 0.00060 0.00005
Pd16 0.00286 0.00239 -0.00091
Pd17 0.00147 -0.00078 -0.00856
Pd18 0.00011 -0.00074 0.00027
Pd19 -0.00131 0.00496 -0.00048
Pd20 -0.00012 -0.00103 0.00032
Pd21 -0.00002 0.00174 -0.00010
Pd22 0.00080 -0.00176 -0.00067
Pd23 0.01482 0.00362 0.00175
Pd24 0.00638 -0.00306 -0.05147
Os1 0.00028 0.00091 -0.00027
Os2 -0.00066 -0.00064 0.00155
Os3 0.00123 -0.00008 0.00068
Os4 0.00006 -0.00100 0.00002
Os5 0.00028 0.00377 -0.00003
Os6 0.00018 -0.00170 0.00028
Os7 -0.00108 0.00072 -0.00012
Os8 0.00023 -0.00005 0.00011
Os9 -0.00247 0.00090 -0.00129
Os10 0.02856 0.00208 -0.00563
Os11 -0.00041 -0.00214 -0.00005
Os12 -0.00038 -0.00151 -0.00228
Os13 -0.00200 0.00072 0.00061
Os14 0.00117 0.00081 0.00020
Os15 0.00040 0.00258 -0.00010
Os16 0.00073 0.00043 -0.00034
Os17 -0.00092 -0.00149 -0.00027
Os18 0.00101 -0.00298 0.00053
Os19 -0.00346 0.00113 -0.00061
Os20 0.00566 -0.00192 -0.00807
Os21 0.02051 0.00109 -0.07409
Os22 -0.00036 -0.00160 -0.00012
Os23 0.00229 0.00376 0.00162
Os24 -0.00051 0.00363 0.00039
Os25 0.00098 0.00245 0.00007
Os26 -0.00102 -0.00160 0.00031
Os27 0.00037 -0.00021 -0.00077
Os28 -0.00106 -0.00048 0.00045
Os29 0.00053 -0.00611 -0.00045
Os30 -0.00418 -0.00049 0.00156
Os31 -0.00078 -0.00142 -0.00115
Os32 -0.00044 0.00317 -0.00023
Os33 -0.00072 -0.00328 0.00174
Os34 -0.00009 0.00214 0.00011
Os35 0.00132 0.00053 -0.00025
Os36 -0.00153 -0.00066 -0.00123
Os37 0.00014 0.00237 -0.00004
Os38 -0.00130 0.00019 0.00034
Os39 0.00038 -0.00019 0.00004
Os40 -0.01126 -0.00219 -0.01331

Pd7 moved by 0.01499 -0.00058 0.00000
Pd1 -0.00320 0.00032 -0.00626
Pd2 -0.00344 -0.00343 -0.00061
Pd3 0.02723 -0.00042 -0.01422
Pd4 -0.00017 -0.00435 0.00149
Pd5 0.00227 -0.00313 0.00106
Pd6 0.00243 0.00193 -0.00228
Pd7 -0.12889 0.00463 0.00166
Pd8 -0.00078 0.00128 -0.00012
Pd9 0.03950 -0.00130 0.02022
Pd10 0.04086 0.00210 0.02100
Pd11 0.00251 -0.00320 0.00035
Pd12 -0.00323 0.00072 -0.00730
Pd13 -0.00278 -0.00125 -0.00018
Pd14 0.00048 -0.00157 0.00058
Pd15 0.02842 0.00069 -0.01613
Pd16 -0.00086 0.00243 0.00063
Pd17 0.00165 -0.00075 0.00179
Pd18 -0.00188 -0.00062 -0.00016
Pd19 -0.00103 0.00505 -0.00073
Pd20 -0.00045 -0.00105 0.00041
Pd21 0.00007 0.00171 -0.00130
Pd22 -0.00066 -0.00178 -0.00174
Pd23 -0.00080 0.00364 0.00016
Pd24 0.00146 -0.00306 0.00028
Os1 0.00035 0.00084 0.00007
Os2 0.00012 -0.00060 0.00067
Os3 -0.00008 -0.00014 0.00014
Os4 0.00051 -0.00096 0.00001
Os5 -0.00017 0.00371 0.00030
Os6 -0.00005 -0.00169 0.00015
Os7 -0.00106 0.00072 0.00003
Os8 0.00012 0.00002 -0.00008
Os9 -0.00281 0.00073 -0.00102
Os10 0.00091 0.00204 0.00048
Os11 -0.00013 -0.00210 -0.00008
Os12 -0.00032 -0.00155 0.00032
Os13 -0.00080 0.00073 -0.00090
Os14 0.00118 0.00080 0.00045
Os15 0.00055 0.00264 -0.00048
Os16 0.00047 0.00044 -0.00035
Os17 -0.00091 -0.00152 -0.00029
Os18 0.00107 -0.00299 0.00052
Os19 -0.00358 0.00119 -0.00052
Os20 0.00056 -0.00196 -0.00069
Os21 0.00437 0.00114 0.00104
Os22 -0.00084 -0.00159 -0.00006
Os23 0.00077 0.00382 0.00053
Os24 -0.00069 0.00364 -0.00004
Os25 0.00108 0.00247 -0.00018
Os26 -0.00062 -0.00158 0.00038
Os27 0.00065 -0.00021 -0.00048
Os28 -0.00116 -0.00044 0.00042
Os29 0.00048 -0.00610 -0.00028
Os30 -0.00401 -0.00055 0.00206
Os31 0.00287 -0.00147 -0.00040
Os32 -0.00021 0.00318 -0.00022
Os33 0.00039 -0.00337 0.00107
Os34 -0.00027 0.00215 0.00005
Os35 0.00083 0.00048 -0.00015
Os36 -0.00154 -0.00066 -0.00170
Os37 0.00014 0.00239 0.00017
Os38 -0.00104 0.00018 0.00031
Os39 0.00062 -0.00029 -0.00001
Os40 0.00358 -0.00212 0.00014

Pd7 moved by -0.01499 0.00058 0.00000
Pd1 0.00397 0.00170 0.00649
Pd2 -0.00148 -0.00349 0.00017
Pd3 -0.02848 -0.00050 0.01489
Pd4 -0.00100 -0.00418 -0.00119
Pd5 0.00419 -0.00321 -0.00084
Pd6 0.00206 0.00190 -0.00108
Pd7 0.12935 0.00003 -0.00232
Pd8 -0.00415 0.00130 -0.00039
Pd9 -0.04216 -0.00014 -0.02146
Pd10 -0.03999 0.00317 -0.02011
Pd11 -0.00149 -0.00311 -0.00036
Pd12 0.00373 0.00211 0.00734
Pd13 -0.00246 -0.00140 -0.00062
Pd14 -0.00012 -0.00150 -0.00144
Pd15 -0.02799 0.00052 0.01461
Pd16 0.00127 0.00235 0.00054
Pd17 0.00192 -0.00075 0.00165
Pd18 0.00213 -0.00084 0.00061
Pd19 -0.00148 0.00500 -0.00033
Pd20 0.00006 -0.00102 0.00034
Pd21 0.00043 0.00166 0.00120
Pd22 -0.00045 -0.00180 0.00121
Pd23 0.00024 0.00364 0.00031
Pd24 0.00170 -0.00305 -0.00013
Os1 0.00059 0.00092 0.00017
Os2 0.00002 -0.00060 0.00055
Os3 -0.00011 -0.00011 0.00014
Os4 0.00037 -0.00101 0.00001
Os5 0.00047 0.00371 0.00030
Os6 0.00002 -0.00172 0.00008
Os7 -0.00116 0.00068 0.00007
Os8 0.00008 0.00005 0.00022
Os9 -0.00203 0.00085 -0.00226
Os10 0.00034 0.00208 0.00026
Os11 -0.00015 -0.00218 -0.00008
Os12 0.00019 -0.00151 0.00025
Os13 -0.00073 0.00070 -0.00065
Os14 0.00118 0.00079 0.00028
Os15 0.00011 0.00267 0.00009
Os16 0.00028 0.00045 -0.00040
Os17 -0.00066 -0.00147 -0.00034
Os18 0.00115 -0.00298 0.00048
Os19 -0.00333 0.00108 -0.00058
Os20 -0.00002 -0.00191 -0.00125
Os21 0.00406 0.00108 0.00257
Os22 -0.00082 -0.00160 0.00009
Os23 0.00002 0.00387 0.00066
Os24 -0.00026 0.00357 -0.00004
Os25 0.00087 0.00252 -0.00018
Os26 -0.00162 -0.00159 0.00025
Os27 0.00045 -0.00020 -0.00049
Os28 -0.00124 -0.00048 0.00050
Os29 0.00051 -0.00617 -0.00046
Os30 -0.00389 -0.00035 0.00119
Os31 0.00301 -0.00152 0.00009
Os32 -0.00019 0.00315 -0.00014
Os33 0.00139 -0.00335 0.00084
Os34 -0.00049 0.00216 0.00004
Os35 0.00063 0.00051 -0.00024
Os36 -0.00159 -0.00070 -0.00087
Os37 0.00050 0.00243 -0.00003
Os38 -0.00108 0.00018 0.00047
Os39 0.00023 -0.00023 -0.00021
Os40 0.00310 -0.00215 -0.00043

Pd7 moved by -0.00167 0.00000 0.01491
Pd1 -0.00642 0.00095 0.06196
Pd2 -0.00187 -0.00345 -0.00039
Pd3 -0.01784 -0.00042 0.00782
Pd4 0.00066 -0.00430 0.00225
Pd5 0.00341 -0.00326 -0.00014
Pd6 0.00197 0.00191 -0.00197
Pd7 0.01654 0.00230 -0.13991
Pd8 -0.00280 0.00126 -0.00058
Pd9 0.01582 -0.00065 0.00166
Pd10 0.01513 0.00270 0.00111
Pd11 0.00031 -0.00317 -0.00081
Pd12 -0.00589 0.00133 0.05737
Pd13 -0.00252 -0.00140 -0.00091
Pd14 0.00154 -0.00158 0.00165
Pd15 -0.01792 0.00072 0.00775
Pd16 0.00095 0.00236 0.00062
Pd17 0.00173 -0.00082 0.00198
Pd18 -0.00031 -0.00067 -0.00289
Pd19 -0.00137 0.00499 -0.00049
Pd20 -0.00032 -0.00095 0.00038
Pd21 -0.00102 0.00164 0.00100
Pd22 -0.00202 -0.00180 0.00094
Pd23 -0.00064 0.00371 0.00019
Pd24 0.00157 -0.00305 0.00007
Os1 0.00046 0.00091 0.00005
Os2 0.00023 -0.00064 0.00065
Os3 -0.00015 -0.00011 0.00018
Os4 0.00050 -0.00100 0.00000
Os5 0.00015 0.00369 0.00043
Os6 -0.00007 -0.00172 0.00007
Os7 -0.00108 0.00076 0.00005
Os8 0.00022 0.00002 -0.00003
Os9 -0.00241 0.00080 -0.00154
Os10 0.00050 0.00205 0.00042
Os11 -0.00021 -0.00211 -0.00003
Os12 -0.00002 -0.00150 0.00026
Os13 -0.00074 0.00074 -0.00078
Os14 0.00120 0.00077 0.00035
Os15 0.00023 0.00263 -0.00005
Os16 0.00036 0.00038 -0.00035
Os17 -0.00083 -0.00148 -0.00038
Os18 0.00129 -0.00299 0.00050
Os19 -0.00330 0.00117 -0.00079
Os20 0.00005 -0.00193 -0.00074
Os21 0.00478 0.00118 0.00158
Os22 -0.00078 -0.00163 0.00009
Os23 0.00032 0.00379 0.00082
Os24 -0.00035 0.00361 0.00002
Os25 0.00084 0.00248 -0.00016
Os26 -0.00148 -0.00158 0.00041
Os27 0.00055 -0.00017 -0.00049
Os28 -0.00130 -0.00050 0.00041
Os29 0.00050 -0.00612 -0.00033
Os30 -0.00348 -0.00047 0.00168
Os31 0.00300 -0.00143 -0.00044
Os32 -0.00015 0.00316 -0.00024
Os33 0.00080 -0.00330 0.00089
Os34 -0.00045 0.00213 -0.00007
Os35 0.00073 0.00051 -0.00012
Os36 -0.00158 -0.00063 -0.00129
Os37 0.00039 0.00241 0.00010
Os38 -0.00097 0.00019 0.00034
Os39 0.00020 -0.00025 -0.00004
Os40 0.00337 -0.00216 -0.00012

Pd7 moved by 0.00167 0.00000 -0.01491
Pd1 0.00677 0.00106 -0.05832
Pd2 -0.00307 -0.00348 -0.00007
Pd3 0.01747 -0.00048 -0.00788
Pd4 -0.00179 -0.00423 -0.00197
Pd5 0.00316 -0.00308 0.00033
Pd6 0.00250 0.00192 -0.00139
Pd7 -0.01623 0.00236 0.13911
Pd8 -0.00207 0.00132 0.00004
Pd9 -0.01660 -0.00087 -0.00153
Pd10 -0.01610 0.00264 -0.00154
Pd11 0.00063 -0.00314 0.00083
Pd12 0.00682 0.00152 -0.06067
Pd13 -0.00279 -0.00125 0.00014
Pd14 -0.00120 -0.00149 -0.00250
Pd15 0.01747 0.00047 -0.00851
Pd16 -0.00049 0.00242 0.00052
Pd17 0.00184 -0.00069 0.00146
Pd18 0.00057 -0.00080 0.00334
Pd19 -0.00116 0.00506 -0.00058
Pd20 -0.00009 -0.00113 0.00035
Pd21 0.00145 0.00174 -0.00107
Pd22 0.00099 -0.00178 -0.00150
Pd23 0.00012 0.00357 0.00030
Pd24 0.00161 -0.00306 0.00008
Os1 0.00047 0.00085 0.00018
Os2 -0.00009 -0.00056 0.00057
Os3 -0.00003 -0.00014 0.00010
Os4 0.00037 -0.00097 0.00001
Os5 0.00018 0.00373 0.00017
Os6 0.00005 -0.00169 0.00016
Os7 -0.00115 0.00065 0.00004
Os8 -0.00003 0.00004 0.00018
Os9 -0.00241 0.00078 -0.00174
Os10 0.00075 0.00207 0.00029
Os11 -0.00007 -0.00217 -0.00012
Os12 -0.00010 -0.00156 0.00031
Os13 -0.00080 0.00070 -0.00077
Os14 0.00116 0.00081 0.00037
Os15 0.00043 0.00268 -0.00034
Os16 0.00040 0.00051 -0.00041
Os17 -0.00074 -0.00151 -0.00025
Os18 0.00094 -0.00298 0.00050
Os19 -0.00365 0.00110 -0.00031
Os20 0.00047 -0.00194 -0.00120
Os21 0.00364 0.00104 0.00207
Os22 -0.00087 -0.00156 -0.00006
Os23 0.00047 0.00391 0.00036
Os24 -0.00059 0.00361 -0.00010
Os25 0.00109 0.00251 -0.00021
Os26 -0.00073 -0.00159 0.00024
Os27 0.00055 -0.00024 -0.00049
Os28 -0.00110 -0.00041 0.00051
Os29 0.00048 -0.00615 -0.00041
Os30 -0.00439 -0.00044 0.00158
Os31 0.00286 -0.00156 0.00012
Os32 -0.00027 0.00318 -0.00012
Os33 0.00100 -0.00342 0.00103
Os34 -0.00031 0.00218 0.00017
Os35 0.00073 0.00048 -0.00027
Os36 -0.00156 -0.00073 -0.00128
Os37 0.00027 0.00241 0.00004
Os38 -0.00117 0.00016 0.00044
Os39 0.00065 -0.00026 -0.00019
Os40 0.00329 -0.00211 -0.00018

Pd8 moved by 0.01499 -0.00058 0.00000
Pd1 -0.00021 0.00103 0.00023
Pd2 -0.00621 -0.00422 -0.00745
Pd3 0.03826 -0.00108 0.02091
Pd4 -0.00064 -0.00424 0.00001
Pd5 0.00313 -0.00320 0.00013
Pd6 0.00229 0.00190 -0.00170
Pd7 0.00188 0.00235 -0.00053
Pd8 -0.16175 0.00397 0.00578
Pd9 0.02700 -0.00073 -0.01612
Pd10 -0.00049 0.00266 -0.00041
Pd11 0.00043 -0.00316 0.00000
Pd12 -0.00026 0.00145 0.00038
Pd13 -0.00445 -0.00197 -0.00877
Pd14 0.00039 -0.00152 -0.00172
Pd15 -0.00065 0.00063 -0.00013
Pd16 0.00026 0.00237 0.00047
Pd17 0.00183 -0.00078 0.00178
Pd18 -0.00010 -0.00077 0.00012
Pd19 -0.00013 0.00504 -0.00072
Pd20 -0.00289 -0.00099 -0.00006
Pd21 0.00097 0.00170 0.00129
Pd22 -0.00088 -0.00178 -0.00011
Pd23 -0.00013 0.00363 0.00036
Pd24 0.00159 -0.00304 0.00013
Os1 0.00096 0.00085 0.00012
Os2 0.00012 -0.00058 0.00080
Os3 -0.00030 -0.00016 0.00022
Os4 0.00049 -0.00098 0.00005
Os5 0.00403 0.00373 0.00036
Os6 -0.00031 -0.00170 -0.00001
Os7 -0.00184 0.00068 0.00056
Os8 0.00068 0.00007 -0.00163
Os9 0.03696 0.00067 -0.01186
Os10 0.00064 0.00203 0.00017
Os11 0.00015 -0.00217 -0.00014
Os12 -0.00012 -0.00153 -0.00005
Os13 -0.00065 0.00072 -0.00088
Os14 0.00075 0.00081 0.00038
Os15 0.01373 0.00250 0.00690
Os16 0.00005 0.00050 -0.00037
Os17 -0.00072 -0.00148 -0.00036
Os18 0.00070 -0.00303 0.00074
Os19 0.03235 0.00066 0.01018
Os20 0.00039 -0.00192 -0.00093
Os21 0.00410 0.00116 0.00163
Os22 -0.00113 -0.00158 0.00009
Os23 0.00063 0.00388 0.00080
Os24 -0.00053 0.00358 0.00008
Os25 0.00114 0.00251 -0.00012
Os26 -0.00211 -0.00160 -0.00053
Os27 0.00075 -0.00022 -0.00045
Os28 -0.00160 -0.00046 -0.00016
Os29 0.00195 -0.00610 -0.00025
Os30 -0.00114 -0.00056 0.00509
Os31 0.00285 -0.00149 -0.00027
Os32 0.00011 0.00320 -0.00031
Os33 0.00068 -0.00337 0.00102
Os34 -0.00055 0.00215 -0.00004
Os35 0.00086 0.00049 -0.00006
Os36 0.00328 -0.00065 -0.00629
Os37 0.00036 0.00240 0.00000
Os38 -0.00167 0.00015 0.00014
Os39 0.00113 -0.00027 0.00143
Os40 0.00355 -0.00213 0.00008

Pd8 moved by -0.01499 0.00058 0.00000
Pd1 0.00083 0.00098 -0.00003
Pd2 0.00123 -0.00269 0.00678
Pd3 -0.03580 0.00011 -0.01996
Pd4 -0.00054 -0.00429 0.00027
Pd5 0.00338 -0.00315 0.00007
Pd6 0.00219 0.00194 -0.00165
Pd7 -0.00149 0.00231 -0.00017
Pd8 0.15999 -0.00142 -0.00649
Pd9 -0.02579 -0.00077 0.01521
Pd10 -0.00077 0.00269 0.00000
Pd11 0.00049 -0.00316 -0.00001
Pd12 0.00083 0.00140 -0.00026
Pd13 -0.00106 -0.00069 0.00818
Pd14 -0.00007 -0.00155 0.00081
Pd15 -0.00054 0.00056 -0.00040
Pd16 0.00023 0.00241 0.00068
Pd17 0.00175 -0.00072 0.00167
Pd18 0.00034 -0.00069 0.00032
Pd19 -0.00241 0.00501 -0.00042
Pd20 0.00252 -0.00109 0.00081
Pd21 -0.00050 0.00167 -0.00142
Pd22 -0.00022 -0.00180 -0.00038
Pd23 -0.00042 0.00365 0.00012
Pd24 0.00158 -0.00307 0.00002
Os1 -0.00002 0.00091 0.00011
Os2 0.00002 -0.00062 0.00042
Os3 0.00010 -0.00009 0.00006
Os4 0.00040 -0.00099 -0.00003
Os5 -0.00412 0.00369 0.00030
Os6 0.00026 -0.00171 0.00023
Os7 -0.00037 0.00072 -0.00047
Os8 -0.00043 -0.00001 0.00176
Os9 -0.04460 0.00091 0.01020
Os10 0.00061 0.00209 0.00055
Os11 -0.00043 -0.00212 -0.00001
Os12 -0.00001 -0.00153 0.00060
Os13 -0.00091 0.00072 -0.00067
Os14 0.00164 0.00076 0.00035
Os15 -0.01340 0.00282 -0.00746
Os16 0.00066 0.00039 -0.00039
Os17 -0.00083 -0.00151 -0.00025
Os18 0.00158 -0.00294 0.00025
Os19 -0.04215 0.00168 -0.01293
Os20 0.00012 -0.00194 -0.00101
Os21 0.00434 0.00106 0.00199
Os22 -0.00051 -0.00161 -0.00005
Os23 0.00015 0.00381 0.00039
Os24 -0.00042 0.00364 -0.00016
Os25 0.00081 0.00248 -0.00024
Os26 -0.00006 -0.00157 0.00120
Os27 0.00032 -0.00019 -0.00053
Os28 -0.00079 -0.00045 0.00109
Os29 -0.00098 -0.00616 -0.00048
Os30 -0.00684 -0.00035 -0.00178
Os31 0.00302 -0.00150 -0.00004
Os32 -0.00053 0.00314 -0.00004
Os33 0.00110 -0.00335 0.00090
Os34 -0.00021 0.00216 0.00014
Os35 0.00061 0.00050 -0.00033
Os36 -0.00658 -0.00071 0.00383
Os37 0.00029 0.00242 0.00015
Os38 -0.00044 0.00021 0.00065
Os39 -0.00026 -0.00024 -0.00167
Os40 0.00313 -0.00214 -0.00036

Pd8 moved by -0.00167 0.00000 0.01491
Pd1 0.00022 0.00103 -0.00055
Pd2 -0.01039 -0.00346 0.07040
Pd3 0.01348 -0.00043 0.00210
Pd4 -0.00069 -0.00432 0.00018
Pd5 0.00325 -0.00315 0.00000
Pd6 0.00223 0.00197 -0.00164
Pd7 0.00011 0.00235 -0.00063
Pd8 0.02186 0.00134 -0.16401
Pd9 -0.01493 -0.00072 0.00679
Pd10 -0.00066 0.00267 -0.00036
Pd11 0.00044 -0.00317 0.00003
Pd12 0.00072 0.00140 0.00004
Pd13 -0.00978 -0.00139 0.06510
Pd14 -0.00110 -0.00151 0.00047
Pd15 -0.00036 0.00059 -0.00032
Pd16 0.00006 0.00240 0.00078
Pd17 0.00180 -0.00076 0.00160
Pd18 0.00012 -0.00076 0.00024
Pd19 -0.00268 0.00503 0.00128
Pd20 -0.00029 -0.00098 -0.00069
Pd21 0.00150 0.00165 0.00216
Pd22 -0.00066 -0.00173 -0.00018
Pd23 -0.00012 0.00358 0.00019
Pd24 0.00169 -0.00304 -0.00001
Os1 0.00024 0.00086 0.00014
Os2 0.00000 -0.00053 0.00078
Os3 0.00006 -0.00020 0.00017
Os4 0.00018 -0.00098 -0.00001
Os5 0.00085 0.00367 0.00441
Os6 0.00076 -0.00166 0.00049
Os7 -0.00118 0.00068 -0.00024
Os8 -0.00047 0.00003 0.00061
Os9 -0.02459 0.00079 0.00049
Os10 0.00066 0.00201 0.00039
Os11 0.00020 -0.00211 0.00006
Os12 -0.00016 -0.00162 0.00029
Os13 -0.00103 0.00077 -0.00066
Os14 0.00138 0.00079 0.00023
Os15 0.00472 0.00268 0.00144
Os16 -0.00023 0.00041 -0.00050
Os17 -0.00058 -0.00149 -0.00014
Os18 0.00084 -0.00298 -0.00008
Os19 0.00762 0.00117 -0.00023
Os20 0.00016 -0.00190 -0.00103
Os21 0.00425 0.00114 0.00194
Os22 -0.00055 -0.00161 0.00002
Os23 0.00055 0.00381 0.00048
Os24 -0.00082 0.00363 -0.00002
Os25 0.00114 0.00251 -0.00008
Os26 -0.00303 -0.00152 -0.00167
Os27 0.00026 -0.00024 -0.00044
Os28 -0.00180 -0.00046 0.00071
Os29 0.00202 -0.00616 -0.00016
Os30 0.00025 -0.00057 0.00810
Os31 0.00295 -0.00150 -0.00020
Os32 -0.00024 0.00318 -0.00040
Os33 0.00096 -0.00339 0.00086
Os34 -0.00011 0.00219 -0.00006
Os35 0.00054 0.00047 -0.00012
Os36 -0.00406 -0.00073 0.00191
Os37 0.00052 0.00239 -0.00009
Os38 -0.00141 0.00018 0.00051
Os39 0.00003 -0.00019 -0.00082
Os40 0.00332 -0.00212 -0.00007

Pd8 moved by 0.00167 0.00000 -0.01491
Pd1 0.00046 0.00098 0.00073
Pd2 0.00498 -0.00347 -0.06686
Pd3 -0.01284 -0.00047 -0.00237
Pd4 -0.00047 -0.00420 0.00012
Pd5 0.00326 -0.00318 0.00020
Pd6 0.00225 0.00187 -0.00170
Pd7 0.00021 0.00231 -0.00008
Pd8 -0.02624 0.00123 0.16325
Pd9 0.01512 -0.00080 -0.00689
Pd10 -0.00061 0.00268 -0.00004
Pd11 0.00048 -0.00315 -0.00005
Pd12 -0.00012 0.00145 0.00007
Pd13 0.00501 -0.00126 -0.06972
Pd14 0.00150 -0.00156 -0.00137
Pd15 -0.00083 0.00060 -0.00022
Pd16 0.00043 0.00238 0.00037
Pd17 0.00177 -0.00074 0.00186
Pd18 0.00013 -0.00070 0.00019
Pd19 0.00008 0.00502 -0.00230
Pd20 -0.00005 -0.00110 0.00145
Pd21 -0.00102 0.00173 -0.00229
Pd22 -0.00043 -0.00185 -0.00032
Pd23 -0.00044 0.00370 0.00029
Pd24 0.00147 -0.00307 0.00015
Os1 0.00070 0.00090 0.00009
Os2 0.00013 -0.00067 0.00045
Os3 -0.00024 -0.00005 0.00011
Os4 0.00069 -0.00098 0.00003
Os5 -0.00050 0.00374 -0.00378
Os6 -0.00077 -0.00175 -0.00026
Os7 -0.00105 0.00072 0.00032
Os8 0.00067 0.00003 -0.00044
Os9 0.01885 0.00079 -0.00347
Os10 0.00060 0.00210 0.00032
Os11 -0.00048 -0.00217 -0.00021
Os12 0.00004 -0.00145 0.00027
Os13 -0.00051 0.00066 -0.00089
Os14 0.00098 0.00079 0.00049
Os15 -0.00395 0.00263 -0.00178
Os16 0.00098 0.00048 -0.00025
Os17 -0.00098 -0.00151 -0.00049
Os18 0.00138 -0.00299 0.00109
Os19 -0.01495 0.00110 -0.00087
Os20 0.00034 -0.00196 -0.00091
Os21 0.00419 0.00107 0.00169
Os22 -0.00110 -0.00158 0.00001
Os23 0.00024 0.00389 0.00071
Os24 -0.00013 0.00359 -0.00006
Os25 0.00080 0.00248 -0.00028
Os26 0.00081 -0.00165 0.00231
Os27 0.00083 -0.00017 -0.00053
Os28 -0.00062 -0.00046 0.00021
Os29 -0.00102 -0.00610 -0.00058
Os30 -0.00833 -0.00034 -0.00498
Os31 0.00294 -0.00149 -0.00013
Os32 -0.00017 0.00316 0.00004
Os33 0.00083 -0.00333 0.00105
Os34 -0.00063 0.00212 0.00015
Os35 0.00091 0.00052 -0.00027
Os36 0.00090 -0.00063 -0.00449
Os37 0.00014 0.00243 0.00023
Os38 -0.00073 0.00018 0.00027
Os39 0.00083 -0.00033 0.00060
Os40 0.00334 -0.00216 -0.00021

Pd9 moved by 0.01499 -0.00058 0.00000
Pd1 0.00077 0.00094 0.00113
Pd2 -0.00233 -0.00346 -0.00144
Pd3 -0.00353 -0.00120 -0.00637
Pd4 -0.00084 -0.00430 0.00019
Pd5 0.00318 -0.00319 0.00026
Pd6 0.00227 0.00191 -0.00150
Pd7 0.04204 0.00175 0.02118
Pd8 0.02314 0.00137 -0.01194
Pd9 -0.12777 0.00166 0.00272
Pd10 -0.00160 0.00269 -0.00057
Pd11 0.00070 -0.00312 -0.00027
Pd12 0.02854 0.00144 -0.01492
Pd13 0.03388 -0.00183 0.01595
Pd14 -0.00361 -0.00231 -0.00842
Pd15 0.00145 0.00063 -0.00042
Pd16 0.00036 0.00239 0.00095
Pd17 0.00173 -0.00074 0.00172
Pd18 -0.00013 -0.00065 -0.00117
Pd19 -0.00169 0.00500 -0.00017
Pd20 0.00023 -0.00104 0.00146
Pd21 -0.00130 0.00173 -0.00018
Pd22 -0.00157 -0.00176 0.00032
Pd23 -0.00079 0.00364 0.00012
Pd24 0.00161 -0.00307 -0.00014
Os1 0.00035 0.00089 0.00016
Os2 0.00009 -0.00060 0.00061
Os3 -0.00003 -0.00012 0.00003
Os4 0.00039 -0.00103 0.00009
Os5 -0.00026 0.00367 -0.00042
Os6 -0.00015 -0.00169 0.00009
Os7 -0.00091 0.00069 -0.00005
Os8 0.00036 0.00004 0.00011
Os9 -0.00335 0.00083 -0.00111
Os10 0.00070 0.00207 0.00046
Os11 -0.00022 -0.00214 -0.00014
Os12 -0.00030 -0.00160 0.00030
Os13 -0.00073 0.00072 -0.00067
Os14 0.00140 0.00083 0.00040
Os15 -0.00065 0.00271 0.00033
Os16 0.00052 0.00043 -0.00040
Os17 -0.00069 -0.00149 -0.00034
Os18 0.00084 -0.00301 0.00070
Os19 0.00018 0.00110 -0.00127
Os20 0.00014 -0.00197 -0.00097
Os21 0.00435 0.00109 0.00173
Os22 -0.00062 -0.00160 0.00017
Os23 0.00020 0.00388 0.00058
Os24 -0.00048 0.00362 -0.00003
Os25 0.00088 0.00248 -0.00022
Os26 0.00033 -0.00163 0.00112
Os27 0.00024 -0.00023 -0.00047
Os28 -0.00097 -0.00042 0.00059
Os29 0.00008 -0.00616 -0.00053
Os30 -0.00325 -0.00042 0.00235
Os31 0.00281 -0.00145 -0.00022
Os32 -0.00002 0.00315 -0.00032
Os33 0.00099 -0.00337 0.00101
Os34 -0.00056 0.00214 0.00001
Os35 0.00075 0.00050 -0.00023
Os36 -0.00044 -0.00068 -0.00214
Os37 0.00044 0.00240 0.00010
Os38 -0.00165 0.00018 0.00021
Os39 0.00083 -0.00021 0.00003
Os40 0.00371 -0.00211 -0.00017

Pd9 moved by -0.01499 0.00058 0.00000
Pd1 -0.00011 0.00106 -0.00091
Pd2 -0.00265 -0.00346 0.00099
Pd3 0.00401 0.00030 0.00605
Pd4 -0.00033 -0.00423 0.00010
Pd5 0.00331 -0.00315 -0.00007
Pd6 0.00221 0.00192 -0.00184
Pd7 -0.03962 0.00284 -0.02058
Pd8 -0.02966 0.00120 0.01238
Pd9 0.12787 -0.00317 -0.00272
Pd10 0.00027 0.00266 0.00014
Pd11 0.00021 -0.00319 0.00023
Pd12 -0.02633 0.00143 0.01408
Pd13 -0.04137 -0.00076 -0.01794
Pd14 0.00381 -0.00077 0.00759
Pd15 -0.00255 0.00056 -0.00012
Pd16 0.00014 0.00238 0.00021
Pd17 0.00185 -0.00076 0.00173
Pd18 0.00034 -0.00082 0.00158
Pd19 -0.00085 0.00506 -0.00091
Pd20 -0.00059 -0.00104 -0.00070
Pd21 0.00180 0.00165 0.00006
Pd22 0.00043 -0.00182 -0.00080
Pd23 0.00021 0.00364 0.00038
Pd24 0.00157 -0.00304 0.00028
Os1 0.00059 0.00087 0.00008
Os2 0.00004 -0.00060 0.00061
Os3 -0.00014 -0.00013 0.00026
Os4 0.00049 -0.00093 -0.00007
Os5 0.00059 0.00374 0.00105
Os6 0.00013 -0.00173 0.00014
Os7 -0.00131 0.00071 0.00015
Os8 -0.00019 0.00002 0.00004
Os9 -0.00143 0.00075 -0.00216
Os10 0.00056 0.00205 0.00026
Os11 -0.00007 -0.00214 -0.00001
Os12 0.00017 -0.00147 0.00026
Os13 -0.00080 0.00071 -0.00087
Os14 0.00096 0.00075 0.00032
Os15 0.00135 0.00260 -0.00073
Os16 0.00024 0.00046 -0.00035
Os17 -0.00089 -0.00150 -0.00029
Os18 0.00140 -0.00296 0.00029
Os19 -0.00731 0.00117 0.00019
Os20 0.00036 -0.00190 -0.00097
Os21 0.00411 0.00113 0.00190
Os22 -0.00104 -0.00159 -0.00014
Os23 0.00059 0.00382 0.00060
Os24 -0.00047 0.00359 -0.00004
Os25 0.00105 0.00251 -0.00015
Os26 -0.00258 -0.00154 -0.00047
Os27 0.00086 -0.00018 -0.00051
Os28 -0.00145 -0.00049 0.00034
Os29 0.00092 -0.00610 -0.00022
Os30 -0.00468 -0.00050 0.00080
Os31 0.00307 -0.00155 -0.00010
Os32 -0.00041 0.00319 -0.00004
Os33 0.00080 -0.00335 0.00090
Os34 -0.00020 0.00217 0.00008
Os35 0.00071 0.00048 -0.00016
Os36 -0.00273 -0.00068 -0.00042
Os37 0.00023 0.00242 0.00004
Os38 -0.00048 0.00017 0.00057
Os39 0.00005 -0.00031 -0.00026
Os40 0.00296 -0.00216 -0.00011

Pd9 moved by -0.00167 0.00000 0.01491
Pd1 0.00147 0.00096 0.00221
Pd2 -0.00406 -0.00350 0.00071
Pd3 -0.00701 -0.00040 0.06179
Pd4 -0.00060 -0.00429 0.00014
Pd5 0.00305 -0.00317 0.00062
Pd6 0.00209 0.00190 -0.00173
Pd7 0.01645 0.00229 0.00121
Pd8 -0.02133 0.00131 0.00629
Pd9 0.01681 -0.00084 -0.14324
Pd10 -0.00075 0.00274 -0.00076
Pd11 0.00027 -0.00319 -0.00012
Pd12 -0.01665 0.00148 0.00800
Pd13 0.01342 -0.00124 0.00234
Pd14 -0.00625 -0.00156 0.05855
Pd15 -0.00070 0.00053 -0.00080
Pd16 0.00033 0.00234 0.00038
Pd17 0.00178 -0.00073 0.00179
Pd18 -0.00092 -0.00073 0.00135
Pd19 -0.00118 0.00506 -0.00076
Pd20 0.00123 -0.00103 0.00257
Pd21 -0.00021 0.00170 -0.00199
Pd22 -0.00001 -0.00171 -0.00053
Pd23 0.00009 0.00365 0.00033
Pd24 0.00157 -0.00297 0.00011
Os1 0.00057 0.00087 0.00004
Os2 0.00007 -0.00056 0.00069
Os3 -0.00015 -0.00010 0.00017
Os4 0.00047 -0.00097 0.00002
Os5 -0.00037 0.00368 0.00054
Os6 0.00016 -0.00164 0.00010
Os7 -0.00130 0.00067 -0.00003
Os8 0.00007 0.00007 0.00003
Os9 -0.00152 0.00080 -0.00174
Os10 0.00074 0.00199 0.00034
Os11 0.00008 -0.00213 -0.00004
Os12 0.00007 -0.00160 0.00035
Os13 -0.00088 0.00076 -0.00081
Os14 0.00104 0.00080 0.00038
Os15 0.00086 0.00273 -0.00019
Os16 0.00032 0.00042 -0.00042
Os17 -0.00110 -0.00147 -0.00016
Os18 0.00113 -0.00300 0.00045
Os19 -0.00443 0.00107 -0.00038
Os20 0.00031 -0.00180 -0.00092
Os21 0.00434 0.00110 0.00153
Os22 -0.00080 -0.00161 -0.00007
Os23 0.00058 0.00388 0.00052
Os24 -0.00042 0.00355 -0.00002
Os25 0.00087 0.00248 -0.00024
Os26 0.00025 -0.00168 0.00080
Os27 0.00050 -0.00015 -0.00045
Os28 -0.00108 -0.00043 0.00031
Os29 0.00041 -0.00616 -0.00024
Os30 -0.00397 -0.00038 0.00142
Os31 0.00291 -0.00158 -0.00025
Os32 -0.00044 0.00323 -0.00012
Os33 0.00084 -0.00347 0.00101
Os34 -0.00026 0.00217 0.00001
Os35 0.00075 0.00047 -0.00018
Os36 -0.00246 -0.00071 -0.00102
Os37 0.00035 0.00233 0.00007
Os38 -0.00090 0.00019 0.00051
Os39 0.00039 -0.00032 -0.00039
Os40 0.00314 -0.00211 -0.00008

Pd9 moved by 0.00167 0.00000 -0.01491
Pd1 -0.00079 0.00104 -0.00199
Pd2 -0.00095 -0.00343 -0.00111
Pd3 0.00707 -0.00051 -0.05852
Pd4 -0.00053 -0.00424 0.00014
Pd5 0.00347 -0.00317 -0.00042
Pd6 0.00239 0.00194 -0.00163
Pd7 -0.01588 0.00237 -0.00196
Pd8 0.01569 0.00126 -0.00660
Pd9 -0.01713 -0.00067 0.14314
Pd10 -0.00049 0.00260 0.00035
Pd11 0.00065 -0.00312 0.00011
Pd12 0.01800 0.00137 -0.00810
Pd13 -0.01901 -0.00141 -0.00307
Pd14 0.00699 -0.00150 -0.06289
Pd15 -0.00049 0.00066 0.00027
Pd16 0.00017 0.00244 0.00078
Pd17 0.00180 -0.00077 0.00166
Pd18 0.00120 -0.00074 -0.00097
Pd19 -0.00136 0.00500 -0.00032
Pd20 -0.00166 -0.00105 -0.00182
Pd21 0.00070 0.00167 0.00190
Pd22 -0.00112 -0.00187 0.00002
Pd23 -0.00066 0.00364 0.00018
Pd24 0.00160 -0.00313 0.00003
Os1 0.00036 0.00089 0.00020
Os2 0.00006 -0.00065 0.00053
Os3 -0.00003 -0.00014 0.00011
Os4 0.00042 -0.00099 -0.00001
Os5 0.00065 0.00374 0.00006
Os6 -0.00018 -0.00177 0.00013
Os7 -0.00092 0.00073 0.00013
Os8 0.00011 -0.00001 0.00012
Os9 -0.00328 0.00078 -0.00150
Os10 0.00052 0.00212 0.00037
Os11 -0.00037 -0.00215 -0.00011
Os12 -0.00019 -0.00147 0.00021
Os13 -0.00065 0.00067 -0.00073
Os14 0.00132 0.00077 0.00033
Os15 -0.00019 0.00258 -0.00017
Os16 0.00043 0.00046 -0.00034
Os17 -0.00048 -0.00152 -0.00047
Os18 0.00111 -0.00297 0.00055
Os19 -0.00255 0.00120 -0.00075
Os20 0.00019 -0.00207 -0.00102
Os21 0.00410 0.00112 0.00210
Os22 -0.00086 -0.00158 0.00011
Os23 0.00021 0.00382 0.00066
Os24 -0.00052 0.00366 -0.00006
Os25 0.00107 0.00251 -0.00013
Os26 -0.00242 -0.00150 -0.00013
Os27 0.00059 -0.00027 -0.00052
Os28 -0.00133 -0.00048 0.00062
Os29 0.00058 -0.00611 -0.00049
Os30 -0.00396 -0.00053 0.00181
Os31 0.00297 -0.00142 -0.00007
Os32 0.00001 0.00311 -0.00024
Os33 0.00094 -0.00325 0.00090
Os34 -0.00048 0.00215 0.00008
Os35 0.00071 0.00052 -0.00021
Os36 -0.00068 -0.00064 -0.00156
Os37 0.00032 0.00249 0.00007
Os38 -0.00122 0.00016 0.00027
Os39 0.00046 -0.00019 0.00016
Os40 0.00351 -0.00216 -0.00020

Pd10 moved by 0.01499 -0.00058 0.00000
Pd1 0.02757 0.00104 -0.01392
Pd2 -0.00261 -0.00349 0.00010
Pd3 0.00228 -0.00053 -0.00026
Pd4 -0.00388 -0.00505 -0.00817
Pd5 0.03970 -0.00362 0.01696
Pd6 0.00234 0.00191 -0.00136
Pd7 0.03953 0.00185 0.01924
Pd8 -0.00228 0.00131 -0.00026
Pd9 -0.00114 -0.00068 -0.00020
Pd10 -0.12745 0.00495 0.00516
Pd11 0.02880 -0.00300 -0.01253
Pd12 0.00049 0.00137 0.00112
Pd13 -0.00260 -0.00127 -0.00045
Pd14 -0.00002 -0.00157 -0.00051
Pd15 -0.00420 -0.00019 -0.00622
Pd16 -0.00013 0.00239 -0.00082
Pd17 0.00201 -0.00073 0.00097
Pd18 0.00037 -0.00073 -0.00131
Pd19 -0.00142 0.00504 -0.00050
Pd20 -0.00051 -0.00107 0.00030
Pd21 -0.00085 0.00175 0.00033
Pd22 -0.00218 -0.00171 -0.00055
Pd23 -0.00003 0.00362 0.00122
Pd24 0.00144 -0.00306 0.00004
Os1 0.00049 0.00090 0.00009
Os2 -0.00007 -0.00062 0.00079
Os3 -0.00015 -0.00012 0.00030
Os4 0.00035 -0.00098 0.00004
Os5 -0.00004 0.00372 0.00031
Os6 0.00002 -0.00173 0.00019
Os7 -0.00105 0.00072 0.00012
Os8 -0.00003 0.00001 0.00002
Os9 -0.00223 0.00080 -0.00157
Os10 0.00055 0.00209 -0.00026
Os11 -0.00007 -0.00215 -0.00002
Os12 0.00046 -0.00151 0.00007
Os13 -0.00086 0.00072 -0.00081
Os14 0.00119 0.00079 0.00028
Os15 0.00059 0.00262 -0.00004
Os16 0.00028 0.00048 -0.00047
Os17 -0.00062 -0.00151 -0.00035
Os18 0.00103 -0.00298 0.00051
Os19 -0.00345 0.00110 -0.00079
Os20 0.00006 -0.00198 -0.00075
Os21 0.00794 0.00109 0.00198
Os22 -0.00089 -0.00158 -0.00006
Os23 0.00041 0.00381 0.00092
Os24 -0.00046 0.00360 0.00009
Os25 0.00089 0.00251 -0.00011
Os26 -0.00125 -0.00152 0.00015
Os27 0.00067 -0.00021 -0.00046
Os28 -0.00136 -0.00049 0.00043
Os29 0.00049 -0.00612 -0.00032
Os30 -0.00344 -0.00044 0.00187
Os31 0.00335 -0.00149 -0.00026
Os32 -0.00028 0.00315 -0.00018
Os33 0.00082 -0.00333 0.00094
Os34 -0.00025 0.00214 -0.00006
Os35 0.00072 0.00048 -0.00023
Os36 -0.00161 -0.00073 -0.00121
Os37 0.00036 0.00242 0.00002
Os38 -0.00090 0.00021 0.00035
Os39 0.00016 -0.00024 -0.00017
Os40 0.00293 -0.00214 0.00030

Pd10 moved by -0.01499 0.00058 0.00000
Pd1 -0.02853 0.00095 0.01507
Pd2 -0.00239 -0.00343 -0.00056
Pd3 -0.00198 -0.00038 -0.00003
Pd4 0.00288 -0.00347 0.00844
Pd5 -0.03105 -0.00277 -0.01556
Pd6 0.00211 0.00193 -0.00198
Pd7 -0.04132 0.00287 -0.02124
Pd8 -0.00256 0.00126 -0.00024
Pd9 0.00073 -0.00084 0.00028
Pd10 0.12589 0.00038 -0.00537
Pd11 -0.02621 -0.00330 0.01155
Pd12 0.00014 0.00149 -0.00104
Pd13 -0.00266 -0.00138 -0.00031
Pd14 0.00039 -0.00150 -0.00035
Pd15 0.00292 0.00137 0.00566
Pd16 0.00060 0.00239 0.00194
Pd17 0.00152 -0.00077 0.00247
Pd18 -0.00008 -0.00073 0.00180
Pd19 -0.00112 0.00501 -0.00057
Pd20 0.00015 -0.00101 0.00044
Pd21 0.00141 0.00162 -0.00049
Pd22 0.00109 -0.00188 0.00003
Pd23 -0.00054 0.00367 -0.00074
Pd24 0.00173 -0.00305 0.00011
Os1 0.00045 0.00086 0.00014
Os2 0.00020 -0.00058 0.00043
Os3 -0.00005 -0.00013 -0.00002
Os4 0.00053 -0.00098 -0.00003
Os5 0.00034 0.00369 0.00029
Os6 -0.00005 -0.00168 0.00003
Os7 -0.00118 0.00069 -0.00003
Os8 0.00022 0.00005 0.00013
Os9 -0.00259 0.00078 -0.00170
Os10 0.00071 0.00202 0.00095
Os11 -0.00022 -0.00213 -0.00013
Os12 -0.00058 -0.00155 0.00050
Os13 -0.00068 0.00072 -0.00075
Os14 0.00119 0.00079 0.00044
Os15 0.00004 0.00269 -0.00034
Os16 0.00048 0.00040 -0.00028
Os17 -0.00095 -0.00148 -0.00028
Os18 0.00122 -0.00299 0.00049
Os19 -0.00350 0.00117 -0.00029
Os20 0.00048 -0.00189 -0.00116
Os21 0.00060 0.00113 0.00165
Os22 -0.00077 -0.00161 0.00009
Os23 0.00037 0.00389 0.00027
Os24 -0.00048 0.00361 -0.00017
Os25 0.00105 0.00248 -0.00026
Os26 -0.00094 -0.00166 0.00051
Os27 0.00042 -0.00020 -0.00052
Os28 -0.00103 -0.00043 0.00049
Os29 0.00050 -0.00614 -0.00042
Os30 -0.00448 -0.00047 0.00134
Os31 0.00253 -0.00150 -0.00005
Os32 -0.00013 0.00319 -0.00017
Os33 0.00098 -0.00339 0.00097
Os34 -0.00052 0.00217 0.00016
Os35 0.00074 0.00051 -0.00016
Os36 -0.00151 -0.00062 -0.00136
Os37 0.00030 0.00240 0.00013
Os38 -0.00124 0.00015 0.00044
Os39 0.00069 -0.00027 -0.00005
Os40 0.00375 -0.00213 -0.00060

Pd10 moved by -0.00167 0.00000 0.01491
Pd1 -0.01792 0.00108 0.00818
Pd2 -0.00214 -0.00353 -0.00023
Pd3 -0.00001 -0.00048 -0.00082
Pd4 -0.00691 -0.00434 0.06422
Pd5 0.01693 -0.00305 0.00111
Pd6 0.00291 0.00191 -0.00156
Pd7 0.01594 0.00227 0.00102
Pd8 -0.00264 0.00133 -0.00045
Pd9 -0.00051 -0.00074 -0.00053
Pd10 0.01875 0.00255 -0.14266
Pd11 -0.01681 -0.00315 0.00584
Pd12 0.00156 0.00140 0.00222
Pd13 -0.00272 -0.00131 -0.00045
Pd14 0.00008 -0.00153 -0.00024
Pd15 -0.00745 0.00074 0.05822
Pd16 -0.00088 0.00235 0.00159
Pd17 0.00120 -0.00076 0.00184
Pd18 -0.00106 -0.00068 0.00131
Pd19 -0.00121 0.00511 -0.00079
Pd20 -0.00005 -0.00106 0.00041
Pd21 0.00098 0.00170 -0.00011
Pd22 -0.00116 -0.00179 -0.00218
Pd23 0.00109 0.00365 0.00224
Pd24 0.00180 -0.00304 0.00021
Os1 0.00051 0.00089 0.00013
Os2 0.00014 -0.00060 0.00066
Os3 -0.00021 -0.00014 0.00011
Os4 0.00060 -0.00095 -0.00001
Os5 0.00030 0.00376 0.00019
Os6 0.00004 -0.00173 -0.00003
Os7 -0.00117 0.00069 0.00005
Os8 0.00016 0.00002 0.00017
Os9 -0.00269 0.00078 -0.00172
Os10 0.00066 0.00206 0.00039
Os11 -0.00013 -0.00217 0.00000
Os12 -0.00014 -0.00152 0.00025
Os13 -0.00081 0.00073 -0.00074
Os14 0.00125 0.00073 0.00036
Os15 0.00037 0.00256 -0.00013
Os16 0.00033 0.00046 -0.00036
Os17 -0.00074 -0.00151 -0.00022
Os18 0.00107 -0.00294 0.00047
Os19 -0.00356 0.00112 -0.00045
Os20 0.00115 -0.00195 -0.00155
Os21 0.00339 0.00112 0.00219
Os22 -0.00087 -0.00159 -0.00001
Os23 0.00060 0.00385 0.00055
Os24 -0.00070 0.00361 0.00003
Os25 0.00099 0.00251 -0.00017
Os26 -0.00131 -0.00151 0.00011
Os27 0.00049 -0.00022 -0.00046
Os28 -0.00108 -0.00046 0.00048
Os29 0.00051 -0.00614 -0.00034
Os30 -0.00384 -0.00051 0.00230
Os31 0.00268 -0.00151 0.00001
Os32 -0.00013 0.00317 -0.00038
Os33 0.00081 -0.00332 0.00104
Os34 -0.00038 0.00217 -0.00008
Os35 0.00068 0.00053 -0.00002
Os36 -0.00143 -0.00072 -0.00137
Os37 0.00017 0.00241 0.00026
Os38 -0.00101 0.00018 0.00019
Os39 0.00029 -0.00028 -0.00004
Os40 0.00329 -0.00219 -0.00026

Pd10 moved by 0.00167 0.00000 -0.01491
Pd1 0.01781 0.00092 -0.00777
Pd2 -0.00283 -0.00339 -0.00023
Pd3 0.00040 -0.00043 0.00052
Pd4 0.00541 -0.00420 -0.06036
Pd5 -0.01012 -0.00328 -0.00098
Pd6 0.00157 0.00193 -0.00175
Pd7 -0.01591 0.00240 -0.00170
Pd8 -0.00221 0.00124 -0.00008
Pd9 -0.00001 -0.00077 0.00060
Pd10 -0.01999 0.00279 0.14225
Pd11 0.01847 -0.00316 -0.00604
Pd12 -0.00095 0.00145 -0.00213
Pd13 -0.00254 -0.00135 -0.00033
Pd14 0.00026 -0.00154 -0.00061
Pd15 0.00655 0.00045 -0.06229
Pd16 0.00140 0.00243 -0.00047
Pd17 0.00237 -0.00075 0.00158
Pd18 0.00128 -0.00078 -0.00079
Pd19 -0.00131 0.00495 -0.00028
Pd20 -0.00033 -0.00101 0.00031
Pd21 -0.00046 0.00167 -0.00003
Pd22 0.00007 -0.00179 0.00165
Pd23 -0.00161 0.00363 -0.00175
Pd24 0.00138 -0.00307 -0.00007
Os1 0.00044 0.00087 0.00011
Os2 0.00001 -0.00060 0.00055
Os3 0.00002 -0.00010 0.00017
Os4 0.00027 -0.00101 0.00002
Os5 0.00001 0.00365 0.00042
Os6 -0.00006 -0.00169 0.00026
Os7 -0.00106 0.00072 0.00005
Os8 0.00003 0.00005 -0.00003
Os9 -0.00211 0.00081 -0.00155
Os10 0.00059 0.00205 0.00031
Os11 -0.00016 -0.00211 -0.00015
Os12 0.00003 -0.00154 0.00030
Os13 -0.00073 0.00070 -0.00081
Os14 0.00111 0.00085 0.00036
Os15 0.00029 0.00275 -0.00025
Os16 0.00043 0.00043 -0.00039
Os17 -0.00084 -0.00148 -0.00041
Os18 0.00116 -0.00303 0.00053
Os19 -0.00339 0.00115 -0.00064
Os20 -0.00065 -0.00192 -0.00040
Os21 0.00506 0.00110 0.00146
Os22 -0.00079 -0.00160 0.00004
Os23 0.00017 0.00385 0.00064
Os24 -0.00024 0.00360 -0.00011
Os25 0.00095 0.00248 -0.00020
Os26 -0.00090 -0.00166 0.00053
Os27 0.00060 -0.00019 -0.00051
Os28 -0.00132 -0.00045 0.00044
Os29 0.00047 -0.00612 -0.00040
Os30 -0.00405 -0.00040 0.00096
Os31 0.00319 -0.00148 -0.00031
Os32 -0.00028 0.00316 0.00002
Os33 0.00099 -0.00341 0.00087
Os34 -0.00038 0.00215 0.00018
Os35 0.00078 0.00046 -0.00037
Os36 -0.00169 -0.00064 -0.00121
Os37 0.00049 0.00241 -0.00011
Os38 -0.00112 0.00017 0.00059
Os39 0.00056 -0.00024 -0.00019
Os40 0.00340 -0.00208 -0.00002

Pd11 moved by 0.01499 -0.00058 0.00000
Pd1 -0.00065 0.00105 0.00054
Pd2 -0.00248 -0.00343 -0.00034
Pd3 0.00024 -0.00044 -0.00001
Pd4 -0.00073 -0.00427 -0.00090
Pd5 -0.00444 -0.00393 -0.00455
Pd6 0.00357 0.00187 -0.00269
Pd7 0.00210 0.00228 -0.00030
Pd8 -0.00246 0.00129 -0.00028
Pd9 0.00001 -0.00074 -0.00012
Pd10 0.02609 0.00277 -0.01440
Pd11 -0.13444 -0.00066 0.00875
Pd12 -0.00076 0.00142 -0.00021
Pd13 -0.00290 -0.00136 -0.00041
Pd14 0.00012 -0.00148 -0.00058
Pd15 0.03564 0.00011 0.01908
Pd16 -0.00199 0.00169 -0.00300
Pd17 0.06465 -0.00122 -0.00995
Pd18 -0.00006 -0.00070 0.00011
Pd19 -0.00111 0.00506 -0.00060
Pd20 -0.00005 -0.00106 0.00048
Pd21 -0.00017 0.00159 0.00018
Pd22 -0.00007 -0.00182 0.00099
Pd23 -0.00256 0.00372 -0.00095
Pd24 0.00297 -0.00309 -0.00069
Os1 0.00026 0.00089 0.00004
Os2 0.00051 -0.00063 0.00064
Os3 0.00006 -0.00013 0.00007
Os4 0.00076 -0.00099 0.00012
Os5 0.00009 0.00373 0.00033
Os6 0.00000 -0.00172 0.00018
Os7 -0.00116 0.00071 0.00003
Os8 0.00016 0.00003 0.00017
Os9 -0.00232 0.00074 -0.00149
Os10 0.00291 0.00201 0.00479
Os11 -0.00009 -0.00215 -0.00016
Os12 0.00086 -0.00154 -0.00013
Os13 -0.00022 0.00071 -0.00031
Os14 0.00079 0.00077 0.00030
Os15 0.00032 0.00262 -0.00019
Os16 0.00055 0.00043 -0.00038
Os17 -0.00080 -0.00151 -0.00033
Os18 0.00104 -0.00300 0.00049
Os19 -0.00335 0.00115 -0.00049
Os20 0.00516 -0.00190 0.00245
Os21 0.01650 0.00106 0.00372
Os22 -0.00073 -0.00160 -0.00014
Os23 0.00102 0.00386 -0.00042
Os24 -0.00054 0.00360 0.00008
Os25 0.00073 0.00252 -0.00031
Os26 -0.00100 -0.00157 0.00030
Os27 0.00071 -0.00021 -0.00043
Os28 -0.00120 -0.00044 0.00045
Os29 0.00040 -0.00616 -0.00041
Os30 -0.00407 -0.00042 0.00163
Os31 0.00112 -0.00156 -0.00033
Os32 -0.00010 0.00318 -0.00010
Os33 0.00005 -0.00336 0.00158
Os34 -0.00024 0.00221 -0.00004
Os35 0.00026 0.00048 -0.00018
Os36 -0.00162 -0.00066 -0.00151
Os37 0.00031 0.00243 0.00004
Os38 -0.00113 0.00019 0.00037
Os39 0.00052 -0.00028 -0.00006
Os40 0.00299 -0.00213 -0.00050

Pd11 moved by -0.01499 0.00058 0.00000
Pd1 0.00139 0.00095 -0.00036
Pd2 -0.00250 -0.00350 -0.00011
Pd3 0.00014 -0.00047 -0.00028
Pd4 -0.00039 -0.00425 0.00125
Pd5 0.01119 -0.00240 0.00455
Pd6 0.00088 0.00197 -0.00068
Pd7 -0.00190 0.00237 -0.00042
Pd8 -0.00239 0.00129 -0.00023
Pd9 -0.00048 -0.00078 0.00021
Pd10 -0.02892 0.00256 0.01492
Pd11 0.13366 -0.00561 -0.00838
Pd12 0.00145 0.00143 0.00030
Pd13 -0.00235 -0.00128 -0.00036
Pd14 0.00025 -0.00159 -0.00027
Pd15 -0.03886 0.00115 -0.02088
Pd16 0.00254 0.00309 0.00433
Pd17 -0.05743 -0.00037 0.01253
Pd18 0.00031 -0.00075 0.00034
Pd19 -0.00143 0.00500 -0.00048
Pd20 -0.00035 -0.00102 0.00026
Pd21 0.00067 0.00178 -0.00033
Pd22 -0.00096 -0.00176 -0.00150
Pd23 0.00199 0.00356 0.00143
Pd24 0.00017 -0.00302 0.00081
Os1 0.00067 0.00088 0.00020
Os2 -0.00041 -0.00057 0.00055
Os3 -0.00027 -0.00012 0.00019
Os4 0.00015 -0.00097 -0.00010
Os5 0.00020 0.00369 0.00027
Os6 -0.00003 -0.00169 0.00004
Os7 -0.00106 0.00069 0.00007
Os8 0.00005 0.00003 -0.00003
Os9 -0.00249 0.00084 -0.00178
Os10 -0.00162 0.00210 -0.00399
Os11 -0.00019 -0.00213 0.00000
Os12 -0.00095 -0.00153 0.00067
Os13 -0.00130 0.00073 -0.00120
Os14 0.00158 0.00081 0.00042
Os15 0.00033 0.00268 -0.00019
Os16 0.00021 0.00045 -0.00037
Os17 -0.00077 -0.00148 -0.00030
Os18 0.00119 -0.00296 0.00051
Os19 -0.00360 0.00112 -0.00060
Os20 -0.00442 -0.00197 -0.00430
Os21 -0.00709 0.00115 0.00062
Os22 -0.00091 -0.00159 0.00017
Os23 -0.00027 0.00383 0.00159
Os24 -0.00040 0.00361 -0.00018
Os25 0.00120 0.00247 -0.00006
Os26 -0.00121 -0.00160 0.00035
Os27 0.00038 -0.00020 -0.00055
Os28 -0.00121 -0.00047 0.00046
Os29 0.00059 -0.00611 -0.00033
Os30 -0.00382 -0.00050 0.00161
Os31 0.00485 -0.00143 0.00002
Os32 -0.00030 0.00315 -0.00025
Os33 0.00173 -0.00336 0.00033
Os34 -0.00052 0.00210 0.00015
Os35 0.00120 0.00050 -0.00021
Os36 -0.00150 -0.00070 -0.00106
Os37 0.00034 0.00240 0.00010
Os38 -0.00100 0.00016 0.00042
Os39 0.00034 -0.00024 -0.00015
Os40 0.00368 -0.00214 0.00025

Pd11 moved by -0.00167 0.00000 0.01491
Pd1 0.00077 0.00096 0.00013
Pd2 -0.00262 -0.00348 -0.00027
Pd3 0.00065 -0.00044 -0.00023
Pd4 -0.00124 -0.00425 0.00088
Pd5 -0.00595 -0.00327 0.07221
Pd6 0.00427 0.00195 0.00182
Pd7 0.00027 0.00231 -0.00115
Pd8 -0.00241 0.00128 -0.00021
Pd9 -0.00051 -0.00071 -0.00009
Pd10 -0.01593 0.00273 0.00611
Pd11 0.02390 -0.00300 -0.14021
Pd12 -0.00024 0.00148 -0.00089
Pd13 -0.00272 -0.00139 -0.00042
Pd14 0.00016 -0.00157 -0.00003
Pd15 0.01316 0.00056 -0.00081
Pd16 -0.00671 0.00229 0.05659
Pd17 -0.01571 -0.00081 -0.00153
Pd18 -0.00007 -0.00081 0.00012
Pd19 -0.00140 0.00502 -0.00046
Pd20 -0.00001 -0.00100 0.00045
Pd21 0.00013 0.00174 -0.00009
Pd22 0.00038 -0.00176 0.00196
Pd23 0.00037 0.00368 -0.00096
Pd24 -0.00085 -0.00301 0.00083
Os1 0.00085 0.00090 0.00007
Os2 0.00023 -0.00069 0.00029
Os3 -0.00072 -0.00013 0.00007
Os4 0.00017 -0.00100 0.00008
Os5 -0.00006 0.00374 0.00040
Os6 -0.00024 -0.00173 0.00008
Os7 -0.00111 0.00065 0.00002
Os8 0.00009 0.00008 0.00007
Os9 -0.00243 0.00078 -0.00154
Os10 0.00271 0.00201 0.00448
Os11 -0.00013 -0.00210 -0.00023
Os12 0.00010 -0.00156 0.00070
Os13 -0.00095 0.00070 -0.00058
Os14 0.00122 0.00074 0.00035
Os15 0.00030 0.00260 -0.00008
Os16 0.00012 0.00041 -0.00032
Os17 -0.00065 -0.00145 -0.00026
Os18 0.00134 -0.00303 0.00044
Os19 -0.00326 0.00113 -0.00073
Os20 -0.00307 -0.00188 0.00072
Os21 0.01455 0.00105 0.00147
Os22 -0.00073 -0.00160 -0.00011
Os23 0.00129 0.00387 -0.00015
Os24 -0.00050 0.00357 0.00018
Os25 0.00079 0.00256 -0.00012
Os26 -0.00097 -0.00150 0.00018
Os27 0.00079 -0.00023 -0.00047
Os28 -0.00157 -0.00051 0.00026
Os29 0.00040 -0.00618 -0.00031
Os30 -0.00392 -0.00045 0.00173
Os31 0.00315 -0.00142 -0.00050
Os32 0.00001 0.00317 -0.00001
Os33 0.00227 -0.00331 0.00207
Os34 -0.00026 0.00219 -0.00003
Os35 0.00013 0.00050 -0.00028
Os36 -0.00140 -0.00074 -0.00129
Os37 0.00073 0.00247 0.00020
Os38 -0.00114 0.00021 0.00037
Os39 0.00018 -0.00018 -0.00010
Os40 0.00396 -0.00216 -0.00086

Pd11 moved by 0.00167 0.00000 -0.01491
Pd1 -0.00009 0.00104 0.00007
Pd2 -0.00236 -0.00345 -0.00018
Pd3 -0.00027 -0.00046 -0.00006
Pd4 0.00005 -0.00428 -0.00052
Pd5 0.01203 -0.00308 -0.06811
Pd6 0.00024 0.00189 -0.00505
Pd7 0.00001 0.00235 0.00043
Pd8 -0.00243 0.00130 -0.00030
Pd9 0.00004 -0.00081 0.00016
Pd10 0.01414 0.00261 -0.00637
Pd11 -0.02304 -0.00331 0.13892
Pd12 0.00084 0.00137 0.00100
Pd13 -0.00255 -0.00126 -0.00035
Pd14 0.00019 -0.00150 -0.00085
Pd15 -0.01445 0.00064 0.00031
Pd16 0.00754 0.00250 -0.05884
Pd17 0.01931 -0.00069 0.00509
Pd18 0.00032 -0.00065 0.00035
Pd19 -0.00113 0.00504 -0.00061
Pd20 -0.00038 -0.00108 0.00029
Pd21 0.00035 0.00163 -0.00005
Pd22 -0.00149 -0.00182 -0.00250
Pd23 -0.00093 0.00360 0.00144
Pd24 0.00405 -0.00309 -0.00070
Os1 0.00008 0.00086 0.00017
Os2 -0.00011 -0.00051 0.00092
Os3 0.00055 -0.00012 0.00022
Os4 0.00071 -0.00097 -0.00007
Os5 0.00037 0.00368 0.00019
Os6 0.00023 -0.00168 0.00014
Os7 -0.00111 0.00075 0.00008
Os8 0.00010 -0.00001 0.00007
Os9 -0.00238 0.00079 -0.00173
Os10 -0.00145 0.00211 -0.00380
Os11 -0.00016 -0.00218 0.00008
Os12 -0.00026 -0.00150 -0.00013
Os13 -0.00058 0.00073 -0.00096
Os14 0.00114 0.00084 0.00036
Os15 0.00036 0.00270 -0.00030
Os16 0.00064 0.00047 -0.00044
Os17 -0.00092 -0.00154 -0.00036
Os18 0.00088 -0.00294 0.00056
Os19 -0.00369 0.00114 -0.00038
Os20 0.00357 -0.00199 -0.00258
Os21 -0.00543 0.00117 0.00247
Os22 -0.00093 -0.00159 0.00013
Os23 -0.00050 0.00383 0.00134
Os24 -0.00045 0.00364 -0.00026
Os25 0.00115 0.00244 -0.00025
Os26 -0.00125 -0.00167 0.00048
Os27 0.00031 -0.00018 -0.00051
Os28 -0.00083 -0.00041 0.00065
Os29 0.00059 -0.00608 -0.00043
Os30 -0.00397 -0.00047 0.00151
Os31 0.00287 -0.00157 0.00013
Os32 -0.00043 0.00317 -0.00035
Os33 -0.00049 -0.00341 -0.00016
Os34 -0.00049 0.00212 0.00012
Os35 0.00131 0.00049 -0.00010
Os36 -0.00172 -0.00061 -0.00128
Os37 -0.00007 0.00235 -0.00005
Os38 -0.00099 0.00014 0.00041
Os39 0.00067 -0.00033 -0.00012
Os40 0.00271 -0.00212 0.00063

Pd12 moved by 0.01499 -0.00058 0.00000
Pd1 -0.00186 0.00112 -0.00069
Pd2 -0.00257 -0.00346 -0.00018
Pd3 0.00014 -0.00045 -0.00116
Pd4 -0.00075 -0.00423 -0.00134
Pd5 0.00290 -0.00316 -0.00017
Pd6 0.00218 0.00193 -0.00141
Pd7 -0.00328 0.00162 -0.00710
Pd8 -0.00295 0.00129 0.00010
Pd9 0.02640 -0.00065 -0.01385
Pd10 -0.00047 0.00263 0.00109
Pd11 -0.00067 -0.00314 -0.00069
Pd12 -0.13159 0.00373 0.00179
Pd13 -0.00112 -0.00137 -0.00044
Pd14 0.04217 -0.00210 0.02011
Pd15 0.04214 -0.00006 0.02215
Pd16 0.00254 0.00239 0.00073
Pd17 0.00192 -0.00069 0.00192
Pd18 -0.00333 -0.00140 -0.00712
Pd19 -0.00145 0.00503 -0.00037
Pd20 -0.00136 -0.00100 0.00042
Pd21 0.00045 0.00164 0.00109
Pd22 0.02841 -0.00177 -0.01592
Pd23 -0.00100 0.00366 0.00061
Pd24 0.00147 -0.00304 0.00003
Os1 0.00046 0.00091 0.00015
Os2 -0.00012 -0.00056 0.00063
Os3 -0.00007 -0.00014 0.00009
Os4 0.00045 -0.00100 -0.00010
Os5 0.00061 0.00369 0.00027
Os6 -0.00006 -0.00174 0.00015
Os7 -0.00126 0.00075 0.00005
Os8 0.00019 0.00000 0.00031
Os9 -0.00221 0.00083 -0.00256
Os10 0.00064 0.00207 0.00041
Os11 -0.00030 -0.00216 -0.00008
Os12 0.00014 -0.00150 0.00022
Os13 -0.00071 0.00071 -0.00076
Os14 0.00124 0.00081 0.00044
Os15 0.00013 0.00265 -0.00001
Os16 0.00045 0.00046 -0.00035
Os17 -0.00071 -0.00151 -0.00031
Os18 0.00109 -0.00299 0.00035
Os19 -0.00449 0.00117 -0.00057
Os20 0.00033 -0.00193 -0.00137
Os21 0.00451 0.00110 0.00235
Os22 -0.00076 -0.00161 0.00003
Os23 -0.00003 0.00383 0.00072
Os24 -0.00052 0.00361 -0.00018
Os25 0.00098 0.00252 -0.00018
Os26 -0.00113 -0.00158 0.00043
Os27 0.00059 -0.00020 -0.00041
Os28 -0.00130 -0.00048 0.00043
Os29 0.00057 -0.00616 -0.00030
Os30 -0.00355 -0.00043 0.00123
Os31 0.00323 -0.00157 0.00005
Os32 -0.00011 0.00319 -0.00016
Os33 0.00130 -0.00342 0.00082
Os34 -0.00052 0.00219 0.00012
Os35 0.00071 0.00048 -0.00024
Os36 -0.00075 -0.00072 -0.00097
Os37 0.00037 0.00240 -0.00001
Os38 -0.00116 0.00017 0.00034
Os39 0.00033 -0.00022 -0.00018
Os40 0.00312 -0.00214 -0.00045

Pd12 moved by -0.01499 0.00058 0.00000
Pd1 0.00254 0.00088 0.00090
Pd2 -0.00243 -0.00347 -0.00026
Pd3 0.00029 -0.00045 0.00089
Pd4 -0.00044 -0.00429 0.00159
Pd5 0.00361 -0.00318 0.00034
Pd6 0.00230 0.00190 -0.00194
Pd7 0.00368 0.00305 0.00644
Pd8 -0.00185 0.00129 -0.00063
Pd9 -0.02848 -0.00089 0.01486
Pd10 -0.00082 0.00271 -0.00148
Pd11 0.00154 -0.00317 0.00065
Pd12 0.13235 -0.00088 -0.00166
Pd13 -0.00422 -0.00129 -0.00031
Pd14 -0.04405 -0.00090 -0.02234
Pd15 -0.04116 0.00118 -0.02133
Pd16 -0.00194 0.00240 0.00041
Pd17 0.00165 -0.00081 0.00154
Pd18 0.00344 -0.00007 0.00750
Pd19 -0.00108 0.00502 -0.00072
Pd20 0.00102 -0.00108 0.00030
Pd21 0.00003 0.00174 -0.00122
Pd22 -0.02787 -0.00179 0.01444
Pd23 0.00036 0.00362 -0.00009
Pd24 0.00170 -0.00307 0.00011
Os1 0.00048 0.00085 0.00009
Os2 0.00026 -0.00064 0.00059
Os3 -0.00012 -0.00010 0.00019
Os4 0.00044 -0.00097 0.00011
Os5 -0.00032 0.00372 0.00032
Os6 0.00003 -0.00168 0.00007
Os7 -0.00096 0.00065 0.00005
Os8 0.00000 0.00006 -0.00018
Os9 -0.00258 0.00075 -0.00067
Os10 0.00062 0.00205 0.00030
Os11 0.00001 -0.00212 -0.00007
Os12 -0.00026 -0.00156 0.00034
Os13 -0.00083 0.00073 -0.00079
Os14 0.00113 0.00077 0.00028
Os15 0.00052 0.00265 -0.00038
Os16 0.00031 0.00043 -0.00040
Os17 -0.00086 -0.00148 -0.00031
Os18 0.00115 -0.00298 0.00065
Os19 -0.00247 0.00110 -0.00052
Os20 0.00018 -0.00194 -0.00058
Os21 0.00395 0.00111 0.00132
Os22 -0.00089 -0.00159 0.00000
Os23 0.00081 0.00387 0.00047
Os24 -0.00042 0.00360 0.00011
Os25 0.00095 0.00247 -0.00020
Os26 -0.00109 -0.00159 0.00022
Os27 0.00051 -0.00021 -0.00057
Os28 -0.00111 -0.00043 0.00049
Os29 0.00042 -0.00610 -0.00045
Os30 -0.00433 -0.00048 0.00202
Os31 0.00266 -0.00142 -0.00036
Os32 -0.00030 0.00315 -0.00020
Os33 0.00049 -0.00330 0.00110
Os34 -0.00024 0.00212 -0.00002
Os35 0.00074 0.00051 -0.00015
Os36 -0.00240 -0.00064 -0.00160
Os37 0.00028 0.00242 0.00015
Os38 -0.00095 0.00018 0.00044
Os39 0.00051 -0.00030 -0.00003
Os40 0.00355 -0.00213 0.00016

Pd12 moved by -0.00167 0.00000 0.01491
Pd1 -0.00003 0.00103 -0.00266
Pd2 -0.00275 -0.00342 -0.00043
Pd3 -0.00137 -0.00050 0.00074
Pd4 -0.00181 -0.00429 0.00122
Pd5 0.00323 -0.00309 -0.00026
Pd6 0.00204 0.00193 -0.00172
Pd7 -0.00689 0.00229 0.06030
Pd8 -0.00203 0.00130 -0.00027
Pd9 -0.01807 -0.00078 0.00818
Pd10 0.00043 0.00264 0.00194
Pd11 0.00036 -0.00313 -0.00090
Pd12 0.01676 0.00143 -0.14063
Pd13 -0.00305 -0.00131 -0.00043
Pd14 0.01692 -0.00149 0.00181
Pd15 0.01609 0.00057 0.00160
Pd16 0.00001 0.00233 -0.00017
Pd17 0.00205 -0.00077 0.00189
Pd18 -0.00633 -0.00075 0.05797
Pd19 -0.00115 0.00498 -0.00058
Pd20 -0.00014 -0.00110 -0.00047
Pd21 0.00123 0.00173 0.00225
Pd22 -0.01781 -0.00170 0.00828
Pd23 0.00021 0.00365 0.00043
Pd24 0.00164 -0.00312 0.00014
Os1 0.00052 0.00089 0.00006
Os2 0.00003 -0.00057 0.00044
Os3 0.00007 -0.00015 0.00018
Os4 0.00044 -0.00095 0.00007
Os5 0.00029 0.00376 0.00045
Os6 -0.00006 -0.00169 0.00017
Os7 -0.00095 0.00067 0.00007
Os8 -0.00034 0.00000 0.00018
Os9 -0.00269 0.00082 -0.00158
Os10 0.00087 0.00200 0.00042
Os11 -0.00020 -0.00211 -0.00013
Os12 -0.00011 -0.00159 0.00028
Os13 -0.00077 0.00076 -0.00070
Os14 0.00119 0.00075 0.00022
Os15 0.00008 0.00263 -0.00029
Os16 0.00050 0.00040 -0.00038
Os17 -0.00070 -0.00143 -0.00031
Os18 0.00116 -0.00295 0.00054
Os19 -0.00326 0.00113 -0.00072
Os20 0.00007 -0.00187 -0.00130
Os21 0.00392 0.00103 0.00212
Os22 -0.00075 -0.00156 0.00008
Os23 0.00028 0.00391 0.00058
Os24 -0.00063 0.00365 -0.00010
Os25 0.00099 0.00247 -0.00016
Os26 -0.00133 -0.00160 0.00072
Os27 0.00039 -0.00026 -0.00049
Os28 -0.00115 -0.00043 0.00059
Os29 0.00054 -0.00616 -0.00044
Os30 -0.00376 -0.00043 0.00154
Os31 0.00289 -0.00149 0.00005
Os32 -0.00019 0.00314 -0.00026
Os33 0.00114 -0.00341 0.00125
Os34 -0.00051 0.00216 0.00000
Os35 0.00075 0.00046 -0.00015
Os36 -0.00153 -0.00071 -0.00140
Os37 0.00027 0.00240 0.00008
Os38 -0.00122 0.00018 0.00028
Os39 0.00077 -0.00024 -0.00002
Os40 0.00346 -0.00203 -0.00017

Pd12 moved by 0.00167 0.00000 -0.01491
Pd1 0.00068 0.00097 0.00287
Pd2 -0.00226 -0.00350 -0.00003
Pd3 0.00172 -0.00040 -0.00098
Pd4 0.00071 -0.00424 -0.00099
Pd5 0.00331 -0.00325 0.00046
Pd6 0.00244 0.00190 -0.00163
Pd7 0.00691 0.00237 -0.05762
Pd8 -0.00279 0.00128 -0.00024
Pd9 0.01687 -0.00073 -0.00788
Pd10 -0.00167 0.00270 -0.00236
Pd11 0.00062 -0.00318 0.00091
Pd12 -0.01612 0.00142 0.14071
Pd13 -0.00223 -0.00134 -0.00035
Pd14 -0.01688 -0.00158 -0.00264
Pd15 -0.01697 0.00062 -0.00216
Pd16 0.00049 0.00245 0.00135
Pd17 0.00153 -0.00073 0.00155
Pd18 0.00689 -0.00072 -0.06093
Pd19 -0.00140 0.00507 -0.00048
Pd20 -0.00030 -0.00098 0.00119
Pd21 -0.00077 0.00164 -0.00237
Pd22 0.01747 -0.00188 -0.00902
Pd23 -0.00078 0.00364 0.00005
Pd24 0.00153 -0.00299 0.00001
Os1 0.00042 0.00088 0.00018
Os2 0.00010 -0.00064 0.00077
Os3 -0.00025 -0.00010 0.00011
Os4 0.00044 -0.00101 -0.00005
Os5 0.00002 0.00366 0.00015
Os6 0.00003 -0.00173 0.00005
Os7 -0.00126 0.00073 0.00003
Os8 0.00054 0.00007 -0.00004
Os9 -0.00213 0.00077 -0.00168
Os10 0.00038 0.00211 0.00030
Os11 -0.00009 -0.00217 -0.00002
Os12 -0.00001 -0.00148 0.00028
Os13 -0.00076 0.00068 -0.00085
Os14 0.00117 0.00083 0.00050
Os15 0.00058 0.00268 -0.00009
Os16 0.00027 0.00049 -0.00037
Os17 -0.00088 -0.00156 -0.00032
Os18 0.00106 -0.00303 0.00046
Os19 -0.00368 0.00114 -0.00039
Os20 0.00042 -0.00200 -0.00064
Os21 0.00451 0.00119 0.00151
Os22 -0.00091 -0.00164 -0.00005
Os23 0.00051 0.00379 0.00060
Os24 -0.00031 0.00356 0.00003
Os25 0.00094 0.00252 -0.00021
Os26 -0.00086 -0.00158 -0.00008
Os27 0.00071 -0.00015 -0.00049
Os28 -0.00126 -0.00048 0.00033
Os29 0.00045 -0.00611 -0.00031
Os30 -0.00414 -0.00048 0.00169
Os31 0.00298 -0.00150 -0.00036
Os32 -0.00022 0.00320 -0.00010
Os33 0.00066 -0.00331 0.00067
Os34 -0.00025 0.00216 0.00010
Os35 0.00071 0.00053 -0.00024
Os36 -0.00158 -0.00065 -0.00116
Os37 0.00040 0.00242 0.00007
Os38 -0.00091 0.00018 0.00051
Os39 0.00008 -0.00028 -0.00021
Os40 0.00319 -0.00224 -0.00011

Pd13 moved by 0.01499 -0.00058 0.00000
Pd1 -0.00002 0.00096 0.00009
Pd2 -0.00477 -0.00345 -0.00038
Pd3 0.00050 -0.00040 0.00132
Pd4 -0.00061 -0.00425 0.00015
Pd5 0.00328 -0.00316 0.00014
Pd6 0.00228 0.00191 -0.00162
Pd7 -0.00003 0.00231 -0.00024
Pd8 -0.00408 0.00054 -0.00796
Pd9 0.03847 -0.00129 0.02119
Pd10 -0.00061 0.00272 -0.00030
Pd11 0.00018 -0.00319 -0.00012
Pd12 0.00192 0.00141 -0.00019
Pd13 -0.16503 0.00138 0.00216
Pd14 0.02647 -0.00148 -0.01560
Pd15 -0.00028 0.00057 -0.00024
Pd16 0.00028 0.00242 0.00065
Pd17 0.00172 -0.00070 0.00161
Pd18 -0.00034 -0.00069 0.00049
Pd19 -0.00042 0.00503 0.00196
Pd20 -0.00346 -0.00172 -0.01008
Pd21 0.00077 0.00169 -0.00142
Pd22 -0.00077 -0.00178 -0.00009
Pd23 -0.00022 0.00361 0.00004
Pd24 0.00154 -0.00307 0.00013
Os1 0.00106 0.00091 0.00024
Os2 0.00004 -0.00060 0.00067
Os3 -0.00016 -0.00015 0.00029
Os4 0.00017 -0.00095 -0.00004
Os5 0.00470 0.00377 -0.00382
Os6 -0.00013 -0.00171 0.00007
Os7 -0.00163 0.00069 -0.00009
Os8 0.00083 0.00002 0.00043
Os9 0.00021 0.00081 -0.00253
Os10 0.00055 0.00203 0.00051
Os11 0.00010 -0.00218 -0.00014
Os12 0.00022 -0.00146 0.00040
Os13 -0.00102 0.00071 -0.00095
Os14 0.00106 0.00079 0.00038
Os15 0.00517 0.00257 0.00136
Os16 0.00011 0.00046 -0.00047
Os17 -0.00176 -0.00148 -0.00008
Os18 0.00234 -0.00296 -0.00028
Os19 0.01861 0.00113 -0.00798
Os20 0.00031 -0.00187 -0.00109
Os21 0.00418 0.00103 0.00184
Os22 -0.00034 -0.00160 -0.00007
Os23 0.00035 0.00383 0.00045
Os24 -0.00016 0.00357 -0.00008
Os25 0.00064 0.00254 -0.00018
Os26 0.01322 -0.00175 0.00768
Os27 0.00039 -0.00015 -0.00044
Os28 -0.00068 -0.00051 0.00033
Os29 -0.00104 -0.00621 -0.00038
Os30 0.05060 -0.00102 0.01295
Os31 0.00302 -0.00158 -0.00009
Os32 -0.00043 0.00315 -0.00013
Os33 0.00102 -0.00331 0.00096
Os34 -0.00043 0.00215 0.00004
Os35 0.00074 0.00048 -0.00012
Os36 -0.00162 -0.00076 -0.00205
Os37 0.00088 0.00242 0.00007
Os38 -0.00229 0.00017 0.00038
Os39 0.00114 -0.00021 0.00055
Os40 0.00328 -0.00214 -0.00029

Pd13 moved by -0.01499 0.00058 0.00000
Pd1 0.00067 0.00105 0.00011
Pd2 -0.00022 -0.00347 -0.00005
Pd3 -0.00011 -0.00050 -0.00162
Pd4 -0.00058 -0.00428 0.00016
Pd5 0.00323 -0.00318 0.00005
Pd6 0.00220 0.00192 -0.00173
Pd7 0.00030 0.00235 -0.00048
Pd8 -0.00068 0.00205 0.00726
Pd9 -0.03678 -0.00030 -0.01986
Pd10 -0.00067 0.00263 -0.00012
Pd11 0.00073 -0.00313 0.00010
Pd12 -0.00119 0.00144 0.00030
Pd13 0.16275 -0.00407 -0.00263
Pd14 -0.02448 -0.00158 0.01380
Pd15 -0.00091 0.00063 -0.00031
Pd16 0.00022 0.00236 0.00049
Pd17 0.00185 -0.00080 0.00184
Pd18 0.00053 -0.00077 0.00000
Pd19 -0.00211 0.00502 -0.00298
Pd20 0.00281 -0.00037 0.01105
Pd21 -0.00033 0.00168 0.00123
Pd22 -0.00029 -0.00181 -0.00041
Pd23 -0.00033 0.00367 0.00045
Pd24 0.00163 -0.00304 0.00001
Os1 -0.00011 0.00086 0.00000
Os2 0.00010 -0.00060 0.00055
Os3 -0.00004 -0.00010 -0.00001
Os4 0.00071 -0.00101 0.00005
Os5 -0.00461 0.00364 0.00455
Os6 0.00009 -0.00170 0.00015
Os7 -0.00058 0.00071 0.00018
Os8 -0.00060 0.00004 -0.00028
Os9 -0.00507 0.00078 -0.00084
Os10 0.00070 0.00209 0.00021
Os11 -0.00038 -0.00210 -0.00001
Os12 -0.00033 -0.00160 0.00017
Os13 -0.00053 0.00072 -0.00060
Os14 0.00132 0.00078 0.00034
Os15 -0.00486 0.00274 -0.00170
Os16 0.00062 0.00042 -0.00028
Os17 0.00019 -0.00152 -0.00057
Os18 -0.00006 -0.00301 0.00129
Os19 -0.02763 0.00112 0.00810
Os20 0.00019 -0.00200 -0.00084
Os21 0.00427 0.00119 0.00179
Os22 -0.00132 -0.00159 0.00012
Os23 0.00043 0.00387 0.00073
Os24 -0.00079 0.00364 0.00001
Os25 0.00131 0.00245 -0.00019
Os26 -0.01578 -0.00142 -0.00722
Os27 0.00066 -0.00026 -0.00055
Os28 -0.00171 -0.00040 0.00060
Os29 0.00210 -0.00605 -0.00035
Os30 -0.06210 0.00021 -0.01154
Os31 0.00287 -0.00142 -0.00023
Os32 0.00002 0.00318 -0.00023
Os33 0.00076 -0.00341 0.00095
Os34 -0.00032 0.00216 0.00006
Os35 0.00073 0.00051 -0.00026
Os36 -0.00153 -0.00060 -0.00050
Os37 -0.00023 0.00240 0.00008
Os38 0.00020 0.00019 0.00041
Os39 -0.00030 -0.00031 -0.00078
Os40 0.00338 -0.00213 0.00000

Pd13 moved by -0.00167 0.00000 0.01491
Pd1 0.00049 0.00100 0.00007
Pd2 -0.00285 -0.00337 -0.00101
Pd3 0.00136 -0.00047 0.00193
Pd4 -0.00056 -0.00420 0.00029
Pd5 0.00332 -0.00321 0.00021
Pd6 0.00227 0.00195 -0.00168
Pd7 0.00040 0.00242 -0.00088
Pd8 -0.01086 0.00123 0.06901
Pd9 0.01253 -0.00079 0.00235
Pd10 -0.00071 0.00262 -0.00026
Pd11 0.00046 -0.00321 -0.00003
Pd12 0.00008 0.00141 0.00003
Pd13 0.01815 -0.00122 -0.16568
Pd14 -0.01376 -0.00150 0.00557
Pd15 -0.00065 0.00066 -0.00041
Pd16 0.00023 0.00240 0.00063
Pd17 0.00175 -0.00077 0.00174
Pd18 -0.00007 -0.00075 -0.00020
Pd19 0.00074 0.00497 0.00332
Pd20 -0.00981 -0.00116 0.07119
Pd21 -0.00057 0.00172 0.00097
Pd22 -0.00018 -0.00185 -0.00024
Pd23 -0.00036 0.00368 0.00040
Pd24 0.00169 -0.00312 0.00004
Os1 0.00038 0.00089 -0.00003
Os2 -0.00006 -0.00067 0.00065
Os3 0.00036 -0.00006 0.00010
Os4 0.00010 -0.00101 0.00002
Os5 -0.00282 0.00370 0.00284
Os6 0.00015 -0.00172 -0.00002
Os7 -0.00103 0.00071 0.00041
Os8 -0.00109 0.00008 -0.00029
Os9 -0.00592 0.00082 0.00137
Os10 0.00086 0.00212 0.00034
Os11 -0.00077 -0.00216 0.00010
Os12 -0.00015 -0.00150 0.00011
Os13 -0.00067 0.00065 -0.00047
Os14 0.00127 0.00081 0.00025
Os15 -0.00065 0.00263 0.00311
Os16 0.00130 0.00045 -0.00021
Os17 -0.00062 -0.00151 -0.00057
Os18 0.00119 -0.00298 0.00080
Os19 -0.01753 0.00109 0.00300
Os20 -0.00012 -0.00210 -0.00088
Os21 0.00434 0.00113 0.00181
Os22 -0.00087 -0.00156 -0.00007
Os23 -0.00003 0.00382 0.00071
Os24 -0.00045 0.00363 -0.00006
Os25 0.00123 0.00247 -0.00027
Os26 0.00272 -0.00152 0.00154
Os27 0.00016 -0.00023 -0.00062
Os28 -0.00016 -0.00045 0.00080
Os29 -0.00061 -0.00618 -0.00070
Os30 0.01034 -0.00048 0.00083
Os31 0.00294 -0.00136 -0.00023
Os32 -0.00018 0.00316 -0.00039
Os33 0.00117 -0.00331 0.00080
Os34 -0.00050 0.00217 0.00011
Os35 0.00086 0.00049 -0.00007
Os36 -0.00117 -0.00061 -0.00269
Os37 0.00025 0.00238 -0.00007
Os38 -0.00166 0.00020 0.00027
Os39 0.00107 -0.00029 0.00039
Os40 0.00331 -0.00213 -0.00011

Pd13 moved by 0.00167 0.00000 -0.01491
Pd1 0.00017 0.00101 0.00012
Pd2 -0.00208 -0.00356 0.00060
Pd3 -0.00094 -0.00043 -0.00221
Pd4 -0.00061 -0.00433 0.00002
Pd5 0.00320 -0.00313 -0.00003
Pd6 0.00221 0.00189 -0.00168
Pd7 -0.00009 0.00224 0.00014
Pd8 0.00564 0.00135 -0.06562
Pd9 -0.01276 -0.00073 -0.00226
Pd10 -0.00056 0.00272 -0.00015
Pd11 0.00045 -0.00310 0.00001
Pd12 0.00056 0.00144 0.00007
Pd13 -0.02319 -0.00143 0.16480
Pd14 0.01471 -0.00157 -0.00661
Pd15 -0.00055 0.00053 -0.00014
Pd16 0.00026 0.00238 0.00052
Pd17 0.00182 -0.00074 0.00170
Pd18 0.00033 -0.00071 0.00066
Pd19 -0.00335 0.00508 -0.00445
Pd20 0.00994 -0.00092 -0.07447
Pd21 0.00109 0.00165 -0.00114
Pd22 -0.00089 -0.00173 -0.00026
Pd23 -0.00019 0.00360 0.00010
Pd24 0.00148 -0.00299 0.00010
Os1 0.00056 0.00087 0.00027
Os2 0.00020 -0.00053 0.00056
Os3 -0.00054 -0.00019 0.00018
Os4 0.00077 -0.00095 -0.00001
Os5 0.00306 0.00372 -0.00221
Os6 -0.00017 -0.00169 0.00023
Os7 -0.00121 0.00070 -0.00031
Os8 0.00128 -0.00001 0.00042
Os9 0.00098 0.00076 -0.00451
Os10 0.00040 0.00200 0.00038
Os11 0.00047 -0.00213 -0.00025
Os12 0.00004 -0.00156 0.00046
Os13 -0.00086 0.00078 -0.00108
Os14 0.00109 0.00077 0.00047
Os15 0.00135 0.00267 -0.00347
Os16 -0.00052 0.00044 -0.00053
Os17 -0.00097 -0.00148 -0.00006
Os18 0.00105 -0.00299 0.00022
Os19 0.00974 0.00118 -0.00388
Os20 0.00062 -0.00176 -0.00107
Os21 0.00410 0.00109 0.00183
Os22 -0.00077 -0.00164 0.00010
Os23 0.00082 0.00388 0.00046
Os24 -0.00048 0.00358 -0.00001
Os25 0.00069 0.00252 -0.00011
Os26 -0.00479 -0.00166 -0.00080
Os27 0.00093 -0.00018 -0.00036
Os28 -0.00224 -0.00046 0.00010
Os29 0.00158 -0.00609 -0.00003
Os30 -0.01861 -0.00043 0.00243
Os31 0.00294 -0.00164 -0.00009
Os32 -0.00023 0.00318 0.00002
Os33 0.00062 -0.00341 0.00112
Os34 -0.00025 0.00215 -0.00002
Os35 0.00059 0.00050 -0.00031
Os36 -0.00194 -0.00075 0.00006
Os37 0.00043 0.00245 0.00022
Os38 -0.00051 0.00015 0.00051
Os39 -0.00021 -0.00023 -0.00059
Os40 0.00334 -0.00214 -0.00018

Pd14 moved by 0.01499 -0.00058 0.00000
Pd1 0.00022 0.00105 -0.00147
Pd2 -0.00215 -0.00346 0.00139
Pd3 -0.00145 -0.00040 -0.00065
Pd4 -0.00160 -0.00422 0.00066
Pd5 0.00305 -0.00317 0.00006
Pd6 0.00216 0.00192 -0.00177
Pd7 0.00044 0.00229 0.00106
Pd8 -0.00218 0.00128 -0.00153
Pd9 -0.00390 -0.00149 -0.00704
Pd10 -0.00084 0.00264 -0.00033
Pd11 0.00039 -0.00316 -0.00004
Pd12 0.04453 0.00083 0.02255
Pd13 0.02201 -0.00129 -0.01139
Pd14 -0.13344 0.00090 0.00015
Pd15 -0.00149 0.00066 -0.00057
Pd16 0.00046 0.00243 0.00032
Pd17 0.00178 -0.00078 0.00166
Pd18 0.02899 -0.00075 -0.01510
Pd19 -0.00081 0.00505 -0.00080
Pd20 0.04053 -0.00166 0.01884
Pd21 -0.00338 0.00103 -0.00791
Pd22 0.00160 -0.00179 -0.00016
Pd23 -0.00018 0.00362 0.00051
Pd24 0.00149 -0.00304 0.00015
Os1 0.00073 0.00087 0.00003
Os2 0.00003 -0.00063 0.00077
Os3 -0.00021 -0.00011 0.00012
Os4 0.00038 -0.00096 0.00005
Os5 0.00094 0.00368 -0.00043
Os6 0.00011 -0.00171 0.00022
Os7 -0.00150 0.00069 0.00003
Os8 0.00042 0.00006 0.00002
Os9 -0.00274 0.00080 -0.00145
Os10 0.00075 0.00201 0.00009
Os11 -0.00013 -0.00213 -0.00006
Os12 0.00004 -0.00150 0.00017
Os13 -0.00072 0.00067 -0.00084
Os14 0.00102 0.00075 0.00026
Os15 -0.00057 0.00263 -0.00068
Os16 0.00022 0.00047 -0.00050
Os17 -0.00064 -0.00152 -0.00032
Os18 0.00138 -0.00299 0.00042
Os19 -0.00450 0.00120 0.00025
Os20 0.00026 -0.00188 -0.00077
Os21 0.00452 0.00112 0.00189
Os22 -0.00101 -0.00160 -0.00009
Os23 0.00034 0.00382 0.00083
Os24 -0.00042 0.00363 -0.00003
Os25 0.00111 0.00253 -0.00007
Os26 -0.00207 -0.00153 -0.00005
Os27 0.00063 -0.00023 -0.00038
Os28 -0.00124 -0.00046 0.00048
Os29 0.00036 -0.00612 -0.00018
Os30 0.00051 -0.00052 0.00162
Os31 0.00296 -0.00153 -0.00032
Os32 -0.00012 0.00320 -0.00017
Os33 0.00089 -0.00335 0.00084
Os34 -0.00039 0.00213 0.00006
Os35 0.00076 0.00049 -0.00017
Os36 -0.00116 -0.00069 -0.00051
Os37 0.00016 0.00241 0.00004
Os38 -0.00097 0.00019 0.00041
Os39 0.00048 -0.00029 -0.00011
Os40 0.00316 -0.00209 -0.00007

Pd14 moved by -0.01499 0.00058 0.00000
Pd1 0.00039 0.00095 0.00164
Pd2 -0.00284 -0.00346 -0.00185
Pd3 0.00187 -0.00050 0.00037
Pd4 0.00036 -0.00430 -0.00034
Pd5 0.00344 -0.00318 0.00014
Pd6 0.00232 0.00192 -0.00159
Pd7 -0.00015 0.00236 -0.00177
Pd8 -0.00264 0.00130 0.00103
Pd9 0.00351 -0.00002 0.00708
Pd10 -0.00043 0.00271 -0.00009
Pd11 0.00052 -0.00315 0.00001
Pd12 -0.04169 0.00195 -0.02111
Pd13 -0.02894 -0.00138 0.01155
Pd14 0.13431 -0.00397 -0.00098
Pd15 0.00023 0.00053 0.00002
Pd16 0.00003 0.00235 0.00081
Pd17 0.00180 -0.00073 0.00178
Pd18 -0.02712 -0.00069 0.01459
Pd19 -0.00175 0.00501 -0.00030
Pd20 -0.04323 -0.00034 -0.01939
Pd21 0.00370 0.00233 0.00776
Pd22 -0.00257 -0.00179 -0.00034
Pd23 -0.00036 0.00366 -0.00001
Pd24 0.00168 -0.00307 0.00000
Os1 0.00020 0.00089 0.00020
Os2 0.00010 -0.00057 0.00045
Os3 0.00003 -0.00014 0.00016
Os4 0.00050 -0.00100 -0.00003
Os5 -0.00066 0.00373 0.00104
Os6 -0.00013 -0.00171 0.00001
Os7 -0.00073 0.00071 0.00007
Os8 -0.00022 0.00000 0.00013
Os9 -0.00205 0.00077 -0.00181
Os10 0.00050 0.00210 0.00062
Os11 -0.00016 -0.00215 -0.00010
Os12 -0.00016 -0.00156 0.00039
Os13 -0.00082 0.00076 -0.00071
Os14 0.00135 0.00083 0.00046
Os15 0.00123 0.00268 0.00033
Os16 0.00055 0.00042 -0.00025
Os17 -0.00094 -0.00147 -0.00031
Os18 0.00084 -0.00298 0.00058
Os19 -0.00242 0.00107 -0.00136
Os20 0.00025 -0.00199 -0.00117
Os21 0.00392 0.00110 0.00175
Os22 -0.00064 -0.00159 0.00012
Os23 0.00044 0.00388 0.00036
Os24 -0.00052 0.00358 -0.00004
Os25 0.00082 0.00246 -0.00030
Os26 -0.00009 -0.00165 0.00071
Os27 0.00047 -0.00018 -0.00060
Os28 -0.00117 -0.00045 0.00044
Os29 0.00063 -0.00614 -0.00056
Os30 -0.00863 -0.00039 0.00160
Os31 0.00292 -0.00146 0.00000
Os32 -0.00029 0.00314 -0.00019
Os33 0.00090 -0.00337 0.00108
Os34 -0.00037 0.00218 0.00003
Os35 0.00070 0.00050 -0.00021
Os36 -0.00196 -0.00067 -0.00207
Os37 0.00050 0.00241 0.00011
Os38 -0.00117 0.00016 0.00037
Os39 0.00036 -0.00023 -0.00012
Os40 0.00350 -0.00218 -0.00021

Pd14 moved by -0.00167 0.00000 0.01491
Pd1 -0.00073 0.00102 0.00111
Pd2 -0.00074 -0.00351 0.00245
Pd3 -0.00009 -0.00039 -0.00140
Pd4 -0.00003 -0.00419 -0.00024
Pd5 0.00345 -0.00316 0.00009
Pd6 0.00226 0.00199 -0.00175
Pd7 0.00114 0.00235 0.00168
Pd8 -0.00372 0.00127 0.00069
Pd9 -0.00796 -0.00072 0.06242
Pd10 -0.00068 0.00257 -0.00002
Pd11 0.00032 -0.00315 0.00039
Pd12 0.01676 0.00140 0.00221
Pd13 -0.02045 -0.00130 0.00544
Pd14 0.01574 -0.00156 -0.14366
Pd15 -0.00088 0.00067 -0.00098
Pd16 0.00003 0.00239 0.00061
Pd17 0.00191 -0.00076 0.00148
Pd18 -0.01733 -0.00070 0.00861
Pd19 -0.00082 0.00507 -0.00107
Pd20 0.01664 -0.00099 0.00415
Pd21 -0.00542 0.00161 0.05737
Pd22 -0.00073 -0.00187 -0.00105
Pd23 -0.00009 0.00356 0.00006
Pd24 0.00156 -0.00303 0.00007
Os1 0.00007 0.00090 0.00006
Os2 0.00016 -0.00063 0.00051
Os3 -0.00005 -0.00015 0.00004
Os4 0.00054 -0.00100 -0.00002
Os5 -0.00074 0.00373 0.00025
Os6 0.00000 -0.00175 0.00008
Os7 -0.00095 0.00073 0.00001
Os8 0.00035 0.00000 -0.00017
Os9 -0.00256 0.00077 -0.00222
Os10 0.00038 0.00207 0.00033
Os11 -0.00013 -0.00217 -0.00006
Os12 -0.00030 -0.00151 0.00034
Os13 -0.00083 0.00075 -0.00069
Os14 0.00129 0.00080 0.00037
Os15 -0.00007 0.00254 0.00029
Os16 0.00045 0.00048 -0.00036
Os17 -0.00077 -0.00156 -0.00042
Os18 0.00115 -0.00292 0.00070
Os19 -0.00259 0.00122 -0.00097
Os20 0.00045 -0.00199 -0.00093
Os21 0.00411 0.00105 0.00219
Os22 -0.00068 -0.00161 0.00005
Os23 0.00056 0.00381 0.00053
Os24 -0.00072 0.00362 -0.00002
Os25 0.00105 0.00254 -0.00022
Os26 -0.00093 -0.00150 0.00016
Os27 0.00044 -0.00019 -0.00051
Os28 -0.00139 -0.00048 0.00053
Os29 0.00034 -0.00611 -0.00052
Os30 -0.00483 -0.00055 0.00180
Os31 0.00294 -0.00147 -0.00014
Os32 -0.00012 0.00315 -0.00010
Os33 0.00083 -0.00328 0.00082
Os34 -0.00031 0.00209 0.00012
Os35 0.00073 0.00053 -0.00021
Os36 -0.00130 -0.00067 -0.00050
Os37 0.00020 0.00245 0.00009
Os38 -0.00077 0.00018 0.00054
Os39 0.00037 -0.00028 -0.00019
Os40 0.00352 -0.00215 -0.00018

Pd14 moved by 0.00167 0.00000 -0.01491
Pd1 0.00142 0.00099 -0.00097
Pd2 -0.00426 -0.00341 -0.00288
Pd3 0.00052 -0.00051 0.00117
Pd4 -0.00119 -0.00433 0.00055
Pd5 0.00305 -0.00319 0.00012
Pd6 0.00222 0.00185 -0.00161
Pd7 -0.00080 0.00231 -0.00238
Pd8 -0.00115 0.00131 -0.00117
Pd9 0.00715 -0.00080 -0.05881
Pd10 -0.00056 0.00277 -0.00040
Pd11 0.00061 -0.00316 -0.00041
Pd12 -0.01583 0.00144 -0.00211
Pd13 0.01444 -0.00135 -0.00601
Pd14 -0.01526 -0.00150 0.14251
Pd15 -0.00027 0.00052 0.00045
Pd16 0.00047 0.00239 0.00055
Pd17 0.00166 -0.00074 0.00197
Pd18 0.01830 -0.00077 -0.00834
Pd19 -0.00174 0.00498 -0.00002
Pd20 -0.01736 -0.00109 -0.00334
Pd21 0.00621 0.00176 -0.06093
Pd22 -0.00034 -0.00171 0.00057
Pd23 -0.00046 0.00372 0.00044
Pd24 0.00160 -0.00308 0.00007
Os1 0.00086 0.00087 0.00018
Os2 -0.00003 -0.00057 0.00070
Os3 -0.00013 -0.00010 0.00023
Os4 0.00034 -0.00096 0.00004
Os5 0.00106 0.00369 0.00035
Os6 -0.00002 -0.00166 0.00014
Os7 -0.00128 0.00068 0.00009
Os8 -0.00015 0.00007 0.00031
Os9 -0.00231 0.00081 -0.00107
Os10 0.00087 0.00205 0.00039
Os11 -0.00017 -0.00211 -0.00009
Os12 0.00018 -0.00156 0.00022
Os13 -0.00071 0.00068 -0.00085
Os14 0.00108 0.00078 0.00035
Os15 0.00071 0.00277 -0.00064
Os16 0.00032 0.00041 -0.00039
Os17 -0.00080 -0.00143 -0.00020
Os18 0.00107 -0.00305 0.00030
Os19 -0.00436 0.00105 -0.00011
Os20 0.00006 -0.00188 -0.00101
Os21 0.00431 0.00117 0.00143
Os22 -0.00098 -0.00158 -0.00001
Os23 0.00021 0.00389 0.00065
Os24 -0.00022 0.00359 -0.00004
Os25 0.00089 0.00245 -0.00015
Os26 -0.00127 -0.00167 0.00050
Os27 0.00065 -0.00022 -0.00047
Os28 -0.00100 -0.00043 0.00040
Os29 0.00064 -0.00616 -0.00023
Os30 -0.00306 -0.00036 0.00140
Os31 0.00294 -0.00152 -0.00017
Os32 -0.00028 0.00319 -0.00027
Os33 0.00097 -0.00344 0.00110
Os34 -0.00045 0.00222 -0.00003
Os35 0.00073 0.00046 -0.00017
Os36 -0.00183 -0.00069 -0.00205
Os37 0.00045 0.00237 0.00006
Os38 -0.00137 0.00017 0.00024
Os39 0.00050 -0.00024 -0.00003
Os40 0.00314 -0.00212 -0.00010

Pd15 moved by 0.01499 -0.00058 0.00000
Pd1 0.00018 0.00101 -0.00136
Pd2 -0.00275 -0.00346 -0.00042
Pd3 -0.00087 -0.00039 0.00034
Pd4 -0.00217 -0.00423 -0.00039
Pd5 0.00385 -0.00325 0.00161
Pd6 0.00211 0.00193 -0.00194
Pd7 0.02754 0.00232 -0.01452
Pd8 -0.00248 0.00126 -0.00003
Pd9 0.00171 -0.00078 0.00015
Pd10 -0.00411 0.00196 -0.00763
Pd11 0.03877 -0.00366 0.01869
Pd12 0.04089 0.00089 0.02067
Pd13 -0.00231 -0.00126 -0.00040
Pd14 -0.00066 -0.00150 -0.00084
Pd15 -0.12765 0.00287 0.00261
Pd16 0.02781 0.00259 -0.01435
Pd17 0.00388 -0.00080 0.00274
Pd18 0.00047 -0.00073 0.00138
Pd19 -0.00108 0.00502 -0.00047
Pd20 -0.00013 -0.00106 0.00036
Pd21 -0.00003 0.00164 -0.00011
Pd22 -0.00436 -0.00251 -0.00635
Pd23 -0.00038 0.00368 -0.00068
Pd24 0.00192 -0.00314 -0.00072
Os1 0.00053 0.00087 0.00011
Os2 -0.00018 -0.00060 0.00070
Os3 0.00010 -0.00009 -0.00008
Os4 0.00032 -0.00098 -0.00001
Os5 0.00032 0.00375 0.00023
Os6 -0.00006 -0.00170 0.00000
Os7 -0.00111 0.00069 -0.00007
Os8 -0.00001 0.00003 0.00011
Os9 -0.00257 0.00076 -0.00151
Os10 0.00179 0.00202 0.00134
Os11 -0.00035 -0.00212 -0.00015
Os12 0.00031 -0.00158 0.00035
Os13 -0.00078 0.00073 -0.00084
Os14 0.00120 0.00077 0.00050
Os15 0.00022 0.00261 -0.00008
Os16 0.00062 0.00044 -0.00025
Os17 -0.00085 -0.00146 -0.00028
Os18 0.00104 -0.00300 0.00054
Os19 -0.00326 0.00121 -0.00064
Os20 -0.00060 -0.00196 -0.00136
Os21 0.00283 0.00117 0.00237
Os22 -0.00060 -0.00158 0.00014
Os23 0.00046 0.00386 0.00014
Os24 -0.00043 0.00362 0.00014
Os25 0.00075 0.00248 -0.00036
Os26 -0.00082 -0.00157 0.00037
Os27 0.00038 -0.00021 -0.00050
Os28 -0.00114 -0.00043 0.00044
Os29 0.00046 -0.00614 -0.00043
Os30 -0.00426 -0.00049 0.00136
Os31 0.00275 -0.00149 -0.00088
Os32 -0.00008 0.00318 -0.00023
Os33 0.00113 -0.00336 0.00126
Os34 -0.00045 0.00214 0.00015
Os35 0.00063 0.00050 -0.00007
Os36 -0.00154 -0.00066 -0.00129
Os37 0.00043 0.00238 0.00008
Os38 -0.00129 0.00017 0.00045
Os39 0.00061 -0.00030 -0.00006
Os40 0.00334 -0.00205 -0.00003

Pd15 moved by -0.01499 0.00058 0.00000
Pd1 0.00052 0.00099 0.00160
Pd2 -0.00220 -0.00346 -0.00004
Pd3 0.00135 -0.00052 -0.00065
Pd4 0.00099 -0.00430 0.00067
Pd5 0.00265 -0.00310 -0.00139
Pd6 0.00236 0.00191 -0.00142
Pd7 -0.02885 0.00232 0.01477
Pd8 -0.00238 0.00132 -0.00049
Pd9 -0.00228 -0.00074 -0.00008
Pd10 0.00301 0.00339 0.00723
Pd11 -0.03573 -0.00271 -0.01743
Pd12 -0.04241 0.00203 -0.02193
Pd13 -0.00294 -0.00139 -0.00036
Pd14 0.00107 -0.00157 -0.00002
Pd15 0.12633 -0.00169 -0.00302
Pd16 -0.02568 0.00221 0.01450
Pd17 -0.00026 -0.00070 0.00071
Pd18 -0.00022 -0.00073 -0.00094
Pd19 -0.00144 0.00503 -0.00060
Pd20 -0.00026 -0.00102 0.00039
Pd21 0.00052 0.00173 -0.00001
Pd22 0.00318 -0.00109 0.00583
Pd23 -0.00019 0.00360 0.00115
Pd24 0.00121 -0.00297 0.00084
Os1 0.00041 0.00090 0.00012
Os2 0.00033 -0.00060 0.00052
Os3 -0.00029 -0.00016 0.00035
Os4 0.00057 -0.00098 0.00003
Os5 -0.00001 0.00367 0.00037
Os6 0.00003 -0.00171 0.00023
Os7 -0.00112 0.00071 0.00016
Os8 0.00020 0.00003 0.00003
Os9 -0.00226 0.00082 -0.00176
Os10 -0.00049 0.00209 -0.00062
Os11 0.00007 -0.00216 0.00000
Os12 -0.00044 -0.00148 0.00022
Os13 -0.00075 0.00071 -0.00071
Os14 0.00115 0.00081 0.00022
Os15 0.00045 0.00270 -0.00030
Os16 0.00014 0.00045 -0.00050
Os17 -0.00073 -0.00153 -0.00034
Os18 0.00119 -0.00297 0.00046
Os19 -0.00369 0.00106 -0.00046
Os20 0.00111 -0.00191 -0.00059
Os21 0.00556 0.00106 0.00128
Os22 -0.00106 -0.00162 -0.00011
Os23 0.00033 0.00384 0.00103
Os24 -0.00052 0.00359 -0.00022
Os25 0.00118 0.00251 -0.00001
Os26 -0.00140 -0.00161 0.00028
Os27 0.00071 -0.00020 -0.00047
Os28 -0.00126 -0.00048 0.00048
Os29 0.00053 -0.00612 -0.00032
Os30 -0.00363 -0.00042 0.00188
Os31 0.00316 -0.00150 0.00055
Os32 -0.00034 0.00315 -0.00013
Os33 0.00066 -0.00336 0.00067
Os34 -0.00031 0.00217 -0.00006
Os35 0.00083 0.00049 -0.00031
Os36 -0.00158 -0.00070 -0.00128
Os37 0.00022 0.00244 0.00007
Os38 -0.00083 0.00018 0.00034
Os39 0.00024 -0.00022 -0.00016
Os40 0.00330 -0.00222 -0.00024

Pd15 moved by -0.00167 0.00000 0.01491
Pd1 -0.00119 0.00106 0.00131
Pd2 -0.00246 -0.00348 0.00002
Pd3 0.00095 -0.00045 -0.00040
Pd4 -0.00089 -0.00425 -0.00178
Pd5 0.00430 -0.00312 0.00164
Pd6 0.00261 0.00193 -0.00192
Pd7 -0.01866 0.00245 0.00779
Pd8 -0.00228 0.00126 -0.00032
Pd9 -0.00062 -0.00080 -0.00053
Pd10 -0.00630 0.00258 0.06196
Pd11 0.01633 -0.00303 -0.00036
Pd12 0.01715 0.00138 0.00199
Pd13 -0.00263 -0.00130 -0.00052
Pd14 -0.00003 -0.00149 -0.00114
Pd15 0.01637 0.00042 -0.13884
Pd16 -0.01692 0.00237 0.00786
Pd17 0.00137 -0.00075 0.00230
Pd18 0.00130 -0.00078 0.00234
Pd19 -0.00125 0.00504 -0.00040
Pd20 -0.00025 -0.00105 0.00042
Pd21 0.00019 0.00168 0.00010
Pd22 -0.00763 -0.00167 0.05596
Pd23 -0.00143 0.00356 0.00129
Pd24 0.00127 -0.00300 0.00005
Os1 0.00047 0.00087 0.00014
Os2 0.00005 -0.00050 0.00055
Os3 0.00005 -0.00013 0.00007
Os4 0.00029 -0.00093 -0.00007
Os5 0.00023 0.00372 0.00025
Os6 0.00008 -0.00167 0.00012
Os7 -0.00120 0.00073 -0.00001
Os8 0.00017 -0.00002 0.00015
Os9 -0.00243 0.00082 -0.00171
Os10 0.00022 0.00210 0.00032
Os11 -0.00023 -0.00213 -0.00002
Os12 0.00006 -0.00155 0.00052
Os13 -0.00072 0.00070 -0.00070
Os14 0.00123 0.00080 0.00032
Os15 0.00052 0.00271 -0.00026
Os16 0.00046 0.00042 -0.00045
Os17 -0.00088 -0.00150 -0.00028
Os18 0.00110 -0.00300 0.00048
Os19 -0.00364 0.00112 -0.00066
Os20 0.00018 -0.00199 -0.00103
Os21 0.00466 0.00108 0.00229
Os22 -0.00081 -0.00163 0.00003
Os23 0.00039 0.00381 0.00049
Os24 -0.00047 0.00360 -0.00008
Os25 0.00105 0.00247 -0.00016
Os26 -0.00100 -0.00176 0.00040
Os27 0.00067 -0.00016 -0.00044
Os28 -0.00125 -0.00051 0.00049
Os29 0.00052 -0.00605 -0.00028
Os30 -0.00404 -0.00043 0.00174
Os31 0.00340 -0.00152 -0.00051
Os32 -0.00021 0.00314 -0.00013
Os33 0.00077 -0.00337 0.00093
Os34 -0.00023 0.00215 0.00007
Os35 0.00054 0.00051 -0.00029
Os36 -0.00165 -0.00062 -0.00127
Os37 0.00029 0.00240 0.00003
Os38 -0.00111 0.00016 0.00046
Os39 0.00038 -0.00024 -0.00027
Os40 0.00280 -0.00215 -0.00006

Pd15 moved by 0.00167 0.00000 -0.01491
Pd1 0.00180 0.00094 -0.00104
Pd2 -0.00252 -0.00344 -0.00049
Pd3 -0.00051 -0.00046 0.00012
Pd4 -0.00031 -0.00427 0.00206
Pd5 0.00223 -0.00322 -0.00142
Pd6 0.00188 0.00191 -0.00141
Pd7 0.01817 0.00222 -0.00831
Pd8 -0.00256 0.00132 -0.00020
Pd9 0.00014 -0.00072 0.00060
Pd10 0.00475 0.00276 -0.05888
Pd11 -0.01510 -0.00328 0.00033
Pd12 -0.01679 0.00147 -0.00187
Pd13 -0.00264 -0.00135 -0.00026
Pd14 0.00035 -0.00158 0.00027
Pd15 -0.01755 0.00077 0.13826
Pd16 0.01815 0.00241 -0.00688
Pd17 0.00219 -0.00075 0.00111
Pd18 -0.00107 -0.00068 -0.00190
Pd19 -0.00128 0.00501 -0.00067
Pd20 -0.00015 -0.00103 0.00032
Pd21 0.00026 0.00169 -0.00023
Pd22 0.00689 -0.00192 -0.05989
Pd23 0.00091 0.00372 -0.00088
Pd24 0.00190 -0.00311 0.00008
Os1 0.00046 0.00089 0.00011
Os2 0.00010 -0.00070 0.00066
Os3 -0.00025 -0.00012 0.00021
Os4 0.00061 -0.00103 0.00009
Os5 0.00007 0.00370 0.00034
Os6 -0.00010 -0.00174 0.00010
Os7 -0.00102 0.00067 0.00011
Os8 0.00002 0.00009 -0.00001
Os9 -0.00237 0.00076 -0.00155
Os10 0.00101 0.00201 0.00038
Os11 -0.00005 -0.00215 -0.00013
Os12 -0.00019 -0.00151 0.00003
Os13 -0.00082 0.00073 -0.00084
Os14 0.00113 0.00078 0.00039
Os15 0.00013 0.00259 -0.00011
Os16 0.00029 0.00046 -0.00030
Os17 -0.00069 -0.00149 -0.00034
Os18 0.00113 -0.00297 0.00052
Os19 -0.00331 0.00115 -0.00043
Os20 0.00035 -0.00188 -0.00089
Os21 0.00384 0.00114 0.00132
Os22 -0.00085 -0.00156 0.00001
Os23 0.00042 0.00389 0.00068
Os24 -0.00046 0.00361 0.00001
Os25 0.00088 0.00252 -0.00021
Os26 -0.00121 -0.00141 0.00025
Os27 0.00042 -0.00025 -0.00055
Os28 -0.00116 -0.00040 0.00043
Os29 0.00047 -0.00622 -0.00046
Os30 -0.00384 -0.00048 0.00148
Os31 0.00248 -0.00147 0.00019
Os32 -0.00021 0.00320 -0.00022
Os33 0.00101 -0.00336 0.00098
Os34 -0.00053 0.00216 0.00003
Os35 0.00092 0.00048 -0.00010
Os36 -0.00147 -0.00073 -0.00130
Os37 0.00036 0.00242 0.00012
Os38 -0.00101 0.00020 0.00033
Os39 0.00047 -0.00028 0.00005
Os40 0.00386 -0.00212 -0.00020

Pd16 moved by 0.01499 -0.00058 0.00000
Pd1 0.00000 0.00098 -0.00002
Pd2 -0.00234 -0.00352 -0.00020
Pd3 -0.00015 -0.00047 0.00016
Pd4 -0.00002 -0.00425 0.00160
Pd5 0.00071 -0.00310 -0.00073
Pd6 0.00304 0.00193 -0.00418
Pd7 -0.00087 0.00236 0.00023
Pd8 -0.00241 0.00129 -0.00044
Pd9 -0.00013 -0.00076 0.00013
Pd10 -0.00097 0.00269 -0.00136
Pd11 -0.00175 -0.00383 -0.00740
Pd12 0.00251 0.00142 0.00005
Pd13 -0.00260 -0.00132 -0.00040
Pd14 0.00039 -0.00148 -0.00062
Pd15 0.02538 0.00064 -0.01445
Pd16 -0.12490 0.00453 0.00216
Pd17 0.01774 -0.00077 0.01782
Pd18 -0.00114 -0.00074 0.00003
Pd19 -0.00132 0.00505 -0.00049
Pd20 -0.00047 -0.00110 0.00045
Pd21 0.00018 0.00170 -0.00024
Pd22 0.03709 -0.00222 0.01951
Pd23 -0.00301 0.00294 -0.00533
Pd24 0.04929 -0.00344 -0.00939
Os1 0.00049 0.00088 0.00013
Os2 -0.00119 -0.00058 0.00069
Os3 -0.00010 -0.00010 0.00004
Os4 0.00038 -0.00098 -0.00006
Os5 0.00021 0.00368 0.00019
Os6 -0.00008 -0.00168 0.00009
Os7 -0.00114 0.00072 0.00005
Os8 0.00023 0.00002 0.00009
Os9 -0.00226 0.00081 -0.00166
Os10 0.00071 0.00207 0.00044
Os11 -0.00043 -0.00213 -0.00004
Os12 0.00067 -0.00155 0.00090
Os13 -0.00098 0.00078 -0.00095
Os14 0.00151 0.00076 0.00052
Os15 0.00030 0.00267 -0.00019
Os16 0.00053 0.00042 -0.00031
Os17 -0.00084 -0.00147 -0.00032
Os18 0.00114 -0.00295 0.00049
Os19 -0.00363 0.00115 -0.00038
Os20 0.00057 -0.00192 -0.00051
Os21 0.00484 0.00107 0.00361
Os22 -0.00072 -0.00160 0.00011
Os23 0.00094 0.00384 0.00018
Os24 -0.00004 0.00359 0.00023
Os25 0.00075 0.00248 -0.00033
Os26 -0.00114 -0.00162 0.00037
Os27 0.00062 -0.00020 -0.00060
Os28 -0.00121 -0.00047 0.00047
Os29 0.00044 -0.00615 -0.00034
Os30 -0.00379 -0.00044 0.00151
Os31 0.00633 -0.00144 0.00037
Os32 -0.00018 0.00317 -0.00030
Os33 0.00132 -0.00337 0.00092
Os34 -0.00057 0.00216 -0.00018
Os35 0.00067 0.00047 -0.00011
Os36 -0.00162 -0.00065 -0.00124
Os37 0.00021 0.00236 0.00021
Os38 -0.00089 0.00019 0.00028
Os39 0.00032 -0.00029 -0.00016
Os40 0.00342 -0.00223 -0.00108

Pd16 moved by -0.01499 0.00058 0.00000
Pd1 0.00067 0.00103 0.00024
Pd2 -0.00265 -0.00341 -0.00025
Pd3 0.00057 -0.00043 -0.00046
Pd4 -0.00112 -0.00428 -0.00132
Pd5 0.00582 -0.00324 0.00094
Pd6 0.00140 0.00190 0.00086
Pd7 0.00126 0.00231 -0.00098
Pd8 -0.00244 0.00128 -0.00008
Pd9 -0.00035 -0.00076 -0.00006
Pd10 -0.00025 0.00265 0.00101
Pd11 0.00277 -0.00247 0.00740
Pd12 -0.00197 0.00143 0.00002
Pd13 -0.00266 -0.00133 -0.00037
Pd14 -0.00004 -0.00159 -0.00023
Pd15 -0.02810 0.00054 0.01483
Pd16 0.12482 0.00026 -0.00097
Pd17 -0.01325 -0.00072 -0.01347
Pd18 0.00144 -0.00073 0.00043
Pd19 -0.00121 0.00500 -0.00058
Pd20 0.00009 -0.00097 0.00028
Pd21 0.00031 0.00167 0.00012
Pd22 -0.04021 -0.00130 -0.02129
Pd23 0.00237 0.00433 0.00587
Pd24 -0.04321 -0.00273 0.00876
Os1 0.00046 0.00088 0.00011
Os2 0.00131 -0.00063 0.00054
Os3 -0.00009 -0.00014 0.00024
Os4 0.00050 -0.00098 0.00008
Os5 0.00010 0.00373 0.00041
Os6 0.00004 -0.00173 0.00014
Os7 -0.00109 0.00068 0.00005
Os8 -0.00002 0.00004 0.00006
Os9 -0.00254 0.00077 -0.00161
Os10 0.00057 0.00205 0.00030
Os11 0.00015 -0.00215 -0.00011
Os12 -0.00082 -0.00151 -0.00035
Os13 -0.00059 0.00066 -0.00061
Os14 0.00087 0.00082 0.00019
Os15 0.00035 0.00265 -0.00019
Os16 0.00023 0.00046 -0.00045
Os17 -0.00074 -0.00152 -0.00031
Os18 0.00110 -0.00302 0.00051
Os19 -0.00331 0.00111 -0.00072
Os20 -0.00007 -0.00194 -0.00137
Os21 0.00354 0.00114 -0.00002
Os22 -0.00093 -0.00159 -0.00008
Os23 -0.00012 0.00386 0.00096
Os24 -0.00089 0.00363 -0.00029
Os25 0.00119 0.00251 -0.00004
Os26 -0.00107 -0.00155 0.00028
Os27 0.00048 -0.00021 -0.00037
Os28 -0.00120 -0.00045 0.00046
Os29 0.00055 -0.00611 -0.00041
Os30 -0.00410 -0.00047 0.00174
Os31 -0.00033 -0.00155 -0.00070
Os32 -0.00022 0.00317 -0.00006
Os33 0.00046 -0.00335 0.00101
Os34 -0.00020 0.00215 0.00026
Os35 0.00079 0.00051 -0.00027
Os36 -0.00151 -0.00070 -0.00133
Os37 0.00044 0.00246 -0.00006
Os38 -0.00124 0.00017 0.00050
Os39 0.00053 -0.00023 -0.00006
Os40 0.00336 -0.00204 0.00085

Pd16 moved by -0.00167 0.00000 0.01491
Pd1 0.00036 0.00096 0.00011
Pd2 -0.00240 -0.00344 -0.00011
Pd3 0.00014 -0.00037 -0.00029
Pd4 0.00059 -0.00430 0.00237
Pd5 0.00366 -0.00321 -0.00083
Pd6 0.00065 0.00194 -0.00005
Pd7 0.00033 0.00230 -0.00037
Pd8 -0.00254 0.00133 -0.00004
Pd9 0.00012 -0.00074 -0.00014
Pd10 -0.00199 0.00267 0.00083
Pd11 -0.00310 -0.00326 0.05985
Pd12 0.00021 0.00138 -0.00071
Pd13 -0.00255 -0.00128 -0.00032
Pd14 -0.00009 -0.00150 -0.00042
Pd15 -0.01824 0.00057 0.00720
Pd16 0.01567 0.00254 -0.14092
Pd17 0.01618 -0.00082 0.01106
Pd18 -0.00001 -0.00060 -0.00057
Pd19 -0.00117 0.00496 -0.00055
Pd20 -0.00027 -0.00109 0.00030
Pd21 0.00031 0.00164 0.00011
Pd22 0.01458 -0.00178 0.00037
Pd23 -0.00861 0.00364 0.05879
Pd24 -0.01349 -0.00316 -0.00216
Os1 0.00042 0.00085 0.00022
Os2 -0.00022 -0.00064 0.00108
Os3 0.00061 -0.00012 0.00038
Os4 0.00002 -0.00100 0.00008
Os5 0.00028 0.00366 0.00042
Os6 0.00032 -0.00170 0.00016
Os7 -0.00117 0.00071 0.00012
Os8 -0.00006 0.00004 0.00007
Os9 -0.00243 0.00076 -0.00184
Os10 0.00084 0.00190 -0.00082
Os11 0.00016 -0.00209 -0.00012
Os12 -0.00043 -0.00160 0.00018
Os13 -0.00124 0.00074 -0.00113
Os14 0.00127 0.00077 0.00034
Os15 0.00015 0.00266 -0.00018
Os16 0.00028 0.00047 -0.00041
Os17 -0.00085 -0.00154 -0.00043
Os18 0.00109 -0.00301 0.00057
Os19 -0.00356 0.00113 -0.00055
Os20 0.00015 -0.00193 -0.00044
Os21 0.00529 0.00116 0.00679
Os22 -0.00077 -0.00157 0.00003
Os23 0.00053 0.00396 0.00115
Os24 -0.00058 0.00360 0.00017
Os25 0.00085 0.00247 -0.00022
Os26 -0.00132 -0.00162 0.00055
Os27 0.00028 -0.00020 -0.00048
Os28 -0.00121 -0.00041 0.00055
Os29 0.00086 -0.00604 -0.00055
Os30 -0.00383 -0.00045 0.00145
Os31 0.00290 -0.00144 0.00008
Os32 -0.00033 0.00317 -0.00042
Os33 0.00163 -0.00333 0.00074
Os34 -0.00027 0.00217 0.00011
Os35 0.00066 0.00052 -0.00005
Os36 -0.00147 -0.00059 -0.00145
Os37 0.00059 0.00236 0.00011
Os38 -0.00120 0.00019 0.00032
Os39 0.00042 -0.00035 -0.00001
Os40 0.00299 -0.00204 -0.00014

Pd16 moved by 0.00167 0.00000 -0.01491
Pd1 0.00028 0.00105 0.00011
Pd2 -0.00258 -0.00348 -0.00034
Pd3 0.00027 -0.00053 -0.00001
Pd4 -0.00178 -0.00423 -0.00209
Pd5 0.00283 -0.00314 0.00100
Pd6 0.00381 0.00189 -0.00328
Pd7 0.00001 0.00236 -0.00035
Pd8 -0.00232 0.00125 -0.00048
Pd9 -0.00060 -0.00077 0.00021
Pd10 0.00067 0.00267 -0.00118
Pd11 0.00371 -0.00305 -0.05640
Pd12 0.00040 0.00147 0.00078
Pd13 -0.00271 -0.00137 -0.00045
Pd14 0.00044 -0.00157 -0.00046
Pd15 0.01639 0.00062 -0.00759
Pd16 -0.01530 0.00224 0.14125
Pd17 -0.01190 -0.00068 -0.00720
Pd18 0.00023 -0.00086 0.00103
Pd19 -0.00137 0.00509 -0.00052
Pd20 -0.00011 -0.00099 0.00044
Pd21 0.00016 0.00173 -0.00026
Pd22 -0.01583 -0.00181 -0.00083
Pd23 0.00844 0.00365 -0.06182
Pd24 0.01676 -0.00295 0.00248
Os1 0.00051 0.00091 0.00001
Os2 0.00036 -0.00056 0.00014
Os3 -0.00081 -0.00012 -0.00012
Os4 0.00087 -0.00096 -0.00006
Os5 0.00002 0.00376 0.00017
Os6 -0.00033 -0.00171 0.00007
Os7 -0.00106 0.00069 -0.00003
Os8 0.00026 0.00002 0.00008
Os9 -0.00237 0.00082 -0.00143
Os10 0.00047 0.00221 0.00156
Os11 -0.00044 -0.00219 -0.00002
Os12 0.00027 -0.00146 0.00038
Os13 -0.00029 0.00069 -0.00042
Os14 0.00109 0.00082 0.00038
Os15 0.00050 0.00265 -0.00020
Os16 0.00048 0.00042 -0.00035
Os17 -0.00072 -0.00146 -0.00019
Os18 0.00113 -0.00296 0.00042
Os19 -0.00339 0.00114 -0.00054
Os20 0.00038 -0.00194 -0.00151
Os21 0.00321 0.00106 -0.00304
Os22 -0.00089 -0.00163 0.00001
Os23 0.00024 0.00373 0.00002
Os24 -0.00036 0.00361 -0.00024
Os25 0.00109 0.00252 -0.00017
Os26 -0.00089 -0.00156 0.00011
Os27 0.00082 -0.00021 -0.00051
Os28 -0.00119 -0.00050 0.00038
Os29 0.00012 -0.00623 -0.00020
Os30 -0.00406 -0.00046 0.00178
Os31 0.00302 -0.00156 -0.00039
Os32 -0.00008 0.00316 0.00005
Os33 0.00017 -0.00339 0.00119
Os34 -0.00049 0.00214 0.00000
Os35 0.00080 0.00048 -0.00033
Os36 -0.00166 -0.00076 -0.00112
Os37 0.00006 0.00246 0.00004
Os38 -0.00093 0.00016 0.00046
Os39 0.00043 -0.00017 -0.00021
Os40 0.00380 -0.00223 -0.00020

Pd17 moved by 0.01499 -0.00058 0.00000
Pd1 0.00007 0.00099 0.00009
Pd2 -0.00255 -0.00347 0.00001
Pd3 0.00019 -0.00042 -0.00022
Pd4 -0.00062 -0.00423 0.00036
Pd5 0.00494 -0.00323 -0.00429
Pd6 0.00109 0.00186 -0.00150
Pd7 0.00001 0.00235 -0.00043
Pd8 -0.00239 0.00128 -0.00024
Pd9 -0.00030 -0.00079 0.00001
Pd10 -0.00038 0.00264 -0.00076
Pd11 0.05975 -0.00357 -0.01039
Pd12 0.00045 0.00142 0.00032
Pd13 -0.00270 -0.00132 -0.00043
Pd14 0.00017 -0.00152 -0.00031
Pd15 0.00145 0.00060 -0.00044
Pd16 0.01530 0.00243 0.01602
Pd17 -0.18908 0.00220 -0.02673
Pd18 0.00029 -0.00077 -0.00028
Pd19 -0.00123 0.00504 -0.00065
Pd20 -0.00008 -0.00106 0.00025
Pd21 0.00035 0.00172 -0.00004
Pd22 -0.00121 -0.00178 0.00044
Pd23 0.00014 0.00359 0.00131
Pd24 -0.00003 -0.00355 -0.00142
Os1 -0.00065 0.00087 0.00001
Os2 0.00869 -0.00073 0.00043
Os3 -0.00012 -0.00009 0.00023
Os4 0.00047 -0.00097 0.00010
Os5 0.00012 0.00365 -0.00003
Os6 0.00092 -0.00174 0.00023
Os7 -0.00127 0.00067 -0.00028
Os8 -0.00012 0.00008 0.00002
Os9 -0.00212 0.00081 -0.00154
Os10 0.00301 0.00215 0.00190
Os11 0.00058 -0.00216 -0.00020
Os12 0.00236 -0.00159 0.00033
Os13 0.00056 0.00076 -0.00060
Os14 0.00011 0.00078 0.00051
Os15 0.00014 0.00268 -0.00029
Os16 0.00025 0.00045 -0.00007
Os17 -0.00056 -0.00151 -0.00040
Os18 0.00113 -0.00297 0.00068
Os19 -0.00344 0.00108 -0.00045
Os20 0.04095 -0.00210 0.05121
Os21 0.00832 0.00006 -0.00182
Os22 -0.00051 -0.00158 0.00009
Os23 0.00044 0.00390 -0.00155
Os24 -0.00091 0.00360 0.00011
Os25 0.00109 0.00252 -0.00026
Os26 -0.00139 -0.00154 0.00018
Os27 0.00064 -0.00021 -0.00074
Os28 -0.00158 -0.00043 0.00057
Os29 0.00077 -0.00613 -0.00049
Os30 -0.00383 -0.00046 0.00170
Os31 0.05394 -0.00237 -0.01797
Os32 -0.00127 0.00318 0.00013
Os33 0.00041 -0.00328 0.00219
Os34 0.00489 0.00218 0.00072
Os35 -0.00042 0.00052 -0.00039
Os36 -0.00157 -0.00071 -0.00090
Os37 0.00043 0.00239 -0.00010
Os38 -0.00077 0.00017 0.00089
Os39 0.00038 -0.00026 -0.00040
Os40 0.00629 -0.00211 -0.00443

Pd17 moved by -0.01499 0.00058 0.00000
Pd1 0.00060 0.00101 0.00011
Pd2 -0.00242 -0.00345 -0.00047
Pd3 0.00022 -0.00048 -0.00006
Pd4 -0.00054 -0.00430 -0.00006
Pd5 0.00151 -0.00311 0.00458
Pd6 0.00343 0.00197 -0.00189
Pd7 0.00028 0.00231 -0.00029
Pd8 -0.00247 0.00130 -0.00028
Pd9 -0.00017 -0.00073 0.00006
Pd10 -0.00087 0.00270 0.00037
Pd11 -0.06232 -0.00267 0.01116
Pd12 0.00018 0.00144 -0.00023
Pd13 -0.00256 -0.00133 -0.00034
Pd14 0.00018 -0.00155 -0.00056
Pd15 -0.00269 0.00059 -0.00008
Pd16 -0.01570 0.00234 -0.01570
Pd17 0.19048 -0.00367 0.02867
Pd18 -0.00005 -0.00070 0.00074
Pd19 -0.00130 0.00502 -0.00042
Pd20 -0.00031 -0.00102 0.00049
Pd21 0.00013 0.00165 -0.00009
Pd22 0.00018 -0.00180 -0.00096
Pd23 -0.00069 0.00369 -0.00085
Pd24 0.00330 -0.00257 0.00156
Os1 0.00153 0.00089 0.00023
Os2 -0.00815 -0.00047 0.00088
Os3 -0.00010 -0.00016 0.00006
Os4 0.00043 -0.00099 -0.00010
Os5 0.00018 0.00377 0.00063
Os6 -0.00092 -0.00167 0.00000
Os7 -0.00096 0.00073 0.00037
Os8 0.00033 -0.00001 0.00013
Os9 -0.00267 0.00076 -0.00174
Os10 -0.00172 0.00196 -0.00121
Os11 -0.00084 -0.00212 0.00005
Os12 -0.00251 -0.00148 0.00030
Os13 -0.00202 0.00067 -0.00094
Os14 0.00224 0.00080 0.00020
Os15 0.00050 0.00263 -0.00009
Os16 0.00050 0.00044 -0.00068
Os17 -0.00101 -0.00148 -0.00023
Os18 0.00109 -0.00300 0.00033
Os19 -0.00349 0.00119 -0.00064
Os20 -0.03828 -0.00176 -0.05039
Os21 0.00023 0.00217 0.00555
Os22 -0.00113 -0.00161 -0.00007
Os23 0.00034 0.00380 0.00267
Os24 -0.00005 0.00361 -0.00019
Os25 0.00085 0.00247 -0.00010
Os26 -0.00083 -0.00164 0.00046
Os27 0.00046 -0.00020 -0.00025
Os28 -0.00082 -0.00048 0.00036
Os29 0.00021 -0.00614 -0.00026
Os30 -0.00404 -0.00044 0.00154
Os31 -0.04434 -0.00073 0.01630
Os32 0.00085 0.00316 -0.00050
Os33 0.00131 -0.00343 -0.00027
Os34 -0.00556 0.00213 -0.00062
Os35 0.00184 0.00047 -0.00001
Os36 -0.00156 -0.00065 -0.00166
Os37 0.00022 0.00243 0.00024
Os38 -0.00135 0.00018 -0.00010
Os39 0.00047 -0.00025 0.00019
Os40 0.00039 -0.00215 0.00412

Pd17 moved by -0.00167 0.00000 0.01491
Pd1 0.00030 0.00103 0.00015
Pd2 -0.00253 -0.00353 -0.00018
Pd3 0.00007 -0.00043 -0.00011
Pd4 -0.00087 -0.00429 0.00006
Pd5 0.00283 -0.00314 0.00567
Pd6 -0.00038 0.00197 0.00830
Pd7 0.00023 0.00231 -0.00008
Pd8 -0.00237 0.00128 -0.00038
Pd9 -0.00024 -0.00077 0.00010
Pd10 -0.00141 0.00266 -0.00010
Pd11 -0.01760 -0.00311 -0.00339
Pd12 0.00050 0.00150 0.00021
Pd13 -0.00273 -0.00133 -0.00037
Pd14 0.00012 -0.00164 -0.00070
Pd15 0.00019 0.00058 0.00046
Pd16 0.01378 0.00240 0.00951
Pd17 -0.00540 -0.00068 -0.18144
Pd18 0.00023 -0.00072 0.00030
Pd19 -0.00111 0.00513 -0.00051
Pd20 -0.00025 -0.00097 0.00034
Pd21 0.00017 0.00168 0.00016
Pd22 -0.00020 -0.00182 -0.00041
Pd23 0.00064 0.00361 0.00147
Pd24 -0.00495 -0.00303 0.05352
Os1 0.00078 0.00092 0.00047
Os2 -0.00441 -0.00055 0.00087
Os3 0.00118 -0.00007 0.00019
Os4 -0.00037 -0.00099 -0.00003
Os5 0.00041 0.00380 0.00038
Os6 0.00033 -0.00176 0.00030
Os7 -0.00116 0.00076 0.00011
Os8 -0.00007 -0.00002 0.00002
Os9 -0.00241 0.00075 -0.00177
Os10 0.00164 0.00215 0.00224
Os11 -0.00045 -0.00213 -0.00002
Os12 0.00110 -0.00161 -0.00107
Os13 -0.00137 0.00073 -0.00089
Os14 0.00111 0.00075 0.00024
Os15 0.00020 0.00274 -0.00011
Os16 0.00058 0.00044 -0.00049
Os17 -0.00080 -0.00148 -0.00020
Os18 0.00129 -0.00301 0.00036
Os19 -0.00370 0.00117 -0.00060
Os20 0.03361 -0.00193 0.02603
Os21 0.00942 0.00102 0.06714
Os22 -0.00084 -0.00163 0.00018
Os23 0.00130 0.00382 0.00019
Os24 -0.00028 0.00364 -0.00007
Os25 0.00131 0.00251 -0.00005
Os26 -0.00125 -0.00166 0.00051
Os27 0.00023 -0.00018 -0.00043
Os28 -0.00107 -0.00047 0.00044
Os29 0.00056 -0.00620 -0.00018
Os30 -0.00377 -0.00050 0.00158
Os31 -0.00958 -0.00152 0.00960
Os32 -0.00067 0.00314 -0.00037
Os33 0.00143 -0.00342 0.00183
Os34 0.00052 0.00212 -0.00132
Os35 0.00115 0.00047 -0.00021
Os36 -0.00174 -0.00073 -0.00154
Os37 0.00019 0.00248 0.00020
Os38 -0.00113 0.00018 0.00031
Os39 0.00053 -0.00025 -0.00017
Os40 -0.00280 -0.00215 0.00378

Pd17 moved by 0.00167 0.00000 -0.01491
Pd1 0.00036 0.00098 0.00006
Pd2 -0.00245 -0.00340 -0.00027
Pd3 0.00033 -0.00048 -0.00018
Pd4 -0.00031 -0.00424 0.00023
Pd5 0.00367 -0.00320 -0.00541
Pd6 0.00480 0.00187 -0.01125
Pd7 0.00006 0.00235 -0.00063
Pd8 -0.00247 0.00130 -0.00013
Pd9 -0.00024 -0.00075 -0.00003
Pd10 0.00014 0.00268 -0.00031
Pd11 0.01833 -0.00320 0.00333
Pd12 0.00014 0.00135 -0.00011
Pd13 -0.00253 -0.00132 -0.00040
Pd14 0.00024 -0.00144 -0.00017
Pd15 -0.00137 0.00061 -0.00100
Pd16 -0.01388 0.00238 -0.00870
Pd17 0.00739 -0.00081 0.18216
Pd18 0.00004 -0.00074 0.00016
Pd19 -0.00143 0.00493 -0.00056
Pd20 -0.00013 -0.00111 0.00041
Pd21 0.00031 0.00169 -0.00029
Pd22 -0.00087 -0.00176 -0.00009
Pd23 -0.00123 0.00367 -0.00108
Pd24 0.00854 -0.00307 -0.05660
Os1 0.00017 0.00084 -0.00023
Os2 0.00456 -0.00065 0.00046
Os3 -0.00140 -0.00018 0.00010
Os4 0.00126 -0.00097 0.00005
Os5 -0.00010 0.00362 0.00021
Os6 -0.00037 -0.00165 -0.00009
Os7 -0.00106 0.00064 -0.00001
Os8 0.00026 0.00009 0.00012
Os9 -0.00239 0.00083 -0.00150
Os10 -0.00025 0.00196 -0.00130
Os11 0.00016 -0.00215 -0.00013
Os12 -0.00134 -0.00146 0.00168
Os13 -0.00018 0.00070 -0.00067
Os14 0.00129 0.00082 0.00048
Os15 0.00045 0.00257 -0.00026
Os16 0.00016 0.00045 -0.00026
Os17 -0.00078 -0.00151 -0.00043
Os18 0.00095 -0.00296 0.00064
Os19 -0.00326 0.00109 -0.00050
Os20 -0.03158 -0.00194 -0.02706
Os21 -0.00110 0.00119 -0.05861
Os22 -0.00082 -0.00156 -0.00015
Os23 -0.00051 0.00388 0.00101
Os24 -0.00069 0.00357 0.00000
Os25 0.00064 0.00249 -0.00031
Os26 -0.00096 -0.00152 0.00013
Os27 0.00087 -0.00023 -0.00054
Os28 -0.00134 -0.00044 0.00048
Os29 0.00044 -0.00606 -0.00057
Os30 -0.00411 -0.00041 0.00167
Os31 0.01589 -0.00147 -0.00996
Os32 0.00027 0.00320 0.00000
Os33 0.00039 -0.00330 0.00011
Os34 -0.00131 0.00219 0.00138
Os35 0.00030 0.00051 -0.00017
Os36 -0.00138 -0.00063 -0.00103
Os37 0.00046 0.00234 -0.00005
Os38 -0.00098 0.00018 0.00047
Os39 0.00032 -0.00027 -0.00004
Os40 0.00962 -0.00212 -0.00422

Pd18 moved by 0.01499 -0.00058 0.00000
Pd1 -0.00268 0.00032 -0.00752
Pd2 -0.00289 -0.00341 -0.00038
Pd3 0.00057 -0.00053 0.00124
Pd4 0.02679 -0.00421 -0.01476
Pd5 0.00279 -0.00312 -0.00017
Pd6 0.00203 0.00191 -0.00169
Pd7 -0.00185 0.00249 -0.00102
Pd8 -0.00265 0.00128 -0.00028
Pd9 -0.00047 -0.00077 -0.00104
Pd10 -0.00042 0.00268 -0.00137
Pd11 0.00027 -0.00321 -0.00023
Pd12 -0.00300 0.00085 -0.00695
Pd13 -0.00305 -0.00130 -0.00064
Pd14 0.02741 -0.00147 -0.01473
Pd15 -0.00026 0.00054 0.00096
Pd16 -0.00107 0.00239 0.00031
Pd17 0.00197 -0.00072 0.00184
Pd18 -0.13207 0.00152 0.00180
Pd19 -0.00121 0.00506 -0.00068
Pd20 0.00183 -0.00104 0.00038
Pd21 0.04027 0.00114 0.02038
Pd22 0.04328 -0.00243 0.02255
Pd23 0.00160 0.00362 0.00008
Pd24 0.00196 -0.00304 0.00019
Os1 0.00052 0.00089 0.00006
Os2 0.00061 -0.00062 0.00080
Os3 -0.00020 -0.00009 0.00016
Os4 0.00041 -0.00102 0.00004
Os5 0.00057 0.00370 0.00062
Os6 -0.00001 -0.00170 0.00011
Os7 -0.00115 0.00072 -0.00003
Os8 0.00005 0.00002 0.00014
Os9 -0.00217 0.00076 -0.00104
Os10 0.00072 0.00206 0.00014
Os11 -0.00015 -0.00212 -0.00002
Os12 -0.00043 -0.00156 0.00029
Os13 -0.00073 0.00075 -0.00073
Os14 0.00110 0.00077 0.00024
Os15 0.00084 0.00270 -0.00032
Os16 0.00044 0.00043 -0.00036
Os17 -0.00106 -0.00148 -0.00031
Os18 0.00128 -0.00300 0.00060
Os19 -0.00311 0.00112 -0.00115
Os20 0.00032 -0.00196 -0.00077
Os21 0.00401 0.00116 0.00197
Os22 -0.00088 -0.00160 -0.00005
Os23 0.00061 0.00385 0.00053
Os24 -0.00051 0.00358 -0.00002
Os25 0.00097 0.00246 -0.00013
Os26 -0.00088 -0.00157 0.00024
Os27 0.00061 -0.00020 -0.00055
Os28 -0.00112 -0.00042 0.00046
Os29 0.00035 -0.00615 -0.00051
Os30 -0.00525 -0.00048 0.00212
Os31 0.00262 -0.00148 -0.00051
Os32 -0.00019 0.00319 -0.00015
Os33 0.00061 -0.00339 0.00105
Os34 -0.00039 0.00219 -0.00007
Os35 0.00073 0.00051 -0.00021
Os36 -0.00185 -0.00067 -0.00155
Os37 0.00047 0.00238 0.00010
Os38 -0.00115 0.00018 0.00047
Os39 0.00045 -0.00029 -0.00011
Os40 0.00380 -0.00214 0.00017

Pd18 moved by -0.01499 0.00058 0.00000
Pd1 0.00321 0.00167 0.00769
Pd2 -0.00207 -0.00351 -0.00009
Pd3 -0.00016 -0.00038 -0.00153
Pd4 -0.02641 -0.00430 0.01413
Pd5 0.00365 -0.00322 0.00037
Pd6 0.00245 0.00193 -0.00166
Pd7 0.00216 0.00217 0.00032
Pd8 -0.00221 0.00129 -0.00022
Pd9 0.00002 -0.00075 0.00115
Pd10 -0.00087 0.00267 0.00094
Pd11 0.00065 -0.00311 0.00019
Pd12 0.00376 0.00202 0.00708
Pd13 -0.00217 -0.00135 -0.00013
Pd14 -0.02870 -0.00162 0.01483
Pd15 -0.00095 0.00065 -0.00150
Pd16 0.00151 0.00239 0.00084
Pd17 0.00162 -0.00078 0.00161
Pd18 0.13251 -0.00298 -0.00143
Pd19 -0.00132 0.00500 -0.00038
Pd20 -0.00230 -0.00104 0.00036
Pd21 -0.04201 0.00230 -0.02186
Pd22 -0.04215 -0.00122 -0.02166
Pd23 -0.00207 0.00366 0.00040
Pd24 0.00121 -0.00307 -0.00004
Os1 0.00041 0.00087 0.00018
Os2 -0.00046 -0.00058 0.00042
Os3 0.00001 -0.00015 0.00011
Os4 0.00048 -0.00094 -0.00002
Os5 -0.00030 0.00371 -0.00003
Os6 -0.00002 -0.00171 0.00012
Os7 -0.00106 0.00068 0.00012
Os8 0.00014 0.00004 0.00001
Os9 -0.00266 0.00083 -0.00224
Os10 0.00055 0.00205 0.00059
Os11 -0.00013 -0.00216 -0.00014
Os12 0.00031 -0.00150 0.00027
Os13 -0.00081 0.00068 -0.00082
Os14 0.00126 0.00081 0.00048
Os15 -0.00020 0.00261 -0.00006
Os16 0.00032 0.00046 -0.00039
Os17 -0.00051 -0.00151 -0.00031
Os18 0.00095 -0.00297 0.00040
Os19 -0.00380 0.00115 0.00007
Os20 0.00020 -0.00190 -0.00116
Os21 0.00442 0.00106 0.00166
Os22 -0.00078 -0.00160 0.00009
Os23 0.00018 0.00385 0.00065
Os24 -0.00044 0.00363 -0.00005
Os25 0.00097 0.00253 -0.00024
Os26 -0.00133 -0.00160 0.00041
Os27 0.00049 -0.00021 -0.00043
Os28 -0.00128 -0.00049 0.00046
Os29 0.00063 -0.00612 -0.00024
Os30 -0.00264 -0.00043 0.00111
Os31 0.00324 -0.00152 0.00018
Os32 -0.00022 0.00315 -0.00021
Os33 0.00117 -0.00333 0.00087
Os34 -0.00037 0.00212 0.00017
Os35 0.00072 0.00048 -0.00017
Os36 -0.00126 -0.00069 -0.00101
Os37 0.00018 0.00244 0.00004
Os38 -0.00098 0.00018 0.00031
Os39 0.00040 -0.00023 -0.00011
Os40 0.00288 -0.00212 -0.00044

Pd18 moved by -0.00167 0.00000 0.01491
Pd1 -0.00657 0.00095 0.05827
Pd2 -0.00242 -0.00352 -0.00066
Pd3 0.00124 -0.00047 0.00194
Pd4 -0.01687 -0.00426 0.00841
Pd5 0.00361 -0.00318 0.00054
Pd6 0.00219 0.00190 -0.00173
Pd7 0.00000 0.00240 -0.00344
Pd8 -0.00251 0.00131 -0.00024
Pd9 -0.00160 -0.00079 0.00120
Pd10 -0.00218 0.00267 0.00077
Pd11 0.00038 -0.00313 -0.00011
Pd12 -0.00674 0.00148 0.06118
Pd13 -0.00233 -0.00131 -0.00075
Pd14 -0.01806 -0.00154 0.00815
Pd15 0.00052 0.00056 0.00184
Pd16 0.00022 0.00239 -0.00021
Pd17 0.00125 -0.00079 0.00172
Pd18 0.01651 -0.00078 -0.14111
Pd19 -0.00121 0.00505 -0.00064
Pd20 -0.00055 -0.00106 -0.00005
Pd21 0.01640 0.00180 0.00159
Pd22 0.01654 -0.00176 0.00195
Pd23 -0.00052 0.00359 -0.00041
Pd24 0.00175 -0.00307 0.00011
Os1 0.00058 0.00086 0.00008
Os2 0.00006 -0.00063 0.00095
Os3 -0.00006 -0.00012 0.00006
Os4 0.00046 -0.00100 0.00012
Os5 0.00026 0.00366 0.00015
Os6 0.00003 -0.00171 0.00017
Os7 -0.00120 0.00068 -0.00002
Os8 0.00027 0.00003 0.00012
Os9 -0.00227 0.00082 -0.00136
Os10 0.00090 0.00209 0.00037
Os11 -0.00008 -0.00213 -0.00006
Os12 -0.00011 -0.00144 0.00016
Os13 -0.00067 0.00068 -0.00085
Os14 0.00109 0.00080 0.00034
Os15 0.00055 0.00269 -0.00014
Os16 0.00032 0.00046 -0.00044
Os17 -0.00085 -0.00149 -0.00035
Os18 0.00090 -0.00302 0.00056
Os19 -0.00399 0.00110 -0.00034
Os20 0.00049 -0.00200 -0.00059
Os21 0.00420 0.00118 0.00157
Os22 -0.00084 -0.00158 -0.00002
Os23 0.00037 0.00380 0.00051
Os24 -0.00039 0.00365 0.00011
Os25 0.00091 0.00249 -0.00025
Os26 -0.00127 -0.00158 0.00025
Os27 0.00066 -0.00021 -0.00050
Os28 -0.00111 -0.00043 0.00048
Os29 0.00055 -0.00612 -0.00036
Os30 -0.00368 -0.00043 0.00161
Os31 0.00289 -0.00145 -0.00038
Os32 -0.00037 0.00320 -0.00016
Os33 0.00063 -0.00337 0.00087
Os34 -0.00045 0.00220 0.00001
Os35 0.00088 0.00046 -0.00021
Os36 -0.00172 -0.00069 -0.00118
Os37 0.00025 0.00236 0.00014
Os38 -0.00109 0.00021 0.00040
Os39 0.00053 -0.00028 -0.00015
Os40 0.00332 -0.00217 -0.00002

Pd18 moved by 0.00167 0.00000 -0.01491
Pd1 0.00755 0.00106 -0.06152
Pd2 -0.00261 -0.00340 0.00019
Pd3 -0.00086 -0.00043 -0.00222
Pd4 0.01640 -0.00426 -0.00833
Pd5 0.00287 -0.00316 -0.00034
Pd6 0.00229 0.00193 -0.00162
Pd7 0.00031 0.00226 0.00273
Pd8 -0.00236 0.00127 -0.00028
Pd9 0.00108 -0.00073 -0.00106
Pd10 0.00096 0.00268 -0.00124
Pd11 0.00057 -0.00318 0.00010
Pd12 0.00705 0.00137 -0.05766
Pd13 -0.00291 -0.00134 -0.00001
Pd14 0.01770 -0.00154 -0.00878
Pd15 -0.00170 0.00063 -0.00239
Pd16 0.00034 0.00239 0.00138
Pd17 0.00231 -0.00071 0.00172
Pd18 -0.01622 -0.00068 0.14157
Pd19 -0.00134 0.00500 -0.00044
Pd20 0.00015 -0.00102 0.00076
Pd21 -0.01626 0.00157 -0.00171
Pd22 -0.01733 -0.00182 -0.00247
Pd23 -0.00001 0.00369 0.00091
Pd24 0.00142 -0.00303 0.00004
Os1 0.00036 0.00091 0.00016
Os2 0.00008 -0.00057 0.00027
Os3 -0.00013 -0.00012 0.00022
Os4 0.00043 -0.00097 -0.00010
Os5 0.00004 0.00375 0.00046
Os6 -0.00005 -0.00170 0.00005
Os7 -0.00102 0.00072 0.00012
Os8 -0.00007 0.00003 0.00003
Os9 -0.00252 0.00076 -0.00186
Os10 0.00034 0.00203 0.00033
Os11 -0.00021 -0.00215 -0.00009
Os12 -0.00001 -0.00163 0.00040
Os13 -0.00086 0.00076 -0.00070
Os14 0.00127 0.00078 0.00038
Os15 0.00011 0.00262 -0.00023
Os16 0.00043 0.00043 -0.00032
Os17 -0.00073 -0.00151 -0.00028
Os18 0.00133 -0.00295 0.00043
Os19 -0.00295 0.00117 -0.00076
Os20 0.00003 -0.00187 -0.00135
Os21 0.00423 0.00104 0.00205
Os22 -0.00082 -0.00161 0.00005
Os23 0.00041 0.00390 0.00068
Os24 -0.00055 0.00356 -0.00019
Os25 0.00102 0.00250 -0.00013
Os26 -0.00095 -0.00159 0.00040
Os27 0.00045 -0.00020 -0.00048
Os28 -0.00129 -0.00049 0.00044
Os29 0.00044 -0.00615 -0.00039
Os30 -0.00421 -0.00048 0.00161
Os31 0.00298 -0.00154 0.00006
Os32 -0.00004 0.00313 -0.00020
Os33 0.00116 -0.00336 0.00105
Os34 -0.00031 0.00211 0.00009
Os35 0.00058 0.00053 -0.00018
Os36 -0.00139 -0.00067 -0.00139
Os37 0.00041 0.00246 0.00000
Os38 -0.00104 0.00014 0.00039
Os39 0.00031 -0.00024 -0.00007
Os40 0.00334 -0.00210 -0.00026

Pd19 moved by 0.01499 -0.00058 0.00000
Pd1 0.00001 0.00098 0.00015
Pd2 0.03864 -0.00349 -0.02292
Pd3 -0.00096 -0.00048 0.00030
Pd4 -0.00044 -0.00430 0.00014
Pd5 0.00317 -0.00318 0.00021
Pd6 0.00219 0.00192 -0.00163
Pd7 0.00037 0.00233 -0.00043
Pd8 -0.00125 0.00137 -0.00156
Pd9 -0.00065 -0.00075 0.00008
Pd10 -0.00079 0.00269 -0.00017
Pd11 0.00062 -0.00314 -0.00013
Pd12 0.00013 0.00144 0.00015
Pd13 -0.00177 -0.00132 0.00179
Pd14 0.00066 -0.00148 0.00008
Pd15 -0.00042 0.00059 -0.00024
Pd16 0.00019 0.00239 0.00067
Pd17 0.00182 -0.00079 0.00188
Pd18 0.00018 -0.00073 0.00029
Pd19 -0.21685 0.00813 0.00362
Pd20 0.05170 -0.00176 0.02615
Pd21 0.00181 0.00172 -0.00045
Pd22 -0.00069 -0.00180 -0.00036
Pd23 -0.00024 0.00370 0.00008
Pd24 0.00149 -0.00310 0.00002
Os1 0.00120 0.00085 0.00013
Os2 -0.00035 -0.00056 0.00029
Os3 0.00033 -0.00012 0.00013
Os4 0.00031 -0.00095 -0.00007
Os5 0.00349 0.00371 0.00508
Os6 -0.00153 -0.00166 -0.00027
Os7 0.00091 0.00070 0.00041
Os8 0.00195 0.00012 0.00061
Os9 -0.00378 0.00045 -0.00698
Os10 0.00096 0.00202 0.00043
Os11 -0.00040 -0.00211 -0.00038
Os12 0.00010 -0.00159 0.00032
Os13 -0.00114 0.00076 -0.00077
Os14 0.00129 0.00075 0.00067
Os15 0.00127 0.00262 -0.00136
Os16 0.00113 0.00046 -0.00014
Os17 -0.00055 -0.00147 -0.00030
Os18 0.00143 -0.00302 0.00163
Os19 -0.00495 0.00060 -0.00538
Os20 0.00027 -0.00189 -0.00100
Os21 0.00438 0.00110 0.00154
Os22 -0.00228 -0.00160 0.00002
Os23 -0.00005 0.00388 0.00061
Os24 -0.00010 0.00361 -0.00001
Os25 0.00141 0.00248 -0.00046
Os26 0.04647 -0.00191 -0.03710
Os27 -0.00150 -0.00024 -0.00088
Os28 0.00549 -0.00045 0.00124
Os29 0.00102 -0.00599 -0.00219
Os30 -0.00256 -0.00076 -0.00021
Os31 0.00270 -0.00144 0.00015
Os32 -0.00176 0.00316 -0.00045
Os33 0.00062 -0.00340 0.00128
Os34 -0.00082 0.00217 0.00004
Os35 0.00267 0.00048 0.00026
Os36 0.05367 -0.00179 0.03418
Os37 0.00029 0.00232 -0.00004
Os38 -0.00104 0.00020 0.00054
Os39 0.00677 -0.00029 0.00104
Os40 0.00375 -0.00215 -0.00029

Pd19 moved by -0.01499 0.00058 0.00000
Pd1 0.00066 0.00102 0.00006
Pd2 -0.04152 -0.00342 0.02110
Pd3 0.00132 -0.00042 -0.00057
Pd4 -0.00072 -0.00423 0.00015
Pd5 0.00334 -0.00316 -0.00002
Pd6 0.00229 0.00191 -0.00171
Pd7 -0.00007 0.00234 -0.00027
Pd8 -0.00353 0.00120 0.00096
Pd9 0.00018 -0.00077 -0.00001
Pd10 -0.00049 0.00265 -0.00023
Pd11 0.00030 -0.00317 0.00011
Pd12 0.00050 0.00140 -0.00007
Pd13 -0.00345 -0.00134 -0.00252
Pd14 -0.00029 -0.00158 -0.00095
Pd15 -0.00078 0.00060 -0.00030
Pd16 0.00030 0.00239 0.00048
Pd17 0.00175 -0.00071 0.00156
Pd18 0.00007 -0.00073 0.00015
Pd19 0.21798 0.00185 -0.00513
Pd20 -0.04973 -0.00040 -0.02388
Pd21 -0.00124 0.00165 0.00033
Pd22 -0.00039 -0.00178 -0.00013
Pd23 -0.00032 0.00358 0.00041
Pd24 0.00168 -0.00301 0.00012
Os1 -0.00027 0.00091 0.00012
Os2 0.00049 -0.00064 0.00095
Os3 -0.00055 -0.00013 0.00013
Os4 0.00060 -0.00101 0.00010
Os5 -0.00322 0.00371 -0.00444
Os6 0.00152 -0.00175 0.00047
Os7 -0.00322 0.00070 -0.00032
Os8 -0.00173 -0.00005 -0.00041
Os9 -0.00136 0.00113 0.00400
Os10 0.00030 0.00209 0.00029
Os11 0.00013 -0.00218 0.00021
Os12 -0.00021 -0.00147 0.00025
Os13 -0.00041 0.00068 -0.00077
Os14 0.00106 0.00083 0.00005
Os15 -0.00077 0.00269 0.00092
Os16 -0.00039 0.00044 -0.00061
Os17 -0.00103 -0.00152 -0.00032
Os18 0.00083 -0.00295 -0.00067
Os19 -0.00198 0.00167 0.00426
Os20 0.00028 -0.00198 -0.00092
Os21 0.00404 0.00112 0.00209
Os22 0.00062 -0.00159 -0.00001
Os23 0.00085 0.00382 0.00058
Os24 -0.00087 0.00361 -0.00007
Os25 0.00053 0.00251 0.00010
Os26 -0.05230 -0.00127 0.04032
Os27 0.00264 -0.00017 -0.00009
Os28 -0.00789 -0.00047 -0.00032
Os29 0.00000 -0.00627 0.00143
Os30 -0.00540 -0.00013 0.00328
Os31 0.00317 -0.00155 -0.00048
Os32 0.00138 0.00317 0.00008
Os33 0.00115 -0.00332 0.00063
Os34 0.00008 0.00214 0.00007
Os35 -0.00125 0.00051 -0.00066
Os36 -0.06049 0.00057 -0.03917
Os37 0.00034 0.00250 0.00016
Os38 -0.00102 0.00015 0.00025
Os39 -0.00637 -0.00023 -0.00115
Os40 0.00290 -0.00213 0.00001

Pd19 moved by -0.00167 0.00000 0.01491
Pd1 0.00048 0.00094 0.00027
Pd2 -0.03117 -0.00345 0.01050
Pd3 0.00133 -0.00042 -0.00097
Pd4 -0.00071 -0.00429 0.00018
Pd5 0.00332 -0.00316 0.00007
Pd6 0.00235 0.00196 -0.00173
Pd7 -0.00008 0.00236 -0.00032
Pd8 -0.00270 0.00128 0.00162
Pd9 0.00018 -0.00076 -0.00015
Pd10 -0.00058 0.00262 -0.00046
Pd11 0.00038 -0.00320 0.00007
Pd12 0.00051 0.00138 -0.00001
Pd13 -0.00027 -0.00134 0.00357
Pd14 -0.00010 -0.00152 -0.00105
Pd15 -0.00056 0.00070 -0.00013
Pd16 0.00030 0.00241 0.00056
Pd17 0.00167 -0.00070 0.00172
Pd18 -0.00003 -0.00071 0.00010
Pd19 0.02821 0.00510 -0.15900
Pd20 0.02220 -0.00106 0.00498
Pd21 -0.00067 0.00169 -0.00014
Pd22 -0.00043 -0.00181 -0.00016
Pd23 -0.00055 0.00366 0.00032
Pd24 0.00157 -0.00306 0.00000
Os1 0.00058 0.00089 -0.00017
Os2 -0.00019 -0.00055 0.00075
Os3 -0.00014 -0.00017 0.00002
Os4 0.00040 -0.00099 0.00026
Os5 0.00205 0.00373 0.00801
Os6 0.00047 -0.00167 0.00049
Os7 -0.00044 0.00069 0.00019
Os8 -0.00129 -0.00004 -0.00136
Os9 0.00489 0.00081 0.03041
Os10 0.00059 0.00206 -0.00007
Os11 -0.00014 -0.00213 0.00012
Os12 -0.00008 -0.00156 0.00059
Os13 -0.00086 0.00063 -0.00091
Os14 0.00135 0.00084 0.00036
Os15 -0.00103 0.00266 0.00192
Os16 0.00026 0.00046 -0.00046
Os17 -0.00080 -0.00153 -0.00087
Os18 0.00032 -0.00295 -0.00067
Os19 -0.00611 0.00109 0.03218
Os20 0.00025 -0.00195 -0.00070
Os21 0.00436 0.00107 0.00161
Os22 -0.00057 -0.00161 -0.00004
Os23 0.00061 0.00387 0.00074
Os24 -0.00040 0.00361 -0.00036
Os25 0.00087 0.00252 0.00018
Os26 -0.03492 -0.00157 0.02112
Os27 0.00034 -0.00013 -0.00018
Os28 -0.00261 -0.00047 -0.00158
Os29 0.00060 -0.00616 0.00090
Os30 -0.02269 -0.00054 0.03250
Os31 0.00327 -0.00156 -0.00054
Os32 -0.00076 0.00320 -0.00008
Os33 0.00097 -0.00339 0.00106
Os34 -0.00019 0.00218 0.00013
Os35 0.00036 0.00050 0.00018
Os36 0.02089 -0.00069 0.01380
Os37 0.00119 0.00235 0.00023
Os38 -0.00142 0.00021 -0.00040
Os39 0.00235 -0.00020 0.00079
Os40 0.00304 -0.00213 0.00001

Pd19 moved by 0.00167 0.00000 -0.01491
Pd1 0.00019 0.00107 -0.00006
Pd2 0.02711 -0.00348 -0.01129
Pd3 -0.00093 -0.00048 0.00071
Pd4 -0.00045 -0.00423 0.00012
Pd5 0.00320 -0.00318 0.00013
Pd6 0.00213 0.00187 -0.00162
Pd7 0.00037 0.00230 -0.00038
Pd8 -0.00215 0.00130 -0.00221
Pd9 -0.00065 -0.00076 0.00022
Pd10 -0.00068 0.00272 0.00005
Pd11 0.00054 -0.00311 -0.00009
Pd12 0.00012 0.00146 0.00008
Pd13 -0.00499 -0.00130 -0.00427
Pd14 0.00050 -0.00155 0.00018
Pd15 -0.00065 0.00050 -0.00042
Pd16 0.00020 0.00237 0.00060
Pd17 0.00191 -0.00080 0.00172
Pd18 0.00027 -0.00076 0.00035
Pd19 -0.02900 0.00496 0.15771
Pd20 -0.02248 -0.00103 -0.00427
Pd21 0.00116 0.00168 0.00002
Pd22 -0.00065 -0.00177 -0.00033
Pd23 -0.00001 0.00362 0.00017
Pd24 0.00160 -0.00305 0.00014
Os1 0.00038 0.00087 0.00041
Os2 0.00032 -0.00065 0.00047
Os3 -0.00004 -0.00008 0.00026
Os4 0.00051 -0.00097 -0.00025
Os5 -0.00188 0.00369 -0.00767
Os6 -0.00056 -0.00174 -0.00027
Os7 -0.00175 0.00071 -0.00009
Os8 0.00149 0.00010 0.00154
Os9 -0.00960 0.00077 -0.03686
Os10 0.00067 0.00206 0.00080
Os11 -0.00013 -0.00215 -0.00027
Os12 -0.00004 -0.00150 -0.00005
Os13 -0.00068 0.00080 -0.00064
Os14 0.00101 0.00074 0.00036
Os15 0.00151 0.00265 -0.00207
Os16 0.00048 0.00044 -0.00030
Os17 -0.00076 -0.00147 0.00024
Os18 0.00201 -0.00301 0.00167
Os19 -0.00072 0.00118 -0.03335
Os20 0.00027 -0.00193 -0.00122
Os21 0.00407 0.00115 0.00202
Os22 -0.00108 -0.00159 0.00007
Os23 0.00018 0.00383 0.00044
Os24 -0.00055 0.00360 0.00027
Os25 0.00106 0.00247 -0.00055
Os26 0.03107 -0.00160 -0.01993
Os27 0.00074 -0.00028 -0.00081
Os28 0.00023 -0.00044 0.00251
Os29 0.00037 -0.00611 -0.00166
Os30 0.01413 -0.00037 -0.02617
Os31 0.00260 -0.00143 0.00021
Os32 0.00031 0.00314 -0.00028
Os33 0.00081 -0.00333 0.00085
Os34 -0.00057 0.00213 -0.00002
Os35 0.00111 0.00049 -0.00057
Os36 -0.02455 -0.00067 -0.01629
Os37 -0.00053 0.00247 -0.00010
Os38 -0.00065 0.00015 0.00121
Os39 -0.00150 -0.00032 -0.00089
Os40 0.00362 -0.00214 -0.00029

Pd20 moved by 0.01499 -0.00058 0.00000
Pd1 -0.00046 0.00101 0.00041
Pd2 -0.00391 -0.00407 -0.00894
Pd3 0.00058 -0.00043 -0.00141
Pd4 -0.00068 -0.00428 0.00035
Pd5 0.00336 -0.00319 -0.00011
Pd6 0.00222 0.00191 -0.00175
Pd7 -0.00011 0.00229 -0.00051
Pd8 -0.00513 0.00133 -0.00068
Pd9 0.00017 -0.00077 0.00154
Pd10 -0.00098 0.00271 -0.00009
Pd11 0.00061 -0.00319 0.00019
Pd12 -0.00089 0.00146 0.00000
Pd13 -0.00571 -0.00210 -0.01072
Pd14 0.04318 -0.00222 0.02203
Pd15 -0.00054 0.00063 -0.00032
Pd16 -0.00004 0.00230 0.00046
Pd17 0.00191 -0.00072 0.00167
Pd18 0.00224 -0.00072 0.00011
Pd19 0.04812 0.00438 0.02670
Pd20 -0.13916 0.00157 -0.00530
Pd21 0.02729 0.00180 -0.01599
Pd22 -0.00040 -0.00175 -0.00051
Pd23 -0.00028 0.00369 0.00031
Pd24 0.00167 -0.00302 0.00008
Os1 0.00044 0.00091 0.00025
Os2 0.00018 -0.00060 0.00052
Os3 -0.00013 -0.00012 0.00034
Os4 0.00045 -0.00100 0.00000
Os5 0.00066 0.00374 0.00092
Os6 -0.00025 -0.00173 0.00014
Os7 -0.00052 0.00070 -0.00015
Os8 0.00058 0.00003 0.00074
Os9 -0.00161 0.00076 -0.00013
Os10 0.00079 0.00209 0.00031
Os11 0.00014 -0.00213 0.00009
Os12 -0.00006 -0.00161 0.00033
Os13 -0.00107 0.00071 -0.00080
Os14 0.00137 0.00081 0.00020
Os15 0.00567 0.00266 -0.00400
Os16 0.00023 0.00042 -0.00027
Os17 -0.00182 -0.00153 -0.00051
Os18 0.00268 -0.00296 0.00100
Os19 -0.00144 0.00114 -0.00028
Os20 0.00003 -0.00193 -0.00082
Os21 0.00414 0.00111 0.00193
Os22 -0.00046 -0.00162 0.00002
Os23 0.00064 0.00390 0.00049
Os24 -0.00072 0.00358 -0.00012
Os25 0.00087 0.00252 -0.00003
Os26 0.00358 -0.00159 -0.00174
Os27 0.00004 -0.00016 -0.00074
Os28 -0.00132 -0.00043 0.00052
Os29 0.00036 -0.00612 -0.00109
Os30 0.00759 -0.00054 -0.00441
Os31 0.00298 -0.00153 -0.00023
Os32 -0.00042 0.00315 -0.00026
Os33 0.00068 -0.00335 0.00110
Os34 -0.00013 0.00214 -0.00010
Os35 0.00072 0.00053 -0.00023
Os36 -0.00120 -0.00070 -0.00077
Os37 0.00092 0.00242 0.00026
Os38 -0.00128 0.00016 0.00046
Os39 0.00026 -0.00029 -0.00034
Os40 0.00338 -0.00215 -0.00011

Pd20 moved by -0.01499 0.00058 0.00000
Pd1 0.00105 0.00100 -0.00016
Pd2 -0.00127 -0.00287 0.00852
Pd3 -0.00022 -0.00047 0.00106
Pd4 -0.00047 -0.00425 -0.00004
Pd5 0.00316 -0.00315 0.00031
Pd6 0.00227 0.00192 -0.00160
Pd7 0.00041 0.00237 -0.00021
Pd8 0.00028 0.00125 0.00017
Pd9 -0.00064 -0.00075 -0.00146
Pd10 -0.00033 0.00264 -0.00030
Pd11 0.00031 -0.00313 -0.00021
Pd12 0.00148 0.00140 0.00009
Pd13 0.00057 -0.00054 0.00981
Pd14 -0.04058 -0.00092 -0.02155
Pd15 -0.00067 0.00056 -0.00024
Pd16 0.00053 0.00248 0.00068
Pd17 0.00167 -0.00078 0.00177
Pd18 -0.00189 -0.00074 0.00035
Pd19 -0.05330 0.00576 -0.02961
Pd20 0.13970 -0.00367 0.00653
Pd21 -0.02519 0.00158 0.01487
Pd22 -0.00066 -0.00183 -0.00001
Pd23 -0.00027 0.00359 0.00018
Pd24 0.00151 -0.00309 0.00006
Os1 0.00049 0.00085 -0.00002
Os2 -0.00004 -0.00060 0.00069
Os3 -0.00005 -0.00012 -0.00005
Os4 0.00044 -0.00096 0.00001
Os5 -0.00040 0.00368 -0.00030
Os6 0.00022 -0.00169 0.00008
Os7 -0.00172 0.00070 0.00026
Os8 -0.00037 0.00004 -0.00061
Os9 -0.00319 0.00082 -0.00306
Os10 0.00047 0.00203 0.00041
Os11 -0.00042 -0.00215 -0.00025
Os12 -0.00006 -0.00145 0.00024
Os13 -0.00048 0.00072 -0.00075
Os14 0.00100 0.00077 0.00052
Os15 -0.00512 0.00264 0.00371
Os16 0.00052 0.00047 -0.00048
Os17 0.00025 -0.00146 -0.00012
Os18 -0.00045 -0.00301 -0.00001
Os19 -0.00553 0.00113 -0.00089
Os20 0.00050 -0.00194 -0.00112
Os21 0.00429 0.00111 0.00171
Os22 -0.00119 -0.00157 0.00002
Os23 0.00014 0.00380 0.00069
Os24 -0.00023 0.00363 0.00005
Os25 0.00108 0.00247 -0.00034
Os26 -0.00594 -0.00159 0.00241
Os27 0.00104 -0.00025 -0.00024
Os28 -0.00107 -0.00048 0.00042
Os29 0.00064 -0.00615 0.00034
Os30 -0.01710 -0.00037 0.00868
Os31 0.00289 -0.00146 -0.00008
Os32 0.00000 0.00319 -0.00010
Os33 0.00110 -0.00337 0.00081
Os34 -0.00063 0.00217 0.00019
Os35 0.00074 0.00046 -0.00015
Os36 -0.00201 -0.00065 -0.00186
Os37 -0.00028 0.00239 -0.00012
Os38 -0.00083 0.00020 0.00032
Os39 0.00061 -0.00022 0.00013
Os40 0.00328 -0.00212 -0.00018

Pd20 moved by -0.00167 0.00000 0.01491
Pd1 0.00061 0.00103 -0.00013
Pd2 -0.00651 -0.00355 0.05287
Pd3 -0.00117 -0.00049 0.00117
Pd4 -0.00042 -0.00431 0.00044
Pd5 0.00322 -0.00319 0.00019
Pd6 0.00217 0.00187 -0.00162
Pd7 0.00022 0.00232 -0.00033
Pd8 -0.00252 0.00139 -0.00132
Pd9 0.00080 -0.00081 0.00218
Pd10 -0.00067 0.00276 -0.00017
Pd11 0.00055 -0.00318 0.00006
Pd12 0.00053 0.00146 -0.00078
Pd13 -0.01307 -0.00137 0.07449
Pd14 0.01465 -0.00156 0.00303
Pd15 -0.00062 0.00054 -0.00022
Pd16 0.00036 0.00238 0.00052
Pd17 0.00165 -0.00074 0.00168
Pd18 -0.00009 -0.00074 -0.00015
Pd19 0.01779 0.00498 0.00378
Pd20 0.00972 -0.00090 -0.15695
Pd21 -0.01704 0.00166 0.00775
Pd22 -0.00064 -0.00176 -0.00034
Pd23 -0.00033 0.00368 0.00014
Pd24 0.00144 -0.00308 0.00014
Os1 0.00079 0.00086 0.00008
Os2 0.00030 -0.00057 0.00067
Os3 -0.00037 -0.00014 0.00013
Os4 0.00060 -0.00094 0.00005
Os5 -0.00063 0.00371 -0.00136
Os6 -0.00030 -0.00174 0.00017
Os7 -0.00140 0.00071 0.00024
Os8 0.00121 -0.00001 0.00019
Os9 0.00043 0.00076 0.00200
Os10 0.00066 0.00207 0.00039
Os11 -0.00007 -0.00213 -0.00010
Os12 0.00011 -0.00154 0.00007
Os13 -0.00064 0.00072 -0.00087
Os14 0.00091 0.00075 0.00028
Os15 -0.00327 0.00267 0.00176
Os16 0.00046 0.00044 -0.00064
Os17 -0.00108 -0.00148 0.00014
Os18 0.00030 -0.00298 0.00024
Os19 -0.00682 0.00113 0.00136
Os20 0.00051 -0.00183 -0.00083
Os21 0.00427 0.00114 0.00169
Os22 -0.00083 -0.00159 0.00000
Os23 0.00040 0.00388 0.00063
Os24 -0.00019 0.00361 0.00010
Os25 0.00057 0.00247 -0.00016
Os26 0.00025 -0.00166 0.00212
Os27 0.00108 -0.00020 -0.00028
Os28 -0.00092 -0.00041 0.00034
Os29 -0.00056 -0.00612 0.00025
Os30 -0.01166 -0.00041 0.00661
Os31 0.00285 -0.00159 -0.00016
Os32 -0.00031 0.00316 -0.00017
Os33 0.00078 -0.00343 0.00099
Os34 -0.00061 0.00218 -0.00004
Os35 0.00094 0.00049 -0.00034
Os36 -0.00155 -0.00061 -0.00249
Os37 0.00019 0.00241 0.00008
Os38 -0.00101 0.00018 0.00045
Os39 0.00078 -0.00028 0.00002
Os40 0.00322 -0.00206 -0.00006

Pd20 moved by 0.00167 0.00000 -0.01491
Pd1 0.00002 0.00098 0.00035
Pd2 0.00181 -0.00338 -0.05657
Pd3 0.00162 -0.00041 -0.00148
Pd4 -0.00074 -0.00422 -0.00014
Pd5 0.00328 -0.00315 0.00000
Pd6 0.00231 0.00197 -0.00173
Pd7 0.00010 0.00234 -0.00040
Pd8 -0.00227 0.00119 0.00082
Pd9 -0.00126 -0.00070 -0.00212
Pd10 -0.00061 0.00259 -0.00023
Pd11 0.00037 -0.00314 -0.00008
Pd12 0.00015 0.00138 0.00086
Pd13 0.00727 -0.00128 -0.07111
Pd14 -0.01403 -0.00151 -0.00388
Pd15 -0.00058 0.00065 -0.00033
Pd16 0.00013 0.00241 0.00062
Pd17 0.00192 -0.00077 0.00177
Pd18 0.00035 -0.00072 0.00063
Pd19 -0.02064 0.00508 -0.00478
Pd20 -0.00965 -0.00118 0.15637
Pd21 0.01826 0.00172 -0.00806
Pd22 -0.00043 -0.00183 -0.00016
Pd23 -0.00023 0.00361 0.00035
Pd24 0.00173 -0.00303 0.00000
Os1 0.00015 0.00090 0.00015
Os2 -0.00017 -0.00063 0.00054
Os3 0.00019 -0.00011 0.00015
Os4 0.00028 -0.00102 -0.00003
Os5 0.00095 0.00371 0.00195
Os6 0.00027 -0.00167 0.00006
Os7 -0.00083 0.00069 -0.00014
Os8 -0.00102 0.00007 -0.00002
Os9 -0.00533 0.00083 -0.00534
Os10 0.00059 0.00204 0.00032
Os11 -0.00022 -0.00215 -0.00006
Os12 -0.00023 -0.00153 0.00049
Os13 -0.00089 0.00071 -0.00069
Os14 0.00144 0.00083 0.00044
Os15 0.00389 0.00264 -0.00214
Os16 0.00030 0.00044 -0.00011
Os17 -0.00051 -0.00151 -0.00077
Os18 0.00193 -0.00298 0.00076
Os19 -0.00027 0.00114 -0.00228
Os20 0.00000 -0.00203 -0.00110
Os21 0.00417 0.00108 0.00194
Os22 -0.00082 -0.00160 0.00003
Os23 0.00038 0.00382 0.00055
Os24 -0.00074 0.00360 -0.00017
Os25 0.00135 0.00252 -0.00020
Os26 -0.00238 -0.00151 -0.00151
Os27 0.00004 -0.00021 -0.00069
Os28 -0.00150 -0.00050 0.00058
Os29 0.00155 -0.00615 -0.00099
Os30 0.00299 -0.00050 -0.00296
Os31 0.00303 -0.00140 -0.00015
Os32 -0.00011 0.00318 -0.00019
Os33 0.00101 -0.00329 0.00093
Os34 -0.00014 0.00213 0.00013
Os35 0.00051 0.00050 -0.00005
Os36 -0.00159 -0.00075 -0.00009
Os37 0.00048 0.00241 0.00007
Os38 -0.00113 0.00018 0.00032
Os39 0.00007 -0.00023 -0.00024
Os40 0.00343 -0.00221 -0.00023

Pd21 moved by 0.01499 -0.00058 0.00000
Pd1 0.02785 0.00105 -0.01466
Pd2 0.03182 -0.00396 0.01753
Pd3 -0.00375 -0.00117 -0.00833
Pd4 0.00146 -0.00432 0.00029
Pd5 0.00329 -0.00319 0.00032
Pd6 0.00216 0.00191 -0.00142
Pd7 -0.00005 0.00235 -0.00164
Pd8 -0.00169 0.00125 0.00111
Pd9 -0.00178 -0.00071 -0.00059
Pd10 -0.00180 0.00273 0.00040
Pd11 0.00003 -0.00316 -0.00016
Pd12 0.00053 0.00139 0.00108
Pd13 -0.00208 -0.00128 -0.00116
Pd14 -0.00332 -0.00228 -0.00667
Pd15 -0.00088 0.00056 -0.00034
Pd16 0.00017 0.00238 0.00064
Pd17 0.00190 -0.00074 0.00166
Pd18 0.04233 -0.00129 0.02192
Pd19 0.00023 0.00506 -0.00128
Pd20 0.02523 -0.00096 -0.01396
Pd21 -0.12381 0.00398 0.00361
Pd22 -0.00139 -0.00170 -0.00075
Pd23 -0.00003 0.00368 -0.00006
Pd24 0.00165 -0.00308 0.00005
Os1 0.00063 0.00084 0.00030
Os2 0.00005 -0.00056 0.00053
Os3 -0.00007 -0.00017 0.00018
Os4 0.00030 -0.00096 -0.00004
Os5 0.00203 0.00364 0.00071
Os6 -0.00011 -0.00168 0.00005
Os7 -0.00114 0.00068 0.00020
Os8 0.00000 0.00001 0.00008
Os9 -0.00201 0.00083 -0.00139
Os10 0.00047 0.00212 0.00035
Os11 0.00006 -0.00214 -0.00011
Os12 -0.00020 -0.00149 0.00030
Os13 -0.00072 0.00070 -0.00078
Os14 0.00120 0.00082 0.00040
Os15 0.00181 0.00265 -0.00088
Os16 0.00063 0.00045 -0.00038
Os17 -0.00142 -0.00150 -0.00043
Os18 0.00107 -0.00295 0.00072
Os19 -0.00410 0.00111 -0.00012
Os20 0.00028 -0.00194 -0.00114
Os21 0.00428 0.00108 0.00193
Os22 -0.00078 -0.00160 0.00008
Os23 0.00044 0.00388 0.00046
Os24 -0.00039 0.00360 -0.00011
Os25 0.00079 0.00246 -0.00023
Os26 -0.00199 -0.00165 0.00022
Os27 0.00057 -0.00018 -0.00044
Os28 -0.00146 -0.00047 0.00037
Os29 0.00116 -0.00610 -0.00055
Os30 -0.00476 -0.00043 0.00205
Os31 0.00302 -0.00155 0.00014
Os32 -0.00017 0.00316 -0.00013
Os33 0.00091 -0.00337 0.00099
Os34 -0.00043 0.00218 0.00014
Os35 0.00070 0.00054 -0.00026
Os36 -0.00207 -0.00065 -0.00111
Os37 0.00036 0.00240 0.00008
Os38 -0.00156 0.00018 0.00030
Os39 0.00123 -0.00026 0.00021
Os40 0.00333 -0.00218 -0.00027

Pd21 moved by -0.01499 0.00058 0.00000
Pd1 -0.02565 0.00097 0.01395
Pd2 -0.03893 -0.00290 -0.01921
Pd3 0.00398 0.00025 0.00806
Pd4 -0.00254 -0.00421 0.00002
Pd5 0.00323 -0.00315 -0.00011
Pd6 0.00232 0.00192 -0.00192
Pd7 0.00031 0.00231 0.00089
Pd8 -0.00315 0.00133 -0.00159
Pd9 0.00133 -0.00080 0.00067
Pd10 0.00046 0.00262 -0.00078
Pd11 0.00085 -0.00316 0.00015
Pd12 0.00010 0.00146 -0.00098
Pd13 -0.00318 -0.00137 0.00039
Pd14 0.00376 -0.00077 0.00580
Pd15 -0.00033 0.00064 -0.00021
Pd16 0.00031 0.00240 0.00050
Pd17 0.00168 -0.00077 0.00178
Pd18 -0.03995 -0.00024 -0.02015
Pd19 -0.00282 0.00499 0.00022
Pd20 -0.02725 -0.00113 0.01568
Pd21 0.12469 -0.00061 -0.00393
Pd22 0.00026 -0.00188 0.00024
Pd23 -0.00052 0.00360 0.00053
Pd24 0.00153 -0.00303 0.00009
Os1 0.00031 0.00092 -0.00006
Os2 0.00009 -0.00064 0.00068
Os3 -0.00012 -0.00008 0.00010
Os4 0.00058 -0.00100 0.00006
Os5 -0.00174 0.00378 -0.00012
Os6 0.00008 -0.00173 0.00017
Os7 -0.00109 0.00072 -0.00011
Os8 0.00020 0.00005 0.00006
Os9 -0.00287 0.00075 -0.00190
Os10 0.00077 0.00199 0.00037
Os11 -0.00035 -0.00214 -0.00004
Os12 0.00007 -0.00158 0.00026
Os13 -0.00082 0.00073 -0.00076
Os14 0.00116 0.00076 0.00033
Os15 -0.00118 0.00266 0.00051
Os16 0.00014 0.00044 -0.00038
Os17 -0.00016 -0.00150 -0.00019
Os18 0.00116 -0.00302 0.00028
Os19 -0.00283 0.00116 -0.00100
Os20 0.00021 -0.00193 -0.00080
Os21 0.00417 0.00114 0.00171
Os22 -0.00087 -0.00159 -0.00005
Os23 0.00034 0.00382 0.00073
Os24 -0.00056 0.00361 0.00003
Os25 0.00115 0.00253 -0.00014
Os26 -0.00023 -0.00152 0.00045
Os27 0.00054 -0.00023 -0.00054
Os28 -0.00095 -0.00045 0.00055
Os29 -0.00019 -0.00616 -0.00020
Os30 -0.00311 -0.00048 0.00121
Os31 0.00287 -0.00144 -0.00045
Os32 -0.00023 0.00317 -0.00023
Os33 0.00089 -0.00335 0.00092
Os34 -0.00033 0.00213 -0.00004
Os35 0.00075 0.00045 -0.00013
Os36 -0.00104 -0.00071 -0.00147
Os37 0.00030 0.00242 0.00007
Os38 -0.00057 0.00018 0.00048
Os39 -0.00037 -0.00025 -0.00042
Os40 0.00334 -0.00209 -0.00002

Pd21 moved by -0.00167 0.00000 0.01491
Pd1 -0.01676 0.00109 0.00793
Pd2 0.01302 -0.00336 0.00140
Pd3 -0.00611 -0.00054 0.05897
Pd4 -0.00069 -0.00434 -0.00059
Pd5 0.00339 -0.00326 -0.00015
Pd6 0.00223 0.00189 -0.00168
Pd7 -0.00104 0.00232 0.00065
Pd8 -0.00117 0.00130 0.00197
Pd9 -0.00017 -0.00073 -0.00183
Pd10 -0.00013 0.00268 -0.00026
Pd11 0.00075 -0.00313 0.00003
Pd12 0.00145 0.00141 0.00238
Pd13 -0.00402 -0.00136 0.00063
Pd14 -0.00739 -0.00152 0.06027
Pd15 -0.00060 0.00057 -0.00011
Pd16 0.00007 0.00238 0.00073
Pd17 0.00179 -0.00080 0.00196
Pd18 0.01666 -0.00076 0.00187
Pd19 -0.00182 0.00498 -0.00059
Pd20 -0.01885 -0.00108 0.00833
Pd21 0.01793 0.00171 -0.14226
Pd22 -0.00091 -0.00174 -0.00099
Pd23 -0.00052 0.00367 0.00021
Pd24 0.00170 -0.00304 -0.00007
Os1 0.00047 0.00084 0.00008
Os2 0.00001 -0.00056 0.00046
Os3 -0.00006 -0.00016 0.00023
Os4 0.00035 -0.00095 0.00000
Os5 0.00097 0.00380 0.00070
Os6 -0.00013 -0.00164 0.00018
Os7 -0.00087 0.00070 0.00010
Os8 -0.00004 -0.00003 0.00013
Os9 -0.00241 0.00078 -0.00127
Os10 0.00065 0.00204 0.00043
Os11 -0.00051 -0.00210 -0.00021
Os12 0.00010 -0.00164 0.00038
Os13 -0.00069 0.00068 -0.00083
Os14 0.00126 0.00079 0.00041
Os15 -0.00082 0.00265 0.00019
Os16 0.00047 0.00039 -0.00027
Os17 -0.00050 -0.00149 -0.00039
Os18 0.00113 -0.00304 0.00032
Os19 -0.00273 0.00114 -0.00135
Os20 -0.00004 -0.00196 -0.00115
Os21 0.00429 0.00126 0.00192
Os22 -0.00079 -0.00163 -0.00001
Os23 0.00006 0.00387 0.00063
Os24 -0.00040 0.00368 -0.00002
Os25 0.00105 0.00250 -0.00019
Os26 -0.00131 -0.00162 0.00058
Os27 0.00059 -0.00018 -0.00043
Os28 -0.00103 -0.00052 0.00058
Os29 0.00015 -0.00609 -0.00035
Os30 -0.00356 -0.00044 0.00109
Os31 0.00303 -0.00151 -0.00002
Os32 -0.00016 0.00323 -0.00020
Os33 0.00112 -0.00340 0.00098
Os34 -0.00043 0.00218 0.00010
Os35 0.00069 0.00048 -0.00018
Os36 -0.00148 -0.00067 -0.00120
Os37 0.00040 0.00239 -0.00005
Os38 -0.00143 0.00020 0.00030
Os39 0.00053 -0.00021 -0.00009
Os40 0.00324 -0.00208 -0.00038

Pd21 moved by 0.00167 0.00000 -0.01491
Pd1 0.01816 0.00091 -0.00793
Pd2 -0.01834 -0.00358 -0.00177
Pd3 0.00686 -0.00037 -0.06270
Pd4 -0.00046 -0.00419 0.00090
Pd5 0.00312 -0.00309 0.00036
Pd6 0.00225 0.00194 -0.00168
Pd7 0.00141 0.00234 -0.00142
Pd8 -0.00370 0.00128 -0.00248
Pd9 -0.00028 -0.00079 0.00194
Pd10 -0.00119 0.00266 -0.00014
Pd11 0.00016 -0.00318 -0.00003
Pd12 -0.00080 0.00144 -0.00226
Pd13 -0.00126 -0.00129 -0.00136
Pd14 0.00742 -0.00155 -0.05767
Pd15 -0.00057 0.00062 -0.00045
Pd16 0.00042 0.00240 0.00042
Pd17 0.00177 -0.00070 0.00149
Pd18 -0.01616 -0.00070 -0.00145
Pd19 -0.00070 0.00508 -0.00051
Pd20 0.01768 -0.00100 -0.00735
Pd21 -0.01730 0.00167 0.14197
Pd22 -0.00014 -0.00184 0.00048
Pd23 -0.00002 0.00362 0.00030
Pd24 0.00147 -0.00307 0.00021
Os1 0.00048 0.00092 0.00016
Os2 0.00013 -0.00064 0.00076
Os3 -0.00012 -0.00009 0.00004
Os4 0.00052 -0.00101 0.00002
Os5 -0.00063 0.00362 -0.00008
Os6 0.00010 -0.00177 0.00005
Os7 -0.00136 0.00070 0.00000
Os8 0.00026 0.00010 0.00003
Os9 -0.00246 0.00080 -0.00202
Os10 0.00059 0.00207 0.00028
Os11 0.00021 -0.00217 0.00006
Os12 -0.00023 -0.00142 0.00018
Os13 -0.00083 0.00076 -0.00072
Os14 0.00110 0.00079 0.00031
Os15 0.00147 0.00267 -0.00058
Os16 0.00029 0.00050 -0.00048
Os17 -0.00107 -0.00150 -0.00023
Os18 0.00110 -0.00293 0.00068
Os19 -0.00426 0.00113 0.00025
Os20 0.00055 -0.00191 -0.00079
Os21 0.00414 0.00096 0.00171
Os22 -0.00088 -0.00157 0.00005
Os23 0.00071 0.00383 0.00056
Os24 -0.00054 0.00353 -0.00005
Os25 0.00089 0.00249 -0.00018
Os26 -0.00091 -0.00155 0.00007
Os27 0.00051 -0.00023 -0.00054
Os28 -0.00136 -0.00039 0.00035
Os29 0.00082 -0.00618 -0.00040
Os30 -0.00434 -0.00048 0.00216
Os31 0.00285 -0.00148 -0.00031
Os32 -0.00025 0.00311 -0.00016
Os33 0.00066 -0.00332 0.00093
Os34 -0.00033 0.00213 0.00000
Os35 0.00076 0.00051 -0.00021
Os36 -0.00168 -0.00068 -0.00138
Os37 0.00026 0.00243 0.00019
Os38 -0.00071 0.00015 0.00047
Os39 0.00033 -0.00031 -0.00014
Os40 0.00342 -0.00219 0.00010

Pd22 moved by 0.01499 -0.00058 0.00000
Pd1 0.00082 0.00100 0.00123
Pd2 -0.00235 -0.00344 -0.00025
Pd3 0.00004 -0.00047 -0.00011
Pd4 -0.00404 -0.00493 -0.00672
Pd5 0.00349 -0.00318 -0.00055
Pd6 0.00275 0.00191 -0.00297
Pd7 0.00007 0.00235 -0.00186
Pd8 -0.00274 0.00129 -0.00041
Pd9 -0.00120 -0.00072 0.00046
Pd10 -0.00228 0.00276 -0.00100
Pd11 0.00089 -0.00320 0.00099
Pd12 0.02766 0.00140 -0.01407
Pd13 -0.00288 -0.00136 -0.00006
Pd14 0.00221 -0.00154 -0.00040
Pd15 -0.00429 -0.00006 -0.00797
Pd16 0.03996 0.00182 0.02087
Pd17 0.00108 -0.00072 0.00198
Pd18 0.04174 -0.00131 0.02136
Pd19 -0.00142 0.00500 -0.00044
Pd20 -0.00006 -0.00096 0.00028
Pd21 -0.00056 0.00174 -0.00054
Pd22 -0.13113 0.00039 0.00182
Pd23 0.02798 0.00379 -0.01397
Pd24 0.00354 -0.00309 0.00109
Os1 0.00057 0.00089 0.00009
Os2 -0.00004 -0.00058 0.00098
Os3 0.00006 -0.00015 0.00021
Os4 0.00027 -0.00098 0.00008
Os5 -0.00008 0.00377 0.00022
Os6 0.00011 -0.00171 0.00012
Os7 -0.00112 0.00070 0.00012
Os8 0.00008 0.00004 0.00004
Os9 -0.00191 0.00076 -0.00165
Os10 0.00054 0.00209 0.00001
Os11 -0.00009 -0.00213 -0.00007
Os12 -0.00016 -0.00150 0.00019
Os13 -0.00062 0.00068 -0.00083
Os14 0.00099 0.00080 0.00025
Os15 0.00026 0.00266 -0.00024
Os16 0.00036 0.00045 -0.00045
Os17 -0.00075 -0.00146 -0.00033
Os18 0.00110 -0.00299 0.00040
Os19 -0.00339 0.00111 -0.00023
Os20 0.00054 -0.00194 -0.00011
Os21 0.00381 0.00116 0.00209
Os22 -0.00089 -0.00161 0.00000
Os23 0.00071 0.00383 0.00101
Os24 -0.00056 0.00360 -0.00019
Os25 0.00092 0.00250 -0.00012
Os26 -0.00105 -0.00157 0.00016
Os27 0.00061 -0.00020 -0.00044
Os28 -0.00121 -0.00046 0.00047
Os29 0.00044 -0.00614 -0.00029
Os30 -0.00398 -0.00051 0.00150
Os31 0.00262 -0.00152 -0.00082
Os32 -0.00028 0.00315 -0.00019
Os33 0.00131 -0.00335 0.00060
Os34 -0.00029 0.00213 0.00021
Os35 0.00074 0.00051 -0.00028
Os36 -0.00139 -0.00072 -0.00121
Os37 0.00025 0.00244 0.00007
Os38 -0.00097 0.00016 0.00046
Os39 0.00025 -0.00025 -0.00015
Os40 0.00292 -0.00214 -0.00046

Pd22 moved by -0.01499 0.00058 0.00000
Pd1 -0.00015 0.00101 -0.00103
Pd2 -0.00264 -0.00349 -0.00018
Pd3 0.00037 -0.00043 -0.00017
Pd4 0.00278 -0.00361 0.00699
Pd5 0.00303 -0.00317 0.00072
Pd6 0.00173 0.00193 -0.00039
Pd7 0.00028 0.00231 0.00118
Pd8 -0.00208 0.00128 -0.00010
Pd9 0.00080 -0.00080 -0.00042
Pd10 0.00099 0.00259 0.00060
Pd11 0.00001 -0.00311 -0.00099
Pd12 -0.02862 0.00144 0.01512
Pd13 -0.00239 -0.00129 -0.00072
Pd14 -0.00196 -0.00154 -0.00048
Pd15 0.00325 0.00126 0.00747
Pd16 -0.03732 0.00290 -0.01839
Pd17 0.00247 -0.00078 0.00146
Pd18 -0.04369 -0.00008 -0.02228
Pd19 -0.00112 0.00506 -0.00063
Pd20 -0.00032 -0.00112 0.00047
Pd21 0.00108 0.00163 0.00042
Pd22 0.12993 -0.00398 -0.00227
Pd23 -0.02686 0.00351 0.01346
Pd24 -0.00033 -0.00302 -0.00093
Os1 0.00036 0.00087 0.00014
Os2 0.00017 -0.00062 0.00024
Os3 -0.00025 -0.00010 0.00006
Os4 0.00061 -0.00098 -0.00006
Os5 0.00040 0.00365 0.00037
Os6 -0.00015 -0.00171 0.00011
Os7 -0.00109 0.00070 -0.00003
Os8 0.00011 0.00003 0.00010
Os9 -0.00291 0.00082 -0.00163
Os10 0.00069 0.00202 0.00072
Os11 -0.00019 -0.00215 -0.00009
Os12 0.00003 -0.00156 0.00037
Os13 -0.00091 0.00075 -0.00071
Os14 0.00137 0.00078 0.00047
Os15 0.00039 0.00265 -0.00014
Os16 0.00041 0.00044 -0.00030
Os17 -0.00083 -0.00153 -0.00030
Os18 0.00113 -0.00298 0.00060
Os19 -0.00358 0.00115 -0.00087
Os20 0.00000 -0.00194 -0.00182
Os21 0.00459 0.00106 0.00154
Os22 -0.00077 -0.00159 0.00004
Os23 0.00006 0.00387 0.00020
Os24 -0.00037 0.00361 0.00011
Os25 0.00101 0.00249 -0.00025
Os26 -0.00115 -0.00161 0.00049
Os27 0.00048 -0.00021 -0.00054
Os28 -0.00120 -0.00046 0.00045
Os29 0.00054 -0.00612 -0.00045
Os30 -0.00391 -0.00040 0.00175
Os31 0.00328 -0.00147 0.00048
Os32 -0.00014 0.00319 -0.00017
Os33 0.00049 -0.00336 0.00130
Os34 -0.00048 0.00218 -0.00011
Os35 0.00071 0.00048 -0.00011
Os36 -0.00175 -0.00064 -0.00136
Os37 0.00041 0.00238 0.00007
Os38 -0.00117 0.00020 0.00033
Os39 0.00061 -0.00027 -0.00007
Os40 0.00377 -0.00213 0.00017

Pd22 moved by -0.00167 0.00000 0.01491
Pd1 0.00132 0.00097 0.00224
Pd2 -0.00258 -0.00344 -0.00036
Pd3 0.00022 -0.00046 -0.00005
Pd4 -0.00848 -0.00418 0.05654
Pd5 0.00234 -0.00318 0.00074
Pd6 0.00217 0.00189 -0.00112
Pd7 -0.00132 0.00233 0.00090
Pd8 -0.00226 0.00122 -0.00016
Pd9 0.00046 -0.00071 -0.00022
Pd10 -0.00076 0.00271 -0.00206
Pd11 0.00166 -0.00309 0.00226
Pd12 -0.01828 0.00145 0.00874
Pd13 -0.00244 -0.00140 -0.00040
Pd14 0.00003 -0.00163 -0.00124
Pd15 -0.00639 0.00062 0.05953
Pd16 0.01640 0.00252 0.00126
Pd17 0.00257 -0.00075 0.00160
Pd18 0.01719 -0.00075 0.00248
Pd19 -0.00136 0.00506 -0.00048
Pd20 -0.00046 -0.00097 0.00026
Pd21 -0.00019 0.00168 -0.00081
Pd22 0.01604 -0.00199 -0.13788
Pd23 -0.01779 0.00358 0.00697
Pd24 0.00139 -0.00305 0.00041
Os1 0.00031 0.00085 0.00015
Os2 0.00041 -0.00063 0.00046
Os3 -0.00042 -0.00015 0.00017
Os4 0.00050 -0.00099 0.00002
Os5 -0.00026 0.00373 0.00004
Os6 -0.00002 -0.00171 0.00017
Os7 -0.00111 0.00070 0.00003
Os8 0.00010 0.00011 0.00000
Os9 -0.00226 0.00074 -0.00090
Os10 -0.00013 0.00203 0.00072
Os11 0.00000 -0.00218 -0.00015
Os12 -0.00017 -0.00149 0.00038
Os13 -0.00059 0.00074 -0.00073
Os14 0.00106 0.00087 0.00034
Os15 0.00031 0.00261 -0.00011
Os16 0.00032 0.00049 -0.00034
Os17 -0.00073 -0.00152 -0.00040
Os18 0.00117 -0.00298 0.00055
Os19 -0.00328 0.00121 -0.00081
Os20 -0.00023 -0.00186 -0.00115
Os21 0.00479 0.00111 0.00133
Os22 -0.00077 -0.00160 0.00014
Os23 0.00044 0.00386 0.00055
Os24 -0.00040 0.00356 -0.00001
Os25 0.00101 0.00252 -0.00024
Os26 -0.00084 -0.00146 0.00012
Os27 0.00058 -0.00020 -0.00064
Os28 -0.00138 -0.00043 0.00054
Os29 0.00037 -0.00619 -0.00045
Os30 -0.00412 -0.00049 0.00164
Os31 0.00274 -0.00148 -0.00004
Os32 -0.00012 0.00315 -0.00004
Os33 0.00096 -0.00341 0.00098
Os34 -0.00032 0.00218 0.00012
Os35 0.00059 0.00047 -0.00027
Os36 -0.00147 -0.00080 -0.00104
Os37 0.00036 0.00243 0.00005
Os38 -0.00100 0.00012 0.00044
Os39 0.00050 -0.00021 -0.00011
Os40 0.00366 -0.00214 -0.00065

Pd22 moved by 0.00167 0.00000 -0.01491
Pd1 -0.00069 0.00103 -0.00205
Pd2 -0.00240 -0.00349 -0.00009
Pd3 0.00015 -0.00044 -0.00023
Pd4 0.00767 -0.00436 -0.05965
Pd5 0.00420 -0.00316 -0.00062
Pd6 0.00230 0.00194 -0.00224
Pd7 0.00158 0.00233 -0.00156
Pd8 -0.00259 0.00136 -0.00037
Pd9 -0.00089 -0.00081 0.00030
Pd10 -0.00054 0.00264 0.00165
Pd11 -0.00073 -0.00323 -0.00226
Pd12 0.01816 0.00140 -0.00843
Pd13 -0.00282 -0.00125 -0.00038
Pd14 0.00033 -0.00145 0.00036
Pd15 0.00489 0.00057 -0.05668
Pd16 -0.01555 0.00227 -0.00011
Pd17 0.00103 -0.00075 0.00182
Pd18 -0.01724 -0.00071 -0.00201
Pd19 -0.00117 0.00499 -0.00060
Pd20 0.00006 -0.00111 0.00047
Pd21 0.00061 0.00169 0.00066
Pd22 -0.01713 -0.00159 0.13739
Pd23 0.01796 0.00370 -0.00664
Pd24 0.00175 -0.00305 -0.00026
Os1 0.00062 0.00091 0.00009
Os2 -0.00031 -0.00057 0.00074
Os3 0.00023 -0.00009 0.00011
Os4 0.00039 -0.00097 0.00000
Os5 0.00057 0.00368 0.00056
Os6 0.00000 -0.00170 0.00005
Os7 -0.00110 0.00070 0.00007
Os8 0.00009 -0.00004 0.00015
Os9 -0.00255 0.00084 -0.00235
Os10 0.00139 0.00209 0.00001
Os11 -0.00028 -0.00210 0.00001
Os12 0.00006 -0.00158 0.00018
Os13 -0.00096 0.00070 -0.00082
Os14 0.00132 0.00071 0.00037
Os15 0.00033 0.00270 -0.00027
Os16 0.00044 0.00040 -0.00042
Os17 -0.00085 -0.00148 -0.00023
Os18 0.00106 -0.00299 0.00045
Os19 -0.00365 0.00106 -0.00028
Os20 0.00073 -0.00200 -0.00081
Os21 0.00368 0.00111 0.00230
Os22 -0.00088 -0.00160 -0.00010
Os23 0.00035 0.00383 0.00063
Os24 -0.00054 0.00366 -0.00006
Os25 0.00093 0.00247 -0.00013
Os26 -0.00136 -0.00172 0.00054
Os27 0.00051 -0.00021 -0.00034
Os28 -0.00103 -0.00048 0.00038
Os29 0.00063 -0.00607 -0.00030
Os30 -0.00377 -0.00042 0.00160
Os31 0.00318 -0.00150 -0.00026
Os32 -0.00029 0.00319 -0.00033
Os33 0.00085 -0.00331 0.00094
Os34 -0.00044 0.00213 -0.00002
Os35 0.00086 0.00052 -0.00011
Os36 -0.00165 -0.00056 -0.00153
Os37 0.00029 0.00238 0.00009
Os38 -0.00112 0.00023 0.00035
Os39 0.00034 -0.00031 -0.00012
Os40 0.00300 -0.00213 0.00038

Pd23 moved by 0.01499 -0.00058 0.00000
Pd1 -0.00082 0.00104 -0.00001
Pd2 -0.00282 -0.00351 -0.00026
Pd3 0.00014 -0.00043 -0.00041
Pd4 0.03818 -0.00474 0.02120
Pd5 0.00139 -0.00384 -0.00656
Pd6 0.04728 0.00140 -0.01252
Pd7 -0.00036 0.00234 -0.00079
Pd8 -0.00228 0.00125 -0.00008
Pd9 -0.00072 -0.00078 0.00035
Pd10 -0.00038 0.00266 0.00118
Pd11 -0.00183 -0.00309 0.00040
Pd12 -0.00032 0.00142 0.00044
Pd13 -0.00257 -0.00131 -0.00047
Pd14 0.00026 -0.00155 -0.00024
Pd15 -0.00068 0.00063 -0.00143
Pd16 -0.00233 0.00179 -0.00831
Pd17 0.00219 -0.00081 0.00270
Pd18 0.00191 -0.00074 0.00017
Pd19 -0.00123 0.00505 -0.00080
Pd20 -0.00020 -0.00102 0.00032
Pd21 0.00048 0.00175 -0.00028
Pd22 0.02610 -0.00173 -0.01468
Pd23 -0.12902 0.00567 0.00263
Pd24 0.02182 -0.00297 0.01769
Os1 0.00032 0.00086 0.00001
Os2 0.00113 -0.00056 0.00065
Os3 0.00003 -0.00013 0.00021
Os4 -0.00008 -0.00103 -0.00003
Os5 0.00002 0.00366 0.00031
Os6 0.00001 -0.00174 0.00020
Os7 -0.00104 0.00071 0.00004
Os8 0.00003 0.00004 0.00016
Os9 -0.00227 0.00085 -0.00163
Os10 0.00101 0.00203 -0.00186
Os11 0.00010 -0.00216 -0.00002
Os12 -0.00192 -0.00149 -0.00016
Os13 -0.00045 0.00071 -0.00071
Os14 0.00090 0.00083 0.00038
Os15 0.00038 0.00268 -0.00030
Os16 0.00042 0.00048 -0.00043
Os17 -0.00080 -0.00154 -0.00031
Os18 0.00115 -0.00298 0.00044
Os19 -0.00322 0.00114 -0.00064
Os20 -0.00050 -0.00191 -0.00124
Os21 0.00542 0.00113 -0.00038
Os22 -0.00088 -0.00159 -0.00002
Os23 0.00115 0.00385 0.00124
Os24 -0.00088 0.00363 -0.00036
Os25 0.00113 0.00248 -0.00011
Os26 -0.00109 -0.00157 0.00032
Os27 0.00058 -0.00018 -0.00049
Os28 -0.00144 -0.00045 0.00037
Os29 0.00050 -0.00612 -0.00033
Os30 -0.00416 -0.00048 0.00191
Os31 0.00238 -0.00151 0.00145
Os32 0.00000 0.00315 0.00024
Os33 0.00193 -0.00338 0.00097
Os34 0.00025 0.00213 0.00045
Os35 0.00047 0.00052 -0.00054
Os36 -0.00152 -0.00070 -0.00104
Os37 0.00054 0.00240 -0.00013
Os38 -0.00129 0.00017 0.00053
Os39 0.00061 -0.00025 -0.00029
Os40 0.00684 -0.00217 0.00088

Pd23 moved by -0.01499 0.00058 0.00000
Pd1 0.00155 0.00096 0.00023
Pd2 -0.00216 -0.00341 -0.00019
Pd3 0.00027 -0.00047 0.00013
Pd4 -0.04141 -0.00372 -0.02222
Pd5 0.00509 -0.00252 0.00676
Pd6 -0.03996 0.00237 0.00835
Pd7 0.00067 0.00232 0.00010
Pd8 -0.00257 0.00133 -0.00044
Pd9 0.00028 -0.00074 -0.00029
Pd10 -0.00088 0.00268 -0.00160
Pd11 0.00273 -0.00322 -0.00040
Pd12 0.00104 0.00143 -0.00040
Pd13 -0.00269 -0.00134 -0.00030
Pd14 0.00008 -0.00153 -0.00063
Pd15 -0.00049 0.00056 0.00094
Pd16 0.00305 0.00301 0.00941
Pd17 0.00137 -0.00070 0.00072
Pd18 -0.00176 -0.00072 0.00027
Pd19 -0.00131 0.00500 -0.00027
Pd20 -0.00019 -0.00106 0.00042
Pd21 -0.00001 0.00163 0.00016
Pd22 -0.02873 -0.00186 0.01513
Pd23 0.12783 0.00162 -0.00209
Pd24 -0.01765 -0.00313 -0.01643
Os1 0.00062 0.00090 0.00022
Os2 -0.00099 -0.00064 0.00055
Os3 -0.00022 -0.00011 0.00006
Os4 0.00096 -0.00093 0.00005
Os5 0.00028 0.00375 0.00028
Os6 -0.00004 -0.00167 0.00003
Os7 -0.00119 0.00069 0.00005
Os8 0.00017 0.00003 -0.00001
Os9 -0.00254 0.00073 -0.00163
Os10 0.00032 0.00208 0.00253
Os11 -0.00038 -0.00212 -0.00013
Os12 0.00181 -0.00158 0.00072
Os13 -0.00110 0.00073 -0.00083
Os14 0.00146 0.00075 0.00034
Os15 0.00027 0.00263 -0.00008
Os16 0.00033 0.00040 -0.00033
Os17 -0.00078 -0.00145 -0.00032
Os18 0.00109 -0.00299 0.00055
Os19 -0.00371 0.00113 -0.00046
Os20 0.00100 -0.00195 -0.00070
Os21 0.00298 0.00109 0.00403
Os22 -0.00078 -0.00161 0.00005
Os23 -0.00037 0.00385 -0.00004
Os24 -0.00009 0.00358 0.00026
Os25 0.00081 0.00251 -0.00026
Os26 -0.00113 -0.00160 0.00033
Os27 0.00052 -0.00023 -0.00050
Os28 -0.00097 -0.00046 0.00055
Os29 0.00049 -0.00614 -0.00042
Os30 -0.00373 -0.00043 0.00133
Os31 0.00352 -0.00148 -0.00171
Os32 -0.00041 0.00318 -0.00061
Os33 -0.00014 -0.00334 0.00094
Os34 -0.00100 0.00218 -0.00034
Os35 0.00099 0.00046 0.00016
Os36 -0.00159 -0.00066 -0.00154
Os37 0.00011 0.00242 0.00028
Os38 -0.00084 0.00018 0.00026
Os39 0.00023 -0.00026 0.00007
Os40 -0.00008 -0.00210 -0.00114

Pd23 moved by -0.00167 0.00000 0.01491
Pd1 0.00025 0.00112 -0.00080
Pd2 -0.00249 -0.00349 -0.00025
Pd3 0.00029 -0.00047 0.00025
Pd4 0.01521 -0.00426 0.00163
Pd5 -0.00388 -0.00319 0.05283
Pd6 -0.01390 0.00191 -0.00328
Pd7 0.00013 0.00230 -0.00037
Pd8 -0.00232 0.00131 -0.00031
Pd9 -0.00031 -0.00070 0.00006
Pd10 0.00030 0.00263 0.00174
Pd11 -0.00049 -0.00310 -0.00139
Pd12 0.00076 0.00141 0.00023
Pd13 -0.00284 -0.00130 -0.00025
Pd14 0.00043 -0.00150 -0.00062
Pd15 -0.00152 0.00055 0.00086
Pd16 -0.00519 0.00225 0.06302
Pd17 0.00281 -0.00072 0.00300
Pd18 -0.00025 -0.00076 -0.00045
Pd19 -0.00143 0.00505 -0.00045
Pd20 -0.00013 -0.00106 0.00028
Pd21 -0.00008 0.00168 -0.00012
Pd22 -0.01755 -0.00180 0.00678
Pd23 0.01627 0.00368 -0.13779
Pd24 0.01803 -0.00310 0.00961
Os1 0.00028 0.00090 0.00002
Os2 0.00026 -0.00056 0.00057
Os3 0.00016 -0.00009 0.00006
Os4 0.00053 -0.00095 0.00012
Os5 0.00021 0.00375 0.00009
Os6 0.00024 -0.00175 0.00018
Os7 -0.00116 0.00070 -0.00001
Os8 0.00019 -0.00004 0.00011
Os9 -0.00233 0.00076 -0.00149
Os10 0.00072 0.00219 0.00023
Os11 -0.00040 -0.00219 0.00008
Os12 -0.00040 -0.00149 0.00027
Os13 -0.00062 0.00067 -0.00066
Os14 0.00117 0.00080 0.00044
Os15 0.00046 0.00255 -0.00023
Os16 0.00061 0.00048 -0.00041
Os17 -0.00071 -0.00149 -0.00027
Os18 0.00092 -0.00290 0.00046
Os19 -0.00354 0.00116 -0.00046
Os20 0.00147 -0.00213 -0.00296
Os21 0.00055 0.00115 0.00644
Os22 -0.00066 -0.00157 0.00003
Os23 -0.00017 0.00378 0.00071
Os24 -0.00074 0.00363 -0.00018
Os25 0.00131 0.00250 -0.00016
Os26 -0.00102 -0.00156 0.00023
Os27 0.00034 -0.00019 -0.00053
Os28 -0.00101 -0.00049 0.00032
Os29 0.00040 -0.00617 -0.00028
Os30 -0.00403 -0.00046 0.00169
Os31 0.00343 -0.00145 0.00148
Os32 -0.00047 0.00317 -0.00022
Os33 0.00019 -0.00327 0.00105
Os34 -0.00009 0.00210 0.00034
Os35 0.00083 0.00051 -0.00014
Os36 -0.00160 -0.00068 -0.00117
Os37 0.00010 0.00245 0.00015
Os38 -0.00113 0.00015 0.00050
Os39 0.00045 -0.00021 -0.00035
Os40 0.00315 -0.00220 -0.00027

Pd23 moved by 0.00167 0.00000 -0.01491
Pd1 0.00038 0.00089 0.00102
Pd2 -0.00249 -0.00343 -0.00020
Pd3 0.00009 -0.00043 -0.00055
Pd4 -0.01651 -0.00427 -0.00123
Pd5 0.01079 -0.00315 -0.05597
Pd6 0.01855 0.00192 0.00012
Pd7 0.00016 0.00236 -0.00034
Pd8 -0.00253 0.00127 -0.00021
Pd9 -0.00017 -0.00082 0.00001
Pd10 -0.00159 0.00272 -0.00216
Pd11 0.00136 -0.00322 0.00137
Pd12 -0.00009 0.00144 -0.00014
Pd13 -0.00243 -0.00135 -0.00052
Pd14 -0.00007 -0.00158 -0.00026
Pd15 0.00027 0.00064 -0.00137
Pd16 0.00537 0.00253 -0.05832
Pd17 0.00076 -0.00078 0.00043
Pd18 0.00048 -0.00070 0.00089
Pd19 -0.00110 0.00501 -0.00062
Pd20 -0.00026 -0.00102 0.00046
Pd21 0.00056 0.00169 -0.00002
Pd22 0.01583 -0.00179 -0.00710
Pd23 -0.01708 0.00361 0.13720
Pd24 -0.01418 -0.00301 -0.00900
Os1 0.00066 0.00086 0.00021
Os2 -0.00011 -0.00064 0.00068
Os3 -0.00036 -0.00016 0.00021
Os4 0.00036 -0.00101 -0.00010
Os5 0.00009 0.00367 0.00051
Os6 -0.00027 -0.00166 0.00005
Os7 -0.00106 0.00070 0.00011
Os8 0.00000 0.00011 0.00004
Os9 -0.00247 0.00082 -0.00177
Os10 0.00062 0.00193 0.00044
Os11 0.00012 -0.00209 -0.00023
Os12 0.00030 -0.00158 0.00028
Os13 -0.00093 0.00077 -0.00089
Os14 0.00119 0.00078 0.00028
Os15 0.00020 0.00276 -0.00014
Os16 0.00015 0.00041 -0.00034
Os17 -0.00087 -0.00150 -0.00036
Os18 0.00131 -0.00307 0.00053
Os19 -0.00341 0.00111 -0.00063
Os20 -0.00093 -0.00174 0.00108
Os21 0.00800 0.00107 -0.00287
Os22 -0.00101 -0.00162 0.00000
Os23 0.00095 0.00392 0.00049
Os24 -0.00020 0.00358 0.00011
Os25 0.00062 0.00249 -0.00021
Os26 -0.00118 -0.00161 0.00041
Os27 0.00077 -0.00022 -0.00045
Os28 -0.00139 -0.00043 0.00060
Os29 0.00058 -0.00610 -0.00046
Os30 -0.00386 -0.00045 0.00156
Os31 0.00246 -0.00154 -0.00185
Os32 0.00005 0.00317 -0.00014
Os33 0.00158 -0.00345 0.00086
Os34 -0.00066 0.00221 -0.00024
Os35 0.00063 0.00048 -0.00025
Os36 -0.00152 -0.00068 -0.00140
Os37 0.00056 0.00237 -0.00001
Os38 -0.00100 0.00021 0.00028
Os39 0.00039 -0.00031 0.00014
Os40 0.00354 -0.00207 -0.00003

Pd24 moved by 0.01499 -0.00058 0.00000
Pd1 0.00015 0.00099 -0.00021
Pd2 -0.00239 -0.00344 -0.00024
Pd3 0.00021 -0.00044 -0.00012
Pd4 -0.00058 -0.00428 0.00053
Pd5 0.00342 -0.00316 0.00066
Pd6 0.00232 0.00131 -0.00650
Pd7 0.00004 0.00235 -0.00039
Pd8 -0.00242 0.00129 -0.00015
Pd9 -0.00021 -0.00075 0.00002
Pd10 -0.00078 0.00266 -0.00002
Pd11 0.00185 -0.00318 -0.00227
Pd12 0.00020 0.00141 0.00008
Pd13 -0.00268 -0.00133 -0.00029
Pd14 0.00008 -0.00155 -0.00047
Pd15 -0.00023 0.00059 -0.00055
Pd16 0.04507 0.00201 -0.00908
Pd17 0.00020 -0.00131 -0.00530
Pd18 0.00049 -0.00068 0.00043
Pd19 -0.00135 0.00500 -0.00056
Pd20 -0.00012 -0.00103 0.00023
Pd21 0.00030 0.00168 0.00006
Pd22 0.00137 -0.00187 -0.00022
Pd23 0.01895 0.00373 0.01814
Pd24 -0.16556 -0.00049 -0.00426
Os1 0.00020 0.00089 0.00009
Os2 0.00019 -0.00039 0.00234
Os3 0.00561 -0.00009 0.00058
Os4 -0.00133 -0.00094 0.00023
Os5 0.00063 0.00373 0.00048
Os6 -0.00012 -0.00170 0.00009
Os7 -0.00052 0.00069 0.00038
Os8 -0.00027 0.00004 0.00002
Os9 -0.00261 0.00074 -0.00183
Os10 0.00280 0.00200 -0.00371
Os11 -0.00170 -0.00210 -0.00044
Os12 0.00941 -0.00165 0.00146
Os13 -0.00102 0.00077 -0.00090
Os14 0.00177 0.00077 0.00056
Os15 0.00021 0.00259 -0.00049
Os16 0.00134 0.00040 -0.00007
Os17 -0.00081 -0.00150 -0.00064
Os18 0.00093 -0.00297 0.00057
Os19 -0.00310 0.00120 -0.00040
Os20 0.00028 -0.00193 -0.00124
Os21 0.00277 0.00117 0.00232
Os22 -0.00022 -0.00159 0.00002
Os23 0.00267 0.00381 0.00105
Os24 0.00178 0.00362 0.00032
Os25 -0.00064 0.00247 -0.00034
Os26 -0.00128 -0.00162 0.00036
Os27 0.00022 -0.00022 -0.00036
Os28 -0.00092 -0.00047 0.00042
Os29 0.00038 -0.00614 -0.00020
Os30 -0.00391 -0.00045 0.00161
Os31 0.02686 -0.00175 0.03664
Os32 -0.00028 0.00319 -0.00036
Os33 0.00176 -0.00328 -0.00059
Os34 -0.00123 0.00215 -0.00002
Os35 0.00101 0.00050 -0.00034
Os36 -0.00159 -0.00062 -0.00124
Os37 0.00086 0.00239 -0.00023
Os38 -0.00152 0.00018 0.00051
Os39 0.00038 -0.00028 -0.00024
Os40 0.06272 -0.00314 -0.02593

Pd24 moved by -0.01499 0.00058 0.00000
Pd1 0.00052 0.00102 0.00043
Pd2 -0.00260 -0.00349 -0.00021
Pd3 0.00019 -0.00046 -0.00017
Pd4 -0.00054 -0.00425 -0.00023
Pd5 0.00311 -0.00319 -0.00051
Pd6 0.00219 0.00251 0.00334
Pd7 0.00028 0.00231 -0.00033
Pd8 -0.00243 0.00129 -0.00037
Pd9 -0.00025 -0.00077 0.00005
Pd10 -0.00049 0.00269 -0.00040
Pd11 -0.00096 -0.00314 0.00234
Pd12 0.00043 0.00144 -0.00001
Pd13 -0.00258 -0.00132 -0.00049
Pd14 0.00028 -0.00152 -0.00040
Pd15 -0.00095 0.00060 0.00000
Pd16 -0.04743 0.00284 0.01098
Pd17 0.00354 -0.00017 0.00863
Pd18 -0.00026 -0.00078 0.00002
Pd19 -0.00116 0.00506 -0.00051
Pd20 -0.00028 -0.00105 0.00051
Pd21 0.00018 0.00169 -0.00019
Pd22 -0.00250 -0.00172 -0.00028
Pd23 -0.02052 0.00354 -0.01869
Pd24 0.16635 -0.00555 0.00426
Os1 0.00074 0.00088 0.00015
Os2 -0.00008 -0.00081 -0.00112
Os3 -0.00575 -0.00015 -0.00027
Os4 0.00219 -0.00102 -0.00022
Os5 -0.00033 0.00369 0.00012
Os6 0.00008 -0.00171 0.00014
Os7 -0.00168 0.00071 -0.00028
Os8 0.00045 0.00003 0.00012
Os9 -0.00220 0.00084 -0.00143
Os10 -0.00150 0.00212 0.00440
Os11 0.00138 -0.00218 0.00027
Os12 -0.00929 -0.00142 -0.00079
Os13 -0.00057 0.00067 -0.00067
Os14 0.00063 0.00081 0.00017
Os15 0.00043 0.00272 0.00011
Os16 -0.00056 0.00049 -0.00068
Os17 -0.00077 -0.00150 0.00001
Os18 0.00131 -0.00300 0.00043
Os19 -0.00383 0.00107 -0.00069
Os20 0.00022 -0.00194 -0.00080
Os21 0.00568 0.00105 0.00123
Os22 -0.00141 -0.00160 0.00002
Os23 -0.00188 0.00388 0.00016
Os24 -0.00263 0.00358 -0.00039
Os25 0.00255 0.00252 -0.00005
Os26 -0.00094 -0.00155 0.00029
Os27 0.00085 -0.00019 -0.00061
Os28 -0.00147 -0.00044 0.00050
Os29 0.00060 -0.00612 -0.00054
Os30 -0.00397 -0.00046 0.00163
Os31 -0.01945 -0.00124 -0.03497
Os32 -0.00014 0.00315 -0.00002
Os33 0.00003 -0.00343 0.00249
Os34 0.00049 0.00216 0.00013
Os35 0.00046 0.00049 -0.00005
Os36 -0.00153 -0.00074 -0.00133
Os37 -0.00020 0.00243 0.00037
Os38 -0.00060 0.00017 0.00027
Os39 0.00047 -0.00024 0.00003
Os40 -0.05188 -0.00126 0.02409

Pd24 moved by -0.00167 0.00000 0.01491
Pd1 0.00015 0.00094 0.00011
Pd2 -0.00259 -0.00344 -0.00022
Pd3 0.00034 -0.00041 -0.00004
Pd4 -0.00098 -0.00420 0.00008
Pd5 0.00369 -0.00315 0.00173
Pd6 -0.00874 0.00188 0.04919
Pd7 0.00038 0.00240 -0.00034
Pd8 -0.00237 0.00122 -0.00034
Pd9 -0.00044 -0.00071 0.00006
Pd10 -0.00065 0.00264 -0.00009
Pd11 -0.00044 -0.00316 0.00095
Pd12 0.00028 0.00141 0.00010
Pd13 -0.00257 -0.00137 -0.00042
Pd14 0.00026 -0.00159 -0.00042
Pd15 -0.00142 0.00059 -0.00035
Pd16 -0.01400 0.00241 -0.00166
Pd17 0.00031 -0.00075 0.05903
Pd18 0.00020 -0.00069 0.00026
Pd19 -0.00130 0.00505 -0.00061
Pd20 -0.00019 -0.00097 0.00046
Pd21 0.00021 0.00165 -0.00023
Pd22 0.00026 -0.00181 0.00020
Pd23 0.01416 0.00358 0.00920
Pd24 0.01545 -0.00301 -0.14640
Os1 0.00061 0.00087 0.00009
Os2 0.00361 -0.00060 0.00314
Os3 -0.00037 -0.00016 -0.00106
Os4 0.00120 -0.00097 0.00005
Os5 -0.00008 0.00378 -0.00011
Os6 -0.00032 -0.00167 0.00007
Os7 -0.00123 0.00070 -0.00003
Os8 0.00031 0.00001 0.00009
Os9 -0.00223 0.00078 -0.00135
Os10 -0.00274 0.00211 0.00492
Os11 -0.00017 -0.00213 0.00011
Os12 -0.00449 -0.00151 -0.00178
Os13 0.00034 0.00075 -0.00067
Os14 0.00057 0.00081 0.00039
Os15 0.00041 0.00271 0.00004
Os16 0.00034 0.00040 -0.00029
Os17 -0.00091 -0.00147 -0.00023
Os18 0.00118 -0.00302 0.00056
Os19 -0.00361 0.00110 -0.00055
Os20 0.00264 -0.00188 0.00155
Os21 0.00334 0.00110 0.00300
Os22 -0.00117 -0.00159 -0.00003
Os23 0.00169 0.00381 -0.00157
Os24 -0.00085 0.00365 0.00002
Os25 0.00069 0.00247 -0.00050
Os26 -0.00091 -0.00151 0.00026
Os27 0.00099 -0.00021 -0.00058
Os28 -0.00100 -0.00046 0.00083
Os29 0.00036 -0.00616 -0.00075
Os30 -0.00391 -0.00042 0.00143
Os31 0.01952 -0.00155 0.01377
Os32 0.00009 0.00313 0.00021
Os33 0.00061 -0.00337 -0.00002
Os34 -0.00089 0.00214 -0.00025
Os35 0.00094 0.00050 -0.00012
Os36 -0.00175 -0.00080 -0.00110
Os37 0.00005 0.00243 0.00003
Os38 -0.00102 0.00015 0.00046
Os39 0.00048 -0.00024 -0.00004
Os40 -0.01231 -0.00215 0.00972

Pd24 moved by 0.00167 0.00000 -0.01491
Pd1 0.00052 0.00106 0.00010
Pd2 -0.00240 -0.00349 -0.00023
Pd3 0.00006 -0.00049 -0.00024
Pd4 -0.00017 -0.00432 0.00022
Pd5 0.00281 -0.00319 -0.00159
Pd6 0.01364 0.00196 -0.05573
Pd7 -0.00006 0.00226 -0.00038
Pd8 -0.00247 0.00135 -0.00017
Pd9 -0.00003 -0.00080 0.00002
Pd10 -0.00061 0.00271 -0.00032
Pd11 0.00136 -0.00315 -0.00093
Pd12 0.00033 0.00144 -0.00002
Pd13 -0.00269 -0.00129 -0.00035
Pd14 0.00009 -0.00149 -0.00045
Pd15 0.00022 0.00060 -0.00021
Pd16 0.01433 0.00238 0.00277
Pd17 0.00292 -0.00075 -0.05231
Pd18 0.00006 -0.00077 0.00020
Pd19 -0.00123 0.00501 -0.00046
Pd20 -0.00019 -0.00111 0.00028
Pd21 0.00027 0.00172 0.00009
Pd22 -0.00133 -0.00178 -0.00069
Pd23 -0.01536 0.00370 -0.00911
Pd24 -0.01307 -0.00309 0.14616
Os1 0.00033 0.00089 0.00015
Os2 -0.00337 -0.00061 -0.00192
Os3 0.00011 -0.00008 0.00132
Os4 -0.00029 -0.00099 -0.00003
Os5 0.00038 0.00363 0.00070
Os6 0.00030 -0.00174 0.00016
Os7 -0.00099 0.00070 0.00012
Os8 -0.00010 0.00006 0.00005
Os9 -0.00258 0.00081 -0.00191
Os10 0.00409 0.00200 -0.00434
Os11 -0.00009 -0.00215 -0.00027
Os12 0.00434 -0.00155 0.00243
Os13 -0.00193 0.00068 -0.00088
Os14 0.00181 0.00077 0.00032
Os15 0.00024 0.00260 -0.00042
Os16 0.00039 0.00049 -0.00047
Os17 -0.00066 -0.00152 -0.00039
Os18 0.00105 -0.00295 0.00044
Os19 -0.00334 0.00117 -0.00054
Os20 -0.00207 -0.00199 -0.00332
Os21 0.00504 0.00111 0.00066
Os22 -0.00050 -0.00160 0.00006
Os23 -0.00091 0.00389 0.00281
Os24 -0.00011 0.00357 -0.00010
Os25 0.00128 0.00252 0.00013
Os26 -0.00129 -0.00166 0.00039
Os27 0.00010 -0.00021 -0.00040
Os28 -0.00140 -0.00045 0.00009
Os29 0.00064 -0.00611 0.00000
Os30 -0.00398 -0.00049 0.00181
Os31 -0.01274 -0.00144 -0.01366
Os32 -0.00051 0.00320 -0.00058
Os33 0.00114 -0.00335 0.00194
Os34 0.00013 0.00217 0.00034
Os35 0.00052 0.00049 -0.00026
Os36 -0.00137 -0.00056 -0.00148
Os37 0.00060 0.00240 0.00012
Os38 -0.00110 0.00021 0.00032
Os39 0.00036 -0.00028 -0.00016
Os40 0.01949 -0.00212 -0.00990

Os1 moved by 0.01499 -0.00058 0.00000
Pd1 0.00039 0.00097 -0.00002
Pd2 -0.00213 -0.00349 -0.00001
Pd3 0.00021 -0.00049 0.00009
Pd4 -0.00060 -0.00428 0.00012
Pd5 0.00288 -0.00320 0.00027
Pd6 0.00235 0.00195 -0.00148
Pd7 0.00003 0.00232 -0.00038
Pd8 -0.00193 0.00134 -0.00043
Pd9 -0.00035 -0.00074 0.00013
Pd10 -0.00061 0.00270 -0.00017
Pd11 0.00025 -0.00309 0.00035
Pd12 0.00030 0.00146 0.00009
Pd13 -0.00206 -0.00136 -0.00041
Pd14 0.00044 -0.00156 -0.00080
Pd15 -0.00054 0.00054 -0.00026
Pd16 0.00027 0.00242 0.00053
Pd17 0.00069 -0.00083 0.00190
Pd18 0.00018 -0.00074 0.00034
Pd19 -0.00054 0.00507 -0.00036
Pd20 -0.00022 -0.00104 0.00069
Pd21 0.00040 0.00177 -0.00005
Pd22 -0.00043 -0.00178 -0.00039
Pd23 -0.00043 0.00362 0.00004
Pd24 0.00132 -0.00304 0.00019
Os1 -0.30437 0.00956 -0.00101
Os2 0.00070 -0.00054 0.00149
Os3 0.01217 -0.00025 0.00785
Os4 0.06397 -0.00321 -0.03343
Os5 0.00143 0.00375 0.00053
Os6 0.06897 -0.00454 0.04681
Os7 0.01113 0.00063 -0.00245
Os8 0.00015 -0.00001 0.00010
Os9 -0.00436 0.00075 -0.00255
Os10 0.00078 0.00204 0.00035
Os11 0.00475 -0.00294 -0.00266
Os12 0.01268 -0.00153 -0.00085
Os13 0.00007 0.00068 -0.00062
Os14 0.03024 0.00027 0.04301
Os15 -0.00192 0.00266 -0.00137
Os16 0.05786 -0.00024 -0.04707
Os17 -0.00028 -0.00148 -0.00018
Os18 0.01184 -0.00298 0.00174
Os19 -0.00672 0.00115 0.00077
Os20 -0.00400 -0.00192 -0.00264
Os21 0.00604 0.00110 0.00071
Os22 0.00328 -0.00258 -0.00635
Os23 0.00031 0.00382 0.00093
Os24 0.00167 0.00375 -0.00047
Os25 0.00072 0.00239 0.00175
Os26 -0.00103 -0.00166 0.00067
Os27 0.00094 -0.00023 -0.00178
Os28 0.00149 -0.00048 0.00240
Os29 0.00183 -0.00614 -0.00115
Os30 -0.00359 -0.00044 0.00071
Os31 0.00332 -0.00150 0.00248
Os32 0.00560 0.00224 -0.00744
Os33 0.00744 -0.00334 0.00204
Os34 0.00120 0.00221 -0.00268
Os35 0.00878 0.00058 -0.00935
Os36 -0.00448 -0.00065 -0.00101
Os37 0.00618 0.00270 0.00777
Os38 0.00008 0.00026 0.00453
Os39 0.00566 -0.00024 -0.00009
Os40 -0.00037 -0.00216 -0.00148

Os1 moved by -0.01499 0.00058 0.00000
Pd1 0.00027 0.00103 0.00023
Pd2 -0.00284 -0.00343 -0.00044
Pd3 0.00018 -0.00041 -0.00039
Pd4 -0.00056 -0.00424 0.00018
Pd5 0.00363 -0.00314 -0.00008
Pd6 0.00213 0.00189 -0.00187
Pd7 0.00027 0.00234 -0.00034
Pd8 -0.00293 0.00124 -0.00007
Pd9 -0.00011 -0.00078 -0.00006
Pd10 -0.00066 0.00264 -0.00025
Pd11 0.00065 -0.00323 -0.00037
Pd12 0.00033 0.00140 0.00000
Pd13 -0.00322 -0.00129 -0.00035
Pd14 -0.00008 -0.00151 -0.00006
Pd15 -0.00066 0.00065 -0.00029
Pd16 0.00023 0.00236 0.00062
Pd17 0.00288 -0.00068 0.00154
Pd18 0.00007 -0.00072 0.00011
Pd19 -0.00201 0.00498 -0.00072
Pd20 -0.00017 -0.00104 0.00004
Pd21 0.00007 0.00161 -0.00008
Pd22 -0.00065 -0.00180 -0.00010
Pd23 -0.00013 0.00366 0.00045
Pd24 0.00185 -0.00306 -0.00004
Os1 0.30350 -0.00779 0.00096
Os2 -0.00053 -0.00066 -0.00026
Os3 -0.01274 0.00000 -0.00770
Os4 -0.07016 0.00147 0.03542
Os5 -0.00102 0.00368 0.00006
Os6 -0.06196 0.00089 -0.04329
Os7 -0.01316 0.00078 0.00250
Os8 -0.00009 0.00008 0.00000
Os9 -0.00044 0.00083 -0.00076
Os10 0.00046 0.00207 0.00038
Os11 -0.00518 -0.00136 0.00293
Os12 -0.01282 -0.00154 0.00147
Os13 -0.00174 0.00075 -0.00105
Os14 -0.03037 0.00134 -0.04437
Os15 0.00270 0.00265 0.00100
Os16 -0.05254 0.00108 0.04403
Os17 -0.00105 -0.00150 -0.00047
Os18 -0.00985 -0.00300 -0.00066
Os19 -0.00022 0.00112 -0.00189
Os20 0.00458 -0.00195 0.00074
Os21 0.00238 0.00112 0.00294
Os22 -0.00494 -0.00061 0.00664
Os23 0.00043 0.00388 0.00019
Os24 -0.00271 0.00346 0.00041
Os25 0.00126 0.00260 -0.00198
Os26 -0.00123 -0.00151 -0.00001
Os27 0.00029 -0.00018 0.00080
Os28 -0.00385 -0.00044 -0.00144
Os29 -0.00084 -0.00612 0.00038
Os30 -0.00427 -0.00048 0.00254
Os31 0.00254 -0.00149 -0.00285
Os32 -0.00579 0.00412 0.00578
Os33 -0.00579 -0.00339 -0.00013
Os34 -0.00176 0.00210 0.00276
Os35 -0.00770 0.00041 0.00903
Os36 0.00141 -0.00071 -0.00153
Os37 -0.00540 0.00211 -0.00766
Os38 -0.00211 0.00009 -0.00360
Os39 -0.00489 -0.00028 -0.00016
Os40 0.00705 -0.00210 0.00120

Os1 moved by -0.00167 0.00000 0.01491
Pd1 0.00035 0.00100 0.00020
Pd2 -0.00270 -0.00345 -0.00029
Pd3 0.00011 -0.00050 -0.00013
Pd4 -0.00053 -0.00430 0.00033
Pd5 0.00353 -0.00320 0.00018
Pd6 0.00234 0.00192 -0.00130
Pd7 0.00012 0.00231 -0.00042
Pd8 -0.00247 0.00131 -0.00021
Pd9 -0.00018 -0.00073 -0.00005
Pd10 -0.00066 0.00273 -0.00020
Pd11 0.00040 -0.00317 -0.00011
Pd12 0.00035 0.00148 -0.00002
Pd13 -0.00258 -0.00139 -0.00052
Pd14 0.00007 -0.00155 -0.00046
Pd15 -0.00061 0.00057 -0.00026
Pd16 0.00025 0.00242 0.00069
Pd17 0.00181 -0.00075 0.00205
Pd18 0.00006 -0.00075 0.00016
Pd19 -0.00134 0.00503 -0.00084
Pd20 -0.00006 -0.00102 0.00031
Pd21 0.00040 0.00169 -0.00009
Pd22 -0.00057 -0.00177 -0.00021
Pd23 -0.00036 0.00368 0.00016
Pd24 0.00159 -0.00313 0.00003
Os1 0.03315 0.00093 -0.30130
Os2 -0.00059 -0.00065 0.00065
Os3 -0.00439 -0.00004 0.00135
Os4 -0.04200 -0.00100 0.02411
Os5 0.00100 0.00378 0.00033
Os6 0.03969 -0.00178 0.03822
Os7 0.00231 0.00077 0.00424
Os8 0.00038 0.00003 0.00141
Os9 -0.00207 0.00073 -0.00083
Os10 0.00144 0.00214 -0.00003
Os11 -0.00689 -0.00214 0.04001
Os12 0.00130 -0.00159 -0.00155
Os13 0.00234 0.00067 -0.00332
Os14 0.04240 0.00088 0.03611
Os15 -0.00023 0.00259 -0.00157
Os16 -0.04969 0.00054 0.02884
Os17 -0.00411 -0.00164 -0.00430
Os18 0.00184 -0.00301 -0.00027
Os19 -0.00366 0.00109 0.00005
Os20 -0.00047 -0.00199 -0.00089
Os21 0.00412 0.00111 0.00152
Os22 -0.00784 -0.00166 0.06314
Os23 0.00098 0.00384 0.00184
Os24 0.00098 0.00366 0.00133
Os25 0.00153 0.00245 0.00465
Os26 -0.00212 -0.00159 -0.00017
Os27 -0.00038 -0.00016 0.00331
Os28 -0.00302 -0.00041 0.00132
Os29 0.00020 -0.00609 0.00098
Os30 -0.00377 -0.00036 0.00260
Os31 0.00194 -0.00146 -0.00011
Os32 -0.00489 0.00322 0.04559
Os33 0.00071 -0.00335 0.00004
Os34 -0.00058 0.00216 -0.00290
Os35 -0.00900 0.00052 0.01003
Os36 -0.00067 -0.00069 -0.00202
Os37 0.00805 0.00234 0.01144
Os38 -0.00051 0.00015 -0.00262
Os39 -0.00014 -0.00027 -0.00154
Os40 0.00334 -0.00215 0.00128

Os1 moved by 0.00167 0.00000 -0.01491
Pd1 0.00031 0.00100 0.00002
Pd2 -0.00228 -0.00347 -0.00016
Pd3 0.00029 -0.00040 -0.00015
Pd4 -0.00063 -0.00422 -0.00003
Pd5 0.00299 -0.00313 0.00001
Pd6 0.00213 0.00191 -0.00206
Pd7 0.00019 0.00235 -0.00029
Pd8 -0.00237 0.00127 -0.00031
Pd9 -0.00029 -0.00079 0.00012
Pd10 -0.00061 0.00262 -0.00020
Pd11 0.00052 -0.00315 0.00008
Pd12 0.00029 0.00137 0.00011
Pd13 -0.00268 -0.00126 -0.00025
Pd14 0.00030 -0.00152 -0.00041
Pd15 -0.00059 0.00062 -0.00028
Pd16 0.00024 0.00236 0.00047
Pd17 0.00178 -0.00075 0.00141
Pd18 0.00019 -0.00071 0.00028
Pd19 -0.00118 0.00503 -0.00022
Pd20 -0.00033 -0.00106 0.00043
Pd21 0.00008 0.00168 -0.00005
Pd22 -0.00050 -0.00181 -0.00030
Pd23 -0.00019 0.00360 0.00033
Pd24 0.00160 -0.00298 0.00012
Os1 -0.03267 0.00083 0.30261
Os2 0.00066 -0.00055 0.00042
Os3 0.00480 -0.00021 -0.00111
Os4 0.04055 -0.00095 -0.02415
Os5 -0.00052 0.00363 0.00026
Os6 -0.03721 -0.00162 -0.03726
Os7 -0.00525 0.00062 -0.00444
Os8 -0.00016 0.00003 -0.00127
Os9 -0.00278 0.00085 -0.00241
Os10 -0.00020 0.00196 0.00080
Os11 0.00715 -0.00214 -0.04575
Os12 -0.00156 -0.00148 0.00224
Os13 -0.00383 0.00076 0.00183
Os14 -0.04164 0.00070 -0.03588
Os15 0.00094 0.00272 0.00117
Os16 0.05258 0.00035 -0.02989
Os17 0.00240 -0.00136 0.00365
Os18 0.00035 -0.00295 0.00133
Os19 -0.00342 0.00118 -0.00116
Os20 0.00085 -0.00187 -0.00109
Os21 0.00433 0.00111 0.00213
Os22 0.00620 -0.00153 -0.06302
Os23 -0.00019 0.00386 -0.00073
Os24 -0.00183 0.00355 -0.00138
Os25 0.00023 0.00254 -0.00549
Os26 -0.00012 -0.00159 0.00088
Os27 0.00180 -0.00025 -0.00470
Os28 0.00053 -0.00050 -0.00043
Os29 0.00082 -0.00618 -0.00180
Os30 -0.00410 -0.00055 0.00061
Os31 0.00395 -0.00154 -0.00018
Os32 0.00383 0.00311 -0.04092
Os33 0.00109 -0.00337 0.00189
Os34 0.00031 0.00215 0.00288
Os35 0.01002 0.00047 -0.00998
Os36 -0.00236 -0.00067 -0.00052
Os37 -0.00704 0.00249 -0.01079
Os38 -0.00208 0.00020 0.00322
Os39 0.00107 -0.00025 0.00132
Os40 0.00328 -0.00212 -0.00159

Os2 moved by 0.01499 -0.00058 0.00000
Pd1 -0.00002 0.00101 -0.00012
Pd2 -0.00252 -0.00343 -0.00039
Pd3 0.00016 -0.00047 -0.00014
Pd4 0.00005 -0.00423 -0.00017
Pd5 0.00380 -0.00317 -0.00025
Pd6 0.00288 0.00194 -0.00090
Pd7 0.00020 0.00234 -0.00019
Pd8 -0.00237 0.00132 -0.00032
Pd9 -0.00021 -0.00074 0.00004
Pd10 -0.00076 0.00266 -0.00015
Pd11 0.00092 -0.00314 0.00020
Pd12 0.00012 0.00141 -0.00002
Pd13 -0.00266 -0.00133 -0.00051
Pd14 0.00015 -0.00154 -0.00034
Pd15 -0.00085 0.00054 -0.00033
Pd16 -0.00102 0.00242 0.00014
Pd17 0.01019 -0.00085 -0.00187
Pd18 0.00067 -0.00070 0.00028
Pd19 -0.00169 0.00499 -0.00084
Pd20 -0.00008 -0.00107 0.00062
Pd21 0.00022 0.00164 -0.00013
Pd22 -0.00065 -0.00179 0.00010
Pd23 0.00079 0.00363 0.00054
Pd24 0.00165 -0.00293 0.00353
Os1 0.00103 0.00094 -0.00045
Os2 -0.32341 0.00826 -0.00876
Os3 0.07281 -0.00253 -0.03714
Os4 0.01393 -0.00112 0.00533
Os5 -0.00091 0.00376 -0.00023
Os6 0.00135 -0.00165 0.00126
Os7 -0.00502 0.00067 -0.00020
Os8 0.00456 -0.00004 0.00049
Os9 -0.00281 0.00081 -0.00130
Os10 0.00153 0.00199 -0.00353
Os11 0.00516 -0.00206 0.00036
Os12 0.00005 -0.00257 -0.00233
Os13 0.00843 0.00089 -0.00914
Os14 0.00271 0.00077 -0.00094
Os15 0.00016 0.00263 -0.00031
Os16 -0.00322 0.00043 -0.00092
Os17 0.00029 -0.00148 -0.00057
Os18 0.00184 -0.00299 0.00094
Os19 -0.00376 0.00119 -0.00009
Os20 0.05044 -0.00249 -0.04378
Os21 0.00999 0.00112 0.00595
Os22 0.00053 -0.00153 0.00012
Os23 0.00307 0.00291 -0.00780
Os24 -0.00048 0.00344 0.00090
Os25 0.00340 0.00258 -0.00135
Os26 -0.00159 -0.00153 0.00010
Os27 0.00075 -0.00028 -0.00131
Os28 -0.00149 -0.00050 0.00060
Os29 0.00017 -0.00608 -0.00060
Os30 -0.00355 -0.00056 0.00169
Os31 0.09835 -0.00438 0.04550
Os32 0.01047 0.00313 0.00200
Os33 0.00594 -0.00407 0.00052
Os34 0.03254 0.00162 0.04605
Os35 0.00231 0.00048 0.00027
Os36 -0.00085 -0.00072 -0.00124
Os37 -0.00332 0.00247 -0.00024
Os38 -0.00284 0.00023 0.00035
Os39 0.00076 -0.00021 -0.00004
Os40 0.01172 -0.00202 0.01109

Os2 moved by -0.01499 0.00058 0.00000
Pd1 0.00068 0.00099 0.00032
Pd2 -0.00246 -0.00350 -0.00007
Pd3 0.00023 -0.00043 -0.00014
Pd4 -0.00121 -0.00430 0.00048
Pd5 0.00271 -0.00316 0.00043
Pd6 0.00161 0.00190 -0.00247
Pd7 0.00010 0.00232 -0.00052
Pd8 -0.00248 0.00126 -0.00019
Pd9 -0.00026 -0.00078 0.00003
Pd10 -0.00049 0.00269 -0.00025
Pd11 0.00000 -0.00317 -0.00026
Pd12 0.00051 0.00144 0.00011
Pd13 -0.00260 -0.00131 -0.00025
Pd14 0.00021 -0.00153 -0.00053
Pd15 -0.00034 0.00065 -0.00021
Pd16 0.00148 0.00236 0.00100
Pd17 -0.00665 -0.00066 0.00526
Pd18 -0.00041 -0.00077 0.00017
Pd19 -0.00085 0.00507 -0.00023
Pd20 -0.00030 -0.00101 0.00012
Pd21 0.00026 0.00174 -0.00001
Pd22 -0.00043 -0.00178 -0.00060
Pd23 -0.00133 0.00365 -0.00007
Pd24 0.00139 -0.00318 -0.00351
Os1 -0.00020 0.00082 0.00068
Os2 0.32639 -0.00949 0.01082
Os3 -0.06576 0.00206 0.03532
Os4 -0.01279 -0.00084 -0.00516
Os5 0.00126 0.00365 0.00080
Os6 -0.00123 -0.00176 -0.00103
Os7 0.00270 0.00073 0.00023
Os8 -0.00429 0.00011 -0.00033
Os9 -0.00201 0.00078 -0.00195
Os10 -0.00040 0.00212 0.00428
Os11 -0.00530 -0.00222 -0.00048
Os12 -0.00045 -0.00052 0.00427
Os13 -0.00946 0.00054 0.00750
Os14 -0.00067 0.00081 0.00168
Os15 0.00048 0.00267 -0.00007
Os16 0.00402 0.00046 0.00017
Os17 -0.00191 -0.00151 -0.00008
Os18 0.00035 -0.00298 0.00015
Os19 -0.00322 0.00108 -0.00098
Os20 -0.05445 -0.00133 0.04419
Os21 -0.00180 0.00107 -0.00211
Os22 -0.00210 -0.00166 -0.00007
Os23 -0.00229 0.00478 0.00880
Os24 -0.00052 0.00376 -0.00116
Os25 -0.00136 0.00242 0.00101
Os26 -0.00064 -0.00165 0.00051
Os27 0.00037 -0.00013 0.00029
Os28 -0.00092 -0.00041 0.00031
Os29 0.00081 -0.00617 -0.00015
Os30 -0.00434 -0.00034 0.00155
Os31 -0.10042 0.00163 -0.04960
Os32 -0.01079 0.00321 -0.00238
Os33 -0.00422 -0.00263 0.00091
Os34 -0.03053 0.00266 -0.04372
Os35 -0.00098 0.00051 -0.00066
Os36 -0.00223 -0.00064 -0.00131
Os37 0.00394 0.00234 0.00040
Os38 0.00068 0.00012 0.00045
Os39 0.00009 -0.00030 -0.00018
Os40 -0.00518 -0.00222 -0.01147

Os2 moved by -0.00167 0.00000 0.01491
Pd1 0.00008 0.00097 0.00001
Pd2 -0.00254 -0.00348 -0.00040
Pd3 0.00024 -0.00044 -0.00011
Pd4 -0.00100 -0.00430 -0.00005
Pd5 0.00236 -0.00318 0.00094
Pd6 0.00113 0.00191 -0.00286
Pd7 0.00020 0.00232 -0.00033
Pd8 -0.00224 0.00130 -0.00007
Pd9 -0.00024 -0.00074 0.00012
Pd10 -0.00044 0.00271 -0.00014
Pd11 0.00045 -0.00320 -0.00036
Pd12 0.00036 0.00142 -0.00011
Pd13 -0.00257 -0.00130 -0.00031
Pd14 0.00034 -0.00151 -0.00052
Pd15 -0.00047 0.00063 -0.00031
Pd16 0.00044 0.00231 0.00111
Pd17 0.00074 -0.00068 0.00237
Pd18 0.00025 -0.00075 0.00058
Pd19 -0.00154 0.00506 -0.00040
Pd20 -0.00029 -0.00103 0.00039
Pd21 0.00017 0.00176 -0.00021
Pd22 -0.00016 -0.00176 -0.00039
Pd23 -0.00033 0.00367 0.00017
Pd24 0.00337 -0.00302 0.00243
Os1 0.00124 0.00079 0.00042
Os2 0.02652 -0.00073 -0.32208
Os3 -0.04245 -0.00009 0.02900
Os4 -0.00532 -0.00083 0.00119
Os5 -0.00049 0.00360 0.00053
Os6 -0.00134 -0.00164 -0.00085
Os7 -0.00072 0.00065 0.00002
Os8 0.00027 0.00021 -0.00024
Os9 -0.00211 0.00080 -0.00194
Os10 0.00041 0.00210 0.00283
Os11 0.00103 -0.00208 -0.00136
Os12 -0.00660 -0.00141 0.05248
Os13 -0.00734 0.00064 0.00613
Os14 0.00143 0.00073 -0.00260
Os15 0.00027 0.00275 -0.00013
Os16 -0.00146 0.00036 -0.00066
Os17 -0.00055 -0.00144 -0.00050
Os18 0.00089 -0.00301 0.00167
Os19 -0.00362 0.00109 -0.00027
Os20 -0.05242 -0.00184 0.03806
Os21 0.00380 0.00097 -0.00230
Os22 -0.00010 -0.00164 0.00034
Os23 -0.00416 0.00394 0.05480
Os24 -0.00171 0.00361 0.00461
Os25 0.00296 0.00249 0.00251
Os26 -0.00086 -0.00161 -0.00034
Os27 0.00127 -0.00019 -0.00119
Os28 -0.00128 -0.00052 0.00030
Os29 0.00088 -0.00605 -0.00057
Os30 -0.00418 -0.00051 0.00154
Os31 0.04957 -0.00156 0.03684
Os32 -0.00197 0.00319 -0.00180
Os33 -0.00799 -0.00334 0.04924
Os34 0.04267 0.00208 0.04075
Os35 0.00535 0.00049 -0.00179
Os36 -0.00156 -0.00071 -0.00069
Os37 0.00152 0.00238 0.00052
Os38 -0.00059 0.00013 0.00066
Os39 0.00026 -0.00029 0.00044
Os40 0.01022 -0.00220 0.01289

Os2 moved by 0.00167 0.00000 -0.01491
Pd1 0.00058 0.00104 0.00021
Pd2 -0.00245 -0.00345 -0.00004
Pd3 0.00015 -0.00047 -0.00017
Pd4 -0.00016 -0.00423 0.00036
Pd5 0.00416 -0.00316 -0.00075
Pd6 0.00339 0.00192 -0.00052
Pd7 0.00010 0.00233 -0.00039
Pd8 -0.00261 0.00128 -0.00045
Pd9 -0.00023 -0.00077 -0.00005
Pd10 -0.00082 0.00264 -0.00028
Pd11 0.00047 -0.00312 0.00031
Pd12 0.00028 0.00143 0.00020
Pd13 -0.00270 -0.00135 -0.00045
Pd14 0.00002 -0.00156 -0.00035
Pd15 -0.00071 0.00057 -0.00023
Pd16 0.00002 0.00247 0.00005
Pd17 0.00305 -0.00083 0.00121
Pd18 0.00000 -0.00071 -0.00013
Pd19 -0.00098 0.00499 -0.00068
Pd20 -0.00010 -0.00105 0.00034
Pd21 0.00031 0.00162 0.00008
Pd22 -0.00092 -0.00182 -0.00012
Pd23 -0.00020 0.00361 0.00034
Pd24 -0.00004 -0.00308 -0.00224
Os1 -0.00036 0.00096 -0.00014
Os2 -0.02647 -0.00047 0.32187
Os3 0.04517 -0.00017 -0.02896
Os4 0.00547 -0.00112 -0.00098
Os5 0.00091 0.00381 0.00007
Os6 0.00152 -0.00177 0.00115
Os7 -0.00159 0.00074 -0.00001
Os8 -0.00012 -0.00014 0.00041
Os9 -0.00274 0.00078 -0.00129
Os10 0.00052 0.00201 -0.00168
Os11 -0.00129 -0.00221 0.00121
Os12 0.00684 -0.00164 -0.05666
Os13 0.00638 0.00079 -0.00805
Os14 0.00033 0.00085 0.00348
Os15 0.00038 0.00256 -0.00027
Os16 0.00247 0.00053 -0.00009
Os17 -0.00112 -0.00156 -0.00016
Os18 0.00129 -0.00296 -0.00065
Os19 -0.00333 0.00117 -0.00084
Os20 0.05096 -0.00203 -0.03972
Os21 0.00472 0.00125 0.00592
Os22 -0.00153 -0.00156 -0.00027
Os23 0.00510 0.00377 -0.05375
Os24 0.00091 0.00359 -0.00432
Os25 -0.00108 0.00250 -0.00291
Os26 -0.00143 -0.00157 0.00101
Os27 -0.00017 -0.00022 0.00020
Os28 -0.00114 -0.00039 0.00061
Os29 0.00015 -0.00621 -0.00019
Os30 -0.00369 -0.00040 0.00170
Os31 -0.04548 -0.00143 -0.03738
Os32 0.00159 0.00314 0.00134
Os33 0.00904 -0.00338 -0.04170
Os34 -0.04152 0.00223 -0.04008
Os35 -0.00404 0.00051 0.00140
Os36 -0.00149 -0.00065 -0.00187
Os37 -0.00082 0.00244 -0.00037
Os38 -0.00166 0.00022 0.00015
Os39 0.00063 -0.00022 -0.00069
Os40 -0.00391 -0.00207 -0.01372

Os3 moved by 0.01499 -0.00058 0.00000
Pd1 0.00022 0.00104 0.00017
Pd2 -0.00254 -0.00347 -0.00028
Pd3 0.00018 -0.00050 -0.00019
Pd4 -0.00067 -0.00432 0.00024
Pd5 0.00289 -0.00317 0.00031
Pd6 0.00180 0.00187 -0.00307
Pd7 0.00017 0.00230 -0.00042
Pd8 -0.00262 0.00133 -0.00013
Pd9 -0.00018 -0.00070 -0.00002
Pd10 -0.00069 0.00266 -0.00032
Pd11 0.00062 -0.00323 -0.00064
Pd12 0.00035 0.00139 0.00021
Pd13 -0.00269 -0.00139 0.00006
Pd14 0.00006 -0.00152 -0.00041
Pd15 -0.00040 0.00065 -0.00010
Pd16 0.00025 0.00238 0.00129
Pd17 0.00182 -0.00065 0.00303
Pd18 0.00002 -0.00071 0.00025
Pd19 -0.00082 0.00505 -0.00054
Pd20 -0.00023 -0.00099 0.00009
Pd21 0.00027 0.00175 -0.00003
Pd22 -0.00039 -0.00180 -0.00056
Pd23 -0.00015 0.00365 0.00053
Pd24 0.00729 -0.00306 0.00049
Os1 0.01300 0.00081 -0.00316
Os2 0.06562 -0.00267 -0.03485
Os3 -0.29046 0.00815 -0.00170
Os4 0.05992 -0.00364 0.04405
Os5 0.00464 0.00366 0.00110
Os6 -0.00041 -0.00171 0.00020
Os7 0.00185 0.00065 -0.00164
Os8 -0.00457 0.00003 -0.00033
Os9 -0.00291 0.00084 -0.00198
Os10 0.00269 0.00207 0.00090
Os11 0.00143 -0.00214 -0.00097
Os12 0.02797 -0.00211 0.04760
Os13 0.00457 0.00001 -0.00576
Os14 0.05088 0.00022 -0.04183
Os15 0.00093 0.00265 -0.00044
Os16 0.01229 0.00046 0.00211
Os17 -0.00457 -0.00157 -0.00107
Os18 -0.00144 -0.00295 0.00079
Os19 -0.00277 0.00106 -0.00021
Os20 0.00050 -0.00201 -0.00454
Os21 0.00903 0.00122 0.00054
Os22 0.00213 -0.00153 0.00173
Os23 0.00145 0.00383 0.00155
Os24 0.00208 0.00261 -0.00547
Os25 0.00197 0.00236 -0.00145
Os26 -0.00179 -0.00165 0.00083
Os27 0.00092 -0.00018 -0.00103
Os28 -0.00114 -0.00048 0.00046
Os29 0.00084 -0.00606 -0.00041
Os30 -0.00488 -0.00047 0.00099
Os31 0.01724 -0.00163 0.00692
Os32 0.00045 0.00324 0.00357
Os33 0.00958 -0.00326 -0.00973
Os34 0.00602 0.00128 -0.00482
Os35 0.00586 0.00080 0.00722
Os36 -0.00169 -0.00060 -0.00169
Os37 0.00652 0.00231 0.00054
Os38 -0.00457 0.00013 0.00164
Os39 0.00193 -0.00025 -0.00009
Os40 0.00434 -0.00203 0.00048

Os3 moved by -0.01499 0.00058 0.00000
Pd1 0.00044 0.00096 0.00003
Pd2 -0.00244 -0.00346 -0.00017
Pd3 0.00021 -0.00040 -0.00010
Pd4 -0.00049 -0.00421 0.00007
Pd5 0.00365 -0.00317 -0.00013
Pd6 0.00269 0.00197 -0.00030
Pd7 0.00014 0.00236 -0.00030
Pd8 -0.00223 0.00125 -0.00039
Pd9 -0.00029 -0.00082 0.00009
Pd10 -0.00059 0.00268 -0.00007
Pd11 0.00030 -0.00308 0.00059
Pd12 0.00029 0.00146 -0.00012
Pd13 -0.00257 -0.00125 -0.00082
Pd14 0.00030 -0.00154 -0.00046
Pd15 -0.00079 0.00054 -0.00044
Pd16 0.00025 0.00241 -0.00013
Pd17 0.00182 -0.00085 0.00044
Pd18 0.00023 -0.00075 0.00021
Pd19 -0.00170 0.00501 -0.00054
Pd20 -0.00015 -0.00109 0.00065
Pd21 0.00021 0.00162 -0.00010
Pd22 -0.00070 -0.00178 0.00005
Pd23 -0.00041 0.00363 -0.00003
Pd24 -0.00406 -0.00305 -0.00031
Os1 -0.01190 0.00095 0.00328
Os2 -0.07297 0.00170 0.03778
Os3 0.29055 -0.00840 0.00163
Os4 -0.05297 0.00146 -0.04097
Os5 -0.00425 0.00375 -0.00053
Os6 0.00041 -0.00169 0.00007
Os7 -0.00408 0.00075 0.00166
Os8 0.00474 0.00003 0.00047
Os9 -0.00190 0.00075 -0.00127
Os10 -0.00149 0.00203 -0.00013
Os11 -0.00152 -0.00212 0.00079
Os12 -0.03100 -0.00092 -0.04905
Os13 -0.00614 0.00140 0.00471
Os14 -0.04465 0.00133 0.04050
Os15 -0.00027 0.00265 0.00004
Os16 -0.01145 0.00043 -0.00281
Os17 0.00302 -0.00143 0.00040
Os18 0.00358 -0.00302 0.00025
Os19 -0.00420 0.00121 -0.00085
Os20 0.00003 -0.00185 0.00264
Os21 -0.00063 0.00099 0.00313
Os22 -0.00368 -0.00167 -0.00164
Os23 -0.00066 0.00388 -0.00030
Os24 -0.00307 0.00459 0.00560
Os25 0.00004 0.00263 0.00117
Os26 -0.00048 -0.00152 -0.00020
Os27 0.00022 -0.00023 0.00000
Os28 -0.00126 -0.00044 0.00046
Os29 0.00014 -0.00619 -0.00034
Os30 -0.00300 -0.00044 0.00226
Os31 -0.01175 -0.00137 -0.00735
Os32 -0.00080 0.00309 -0.00380
Os33 -0.00811 -0.00345 0.01168
Os34 -0.00662 0.00304 0.00376
Os35 -0.00425 0.00019 -0.00766
Os36 -0.00144 -0.00077 -0.00086
Os37 -0.00594 0.00251 -0.00044
Os38 0.00247 0.00021 -0.00082
Os39 -0.00107 -0.00027 -0.00016
Os40 0.00222 -0.00226 -0.00083

Os3 moved by -0.00167 0.00000 0.01491
Pd1 0.00030 0.00098 0.00012
Pd2 -0.00265 -0.00346 -0.00029
Pd3 0.00026 -0.00046 -0.00003
Pd4 -0.00073 -0.00425 0.00034
Pd5 0.00357 -0.00323 0.00016
Pd6 0.00221 0.00190 -0.00207
Pd7 0.00015 0.00229 -0.00031
Pd8 -0.00232 0.00122 -0.00023
Pd9 -0.00035 -0.00075 0.00005
Pd10 -0.00047 0.00271 -0.00020
Pd11 0.00038 -0.00318 -0.00002
Pd12 0.00027 0.00146 0.00005
Pd13 -0.00248 -0.00130 -0.00045
Pd14 0.00017 -0.00159 -0.00053
Pd15 -0.00084 0.00055 -0.00039
Pd16 0.00016 0.00248 0.00073
Pd17 0.00184 -0.00076 0.00163
Pd18 0.00016 -0.00069 0.00014
Pd19 -0.00130 0.00502 -0.00066
Pd20 0.00000 -0.00103 0.00041
Pd21 0.00028 0.00167 0.00002
Pd22 -0.00049 -0.00179 -0.00018
Pd23 -0.00022 0.00364 0.00014
Pd24 0.00134 -0.00310 -0.00111
Os1 0.00651 0.00093 0.00249
Os2 -0.04485 -0.00065 0.02970
Os3 0.03091 0.00012 -0.28717
Os4 0.03319 -0.00107 0.03393
Os5 -0.00006 0.00379 -0.00012
Os6 0.00051 -0.00169 0.00127
Os7 -0.00063 0.00078 0.00059
Os8 0.00009 0.00002 -0.00007
Os9 -0.00231 0.00079 -0.00144
Os10 0.00111 0.00210 0.00036
Os11 -0.00278 -0.00201 -0.00282
Os12 0.04202 -0.00149 0.03897
Os13 -0.00281 0.00072 0.03358
Os14 -0.04563 0.00072 0.02343
Os15 0.00014 0.00260 0.00038
Os16 0.00030 0.00040 -0.00181
Os17 -0.00141 -0.00150 0.00003
Os18 0.00192 -0.00309 0.00075
Os19 -0.00388 0.00116 -0.00096
Os20 0.00019 -0.00190 -0.00202
Os21 0.00444 0.00116 0.00170
Os22 -0.00271 -0.00157 0.00171
Os23 0.00310 0.00377 0.00376
Os24 -0.00822 0.00347 0.06492
Os25 0.00060 0.00247 0.00401
Os26 -0.00120 -0.00152 0.00022
Os27 -0.00081 -0.00025 0.00069
Os28 -0.00145 -0.00040 -0.00003
Os29 0.00059 -0.00614 0.00012
Os30 -0.00370 -0.00040 0.00169
Os31 -0.00163 -0.00139 0.00024
Os32 -0.00036 0.00310 -0.00363
Os33 -0.00970 -0.00333 0.00921
Os34 -0.00566 0.00215 0.04125
Os35 0.00877 0.00048 0.01138
Os36 -0.00161 -0.00072 -0.00114
Os37 0.00087 0.00238 -0.00105
Os38 -0.00098 0.00019 0.00045
Os39 0.00005 -0.00029 -0.00050
Os40 0.00786 -0.00223 -0.00141

Os3 moved by 0.00167 0.00000 -0.01491
Pd1 0.00037 0.00102 0.00010
Pd2 -0.00233 -0.00346 -0.00015
Pd3 0.00013 -0.00044 -0.00026
Pd4 -0.00043 -0.00428 -0.00004
Pd5 0.00293 -0.00311 0.00004
Pd6 0.00225 0.00193 -0.00127
Pd7 0.00015 0.00237 -0.00041
Pd8 -0.00252 0.00136 -0.00029
Pd9 -0.00011 -0.00077 0.00002
Pd10 -0.00080 0.00263 -0.00020
Pd11 0.00054 -0.00314 0.00000
Pd12 0.00037 0.00139 0.00003
Pd13 -0.00279 -0.00135 -0.00031
Pd14 0.00018 -0.00148 -0.00033
Pd15 -0.00037 0.00064 -0.00016
Pd16 0.00035 0.00230 0.00041
Pd17 0.00167 -0.00074 0.00180
Pd18 0.00009 -0.00077 0.00031
Pd19 -0.00120 0.00504 -0.00042
Pd20 -0.00039 -0.00104 0.00033
Pd21 0.00021 0.00170 -0.00017
Pd22 -0.00060 -0.00179 -0.00032
Pd23 -0.00034 0.00364 0.00034
Pd24 0.00176 -0.00301 0.00126
Os1 -0.00620 0.00083 -0.00243
Os2 0.04260 -0.00056 -0.02828
Os3 -0.03059 -0.00037 0.28787
Os4 -0.03021 -0.00088 -0.03330
Os5 0.00041 0.00362 0.00075
Os6 -0.00037 -0.00173 -0.00112
Os7 -0.00158 0.00061 -0.00054
Os8 0.00005 0.00005 0.00019
Os9 -0.00249 0.00078 -0.00183
Os10 0.00030 0.00200 0.00038
Os11 0.00248 -0.00227 0.00273
Os12 -0.04404 -0.00157 -0.03886
Os13 0.00197 0.00071 -0.04054
Os14 0.04940 0.00086 -0.02285
Os15 0.00055 0.00270 -0.00076
Os16 0.00069 0.00049 0.00108
Os17 -0.00023 -0.00149 -0.00063
Os18 0.00018 -0.00287 0.00026
Os19 -0.00304 0.00111 -0.00017
Os20 0.00086 -0.00195 -0.00009
Os21 0.00394 0.00105 0.00187
Os22 0.00092 -0.00162 -0.00166
Os23 -0.00250 0.00392 -0.00302
Os24 0.00735 0.00374 -0.06511
Os25 0.00154 0.00251 -0.00479
Os26 -0.00107 -0.00166 0.00051
Os27 0.00195 -0.00016 -0.00174
Os28 -0.00090 -0.00051 0.00098
Os29 0.00038 -0.00612 -0.00089
Os30 -0.00417 -0.00050 0.00153
Os31 0.00804 -0.00160 -0.00055
Os32 -0.00042 0.00323 0.00303
Os33 0.01097 -0.00339 -0.00682
Os34 0.00431 0.00215 -0.03583
Os35 -0.00707 0.00051 -0.01120
Os36 -0.00152 -0.00064 -0.00151
Os37 -0.00024 0.00244 0.00121
Os38 -0.00103 0.00017 0.00039
Os39 0.00079 -0.00023 0.00034
Os40 -0.00110 -0.00203 0.00108

Os4 moved by 0.01499 -0.00058 0.00000
Pd1 0.00047 0.00098 0.00007
Pd2 -0.00270 -0.00341 -0.00005
Pd3 0.00032 -0.00045 -0.00021
Pd4 -0.00064 -0.00423 0.00020
Pd5 0.00358 -0.00316 0.00032
Pd6 0.00244 0.00189 -0.00125
Pd7 0.00022 0.00235 -0.00029
Pd8 -0.00238 0.00127 -0.00051
Pd9 -0.00028 -0.00079 0.00006
Pd10 -0.00073 0.00267 -0.00005
Pd11 0.00076 -0.00312 -0.00024
Pd12 0.00033 0.00142 0.00004
Pd13 -0.00290 -0.00128 -0.00075
Pd14 0.00012 -0.00153 -0.00034
Pd15 -0.00072 0.00060 -0.00045
Pd16 0.00020 0.00238 0.00015
Pd17 0.00179 -0.00077 0.00091
Pd18 0.00009 -0.00073 0.00024
Pd19 -0.00140 0.00498 -0.00061
Pd20 -0.00019 -0.00111 0.00053
Pd21 0.00010 0.00167 -0.00017
Pd22 -0.00071 -0.00178 -0.00021
Pd23 -0.00079 0.00362 0.00026
Pd24 -0.00019 -0.00302 0.00062
Os1 0.07114 -0.00171 -0.03484
Os2 0.01331 -0.00075 -0.00329
Os3 0.05327 -0.00247 0.03684
Os4 -0.28802 0.00747 -0.00338
Os5 -0.00398 0.00368 -0.00062
Os6 0.01265 -0.00176 0.00603
Os7 -0.00094 0.00075 -0.00029
Os8 0.00226 0.00011 0.00079
Os9 0.00098 0.00070 -0.00058
Os10 0.00186 0.00202 -0.00095
Os11 0.00912 -0.00204 -0.00813
Os12 -0.00052 -0.00147 0.00345
Os13 0.00389 0.00097 0.00883
Os14 0.00729 -0.00004 -0.00345
Os15 0.00166 0.00267 -0.00007
Os16 0.00131 0.00042 -0.00429
Os17 0.00613 -0.00137 0.00053
Os18 -0.00269 -0.00300 -0.00035
Os19 -0.00284 0.00112 -0.00049
Os20 0.01292 -0.00191 0.00270
Os21 0.00064 0.00109 0.00098
Os22 -0.00214 -0.00172 0.00019
Os23 0.00375 0.00392 0.00179
Os24 0.00177 0.00342 -0.00256
Os25 0.00318 0.00147 -0.00731
Os26 -0.00144 -0.00156 0.00004
Os27 0.00365 -0.00015 -0.00112
Os28 -0.00015 -0.00039 0.00063
Os29 -0.00011 -0.00620 -0.00067
Os30 -0.00323 -0.00041 0.00212
Os31 0.00068 -0.00153 -0.00234
Os32 0.03429 0.00270 0.04776
Os33 0.00134 -0.00328 0.00094
Os34 0.04273 0.00160 -0.03722
Os35 0.00567 -0.00034 -0.00489
Os36 -0.00304 -0.00068 -0.00244
Os37 0.00060 0.00227 0.00115
Os38 0.01022 0.00024 0.00137
Os39 -0.00347 -0.00023 0.00107
Os40 0.00950 -0.00207 0.00379

Os4 moved by -0.01499 0.00058 0.00000
Pd1 0.00019 0.00103 0.00013
Pd2 -0.00227 -0.00352 -0.00040
Pd3 0.00007 -0.00045 -0.00008
Pd4 -0.00052 -0.00429 0.00009
Pd5 0.00294 -0.00317 -0.00013
Pd6 0.00204 0.00194 -0.00209
Pd7 0.00009 0.00231 -0.00043
Pd8 -0.00247 0.00131 -0.00001
Pd9 -0.00018 -0.00073 0.00002
Pd10 -0.00054 0.00268 -0.00035
Pd11 0.00015 -0.00320 0.00023
Pd12 0.00031 0.00144 0.00004
Pd13 -0.00236 -0.00137 -0.00002
Pd14 0.00024 -0.00154 -0.00053
Pd15 -0.00047 0.00059 -0.00009
Pd16 0.00032 0.00240 0.00101
Pd17 0.00175 -0.00073 0.00255
Pd18 0.00016 -0.00074 0.00021
Pd19 -0.00111 0.00507 -0.00047
Pd20 -0.00020 -0.00097 0.00021
Pd21 0.00038 0.00170 0.00003
Pd22 -0.00037 -0.00180 -0.00028
Pd23 0.00024 0.00366 0.00021
Pd24 0.00333 -0.00309 -0.00048
Os1 -0.06297 0.00324 0.03319
Os2 -0.01340 -0.00045 0.00456
Os3 -0.05963 0.00245 -0.03962
Os4 0.28899 -0.00942 0.00356
Os5 0.00437 0.00374 0.00120
Os6 -0.01219 -0.00165 -0.00558
Os7 -0.00137 0.00065 0.00036
Os8 -0.00208 -0.00005 -0.00059
Os9 -0.00581 0.00088 -0.00265
Os10 -0.00065 0.00209 0.00159
Os11 -0.00910 -0.00226 0.00788
Os12 0.00042 -0.00159 -0.00297
Os13 -0.00567 0.00047 -0.01042
Os14 -0.00511 0.00161 0.00561
Os15 -0.00103 0.00264 -0.00036
Os16 -0.00050 0.00047 0.00348
Os17 -0.00767 -0.00163 -0.00118
Os18 0.00490 -0.00297 0.00137
Os19 -0.00413 0.00115 -0.00058
Os20 -0.01230 -0.00195 -0.00463
Os21 0.00774 0.00113 0.00268
Os22 0.00046 -0.00147 -0.00029
Os23 -0.00301 0.00378 -0.00063
Os24 -0.00277 0.00379 0.00239
Os25 -0.00122 0.00353 0.00670
Os26 -0.00080 -0.00162 0.00060
Os27 -0.00246 -0.00026 0.00013
Os28 -0.00222 -0.00052 0.00031
Os29 0.00108 -0.00605 -0.00009
Os30 -0.00464 -0.00050 0.00114
Os31 0.00524 -0.00147 0.00192
Os32 -0.03189 0.00360 -0.04593
Os33 0.00019 -0.00345 0.00110
Os34 -0.04742 0.00274 0.03938
Os35 -0.00421 0.00136 0.00400
Os36 -0.00008 -0.00068 -0.00016
Os37 0.00016 0.00255 -0.00093
Os38 -0.01242 0.00012 -0.00061
Os39 0.00432 -0.00029 -0.00131
Os40 -0.00283 -0.00220 -0.00397

Os4 moved by -0.00167 0.00000 0.01491
Pd1 0.00034 0.00104 0.00009
Pd2 -0.00246 -0.00350 -0.00026
Pd3 0.00017 -0.00048 -0.00022
Pd4 -0.00055 -0.00432 0.00002
Pd5 0.00306 -0.00321 0.00000
Pd6 0.00187 0.00196 -0.00176
Pd7 0.00014 0.00229 -0.00037
Pd8 -0.00239 0.00130 -0.00025
Pd9 -0.00015 -0.00074 0.00006
Pd10 -0.00059 0.00271 -0.00023
Pd11 0.00053 -0.00308 0.00011
Pd12 0.00021 0.00143 0.00009
Pd13 -0.00265 -0.00131 -0.00033
Pd14 0.00022 -0.00155 -0.00047
Pd15 -0.00061 0.00057 -0.00034
Pd16 0.00018 0.00229 0.00068
Pd17 0.00189 -0.00074 0.00178
Pd18 0.00016 -0.00073 0.00034
Pd19 -0.00134 0.00501 -0.00029
Pd20 -0.00020 -0.00103 0.00040
Pd21 0.00021 0.00177 -0.00007
Pd22 -0.00045 -0.00175 -0.00024
Pd23 -0.00026 0.00365 0.00034
Pd24 0.00199 -0.00302 0.00008
Os1 -0.04011 0.00084 0.02422
Os2 0.00409 -0.00049 0.00285
Os3 0.03474 -0.00024 0.03392
Os4 0.02909 -0.00083 -0.29335
Os5 0.00016 0.00372 -0.00060
Os6 -0.00521 -0.00165 0.00311
Os7 -0.00117 0.00067 -0.00127
Os8 -0.00055 0.00008 0.00036
Os9 -0.00205 0.00085 -0.00140
Os10 -0.00041 0.00207 0.00070
Os11 -0.00930 -0.00208 0.00946
Os12 -0.00002 -0.00157 -0.00243
Os13 0.00716 0.00080 0.01042
Os14 -0.00518 0.00077 0.03845
Os15 0.00006 0.00272 0.00001
Os16 0.00014 0.00034 -0.00350
Os17 -0.00094 -0.00154 -0.00071
Os18 0.00065 -0.00307 0.00084
Os19 -0.00405 0.00111 0.00029
Os20 -0.00095 -0.00188 -0.00201
Os21 0.00464 0.00110 0.00205
Os22 0.00083 -0.00161 0.00501
Os23 -0.00033 0.00376 0.00159
Os24 -0.00235 0.00365 0.00448
Os25 -0.00584 0.00240 0.06519
Os26 -0.00068 -0.00154 0.00007
Os27 0.00155 -0.00013 0.00069
Os28 -0.00043 -0.00040 0.00098
Os29 0.00070 -0.00610 -0.00094
Os30 -0.00398 -0.00051 0.00118
Os31 0.00386 -0.00158 0.00016
Os32 0.04060 0.00319 0.03746
Os33 -0.00094 -0.00338 -0.00083
Os34 -0.04736 0.00215 0.02254
Os35 -0.00181 0.00050 0.04435
Os36 -0.00145 -0.00073 -0.00051
Os37 0.00443 0.00240 -0.00189
Os38 -0.00020 0.00017 -0.00053
Os39 0.00006 -0.00032 0.00050
Os40 0.00319 -0.00218 -0.00004

Os4 moved by 0.00167 0.00000 -0.01491
Pd1 0.00032 0.00097 0.00013
Pd2 -0.00253 -0.00343 -0.00018
Pd3 0.00022 -0.00042 -0.00006
Pd4 -0.00061 -0.00421 0.00028
Pd5 0.00344 -0.00313 0.00019
Pd6 0.00262 0.00187 -0.00157
Pd7 0.00016 0.00237 -0.00034
Pd8 -0.00246 0.00128 -0.00027
Pd9 -0.00032 -0.00077 0.00001
Pd10 -0.00068 0.00264 -0.00018
Pd11 0.00038 -0.00323 -0.00012
Pd12 0.00043 0.00142 -0.00001
Pd13 -0.00262 -0.00134 -0.00044
Pd14 0.00013 -0.00152 -0.00040
Pd15 -0.00059 0.00063 -0.00021
Pd16 0.00031 0.00248 0.00046
Pd17 0.00168 -0.00077 0.00165
Pd18 0.00009 -0.00073 0.00011
Pd19 -0.00120 0.00505 -0.00080
Pd20 -0.00019 -0.00105 0.00035
Pd21 0.00027 0.00161 -0.00007
Pd22 -0.00062 -0.00183 -0.00026
Pd23 -0.00029 0.00363 0.00014
Pd24 0.00115 -0.00308 0.00007
Os1 0.04325 0.00092 -0.02395
Os2 -0.00339 -0.00071 -0.00136
Os3 -0.03717 -0.00001 -0.03426
Os4 -0.02836 -0.00112 0.29203
Os5 0.00010 0.00371 0.00119
Os6 0.00475 -0.00176 -0.00276
Os7 -0.00105 0.00073 0.00142
Os8 0.00081 -0.00002 -0.00018
Os9 -0.00273 0.00073 -0.00185
Os10 0.00160 0.00204 0.00001
Os11 0.00951 -0.00221 -0.01001
Os12 0.00029 -0.00150 0.00313
Os13 -0.00910 0.00063 -0.01237
Os14 0.00813 0.00081 -0.04273
Os15 0.00057 0.00258 -0.00040
Os16 0.00029 0.00055 0.00282
Os17 -0.00062 -0.00146 0.00007
Os18 0.00166 -0.00289 0.00014
Os19 -0.00293 0.00116 -0.00136
Os20 0.00139 -0.00199 0.00003
Os21 0.00380 0.00112 0.00160
Os22 -0.00221 -0.00159 -0.00451
Os23 0.00124 0.00394 -0.00041
Os24 0.00113 0.00356 -0.00431
Os25 0.00781 0.00259 -0.06567
Os26 -0.00157 -0.00164 0.00059
Os27 -0.00060 -0.00028 -0.00169
Os28 -0.00197 -0.00051 0.00000
Os29 0.00031 -0.00616 0.00017
Os30 -0.00388 -0.00040 0.00205
Os31 0.00194 -0.00140 -0.00054
Os32 -0.03928 0.00315 -0.03724
Os33 0.00278 -0.00334 0.00282
Os34 0.04488 0.00215 -0.02227
Os35 0.00270 0.00049 -0.03893
Os36 -0.00167 -0.00063 -0.00210
Os37 -0.00383 0.00242 0.00205
Os38 -0.00189 0.00019 0.00121
Os39 0.00079 -0.00019 -0.00070
Os40 0.00342 -0.00209 -0.00020

Os5 moved by 0.01499 -0.00058 0.00000
Pd1 0.00042 0.00101 -0.00004
Pd2 0.01188 -0.00378 0.00680
Pd3 -0.00121 -0.00051 0.00005
Pd4 -0.00006 -0.00427 0.00034
Pd5 0.00327 -0.00315 0.00011
Pd6 0.00213 0.00200 -0.00182
Pd7 -0.00017 0.00235 -0.00040
Pd8 0.00187 0.00133 0.00085
Pd9 -0.00066 -0.00075 -0.00052
Pd10 -0.00083 0.00263 -0.00008
Pd11 0.00040 -0.00314 -0.00023
Pd12 0.00078 0.00141 0.00023
Pd13 0.00203 -0.00136 -0.00284
Pd14 0.00099 -0.00150 -0.00125
Pd15 -0.00043 0.00065 -0.00017
Pd16 0.00031 0.00236 0.00071
Pd17 0.00176 -0.00074 0.00197
Pd18 0.00055 -0.00079 0.00038
Pd19 0.00214 0.00516 0.00185
Pd20 0.00033 -0.00107 -0.00037
Pd21 0.00211 0.00174 0.00094
Pd22 -0.00078 -0.00178 -0.00069
Pd23 -0.00040 0.00363 0.00029
Pd24 0.00207 -0.00305 -0.00011
Os1 0.00158 0.00089 0.00103
Os2 -0.00105 -0.00061 -0.00022
Os3 0.00436 -0.00015 0.00036
Os4 -0.00367 -0.00090 -0.00040
Os5 -0.33870 0.01277 0.00656
Os6 0.00153 -0.00165 -0.00078
Os7 0.00928 0.00048 0.00510
Os8 0.07218 -0.00253 -0.03526
Os9 0.09628 -0.00173 0.03138
Os10 0.00137 0.00198 0.00005
Os11 -0.00414 -0.00210 0.00012
Os12 0.00092 -0.00152 0.00145
Os13 -0.00053 0.00062 -0.00045
Os14 -0.00114 0.00084 0.00018
Os15 -0.00171 0.00167 -0.00327
Os16 0.01317 0.00058 0.00201
Os17 -0.00158 -0.00150 -0.00068
Os18 0.03112 -0.00339 0.04703
Os19 0.06778 0.00056 -0.03797
Os20 -0.00042 -0.00190 -0.00111
Os21 0.00378 0.00121 0.00172
Os22 -0.00015 -0.00159 -0.00083
Os23 -0.00013 0.00376 0.00058
Os24 -0.00130 0.00365 -0.00073
Os25 0.00058 0.00256 0.00025
Os26 0.00007 -0.00245 -0.00565
Os27 0.00118 -0.00024 0.00040
Os28 0.00105 -0.00051 -0.00014
Os29 0.00036 -0.00628 0.00165
Os30 0.00063 -0.00046 -0.00262
Os31 0.00263 -0.00152 0.00031
Os32 -0.00316 0.00315 -0.00119
Os33 0.00158 -0.00335 0.00099
Os34 0.00016 0.00212 0.00009
Os35 0.00203 0.00046 -0.00018
Os36 -0.00278 -0.00182 -0.00339
Os37 0.00593 0.00245 0.00059
Os38 0.00050 0.00024 -0.00191
Os39 0.00911 0.00001 -0.01068
Os40 0.00281 -0.00216 -0.00041

Os5 moved by -0.01499 0.00058 0.00000
Pd1 0.00025 0.00100 0.00024
Pd2 -0.01688 -0.00314 -0.00728
Pd3 0.00163 -0.00039 -0.00033
Pd4 -0.00111 -0.00425 -0.00004
Pd5 0.00323 -0.00319 0.00008
Pd6 0.00235 0.00184 -0.00155
Pd7 0.00047 0.00231 -0.00030
Pd8 -0.00628 0.00125 -0.00143
Pd9 0.00019 -0.00077 0.00059
Pd10 -0.00044 0.00271 -0.00033
Pd11 0.00051 -0.00317 0.00022
Pd12 -0.00015 0.00144 -0.00015
Pd13 -0.00727 -0.00130 0.00203
Pd14 -0.00061 -0.00157 0.00039
Pd15 -0.00077 0.00054 -0.00038
Pd16 0.00020 0.00242 0.00043
Pd17 0.00181 -0.00076 0.00147
Pd18 -0.00032 -0.00067 0.00006
Pd19 -0.00458 0.00489 -0.00285
Pd20 -0.00073 -0.00101 0.00110
Pd21 -0.00167 0.00163 -0.00108
Pd22 -0.00030 -0.00180 0.00020
Pd23 -0.00015 0.00366 0.00020
Pd24 0.00111 -0.00306 0.00025
Os1 -0.00087 0.00087 -0.00077
Os2 0.00113 -0.00059 0.00142
Os3 -0.00454 -0.00010 -0.00015
Os4 0.00466 -0.00105 0.00047
Os5 0.33593 -0.00538 -0.00616
Os6 -0.00146 -0.00176 0.00091
Os7 -0.01175 0.00091 -0.00508
Os8 -0.07979 0.00283 0.03735
Os9 -0.09302 0.00308 -0.03089
Os10 -0.00013 0.00213 0.00062
Os11 0.00376 -0.00218 -0.00033
Os12 -0.00111 -0.00154 -0.00084
Os13 -0.00100 0.00081 -0.00109
Os14 0.00354 0.00075 0.00061
Os15 0.00230 0.00363 0.00358
Os16 -0.01224 0.00031 -0.00262
Os17 0.00012 -0.00151 -0.00001
Os18 -0.03204 -0.00253 -0.04830
Os19 -0.06918 0.00171 0.03406
Os20 0.00091 -0.00196 -0.00082
Os21 0.00468 0.00101 0.00191
Os22 -0.00145 -0.00160 0.00090
Os23 0.00092 0.00394 0.00059
Os24 0.00035 0.00356 0.00065
Os25 0.00133 0.00244 -0.00063
Os26 -0.00238 -0.00071 0.00645
Os27 -0.00012 -0.00017 -0.00146
Os28 -0.00348 -0.00041 0.00103
Os29 0.00061 -0.00597 -0.00227
Os30 -0.00854 -0.00047 0.00593
Os31 0.00328 -0.00148 -0.00062
Os32 0.00279 0.00318 0.00086
Os33 0.00023 -0.00337 0.00096
Os34 -0.00086 0.00219 -0.00001
Os35 -0.00059 0.00053 -0.00020
Os36 0.00010 0.00047 -0.00056
Os37 -0.00554 0.00236 -0.00040
Os38 -0.00227 0.00011 0.00265
Os39 -0.00863 -0.00050 0.01056
Os40 0.00385 -0.00210 0.00015

Os5 moved by -0.00167 0.00000 0.01491
Pd1 0.00028 0.00108 0.00000
Pd2 0.00159 -0.00350 0.00174
Pd3 0.00081 -0.00050 0.00029
Pd4 -0.00067 -0.00438 0.00044
Pd5 0.00334 -0.00314 0.00013
Pd6 0.00229 0.00190 -0.00133
Pd7 0.00018 0.00234 -0.00022
Pd8 -0.00295 0.00132 0.00368
Pd9 -0.00091 -0.00078 0.00026
Pd10 -0.00059 0.00269 -0.00033
Pd11 0.00049 -0.00319 0.00012
Pd12 0.00023 0.00138 0.00017
Pd13 -0.00726 -0.00133 0.00192
Pd14 -0.00062 -0.00148 -0.00048
Pd15 -0.00069 0.00060 -0.00034
Pd16 0.00013 0.00242 0.00067
Pd17 0.00147 -0.00063 0.00174
Pd18 0.00039 -0.00069 0.00008
Pd19 0.00315 0.00508 0.00774
Pd20 0.00035 -0.00111 -0.00111
Pd21 0.00040 0.00172 0.00024
Pd22 -0.00058 -0.00179 -0.00047
Pd23 -0.00024 0.00374 0.00003
Pd24 0.00171 -0.00315 -0.00029
Os1 0.00044 0.00087 0.00007
Os2 -0.00034 -0.00060 0.00090
Os3 0.00023 -0.00013 -0.00025
Os4 0.00007 -0.00095 -0.00093
Os5 0.04426 0.00388 -0.31235
Os6 -0.00118 -0.00175 -0.00067
Os7 -0.00272 0.00069 0.00632
Os8 -0.05232 0.00001 0.02302
Os9 0.05112 0.00063 0.02396
Os10 0.00061 0.00217 0.00062
Os11 -0.00073 -0.00215 0.00011
Os12 0.00052 -0.00156 0.00017
Os13 -0.00163 0.00067 -0.00020
Os14 0.00277 0.00080 0.00049
Os15 0.00093 0.00254 0.04857
Os16 -0.00104 0.00039 -0.00179
Os17 0.00283 -0.00163 -0.00437
Os18 0.04660 -0.00295 0.04167
Os19 -0.06387 0.00108 0.02442
Os20 0.00004 -0.00194 -0.00137
Os21 0.00450 0.00103 0.00180
Os22 -0.00027 -0.00164 -0.00057
Os23 0.00042 0.00392 0.00027
Os24 0.00015 0.00362 -0.00018
Os25 0.00027 0.00250 -0.00010
Os26 -0.00880 -0.00143 0.05522
Os27 0.00153 -0.00006 0.00078
Os28 -0.00198 -0.00039 0.00162
Os29 0.00250 -0.00613 0.00042
Os30 -0.00806 -0.00033 0.01201
Os31 0.00336 -0.00154 0.00031
Os32 -0.00092 0.00314 -0.00038
Os33 0.00111 -0.00333 0.00096
Os34 -0.00060 0.00217 0.00047
Os35 0.00027 0.00057 0.00027
Os36 -0.01919 -0.00078 0.05450
Os37 0.00260 0.00248 -0.00003
Os38 -0.00072 0.00017 -0.00279
Os39 -0.00785 -0.00037 0.01265
Os40 0.00282 -0.00227 -0.00030

Os5 moved by 0.00167 0.00000 -0.01491
Pd1 0.00038 0.00092 0.00022
Pd2 -0.00666 -0.00342 -0.00226
Pd3 -0.00037 -0.00040 -0.00060
Pd4 -0.00049 -0.00415 -0.00013
Pd5 0.00315 -0.00320 0.00006
Pd6 0.00220 0.00194 -0.00202
Pd7 0.00012 0.00232 -0.00049
Pd8 -0.00211 0.00125 -0.00426
Pd9 0.00046 -0.00074 -0.00018
Pd10 -0.00066 0.00265 -0.00008
Pd11 0.00042 -0.00313 -0.00014
Pd12 0.00039 0.00147 -0.00007
Pd13 0.00209 -0.00132 -0.00274
Pd14 0.00102 -0.00159 -0.00040
Pd15 -0.00051 0.00060 -0.00020
Pd16 0.00036 0.00236 0.00048
Pd17 0.00211 -0.00088 0.00170
Pd18 -0.00016 -0.00078 0.00035
Pd19 -0.00557 0.00498 -0.00847
Pd20 -0.00075 -0.00096 0.00190
Pd21 0.00000 0.00165 -0.00041
Pd22 -0.00049 -0.00179 -0.00003
Pd23 -0.00031 0.00354 0.00045
Pd24 0.00146 -0.00296 0.00044
Os1 0.00025 0.00090 0.00015
Os2 0.00044 -0.00060 0.00036
Os3 -0.00041 -0.00012 0.00050
Os4 0.00094 -0.00101 0.00097
Os5 -0.04364 0.00354 0.31450
Os6 0.00107 -0.00166 0.00074
Os7 0.00147 0.00071 -0.00634
Os8 0.04949 0.00005 -0.02274
Os9 -0.05427 0.00095 -0.02691
Os10 0.00063 0.00194 0.00005
Os11 0.00033 -0.00212 -0.00035
Os12 -0.00074 -0.00151 0.00041
Os13 0.00002 0.00077 -0.00138
Os14 -0.00018 0.00079 0.00031
Os15 0.00020 0.00276 -0.05453
Os16 0.00180 0.00049 0.00115
Os17 -0.00415 -0.00136 0.00374
Os18 -0.04664 -0.00302 -0.04126
Os19 0.05917 0.00119 -0.02583
Os20 0.00047 -0.00193 -0.00055
Os21 0.00395 0.00120 0.00182
Os22 -0.00136 -0.00156 0.00060
Os23 0.00042 0.00377 0.00094
Os24 -0.00113 0.00359 0.00010
Os25 0.00168 0.00248 -0.00032
Os26 0.00660 -0.00174 -0.05438
Os27 -0.00047 -0.00035 -0.00177
Os28 -0.00031 -0.00054 -0.00068
Os29 -0.00170 -0.00613 -0.00161
Os30 0.00057 -0.00058 -0.00925
Os31 0.00256 -0.00145 -0.00065
Os32 0.00035 0.00319 0.00004
Os33 0.00069 -0.00339 0.00098
Os34 -0.00012 0.00213 -0.00036
Os35 0.00122 0.00042 -0.00061
Os36 0.01542 -0.00058 -0.05221
Os37 -0.00203 0.00235 0.00019
Os38 -0.00071 0.00019 0.00346
Os39 0.00823 -0.00014 -0.01242
Os40 0.00386 -0.00199 0.00001

Os6 moved by 0.01499 -0.00058 0.00000
Pd1 0.00041 0.00104 0.00006
Pd2 -0.00250 -0.00345 -0.00074
Pd3 0.00030 -0.00048 -0.00025
Pd4 -0.00049 -0.00427 0.00006
Pd5 0.00362 -0.00316 -0.00031
Pd6 0.00243 0.00189 -0.00185
Pd7 0.00012 0.00230 -0.00042
Pd8 -0.00271 0.00128 0.00048
Pd9 -0.00038 -0.00074 0.00019
Pd10 -0.00061 0.00268 -0.00015
Pd11 0.00048 -0.00317 -0.00025
Pd12 0.00028 0.00143 -0.00001
Pd13 -0.00274 -0.00133 -0.00023
Pd14 0.00030 -0.00157 -0.00040
Pd15 -0.00065 0.00060 -0.00019
Pd16 0.00019 0.00237 0.00089
Pd17 0.00271 -0.00074 0.00219
Pd18 0.00013 -0.00074 0.00027
Pd19 -0.00279 0.00506 -0.00019
Pd20 -0.00043 -0.00102 0.00006
Pd21 0.00015 0.00168 -0.00020
Pd22 -0.00041 -0.00177 -0.00024
Pd23 -0.00025 0.00366 0.00050
Pd24 0.00148 -0.00308 -0.00025
Os1 0.06243 -0.00169 0.04451
Os2 0.00134 -0.00055 -0.00069
Os3 -0.00046 -0.00018 0.00055
Os4 0.01281 -0.00105 -0.00359
Os5 0.00167 0.00380 -0.00066
Os6 -0.30089 0.00686 -0.00373
Os7 0.06913 -0.00166 -0.03651
Os8 0.01387 -0.00012 0.00652
Os9 -0.00316 0.00083 -0.00031
Os10 0.00035 0.00204 0.00014
Os11 0.00552 -0.00194 0.00892
Os12 -0.00454 -0.00151 0.00027
Os13 0.00511 0.00064 0.00062
Os14 0.00252 0.00084 0.00408
Os15 0.00532 0.00268 0.00203
Os16 0.00578 -0.00040 -0.00579
Os17 0.00868 -0.00136 -0.00886
Os18 0.00218 -0.00296 -0.00279
Os19 -0.00650 0.00110 -0.00319
Os20 -0.00177 -0.00188 -0.00215
Os21 0.00419 0.00112 0.00272
Os22 -0.00061 -0.00167 -0.00142
Os23 0.00115 0.00383 0.00153
Os24 0.00052 0.00356 -0.00051
Os25 0.00304 0.00256 0.00073
Os26 0.00028 -0.00156 0.00161
Os27 0.00324 -0.00123 -0.00704
Os28 -0.00042 -0.00062 0.00206
Os29 0.00291 -0.00603 -0.00293
Os30 -0.00382 -0.00053 0.00142
Os31 0.00135 -0.00159 -0.00059
Os32 0.04794 0.00255 -0.04279
Os33 -0.00310 -0.00336 0.00036
Os34 0.01118 0.00221 0.00054
Os35 0.00368 0.00054 0.00045
Os36 0.00727 -0.00072 -0.00003
Os37 0.00583 0.00168 -0.00405
Os38 0.03069 -0.00042 0.04733
Os39 0.00193 -0.00019 0.00121
Os40 0.00474 -0.00210 0.00101

Os6 moved by -0.01499 0.00058 0.00000
Pd1 0.00025 0.00096 0.00015
Pd2 -0.00248 -0.00348 0.00028
Pd3 0.00009 -0.00042 -0.00004
Pd4 -0.00068 -0.00426 0.00024
Pd5 0.00291 -0.00318 0.00050
Pd6 0.00205 0.00194 -0.00151
Pd7 0.00019 0.00236 -0.00030
Pd8 -0.00213 0.00130 -0.00099
Pd9 -0.00009 -0.00078 -0.00012
Pd10 -0.00067 0.00266 -0.00026
Pd11 0.00045 -0.00314 0.00022
Pd12 0.00036 0.00142 0.00010
Pd13 -0.00252 -0.00132 -0.00053
Pd14 0.00006 -0.00150 -0.00046
Pd15 -0.00056 0.00059 -0.00036
Pd16 0.00031 0.00241 0.00025
Pd17 0.00086 -0.00076 0.00127
Pd18 0.00012 -0.00072 0.00019
Pd19 0.00026 0.00499 -0.00088
Pd20 0.00004 -0.00106 0.00068
Pd21 0.00033 0.00169 0.00006
Pd22 -0.00067 -0.00181 -0.00026
Pd23 -0.00030 0.00362 -0.00002
Pd24 0.00169 -0.00303 0.00040
Os1 -0.06850 0.00369 -0.04756
Os2 -0.00124 -0.00066 0.00190
Os3 0.00037 -0.00007 -0.00024
Os4 -0.01203 -0.00092 0.00363
Os5 -0.00133 0.00362 0.00127
Os6 0.30238 -0.01028 0.00434
Os7 -0.06430 0.00284 0.03463
Os8 -0.01323 0.00020 -0.00620
Os9 -0.00163 0.00074 -0.00296
Os10 0.00085 0.00208 0.00056
Os11 -0.00601 -0.00233 -0.00899
Os12 0.00433 -0.00155 0.00031
Os13 -0.00660 0.00078 -0.00213
Os14 -0.00018 0.00073 -0.00348
Os15 -0.00455 0.00262 -0.00236
Os16 -0.00520 0.00127 0.00626
Os17 -0.00991 -0.00166 0.00821
Os18 -0.00016 -0.00301 0.00381
Os19 -0.00049 0.00117 0.00201
Os20 0.00234 -0.00199 0.00022
Os21 0.00424 0.00110 0.00093
Os22 -0.00110 -0.00153 0.00138
Os23 -0.00030 0.00387 -0.00034
Os24 -0.00151 0.00364 0.00042
Os25 -0.00115 0.00243 -0.00115
Os26 -0.00248 -0.00162 -0.00093
Os27 -0.00214 0.00082 0.00587
Os28 -0.00204 -0.00030 -0.00129
Os29 -0.00182 -0.00622 0.00213
Os30 -0.00403 -0.00039 0.00181
Os31 0.00452 -0.00140 0.00025
Os32 -0.05266 0.00383 0.04467
Os33 0.00476 -0.00336 0.00157
Os34 -0.01172 0.00210 -0.00051
Os35 -0.00258 0.00044 -0.00080
Os36 -0.01044 -0.00063 -0.00253
Os37 -0.00508 0.00317 0.00363
Os38 -0.03028 0.00074 -0.04431
Os39 -0.00091 -0.00031 -0.00141
Os40 0.00197 -0.00217 -0.00124

Os6 moved by -0.00167 0.00000 0.01491
Pd1 0.00031 0.00098 0.00011
Pd2 -0.00242 -0.00350 -0.00026
Pd3 0.00020 -0.00047 -0.00017
Pd4 -0.00064 -0.00434 0.00008
Pd5 0.00310 -0.00324 0.00016
Pd6 0.00207 0.00197 -0.00184
Pd7 0.00019 0.00232 -0.00039
Pd8 -0.00252 0.00135 0.00003
Pd9 -0.00024 -0.00074 0.00000
Pd10 -0.00056 0.00272 -0.00035
Pd11 0.00053 -0.00310 0.00000
Pd12 0.00036 0.00140 0.00011
Pd13 -0.00266 -0.00132 -0.00053
Pd14 0.00026 -0.00154 -0.00046
Pd15 -0.00071 0.00054 -0.00029
Pd16 0.00023 0.00235 0.00058
Pd17 0.00179 -0.00079 0.00187
Pd18 0.00012 -0.00072 0.00028
Pd19 -0.00145 0.00507 -0.00023
Pd20 -0.00014 -0.00108 0.00045
Pd21 0.00019 0.00179 0.00001
Pd22 -0.00055 -0.00171 -0.00019
Pd23 -0.00019 0.00367 0.00030
Pd24 0.00157 -0.00307 0.00006
Os1 0.03672 0.00086 0.03743
Os2 0.00102 -0.00059 -0.00010
Os3 -0.00001 -0.00026 0.00131
Os4 0.00514 -0.00091 0.00410
Os5 -0.00084 0.00372 -0.00032
Os6 0.02974 -0.00175 -0.30162
Os7 -0.04090 0.00068 0.02609
Os8 -0.00468 0.00013 0.00253
Os9 -0.00269 0.00072 -0.00130
Os10 -0.00020 0.00209 0.00152
Os11 0.00728 -0.00225 0.01072
Os12 0.00113 -0.00142 0.00058
Os13 -0.00138 0.00078 -0.00214
Os14 0.00177 0.00079 -0.00202
Os15 0.00087 0.00273 -0.00110
Os16 -0.00473 0.00061 0.03806
Os17 -0.00838 -0.00151 0.00919
Os18 0.00035 -0.00305 -0.00205
Os19 -0.00407 0.00115 -0.00037
Os20 0.00046 -0.00185 -0.00128
Os21 0.00445 0.00104 0.00225
Os22 -0.00196 -0.00157 0.00396
Os23 -0.00039 0.00375 -0.00065
Os24 -0.00089 0.00365 0.00093
Os25 -0.00046 0.00253 0.00097
Os26 -0.00095 -0.00156 0.00041
Os27 -0.00645 -0.00029 0.06282
Os28 -0.00087 -0.00048 0.00564
Os29 0.00194 -0.00613 0.00141
Os30 -0.00381 -0.00053 0.00162
Os31 0.00272 -0.00147 0.00080
Os32 -0.05108 0.00314 0.02801
Os33 0.00030 -0.00343 0.00038
Os34 0.00033 0.00216 -0.00098
Os35 -0.00285 0.00038 -0.00386
Os36 -0.00073 -0.00068 -0.00135
Os37 -0.00309 0.00259 0.04558
Os38 0.04055 0.00013 0.03766
Os39 0.00413 -0.00029 -0.00328
Os40 0.00369 -0.00210 -0.00085

Os6 moved by 0.00167 0.00000 -0.01491
Pd1 0.00035 0.00102 0.00011
Pd2 -0.00257 -0.00342 -0.00019
Pd3 0.00020 -0.00043 -0.00012
Pd4 -0.00052 -0.00419 0.00022
Pd5 0.00341 -0.00310 0.00003
Pd6 0.00240 0.00187 -0.00152
Pd7 0.00011 0.00234 -0.00032
Pd8 -0.00235 0.00123 -0.00053
Pd9 -0.00022 -0.00078 0.00007
Pd10 -0.00071 0.00263 -0.00006
Pd11 0.00039 -0.00322 -0.00001
Pd12 0.00028 0.00145 -0.00003
Pd13 -0.00261 -0.00133 -0.00023
Pd14 0.00008 -0.00152 -0.00041
Pd15 -0.00049 0.00065 -0.00026
Pd16 0.00027 0.00243 0.00057
Pd17 0.00177 -0.00071 0.00156
Pd18 0.00013 -0.00074 0.00017
Pd19 -0.00106 0.00499 -0.00083
Pd20 -0.00025 -0.00100 0.00027
Pd21 0.00028 0.00159 -0.00014
Pd22 -0.00053 -0.00187 -0.00031
Pd23 -0.00036 0.00361 0.00020
Pd24 0.00160 -0.00304 0.00008
Os1 -0.03824 0.00090 -0.03784
Os2 -0.00098 -0.00062 0.00134
Os3 -0.00022 0.00002 -0.00101
Os4 -0.00366 -0.00105 -0.00388
Os5 0.00116 0.00369 0.00105
Os6 -0.02950 -0.00167 0.30058
Os7 0.04104 0.00071 -0.02607
Os8 0.00432 -0.00006 -0.00238
Os9 -0.00207 0.00086 -0.00202
Os10 0.00146 0.00203 -0.00082
Os11 -0.00798 -0.00203 -0.01139
Os12 -0.00142 -0.00164 0.00000
Os13 -0.00019 0.00065 0.00054
Os14 0.00109 0.00080 0.00298
Os15 -0.00017 0.00258 0.00078
Os16 0.00605 0.00029 -0.04369
Os17 0.00728 -0.00149 -0.01018
Os18 0.00136 -0.00291 0.00318
Os19 -0.00276 0.00112 -0.00083
Os20 0.00017 -0.00202 -0.00061
Os21 0.00396 0.00118 0.00138
Os22 0.00001 -0.00162 -0.00359
Os23 0.00119 0.00395 0.00181
Os24 -0.00011 0.00357 -0.00099
Os25 0.00249 0.00246 -0.00132
Os26 -0.00129 -0.00162 0.00031
Os27 0.00762 -0.00011 -0.06388
Os28 -0.00130 -0.00043 -0.00432
Os29 -0.00106 -0.00612 -0.00217
Os30 -0.00404 -0.00038 0.00163
Os31 0.00321 -0.00152 -0.00112
Os32 0.04881 0.00320 -0.02811
Os33 0.00146 -0.00329 0.00156
Os34 -0.00105 0.00214 0.00103
Os35 0.00431 0.00061 0.00352
Os36 -0.00228 -0.00067 -0.00137
Os37 0.00317 0.00223 -0.03972
Os38 -0.04106 0.00021 -0.03638
Os39 -0.00337 -0.00022 0.00314
Os40 0.00300 -0.00217 0.00052

Os7 moved by 0.01499 -0.00058 0.00000
Pd1 0.00033 0.00105 0.00008
Pd2 -0.00281 -0.00346 0.00027
Pd3 -0.00013 -0.00043 -0.00032
Pd4 -0.00061 -0.00430 0.00021
Pd5 0.00306 -0.00319 0.00007
Pd6 0.00197 0.00189 -0.00174
Pd7 0.00020 0.00231 -0.00032
Pd8 -0.00315 0.00128 -0.00040
Pd9 -0.00003 -0.00074 -0.00014
Pd10 -0.00057 0.00266 -0.00025
Pd11 0.00040 -0.00322 -0.00002
Pd12 0.00017 0.00142 0.00018
Pd13 -0.00315 -0.00128 -0.00035
Pd14 -0.00021 -0.00150 -0.00031
Pd15 -0.00059 0.00061 -0.00037
Pd16 0.00023 0.00238 0.00052
Pd17 0.00162 -0.00069 0.00165
Pd18 0.00008 -0.00072 0.00013
Pd19 0.00079 0.00503 0.00036
Pd20 0.00041 -0.00107 0.00015
Pd21 0.00021 0.00169 0.00018
Pd22 -0.00055 -0.00181 -0.00026
Pd23 -0.00020 0.00365 0.00020
Pd24 0.00216 -0.00306 0.00002
Os1 0.01235 0.00085 0.00518
Os2 -0.00379 -0.00067 0.00064
Os3 0.00286 -0.00005 0.00092
Os4 0.00068 -0.00101 -0.00001
Os5 0.01083 0.00357 -0.00067
Os6 0.06316 -0.00386 -0.03269
Os7 -0.28748 0.00905 0.00248
Os8 0.05603 -0.00256 0.03824
Os9 -0.00286 0.00077 -0.00277
Os10 0.00058 0.00205 -0.00039
Os11 -0.00035 -0.00218 -0.00001
Os12 -0.00199 -0.00158 0.00104
Os13 -0.00447 0.00076 -0.00198
Os14 0.01228 0.00084 0.00267
Os15 0.00240 0.00280 -0.00028
Os16 0.02913 -0.00006 0.04335
Os17 0.00551 -0.00238 -0.00321
Os18 0.05216 -0.00367 -0.04239
Os19 0.00648 0.00108 -0.00274
Os20 0.00089 -0.00196 -0.00051
Os21 0.00451 0.00115 0.00190
Os22 0.00154 -0.00152 -0.00121
Os23 0.00061 0.00390 0.00076
Os24 -0.00089 0.00359 -0.00048
Os25 0.00223 0.00249 0.00008
Os26 0.00169 -0.00151 0.00178
Os27 0.00156 -0.00026 -0.00022
Os28 -0.00002 -0.00145 -0.00667
Os29 0.00181 -0.00625 0.00051
Os30 -0.00432 -0.00047 0.00188
Os31 0.00596 -0.00152 0.00044
Os32 0.00101 0.00313 -0.00341
Os33 0.00234 -0.00333 0.00105
Os34 -0.00399 0.00212 -0.00061
Os35 0.00695 0.00056 0.00060
Os36 0.00159 -0.00057 0.00478
Os37 0.00996 0.00256 -0.00849
Os38 0.00457 -0.00073 -0.00518
Os39 0.00615 -0.00007 0.00690
Os40 0.00271 -0.00209 -0.00084

Os7 moved by -0.01499 0.00058 0.00000
Pd1 0.00033 0.00096 0.00013
Pd2 -0.00216 -0.00347 -0.00072
Pd3 0.00052 -0.00047 0.00003
Pd4 -0.00055 -0.00423 0.00009
Pd5 0.00344 -0.00315 0.00012
Pd6 0.00251 0.00194 -0.00161
Pd7 0.00010 0.00235 -0.00040
Pd8 -0.00169 0.00130 -0.00011
Pd9 -0.00044 -0.00078 0.00020
Pd10 -0.00070 0.00268 -0.00015
Pd11 0.00051 -0.00309 0.00000
Pd12 0.00047 0.00143 -0.00010
Pd13 -0.00211 -0.00136 -0.00042
Pd14 0.00057 -0.00157 -0.00056
Pd15 -0.00061 0.00058 -0.00018
Pd16 0.00028 0.00240 0.00063
Pd17 0.00193 -0.00081 0.00178
Pd18 0.00017 -0.00074 0.00032
Pd19 -0.00333 0.00503 -0.00142
Pd20 -0.00080 -0.00101 0.00058
Pd21 0.00027 0.00168 -0.00032
Pd22 -0.00052 -0.00177 -0.00025
Pd23 -0.00035 0.00363 0.00028
Pd24 0.00100 -0.00304 0.00012
Os1 -0.01194 0.00092 -0.00512
Os2 0.00393 -0.00053 0.00063
Os3 -0.00308 -0.00020 -0.00069
Os4 0.00026 -0.00095 0.00007
Os5 -0.01020 0.00384 0.00117
Os6 -0.07028 0.00067 0.03481
Os7 0.28462 -0.00764 -0.00247
Os8 -0.04957 0.00239 -0.03499
Os9 -0.00196 0.00082 -0.00045
Os10 0.00067 0.00207 0.00109
Os11 -0.00021 -0.00210 -0.00024
Os12 0.00185 -0.00148 -0.00043
Os13 0.00292 0.00067 0.00039
Os14 -0.00978 0.00074 -0.00191
Os15 -0.00147 0.00251 -0.00009
Os16 -0.03087 0.00098 -0.04625
Os17 -0.00711 -0.00064 0.00312
Os18 -0.04595 -0.00233 0.04110
Os19 -0.01347 0.00119 0.00158
Os20 -0.00037 -0.00191 -0.00146
Os21 0.00393 0.00107 0.00174
Os22 -0.00328 -0.00167 0.00125
Os23 0.00017 0.00380 0.00044
Os24 -0.00005 0.00362 0.00040
Os25 -0.00028 0.00250 -0.00046
Os26 -0.00384 -0.00166 -0.00104
Os27 -0.00040 -0.00014 -0.00058
Os28 -0.00232 0.00052 0.00779
Os29 -0.00082 -0.00600 -0.00118
Os30 -0.00354 -0.00044 0.00134
Os31 -0.00006 -0.00148 -0.00075
Os32 -0.00125 0.00320 0.00311
Os33 -0.00050 -0.00340 0.00087
Os34 0.00331 0.00218 0.00075
Os35 -0.00572 0.00042 -0.00100
Os36 -0.00477 -0.00078 -0.00728
Os37 -0.00974 0.00228 0.00865
Os38 -0.00646 0.00110 0.00458
Os39 -0.00513 -0.00045 -0.00711
Os40 0.00392 -0.00218 0.00056

Os7 moved by -0.00167 0.00000 0.01491
Pd1 0.00033 0.00101 0.00018
Pd2 -0.00276 -0.00349 -0.00028
Pd3 0.00009 -0.00048 -0.00009
Pd4 -0.00056 -0.00433 0.00018
Pd5 0.00329 -0.00315 0.00020
Pd6 0.00234 0.00191 -0.00149
Pd7 0.00012 0.00228 -0.00036
Pd8 -0.00183 0.00129 -0.00048
Pd9 -0.00035 -0.00078 -0.00003
Pd10 -0.00057 0.00273 -0.00019
Pd11 0.00044 -0.00313 -0.00004
Pd12 0.00034 0.00147 0.00005
Pd13 -0.00270 -0.00135 -0.00005
Pd14 0.00020 -0.00155 -0.00048
Pd15 -0.00072 0.00056 -0.00034
Pd16 0.00025 0.00240 0.00065
Pd17 0.00147 -0.00077 0.00176
Pd18 0.00006 -0.00072 0.00016
Pd19 -0.00113 0.00497 -0.00047
Pd20 -0.00047 -0.00105 0.00057
Pd21 0.00040 0.00170 -0.00003
Pd22 -0.00046 -0.00175 -0.00027
Pd23 -0.00029 0.00363 0.00018
Pd24 0.00184 -0.00305 0.00005
Os1 -0.00316 0.00093 0.00350
Os2 0.00032 -0.00063 0.00064
Os3 -0.00210 -0.00001 0.00039
Os4 0.00009 -0.00099 -0.00137
Os5 0.00384 0.00384 0.00715
Os6 -0.04386 -0.00168 0.02599
Os7 0.03322 0.00084 -0.28698
Os8 0.03328 -0.00001 0.03100
Os9 -0.00223 0.00080 -0.00240
Os10 0.00121 0.00213 -0.00019
Os11 0.00354 -0.00212 -0.00263
Os12 0.00039 -0.00162 -0.00047
Os13 -0.00005 0.00070 -0.00047
Os14 0.00222 0.00073 -0.00079
Os15 -0.00147 0.00265 -0.00310
Os16 0.03918 0.00031 0.03407
Os17 -0.00450 -0.00140 0.03547
Os18 -0.04445 -0.00314 0.02412
Os19 -0.00394 0.00116 -0.00160
Os20 0.00042 -0.00188 -0.00065
Os21 0.00388 0.00108 0.00184
Os22 -0.00021 -0.00154 0.00146
Os23 0.00063 0.00381 0.00135
Os24 0.00058 0.00359 -0.00032
Os25 0.00071 0.00250 -0.00024
Os26 -0.00275 -0.00152 0.00231
Os27 0.00329 -0.00021 0.00509
Os28 -0.00944 -0.00043 0.06603
Os29 -0.00088 -0.00611 0.00294
Os30 -0.00351 -0.00041 0.00142
Os31 0.00272 -0.00142 0.00022
Os32 0.00061 0.00313 -0.00363
Os33 0.00071 -0.00338 0.00088
Os34 -0.00097 0.00210 0.00002
Os35 0.00063 0.00049 -0.00038
Os36 -0.00165 -0.00067 -0.00601
Os37 -0.00932 0.00236 0.00999
Os38 -0.00657 0.00012 0.04329
Os39 0.00762 -0.00030 0.01204
Os40 0.00267 -0.00217 0.00063

Os7 moved by 0.00167 0.00000 -0.01491
Pd1 0.00034 0.00099 0.00003
Pd2 -0.00223 -0.00343 -0.00017
Pd3 0.00030 -0.00043 -0.00018
Pd4 -0.00060 -0.00420 0.00012
Pd5 0.00321 -0.00318 0.00000
Pd6 0.00214 0.00193 -0.00186
Pd7 0.00018 0.00238 -0.00036
Pd8 -0.00302 0.00129 -0.00006
Pd9 -0.00011 -0.00074 0.00010
Pd10 -0.00071 0.00261 -0.00021
Pd11 0.00047 -0.00319 0.00002
Pd12 0.00030 0.00138 0.00003
Pd13 -0.00255 -0.00130 -0.00073
Pd14 0.00016 -0.00152 -0.00037
Pd15 -0.00048 0.00063 -0.00021
Pd16 0.00024 0.00238 0.00049
Pd17 0.00209 -0.00074 0.00169
Pd18 0.00019 -0.00074 0.00029
Pd19 -0.00138 0.00509 -0.00063
Pd20 0.00008 -0.00103 0.00018
Pd21 0.00008 0.00167 -0.00011
Pd22 -0.00062 -0.00183 -0.00024
Pd23 -0.00027 0.00364 0.00030
Pd24 0.00132 -0.00305 0.00011
Os1 0.00448 0.00083 -0.00348
Os2 -0.00011 -0.00058 0.00066
Os3 0.00183 -0.00023 -0.00019
Os4 0.00078 -0.00097 0.00138
Os5 -0.00396 0.00357 -0.00685
Os6 0.04170 -0.00172 -0.02576
Os7 -0.03551 0.00056 0.28834
Os8 -0.03079 0.00008 -0.03031
Os9 -0.00246 0.00077 -0.00076
Os10 0.00004 0.00198 0.00088
Os11 -0.00382 -0.00216 0.00243
Os12 -0.00051 -0.00144 0.00106
Os13 -0.00158 0.00074 -0.00111
Os14 0.00023 0.00085 0.00164
Os15 0.00210 0.00265 0.00271
Os16 -0.04010 0.00057 -0.03539
Os17 0.00351 -0.00160 -0.04190
Os18 0.04843 -0.00282 -0.02316
Os19 -0.00300 0.00112 0.00054
Os20 0.00012 -0.00199 -0.00128
Os21 0.00457 0.00114 0.00179
Os22 -0.00133 -0.00166 -0.00144
Os23 0.00015 0.00389 -0.00015
Os24 -0.00156 0.00362 0.00022
Os25 0.00124 0.00249 -0.00013
Os26 0.00040 -0.00166 -0.00174
Os27 -0.00246 -0.00020 -0.00649
Os28 0.00702 -0.00049 -0.06490
Os29 0.00214 -0.00614 -0.00400
Os30 -0.00435 -0.00050 0.00182
Os31 0.00317 -0.00157 -0.00056
Os32 -0.00057 0.00320 0.00328
Os33 0.00113 -0.00333 0.00105
Os34 0.00011 0.00221 0.00013
Os35 0.00077 0.00050 -0.00003
Os36 -0.00179 -0.00069 0.00325
Os37 0.00946 0.00246 -0.00950
Os38 0.00380 0.00023 -0.03754
Os39 -0.00643 -0.00021 -0.01181
Os40 0.00401 -0.00210 -0.00094

Os8 moved by 0.01499 -0.00058 0.00000
Pd1 0.00038 0.00100 0.00013
Pd2 -0.00251 -0.00346 0.00000
Pd3 0.00022 -0.00047 -0.00005
Pd4 -0.00066 -0.00422 -0.00002
Pd5 0.00323 -0.00315 0.00016
Pd6 0.00244 0.00196 -0.00180
Pd7 0.00017 0.00232 -0.00023
Pd8 -0.00190 0.00128 -0.00075
Pd9 0.00003 -0.00076 0.00005
Pd10 -0.00076 0.00271 -0.00015
Pd11 0.00052 -0.00313 -0.00001
Pd12 0.00042 0.00145 -0.00039
Pd13 -0.00192 -0.00132 -0.00150
Pd14 0.00050 -0.00155 -0.00015
Pd15 -0.00070 0.00052 -0.00020
Pd16 0.00038 0.00239 0.00043
Pd17 0.00156 -0.00077 0.00154
Pd18 0.00008 -0.00079 0.00039
Pd19 0.00061 0.00502 -0.00168
Pd20 0.00029 -0.00108 0.00154
Pd21 0.00014 0.00172 -0.00023
Pd22 -0.00054 -0.00174 -0.00025
Pd23 -0.00035 0.00361 0.00034
Pd24 0.00123 -0.00310 0.00024
Os1 0.00058 0.00092 0.00038
Os2 0.00450 -0.00067 0.00133
Os3 -0.00474 -0.00009 -0.00038
Os4 0.00259 -0.00101 -0.00040
Os5 0.08012 0.00098 -0.04334
Os6 0.01351 -0.00177 -0.00289
Os7 0.04865 -0.00164 0.03672
Os8 -0.29713 0.00882 0.00147
Os9 0.01172 0.00067 0.00817
Os10 -0.00033 0.00206 -0.00004
Os11 0.00681 -0.00218 0.00006
Os12 0.00000 -0.00146 -0.00026
Os13 0.00123 0.00074 -0.00067
Os14 -0.00279 0.00070 0.00093
Os15 0.00925 0.00275 -0.00684
Os16 0.00101 0.00038 0.00360
Os17 0.00384 -0.00121 0.00815
Os18 0.00616 -0.00388 0.00018
Os19 0.00184 0.00129 -0.00150
Os20 0.00071 -0.00192 -0.00064
Os21 0.00379 0.00102 0.00226
Os22 -0.00018 -0.00158 -0.00054
Os23 -0.00045 0.00384 0.00110
Os24 0.00030 0.00357 -0.00032
Os25 0.00051 0.00248 0.00079
Os26 -0.00238 -0.00175 0.00056
Os27 0.00313 -0.00007 0.00053
Os28 0.00100 -0.00061 -0.00196
Os29 0.00343 -0.00712 -0.00971
Os30 -0.00361 -0.00033 0.00025
Os31 0.00235 -0.00149 -0.00110
Os32 0.01154 0.00321 0.00140
Os33 0.00084 -0.00337 0.00070
Os34 -0.00234 0.00221 0.00038
Os35 -0.00350 0.00043 -0.00150
Os36 0.04363 -0.00126 0.04959
Os37 0.00122 0.00242 0.00122
Os38 0.04326 -0.00035 -0.03965
Os39 0.00302 -0.00105 -0.00570
Os40 0.00407 -0.00208 0.00028

Os8 moved by -0.01499 0.00058 0.00000
Pd1 0.00028 0.00100 0.00006
Pd2 -0.00250 -0.00347 -0.00048
Pd3 0.00018 -0.00044 -0.00023
Pd4 -0.00051 -0.00431 0.00031
Pd5 0.00328 -0.00319 0.00002
Pd6 0.00203 0.00188 -0.00156
Pd7 0.00013 0.00235 -0.00049
Pd8 -0.00300 0.00130 0.00028
Pd9 -0.00051 -0.00076 0.00003
Pd10 -0.00051 0.00264 -0.00025
Pd11 0.00040 -0.00319 -0.00001
Pd12 0.00022 0.00139 0.00047
Pd13 -0.00335 -0.00133 0.00073
Pd14 -0.00014 -0.00151 -0.00072
Pd15 -0.00050 0.00067 -0.00034
Pd16 0.00012 0.00239 0.00073
Pd17 0.00202 -0.00074 0.00191
Pd18 0.00017 -0.00067 0.00006
Pd19 -0.00307 0.00504 0.00070
Pd20 -0.00067 -0.00100 -0.00081
Pd21 0.00032 0.00166 0.00009
Pd22 -0.00052 -0.00184 -0.00026
Pd23 -0.00020 0.00367 0.00015
Pd24 0.00195 -0.00300 -0.00009
Os1 0.00034 0.00084 -0.00020
Os2 -0.00435 -0.00054 -0.00004
Os3 0.00456 -0.00015 0.00063
Os4 -0.00174 -0.00096 0.00048
Os5 -0.07185 0.00619 0.04205
Os6 -0.01360 -0.00165 0.00311
Os7 -0.05696 0.00328 -0.03960
Os8 0.29619 -0.00873 -0.00117
Os9 -0.01614 0.00092 -0.01145
Os10 0.00157 0.00206 0.00076
Os11 -0.00716 -0.00211 -0.00021
Os12 -0.00011 -0.00160 0.00086
Os13 -0.00283 0.00070 -0.00091
Os14 0.00521 0.00089 -0.00019
Os15 -0.00824 0.00256 0.00647
Os16 -0.00020 0.00051 -0.00434
Os17 -0.00555 -0.00178 -0.00872
Os18 -0.00409 -0.00212 0.00205
Os19 -0.00883 0.00099 0.00038
Os20 -0.00020 -0.00195 -0.00130
Os21 0.00466 0.00120 0.00137
Os22 -0.00145 -0.00162 0.00057
Os23 0.00128 0.00386 0.00009
Os24 -0.00129 0.00364 0.00023
Os25 0.00144 0.00252 -0.00117
Os26 0.00009 -0.00143 -0.00007
Os27 -0.00212 -0.00034 -0.00162
Os28 -0.00336 -0.00030 0.00279
Os29 -0.00245 -0.00513 0.00876
Os30 -0.00426 -0.00057 0.00297
Os31 0.00351 -0.00150 0.00076
Os32 -0.01185 0.00312 -0.00175
Os33 0.00097 -0.00335 0.00120
Os34 0.00169 0.00209 -0.00027
Os35 0.00479 0.00056 0.00113
Os36 -0.04349 -0.00014 -0.04978
Os37 -0.00095 0.00240 -0.00102
Os38 -0.04937 0.00075 0.04257
Os39 -0.00208 0.00056 0.00486
Os40 0.00256 -0.00219 -0.00059

Os8 moved by -0.00167 0.00000 0.01491
Pd1 0.00022 0.00102 -0.00002
Pd2 -0.00331 -0.00347 -0.00019
Pd3 0.00052 -0.00049 -0.00016
Pd4 -0.00061 -0.00429 0.00023
Pd5 0.00314 -0.00323 0.00006
Pd6 0.00211 0.00195 -0.00170
Pd7 0.00000 0.00232 -0.00050
Pd8 -0.00416 0.00123 0.00013
Pd9 -0.00023 -0.00072 0.00000
Pd10 -0.00067 0.00269 -0.00011
Pd11 0.00055 -0.00310 0.00000
Pd12 0.00056 0.00138 0.00023
Pd13 -0.00235 -0.00128 -0.00059
Pd14 0.00009 -0.00153 -0.00072
Pd15 -0.00055 0.00054 -0.00020
Pd16 0.00025 0.00235 0.00059
Pd17 0.00176 -0.00078 0.00169
Pd18 0.00020 -0.00074 0.00026
Pd19 -0.00095 0.00501 -0.00179
Pd20 0.00045 -0.00100 0.00042
Pd21 0.00026 0.00173 0.00000
Pd22 -0.00057 -0.00172 -0.00033
Pd23 -0.00019 0.00364 0.00028
Pd24 0.00157 -0.00298 0.00007
Os1 0.00042 0.00092 0.00147
Os2 -0.00001 -0.00061 0.00024
Os3 0.00005 -0.00018 0.00003
Os4 0.00086 -0.00097 0.00038
Os5 -0.04314 0.00358 0.02382
Os6 0.00524 -0.00168 0.00366
Os7 0.02809 0.00077 0.03015
Os8 0.03423 0.00008 -0.29297
Os9 -0.00112 0.00094 -0.00576
Os10 0.00049 0.00205 0.00029
Os11 -0.00037 -0.00209 -0.00125
Os12 0.00056 -0.00156 0.00087
Os13 -0.00028 0.00081 -0.00098
Os14 0.00034 0.00082 0.00037
Os15 -0.00933 0.00268 0.00778
Os16 0.00190 0.00041 -0.00224
Os17 0.00894 -0.00140 0.01149
Os18 -0.00531 -0.00297 0.03534
Os19 -0.00423 0.00115 0.00281
Os20 -0.00075 -0.00198 -0.00066
Os21 0.00463 0.00111 0.00160
Os22 -0.00172 -0.00151 0.00118
Os23 -0.00009 0.00377 -0.00021
Os24 -0.00097 0.00368 0.00053
Os25 0.00078 0.00243 -0.00070
Os26 0.00003 -0.00155 0.00573
Os27 0.00019 -0.00026 0.00125
Os28 -0.00270 -0.00043 0.00321
Os29 -0.00569 -0.00613 0.06410
Os30 -0.00312 -0.00046 0.00080
Os31 0.00285 -0.00152 -0.00039
Os32 0.00082 0.00309 -0.00056
Os33 0.00201 -0.00336 0.00122
Os34 0.00023 0.00218 0.00072
Os35 -0.00018 0.00044 -0.00067
Os36 0.04734 -0.00081 0.03964
Os37 -0.00273 0.00236 -0.00402
Os38 -0.05055 0.00005 0.02442
Os39 -0.00895 -0.00030 0.04942
Os40 0.00318 -0.00208 0.00021

Os8 moved by 0.00167 0.00000 -0.01491
Pd1 0.00045 0.00099 0.00023
Pd2 -0.00163 -0.00346 -0.00025
Pd3 -0.00013 -0.00041 -0.00012
Pd4 -0.00055 -0.00424 0.00007
Pd5 0.00337 -0.00311 0.00013
Pd6 0.00237 0.00188 -0.00164
Pd7 0.00030 0.00234 -0.00022
Pd8 -0.00066 0.00135 -0.00066
Pd9 -0.00024 -0.00079 0.00008
Pd10 -0.00060 0.00265 -0.00029
Pd11 0.00037 -0.00321 -0.00002
Pd12 0.00009 0.00147 -0.00015
Pd13 -0.00290 -0.00137 -0.00021
Pd14 0.00027 -0.00153 -0.00016
Pd15 -0.00065 0.00065 -0.00035
Pd16 0.00025 0.00243 0.00057
Pd17 0.00182 -0.00072 0.00175
Pd18 0.00005 -0.00073 0.00019
Pd19 -0.00155 0.00504 0.00073
Pd20 -0.00079 -0.00108 0.00032
Pd21 0.00022 0.00165 -0.00014
Pd22 -0.00051 -0.00186 -0.00018
Pd23 -0.00037 0.00364 0.00021
Pd24 0.00159 -0.00312 0.00007
Os1 0.00034 0.00084 -0.00116
Os2 0.00016 -0.00060 0.00095
Os3 -0.00018 -0.00007 0.00027
Os4 -0.00002 -0.00098 -0.00042
Os5 0.04596 0.00383 -0.02337
Os6 -0.00441 -0.00172 -0.00333
Os7 -0.03291 0.00061 -0.03081
Os8 -0.03455 -0.00001 0.29246
Os9 -0.00399 0.00064 0.00259
Os10 0.00078 0.00206 0.00042
Os11 0.00002 -0.00220 0.00111
Os12 -0.00070 -0.00150 -0.00028
Os13 -0.00126 0.00062 -0.00056
Os14 0.00195 0.00077 0.00033
Os15 0.01051 0.00262 -0.00863
Os16 -0.00055 0.00048 0.00168
Os17 -0.01083 -0.00159 -0.01271
Os18 0.00801 -0.00298 -0.03954
Os19 -0.00336 0.00112 -0.00366
Os20 0.00119 -0.00189 -0.00131
Os21 0.00381 0.00111 0.00205
Os22 0.00008 -0.00168 -0.00113
Os23 0.00091 0.00393 0.00131
Os24 0.00000 0.00353 -0.00059
Os25 0.00111 0.00256 0.00026
Os26 -0.00195 -0.00162 -0.00455
Os27 0.00098 -0.00016 -0.00221
Os28 0.00013 -0.00049 -0.00188
Os29 0.00661 -0.00612 -0.06477
Os30 -0.00483 -0.00045 0.00244
Os31 0.00301 -0.00147 0.00007
Os32 -0.00131 0.00324 0.00019
Os33 -0.00020 -0.00335 0.00075
Os34 -0.00087 0.00213 -0.00062
Os35 0.00157 0.00056 0.00034
Os36 -0.04872 -0.00055 -0.04170
Os37 0.00337 0.00246 0.00426
Os38 0.04689 0.00030 -0.02369
Os39 0.00919 -0.00021 -0.04407
Os40 0.00348 -0.00220 -0.00046

Os9 moved by 0.01499 -0.00058 0.00000
Pd1 -0.00007 0.00097 0.00007
Pd2 0.02959 -0.00395 0.01651
Pd3 0.00522 -0.00046 -0.00052
Pd4 -0.00100 -0.00422 0.00001
Pd5 0.00321 -0.00312 0.00010
Pd6 0.00241 0.00190 -0.00158
Pd7 -0.00022 0.00237 -0.00040
Pd8 0.03951 0.00112 -0.01817
Pd9 -0.00122 -0.00078 0.00083
Pd10 -0.00045 0.00272 -0.00048
Pd11 0.00055 -0.00319 -0.00002
Pd12 0.00050 0.00147 -0.00021
Pd13 0.00005 -0.00127 -0.00362
Pd14 -0.00016 -0.00156 -0.00060
Pd15 -0.00076 0.00051 -0.00032
Pd16 0.00038 0.00241 0.00055
Pd17 0.00206 -0.00080 0.00174
Pd18 0.00038 -0.00076 0.00038
Pd19 -0.00250 0.00450 0.00623
Pd20 0.00064 -0.00101 0.00341
Pd21 0.00066 0.00173 0.00001
Pd22 -0.00003 -0.00178 -0.00005
Pd23 -0.00014 0.00359 0.00033
Pd24 0.00138 -0.00304 0.00022
Os1 -0.00152 0.00091 0.00024
Os2 -0.00033 -0.00057 0.00089
Os3 -0.00063 -0.00013 0.00016
Os4 0.00391 -0.00106 0.00074
Os5 0.09088 0.00120 0.06191
Os6 -0.00081 -0.00174 -0.00028
Os7 -0.00153 0.00078 0.00008
Os8 0.01390 -0.00009 0.00306
Os9 -0.23691 0.00628 -0.03437
Os10 0.00044 0.00208 0.00038
Os11 0.00158 -0.00220 0.00058
Os12 -0.00062 -0.00163 -0.00018
Os13 -0.00056 0.00071 -0.00044
Os14 0.00080 0.00079 -0.00019
Os15 0.00780 0.00280 0.00767
Os16 -0.00333 0.00037 -0.00087
Os17 0.00393 -0.00148 0.00024
Os18 0.00518 -0.00299 0.00333
Os19 -0.00449 0.00038 -0.01383
Os20 0.00108 -0.00195 -0.00066
Os21 0.00454 0.00112 0.00177
Os22 -0.00055 -0.00154 -0.00012
Os23 0.00130 0.00391 0.00054
Os24 -0.00082 0.00361 -0.00008
Os25 0.00069 0.00243 -0.00014
Os26 0.00195 -0.00160 -0.00162
Os27 0.00061 -0.00022 -0.00006
Os28 -0.00069 -0.00038 0.00052
Os29 0.00193 -0.00610 0.00108
Os30 -0.00496 -0.00117 -0.00007
Os31 0.00287 -0.00137 -0.00076
Os32 -0.00244 0.00315 -0.00013
Os33 0.00032 -0.00341 0.00084
Os34 -0.00027 0.00224 0.00004
Os35 0.00162 0.00051 -0.00053
Os36 0.01831 -0.00138 -0.03183
Os37 -0.00336 0.00238 -0.00090
Os38 0.00983 0.00018 0.00119
Os39 0.00774 -0.00004 -0.00288
Os40 0.00258 -0.00216 0.00021

Os9 moved by -0.01499 0.00058 0.00000
Pd1 0.00070 0.00104 0.00013
Pd2 -0.03240 -0.00305 -0.01580
Pd3 -0.00459 -0.00045 0.00023
Pd4 -0.00019 -0.00431 0.00029
Pd5 0.00329 -0.00321 0.00011
Pd6 0.00207 0.00194 -0.00177
Pd7 0.00055 0.00229 -0.00032
Pd8 -0.04204 0.00147 0.01638
Pd9 0.00071 -0.00074 -0.00072
Pd10 -0.00081 0.00263 0.00006
Pd11 0.00038 -0.00312 0.00001
Pd12 0.00012 0.00138 0.00030
Pd13 -0.00522 -0.00138 0.00273
Pd14 0.00054 -0.00151 -0.00027
Pd15 -0.00045 0.00068 -0.00022
Pd16 0.00011 0.00237 0.00058
Pd17 0.00151 -0.00070 0.00171
Pd18 -0.00011 -0.00070 0.00008
Pd19 -0.00006 0.00557 -0.00805
Pd20 -0.00095 -0.00108 -0.00257
Pd21 -0.00020 0.00165 -0.00014
Pd22 -0.00103 -0.00180 -0.00046
Pd23 -0.00040 0.00369 0.00016
Pd24 0.00178 -0.00307 -0.00008
Os1 0.00239 0.00086 -0.00003
Os2 0.00047 -0.00064 0.00035
Os3 0.00038 -0.00012 0.00009
Os4 -0.00289 -0.00090 -0.00070
Os5 -0.09836 0.00648 -0.06535
Os6 0.00073 -0.00167 0.00051
Os7 -0.00064 0.00062 -0.00004
Os8 -0.01396 0.00015 -0.00295
Os9 0.23935 -0.00494 0.03381
Os10 0.00080 0.00204 0.00033
Os11 -0.00177 -0.00208 -0.00073
Os12 0.00050 -0.00143 0.00075
Os13 -0.00101 0.00072 -0.00114
Os14 0.00156 0.00078 0.00091
Os15 -0.00710 0.00252 -0.00812
Os16 0.00396 0.00052 0.00012
Os17 -0.00537 -0.00152 -0.00089
Os18 -0.00315 -0.00298 -0.00237
Os19 -0.00283 0.00191 0.01273
Os20 -0.00052 -0.00191 -0.00124
Os21 0.00390 0.00109 0.00186
Os22 -0.00105 -0.00165 0.00014
Os23 -0.00047 0.00379 0.00063
Os24 -0.00015 0.00360 0.00000
Os25 0.00123 0.00256 -0.00023
Os26 -0.00436 -0.00157 0.00220
Os27 0.00051 -0.00019 -0.00093
Os28 -0.00174 -0.00054 0.00050
Os29 -0.00097 -0.00617 -0.00183
Os30 -0.00298 0.00024 0.00353
Os31 0.00302 -0.00162 0.00041
Os32 0.00199 0.00318 -0.00019
Os33 0.00148 -0.00332 0.00109
Os34 -0.00052 0.00207 0.00006
Os35 -0.00014 0.00048 0.00012
Os36 -0.02477 0.00003 0.03145
Os37 0.00382 0.00243 0.00106
Os38 -0.01153 0.00018 -0.00036
Os39 -0.00715 -0.00047 0.00257
Os40 0.00404 -0.00211 -0.00048

Os9 moved by -0.00167 0.00000 0.01491
Pd1 0.00014 0.00099 0.00013
Pd2 0.01302 -0.00343 0.00357
Pd3 -0.00170 -0.00044 0.00025
Pd4 -0.00076 -0.00425 0.00010
Pd5 0.00319 -0.00313 -0.00013
Pd6 0.00234 0.00184 -0.00202
Pd7 0.00083 0.00230 -0.00018
Pd8 -0.01758 0.00121 0.00216
Pd9 0.00041 -0.00084 -0.00011
Pd10 -0.00058 0.00266 -0.00025
Pd11 0.00059 -0.00321 0.00011
Pd12 -0.00067 0.00148 0.00002
Pd13 -0.00374 -0.00131 0.00277
Pd14 0.00040 -0.00151 -0.00097
Pd15 -0.00045 0.00063 -0.00034
Pd16 0.00020 0.00238 0.00037
Pd17 0.00185 -0.00081 0.00159
Pd18 0.00070 -0.00077 0.00053
Pd19 -0.00672 0.00508 0.03323
Pd20 0.00118 -0.00098 0.00390
Pd21 0.00041 0.00169 0.00032
Pd22 -0.00060 -0.00181 0.00045
Pd23 -0.00030 0.00364 0.00038
Pd24 0.00141 -0.00298 0.00031
Os1 -0.00025 0.00095 0.00078
Os2 0.00044 -0.00061 0.00029
Os3 -0.00039 -0.00008 0.00028
Os4 0.00114 -0.00099 0.00028
Os5 0.02050 0.00375 0.02233
Os6 0.00139 -0.00184 0.00064
Os7 -0.00219 0.00078 -0.00090
Os8 0.00822 0.00013 -0.00333
Os9 -0.00928 0.00072 -0.20642
Os10 0.00016 0.00216 0.00027
Os11 0.00101 -0.00214 -0.00079
Os12 -0.00021 -0.00149 0.00025
Os13 -0.00064 0.00064 -0.00090
Os14 -0.00058 0.00074 0.00100
Os15 0.00739 0.00263 0.01671
Os16 -0.00013 0.00054 0.00057
Os17 0.00164 -0.00148 0.00047
Os18 0.00140 -0.00307 0.00027
Os19 0.00521 0.00138 0.05674
Os20 0.00031 -0.00192 -0.00118
Os21 0.00407 0.00114 0.00198
Os22 -0.00196 -0.00165 0.00087
Os23 0.00037 0.00379 0.00113
Os24 -0.00067 0.00366 -0.00002
Os25 0.00153 0.00250 -0.00008
Os26 -0.01070 -0.00171 0.00722
Os27 0.00025 -0.00031 -0.00073
Os28 0.00132 -0.00047 -0.00057
Os29 0.00127 -0.00608 -0.00229
Os30 -0.00614 -0.00063 0.04434
Os31 0.00284 -0.00144 -0.00020
Os32 0.00034 0.00316 -0.00004
Os33 0.00030 -0.00343 0.00118
Os34 0.00001 0.00213 -0.00028
Os35 0.00153 0.00048 0.00030
Os36 -0.01391 -0.00065 0.01299
Os37 -0.00152 0.00252 -0.00016
Os38 -0.00183 0.00014 -0.00075
Os39 -0.01001 -0.00029 0.00201
Os40 0.00423 -0.00212 -0.00044

Os9 moved by 0.00167 0.00000 -0.01491
Pd1 0.00049 0.00102 0.00005
Pd2 -0.01827 -0.00350 -0.00419
Pd3 0.00220 -0.00047 -0.00055
Pd4 -0.00042 -0.00428 0.00021
Pd5 0.00332 -0.00320 0.00033
Pd6 0.00214 0.00199 -0.00133
Pd7 -0.00048 0.00236 -0.00053
Pd8 0.01344 0.00137 -0.00321
Pd9 -0.00084 -0.00068 0.00019
Pd10 -0.00068 0.00268 -0.00015
Pd11 0.00033 -0.00310 -0.00011
Pd12 0.00126 0.00137 0.00008
Pd13 -0.00147 -0.00134 -0.00363
Pd14 -0.00003 -0.00156 0.00010
Pd15 -0.00074 0.00056 -0.00022
Pd16 0.00028 0.00240 0.00078
Pd17 0.00172 -0.00069 0.00185
Pd18 -0.00043 -0.00070 -0.00007
Pd19 0.00395 0.00497 -0.03122
Pd20 -0.00156 -0.00109 -0.00310
Pd21 0.00000 0.00168 -0.00048
Pd22 -0.00047 -0.00177 -0.00096
Pd23 -0.00026 0.00365 0.00012
Pd24 0.00175 -0.00312 -0.00017
Os1 0.00109 0.00081 -0.00057
Os2 -0.00030 -0.00059 0.00094
Os3 0.00020 -0.00017 -0.00003
Os4 -0.00016 -0.00097 -0.00025
Os5 -0.02028 0.00367 -0.02135
Os6 -0.00141 -0.00157 -0.00046
Os7 0.00001 0.00061 0.00102
Os8 -0.00820 -0.00007 0.00350
Os9 0.00536 0.00087 0.20802
Os10 0.00110 0.00195 0.00042
Os11 -0.00133 -0.00214 0.00062
Os12 0.00003 -0.00157 0.00031
Os13 -0.00092 0.00079 -0.00065
Os14 0.00301 0.00084 -0.00024
Os15 -0.00702 0.00268 -0.01761
Os16 0.00083 0.00035 -0.00130
Os17 -0.00302 -0.00151 -0.00112
Os18 0.00060 -0.00290 0.00073
Os19 -0.01101 0.00088 -0.06577
Os20 0.00020 -0.00196 -0.00072
Os21 0.00435 0.00108 0.00164
Os22 0.00034 -0.00154 -0.00085
Os23 0.00043 0.00391 0.00005
Os24 -0.00031 0.00355 -0.00006
Os25 0.00041 0.00249 -0.00030
Os26 0.00817 -0.00147 -0.00626
Os27 0.00082 -0.00010 -0.00023
Os28 -0.00363 -0.00044 0.00152
Os29 -0.00026 -0.00618 0.00149
Os30 -0.00194 -0.00028 -0.04094
Os31 0.00305 -0.00155 -0.00014
Os32 -0.00080 0.00318 -0.00031
Os33 0.00150 -0.00329 0.00076
Os34 -0.00082 0.00218 0.00040
Os35 -0.00004 0.00051 -0.00070
Os36 0.00962 -0.00070 -0.01519
Os37 0.00210 0.00230 0.00032
Os38 -0.00008 0.00021 0.00155
Os39 0.01061 -0.00023 -0.00217
Os40 0.00246 -0.00215 0.00017

Os10 moved by 0.01499 -0.00058 0.00000
Pd1 0.00066 0.00110 0.00026
Pd2 -0.00226 -0.00347 -0.00033
Pd3 0.00016 -0.00062 -0.00010
Pd4 -0.00110 -0.00419 0.00045
Pd5 0.00845 -0.00318 0.00372
Pd6 0.07957 0.00060 -0.01987
Pd7 0.00044 0.00235 -0.00045
Pd8 -0.00240 0.00137 -0.00022
Pd9 -0.00016 -0.00063 0.00016
Pd10 -0.00072 0.00266 -0.00017
Pd11 0.00268 -0.00316 0.00231
Pd12 0.00033 0.00140 0.00030
Pd13 -0.00271 -0.00141 -0.00017
Pd14 0.00030 -0.00154 -0.00067
Pd15 0.00054 0.00057 -0.00055
Pd16 0.00032 0.00235 0.00077
Pd17 0.00414 -0.00068 0.00288
Pd18 0.00022 -0.00073 0.00051
Pd19 -0.00094 0.00498 -0.00053
Pd20 -0.00004 -0.00109 0.00043
Pd21 0.00009 0.00173 -0.00006
Pd22 -0.00061 -0.00181 -0.00102
Pd23 0.00001 0.00358 0.00032
Pd24 0.00371 -0.00298 -0.00308
Os1 0.00062 0.00081 0.00095
Os2 0.00109 -0.00067 0.00061
Os3 0.00198 -0.00011 0.00078
Os4 0.00169 -0.00095 -0.00087
Os5 0.00089 0.00354 0.00037
Os6 -0.00026 -0.00169 -0.00075
Os7 -0.00117 0.00067 0.00061
Os8 -0.00083 0.00012 -0.00018
Os9 -0.00257 0.00083 -0.00213
Os10 -0.29708 0.01017 -0.00499
Os11 -0.00381 -0.00210 0.00003
Os12 0.00370 -0.00129 0.00709
Os13 0.00086 0.00068 0.00165
Os14 0.00706 0.00076 0.00108
Os15 0.00028 0.00265 0.00002
Os16 0.00216 0.00042 0.00013
Os17 -0.00096 -0.00149 -0.00027
Os18 0.00083 -0.00305 0.00061
Os19 -0.00369 0.00114 -0.00057
Os20 -0.00723 -0.00254 0.00737
Os21 0.02841 0.00051 0.02523
Os22 -0.00051 -0.00162 -0.00090
Os23 0.08602 0.00043 0.05401
Os24 0.01041 0.00358 -0.00290
Os25 0.00069 0.00256 0.00054
Os26 -0.00131 -0.00150 0.00059
Os27 -0.00147 -0.00017 -0.00062
Os28 0.00265 -0.00053 0.00131
Os29 -0.00066 -0.00610 -0.00049
Os30 -0.00402 -0.00040 0.00105
Os31 0.00568 -0.00270 -0.00696
Os32 -0.00373 0.00319 -0.00184
Os33 0.06902 -0.00406 -0.04933
Os34 0.00344 0.00211 -0.00036
Os35 0.01103 0.00050 0.00045
Os36 -0.00185 -0.00064 -0.00105
Os37 -0.00166 0.00242 0.00059
Os38 -0.00043 0.00016 -0.00019
Os39 0.00053 -0.00021 0.00024
Os40 0.00354 -0.00260 -0.01578

Os10 moved by -0.01499 0.00058 0.00000
Pd1 -0.00002 0.00091 -0.00007
Pd2 -0.00273 -0.00345 -0.00012
Pd3 0.00023 -0.00029 -0.00019
Pd4 -0.00004 -0.00434 -0.00014
Pd5 -0.00221 -0.00315 -0.00366
Pd6 -0.08006 0.00340 0.01796
Pd7 -0.00013 0.00232 -0.00026
Pd8 -0.00244 0.00121 -0.00030
Pd9 -0.00031 -0.00088 -0.00008
Pd10 -0.00056 0.00268 -0.00023
Pd11 -0.00184 -0.00316 -0.00239
Pd12 0.00031 0.00145 -0.00021
Pd13 -0.00255 -0.00125 -0.00061
Pd14 0.00006 -0.00153 -0.00020
Pd15 -0.00174 0.00063 0.00000
Pd16 0.00018 0.00243 0.00037
Pd17 -0.00058 -0.00083 0.00046
Pd18 0.00005 -0.00073 -0.00007
Pd19 -0.00160 0.00507 -0.00052
Pd20 -0.00035 -0.00098 0.00032
Pd21 0.00038 0.00163 -0.00008
Pd22 -0.00046 -0.00178 0.00053
Pd23 -0.00068 0.00370 0.00016
Pd24 -0.00060 -0.00312 0.00330
Os1 0.00030 0.00095 -0.00074
Os2 -0.00084 -0.00053 0.00051
Os3 -0.00219 -0.00014 -0.00050
Os4 -0.00082 -0.00100 0.00087
Os5 -0.00060 0.00388 0.00023
Os6 0.00024 -0.00172 0.00098
Os7 -0.00108 0.00073 -0.00055
Os8 0.00107 -0.00006 0.00032
Os9 -0.00222 0.00075 -0.00113
Os10 0.29293 -0.00596 0.00472
Os11 0.00362 -0.00218 -0.00021
Os12 -0.00385 -0.00180 -0.00657
Os13 -0.00208 0.00076 -0.00304
Os14 -0.00496 0.00083 -0.00033
Os15 0.00038 0.00267 -0.00041
Os16 -0.00144 0.00047 -0.00084
Os17 -0.00061 -0.00151 -0.00037
Os18 0.00139 -0.00293 0.00043
Os19 -0.00328 0.00113 -0.00048
Os20 0.00728 -0.00136 -0.00841
Os21 -0.02206 0.00174 -0.02341
Os22 -0.00111 -0.00157 0.00090
Os23 -0.07754 0.00701 -0.04907
Os24 -0.01125 0.00363 0.00277
Os25 0.00114 0.00243 -0.00093
Os26 -0.00096 -0.00168 0.00001
Os27 0.00265 -0.00024 -0.00036
Os28 -0.00518 -0.00039 -0.00048
Os29 0.00172 -0.00616 -0.00024
Os30 -0.00384 -0.00051 0.00221
Os31 0.00031 -0.00028 0.00675
Os32 0.00355 0.00315 0.00152
Os33 -0.06216 -0.00269 0.04890
Os34 -0.00387 0.00221 0.00050
Os35 -0.00986 0.00048 -0.00080
Os36 -0.00127 -0.00072 -0.00154
Os37 0.00225 0.00240 -0.00048
Os38 -0.00172 0.00020 0.00102
Os39 0.00034 -0.00031 -0.00043
Os40 0.00328 -0.00166 0.01473

Os10 moved by -0.00167 0.00000 0.01491
Pd1 0.00045 0.00104 0.00024
Pd2 -0.00235 -0.00355 -0.00034
Pd3 0.00008 -0.00041 -0.00020
Pd4 -0.00047 -0.00440 -0.00032
Pd5 -0.00061 -0.00326 0.00183
Pd6 -0.03347 0.00195 0.00363
Pd7 0.00022 0.00229 -0.00028
Pd8 -0.00262 0.00121 -0.00025
Pd9 -0.00016 -0.00083 0.00002
Pd10 -0.00121 0.00277 -0.00023
Pd11 0.00455 -0.00311 0.00431
Pd12 0.00037 0.00142 0.00007
Pd13 -0.00247 -0.00135 -0.00041
Pd14 -0.00010 -0.00155 -0.00046
Pd15 0.00023 0.00058 -0.00015
Pd16 0.00029 0.00240 -0.00063
Pd17 0.00297 -0.00079 0.00337
Pd18 -0.00011 -0.00081 0.00019
Pd19 -0.00122 0.00512 -0.00096
Pd20 -0.00026 -0.00098 0.00040
Pd21 0.00024 0.00179 0.00001
Pd22 -0.00087 -0.00171 0.00015
Pd23 -0.00259 0.00365 -0.00012
Pd24 -0.00268 -0.00303 0.00464
Os1 0.00046 0.00081 -0.00040
Os2 -0.00376 -0.00065 0.00218
Os3 0.00018 -0.00016 0.00013
Os4 -0.00100 -0.00095 0.00029
Os5 -0.00020 0.00370 0.00054
Os6 -0.00018 -0.00175 0.00135
Os7 -0.00187 0.00063 -0.00063
Os8 -0.00019 -0.00003 0.00001
Os9 -0.00234 0.00106 -0.00165
Os10 0.02823 0.00179 -0.23973
Os11 -0.00121 -0.00222 0.00096
Os12 0.00897 -0.00160 0.01398
Os13 0.00488 0.00068 0.00028
Os14 0.00271 0.00080 0.00006
Os15 0.00027 0.00258 -0.00030
Os16 0.00138 0.00054 -0.00046
Os17 -0.00129 -0.00148 0.00047
Os18 0.00128 -0.00302 0.00037
Os19 -0.00287 0.00117 -0.00095
Os20 -0.00993 -0.00182 0.02525
Os21 0.04715 0.00113 0.02724
Os22 -0.00121 -0.00160 0.00090
Os23 0.02792 0.00386 0.02086
Os24 0.00177 0.00358 0.00403
Os25 0.00287 0.00252 0.00002
Os26 -0.00098 -0.00155 0.00029
Os27 0.00089 -0.00017 -0.00059
Os28 -0.00172 -0.00050 0.00067
Os29 0.00037 -0.00603 -0.00069
Os30 -0.00455 -0.00057 0.00153
Os31 -0.00695 -0.00156 0.06670
Os32 -0.00091 0.00321 -0.00058
Os33 -0.04955 -0.00330 0.03243
Os34 -0.00436 0.00229 -0.00316
Os35 -0.00022 0.00044 -0.00116
Os36 -0.00084 -0.00080 -0.00121
Os37 0.00034 0.00237 0.00052
Os38 -0.00002 0.00025 0.00110
Os39 0.00058 -0.00015 0.00008
Os40 0.00765 -0.00193 0.03476

Os10 moved by 0.00167 0.00000 -0.01491
Pd1 0.00021 0.00096 -0.00003
Pd2 -0.00263 -0.00337 -0.00009
Pd3 0.00032 -0.00049 -0.00010
Pd4 -0.00068 -0.00413 0.00063
Pd5 0.00720 -0.00308 -0.00162
Pd6 0.03702 0.00189 -0.00691
Pd7 0.00007 0.00238 -0.00045
Pd8 -0.00223 0.00137 -0.00027
Pd9 -0.00033 -0.00069 0.00006
Pd10 -0.00003 0.00258 -0.00017
Pd11 -0.00367 -0.00321 -0.00442
Pd12 0.00027 0.00143 0.00000
Pd13 -0.00278 -0.00130 -0.00036
Pd14 0.00046 -0.00152 -0.00040
Pd15 -0.00146 0.00061 -0.00037
Pd16 0.00017 0.00238 0.00178
Pd17 0.00041 -0.00072 -0.00025
Pd18 0.00036 -0.00065 0.00026
Pd19 -0.00130 0.00494 -0.00011
Pd20 -0.00013 -0.00109 0.00035
Pd21 0.00023 0.00158 -0.00014
Pd22 -0.00018 -0.00188 -0.00065
Pd23 0.00185 0.00363 0.00061
Pd24 0.00586 -0.00309 -0.00443
Os1 0.00053 0.00094 0.00063
Os2 0.00424 -0.00054 -0.00145
Os3 -0.00038 -0.00008 0.00017
Os4 0.00181 -0.00101 -0.00032
Os5 0.00054 0.00371 0.00005
Os6 0.00018 -0.00165 -0.00114
Os7 -0.00040 0.00076 0.00074
Os8 0.00040 0.00010 0.00017
Os9 -0.00245 0.00052 -0.00162
Os10 -0.02789 0.00230 0.24024
Os11 0.00094 -0.00206 -0.00108
Os12 -0.00881 -0.00147 -0.01287
Os13 -0.00650 0.00075 -0.00200
Os14 -0.00044 0.00078 0.00069
Os15 0.00044 0.00272 -0.00008
Os16 -0.00051 0.00036 -0.00026
Os17 -0.00035 -0.00152 -0.00111
Os18 0.00092 -0.00295 0.00063
Os19 -0.00416 0.00111 -0.00013
Os20 0.01086 -0.00204 -0.03156
Os21 -0.04023 0.00109 -0.02406
Os22 -0.00036 -0.00159 -0.00085
Os23 -0.02562 0.00384 -0.01933
Os24 -0.00312 0.00363 -0.00427
Os25 -0.00097 0.00246 -0.00050
Os26 -0.00119 -0.00162 0.00040
Os27 0.00028 -0.00024 -0.00042
Os28 -0.00075 -0.00041 0.00025
Os29 0.00059 -0.00623 -0.00006
Os30 -0.00338 -0.00034 0.00164
Os31 0.01286 -0.00143 -0.06751
Os32 0.00055 0.00312 0.00023
Os33 0.05385 -0.00342 -0.03069
Os34 0.00380 0.00201 0.00322
Os35 0.00158 0.00055 0.00078
Os36 -0.00229 -0.00056 -0.00139
Os37 0.00026 0.00245 -0.00034
Os38 -0.00216 0.00011 -0.00033
Os39 0.00035 -0.00036 -0.00026
Os40 -0.00200 -0.00232 -0.02911

Os11 moved by 0.01499 -0.00058 0.00000
Pd1 0.00034 0.00096 0.00022
Pd2 -0.00252 -0.00346 0.00001
Pd3 0.00040 -0.00039 -0.00011
Pd4 -0.00055 -0.00426 0.00002
Pd5 0.00326 -0.00317 -0.00014
Pd6 0.00144 0.00192 -0.00149
Pd7 0.00017 0.00232 -0.00043
Pd8 -0.00212 0.00129 0.00011
Pd9 -0.00031 -0.00080 0.00025
Pd10 -0.00056 0.00265 -0.00018
Pd11 0.00051 -0.00319 0.00001
Pd12 0.00016 0.00140 -0.00003
Pd13 -0.00239 -0.00132 -0.00098
Pd14 0.00020 -0.00153 -0.00041
Pd15 -0.00080 0.00066 -0.00039
Pd16 -0.00005 0.00246 0.00084
Pd17 0.00250 -0.00079 0.00150
Pd18 0.00012 -0.00070 0.00029
Pd19 -0.00152 0.00504 -0.00058
Pd20 0.00008 -0.00105 0.00049
Pd21 0.00044 0.00167 -0.00041
Pd22 -0.00049 -0.00183 -0.00011
Pd23 -0.00004 0.00366 0.00001
Pd24 0.00004 -0.00311 -0.00015
Os1 0.00550 -0.00001 -0.00705
Os2 0.00531 -0.00062 0.00236
Os3 0.00142 -0.00009 -0.00235
Os4 0.00941 -0.00084 -0.00840
Os5 -0.00376 0.00379 -0.00068
Os6 0.00591 -0.00148 0.00843
Os7 -0.00123 0.00073 0.00377
Os8 0.00711 0.00000 0.00065
Os9 -0.00073 0.00075 -0.00027
Os10 -0.00312 0.00209 -0.00113
Os11 -0.30398 0.00648 -0.00004
Os12 0.00121 -0.00140 0.00060
Os13 0.01146 0.00055 0.00553
Os14 0.07026 -0.00165 -0.03253
Os15 0.00140 0.00271 -0.00036
Os16 0.06242 -0.00214 0.04706
Os17 0.01203 -0.00161 -0.00563
Os18 0.00110 -0.00306 0.00194
Os19 -0.00708 0.00102 -0.00139
Os20 -0.00027 -0.00192 -0.00075
Os21 0.00474 0.00114 0.00240
Os22 0.00507 -0.00244 -0.00471
Os23 0.01307 0.00388 0.00025
Os24 -0.00074 0.00362 -0.00068
Os25 0.02963 0.00194 0.04326
Os26 -0.00500 -0.00172 -0.00184
Os27 0.05782 -0.00077 -0.04708
Os28 -0.00075 -0.00051 0.00037
Os29 0.01230 -0.00596 0.00095
Os30 -0.00427 -0.00035 0.00277
Os31 0.00110 -0.00150 -0.00262
Os32 0.00382 0.00217 -0.00513
Os33 0.00116 -0.00338 0.00193
Os34 0.00263 0.00223 -0.00168
Os35 0.00072 0.00043 0.00148
Os36 -0.00160 -0.00071 0.00016
Os37 -0.00042 0.00237 -0.00150
Os38 0.00165 0.00015 0.00169
Os39 0.00207 -0.00021 -0.00094
Os40 0.00436 -0.00211 0.00277

Os11 moved by -0.01499 0.00058 0.00000
Pd1 0.00032 0.00105 -0.00002
Pd2 -0.00246 -0.00346 -0.00046
Pd3 -0.00001 -0.00052 -0.00017
Pd4 -0.00062 -0.00427 0.00027
Pd5 0.00325 -0.00317 0.00032
Pd6 0.00305 0.00192 -0.00186
Pd7 0.00014 0.00234 -0.00029
Pd8 -0.00270 0.00129 -0.00064
Pd9 -0.00016 -0.00071 -0.00018
Pd10 -0.00071 0.00269 -0.00022
Pd11 0.00041 -0.00313 -0.00003
Pd12 0.00047 0.00144 0.00012
Pd13 -0.00288 -0.00133 0.00021
Pd14 0.00017 -0.00154 -0.00046
Pd15 -0.00039 0.00054 -0.00016
Pd16 0.00053 0.00233 0.00031
Pd17 0.00108 -0.00072 0.00195
Pd18 0.00013 -0.00076 0.00016
Pd19 -0.00099 0.00502 -0.00050
Pd20 -0.00048 -0.00103 0.00027
Pd21 0.00004 0.00170 0.00027
Pd22 -0.00058 -0.00176 -0.00040
Pd23 -0.00051 0.00363 0.00048
Pd24 0.00313 -0.00299 0.00028
Os1 -0.00444 0.00179 0.00592
Os2 -0.00515 -0.00059 -0.00114
Os3 -0.00154 -0.00016 0.00262
Os4 -0.00882 -0.00111 0.00846
Os5 0.00413 0.00363 0.00127
Os6 -0.00563 -0.00194 -0.00820
Os7 -0.00109 0.00067 -0.00361
Os8 -0.00687 0.00006 -0.00052
Os9 -0.00409 0.00083 -0.00300
Os10 0.00431 0.00202 0.00187
Os11 0.30339 -0.01077 -0.00024
Os12 -0.00139 -0.00166 0.00001
Os13 -0.01332 0.00089 -0.00719
Os14 -0.07584 0.00348 0.03535
Os15 -0.00061 0.00260 -0.00001
Os16 -0.05517 0.00279 -0.04477
Os17 -0.01347 -0.00138 0.00496
Os18 0.00100 -0.00290 -0.00098
Os19 0.00005 0.00124 0.00028
Os20 0.00075 -0.00195 -0.00122
Os21 0.00370 0.00108 0.00124
Os22 -0.00688 -0.00078 0.00526
Os23 -0.01216 0.00382 0.00094
Os24 -0.00045 0.00358 0.00053
Os25 -0.03019 0.00308 -0.04588
Os26 0.00285 -0.00146 0.00250
Os27 -0.05216 0.00031 0.04384
Os28 -0.00149 -0.00039 0.00049
Os29 -0.01142 -0.00631 -0.00160
Os30 -0.00362 -0.00057 0.00044
Os31 0.00478 -0.00149 0.00233
Os32 -0.00429 0.00416 0.00499
Os33 0.00060 -0.00334 -0.00003
Os34 -0.00344 0.00208 0.00185
Os35 0.00075 0.00056 -0.00171
Os36 -0.00157 -0.00065 -0.00274
Os37 0.00114 0.00245 0.00167
Os38 -0.00368 0.00021 -0.00084
Os39 -0.00123 -0.00030 0.00069
Os40 0.00233 -0.00216 -0.00312

Os11 moved by -0.00167 0.00000 0.01491
Pd1 0.00030 0.00093 0.00013
Pd2 -0.00264 -0.00336 -0.00033
Pd3 0.00036 -0.00045 -0.00008
Pd4 -0.00057 -0.00419 0.00002
Pd5 0.00315 -0.00311 -0.00004
Pd6 0.00193 0.00190 -0.00177
Pd7 0.00015 0.00233 -0.00030
Pd8 -0.00252 0.00125 -0.00017
Pd9 -0.00030 -0.00079 0.00004
Pd10 -0.00059 0.00262 -0.00012
Pd11 0.00038 -0.00321 -0.00018
Pd12 0.00033 0.00141 0.00000
Pd13 -0.00272 -0.00133 -0.00015
Pd14 0.00020 -0.00151 -0.00042
Pd15 -0.00065 0.00067 -0.00021
Pd16 0.00031 0.00241 0.00050
Pd17 0.00158 -0.00074 0.00179
Pd18 0.00019 -0.00068 0.00025
Pd19 -0.00153 0.00500 -0.00037
Pd20 -0.00006 -0.00106 0.00037
Pd21 0.00018 0.00163 -0.00017
Pd22 -0.00053 -0.00182 -0.00035
Pd23 -0.00025 0.00366 0.00043
Pd24 0.00141 -0.00304 0.00026
Os1 -0.00315 0.00097 0.04588
Os2 -0.00011 -0.00048 -0.00087
Os3 -0.00090 -0.00019 -0.00253
Os4 -0.00876 -0.00093 0.01001
Os5 0.00091 0.00369 0.00068
Os6 0.00844 -0.00182 0.01153
Os7 -0.00125 0.00062 -0.00301
Os8 -0.00054 -0.00004 -0.00112
Os9 -0.00193 0.00074 -0.00240
Os10 0.00114 0.00196 0.00157
Os11 0.03361 -0.00209 -0.30210
Os12 -0.00156 -0.00164 0.00050
Os13 -0.00492 0.00087 0.00103
Os14 -0.04191 0.00067 0.02621
Os15 0.00083 0.00265 -0.00023
Os16 0.04006 0.00052 0.03594
Os17 0.00235 -0.00138 0.00377
Os18 0.00158 -0.00293 0.00116
Os19 -0.00360 0.00116 0.00027
Os20 0.00109 -0.00195 -0.00196
Os21 0.00440 0.00112 0.00241
Os22 -0.00507 -0.00146 0.04087
Os23 0.00048 0.00385 -0.00049
Os24 0.00401 0.00347 -0.00268
Os25 0.04108 0.00253 0.03641
Os26 -0.00128 -0.00163 0.00070
Os27 -0.05035 -0.00021 0.02749
Os28 -0.00419 -0.00047 -0.00241
Os29 0.00104 -0.00619 -0.00222
Os30 -0.00442 -0.00041 0.00114
Os31 0.00287 -0.00155 0.00011
Os32 -0.00820 0.00311 0.06290
Os33 0.00139 -0.00333 0.00273
Os34 0.00052 0.00221 0.00123
Os35 0.00149 0.00042 0.00367
Os36 -0.00231 -0.00063 -0.00151
Os37 -0.00116 0.00241 0.00381
Os38 -0.00317 0.00018 0.00207
Os39 0.00060 -0.00024 0.00042
Os40 0.00279 -0.00210 -0.00012

Os11 moved by 0.00167 0.00000 -0.01491
Pd1 0.00035 0.00108 0.00007
Pd2 -0.00235 -0.00356 -0.00011
Pd3 0.00004 -0.00046 -0.00021
Pd4 -0.00060 -0.00434 0.00028
Pd5 0.00336 -0.00323 0.00025
Pd6 0.00258 0.00193 -0.00158
Pd7 0.00015 0.00232 -0.00041
Pd8 -0.00233 0.00134 -0.00034
Pd9 -0.00019 -0.00073 0.00003
Pd10 -0.00068 0.00272 -0.00028
Pd11 0.00055 -0.00310 0.00015
Pd12 0.00031 0.00144 0.00009
Pd13 -0.00254 -0.00133 -0.00062
Pd14 0.00016 -0.00156 -0.00045
Pd15 -0.00055 0.00052 -0.00033
Pd16 0.00018 0.00236 0.00065
Pd17 0.00199 -0.00076 0.00165
Pd18 0.00006 -0.00078 0.00021
Pd19 -0.00099 0.00505 -0.00070
Pd20 -0.00033 -0.00102 0.00039
Pd21 0.00031 0.00174 0.00003
Pd22 -0.00053 -0.00176 -0.00016
Pd23 -0.00031 0.00363 0.00005
Pd24 0.00177 -0.00307 -0.00009
Os1 0.00352 0.00079 -0.04069
Os2 0.00022 -0.00072 0.00200
Os3 0.00119 -0.00005 0.00268
Os4 0.00920 -0.00104 -0.00955
Os5 -0.00042 0.00372 -0.00004
Os6 -0.00808 -0.00158 -0.01073
Os7 -0.00149 0.00077 0.00285
Os8 0.00076 0.00011 0.00134
Os9 -0.00287 0.00084 -0.00083
Os10 0.00008 0.00216 -0.00084
Os11 -0.03431 -0.00218 0.30313
Os12 0.00137 -0.00142 -0.00006
Os13 0.00395 0.00056 -0.00260
Os14 0.04196 0.00092 -0.02549
Os15 -0.00002 0.00266 -0.00017
Os16 -0.03674 0.00038 -0.03611
Os17 -0.00464 -0.00162 -0.00460
Os18 0.00068 -0.00304 -0.00024
Os19 -0.00349 0.00111 -0.00136
Os20 -0.00063 -0.00192 -0.00001
Os21 0.00404 0.00110 0.00123
Os22 0.00395 -0.00173 -0.04642
Os23 0.00025 0.00385 0.00175
Os24 -0.00489 0.00375 0.00265
Os25 -0.04081 0.00245 -0.03738
Os26 -0.00092 -0.00154 -0.00002
Os27 0.05348 -0.00020 -0.02869
Os28 0.00170 -0.00044 0.00328
Os29 -0.00007 -0.00607 0.00152
Os30 -0.00351 -0.00049 0.00205
Os31 0.00292 -0.00144 -0.00035
Os32 0.00777 0.00322 -0.06318
Os33 0.00042 -0.00339 -0.00082
Os34 -0.00119 0.00210 -0.00112
Os35 -0.00020 0.00057 -0.00452
Os36 -0.00081 -0.00073 -0.00104
Os37 0.00209 0.00241 -0.00406
Os38 0.00096 0.00017 -0.00126
Os39 0.00032 -0.00028 -0.00070
Os40 0.00384 -0.00217 -0.00016

Os12 moved by 0.01499 -0.00058 0.00000
Pd1 0.00069 0.00105 -0.00007
Pd2 -0.00219 -0.00348 -0.00043
Pd3 0.00037 -0.00047 0.00005
Pd4 -0.00082 -0.00426 0.00039
Pd5 0.00331 -0.00313 0.00059
Pd6 0.00627 0.00201 -0.00091
Pd7 -0.00011 0.00231 -0.00035
Pd8 -0.00247 0.00128 -0.00037
Pd9 -0.00047 -0.00076 0.00015
Pd10 -0.00011 0.00270 -0.00022
Pd11 0.00135 -0.00312 0.00029
Pd12 0.00052 0.00145 0.00002
Pd13 -0.00236 -0.00135 -0.00044
Pd14 0.00028 -0.00161 -0.00067
Pd15 -0.00021 0.00065 -0.00011
Pd16 0.00100 0.00238 0.00030
Pd17 0.00419 -0.00079 0.00326
Pd18 -0.00025 -0.00080 0.00013
Pd19 -0.00109 0.00503 -0.00054
Pd20 -0.00020 -0.00097 0.00054
Pd21 0.00011 0.00178 0.00008
Pd22 -0.00063 -0.00185 -0.00038
Pd23 -0.00216 0.00359 -0.00032
Pd24 0.01091 -0.00317 -0.00332
Os1 0.01312 0.00091 0.00293
Os2 0.00035 -0.00165 -0.00632
Os3 0.03088 -0.00052 0.04783
Os4 -0.00006 -0.00089 -0.00018
Os5 0.00120 0.00376 0.00106
Os6 -0.00439 -0.00167 0.00091
Os7 -0.00306 0.00070 0.00027
Os8 0.00014 -0.00002 0.00070
Os9 -0.00296 0.00084 -0.00182
Os10 0.00429 0.00207 0.00968
Os11 0.00111 -0.00204 -0.00138
Os12 -0.33110 0.00762 -0.00460
Os13 0.08457 -0.00219 -0.03741
Os14 0.01315 0.00063 0.00465
Os15 -0.00020 0.00269 -0.00079
Os16 0.00179 0.00050 0.00004
Os17 -0.00467 -0.00146 -0.00125
Os18 0.00534 -0.00305 0.00046
Os19 -0.00462 0.00125 -0.00054
Os20 0.00128 -0.00189 -0.00725
Os21 0.00427 0.00108 0.00268
Os22 0.00474 -0.00157 0.00111
Os23 -0.00036 0.00277 -0.00046
Os24 0.00925 0.00382 -0.00964
Os25 0.00233 0.00246 -0.00145
Os26 -0.00093 -0.00156 0.00042
Os27 -0.00209 -0.00019 -0.00086
Os28 -0.00043 -0.00044 0.00055
Os29 0.00095 -0.00626 0.00017
Os30 -0.00442 -0.00056 0.00191
Os31 0.06964 -0.00219 -0.03971
Os32 0.00042 0.00317 -0.00009
Os33 0.00396 -0.00435 -0.00419
Os34 0.00004 0.00203 0.00149
Os35 0.00353 0.00055 -0.00146
Os36 -0.00169 -0.00076 -0.00176
Os37 0.00078 0.00244 -0.00084
Os38 -0.00149 0.00018 -0.00022
Os39 -0.00014 -0.00017 -0.00074
Os40 0.08958 -0.00449 0.04844

Os12 moved by -0.01499 0.00058 0.00000
Pd1 -0.00002 0.00095 0.00028
Pd2 -0.00279 -0.00345 -0.00002
Pd3 0.00003 -0.00044 -0.00034
Pd4 -0.00034 -0.00426 -0.00010
Pd5 0.00318 -0.00321 -0.00043
Pd6 -0.00184 0.00182 -0.00251
Pd7 0.00041 0.00235 -0.00036
Pd8 -0.00237 0.00130 -0.00016
Pd9 0.00000 -0.00076 -0.00007
Pd10 -0.00116 0.00265 -0.00017
Pd11 -0.00046 -0.00319 -0.00028
Pd12 0.00012 0.00140 0.00007
Pd13 -0.00290 -0.00130 -0.00031
Pd14 0.00008 -0.00147 -0.00020
Pd15 -0.00097 0.00054 -0.00044
Pd16 -0.00049 0.00239 0.00082
Pd17 -0.00067 -0.00072 0.00025
Pd18 0.00050 -0.00066 0.00032
Pd19 -0.00141 0.00503 -0.00053
Pd20 -0.00020 -0.00111 0.00020
Pd21 0.00037 0.00160 -0.00022
Pd22 -0.00043 -0.00173 -0.00012
Pd23 0.00158 0.00369 0.00081
Pd24 -0.00778 -0.00294 0.00346
Os1 -0.01238 0.00085 -0.00279
Os2 -0.00015 0.00046 0.00715
Os3 -0.02810 0.00024 -0.04534
Os4 0.00088 -0.00105 0.00023
Os5 -0.00084 0.00365 -0.00045
Os6 0.00448 -0.00174 -0.00065
Os7 0.00078 0.00070 -0.00021
Os8 0.00004 0.00009 -0.00058
Os9 -0.00185 0.00075 -0.00145
Os10 -0.00323 0.00205 -0.00905
Os11 -0.00149 -0.00223 0.00127
Os12 0.33209 -0.01068 0.00581
Os13 -0.07746 0.00340 0.03389
Os14 -0.01082 0.00096 -0.00389
Os15 0.00092 0.00262 0.00039
Os16 -0.00076 0.00039 -0.00077
Os17 0.00298 -0.00154 0.00060
Os18 -0.00315 -0.00291 0.00059
Os19 -0.00236 0.00102 -0.00054
Os20 -0.00076 -0.00198 0.00537
Os21 0.00419 0.00114 0.00091
Os22 -0.00632 -0.00162 -0.00106
Os23 0.00107 0.00490 0.00289
Os24 -0.00978 0.00337 0.00950
Os25 -0.00067 0.00252 0.00106
Os26 -0.00129 -0.00160 0.00024
Os27 0.00327 -0.00022 -0.00017
Os28 -0.00197 -0.00047 0.00036
Os29 -0.00004 -0.00600 -0.00086
Os30 -0.00346 -0.00036 0.00132
Os31 -0.06869 -0.00077 0.04189
Os32 -0.00077 0.00317 -0.00026
Os33 -0.00217 -0.00237 0.00591
Os34 -0.00085 0.00227 -0.00154
Os35 -0.00197 0.00044 0.00107
Os36 -0.00145 -0.00061 -0.00083
Os37 -0.00016 0.00238 0.00096
Os38 -0.00060 0.00017 0.00100
Os39 0.00099 -0.00034 0.00052
Os40 -0.09053 0.00047 -0.05241

Os12 moved by -0.00167 0.00000 0.01491
Pd1 0.00031 0.00102 0.00023
Pd2 -0.00244 -0.00338 -0.00022
Pd3 0.00020 -0.00042 -0.00052
Pd4 -0.00036 -0.00428 0.00025
Pd5 0.00367 -0.00319 0.00011
Pd6 0.00367 0.00194 0.00105
Pd7 0.00022 0.00234 -0.00037
Pd8 -0.00274 0.00130 -0.00027
Pd9 -0.00020 -0.00079 0.00009
Pd10 -0.00091 0.00267 -0.00025
Pd11 -0.00005 -0.00320 0.00032
Pd12 0.00024 0.00139 0.00004
Pd13 -0.00255 -0.00132 -0.00053
Pd14 0.00006 -0.00147 -0.00036
Pd15 -0.00057 0.00065 -0.00004
Pd16 0.00079 0.00237 0.00056
Pd17 0.00152 -0.00084 0.00019
Pd18 0.00018 -0.00072 0.00012
Pd19 -0.00124 0.00498 -0.00022
Pd20 -0.00015 -0.00110 0.00015
Pd21 0.00028 0.00164 0.00001
Pd22 -0.00061 -0.00181 -0.00015
Pd23 -0.00054 0.00360 0.00024
Pd24 0.00181 -0.00305 -0.00146
Os1 -0.00215 0.00083 -0.00229
Os2 -0.00370 -0.00041 0.05824
Os3 0.04572 -0.00019 0.03947
Os4 0.00357 -0.00104 -0.00237
Os5 0.00124 0.00371 0.00022
Os6 0.00054 -0.00178 0.00034
Os7 -0.00027 0.00066 -0.00067
Os8 -0.00045 0.00006 0.00052
Os9 -0.00280 0.00079 -0.00169
Os10 0.00680 0.00203 0.01321
Os11 0.00002 -0.00223 0.00043
Os12 0.03175 -0.00152 -0.32219
Os13 -0.04590 0.00068 0.02715
Os14 -0.00334 0.00083 0.00480
Os15 -0.00027 0.00269 0.00030
Os16 0.00034 0.00054 -0.00013
Os17 -0.00091 -0.00159 -0.00078
Os18 0.00119 -0.00290 0.00067
Os19 -0.00282 0.00123 -0.00050
Os20 -0.00208 -0.00202 0.00290
Os21 0.00270 0.00123 0.00087
Os22 0.00116 -0.00158 -0.00154
Os23 -0.00419 0.00393 0.05120
Os24 -0.00764 0.00372 0.00846
Os25 -0.00033 0.00250 -0.00232
Os26 -0.00135 -0.00163 -0.00001
Os27 -0.00061 -0.00023 -0.00117
Os28 -0.00159 -0.00044 -0.00001
Os29 0.00024 -0.00620 0.00054
Os30 -0.00403 -0.00058 0.00166
Os31 -0.05384 -0.00157 0.03306
Os32 0.00042 0.00323 0.00073
Os33 -0.00423 -0.00336 0.05477
Os34 -0.00067 0.00210 0.00254
Os35 0.00200 0.00048 0.00164
Os36 -0.00134 -0.00058 -0.00101
Os37 0.00135 0.00244 -0.00075
Os38 -0.00102 0.00013 0.00100
Os39 0.00024 -0.00021 -0.00024
Os40 0.04568 -0.00208 0.03398

Os12 moved by 0.00167 0.00000 -0.01491
Pd1 0.00035 0.00098 -0.00002
Pd2 -0.00254 -0.00355 -0.00023
Pd3 0.00019 -0.00048 0.00023
Pd4 -0.00080 -0.00424 0.00004
Pd5 0.00287 -0.00315 0.00012
Pd6 0.00095 0.00189 -0.00434
Pd7 0.00008 0.00232 -0.00033
Pd8 -0.00210 0.00128 -0.00024
Pd9 -0.00028 -0.00072 -0.00002
Pd10 -0.00037 0.00268 -0.00015
Pd11 0.00095 -0.00312 -0.00036
Pd12 0.00040 0.00146 0.00004
Pd13 -0.00271 -0.00133 -0.00023
Pd14 0.00030 -0.00160 -0.00051
Pd15 -0.00062 0.00054 -0.00050
Pd16 -0.00028 0.00241 0.00056
Pd17 0.00204 -0.00067 0.00328
Pd18 0.00007 -0.00074 0.00033
Pd19 -0.00127 0.00507 -0.00087
Pd20 -0.00024 -0.00098 0.00060
Pd21 0.00021 0.00173 -0.00016
Pd22 -0.00045 -0.00177 -0.00035
Pd23 -0.00007 0.00367 0.00023
Pd24 0.00164 -0.00306 0.00174
Os1 0.00299 0.00093 0.00240
Os2 0.00295 -0.00080 -0.05167
Os3 -0.04380 -0.00007 -0.03875
Os4 -0.00292 -0.00091 0.00243
Os5 -0.00081 0.00371 0.00037
Os6 -0.00041 -0.00164 -0.00007
Os7 -0.00216 0.00073 0.00074
Os8 0.00068 0.00001 -0.00036
Os9 -0.00200 0.00079 -0.00157
Os10 -0.00595 0.00208 -0.01307
Os11 -0.00028 -0.00205 -0.00049
Os12 -0.03186 -0.00153 0.32197
Os13 0.04773 0.00076 -0.02898
Os14 0.00461 0.00075 -0.00398
Os15 0.00104 0.00261 -0.00069
Os16 0.00072 0.00035 -0.00054
Os17 -0.00079 -0.00141 0.00008
Os18 0.00096 -0.00306 0.00035
Os19 -0.00421 0.00104 -0.00058
Os20 0.00225 -0.00185 -0.00434
Os21 0.00579 0.00099 0.00276
Os22 -0.00282 -0.00161 0.00158
Os23 0.00542 0.00377 -0.05510
Os24 0.00719 0.00349 -0.00899
Os25 0.00163 0.00249 0.00204
Os26 -0.00093 -0.00154 0.00067
Os27 0.00196 -0.00018 0.00015
Os28 -0.00088 -0.00047 0.00094
Os29 0.00068 -0.00606 -0.00127
Os30 -0.00382 -0.00033 0.00155
Os31 0.05789 -0.00141 -0.03309
Os32 -0.00076 0.00311 -0.00107
Os33 0.00603 -0.00336 -0.05271
Os34 0.00004 0.00222 -0.00205
Os35 -0.00057 0.00051 -0.00205
Os36 -0.00181 -0.00078 -0.00154
Os37 -0.00072 0.00238 0.00086
Os38 -0.00109 0.00022 -0.00017
Os39 0.00065 -0.00031 -0.00004
Os40 -0.04092 -0.00219 -0.03462

Os13 moved by 0.01499 -0.00058 0.00000
Pd1 0.00027 0.00105 0.00015
Pd2 -0.00266 -0.00348 -0.00030
Pd3 0.00016 -0.00045 -0.00018
Pd4 -0.00046 -0.00425 -0.00008
Pd5 0.00342 -0.00320 0.00041
Pd6 0.00693 0.00192 0.00009
Pd7 0.00012 0.00235 -0.00033
Pd8 -0.00229 0.00128 -0.00051
Pd9 -0.00020 -0.00078 -0.00007
Pd10 -0.00073 0.00264 -0.00025
Pd11 0.00101 -0.00309 -0.00013
Pd12 0.00038 0.00141 0.00004
Pd13 -0.00287 -0.00126 -0.00032
Pd14 0.00023 -0.00152 -0.00049
Pd15 -0.00062 0.00057 -0.00022
Pd16 0.00005 0.00231 0.00006
Pd17 0.00310 -0.00069 0.00127
Pd18 0.00017 -0.00077 0.00032
Pd19 -0.00163 0.00501 -0.00067
Pd20 -0.00050 -0.00111 0.00047
Pd21 0.00029 0.00168 0.00001
Pd22 -0.00038 -0.00176 -0.00004
Pd23 0.00006 0.00369 0.00044
Pd24 0.00138 -0.00298 0.00120
Os1 0.00130 0.00083 0.00332
Os2 0.00890 -0.00044 -0.00532
Os3 0.00530 -0.00107 -0.00225
Os4 0.00534 -0.00058 0.00869
Os5 0.00040 0.00376 -0.00051
Os6 0.00591 -0.00176 0.00018
Os7 -0.00485 0.00064 0.00041
Os8 0.00214 0.00002 0.00078
Os9 -0.00216 0.00078 -0.00145
Os10 0.00195 0.00216 0.00616
Os11 0.01242 -0.00213 -0.00321
Os12 0.07662 -0.00411 -0.03676
Os13 -0.29354 0.00909 0.00194
Os14 0.05167 -0.00161 0.04112
Os15 0.00413 0.00260 0.00057
Os16 0.00043 0.00045 0.00011
Os17 0.00162 -0.00145 -0.00124
Os18 -0.00342 -0.00298 -0.00035
Os19 -0.00423 0.00113 -0.00065
Os20 0.00248 -0.00193 -0.00204
Os21 0.00380 0.00107 0.00037
Os22 -0.00056 -0.00151 -0.00020
Os23 0.02781 0.00325 0.04372
Os24 0.00481 0.00290 -0.00389
Os25 0.05298 0.00192 -0.04364
Os26 -0.00119 -0.00165 -0.00004
Os27 0.01211 -0.00021 0.00112
Os28 -0.00463 -0.00058 -0.00034
Os29 -0.00169 -0.00606 0.00010
Os30 -0.00333 -0.00035 0.00151
Os31 0.00789 -0.00148 -0.00461
Os32 0.00338 0.00319 0.00186
Os33 0.00182 -0.00341 -0.00010
Os34 0.00291 0.00120 -0.00651
Os35 0.00139 0.00034 -0.00287
Os36 -0.00212 -0.00070 -0.00043
Os37 0.00052 0.00244 -0.00047
Os38 -0.00124 0.00022 0.00130
Os39 0.00098 -0.00026 -0.00063
Os40 0.01674 -0.00223 0.00338

Os13 moved by -0.01499 0.00058 0.00000
Pd1 0.00039 0.00096 0.00005
Pd2 -0.00233 -0.00345 -0.00015
Pd3 0.00024 -0.00045 -0.00011
Pd4 -0.00071 -0.00428 0.00038
Pd5 0.00311 -0.00315 -0.00022
Pd6 -0.00233 0.00192 -0.00338
Pd7 0.00019 0.00231 -0.00038
Pd8 -0.00255 0.00130 -0.00002
Pd9 -0.00027 -0.00073 0.00015
Pd10 -0.00055 0.00271 -0.00015
Pd11 -0.00007 -0.00322 0.00011
Pd12 0.00026 0.00144 0.00004
Pd13 -0.00238 -0.00139 -0.00046
Pd14 0.00013 -0.00156 -0.00038
Pd15 -0.00059 0.00062 -0.00032
Pd16 0.00046 0.00247 0.00106
Pd17 0.00051 -0.00082 0.00218
Pd18 0.00009 -0.00069 0.00013
Pd19 -0.00089 0.00505 -0.00041
Pd20 0.00010 -0.00097 0.00028
Pd21 0.00019 0.00169 -0.00014
Pd22 -0.00068 -0.00182 -0.00046
Pd23 -0.00060 0.00360 0.00005
Pd24 0.00184 -0.00312 -0.00103
Os1 -0.00051 0.00093 -0.00309
Os2 -0.00898 -0.00076 0.00646
Os3 -0.00540 0.00084 0.00134
Os4 -0.00423 -0.00138 -0.00872
Os5 -0.00008 0.00365 0.00109
Os6 -0.00580 -0.00165 0.00008
Os7 0.00254 0.00076 -0.00030
Os8 -0.00191 0.00004 -0.00065
Os9 -0.00261 0.00081 -0.00178
Os10 -0.00100 0.00194 -0.00562
Os11 -0.01237 -0.00214 0.00294
Os12 -0.08542 0.00130 0.03928
Os13 0.29426 -0.00770 -0.00356
Os14 -0.04418 0.00298 -0.03761
Os15 -0.00337 0.00271 -0.00097
Os16 0.00039 0.00044 -0.00079
Os17 -0.00320 -0.00155 0.00056
Os18 0.00557 -0.00299 0.00136
Os19 -0.00277 0.00114 -0.00042
Os20 -0.00201 -0.00194 0.00012
Os21 0.00464 0.00116 0.00323
Os22 -0.00096 -0.00167 0.00020
Os23 -0.02990 0.00449 -0.04452
Os24 -0.00585 0.00429 0.00427
Os25 -0.04721 0.00303 0.04113
Os26 -0.00105 -0.00152 0.00071
Os27 -0.01084 -0.00020 -0.00208
Os28 0.00220 -0.00034 0.00123
Os29 0.00259 -0.00621 -0.00081
Os30 -0.00452 -0.00056 0.00173
Os31 -0.00204 -0.00151 0.00430
Os32 -0.00368 0.00314 -0.00213
Os33 -0.00004 -0.00331 0.00216
Os34 -0.00375 0.00311 0.00686
Os35 0.00022 0.00065 0.00252
Os36 -0.00102 -0.00067 -0.00215
Os37 0.00012 0.00238 0.00058
Os38 -0.00085 0.00014 -0.00049
Os39 -0.00013 -0.00025 0.00040
Os40 -0.01036 -0.00204 -0.00370

Os13 moved by -0.00167 0.00000 0.01491
Pd1 0.00043 0.00100 0.00002
Pd2 -0.00236 -0.00334 -0.00013
Pd3 0.00017 -0.00046 -0.00005
Pd4 -0.00037 -0.00421 0.00012
Pd5 0.00271 -0.00311 0.00001
Pd6 0.00362 0.00186 -0.00306
Pd7 0.00003 0.00233 -0.00038
Pd8 -0.00254 0.00124 -0.00014
Pd9 -0.00014 -0.00075 0.00002
Pd10 -0.00065 0.00266 -0.00016
Pd11 0.00083 -0.00320 0.00024
Pd12 0.00033 0.00140 0.00012
Pd13 -0.00279 -0.00137 -0.00010
Pd14 0.00011 -0.00153 -0.00036
Pd15 -0.00067 0.00061 -0.00022
Pd16 0.00010 0.00246 0.00026
Pd17 0.00180 -0.00071 0.00167
Pd18 0.00017 -0.00071 0.00015
Pd19 -0.00122 0.00498 -0.00066
Pd20 -0.00019 -0.00096 0.00027
Pd21 0.00022 0.00158 -0.00013
Pd22 -0.00062 -0.00183 -0.00024
Pd23 -0.00024 0.00364 0.00035
Pd24 0.00147 -0.00305 0.00003
Os1 0.00029 0.00081 -0.00287
Os2 -0.00944 -0.00068 0.00764
Os3 -0.00611 -0.00007 0.03928
Os4 0.00966 -0.00088 0.01174
Os5 0.00043 0.00368 0.00103
Os6 0.00074 -0.00166 -0.00109
Os7 -0.00183 0.00066 0.00021
Os8 -0.00002 0.00004 -0.00021
Os9 -0.00208 0.00065 -0.00176
Os10 0.00282 0.00190 0.00115
Os11 0.00448 -0.00221 0.00272
Os12 -0.04577 -0.00168 0.02871
Os13 0.03492 0.00094 -0.28525
Os14 0.03421 0.00086 0.03342
Os15 0.00031 0.00264 -0.00036
Os16 0.00155 0.00044 0.00094
Os17 -0.00019 -0.00143 0.00055
Os18 0.00094 -0.00295 0.00010
Os19 -0.00334 0.00124 -0.00090
Os20 0.00120 -0.00179 -0.00176
Os21 0.00431 0.00111 0.00131
Os22 -0.00411 -0.00159 -0.00370
Os23 0.04102 0.00388 0.03699
Os24 -0.00301 0.00358 0.03372
Os25 -0.04764 0.00242 0.02322
Os26 -0.00081 -0.00161 0.00125
Os27 0.00119 -0.00012 -0.00132
Os28 -0.00205 -0.00052 0.00064
Os29 0.00097 -0.00617 -0.00052
Os30 -0.00431 -0.00048 0.00108
Os31 0.00261 -0.00151 0.00036
Os32 -0.00132 0.00313 0.00190
Os33 0.00283 -0.00341 0.00427
Os34 -0.00773 0.00209 0.06578
Os35 -0.00190 0.00054 0.00418
Os36 -0.00146 -0.00061 -0.00214
Os37 -0.00026 0.00233 0.00087
Os38 -0.00165 0.00015 0.00012
Os39 0.00045 -0.00020 0.00058
Os40 -0.00009 -0.00205 0.00049

Os13 moved by 0.00167 0.00000 -0.01491
Pd1 0.00023 0.00101 0.00018
Pd2 -0.00262 -0.00359 -0.00032
Pd3 0.00023 -0.00045 -0.00023
Pd4 -0.00081 -0.00432 0.00017
Pd5 0.00380 -0.00323 0.00019
Pd6 0.00074 0.00197 -0.00031
Pd7 0.00027 0.00233 -0.00034
Pd8 -0.00230 0.00134 -0.00039
Pd9 -0.00033 -0.00076 0.00005
Pd10 -0.00061 0.00268 -0.00024
Pd11 0.00007 -0.00311 -0.00027
Pd12 0.00031 0.00145 -0.00003
Pd13 -0.00249 -0.00128 -0.00066
Pd14 0.00025 -0.00154 -0.00051
Pd15 -0.00054 0.00058 -0.00033
Pd16 0.00039 0.00232 0.00090
Pd17 0.00174 -0.00080 0.00175
Pd18 0.00009 -0.00075 0.00031
Pd19 -0.00130 0.00507 -0.00042
Pd20 -0.00021 -0.00112 0.00048
Pd21 0.00026 0.00179 0.00000
Pd22 -0.00046 -0.00176 -0.00027
Pd23 -0.00029 0.00364 0.00015
Pd24 0.00165 -0.00306 0.00009
Os1 0.00008 0.00095 0.00295
Os2 0.00912 -0.00052 -0.00601
Os3 0.00550 -0.00019 -0.03405
Os4 -0.00843 -0.00108 -0.01125
Os5 -0.00015 0.00373 -0.00039
Os6 -0.00069 -0.00174 0.00130
Os7 -0.00029 0.00074 -0.00009
Os8 0.00019 0.00001 0.00034
Os9 -0.00272 0.00094 -0.00155
Os10 -0.00151 0.00221 -0.00035
Os11 -0.00541 -0.00207 -0.00301
Os12 0.04315 -0.00138 -0.02796
Os13 -0.03610 0.00049 0.28455
Os14 -0.02980 0.00073 -0.03214
Os15 0.00042 0.00266 0.00002
Os16 -0.00055 0.00045 -0.00182
Os17 -0.00139 -0.00156 -0.00109
Os18 0.00119 -0.00301 0.00085
Os19 -0.00361 0.00103 -0.00022
Os20 -0.00048 -0.00209 -0.00022
Os21 0.00409 0.00112 0.00236
Os22 0.00241 -0.00160 0.00378
Os23 -0.04202 0.00382 -0.03637
Os24 0.00290 0.00363 -0.03934
Os25 0.05101 0.00257 -0.02376
Os26 -0.00138 -0.00156 -0.00056
Os27 0.00009 -0.00029 0.00039
Os28 -0.00038 -0.00040 0.00026
Os29 -0.00013 -0.00609 -0.00024
Os30 -0.00354 -0.00043 0.00213
Os31 0.00369 -0.00147 -0.00084
Os32 0.00084 0.00321 -0.00233
Os33 -0.00121 -0.00330 -0.00273
Os34 0.00693 0.00222 -0.06557
Os35 0.00363 0.00044 -0.00488
Os36 -0.00168 -0.00075 -0.00046
Os37 0.00089 0.00248 -0.00077
Os38 -0.00045 0.00020 0.00075
Os39 0.00044 -0.00032 -0.00078
Os40 0.00730 -0.00222 -0.00087

Os14 moved by 0.01499 -0.00058 0.00000
Pd1 0.00031 0.00101 0.00011
Pd2 -0.00247 -0.00348 -0.00009
Pd3 0.00004 -0.00042 -0.00024
Pd4 -0.00067 -0.00423 0.00016
Pd5 0.00302 -0.00319 0.00002
Pd6 0.00058 0.00191 -0.00185
Pd7 0.00015 0.00230 -0.00034
Pd8 -0.00286 0.00131 -0.00011
Pd9 -0.00002 -0.00079 -0.00008
Pd10 -0.00063 0.00269 -0.00013
Pd11 0.00007 -0.00319 -0.00001
Pd12 0.00037 0.00144 0.00006
Pd13 -0.00276 -0.00127 -0.00031
Pd14 0.00002 -0.00152 -0.00035
Pd15 -0.00057 0.00056 -0.00022
Pd16 0.00056 0.00241 0.00070
Pd17 0.00072 -0.00072 0.00152
Pd18 0.00005 -0.00067 0.00013
Pd19 -0.00114 0.00504 -0.00036
Pd20 -0.00001 -0.00103 0.00013
Pd21 0.00026 0.00162 0.00002
Pd22 -0.00072 -0.00181 -0.00040
Pd23 -0.00055 0.00360 0.00021
Pd24 0.00214 -0.00305 -0.00048
Os1 0.03204 0.00044 0.04689
Os2 0.00172 -0.00052 0.00138
Os3 0.04570 -0.00072 -0.04123
Os4 0.00672 -0.00181 -0.00624
Os5 -0.00218 0.00374 0.00152
Os6 0.00151 -0.00171 0.00066
Os7 0.00982 0.00080 0.00226
Os8 -0.00386 0.00003 -0.00119
Os9 -0.00277 0.00077 -0.00347
Os10 0.00656 0.00206 0.00260
Os11 0.07695 -0.00491 -0.03509
Os12 0.01171 -0.00165 -0.00228
Os13 0.04452 -0.00125 0.03538
Os14 -0.28841 0.00908 0.00214
Os15 -0.00343 0.00260 -0.00069
Os16 0.01384 0.00034 0.00447
Os17 -0.00055 -0.00145 0.00042
Os18 0.00407 -0.00290 0.00167
Os19 0.00128 0.00113 -0.00038
Os20 0.00153 -0.00191 -0.00079
Os21 0.00414 0.00109 0.00222
Os22 0.00940 -0.00146 -0.00783
Os23 -0.00041 0.00386 0.00481
Os24 0.00592 0.00381 0.00961
Os25 0.00697 0.00162 -0.00337
Os26 0.00109 -0.00149 0.00078
Os27 0.00159 -0.00031 -0.00404
Os28 0.00576 -0.00031 0.00174
Os29 -0.00391 -0.00621 -0.00179
Os30 -0.00452 -0.00060 0.00172
Os31 0.01110 -0.00148 -0.00108
Os32 -0.00058 0.00308 -0.00053
Os33 0.00390 -0.00333 0.00220
Os34 0.00067 0.00204 -0.00139
Os35 0.00335 -0.00055 -0.00627
Os36 -0.00165 -0.00066 -0.00150
Os37 0.00327 0.00247 -0.00102
Os38 -0.00040 0.00027 0.00078
Os39 -0.00018 -0.00035 -0.00005
Os40 0.00185 -0.00216 -0.00113

Os14 moved by -0.01499 0.00058 0.00000
Pd1 0.00035 0.00099 0.00009
Pd2 -0.00251 -0.00345 -0.00037
Pd3 0.00037 -0.00048 -0.00005
Pd4 -0.00050 -0.00430 0.00013
Pd5 0.00347 -0.00315 0.00016
Pd6 0.00393 0.00192 -0.00152
Pd7 0.00015 0.00236 -0.00038
Pd8 -0.00197 0.00126 -0.00041
Pd9 -0.00045 -0.00073 0.00015
Pd10 -0.00064 0.00265 -0.00027
Pd11 0.00085 -0.00313 0.00000
Pd12 0.00026 0.00141 0.00002
Pd13 -0.00250 -0.00138 -0.00046
Pd14 0.00035 -0.00155 -0.00052
Pd15 -0.00062 0.00064 -0.00032
Pd16 -0.00008 0.00237 0.00045
Pd17 0.00284 -0.00078 0.00194
Pd18 0.00020 -0.00079 0.00033
Pd19 -0.00137 0.00502 -0.00072
Pd20 -0.00038 -0.00105 0.00062
Pd21 0.00023 0.00175 -0.00015
Pd22 -0.00034 -0.00177 -0.00010
Pd23 0.00001 0.00369 0.00029
Pd24 0.00099 -0.00305 0.00063
Os1 -0.02857 0.00129 -0.04443
Os2 -0.00167 -0.00069 -0.00010
Os3 -0.04983 0.00051 0.04365
Os4 -0.00567 -0.00012 0.00573
Os5 0.00250 0.00367 -0.00093
Os6 -0.00118 -0.00170 -0.00033
Os7 -0.01225 0.00060 -0.00221
Os8 0.00413 0.00003 0.00134
Os9 -0.00201 0.00081 0.00022
Os10 -0.00546 0.00205 -0.00192
Os11 -0.06914 0.00040 0.03293
Os12 -0.01226 -0.00142 0.00302
Os13 -0.05134 0.00290 -0.03977
Os14 0.28926 -0.00747 -0.00141
Os15 0.00418 0.00270 0.00031
Os16 -0.01267 0.00055 -0.00511
Os17 -0.00112 -0.00154 -0.00105
Os18 -0.00192 -0.00307 -0.00063
Os19 -0.00832 0.00115 -0.00073
Os20 -0.00104 -0.00196 -0.00118
Os21 0.00430 0.00113 0.00140
Os22 -0.01083 -0.00175 0.00784
Os23 0.00138 0.00384 -0.00364
Os24 -0.00715 0.00340 -0.00978
Os25 -0.00510 0.00335 0.00436
Os26 -0.00335 -0.00169 -0.00014
Os27 -0.00038 -0.00011 0.00297
Os28 -0.00819 -0.00060 -0.00084
Os29 0.00491 -0.00605 0.00106
Os30 -0.00333 -0.00031 0.00156
Os31 -0.00528 -0.00151 0.00078
Os32 0.00015 0.00325 -0.00003
Os33 -0.00220 -0.00339 -0.00035
Os34 -0.00148 0.00226 0.00149
Os35 -0.00185 0.00155 0.00570
Os36 -0.00150 -0.00070 -0.00109
Os37 -0.00258 0.00235 0.00112
Os38 -0.00165 0.00009 0.00005
Os39 0.00101 -0.00016 -0.00019
Os40 0.00485 -0.00211 0.00079

Os14 moved by -0.00167 0.00000 0.01491
Pd1 0.00028 0.00101 0.00019
Pd2 -0.00233 -0.00345 -0.00014
Pd3 0.00023 -0.00041 -0.00023
Pd4 -0.00060 -0.00426 0.00029
Pd5 0.00349 -0.00314 -0.00004
Pd6 0.00260 0.00192 -0.00148
Pd7 0.00024 0.00237 -0.00036
Pd8 -0.00236 0.00131 -0.00040
Pd9 -0.00022 -0.00076 0.00008
Pd10 -0.00071 0.00262 -0.00022
Pd11 0.00044 -0.00316 -0.00003
Pd12 0.00039 0.00139 -0.00009
Pd13 -0.00259 -0.00131 -0.00050
Pd14 0.00010 -0.00148 -0.00045
Pd15 -0.00046 0.00064 -0.00030
Pd16 0.00038 0.00237 0.00056
Pd17 0.00206 -0.00079 0.00165
Pd18 0.00002 -0.00074 0.00021
Pd19 -0.00096 0.00506 -0.00053
Pd20 -0.00038 -0.00111 0.00031
Pd21 0.00027 0.00162 -0.00003
Pd22 -0.00063 -0.00181 -0.00027
Pd23 -0.00023 0.00362 0.00034
Pd24 0.00170 -0.00305 0.00018
Os1 0.04140 0.00096 0.03623
Os2 -0.00138 -0.00064 -0.00264
Os3 -0.04720 -0.00022 0.02346
Os4 -0.00513 -0.00105 0.04359
Os5 0.00019 0.00369 0.00024
Os6 0.00361 -0.00176 -0.00199
Os7 -0.00012 0.00065 -0.00120
Os8 0.00115 0.00005 0.00030
Os9 -0.00290 0.00078 -0.00087
Os10 0.00062 0.00204 -0.00014
Os11 -0.04088 -0.00219 0.02579
Os12 0.00307 -0.00143 0.00560
Os13 0.03189 0.00068 0.03195
Os14 0.03519 0.00097 -0.29212
Os15 0.00007 0.00264 -0.00076
Os16 -0.00603 0.00046 0.00346
Os17 0.00008 -0.00151 -0.00209
Os18 -0.00042 -0.00292 0.00114
Os19 -0.00317 0.00111 -0.00022
Os20 -0.00042 -0.00184 -0.00062
Os21 0.00361 0.00111 0.00174
Os22 -0.00967 -0.00154 0.00928
Os23 0.00005 0.00391 -0.00299
Os24 0.00636 0.00355 0.01089
Os25 -0.00222 0.00255 0.03831
Os26 -0.00211 -0.00161 -0.00020
Os27 0.00023 -0.00025 -0.00372
Os28 -0.00173 -0.00047 -0.00031
Os29 0.00047 -0.00621 0.00058
Os30 -0.00389 -0.00040 0.00232
Os31 0.00256 -0.00148 -0.00090
Os32 0.00112 0.00309 0.00427
Os33 -0.00038 -0.00344 0.00346
Os34 -0.00203 0.00212 0.00525
Os35 -0.00711 0.00055 0.06481
Os36 -0.00147 -0.00068 -0.00049
Os37 0.00148 0.00249 0.00125
Os38 -0.00093 0.00022 0.00021
Os39 0.00121 -0.00025 -0.00073
Os40 0.00412 -0.00219 -0.00089

Os14 moved by 0.00167 0.00000 -0.01491
Pd1 0.00038 0.00099 0.00001
Pd2 -0.00264 -0.00348 -0.00030
Pd3 0.00017 -0.00050 -0.00005
Pd4 -0.00057 -0.00427 0.00000
Pd5 0.00302 -0.00320 0.00023
Pd6 0.00185 0.00191 -0.00188
Pd7 0.00006 0.00229 -0.00035
Pd8 -0.00249 0.00127 -0.00011
Pd9 -0.00025 -0.00075 -0.00001
Pd10 -0.00055 0.00272 -0.00018
Pd11 0.00048 -0.00315 0.00000
Pd12 0.00024 0.00146 0.00018
Pd13 -0.00267 -0.00135 -0.00027
Pd14 0.00026 -0.00159 -0.00042
Pd15 -0.00074 0.00055 -0.00025
Pd16 0.00012 0.00241 0.00059
Pd17 0.00152 -0.00071 0.00180
Pd18 0.00024 -0.00072 0.00025
Pd19 -0.00156 0.00500 -0.00055
Pd20 -0.00002 -0.00097 0.00044
Pd21 0.00021 0.00175 -0.00012
Pd22 -0.00044 -0.00177 -0.00024
Pd23 -0.00033 0.00366 0.00016
Pd24 0.00144 -0.00306 -0.00006
Os1 -0.03873 0.00081 -0.03532
Os2 0.00161 -0.00056 0.00389
Os3 0.04528 -0.00003 -0.02310
Os4 0.00529 -0.00091 -0.03794
Os5 0.00011 0.00373 0.00038
Os6 -0.00361 -0.00165 0.00226
Os7 -0.00222 0.00075 0.00122
Os8 -0.00086 0.00001 -0.00015
Os9 -0.00189 0.00080 -0.00240
Os10 0.00056 0.00207 0.00084
Os11 0.04284 -0.00208 -0.02592
Os12 -0.00277 -0.00164 -0.00472
Os13 -0.03566 0.00074 -0.03400
Os14 -0.03276 0.00062 0.29165
Os15 0.00057 0.00266 0.00033
Os16 0.00642 0.00043 -0.00408
Os17 -0.00167 -0.00148 0.00145
Os18 0.00267 -0.00305 -0.00009
Os19 -0.00383 0.00116 -0.00086
Os20 0.00091 -0.00203 -0.00133
Os21 0.00483 0.00111 0.00193
Os22 0.00853 -0.00166 -0.00966
Os23 0.00120 0.00379 0.00431
Os24 -0.00771 0.00366 -0.01152
Os25 0.00468 0.00245 -0.04386
Os26 -0.00021 -0.00156 0.00084
Os27 0.00053 -0.00016 0.00284
Os28 -0.00072 -0.00044 0.00124
Os29 0.00065 -0.00605 -0.00134
Os30 -0.00396 -0.00051 0.00092
Os31 0.00333 -0.00151 0.00055
Os32 -0.00130 0.00325 -0.00417
Os33 0.00228 -0.00328 -0.00146
Os34 0.00098 0.00218 -0.00479
Os35 0.00856 0.00044 -0.06521
Os36 -0.00163 -0.00068 -0.00208
Os37 -0.00095 0.00233 -0.00117
Os38 -0.00118 0.00014 0.00060
Os39 -0.00030 -0.00027 0.00048
Os40 0.00244 -0.00208 0.00058

Os15 moved by 0.01499 -0.00058 0.00000
Pd1 0.00045 0.00096 0.00031
Pd2 -0.00283 -0.00349 -0.00100
Pd3 0.00160 -0.00044 0.00064
Pd4 -0.00072 -0.00428 -0.00019
Pd5 0.00307 -0.00318 0.00000
Pd6 0.00250 0.00192 -0.00172
Pd7 0.00038 0.00229 -0.00044
Pd8 0.01113 0.00107 0.00561
Pd9 -0.00123 -0.00082 0.00045
Pd10 -0.00036 0.00270 -0.00013
Pd11 0.00046 -0.00316 -0.00005
Pd12 0.00013 0.00147 -0.00023
Pd13 0.00258 -0.00135 -0.00087
Pd14 -0.00072 -0.00151 -0.00092
Pd15 -0.00071 0.00063 -0.00009
Pd16 0.00022 0.00234 0.00040
Pd17 0.00161 -0.00070 0.00157
Pd18 0.00065 -0.00072 0.00051
Pd19 -0.00023 0.00509 -0.00172
Pd20 0.00523 -0.00113 -0.00264
Pd21 0.00174 0.00175 -0.00105
Pd22 -0.00060 -0.00177 -0.00027
Pd23 -0.00021 0.00367 0.00039
Pd24 0.00148 -0.00304 0.00014
Os1 -0.00188 0.00090 -0.00073
Os2 -0.00008 -0.00066 0.00053
Os3 0.00053 -0.00009 -0.00003
Os4 0.00180 -0.00105 -0.00009
Os5 -0.00180 0.00266 -0.00020
Os6 0.00487 -0.00174 0.00119
Os7 0.00095 0.00077 -0.00152
Os8 0.00866 0.00028 -0.00893
Os9 0.00514 0.00073 0.00648
Os10 0.00058 0.00214 0.00027
Os11 0.00077 -0.00212 0.00046
Os12 -0.00066 -0.00155 -0.00044
Os13 0.00299 0.00071 -0.00042
Os14 -0.00260 0.00081 -0.00029
Os15 -0.34691 0.01196 -0.01300
Os16 0.00174 0.00050 -0.00165
Os17 0.01241 -0.00160 0.00489
Os18 0.08267 -0.00574 -0.03568
Os19 0.08437 -0.00137 0.04552
Os20 0.00140 -0.00202 -0.00078
Os21 0.00390 0.00107 0.00204
Os22 -0.00557 -0.00150 0.00034
Os23 0.00111 0.00386 0.00109
Os24 -0.00038 0.00364 0.00057
Os25 0.00002 0.00247 -0.00019
Os26 -0.00191 -0.00250 -0.00730
Os27 0.01305 -0.00018 0.00213
Os28 -0.00071 -0.00043 0.00068
Os29 0.03245 -0.00663 0.04865
Os30 0.06860 -0.00111 -0.03371
Os31 0.00230 -0.00157 0.00004
Os32 -0.00028 0.00321 -0.00087
Os33 -0.00002 -0.00336 0.00071
Os34 -0.00092 0.00212 -0.00023
Os35 0.00066 0.00050 -0.00023
Os36 0.00200 -0.00162 -0.00795
Os37 -0.00005 0.00244 0.00024
Os38 0.00165 0.00015 -0.00121
Os39 0.00053 -0.00033 0.00108
Os40 0.00300 -0.00207 -0.00019

Os15 moved by -0.01499 0.00058 0.00000
Pd1 0.00018 0.00104 -0.00011
Pd2 -0.00218 -0.00343 0.00057
Pd3 -0.00122 -0.00046 -0.00094
Pd4 -0.00045 -0.00425 0.00049
Pd5 0.00345 -0.00316 0.00021
Pd6 0.00199 0.00191 -0.00162
Pd7 -0.00006 0.00237 -0.00028
Pd8 -0.01599 0.00152 -0.00614
Pd9 0.00078 -0.00069 -0.00038
Pd10 -0.00092 0.00264 -0.00028
Pd11 0.00046 -0.00316 0.00002
Pd12 0.00052 0.00138 0.00032
Pd13 -0.00745 -0.00131 0.00002
Pd14 0.00108 -0.00156 0.00006
Pd15 -0.00049 0.00056 -0.00046
Pd16 0.00027 0.00244 0.00076
Pd17 0.00197 -0.00081 0.00187
Pd18 -0.00040 -0.00074 -0.00005
Pd19 -0.00229 0.00497 0.00060
Pd20 -0.00555 -0.00095 0.00335
Pd21 -0.00125 0.00162 0.00092
Pd22 -0.00048 -0.00182 -0.00024
Pd23 -0.00033 0.00361 0.00011
Pd24 0.00169 -0.00308 0.00000
Os1 0.00274 0.00086 0.00096
Os2 0.00025 -0.00054 0.00069
Os3 -0.00067 -0.00016 0.00024
Os4 -0.00089 -0.00091 0.00012
Os5 0.00221 0.00479 -0.00053
Os6 -0.00500 -0.00167 -0.00095
Os7 -0.00291 0.00063 0.00164
Os8 -0.00885 -0.00021 0.00906
Os9 -0.00975 0.00084 -0.00966
Os10 0.00068 0.00197 0.00044
Os11 -0.00123 -0.00216 -0.00062
Os12 0.00046 -0.00151 0.00101
Os13 -0.00451 0.00073 -0.00115
Os14 0.00501 0.00077 0.00107
Os15 0.34663 -0.00666 0.01199
Os16 -0.00090 0.00038 0.00089
Os17 -0.01395 -0.00140 -0.00556
Os18 -0.08934 0.00001 0.03889
Os19 -0.08394 0.00340 -0.04260
Os20 -0.00088 -0.00185 -0.00116
Os21 0.00453 0.00115 0.00161
Os22 0.00384 -0.00169 -0.00033
Os23 -0.00036 0.00385 0.00011
Os24 -0.00058 0.00357 -0.00064
Os25 0.00200 0.00252 -0.00020
Os26 -0.00025 -0.00070 0.00829
Os27 -0.01188 -0.00023 -0.00302
Os28 -0.00157 -0.00050 0.00021
Os29 -0.03454 -0.00559 -0.05188
Os30 -0.07156 0.00018 0.03453
Os31 0.00357 -0.00142 -0.00039
Os32 -0.00012 0.00312 0.00054
Os33 0.00181 -0.00336 0.00122
Os34 0.00015 0.00219 0.00032
Os35 0.00081 0.00049 -0.00015
Os36 -0.00515 0.00026 0.00558
Os37 0.00064 0.00237 -0.00013
Os38 -0.00387 0.00020 0.00197
Os39 0.00036 -0.00018 -0.00109
Os40 0.00368 -0.00221 -0.00009

Os15 moved by -0.00167 0.00000 0.01491
Pd1 0.00059 0.00097 0.00009
Pd2 -0.00208 -0.00338 -0.00272
Pd3 0.00068 -0.00042 0.00015
Pd4 -0.00055 -0.00416 0.00000
Pd5 0.00326 -0.00312 0.00013
Pd6 0.00212 0.00185 -0.00177
Pd7 -0.00015 0.00236 -0.00023
Pd8 0.00315 0.00124 0.00146
Pd9 0.00042 -0.00074 0.00003
Pd10 -0.00052 0.00258 -0.00014
Pd11 0.00046 -0.00316 0.00010
Pd12 0.00052 0.00147 -0.00001
Pd13 -0.00176 -0.00134 0.00310
Pd14 -0.00022 -0.00162 0.00004
Pd15 -0.00047 0.00069 -0.00035
Pd16 0.00024 0.00234 0.00060
Pd17 0.00171 -0.00081 0.00180
Pd18 -0.00007 -0.00080 0.00022
Pd19 -0.00243 0.00505 0.00130
Pd20 -0.00463 -0.00096 0.00223
Pd21 -0.00061 0.00164 0.00035
Pd22 -0.00058 -0.00177 -0.00017
Pd23 -0.00039 0.00359 0.00017
Pd24 0.00130 -0.00293 0.00026
Os1 -0.00058 0.00084 -0.00128
Os2 -0.00002 -0.00049 0.00068
Os3 -0.00039 -0.00013 0.00068
Os4 0.00048 -0.00087 0.00024
Os5 -0.00322 0.00358 0.05395
Os6 0.00163 -0.00157 -0.00070
Os7 -0.00109 0.00060 -0.00273
Os8 -0.00777 0.00004 0.00875
Os9 0.00477 0.00077 0.01579
Os10 0.00084 0.00190 0.00028
Os11 -0.00054 -0.00207 -0.00022
Os12 -0.00065 -0.00162 0.00079
Os13 -0.00041 0.00078 -0.00093
Os14 0.00117 0.00073 -0.00013
Os15 0.02669 0.00274 -0.31824
Os16 0.00088 0.00033 0.00055
Os17 -0.00620 -0.00140 0.00339
Os18 -0.04662 -0.00300 0.02969
Os19 0.03822 0.00120 0.03307
Os20 0.00010 -0.00197 -0.00091
Os21 0.00422 0.00126 0.00175
Os22 0.00027 -0.00173 0.00012
Os23 0.00049 0.00395 0.00085
Os24 -0.00064 0.00352 0.00022
Os25 0.00122 0.00251 -0.00027
Os26 -0.00321 -0.00157 0.04504
Os27 -0.00194 -0.00015 -0.00286
Os28 0.00231 -0.00057 -0.00185
Os29 0.04710 -0.00618 0.04428
Os30 -0.06265 -0.00054 0.02389
Os31 0.00316 -0.00150 -0.00034
Os32 0.00048 0.00314 -0.00070
Os33 0.00121 -0.00329 0.00085
Os34 -0.00055 0.00213 -0.00043
Os35 0.00064 0.00047 -0.00002
Os36 -0.00585 -0.00057 0.05446
Os37 0.00075 0.00242 0.00057
Os38 -0.00029 0.00019 0.00331
Os39 0.00216 -0.00021 0.00189
Os40 0.00384 -0.00221 -0.00014

Os15 moved by 0.00167 0.00000 -0.01491
Pd1 0.00006 0.00103 0.00011
Pd2 -0.00293 -0.00354 0.00224
Pd3 -0.00031 -0.00049 -0.00046
Pd4 -0.00060 -0.00437 0.00030
Pd5 0.00324 -0.00322 0.00007
Pd6 0.00235 0.00198 -0.00158
Pd7 0.00046 0.00230 -0.00048
Pd8 -0.00810 0.00134 -0.00205
Pd9 -0.00086 -0.00077 0.00002
Pd10 -0.00075 0.00277 -0.00027
Pd11 0.00045 -0.00315 -0.00013
Pd12 0.00010 0.00138 0.00009
Pd13 -0.00369 -0.00131 -0.00391
Pd14 0.00059 -0.00145 -0.00089
Pd15 -0.00072 0.00051 -0.00019
Pd16 0.00024 0.00243 0.00055
Pd17 0.00186 -0.00069 0.00164
Pd18 0.00031 -0.00067 0.00022
Pd19 0.00006 0.00501 -0.00269
Pd20 0.00424 -0.00112 -0.00148
Pd21 0.00111 0.00173 -0.00049
Pd22 -0.00050 -0.00181 -0.00032
Pd23 -0.00016 0.00369 0.00032
Pd24 0.00186 -0.00317 -0.00011
Os1 0.00127 0.00092 0.00153
Os2 0.00018 -0.00071 0.00055
Os3 0.00023 -0.00012 -0.00043
Os4 0.00049 -0.00108 -0.00022
Os5 0.00316 0.00383 -0.04833
Os6 -0.00164 -0.00184 0.00093
Os7 -0.00047 0.00080 0.00275
Os8 0.00742 0.00002 -0.00817
Os9 -0.00928 0.00081 -0.01850
Os10 0.00041 0.00221 0.00043
Os11 0.00003 -0.00220 0.00000
Os12 0.00040 -0.00144 -0.00023
Os13 -0.00111 0.00066 -0.00064
Os14 0.00132 0.00085 0.00091
Os15 -0.02580 0.00258 0.31851
Os16 -0.00013 0.00056 -0.00141
Os17 0.00555 -0.00160 -0.00410
Os18 0.04552 -0.00298 -0.02853
Os19 -0.04324 0.00108 -0.03383
Os20 0.00041 -0.00191 -0.00104
Os21 0.00425 0.00096 0.00190
Os22 -0.00207 -0.00146 -0.00009
Os23 0.00023 0.00375 0.00034
Os24 -0.00032 0.00369 -0.00029
Os25 0.00090 0.00247 -0.00011
Os26 0.00180 -0.00161 -0.04990
Os27 0.00309 -0.00026 0.00200
Os28 -0.00454 -0.00035 0.00282
Os29 -0.04814 -0.00608 -0.04553
Os30 0.05657 -0.00037 -0.02070
Os31 0.00273 -0.00149 0.00003
Os32 -0.00089 0.00319 0.00032
Os33 0.00060 -0.00343 0.00109
Os34 -0.00022 0.00219 0.00052
Os35 0.00083 0.00051 -0.00036
Os36 0.00269 -0.00079 -0.05709
Os37 -0.00017 0.00240 -0.00043
Os38 -0.00178 0.00017 -0.00256
Os39 -0.00147 -0.00030 -0.00247
Os40 0.00289 -0.00205 -0.00016

Os16 moved by 0.01499 -0.00058 0.00000
Pd1 0.00034 0.00099 0.00019
Pd2 -0.00237 -0.00348 -0.00029
Pd3 -0.00009 -0.00045 -0.00028
Pd4 -0.00046 -0.00424 0.00019
Pd5 0.00319 -0.00317 0.00032
Pd6 0.00238 0.00193 -0.00201
Pd7 0.00025 0.00237 -0.00036
Pd8 -0.00272 0.00127 -0.00090
Pd9 -0.00010 -0.00075 0.00000
Pd10 -0.00074 0.00264 -0.00026
Pd11 0.00063 -0.00317 -0.00025
Pd12 0.00039 0.00141 0.00017
Pd13 -0.00288 -0.00131 0.00051
Pd14 0.00002 -0.00156 -0.00039
Pd15 -0.00036 0.00063 -0.00016
Pd16 0.00039 0.00237 0.00048
Pd17 0.00166 -0.00072 0.00192
Pd18 0.00018 -0.00073 0.00018
Pd19 -0.00049 0.00498 -0.00056
Pd20 -0.00034 -0.00102 0.00044
Pd21 0.00048 0.00172 0.00005
Pd22 -0.00056 -0.00181 -0.00031
Pd23 -0.00024 0.00364 0.00048
Pd24 0.00253 -0.00301 0.00016
Os1 0.05339 0.00024 -0.04401
Os2 -0.00360 -0.00067 -0.00179
Os3 0.01185 -0.00004 0.00123
Os4 0.00126 -0.00100 0.00005
Os5 0.01281 0.00370 0.00024
Os6 0.00557 -0.00242 -0.00492
Os7 0.03017 0.00016 0.04436
Os8 0.00081 0.00004 0.00142
Os9 -0.00602 0.00087 -0.00248
Os10 0.00244 0.00208 0.00152
Os11 0.05539 -0.00444 0.04364
Os12 0.00116 -0.00149 0.00022
Os13 -0.00069 0.00066 0.00031
Os14 0.01433 0.00077 -0.00439
Os15 0.00168 0.00273 0.00044
Os16 -0.30158 0.00901 0.00034
Os17 0.07569 -0.00411 -0.03390
Os18 0.01225 -0.00311 0.00570
Os19 -0.00322 0.00112 0.00123
Os20 -0.00053 -0.00197 -0.00094
Os21 0.00439 0.00109 0.00158
Os22 0.00338 -0.00133 0.00882
Os23 -0.00421 0.00383 0.00038
Os24 0.00612 0.00365 0.00115
Os25 0.00167 0.00248 0.00369
Os26 0.00512 -0.00151 0.00306
Os27 0.00559 -0.00115 -0.00635
Os28 0.00888 -0.00029 -0.00742
Os29 0.00142 -0.00614 -0.00438
Os30 -0.00740 -0.00053 -0.00227
Os31 0.00128 -0.00145 0.00098
Os32 -0.00075 0.00312 -0.00211
Os33 0.00107 -0.00337 0.00130
Os34 0.00097 0.00212 -0.00030
Os35 0.00303 0.00052 0.00019
Os36 -0.00110 -0.00070 -0.00052
Os37 0.00417 0.00140 -0.00556
Os38 -0.00178 0.00007 0.00199
Os39 0.00289 -0.00020 -0.00082
Os40 0.00100 -0.00222 -0.00098

Os16 moved by -0.01499 0.00058 0.00000
Pd1 0.00033 0.00102 0.00001
Pd2 -0.00261 -0.00344 -0.00017
Pd3 0.00049 -0.00045 -0.00001
Pd4 -0.00071 -0.00428 0.00010
Pd5 0.00332 -0.00317 -0.00012
Pd6 0.00210 0.00191 -0.00134
Pd7 0.00005 0.00229 -0.00035
Pd8 -0.00211 0.00131 0.00038
Pd9 -0.00038 -0.00077 0.00008
Pd10 -0.00053 0.00270 -0.00013
Pd11 0.00029 -0.00314 0.00023
Pd12 0.00025 0.00144 -0.00008
Pd13 -0.00237 -0.00134 -0.00127
Pd14 0.00035 -0.00151 -0.00048
Pd15 -0.00084 0.00056 -0.00039
Pd16 0.00010 0.00241 0.00066
Pd17 0.00191 -0.00078 0.00153
Pd18 0.00006 -0.00073 0.00028
Pd19 -0.00202 0.00507 -0.00050
Pd20 -0.00006 -0.00106 0.00031
Pd21 -0.00001 0.00165 -0.00018
Pd22 -0.00051 -0.00177 -0.00019
Pd23 -0.00032 0.00364 0.00002
Pd24 0.00063 -0.00310 0.00000
Os1 -0.05701 0.00157 0.04650
Os2 0.00365 -0.00053 0.00296
Os3 -0.01190 -0.00021 -0.00105
Os4 -0.00055 -0.00096 0.00000
Os5 -0.01259 0.00372 0.00026
Os6 -0.00541 -0.00097 0.00469
Os7 -0.02983 0.00121 -0.04212
Os8 -0.00040 0.00003 -0.00118
Os9 0.00126 0.00071 -0.00069
Os10 -0.00116 0.00203 -0.00077
Os11 -0.06222 0.00040 -0.04681
Os12 -0.00139 -0.00157 0.00032
Os13 -0.00073 0.00077 -0.00181
Os14 -0.01220 0.00081 0.00515
Os15 -0.00097 0.00258 -0.00088
Os16 0.30288 -0.00812 -0.00105
Os17 -0.06953 0.00087 0.03124
Os18 -0.00974 -0.00285 -0.00455
Os19 -0.00380 0.00115 -0.00229
Os20 0.00101 -0.00190 -0.00101
Os21 0.00405 0.00113 0.00206
Os22 -0.00533 -0.00186 -0.00875
Os23 0.00499 0.00387 0.00076
Os24 -0.00714 0.00356 -0.00122
Os25 0.00035 0.00250 -0.00414
Os26 -0.00731 -0.00166 -0.00242
Os27 -0.00456 0.00073 0.00673
Os28 -0.01097 -0.00064 0.00829
Os29 -0.00053 -0.00613 0.00361
Os30 -0.00046 -0.00038 0.00549
Os31 0.00462 -0.00153 -0.00129
Os32 0.00025 0.00321 0.00176
Os33 0.00076 -0.00334 0.00064
Os34 -0.00171 0.00218 0.00042
Os35 -0.00162 0.00047 -0.00064
Os36 -0.00199 -0.00066 -0.00202
Os37 -0.00351 0.00342 0.00550
Os38 -0.00036 0.00028 -0.00139
Os39 -0.00199 -0.00031 0.00060
Os40 0.00566 -0.00205 0.00071

Os16 moved by -0.00167 0.00000 0.01491
Pd1 0.00033 0.00103 0.00014
Pd2 -0.00227 -0.00346 -0.00021
Pd3 0.00027 -0.00036 -0.00021
Pd4 -0.00059 -0.00420 0.00031
Pd5 0.00340 -0.00313 0.00001
Pd6 0.00243 0.00192 -0.00165
Pd7 0.00017 0.00231 -0.00032
Pd8 -0.00238 0.00125 -0.00032
Pd9 -0.00028 -0.00077 0.00000
Pd10 -0.00072 0.00262 -0.00019
Pd11 0.00043 -0.00319 0.00008
Pd12 0.00033 0.00139 0.00003
Pd13 -0.00270 -0.00127 -0.00032
Pd14 0.00008 -0.00145 -0.00044
Pd15 -0.00050 0.00065 -0.00035
Pd16 0.00030 0.00242 0.00056
Pd17 0.00210 -0.00080 0.00161
Pd18 0.00013 -0.00074 0.00017
Pd19 -0.00109 0.00506 -0.00058
Pd20 -0.00009 -0.00110 0.00010
Pd21 0.00021 0.00159 0.00003
Pd22 -0.00061 -0.00183 -0.00021
Pd23 -0.00033 0.00357 0.00018
Pd24 0.00177 -0.00310 0.00018
Os1 -0.05194 0.00089 0.02954
Os2 -0.00009 -0.00063 0.00055
Os3 0.00102 -0.00016 -0.00122
Os4 -0.00348 -0.00107 -0.00355
Os5 0.00109 0.00367 -0.00095
Os6 -0.00698 -0.00160 0.04363
Os7 0.04089 0.00068 0.03517
Os8 0.00395 0.00002 -0.00158
Os9 -0.00249 0.00082 -0.00065
Os10 0.00093 0.00205 0.00016
Os11 0.03766 -0.00223 0.03570
Os12 0.00009 -0.00151 0.00055
Os13 -0.00036 0.00070 0.00058
Os14 0.00484 0.00089 0.00532
Os15 -0.00105 0.00260 0.00065
Os16 0.03506 0.00052 -0.29923
Os17 -0.04167 -0.00160 0.02488
Os18 -0.00299 -0.00287 0.00111
Os19 -0.00361 0.00110 -0.00067
Os20 -0.00014 -0.00194 -0.00045
Os21 0.00360 0.00112 0.00176
Os22 0.00683 -0.00164 0.01083
Os23 0.00161 0.00393 0.00007
Os24 -0.00166 0.00356 -0.00139
Os25 0.00161 0.00250 -0.00333
Os26 -0.00120 -0.00153 -0.00110
Os27 -0.00249 -0.00012 0.03970
Os28 -0.01000 -0.00045 0.00957
Os29 -0.00066 -0.00616 -0.00202
Os30 -0.00410 -0.00050 0.00179
Os31 0.00254 -0.00144 -0.00047
Os32 -0.00267 0.00321 0.00373
Os33 0.00045 -0.00336 0.00029
Os34 -0.00045 0.00218 0.00141
Os35 -0.00085 0.00050 0.00105
Os36 -0.00083 -0.00070 0.00001
Os37 -0.00703 0.00236 0.06368
Os38 -0.00033 0.00017 0.00460
Os39 0.00143 -0.00021 0.00135
Os40 0.00303 -0.00217 0.00035

Os16 moved by 0.00167 0.00000 -0.01491
Pd1 0.00033 0.00097 0.00006
Pd2 -0.00271 -0.00347 -0.00026
Pd3 0.00012 -0.00054 -0.00007
Pd4 -0.00058 -0.00432 -0.00001
Pd5 0.00311 -0.00321 0.00019
Pd6 0.00205 0.00191 -0.00171
Pd7 0.00013 0.00235 -0.00039
Pd8 -0.00247 0.00133 -0.00020
Pd9 -0.00019 -0.00075 0.00007
Pd10 -0.00054 0.00273 -0.00021
Pd11 0.00048 -0.00313 -0.00009
Pd12 0.00030 0.00146 0.00006
Pd13 -0.00258 -0.00138 -0.00042
Pd14 0.00028 -0.00162 -0.00043
Pd15 -0.00070 0.00054 -0.00020
Pd16 0.00019 0.00236 0.00058
Pd17 0.00147 -0.00070 0.00182
Pd18 0.00012 -0.00072 0.00028
Pd19 -0.00139 0.00500 -0.00047
Pd20 -0.00031 -0.00098 0.00063
Pd21 0.00026 0.00178 -0.00015
Pd22 -0.00047 -0.00176 -0.00029
Pd23 -0.00022 0.00371 0.00031
Pd24 0.00138 -0.00301 -0.00005
Os1 0.05091 0.00086 -0.02912
Os2 0.00020 -0.00057 0.00072
Os3 -0.00121 -0.00009 0.00137
Os4 0.00445 -0.00088 0.00365
Os5 -0.00069 0.00375 0.00147
Os6 0.00626 -0.00181 -0.03786
Os7 -0.04150 0.00072 -0.03464
Os8 -0.00380 0.00004 0.00174
Os9 -0.00232 0.00076 -0.00261
Os10 0.00037 0.00206 0.00052
Os11 -0.04049 -0.00206 -0.03650
Os12 -0.00042 -0.00155 0.00003
Os13 -0.00124 0.00074 -0.00205
Os14 -0.00175 0.00068 -0.00435
Os15 0.00177 0.00269 -0.00089
Os16 -0.03372 0.00037 0.29751
Os17 0.04238 -0.00140 -0.02548
Os18 0.00460 -0.00309 -0.00010
Os19 -0.00326 0.00117 -0.00048
Os20 0.00066 -0.00193 -0.00148
Os21 0.00482 0.00110 0.00187
Os22 -0.00894 -0.00156 -0.01135
Os23 -0.00099 0.00377 0.00108
Os24 0.00068 0.00365 0.00127
Os25 0.00085 0.00249 0.00318
Os26 -0.00101 -0.00165 0.00178
Os27 0.00416 -0.00028 -0.04566
Os28 0.00810 -0.00046 -0.00905
Os29 0.00115 -0.00610 0.00135
Os30 -0.00371 -0.00041 0.00141
Os31 0.00344 -0.00155 0.00015
Os32 0.00194 0.00313 -0.00369
Os33 0.00138 -0.00336 0.00162
Os34 -0.00035 0.00214 -0.00124
Os35 0.00241 0.00049 -0.00142
Os36 -0.00225 -0.00066 -0.00258
Os37 0.00768 0.00247 -0.06362
Os38 -0.00163 0.00019 -0.00337
Os39 -0.00072 -0.00031 -0.00156
Os40 0.00373 -0.00211 -0.00064

Os17 moved by 0.01499 -0.00058 0.00000
Pd1 0.00041 0.00103 0.00009
Pd2 -0.00269 -0.00346 -0.00094
Pd3 0.00020 -0.00049 0.00004
Pd4 -0.00079 -0.00430 0.00020
Pd5 0.00344 -0.00314 0.00003
Pd6 0.00247 0.00188 -0.00151
Pd7 0.00003 0.00236 -0.00041
Pd8 -0.00235 0.00129 -0.00005
Pd9 -0.00014 -0.00073 -0.00026
Pd10 -0.00047 0.00271 -0.00013
Pd11 0.00044 -0.00317 0.00013
Pd12 0.00039 0.00143 0.00014
Pd13 -0.00361 -0.00136 -0.00031
Pd14 0.00033 -0.00152 -0.00040
Pd15 -0.00066 0.00054 -0.00037
Pd16 0.00019 0.00236 0.00051
Pd17 0.00201 -0.00073 0.00173
Pd18 -0.00015 -0.00073 0.00013
Pd19 -0.00103 0.00501 -0.00053
Pd20 -0.00123 -0.00098 -0.00003
Pd21 -0.00039 0.00163 0.00015
Pd22 -0.00050 -0.00175 -0.00018
Pd23 -0.00028 0.00364 0.00032
Pd24 0.00155 -0.00299 -0.00006
Os1 0.00081 0.00089 -0.00305
Os2 0.00118 -0.00055 0.00103
Os3 -0.00390 -0.00019 -0.00088
Os4 0.00735 -0.00090 0.00061
Os5 -0.00073 0.00363 0.00375
Os6 0.00914 -0.00159 -0.00668
Os7 0.00526 -0.00026 -0.00393
Os8 0.00493 0.00036 0.01057
Os9 0.00230 0.00079 0.00126
Os10 0.00046 0.00211 -0.00013
Os11 0.01240 -0.00223 0.00478
Os12 -0.00392 -0.00149 -0.00021
Os13 0.00163 0.00072 0.00009
Os14 0.00150 0.00082 0.00128
Os15 0.01372 0.00241 -0.00470
Os16 0.06905 -0.00197 -0.03358
Os17 -0.28482 0.00669 -0.00069
Os18 0.05106 -0.00519 0.03987
Os19 -0.00249 0.00121 -0.00026
Os20 0.00041 -0.00191 -0.00124
Os21 0.00394 0.00104 0.00172
Os22 -0.00007 -0.00156 0.00091
Os23 -0.00130 0.00387 0.00113
Os24 -0.00467 0.00360 -0.00029
Os25 0.01236 0.00265 0.00141
Os26 -0.00152 -0.00157 -0.00082
Os27 0.02874 -0.00067 0.04438
Os28 0.00381 -0.00137 -0.00513
Os29 0.05019 -0.00658 -0.04207
Os30 0.00557 -0.00039 0.00266
Os31 0.00368 -0.00152 -0.00051
Os32 0.00274 0.00323 -0.00148
Os33 0.00070 -0.00341 0.00079
Os34 -0.00075 0.00214 -0.00033
Os35 0.00177 0.00051 0.00030
Os36 0.00163 -0.00065 -0.00016
Os37 0.00093 0.00227 -0.00089
Os38 0.00226 -0.00087 -0.00615
Os39 0.00088 -0.00037 -0.00198
Os40 0.00661 -0.00222 0.00034

Os17 moved by -0.01499 0.00058 0.00000
Pd1 0.00025 0.00097 0.00012
Pd2 -0.00232 -0.00347 0.00048
Pd3 0.00020 -0.00042 -0.00033
Pd4 -0.00038 -0.00423 0.00010
Pd5 0.00307 -0.00321 0.00016
Pd6 0.00201 0.00196 -0.00183
Pd7 0.00027 0.00230 -0.00030
Pd8 -0.00246 0.00129 -0.00047
Pd9 -0.00033 -0.00078 0.00034
Pd10 -0.00080 0.00264 -0.00027
Pd11 0.00047 -0.00315 -0.00014
Pd12 0.00024 0.00143 -0.00005
Pd13 -0.00166 -0.00128 -0.00045
Pd14 0.00003 -0.00155 -0.00047
Pd15 -0.00054 0.00065 -0.00017
Pd16 0.00030 0.00242 0.00064
Pd17 0.00156 -0.00077 0.00171
Pd18 0.00040 -0.00073 0.00031
Pd19 -0.00150 0.00504 -0.00054
Pd20 0.00083 -0.00110 0.00078
Pd21 0.00087 0.00174 -0.00028
Pd22 -0.00057 -0.00184 -0.00032
Pd23 -0.00027 0.00364 0.00017
Pd24 0.00159 -0.00311 0.00020
Os1 0.00005 0.00087 0.00339
Os2 -0.00102 -0.00065 0.00021
Os3 0.00370 -0.00006 0.00116
Os4 -0.00644 -0.00106 -0.00062
Os5 0.00097 0.00378 -0.00308
Os6 -0.00944 -0.00181 0.00697
Os7 -0.00737 0.00168 0.00270
Os8 -0.00446 -0.00031 -0.01035
Os9 -0.00698 0.00079 -0.00448
Os10 0.00080 0.00200 0.00085
Os11 -0.01310 -0.00205 -0.00508
Os12 0.00372 -0.00157 0.00076
Os13 -0.00319 0.00072 -0.00166
Os14 0.00093 0.00076 -0.00054
Os15 -0.01263 0.00290 0.00416
Os16 -0.07617 0.00310 0.03471
Os17 0.28446 -0.00972 0.00001
Os18 -0.04355 -0.00098 -0.03608
Os19 -0.00449 0.00106 -0.00074
Os20 0.00011 -0.00195 -0.00071
Os21 0.00450 0.00118 0.00194
Os22 -0.00185 -0.00163 -0.00095
Os23 0.00215 0.00383 0.00004
Os24 0.00366 0.00360 0.00020
Os25 -0.01020 0.00234 -0.00178
Os26 -0.00051 -0.00160 0.00140
Os27 -0.03022 0.00030 -0.04749
Os28 -0.00630 0.00043 0.00659
Os29 -0.04534 -0.00572 0.03917
Os30 -0.01345 -0.00052 0.00055
Os31 0.00222 -0.00147 0.00015
Os32 -0.00322 0.00310 0.00113
Os33 0.00107 -0.00330 0.00115
Os34 0.00002 0.00217 0.00043
Os35 -0.00038 0.00047 -0.00073
Os36 -0.00476 -0.00071 -0.00232
Os37 -0.00027 0.00256 0.00124
Os38 -0.00438 0.00121 0.00715
Os39 0.00003 -0.00014 0.00177
Os40 0.00008 -0.00205 -0.00059

Os17 moved by -0.00167 0.00000 0.01491
Pd1 0.00040 0.00097 -0.00001
Pd2 -0.00263 -0.00339 -0.00019
Pd3 0.00016 -0.00044 0.00003
Pd4 -0.00052 -0.00420 0.00013
Pd5 0.00309 -0.00312 0.00015
Pd6 0.00215 0.00194 -0.00174
Pd7 0.00019 0.00239 -0.00041
Pd8 -0.00250 0.00122 -0.00012
Pd9 -0.00027 -0.00078 0.00022
Pd10 -0.00069 0.00262 -0.00012
Pd11 0.00045 -0.00318 0.00002
Pd12 0.00030 0.00137 0.00004
Pd13 -0.00227 -0.00133 -0.00063
Pd14 0.00016 -0.00159 -0.00055
Pd15 -0.00056 0.00064 -0.00023
Pd16 0.00025 0.00245 0.00047
Pd17 0.00168 -0.00078 0.00182
Pd18 0.00016 -0.00071 0.00020
Pd19 -0.00129 0.00501 -0.00110
Pd20 -0.00027 -0.00093 0.00085
Pd21 0.00019 0.00163 -0.00018
Pd22 -0.00055 -0.00185 -0.00034
Pd23 -0.00027 0.00363 0.00028
Pd24 0.00126 -0.00306 0.00013
Os1 0.00071 0.00080 -0.00356
Os2 -0.00027 -0.00057 0.00039
Os3 -0.00046 -0.00007 0.00050
Os4 0.00053 -0.00098 -0.00035
Os5 -0.00029 0.00372 -0.00423
Os6 -0.00975 -0.00169 0.00982
Os7 -0.00528 0.00069 0.04135
Os8 0.00816 0.00010 0.01221
Os9 -0.00234 0.00066 -0.00110
Os10 0.00068 0.00200 0.00118
Os11 -0.00664 -0.00205 0.00290
Os12 -0.00057 -0.00160 -0.00017
Os13 -0.00196 0.00085 -0.00018
Os14 0.00190 0.00072 -0.00143
Os15 0.00386 0.00265 0.00449
Os16 -0.04116 0.00031 0.02498
Os17 0.03059 -0.00128 -0.28628
Os18 0.03573 -0.00287 0.03221
Os19 -0.00330 0.00122 -0.00208
Os20 0.00053 -0.00188 -0.00189
Os21 0.00466 0.00107 0.00184
Os22 0.00306 -0.00171 -0.00199
Os23 -0.00020 0.00383 0.00066
Os24 0.00060 0.00359 0.00045
Os25 0.00187 0.00241 -0.00152
Os26 -0.00275 -0.00167 -0.00257
Os27 0.03801 -0.00021 0.03302
Os28 -0.00385 -0.00050 0.04036
Os29 -0.04391 -0.00627 0.02277
Os30 -0.00455 -0.00052 0.00084
Os31 0.00278 -0.00150 0.00097
Os32 0.00116 0.00324 0.00088
Os33 0.00075 -0.00333 0.00142
Os34 0.00005 0.00212 -0.00065
Os35 0.00120 0.00053 0.00021
Os36 -0.00259 -0.00063 0.00078
Os37 0.00066 0.00243 0.00464
Os38 -0.00932 0.00013 0.06646
Os39 -0.00115 -0.00018 0.00378
Os40 0.00425 -0.00212 0.00015

Os17 moved by 0.00167 0.00000 -0.01491
Pd1 0.00027 0.00104 0.00021
Pd2 -0.00234 -0.00354 -0.00027
Pd3 0.00024 -0.00047 -0.00032
Pd4 -0.00064 -0.00433 0.00016
Pd5 0.00343 -0.00323 0.00005
Pd6 0.00232 0.00189 -0.00160
Pd7 0.00011 0.00227 -0.00030
Pd8 -0.00237 0.00137 -0.00041
Pd9 -0.00021 -0.00074 -0.00014
Pd10 -0.00058 0.00272 -0.00028
Pd11 0.00047 -0.00314 -0.00004
Pd12 0.00033 0.00148 0.00005
Pd13 -0.00298 -0.00132 -0.00016
Pd14 0.00020 -0.00148 -0.00032
Pd15 -0.00064 0.00055 -0.00032
Pd16 0.00024 0.00233 0.00069
Pd17 0.00190 -0.00072 0.00162
Pd18 0.00009 -0.00075 0.00025
Pd19 -0.00125 0.00504 0.00001
Pd20 -0.00012 -0.00114 -0.00010
Pd21 0.00029 0.00174 0.00005
Pd22 -0.00052 -0.00173 -0.00016
Pd23 -0.00028 0.00365 0.00020
Pd24 0.00190 -0.00305 0.00001
Os1 0.00051 0.00096 0.00364
Os2 0.00046 -0.00063 0.00087
Os3 0.00015 -0.00018 -0.00023
Os4 0.00037 -0.00098 0.00038
Os5 0.00019 0.00369 0.00471
Os6 0.00929 -0.00172 -0.00917
Os7 0.00244 0.00070 -0.03605
Os8 -0.00758 -0.00004 -0.01155
Os9 -0.00242 0.00092 -0.00219
Os10 0.00054 0.00211 -0.00052
Os11 0.00674 -0.00222 -0.00319
Os12 0.00043 -0.00146 0.00079
Os13 0.00036 0.00058 -0.00142
Os14 0.00050 0.00086 0.00215
Os15 -0.00361 0.00266 -0.00515
Os16 0.03976 0.00058 -0.02573
Os17 -0.03220 -0.00172 0.28681
Os18 -0.03131 -0.00308 -0.03066
Os19 -0.00357 0.00105 0.00104
Os20 0.00000 -0.00200 -0.00003
Os21 0.00377 0.00115 0.00181
Os22 -0.00473 -0.00148 0.00193
Os23 0.00103 0.00387 0.00054
Os24 -0.00162 0.00361 -0.00057
Os25 0.00015 0.00257 0.00126
Os26 0.00045 -0.00151 0.00321
Os27 -0.03863 -0.00020 -0.03454
Os28 0.00211 -0.00042 -0.04510
Os29 0.04654 -0.00598 -0.02360
Os30 -0.00324 -0.00039 0.00244
Os31 0.00315 -0.00148 -0.00134
Os32 -0.00148 0.00308 -0.00114
Os33 0.00108 -0.00339 0.00050
Os34 -0.00085 0.00219 0.00078
Os35 0.00024 0.00046 -0.00065
Os36 -0.00063 -0.00073 -0.00346
Os37 -0.00018 0.00240 -0.00493
Os38 0.00722 0.00022 -0.06575
Os39 0.00230 -0.00033 -0.00436
Os40 0.00243 -0.00216 -0.00045

Os18 moved by 0.01499 -0.00058 0.00000
Pd1 0.00023 0.00095 0.00022
Pd2 -0.00152 -0.00346 0.00091
Pd3 0.00029 -0.00040 -0.00023
Pd4 -0.00061 -0.00422 0.00013
Pd5 0.00325 -0.00322 0.00018
Pd6 0.00220 0.00188 -0.00158
Pd7 0.00011 0.00232 -0.00019
Pd8 -0.00287 0.00127 -0.00061
Pd9 -0.00051 -0.00077 0.00001
Pd10 -0.00073 0.00268 -0.00026
Pd11 0.00039 -0.00312 0.00021
Pd12 0.00029 0.00140 0.00009
Pd13 -0.00146 -0.00133 -0.00017
Pd14 0.00045 -0.00154 -0.00036
Pd15 -0.00068 0.00061 -0.00029
Pd16 0.00027 0.00243 0.00056
Pd17 0.00181 -0.00079 0.00190
Pd18 0.00029 -0.00069 0.00003
Pd19 -0.00094 0.00504 -0.00136
Pd20 0.00135 -0.00104 -0.00027
Pd21 0.00019 0.00169 -0.00006
Pd22 -0.00056 -0.00184 -0.00020
Pd23 -0.00024 0.00366 0.00005
Pd24 0.00140 -0.00309 0.00012
Os1 0.01121 0.00087 0.00206
Os2 0.00081 -0.00059 0.00050
Os3 -0.00257 -0.00012 0.00072
Os4 -0.00334 -0.00100 -0.00091
Os5 0.03319 0.00326 0.05183
Os6 0.00111 -0.00166 -0.00025
Os7 0.04602 0.00014 -0.04009
Os8 0.00526 -0.00080 -0.00627
Os9 0.00192 0.00085 -0.00066
Os10 0.00033 0.00202 0.00050
Os11 -0.00011 -0.00215 0.00034
Os12 0.00413 -0.00155 0.00090
Os13 -0.00523 0.00071 -0.00142
Os14 0.00418 0.00079 -0.00081
Os15 0.09081 -0.00019 -0.03794
Os16 0.01123 0.00037 -0.00288
Os17 0.04402 -0.00357 0.03728
Os18 -0.29985 0.00549 -0.00030
Os19 0.01040 0.00108 0.00502
Os20 -0.00074 -0.00192 -0.00145
Os21 0.00448 0.00117 0.00141
Os22 0.00636 -0.00164 0.00004
Os23 0.00039 0.00389 -0.00004
Os24 0.00130 0.00362 0.00005
Os25 -0.00332 0.00248 0.00050
Os26 0.00895 -0.00143 -0.00529
Os27 0.00043 -0.00025 0.00325
Os28 0.00382 -0.00014 0.00903
Os29 0.00588 -0.00705 0.00033
Os30 0.00161 -0.00047 -0.00484
Os31 0.00328 -0.00148 0.00052
Os32 0.00060 0.00317 -0.00026
Os33 0.00092 -0.00334 0.00143
Os34 0.00019 0.00216 -0.00027
Os35 0.00024 0.00054 0.00022
Os36 -0.00024 -0.00074 -0.00197
Os37 0.00379 0.00241 0.00092
Os38 -0.00041 0.00005 -0.00214
Os39 0.00384 -0.00122 -0.00731
Os40 0.00272 -0.00216 -0.00059

Os18 moved by -0.01499 0.00058 0.00000
Pd1 0.00042 0.00106 -0.00001
Pd2 -0.00352 -0.00347 -0.00140
Pd3 0.00011 -0.00051 -0.00006
Pd4 -0.00055 -0.00430 0.00017
Pd5 0.00326 -0.00312 0.00001
Pd6 0.00229 0.00196 -0.00178
Pd7 0.00019 0.00234 -0.00053
Pd8 -0.00199 0.00131 0.00004
Pd9 0.00005 -0.00074 0.00006
Pd10 -0.00054 0.00266 -0.00015
Pd11 0.00053 -0.00320 -0.00024
Pd12 0.00035 0.00145 0.00000
Pd13 -0.00386 -0.00132 -0.00058
Pd14 -0.00009 -0.00153 -0.00050
Pd15 -0.00052 0.00058 -0.00025
Pd16 0.00023 0.00235 0.00059
Pd17 0.00178 -0.00071 0.00155
Pd18 -0.00004 -0.00076 0.00042
Pd19 -0.00154 0.00501 0.00027
Pd20 -0.00177 -0.00104 0.00102
Pd21 0.00028 0.00168 -0.00008
Pd22 -0.00052 -0.00174 -0.00030
Pd23 -0.00030 0.00362 0.00044
Pd24 0.00178 -0.00302 0.00003
Os1 -0.01048 0.00089 -0.00188
Os2 -0.00067 -0.00061 0.00073
Os3 0.00246 -0.00013 -0.00047
Os4 0.00425 -0.00096 0.00095
Os5 -0.02996 0.00412 -0.04904
Os6 -0.00124 -0.00176 0.00051
Os7 -0.05210 0.00130 0.04233
Os8 -0.00499 0.00088 0.00596
Os9 -0.00641 0.00073 -0.00241
Os10 0.00089 0.00209 0.00019
Os11 -0.00022 -0.00214 -0.00058
Os12 -0.00437 -0.00151 -0.00028
Os13 0.00376 0.00073 -0.00015
Os14 -0.00181 0.00079 0.00164
Os15 -0.08121 0.00524 0.03548
Os16 -0.01076 0.00051 0.00229
Os17 -0.05059 0.00079 -0.04077
Os18 0.29919 -0.01141 0.00139
Os19 -0.01705 0.00120 -0.00603
Os20 0.00127 -0.00195 -0.00049
Os21 0.00396 0.00104 0.00225
Os22 -0.00813 -0.00155 -0.00002
Os23 0.00042 0.00381 0.00123
Os24 -0.00228 0.00359 -0.00012
Os25 0.00533 0.00252 -0.00089
Os26 -0.01097 -0.00175 0.00595
Os27 0.00078 -0.00015 -0.00423
Os28 -0.00640 -0.00077 -0.00811
Os29 -0.00491 -0.00524 0.00005
Os30 -0.00947 -0.00043 0.00804
Os31 0.00261 -0.00151 -0.00086
Os32 -0.00105 0.00317 -0.00006
Os33 0.00087 -0.00338 0.00049
Os34 -0.00095 0.00215 0.00038
Os35 0.00122 0.00045 -0.00060
Os36 -0.00290 -0.00063 -0.00077
Os37 -0.00320 0.00241 -0.00086
Os38 -0.00183 0.00030 0.00285
Os39 -0.00298 0.00070 0.00691
Os40 0.00395 -0.00211 0.00027

Os18 moved by -0.00167 0.00000 0.01491
Pd1 0.00034 0.00095 0.00010
Pd2 -0.00246 -0.00340 0.00002
Pd3 0.00023 -0.00040 -0.00022
Pd4 -0.00060 -0.00420 0.00010
Pd5 0.00335 -0.00322 -0.00011
Pd6 0.00240 0.00199 -0.00171
Pd7 0.00018 0.00236 -0.00038
Pd8 -0.00208 0.00133 -0.00078
Pd9 -0.00001 -0.00079 0.00002
Pd10 -0.00062 0.00266 -0.00022
Pd11 0.00046 -0.00326 -0.00009
Pd12 0.00017 0.00142 0.00005
Pd13 -0.00353 -0.00137 -0.00023
Pd14 0.00007 -0.00145 -0.00025
Pd15 -0.00055 0.00060 -0.00028
Pd16 0.00024 0.00244 0.00065
Pd17 0.00196 -0.00069 0.00158
Pd18 0.00021 -0.00069 0.00033
Pd19 -0.00017 0.00508 -0.00148
Pd20 0.00013 -0.00115 0.00025
Pd21 0.00046 0.00162 -0.00024
Pd22 -0.00064 -0.00186 -0.00022
Pd23 -0.00034 0.00360 0.00023
Pd24 0.00168 -0.00313 0.00014
Os1 0.00037 0.00086 -0.00081
Os2 0.00036 -0.00069 0.00179
Os3 0.00051 -0.00014 0.00034
Os4 0.00003 -0.00105 0.00037
Os5 0.04502 0.00379 0.04178
Os6 -0.00342 -0.00176 -0.00285
Os7 -0.04877 0.00068 0.02368
Os8 -0.00186 0.00007 0.04094
Os9 -0.00003 0.00073 -0.00166
Os10 0.00074 0.00208 0.00023
Os11 0.00119 -0.00223 0.00078
Os12 -0.00062 -0.00146 0.00037
Os13 -0.00111 0.00066 -0.00116
Os14 0.00201 0.00087 0.00122
Os15 -0.04506 0.00259 0.02881
Os16 0.00458 0.00059 0.00117
Os17 0.03060 -0.00156 0.03078
Os18 0.03338 -0.00291 -0.28901
Os19 -0.00843 0.00111 -0.00166
Os20 0.00056 -0.00188 -0.00100
Os21 0.00380 0.00111 0.00202
Os22 -0.00003 -0.00163 -0.00119
Os23 0.00129 0.00390 0.00132
Os24 -0.00130 0.00359 -0.00078
Os25 0.00105 0.00260 0.00015
Os26 -0.00945 -0.00158 0.00823
Os27 -0.00009 -0.00024 -0.00284
Os28 0.00731 -0.00052 0.01166
Os29 -0.00435 -0.00612 0.03562
Os30 -0.00430 -0.00039 0.00199
Os31 0.00303 -0.00146 -0.00074
Os32 -0.00108 0.00321 0.00112
Os33 0.00026 -0.00336 0.00055
Os34 -0.00042 0.00211 0.00053
Os35 0.00036 0.00049 -0.00060
Os36 -0.00064 -0.00072 0.00390
Os37 -0.00153 0.00245 0.00172
Os38 -0.00228 0.00018 0.00420
Os39 -0.00580 -0.00026 0.06224
Os40 0.00322 -0.00215 -0.00051

Os18 moved by 0.00167 0.00000 -0.01491
Pd1 0.00031 0.00105 0.00011
Pd2 -0.00252 -0.00352 -0.00046
Pd3 0.00017 -0.00050 -0.00006
Pd4 -0.00056 -0.00433 0.00019
Pd5 0.00315 -0.00312 0.00030
Pd6 0.00208 0.00185 -0.00166
Pd7 0.00013 0.00230 -0.00034
Pd8 -0.00267 0.00125 0.00026
Pd9 -0.00048 -0.00073 0.00007
Pd10 -0.00065 0.00269 -0.00018
Pd11 0.00047 -0.00306 0.00007
Pd12 0.00046 0.00143 0.00002
Pd13 -0.00169 -0.00128 -0.00058
Pd14 0.00028 -0.00162 -0.00061
Pd15 -0.00065 0.00059 -0.00026
Pd16 0.00025 0.00234 0.00049
Pd17 0.00161 -0.00081 0.00187
Pd18 0.00005 -0.00077 0.00012
Pd19 -0.00239 0.00498 0.00042
Pd20 -0.00052 -0.00093 0.00051
Pd21 0.00002 0.00175 0.00008
Pd22 -0.00044 -0.00172 -0.00029
Pd23 -0.00022 0.00368 0.00027
Pd24 0.00150 -0.00298 0.00001
Os1 0.00041 0.00090 0.00096
Os2 -0.00025 -0.00051 -0.00063
Os3 -0.00059 -0.00011 -0.00008
Os4 0.00090 -0.00090 -0.00035
Os5 -0.04272 0.00362 -0.04054
Os6 0.00341 -0.00164 0.00303
Os7 0.04515 0.00071 -0.02348
Os8 0.00117 -0.00002 -0.03511
Os9 -0.00477 0.00085 -0.00164
Os10 0.00050 0.00203 0.00051
Os11 -0.00169 -0.00205 -0.00084
Os12 0.00045 -0.00160 0.00020
Os13 -0.00040 0.00077 -0.00036
Os14 0.00038 0.00071 -0.00054
Os15 0.04821 0.00271 -0.02931
Os16 -0.00318 0.00030 -0.00176
Os17 -0.03434 -0.00145 -0.03186
Os18 -0.03173 -0.00303 0.28887
Os19 0.00076 0.00117 0.00066
Os20 -0.00004 -0.00200 -0.00098
Os21 0.00464 0.00111 0.00163
Os22 -0.00168 -0.00157 0.00124
Os23 -0.00049 0.00381 -0.00018
Os24 0.00038 0.00362 0.00070
Os25 0.00081 0.00239 -0.00057
Os26 0.00772 -0.00160 -0.00798
Os27 0.00162 -0.00017 0.00202
Os28 -0.00993 -0.00040 -0.01122
Os29 0.00586 -0.00614 -0.04127
Os30 -0.00394 -0.00052 0.00136
Os31 0.00283 -0.00153 0.00045
Os32 0.00065 0.00313 -0.00145
Os33 0.00156 -0.00336 0.00142
Os34 -0.00035 0.00220 -0.00045
Os35 0.00109 0.00050 0.00020
Os36 -0.00232 -0.00063 -0.00609
Os37 0.00222 0.00237 -0.00146
Os38 -0.00011 0.00017 -0.00307
Os39 0.00668 -0.00024 -0.06262
Os40 0.00345 -0.00212 0.00023

Os19 moved by 0.01499 -0.00058 0.00000
Pd1 0.00044 0.00107 0.00017
Pd2 -0.00073 -0.00339 0.00327
Pd3 0.00065 -0.00044 -0.00022
Pd4 -0.00032 -0.00430 0.00065
Pd5 0.00315 -0.00322 -0.00009
Pd6 0.00196 0.00192 -0.00173
Pd7 0.00001 0.00235 -0.00021
Pd8 0.03563 0.00087 0.01572
Pd9 0.00363 -0.00073 -0.00048
Pd10 -0.00061 0.00266 -0.00028
Pd11 0.00058 -0.00312 0.00023
Pd12 -0.00070 0.00131 0.00015
Pd13 0.02107 -0.00143 -0.01181
Pd14 -0.00090 -0.00153 0.00036
Pd15 -0.00039 0.00064 -0.00041
Pd16 0.00009 0.00240 0.00047
Pd17 0.00181 -0.00072 0.00150
Pd18 0.00047 -0.00070 -0.00025
Pd19 -0.00275 0.00452 -0.00345
Pd20 0.00195 -0.00103 -0.00280
Pd21 -0.00042 0.00162 0.00062
Pd22 -0.00044 -0.00187 -0.00006
Pd23 -0.00003 0.00367 0.00021
Pd24 0.00194 -0.00309 -0.00001
Os1 -0.00283 0.00083 -0.00038
Os2 -0.00019 -0.00071 0.00045
Os3 0.00064 -0.00009 -0.00021
Os4 0.00111 -0.00097 -0.00048
Os5 0.06562 0.00310 -0.05215
Os6 -0.00313 -0.00171 -0.00089
Os7 0.00919 0.00074 0.00068
Os8 0.00521 0.00006 0.00019
Os9 -0.00357 0.00012 0.00577
Os10 0.00042 0.00197 0.00097
Os11 -0.00381 -0.00209 -0.00057
Os12 -0.00124 -0.00147 0.00085
Os13 -0.00153 0.00072 -0.00073
Os14 0.00608 0.00076 0.00126
Os15 0.08029 0.00018 0.04825
Os16 0.00073 0.00034 -0.00049
Os17 0.00027 -0.00154 -0.00010
Os18 0.01449 -0.00295 -0.00247
Os19 -0.25933 0.00614 0.00927
Os20 -0.00024 -0.00197 -0.00065
Os21 0.00504 0.00118 0.00213
Os22 0.00039 -0.00171 0.00057
Os23 -0.00070 0.00391 0.00002
Os24 0.00019 0.00360 0.00016
Os25 0.00121 0.00251 -0.00083
Os26 0.00760 -0.00154 0.01069
Os27 -0.00311 -0.00020 -0.00108
Os28 0.00387 -0.00036 0.00193
Os29 0.00208 -0.00613 0.00458
Os30 -0.00230 -0.00090 -0.02798
Os31 0.00327 -0.00142 0.00001
Os32 0.00014 0.00323 -0.00006
Os33 0.00132 -0.00341 0.00067
Os34 -0.00078 0.00219 0.00054
Os35 0.00014 0.00047 -0.00010
Os36 0.00111 -0.00056 -0.00167
Os37 0.00088 0.00240 0.00107
Os38 0.00000 0.00022 -0.00010
Os39 0.00167 -0.00034 0.00018
Os40 0.00369 -0.00208 -0.00084

Os19 moved by -0.01499 0.00058 0.00000
Pd1 0.00022 0.00093 0.00004
Pd2 -0.00414 -0.00355 -0.00349
Pd3 -0.00022 -0.00046 -0.00008
Pd4 -0.00083 -0.00423 -0.00036
Pd5 0.00335 -0.00313 0.00028
Pd6 0.00253 0.00191 -0.00164
Pd7 0.00027 0.00231 -0.00054
Pd8 -0.03889 0.00162 -0.01533
Pd9 -0.00386 -0.00078 0.00057
Pd10 -0.00065 0.00268 -0.00011
Pd11 0.00033 -0.00320 -0.00024
Pd12 0.00133 0.00153 -0.00004
Pd13 -0.02516 -0.00122 0.01044
Pd14 0.00119 -0.00154 -0.00118
Pd15 -0.00081 0.00056 -0.00013
Pd16 0.00041 0.00237 0.00067
Pd17 0.00176 -0.00078 0.00194
Pd18 -0.00023 -0.00076 0.00071
Pd19 0.00021 0.00553 0.00229
Pd20 -0.00215 -0.00105 0.00333
Pd21 0.00086 0.00175 -0.00078
Pd22 -0.00063 -0.00171 -0.00045
Pd23 -0.00053 0.00361 0.00028
Pd24 0.00122 -0.00303 0.00017
Os1 0.00367 0.00094 0.00058
Os2 0.00036 -0.00050 0.00080
Os3 -0.00079 -0.00016 0.00047
Os4 -0.00019 -0.00099 0.00050
Os5 -0.07133 0.00434 0.05628
Os6 0.00288 -0.00170 0.00110
Os7 -0.01078 0.00066 -0.00061
Os8 -0.00544 0.00001 -0.00012
Os9 -0.00192 0.00149 -0.01033
Os10 0.00084 0.00214 -0.00028
Os11 0.00331 -0.00218 0.00035
Os12 0.00102 -0.00159 -0.00028
Os13 -0.00006 0.00071 -0.00082
Os14 -0.00352 0.00082 -0.00048
Os15 -0.08799 0.00537 -0.05259
Os16 0.00015 0.00055 -0.00021
Os17 -0.00171 -0.00145 -0.00060
Os18 -0.01296 -0.00301 0.00368
Os19 0.26638 -0.00409 -0.01052
Os20 0.00070 -0.00191 -0.00129
Os21 0.00344 0.00105 0.00150
Os22 -0.00194 -0.00149 -0.00052
Os23 0.00148 0.00379 0.00119
Os24 -0.00116 0.00361 -0.00025
Os25 0.00077 0.00249 0.00047
Os26 -0.00978 -0.00164 -0.01013
Os27 0.00407 -0.00021 0.00007
Os28 -0.00600 -0.00056 -0.00097
Os29 -0.00147 -0.00614 -0.00545
Os30 -0.00706 0.00002 0.03276
Os31 0.00263 -0.00157 -0.00030
Os32 -0.00056 0.00311 -0.00031
Os33 0.00052 -0.00330 0.00123
Os34 -0.00004 0.00211 -0.00043
Os35 0.00134 0.00052 -0.00031
Os36 -0.00445 -0.00080 -0.00064
Os37 -0.00030 0.00242 -0.00092
Os38 -0.00200 0.00013 0.00090
Os39 -0.00067 -0.00018 -0.00043
Os40 0.00301 -0.00219 0.00055

Os19 moved by -0.00167 0.00000 0.01491
Pd1 0.00082 0.00092 0.00033
Pd2 -0.00176 -0.00351 0.00632
Pd3 0.00027 -0.00043 -0.00059
Pd4 -0.00044 -0.00424 0.00056
Pd5 0.00323 -0.00319 0.00038
Pd6 0.00246 0.00190 -0.00158
Pd7 0.00020 0.00233 -0.00062
Pd8 0.00454 0.00125 -0.00044
Pd9 -0.00134 -0.00066 0.00020
Pd10 -0.00089 0.00273 -0.00012
Pd11 0.00050 -0.00314 -0.00021
Pd12 0.00040 0.00138 -0.00013
Pd13 -0.01299 -0.00136 0.00332
Pd14 0.00107 -0.00159 -0.00085
Pd15 -0.00071 0.00054 -0.00038
Pd16 0.00043 0.00240 0.00060
Pd17 0.00187 -0.00072 0.00171
Pd18 -0.00053 -0.00067 0.00043
Pd19 -0.00587 0.00490 0.03194
Pd20 -0.00010 -0.00104 0.00252
Pd21 0.00075 0.00168 -0.00091
Pd22 -0.00022 -0.00176 -0.00051
Pd23 -0.00039 0.00362 0.00033
Pd24 0.00168 -0.00302 0.00010
Os1 0.00209 0.00087 0.00092
Os2 0.00054 -0.00063 0.00095
Os3 0.00013 -0.00015 -0.00020
Os4 0.00048 -0.00103 0.00088
Os5 -0.04441 0.00374 0.02796
Os6 -0.00226 -0.00167 0.00015
Os7 -0.00427 0.00065 -0.00128
Os8 -0.00164 -0.00006 0.00311
Os9 -0.01610 0.00086 0.06128
Os10 0.00062 0.00197 -0.00013
Os11 -0.00068 -0.00219 0.00071
Os12 0.00003 -0.00150 0.00021
Os13 -0.00080 0.00077 -0.00110
Os14 0.00090 0.00088 0.00059
Os15 0.03458 0.00264 0.03285
Os16 0.00213 0.00050 -0.00026
Os17 -0.00056 -0.00149 -0.00186
Os18 0.00492 -0.00293 0.00032
Os19 0.03766 0.00103 -0.23990
Os20 0.00037 -0.00177 -0.00032
Os21 0.00401 0.00096 0.00154
Os22 -0.00098 -0.00140 -0.00061
Os23 0.00044 0.00386 0.00035
Os24 -0.00061 0.00356 -0.00028
Os25 0.00094 0.00246 0.00016
Os26 0.01234 -0.00156 0.01114
Os27 0.00098 -0.00019 0.00126
Os28 0.00175 -0.00038 0.00092
Os29 -0.00217 -0.00615 -0.00298
Os30 -0.01558 -0.00015 0.05679
Os31 0.00270 -0.00156 -0.00097
Os32 -0.00067 0.00315 0.00048
Os33 0.00090 -0.00335 0.00068
Os34 -0.00079 0.00218 0.00051
Os35 0.00088 0.00045 -0.00068
Os36 -0.01288 -0.00078 0.00451
Os37 -0.00034 0.00228 -0.00003
Os38 -0.00065 0.00020 -0.00011
Os39 0.00016 -0.00030 -0.00021
Os40 0.00289 -0.00211 0.00026

Os19 moved by 0.00167 0.00000 -0.01491
Pd1 -0.00017 0.00109 -0.00013
Pd2 -0.00310 -0.00342 -0.00654
Pd3 0.00021 -0.00048 0.00030
Pd4 -0.00071 -0.00429 -0.00027
Pd5 0.00328 -0.00315 -0.00017
Pd6 0.00203 0.00194 -0.00177
Pd7 0.00010 0.00234 -0.00011
Pd8 -0.01011 0.00132 -0.00020
Pd9 0.00094 -0.00086 -0.00013
Pd10 -0.00039 0.00262 -0.00027
Pd11 0.00042 -0.00317 0.00018
Pd12 0.00023 0.00147 0.00022
Pd13 0.00814 -0.00129 -0.00425
Pd14 -0.00075 -0.00148 0.00000
Pd15 -0.00048 0.00065 -0.00016
Pd16 0.00006 0.00238 0.00056
Pd17 0.00168 -0.00078 0.00173
Pd18 0.00076 -0.00080 0.00004
Pd19 0.00339 0.00515 -0.03313
Pd20 -0.00025 -0.00104 -0.00187
Pd21 -0.00027 0.00169 0.00074
Pd22 -0.00084 -0.00182 -0.00001
Pd23 -0.00016 0.00366 0.00016
Pd24 0.00148 -0.00309 0.00006
Os1 -0.00128 0.00089 -0.00070
Os2 -0.00040 -0.00057 0.00024
Os3 -0.00034 -0.00009 0.00044
Os4 0.00053 -0.00093 -0.00089
Os5 0.04244 0.00367 -0.02636
Os6 0.00223 -0.00174 0.00005
Os7 0.00225 0.00074 0.00148
Os8 0.00143 0.00012 -0.00310
Os9 0.01018 0.00073 -0.05650
Os10 0.00068 0.00214 0.00084
Os11 0.00018 -0.00208 -0.00084
Os12 -0.00022 -0.00157 0.00026
Os13 -0.00074 0.00067 -0.00038
Os14 0.00162 0.00070 0.00009
Os15 -0.03420 0.00267 -0.03266
Os16 -0.00131 0.00040 -0.00049
Os17 -0.00081 -0.00150 0.00126
Os18 -0.00303 -0.00304 0.00072
Os19 -0.04070 0.00124 0.23633
Os20 0.00015 -0.00211 -0.00165
Os21 0.00443 0.00127 0.00210
Os22 -0.00064 -0.00180 0.00063
Os23 0.00030 0.00384 0.00083
Os24 -0.00031 0.00365 0.00019
Os25 0.00099 0.00253 -0.00056
Os26 -0.01492 -0.00162 -0.01111
Os27 0.00004 -0.00023 -0.00218
Os28 -0.00403 -0.00054 0.00005
Os29 0.00308 -0.00611 0.00231
Os30 0.00859 -0.00077 -0.06049
Os31 0.00318 -0.00143 0.00067
Os32 0.00026 0.00318 -0.00085
Os33 0.00091 -0.00337 0.00127
Os34 0.00000 0.00213 -0.00042
Os35 0.00058 0.00054 0.00030
Os36 0.00931 -0.00058 -0.00647
Os37 0.00095 0.00254 0.00015
Os38 -0.00144 0.00015 0.00096
Os39 0.00078 -0.00023 -0.00003
Os40 0.00382 -0.00217 -0.00047

Os20 moved by 0.01499 -0.00058 0.00000
Pd1 0.00084 0.00095 0.00016
Pd2 -0.00240 -0.00345 -0.00012
Pd3 0.00024 -0.00047 -0.00018
Pd4 -0.00027 -0.00425 0.00003
Pd5 0.01919 -0.00346 -0.00315
Pd6 0.00796 0.00200 -0.00614
Pd7 0.00044 0.00228 -0.00054
Pd8 -0.00229 0.00129 -0.00033
Pd9 -0.00033 -0.00076 0.00007
Pd10 -0.00084 0.00272 0.00068
Pd11 0.00510 -0.00311 -0.00284
Pd12 0.00039 0.00139 -0.00012
Pd13 -0.00256 -0.00132 -0.00074
Pd14 0.00018 -0.00138 -0.00024
Pd15 -0.00145 0.00058 -0.00046
Pd16 0.00055 0.00243 0.00050
Pd17 0.04026 -0.00097 0.03778
Pd18 0.00019 -0.00070 0.00047
Pd19 -0.00127 0.00502 -0.00054
Pd20 -0.00044 -0.00116 0.00060
Pd21 0.00027 0.00159 -0.00036
Pd22 -0.00028 -0.00176 -0.00071
Pd23 -0.00101 0.00368 0.00137
Pd24 0.00162 -0.00316 0.00236
Os1 -0.00384 0.00089 -0.00104
Os2 0.05485 -0.00106 -0.04659
Os3 0.00016 -0.00026 -0.00022
Os4 0.01299 -0.00098 0.00032
Os5 -0.00050 0.00379 -0.00002
Os6 -0.00202 -0.00163 0.00003
Os7 -0.00049 0.00078 0.00025
Os8 0.00057 0.00006 -0.00083
Os9 -0.00163 0.00067 -0.00146
Os10 -0.00659 0.00127 -0.01197
Os11 -0.00063 -0.00211 0.00074
Os12 0.00091 -0.00162 -0.00182
Os13 0.00150 0.00087 0.00030
Os14 0.00246 0.00073 -0.00016
Os15 0.00146 0.00253 -0.00023
Os16 -0.00039 0.00033 -0.00086
Os17 -0.00064 -0.00146 -0.00006
Os18 0.00010 -0.00287 0.00070
Os19 -0.00394 0.00123 -0.00048
Os20 -0.29948 0.00552 0.00338
Os21 0.08998 -0.00083 -0.01515
Os22 -0.00589 -0.00155 0.00009
Os23 0.00611 0.00407 0.00926
Os24 0.00109 0.00362 0.00239
Os25 0.00806 0.00239 0.00070
Os26 -0.00156 -0.00144 0.00015
Os27 0.00284 -0.00029 0.00027
Os28 -0.00052 -0.00036 0.00074
Os29 0.00025 -0.00627 -0.00068
Os30 -0.00397 -0.00045 0.00196
Os31 0.00664 -0.00236 -0.00329
Os32 0.00144 0.00305 -0.00083
Os33 0.06225 -0.00552 0.04728
Os34 0.01201 0.00211 -0.00278
Os35 0.00109 0.00048 0.00107
Os36 -0.00179 -0.00076 -0.00112
Os37 -0.00371 0.00243 -0.00060
Os38 0.00416 0.00017 0.00069
Os39 -0.00136 -0.00029 0.00072
Os40 0.00395 -0.00288 -0.00843

Os20 moved by -0.01499 0.00058 0.00000
Pd1 -0.00018 0.00105 0.00005
Pd2 -0.00255 -0.00348 -0.00035
Pd3 0.00016 -0.00044 -0.00011
Pd4 -0.00088 -0.00428 0.00028
Pd5 -0.01283 -0.00288 0.00327
Pd6 -0.00371 0.00185 0.00317
Pd7 -0.00014 0.00238 -0.00018
Pd8 -0.00256 0.00129 -0.00019
Pd9 -0.00012 -0.00076 -0.00001
Pd10 -0.00042 0.00263 -0.00108
Pd11 -0.00448 -0.00322 0.00277
Pd12 0.00025 0.00145 0.00022
Pd13 -0.00269 -0.00133 -0.00002
Pd14 0.00017 -0.00169 -0.00064
Pd15 0.00025 0.00062 -0.00010
Pd16 -0.00010 0.00235 0.00066
Pd17 -0.03898 -0.00052 -0.03667
Pd18 0.00006 -0.00077 -0.00001
Pd19 -0.00126 0.00503 -0.00052
Pd20 0.00004 -0.00093 0.00015
Pd21 0.00020 0.00178 0.00022
Pd22 -0.00083 -0.00181 0.00021
Pd23 0.00049 0.00360 -0.00090
Pd24 0.00157 -0.00295 -0.00238
Os1 0.00474 0.00087 0.00124
Os2 -0.05006 -0.00017 0.04566
Os3 -0.00030 0.00001 0.00041
Os4 -0.01222 -0.00097 -0.00015
Os5 0.00083 0.00361 0.00056
Os6 0.00208 -0.00178 0.00021
Os7 -0.00177 0.00061 -0.00019
Os8 -0.00034 0.00001 0.00102
Os9 -0.00322 0.00092 -0.00175
Os10 0.00792 0.00287 0.01054
Os11 0.00038 -0.00218 -0.00088
Os12 -0.00112 -0.00143 0.00230
Os13 -0.00300 0.00057 -0.00189
Os14 -0.00010 0.00086 0.00089
Os15 -0.00082 0.00278 -0.00018
Os16 0.00115 0.00057 0.00012
Os17 -0.00093 -0.00154 -0.00063
Os18 0.00210 -0.00310 0.00032
Os19 -0.00301 0.00103 -0.00059
Os20 0.29928 -0.00936 -0.00465
Os21 -0.08954 0.00325 0.02093
Os22 0.00423 -0.00163 -0.00011
Os23 -0.00502 0.00361 -0.00805
Os24 -0.00213 0.00359 -0.00239
Os25 -0.00604 0.00260 -0.00098
Os26 -0.00063 -0.00173 0.00047
Os27 -0.00174 -0.00012 -0.00125
Os28 -0.00189 -0.00056 0.00015
Os29 0.00072 -0.00598 -0.00007
Os30 -0.00395 -0.00044 0.00129
Os31 -0.00107 -0.00067 0.00330
Os32 -0.00184 0.00329 0.00050
Os33 -0.05366 -0.00141 -0.04243
Os34 -0.01254 0.00220 0.00289
Os35 0.00028 0.00051 -0.00148
Os36 -0.00131 -0.00060 -0.00143
Os37 0.00437 0.00239 0.00080
Os38 -0.00632 0.00017 0.00007
Os39 0.00220 -0.00022 -0.00097
Os40 0.00281 -0.00137 0.00855

Os20 moved by -0.00167 0.00000 0.01491
Pd1 0.00011 0.00095 -0.00002
Pd2 -0.00258 -0.00337 -0.00021
Pd3 0.00022 -0.00038 -0.00009
Pd4 -0.00046 -0.00419 0.00038
Pd5 -0.00268 -0.00306 0.00235
Pd6 -0.00588 0.00189 0.00517
Pd7 0.00039 0.00235 -0.00008
Pd8 -0.00240 0.00122 -0.00030
Pd9 -0.00022 -0.00082 0.00008
Pd10 -0.00039 0.00260 -0.00083
Pd11 0.00326 -0.00322 0.00236
Pd12 -0.00008 0.00137 -0.00031
Pd13 -0.00275 -0.00126 -0.00026
Pd14 0.00037 -0.00159 -0.00039
Pd15 -0.00087 0.00076 -0.00038
Pd16 0.00063 0.00247 0.00115
Pd17 0.04727 -0.00061 0.02960
Pd18 0.00031 -0.00064 0.00060
Pd19 -0.00131 0.00497 -0.00029
Pd20 -0.00002 -0.00108 0.00050
Pd21 0.00006 0.00161 -0.00023
Pd22 0.00026 -0.00191 -0.00029
Pd23 -0.00048 0.00356 -0.00194
Pd24 0.00135 -0.00318 0.00217
Os1 -0.00072 0.00093 0.00015
Os2 -0.04872 -0.00050 0.03965
Os3 -0.00366 -0.00011 -0.00120
Os4 0.00261 -0.00100 -0.00060
Os5 0.00009 0.00362 -0.00009
Os6 -0.00098 -0.00166 -0.00034
Os7 -0.00071 0.00073 0.00039
Os8 0.00039 0.00008 0.00054
Os9 -0.00221 0.00085 -0.00185
Os10 0.00907 0.00209 0.03289
Os11 0.00015 -0.00216 -0.00109
Os12 -0.00633 -0.00154 0.00326
Os13 -0.00210 0.00067 -0.00182
Os14 0.00122 0.00084 0.00078
Os15 0.00039 0.00273 -0.00009
Os16 0.00051 0.00051 0.00019
Os17 -0.00107 -0.00152 -0.00130
Os18 0.00075 -0.00303 0.00041
Os19 -0.00311 0.00114 0.00013
Os20 0.03679 -0.00199 -0.26892
Os21 -0.04888 0.00106 0.02251
Os22 0.00020 -0.00156 0.00009
Os23 0.00350 0.00388 0.01340
Os24 0.00338 0.00360 -0.00186
Os25 -0.00159 0.00239 -0.00107
Os26 -0.00101 -0.00156 -0.00015
Os27 0.00115 -0.00021 -0.00026
Os28 -0.00080 -0.00039 0.00088
Os29 -0.00026 -0.00620 -0.00011
Os30 -0.00412 -0.00051 0.00112
Os31 -0.01519 -0.00156 0.01488
Os32 -0.00028 0.00311 -0.00014
Os33 0.05054 -0.00335 0.04231
Os34 -0.00189 0.00215 0.00345
Os35 0.00174 0.00050 -0.00049
Os36 -0.00206 -0.00065 -0.00102
Os37 0.00021 0.00240 0.00019
Os38 -0.00065 0.00011 0.00029
Os39 0.00084 -0.00024 -0.00019
Os40 -0.00129 -0.00212 0.06634

Os20 moved by 0.00167 0.00000 -0.01491
Pd1 0.00055 0.00106 0.00024
Pd2 -0.00240 -0.00355 -0.00024
Pd3 0.00017 -0.00052 -0.00020
Pd4 -0.00069 -0.00434 -0.00006
Pd5 0.00913 -0.00328 -0.00221
Pd6 0.01014 0.00194 -0.00820
Pd7 -0.00010 0.00231 -0.00064
Pd8 -0.00245 0.00135 -0.00021
Pd9 -0.00025 -0.00069 -0.00001
Pd10 -0.00084 0.00274 0.00047
Pd11 -0.00239 -0.00310 -0.00232
Pd12 0.00073 0.00148 0.00041
Pd13 -0.00250 -0.00139 -0.00051
Pd14 -0.00002 -0.00148 -0.00048
Pd15 -0.00031 0.00044 -0.00019
Pd16 -0.00016 0.00232 -0.00004
Pd17 -0.04491 -0.00089 -0.02650
Pd18 -0.00006 -0.00083 -0.00016
Pd19 -0.00122 0.00508 -0.00080
Pd20 -0.00037 -0.00100 0.00025
Pd21 0.00042 0.00176 0.00010
Pd22 -0.00137 -0.00167 -0.00024
Pd23 -0.00010 0.00372 0.00242
Pd24 0.00181 -0.00293 -0.00212
Os1 0.00168 0.00083 0.00008
Os2 0.05039 -0.00070 -0.03860
Os3 0.00353 -0.00014 0.00146
Os4 -0.00185 -0.00096 0.00068
Os5 0.00023 0.00379 0.00070
Os6 0.00092 -0.00175 0.00057
Os7 -0.00151 0.00067 -0.00029
Os8 -0.00016 -0.00001 -0.00039
Os9 -0.00261 0.00072 -0.00143
Os10 -0.00824 0.00201 -0.02817
Os11 -0.00042 -0.00212 0.00099
Os12 0.00645 -0.00152 -0.00303
Os13 0.00056 0.00076 0.00021
Os14 0.00110 0.00074 -0.00009
Os15 0.00026 0.00258 -0.00027
Os16 0.00026 0.00039 -0.00096
Os17 -0.00052 -0.00148 0.00069
Os18 0.00148 -0.00294 0.00058
Os19 -0.00386 0.00113 -0.00126
Os20 -0.03794 -0.00189 0.26817
Os21 0.05580 0.00117 -0.01878
Os22 -0.00164 -0.00164 -0.00005
Os23 -0.00227 0.00382 -0.01182
Os24 -0.00475 0.00361 0.00159
Os25 0.00349 0.00260 0.00069
Os26 -0.00123 -0.00162 0.00081
Os27 -0.00010 -0.00020 -0.00072
Os28 -0.00165 -0.00052 0.00003
Os29 0.00125 -0.00607 -0.00063
Os30 -0.00376 -0.00040 0.00211
Os31 0.02223 -0.00145 -0.02075
Os32 -0.00001 0.00323 -0.00015
Os33 -0.04607 -0.00336 -0.03961
Os34 0.00071 0.00216 -0.00350
Os35 -0.00032 0.00048 -0.00001
Os36 -0.00107 -0.00071 -0.00155
Os37 0.00043 0.00242 -0.00005
Os38 -0.00153 0.00024 0.00053
Os39 0.00007 -0.00028 -0.00002
Os40 0.00785 -0.00214 -0.06648

Os21 moved by 0.01499 -0.00058 0.00000
Pd1 -0.00012 0.00099 0.00006
Pd2 -0.00259 -0.00354 -0.00048
Pd3 0.00013 -0.00052 -0.00016
Pd4 -0.00051 -0.00423 -0.00042
Pd5 0.04064 -0.00329 -0.00808
Pd6 0.00773 0.00077 -0.01701
Pd7 0.00029 0.00237 0.00022
Pd8 -0.00256 0.00128 -0.00024
Pd9 -0.00011 -0.00078 0.00017
Pd10 0.00296 0.00264 -0.00064
Pd11 0.01184 -0.00334 0.01108
Pd12 0.00060 0.00139 -0.00021
Pd13 -0.00267 -0.00129 -0.00027
Pd14 0.00047 -0.00153 -0.00050
Pd15 -0.00193 0.00069 -0.00002
Pd16 0.00087 0.00235 0.00170
Pd17 0.00592 -0.00177 0.00744
Pd18 -0.00008 -0.00073 0.00018
Pd19 -0.00109 0.00510 -0.00037
Pd20 -0.00028 -0.00107 0.00041
Pd21 0.00030 0.00176 0.00001
Pd22 -0.00092 -0.00178 0.00027
Pd23 0.00093 0.00361 -0.00334
Pd24 0.00018 -0.00292 -0.00096
Os1 0.00226 0.00085 0.00022
Os2 0.00601 -0.00054 0.00080
Os3 0.00469 -0.00005 0.00093
Os4 -0.00308 -0.00100 0.00005
Os5 -0.00029 0.00374 0.00052
Os6 -0.00003 -0.00174 0.00036
Os7 -0.00083 0.00070 -0.00027
Os8 -0.00033 0.00003 0.00043
Os9 -0.00207 0.00082 -0.00173
Os10 0.02681 0.00140 0.04832
Os11 0.00037 -0.00220 0.00015
Os12 -0.00005 -0.00148 -0.00124
Os13 -0.00117 0.00066 -0.00072
Os14 0.00110 0.00082 -0.00026
Os15 0.00001 0.00266 -0.00025
Os16 0.00055 0.00053 -0.00096
Os17 -0.00107 -0.00154 0.00010
Os18 0.00137 -0.00302 0.00011
Os19 -0.00268 0.00120 -0.00066
Os20 0.09424 -0.00420 -0.04495
Os21 -0.22457 0.00606 0.01007
Os22 -0.00152 -0.00160 0.00037
Os23 0.00670 0.00399 0.00238
Os24 0.00638 0.00355 0.00277
Os25 -0.00158 0.00261 -0.00031
Os26 -0.00073 -0.00174 0.00063
Os27 0.00042 -0.00022 -0.00062
Os28 -0.00123 -0.00049 0.00072
Os29 0.00018 -0.00612 -0.00029
Os30 -0.00395 -0.00045 0.00152
Os31 0.00820 -0.00141 -0.00741
Os32 -0.00226 0.00321 -0.00086
Os33 0.02487 -0.00344 0.00362
Os34 -0.00164 0.00220 -0.00075
Os35 -0.00012 0.00051 -0.00010
Os36 -0.00173 -0.00063 -0.00144
Os37 0.00267 0.00239 0.00033
Os38 -0.00178 0.00009 0.00012
Os39 0.00066 -0.00022 -0.00042
Os40 0.00523 -0.00216 -0.00015

Os21 moved by -0.01499 0.00058 0.00000
Pd1 0.00078 0.00101 0.00014
Pd2 -0.00240 -0.00339 0.00004
Pd3 0.00026 -0.00038 -0.00013
Pd4 -0.00060 -0.00430 0.00074
Pd5 -0.03701 -0.00297 0.00884
Pd6 -0.00328 0.00310 0.01360
Pd7 -0.00002 0.00229 -0.00095
Pd8 -0.00231 0.00129 -0.00027
Pd9 -0.00035 -0.00074 -0.00010
Pd10 -0.00438 0.00270 0.00022
Pd11 -0.01174 -0.00298 -0.01166
Pd12 0.00004 0.00146 0.00031
Pd13 -0.00258 -0.00136 -0.00051
Pd14 -0.00012 -0.00154 -0.00036
Pd15 0.00079 0.00050 -0.00054
Pd16 -0.00043 0.00242 -0.00054
Pd17 -0.00217 0.00024 -0.00405
Pd18 0.00034 -0.00073 0.00026
Pd19 -0.00143 0.00495 -0.00071
Pd20 -0.00013 -0.00101 0.00033
Pd21 0.00018 0.00161 -0.00014
Pd22 -0.00013 -0.00180 -0.00076
Pd23 -0.00151 0.00367 0.00387
Pd24 0.00309 -0.00319 0.00108
Os1 -0.00140 0.00091 0.00001
Os2 -0.00578 -0.00066 0.00039
Os3 -0.00497 -0.00021 -0.00065
Os4 0.00402 -0.00095 0.00000
Os5 0.00062 0.00368 0.00006
Os6 0.00003 -0.00168 -0.00013
Os7 -0.00141 0.00070 0.00035
Os8 0.00053 0.00003 -0.00029
Os9 -0.00272 0.00076 -0.00152
Os10 -0.02362 0.00271 -0.04521
Os11 -0.00067 -0.00209 -0.00033
Os12 -0.00014 -0.00158 0.00186
Os13 -0.00033 0.00077 -0.00085
Os14 0.00125 0.00076 0.00098
Os15 0.00065 0.00265 -0.00014
Os16 0.00021 0.00037 0.00023
Os17 -0.00051 -0.00146 -0.00074
Os18 0.00085 -0.00296 0.00090
Os19 -0.00428 0.00107 -0.00043
Os20 -0.08522 0.00009 0.04026
Os21 0.22546 -0.00367 -0.00602
Os22 -0.00010 -0.00159 -0.00032
Os23 -0.00550 0.00371 -0.00120
Os24 -0.00758 0.00366 -0.00280
Os25 0.00360 0.00239 -0.00006
Os26 -0.00151 -0.00144 0.00001
Os27 0.00069 -0.00019 -0.00035
Os28 -0.00120 -0.00043 0.00018
Os29 0.00084 -0.00614 -0.00046
Os30 -0.00394 -0.00046 0.00174
Os31 -0.00223 -0.00160 0.00702
Os32 0.00194 0.00314 0.00055
Os33 -0.02271 -0.00329 -0.00165
Os34 0.00084 0.00212 0.00081
Os35 0.00153 0.00048 -0.00027
Os36 -0.00138 -0.00073 -0.00112
Os37 -0.00208 0.00243 -0.00021
Os38 -0.00033 0.00026 0.00069
Os39 0.00018 -0.00030 0.00019
Os40 0.00148 -0.00212 -0.00019

Os21 moved by -0.00167 0.00000 0.01491
Pd1 0.00049 0.00102 -0.00006
Pd2 -0.00250 -0.00350 -0.00038
Pd3 0.00022 -0.00053 -0.00019
Pd4 -0.00176 -0.00427 0.00005
Pd5 0.00152 -0.00320 -0.00567
Pd6 -0.01044 0.00186 0.07486
Pd7 -0.00063 0.00235 -0.00075
Pd8 -0.00259 0.00138 -0.00015
Pd9 -0.00034 -0.00076 -0.00027
Pd10 -0.00082 0.00265 0.00025
Pd11 0.00061 -0.00320 -0.00158
Pd12 0.00081 0.00141 0.00043
Pd13 -0.00260 -0.00131 -0.00041
Pd14 0.00022 -0.00148 -0.00004
Pd15 0.00011 0.00062 0.00024
Pd16 0.00199 0.00238 0.00550
Pd17 -0.00219 -0.00081 0.06116
Pd18 0.00030 -0.00071 0.00001
Pd19 -0.00156 0.00498 -0.00079
Pd20 -0.00008 -0.00111 0.00026
Pd21 0.00034 0.00168 0.00003
Pd22 -0.00021 -0.00178 -0.00077
Pd23 -0.00260 0.00369 0.00506
Pd24 0.00227 -0.00302 0.00137
Os1 -0.00086 0.00090 -0.00033
Os2 0.00335 -0.00071 -0.00301
Os3 -0.00194 -0.00016 -0.00020
Os4 0.00001 -0.00099 0.00014
Os5 0.00011 0.00364 0.00025
Os6 0.00087 -0.00169 0.00062
Os7 -0.00107 0.00068 0.00012
Os8 0.00060 0.00000 -0.00015
Os9 -0.00247 0.00086 -0.00146
Os10 0.02273 0.00206 0.02401
Os11 0.00037 -0.00217 0.00056
Os12 0.00081 -0.00143 -0.00043
Os13 -0.00216 0.00074 -0.00148
Os14 0.00160 0.00084 0.00038
Os15 0.00058 0.00261 -0.00023
Os16 0.00013 0.00046 -0.00039
Os17 -0.00087 -0.00149 -0.00035
Os18 0.00067 -0.00294 0.00069
Os19 -0.00326 0.00110 -0.00078
Os20 -0.02740 -0.00201 0.02263
Os21 0.03609 0.00120 -0.19671
Os22 -0.00132 -0.00152 0.00030
Os23 0.00890 0.00379 0.00434
Os24 -0.00013 0.00366 -0.00169
Os25 0.00287 0.00247 0.00037
Os26 -0.00139 -0.00166 0.00015
Os27 0.00054 -0.00026 -0.00046
Os28 -0.00145 -0.00044 0.00052
Os29 0.00093 -0.00610 -0.00052
Os30 -0.00416 -0.00041 0.00219
Os31 -0.01248 -0.00142 0.01132
Os32 0.00076 0.00317 0.00047
Os33 -0.01124 -0.00324 -0.00521
Os34 0.00280 0.00215 0.00092
Os35 -0.00146 0.00051 -0.00051
Os36 -0.00120 -0.00058 -0.00121
Os37 0.00008 0.00232 -0.00012
Os38 -0.00095 0.00022 0.00058
Os39 -0.00013 -0.00027 -0.00021
Os40 0.01058 -0.00219 0.00673

Os21 moved by 0.00167 0.00000 -0.01491
Pd1 0.00016 0.00098 0.00028
Pd2 -0.00249 -0.00343 -0.00007
Pd3 0.00018 -0.00038 -0.00011
Pd4 0.00055 -0.00426 0.00027
Pd5 0.00523 -0.00314 0.00594
Pd6 0.01405 0.00198 -0.07237
Pd7 0.00093 0.00231 0.00004
Pd8 -0.00227 0.00120 -0.00036
Pd9 -0.00014 -0.00076 0.00035
Pd10 -0.00032 0.00269 -0.00061
Pd11 0.00016 -0.00311 0.00160
Pd12 -0.00016 0.00144 -0.00035
Pd13 -0.00267 -0.00134 -0.00037
Pd14 0.00014 -0.00159 -0.00083
Pd15 -0.00128 0.00057 -0.00079
Pd16 -0.00147 0.00240 -0.00448
Pd17 0.00607 -0.00069 -0.06249
Pd18 -0.00006 -0.00075 0.00044
Pd19 -0.00098 0.00508 -0.00028
Pd20 -0.00031 -0.00096 0.00049
Pd21 0.00013 0.00170 -0.00017
Pd22 -0.00085 -0.00180 0.00025
Pd23 0.00205 0.00358 -0.00456
Pd24 0.00086 -0.00309 -0.00132
Os1 0.00176 0.00086 0.00056
Os2 -0.00334 -0.00049 0.00435
Os3 0.00171 -0.00009 0.00044
Os4 0.00090 -0.00097 -0.00012
Os5 0.00020 0.00378 0.00035
Os6 -0.00091 -0.00173 -0.00039
Os7 -0.00116 0.00072 -0.00003
Os8 -0.00038 0.00006 0.00028
Os9 -0.00231 0.00073 -0.00181
Os10 -0.02000 0.00204 -0.02232
Os11 -0.00066 -0.00211 -0.00070
Os12 -0.00095 -0.00164 0.00092
Os13 0.00058 0.00070 -0.00010
Os14 0.00076 0.00074 0.00034
Os15 0.00009 0.00270 -0.00014
Os16 0.00065 0.00043 -0.00036
Os17 -0.00072 -0.00151 -0.00027
Os18 0.00155 -0.00303 0.00030
Os19 -0.00371 0.00117 -0.00031
Os20 0.02843 -0.00186 -0.02417
Os21 -0.03005 0.00102 0.19772
Os22 -0.00030 -0.00167 -0.00027
Os23 -0.00783 0.00391 -0.00300
Os24 -0.00090 0.00355 0.00157
Os25 -0.00092 0.00252 -0.00072
Os26 -0.00084 -0.00152 0.00048
Os27 0.00057 -0.00016 -0.00052
Os28 -0.00096 -0.00047 0.00039
Os29 0.00006 -0.00616 -0.00022
Os30 -0.00372 -0.00050 0.00106
Os31 0.01889 -0.00158 -0.01203
Os32 -0.00114 0.00317 -0.00082
Os33 0.01321 -0.00348 0.00719
Os34 -0.00362 0.00217 -0.00083
Os35 0.00291 0.00048 0.00011
Os36 -0.00191 -0.00078 -0.00137
Os37 0.00052 0.00250 0.00026
Os38 -0.00113 0.00014 0.00021
Os39 0.00097 -0.00024 0.00000
Os40 -0.00380 -0.00208 -0.00656

Os22 moved by 0.01499 -0.00058 0.00000
Pd1 0.00032 0.00097 0.00013
Pd2 -0.00256 -0.00349 0.00018
Pd3 0.00019 -0.00039 -0.00036
Pd4 -0.00054 -0.00424 0.00011
Pd5 0.00325 -0.00316 0.00027
Pd6 0.00098 0.00191 -0.00228
Pd7 0.00015 0.00235 -0.00032
Pd8 -0.00273 0.00125 -0.00002
Pd9 -0.00003 -0.00076 0.00010
Pd10 -0.00070 0.00264 -0.00025
Pd11 0.00055 -0.00321 0.00011
Pd12 0.00039 0.00141 0.00013
Pd13 -0.00214 -0.00131 -0.00038
Pd14 -0.00001 -0.00155 -0.00031
Pd15 -0.00038 0.00059 -0.00022
Pd16 0.00035 0.00245 0.00064
Pd17 0.00210 -0.00078 0.00175
Pd18 0.00008 -0.00071 0.00021
Pd19 -0.00272 0.00502 -0.00044
Pd20 0.00017 -0.00100 0.00041
Pd21 0.00028 0.00168 -0.00002
Pd22 -0.00060 -0.00181 -0.00020
Pd23 -0.00033 0.00362 0.00041
Pd24 0.00218 -0.00305 -0.00019
Os1 0.00458 -0.00008 -0.00636
Os2 0.00140 -0.00055 0.00146
Os3 0.00275 -0.00024 -0.00134
Os4 -0.00083 -0.00106 0.00145
Os5 0.00078 0.00359 0.00092
Os6 0.00025 -0.00182 -0.00082
Os7 0.00133 0.00071 0.00092
Os8 0.00077 0.00012 -0.00078
Os9 -0.00214 0.00080 -0.00276
Os10 0.00089 0.00207 -0.00004
Os11 0.00590 -0.00304 -0.00461
Os12 0.00542 -0.00155 0.00289
Os13 -0.00051 0.00086 -0.00403
Os14 0.01113 0.00097 -0.00763
Os15 -0.00435 0.00270 0.00046
Os16 0.00485 0.00070 0.00803
Os17 0.00008 -0.00146 0.00376
Os18 0.00833 -0.00304 0.00212
Os19 -0.00233 0.00125 -0.00059
Os20 -0.00482 -0.00196 -0.00060
Os21 0.00350 0.00109 0.00122
Os22 -0.30332 0.00703 -0.00179
Os23 0.00110 0.00398 0.00086
Os24 0.01301 0.00346 0.00533
Os25 0.07083 0.00018 -0.03537
Os26 0.00045 -0.00149 -0.00107
Os27 0.06394 -0.00295 0.04204
Os28 0.01050 -0.00051 -0.00382
Os29 0.00142 -0.00615 -0.00171
Os30 -0.00656 -0.00063 0.00019
Os31 0.00315 -0.00157 -0.00050
Os32 0.00519 0.00243 -0.00350
Os33 0.01247 -0.00328 0.00126
Os34 -0.00031 0.00221 0.00153
Os35 0.03197 -0.00014 0.04416
Os36 -0.00424 -0.00065 -0.00024
Os37 0.05269 0.00171 -0.04392
Os38 -0.00020 0.00025 0.00346
Os39 0.01150 -0.00027 0.00152
Os40 0.00117 -0.00214 -0.00154

Os22 moved by -0.01499 0.00058 0.00000
Pd1 0.00034 0.00104 0.00008
Pd2 -0.00242 -0.00343 -0.00062
Pd3 0.00021 -0.00052 0.00007
Pd4 -0.00062 -0.00429 0.00018
Pd5 0.00326 -0.00318 -0.00007
Pd6 0.00351 0.00192 -0.00107
Pd7 0.00016 0.00231 -0.00040
Pd8 -0.00211 0.00133 -0.00051
Pd9 -0.00045 -0.00076 -0.00001
Pd10 -0.00057 0.00270 -0.00015
Pd11 0.00038 -0.00311 -0.00011
Pd12 0.00025 0.00143 -0.00004
Pd13 -0.00312 -0.00133 -0.00039
Pd14 0.00036 -0.00152 -0.00057
Pd15 -0.00083 0.00061 -0.00031
Pd16 0.00014 0.00232 0.00050
Pd17 0.00147 -0.00072 0.00170
Pd18 0.00018 -0.00076 0.00024
Pd19 0.00018 0.00503 -0.00064
Pd20 -0.00057 -0.00108 0.00034
Pd21 0.00019 0.00169 -0.00012
Pd22 -0.00048 -0.00177 -0.00030
Pd23 -0.00023 0.00366 0.00007
Pd24 0.00098 -0.00306 0.00035
Os1 -0.00364 0.00184 0.00683
Os2 -0.00123 -0.00065 -0.00027
Os3 -0.00304 -0.00002 0.00166
Os4 0.00177 -0.00089 -0.00131
Os5 -0.00051 0.00382 -0.00033
Os6 -0.00024 -0.00158 0.00110
Os7 -0.00348 0.00069 -0.00074
Os8 -0.00050 -0.00006 0.00090
Os9 -0.00264 0.00077 -0.00052
Os10 0.00030 0.00204 0.00075
Os11 -0.00605 -0.00122 0.00311
Os12 -0.00564 -0.00152 -0.00236
Os13 -0.00092 0.00058 0.00248
Os14 -0.00911 0.00062 0.00840
Os15 0.00506 0.00261 -0.00084
Os16 -0.00385 0.00018 -0.00880
Os17 -0.00171 -0.00153 -0.00429
Os18 -0.00616 -0.00292 -0.00116
Os19 -0.00468 0.00103 -0.00050
Os20 0.00531 -0.00191 -0.00131
Os21 0.00493 0.00113 0.00241
Os22 0.30139 -0.01022 0.00161
Os23 -0.00022 0.00372 0.00029
Os24 -0.01439 0.00374 -0.00554
Os25 -0.07649 0.00504 0.03694
Os26 -0.00265 -0.00169 0.00170
Os27 -0.05620 0.00231 -0.03986
Os28 -0.01281 -0.00040 0.00469
Os29 -0.00046 -0.00611 0.00099
Os30 -0.00130 -0.00028 0.00301
Os31 0.00271 -0.00142 0.00016
Os32 -0.00563 0.00388 0.00371
Os33 -0.01058 -0.00344 0.00074
Os34 -0.00055 0.00209 -0.00148
Os35 -0.03335 0.00116 -0.04681
Os36 0.00120 -0.00070 -0.00232
Os37 -0.04791 0.00307 0.04186
Os38 -0.00165 0.00012 -0.00271
Os39 -0.01074 -0.00025 -0.00169
Os40 0.00547 -0.00213 0.00131

Os22 moved by -0.00167 0.00000 0.01491
Pd1 0.00038 0.00108 0.00008
Pd2 -0.00249 -0.00353 -0.00033
Pd3 0.00006 -0.00051 -0.00010
Pd4 -0.00057 -0.00434 0.00008
Pd5 0.00332 -0.00315 0.00025
Pd6 0.00215 0.00190 -0.00149
Pd7 0.00008 0.00228 -0.00030
Pd8 -0.00232 0.00135 -0.00028
Pd9 -0.00010 -0.00072 -0.00004
Pd10 -0.00069 0.00269 -0.00024
Pd11 0.00029 -0.00312 -0.00015
Pd12 0.00032 0.00142 0.00009
Pd13 -0.00278 -0.00139 -0.00049
Pd14 0.00009 -0.00155 -0.00044
Pd15 -0.00050 0.00059 -0.00025
Pd16 0.00033 0.00239 0.00059
Pd17 0.00183 -0.00081 0.00189
Pd18 0.00006 -0.00075 0.00019
Pd19 -0.00111 0.00509 -0.00060
Pd20 -0.00024 -0.00106 0.00036
Pd21 0.00030 0.00174 -0.00010
Pd22 -0.00055 -0.00175 -0.00014
Pd23 -0.00030 0.00367 0.00024
Pd24 0.00152 -0.00306 0.00006
Os1 -0.00648 0.00079 0.06326
Os2 0.00003 -0.00062 0.00080
Os3 0.00130 -0.00003 0.00217
Os4 0.00071 -0.00108 0.00442
Os5 -0.00078 0.00364 -0.00043
Os6 -0.00131 -0.00166 0.00366
Os7 -0.00264 0.00069 0.00127
Os8 -0.00050 0.00006 0.00126
Os9 -0.00254 0.00091 -0.00067
Os10 -0.00035 0.00207 0.00120
Os11 -0.00604 -0.00205 0.04592
Os12 0.00039 -0.00154 -0.00147
Os13 -0.00077 0.00064 -0.00421
Os14 -0.00797 0.00084 0.01005
Os15 0.00124 0.00254 -0.00013
Os16 0.00880 0.00042 0.01102
Os17 -0.00022 -0.00161 -0.00275
Os18 0.00035 -0.00303 -0.00088
Os19 -0.00309 0.00114 -0.00107
Os20 0.00090 -0.00191 -0.00093
Os21 0.00466 0.00109 0.00221
Os22 0.03119 -0.00150 -0.30124
Os23 -0.00008 0.00378 0.00106
Os24 -0.00486 0.00369 0.00246
Os25 -0.04377 0.00240 0.02677
Os26 -0.00030 -0.00152 -0.00025
Os27 0.03706 -0.00015 0.03406
Os28 0.00294 -0.00038 0.00452
Os29 0.00097 -0.00610 0.00028
Os30 -0.00422 -0.00043 0.00221
Os31 0.00323 -0.00142 0.00060
Os32 -0.00418 0.00315 0.03944
Os33 0.00119 -0.00341 -0.00047
Os34 0.00406 0.00213 -0.00264
Os35 0.04173 0.00056 0.03726
Os36 -0.00202 -0.00076 -0.00091
Os37 -0.04811 0.00246 0.02787
Os38 -0.00361 0.00014 -0.00363
Os39 0.00096 -0.00032 -0.00047
Os40 0.00307 -0.00212 -0.00054

Os22 moved by 0.00167 0.00000 -0.01491
Pd1 0.00028 0.00093 0.00014
Pd2 -0.00250 -0.00340 -0.00010
Pd3 0.00034 -0.00039 -0.00019
Pd4 -0.00060 -0.00419 0.00021
Pd5 0.00319 -0.00319 -0.00005
Pd6 0.00236 0.00194 -0.00184
Pd7 0.00022 0.00238 -0.00042
Pd8 -0.00253 0.00123 -0.00025
Pd9 -0.00037 -0.00079 0.00012
Pd10 -0.00057 0.00265 -0.00018
Pd11 0.00062 -0.00319 0.00015
Pd12 0.00031 0.00143 -0.00002
Pd13 -0.00248 -0.00126 -0.00030
Pd14 0.00026 -0.00152 -0.00044
Pd15 -0.00069 0.00061 -0.00029
Pd16 0.00017 0.00239 0.00056
Pd17 0.00175 -0.00069 0.00155
Pd18 0.00019 -0.00071 0.00027
Pd19 -0.00147 0.00497 -0.00047
Pd20 -0.00015 -0.00102 0.00040
Pd21 0.00018 0.00163 -0.00004
Pd22 -0.00053 -0.00183 -0.00036
Pd23 -0.00024 0.00361 0.00025
Pd24 0.00165 -0.00304 0.00010
Os1 0.00736 0.00096 -0.06293
Os2 0.00014 -0.00058 0.00037
Os3 -0.00140 -0.00022 -0.00191
Os4 -0.00005 -0.00088 -0.00485
Os5 0.00109 0.00377 0.00107
Os6 0.00153 -0.00175 -0.00379
Os7 0.00034 0.00070 -0.00117
Os8 0.00074 0.00000 -0.00111
Os9 -0.00223 0.00067 -0.00261
Os10 0.00151 0.00204 -0.00044
Os11 0.00521 -0.00225 -0.04110
Os12 -0.00053 -0.00153 0.00200
Os13 -0.00033 0.00080 0.00260
Os14 0.00986 0.00074 -0.00893
Os15 -0.00046 0.00277 -0.00028
Os16 -0.00770 0.00047 -0.01124
Os17 -0.00186 -0.00138 0.00187
Os18 0.00191 -0.00293 0.00192
Os19 -0.00392 0.00112 0.00004
Os20 -0.00043 -0.00196 -0.00101
Os21 0.00382 0.00112 0.00143
Os22 -0.03287 -0.00170 0.30245
Os23 0.00085 0.00393 -0.00004
Os24 0.00455 0.00351 -0.00263
Os25 0.04333 0.00260 -0.02711
Os26 -0.00185 -0.00166 0.00089
Os27 -0.03345 -0.00026 -0.03450
Os28 -0.00600 -0.00054 -0.00377
Os29 0.00009 -0.00617 -0.00108
Os30 -0.00371 -0.00048 0.00102
Os31 0.00261 -0.00158 -0.00090
Os32 0.00440 0.00318 -0.04541
Os33 0.00060 -0.00332 0.00251
Os34 -0.00474 0.00217 0.00273
Os35 -0.04211 0.00043 -0.03826
Os36 -0.00109 -0.00060 -0.00171
Os37 0.05055 0.00236 -0.02795
Os38 0.00143 0.00021 0.00443
Os39 -0.00004 -0.00020 0.00031
Os40 0.00347 -0.00215 0.00029

Os23 moved by 0.01499 -0.00058 0.00000
Pd1 -0.00011 0.00086 0.00016
Pd2 -0.00285 -0.00338 0.00015
Pd3 0.00038 -0.00028 -0.00027
Pd4 -0.00049 -0.00428 -0.00012
Pd5 0.00268 -0.00315 -0.00150
Pd6 0.00890 0.00201 -0.00283
Pd7 0.00053 0.00239 -0.00038
Pd8 -0.00219 0.00121 -0.00008
Pd9 -0.00044 -0.00086 0.00020
Pd10 -0.00061 0.00266 0.00001
Pd11 0.00111 -0.00321 0.00098
Pd12 -0.00010 0.00150 -0.00012
Pd13 -0.00267 -0.00134 -0.00081
Pd14 0.00013 -0.00156 -0.00026
Pd15 -0.00054 0.00055 -0.00028
Pd16 0.00077 0.00249 0.00078
Pd17 0.00183 -0.00082 0.00262
Pd18 0.00034 -0.00069 0.00023
Pd19 -0.00171 0.00509 -0.00037
Pd20 0.00006 -0.00098 0.00041
Pd21 0.00029 0.00162 -0.00039
Pd22 -0.00021 -0.00178 -0.00017
Pd23 0.00048 0.00361 -0.00024
Pd24 0.00379 -0.00306 0.00166
Os1 0.00042 0.00093 0.00072
Os2 0.00275 -0.00159 -0.00383
Os3 0.00096 -0.00019 0.00302
Os4 0.00384 -0.00095 -0.00041
Os5 -0.00035 0.00382 0.00023
Os6 0.00071 -0.00168 -0.00061
Os7 -0.00089 0.00077 0.00031
Os8 -0.00076 0.00007 -0.00051
Os9 -0.00153 0.00073 -0.00155
Os10 0.07859 -0.00117 0.03464
Os11 0.01243 -0.00215 0.00141
Os12 -0.00076 -0.00239 -0.00489
Os13 0.02952 0.00017 0.04529
Os14 0.00022 0.00081 -0.00028
Os15 0.00109 0.00266 0.00003
Os16 -0.00417 0.00046 0.00044
Os17 -0.00255 -0.00151 -0.00114
Os18 0.00109 -0.00302 0.00138
Os19 -0.00460 0.00116 -0.00060
Os20 0.00573 -0.00174 0.00256
Os21 0.01028 0.00130 0.01085
Os22 -0.00018 -0.00150 -0.00036
Os23 -0.31510 0.01299 0.00434
Os24 0.06943 0.00099 -0.03377
Os25 0.01475 0.00228 0.00513
Os26 -0.00194 -0.00151 0.00025
Os27 0.00167 -0.00016 -0.00018
Os28 -0.00540 -0.00041 -0.00020
Os29 0.00519 -0.00624 -0.00026
Os30 -0.00397 -0.00044 0.00203
Os31 0.00503 -0.00145 -0.00486
Os32 0.00445 0.00320 0.00020
Os33 0.00064 -0.00437 -0.00234
Os34 0.00960 0.00246 -0.01010
Os35 0.00259 0.00052 -0.00267
Os36 -0.00151 -0.00085 -0.00195
Os37 -0.00270 0.00241 -0.00021
Os38 0.00061 0.00013 0.00039
Os39 0.00088 -0.00033 -0.00012
Os40 0.07458 -0.00278 -0.04174

Os23 moved by -0.01499 0.00058 0.00000
Pd1 0.00076 0.00115 0.00005
Pd2 -0.00214 -0.00354 -0.00059
Pd3 0.00003 -0.00062 -0.00002
Pd4 -0.00067 -0.00424 0.00042
Pd5 0.00380 -0.00319 0.00167
Pd6 -0.00449 0.00182 -0.00050
Pd7 -0.00022 0.00227 -0.00032
Pd8 -0.00265 0.00136 -0.00044
Pd9 -0.00004 -0.00065 -0.00013
Pd10 -0.00065 0.00268 -0.00042
Pd11 -0.00018 -0.00311 -0.00097
Pd12 0.00074 0.00135 0.00021
Pd13 -0.00259 -0.00132 0.00004
Pd14 0.00023 -0.00151 -0.00061
Pd15 -0.00066 0.00065 -0.00026
Pd16 -0.00030 0.00229 0.00038
Pd17 0.00174 -0.00068 0.00079
Pd18 -0.00009 -0.00077 0.00021
Pd19 -0.00082 0.00496 -0.00070
Pd20 -0.00045 -0.00110 0.00034
Pd21 0.00019 0.00174 0.00026
Pd22 -0.00085 -0.00180 -0.00033
Pd23 -0.00103 0.00367 0.00071
Pd24 -0.00076 -0.00305 -0.00146
Os1 0.00054 0.00083 -0.00044
Os2 -0.00260 0.00038 0.00488
Os3 -0.00114 -0.00006 -0.00286
Os4 -0.00291 -0.00101 0.00040
Os5 0.00068 0.00360 0.00036
Os6 -0.00074 -0.00173 0.00080
Os7 -0.00134 0.00063 -0.00023
Os8 0.00097 -0.00001 0.00067
Os9 -0.00328 0.00085 -0.00169
Os10 -0.08497 0.00555 -0.03760
Os11 -0.01279 -0.00213 -0.00163
Os12 0.00066 -0.00066 0.00493
Os13 -0.02821 0.00123 -0.04470
Os14 0.00201 0.00078 0.00108
Os15 -0.00038 0.00264 -0.00039
Os16 0.00504 0.00042 -0.00114
Os17 0.00090 -0.00149 0.00048
Os18 0.00112 -0.00295 -0.00040
Os19 -0.00241 0.00111 -0.00050
Os20 -0.00540 -0.00212 -0.00447
Os21 -0.00192 0.00091 -0.00734
Os22 -0.00150 -0.00169 0.00042
Os23 0.31891 -0.00531 -0.00295
Os24 -0.06330 0.00599 0.03190
Os25 -0.01261 0.00271 -0.00544
Os26 -0.00023 -0.00166 0.00039
Os27 -0.00038 -0.00025 -0.00082
Os28 0.00289 -0.00051 0.00107
Os29 -0.00421 -0.00602 -0.00044
Os30 -0.00390 -0.00046 0.00120
Os31 0.00092 -0.00153 0.00445
Os32 -0.00462 0.00314 -0.00052
Os33 0.00086 -0.00237 0.00562
Os34 -0.00991 0.00184 0.01012
Os35 -0.00140 0.00047 0.00224
Os36 -0.00164 -0.00051 -0.00063
Os37 0.00328 0.00241 0.00031
Os38 -0.00272 0.00023 0.00042
Os39 -0.00005 -0.00019 -0.00009
Os40 -0.07310 -0.00145 0.04421

Os23 moved by -0.00167 0.00000 0.01491
Pd1 0.00031 0.00100 0.00011
Pd2 -0.00246 -0.00357 -0.00042
Pd3 0.00026 -0.00044 -0.00015
Pd4 -0.00072 -0.00426 0.00020
Pd5 0.00370 -0.00318 0.00041
Pd6 0.00097 0.00199 -0.00254
Pd7 0.00004 0.00234 -0.00013
Pd8 -0.00224 0.00136 -0.00038
Pd9 -0.00022 -0.00072 -0.00005
Pd10 -0.00030 0.00266 -0.00024
Pd11 -0.00060 -0.00315 -0.00097
Pd12 0.00049 0.00144 0.00006
Pd13 -0.00276 -0.00129 -0.00023
Pd14 0.00042 -0.00157 -0.00049
Pd15 -0.00105 0.00057 -0.00041
Pd16 -0.00021 0.00232 0.00106
Pd17 -0.00032 -0.00070 0.00098
Pd18 0.00004 -0.00079 0.00013
Pd19 -0.00121 0.00496 -0.00041
Pd20 -0.00033 -0.00099 0.00040
Pd21 0.00010 0.00176 -0.00001
Pd22 -0.00016 -0.00177 -0.00025
Pd23 0.00027 0.00363 0.00047
Pd24 0.00177 -0.00307 -0.00225
Os1 0.00086 0.00095 0.00138
Os2 -0.00846 -0.00062 0.05435
Os3 0.00077 -0.00012 0.00355
Os4 0.00122 -0.00095 0.00122
Os5 0.00019 0.00383 -0.00003
Os6 0.00083 -0.00171 -0.00093
Os7 -0.00099 0.00074 0.00079
Os8 0.00072 0.00011 -0.00056
Os9 -0.00253 0.00068 -0.00109
Os10 0.04175 0.00226 0.02202
Os11 -0.00192 -0.00210 -0.00146
Os12 -0.00203 -0.00157 0.05664
Os13 0.04092 0.00081 0.03597
Os14 0.00536 0.00066 -0.00272
Os15 0.00077 0.00277 0.00009
Os16 0.00080 0.00032 -0.00097
Os17 -0.00015 -0.00148 -0.00012
Os18 0.00050 -0.00294 0.00107
Os19 -0.00397 0.00109 -0.00084
Os20 0.00812 -0.00201 0.01194
Os21 0.00553 0.00107 0.00477
Os22 -0.00058 -0.00165 0.00071
Os23 0.03952 0.00380 -0.31141
Os24 -0.04155 0.00364 0.02264
Os25 -0.00230 0.00253 0.00368
Os26 -0.00200 -0.00156 0.00069
Os27 -0.00080 -0.00024 -0.00018
Os28 -0.00033 -0.00048 -0.00026
Os29 0.00071 -0.00621 -0.00015
Os30 -0.00286 -0.00049 0.00179
Os31 0.00171 -0.00147 0.00730
Os32 0.00128 0.00314 -0.00137
Os33 -0.00541 -0.00328 0.05283
Os34 -0.01048 0.00218 0.01046
Os35 0.00031 0.00052 -0.00281
Os36 -0.00200 -0.00072 -0.00162
Os37 -0.00074 0.00242 -0.00018
Os38 -0.00126 0.00021 0.00020
Os39 -0.00006 -0.00032 0.00020
Os40 -0.05725 -0.00233 0.03752

Os23 moved by 0.00167 0.00000 -0.01491
Pd1 0.00036 0.00101 0.00010
Pd2 -0.00252 -0.00335 -0.00003
Pd3 0.00014 -0.00047 -0.00013
Pd4 -0.00043 -0.00427 0.00009
Pd5 0.00278 -0.00316 -0.00019
Pd6 0.00371 0.00184 -0.00063
Pd7 0.00025 0.00232 -0.00058
Pd8 -0.00260 0.00123 -0.00015
Pd9 -0.00026 -0.00079 0.00013
Pd10 -0.00095 0.00268 -0.00017
Pd11 0.00154 -0.00316 0.00095
Pd12 0.00015 0.00141 0.00002
Pd13 -0.00250 -0.00136 -0.00054
Pd14 -0.00006 -0.00150 -0.00038
Pd15 -0.00016 0.00063 -0.00013
Pd16 0.00069 0.00246 0.00007
Pd17 0.00388 -0.00080 0.00248
Pd18 0.00020 -0.00067 0.00032
Pd19 -0.00133 0.00509 -0.00068
Pd20 -0.00007 -0.00109 0.00035
Pd21 0.00038 0.00162 -0.00012
Pd22 -0.00090 -0.00181 -0.00024
Pd23 -0.00084 0.00366 0.00000
Pd24 0.00139 -0.00304 0.00238
Os1 0.00011 0.00081 -0.00114
Os2 0.00865 -0.00058 -0.05331
Os3 -0.00083 -0.00013 -0.00279
Os4 -0.00045 -0.00100 -0.00114
Os5 0.00007 0.00358 0.00063
Os6 -0.00087 -0.00170 0.00117
Os7 -0.00126 0.00066 -0.00068
Os8 -0.00048 -0.00006 0.00072
Os9 -0.00223 0.00090 -0.00215
Os10 -0.04247 0.00185 -0.02160
Os11 0.00156 -0.00218 0.00119
Os12 0.00118 -0.00149 -0.05040
Os13 -0.04039 0.00062 -0.03719
Os14 -0.00323 0.00092 0.00349
Os15 -0.00005 0.00254 -0.00048
Os16 0.00017 0.00057 0.00026
Os17 -0.00161 -0.00152 -0.00054
Os18 0.00176 -0.00303 -0.00010
Os19 -0.00304 0.00118 -0.00024
Os20 -0.00786 -0.00187 -0.01441
Os21 0.00333 0.00115 -0.00094
Os22 -0.00100 -0.00154 -0.00054
Os23 -0.03843 0.00389 0.31125
Os24 0.04345 0.00357 -0.02261
Os25 0.00334 0.00246 -0.00408
Os26 -0.00012 -0.00162 -0.00004
Os27 0.00216 -0.00017 -0.00081
Os28 -0.00221 -0.00044 0.00119
Os29 0.00020 -0.00605 -0.00057
Os30 -0.00504 -0.00041 0.00142
Os31 0.00377 -0.00152 -0.00716
Os32 -0.00159 0.00319 0.00103
Os33 0.00765 -0.00344 -0.05612
Os34 0.01020 0.00213 -0.01080
Os35 0.00057 0.00047 0.00245
Os36 -0.00114 -0.00063 -0.00094
Os37 0.00148 0.00240 0.00027
Os38 -0.00092 0.00014 0.00057
Os39 0.00091 -0.00020 -0.00042
Os40 0.06179 -0.00194 -0.03735

Os24 moved by 0.01499 -0.00058 0.00000
Pd1 0.00044 0.00105 0.00001
Pd2 -0.00243 -0.00349 -0.00033
Pd3 0.00000 -0.00051 0.00003
Pd4 -0.00036 -0.00427 0.00027
Pd5 0.00256 -0.00317 0.00074
Pd6 0.00250 0.00196 -0.00158
Pd7 -0.00007 0.00235 -0.00026
Pd8 -0.00248 0.00135 -0.00061
Pd9 -0.00024 -0.00073 0.00009
Pd10 -0.00063 0.00266 -0.00043
Pd11 0.00038 -0.00313 -0.00004
Pd12 0.00027 0.00141 -0.00012
Pd13 -0.00232 -0.00136 -0.00033
Pd14 0.00023 -0.00156 -0.00068
Pd15 -0.00056 0.00066 -0.00027
Pd16 0.00067 0.00236 0.00051
Pd17 0.00135 -0.00070 0.00188
Pd18 0.00009 -0.00076 0.00030
Pd19 -0.00088 0.00504 -0.00042
Pd20 -0.00043 -0.00103 0.00062
Pd21 0.00033 0.00172 0.00001
Pd22 -0.00064 -0.00182 -0.00019
Pd23 -0.00067 0.00363 -0.00007
Pd24 0.00377 -0.00306 -0.00005
Os1 0.00269 0.00093 0.00181
Os2 0.00009 -0.00066 -0.00061
Os3 0.00246 -0.00113 -0.00728
Os4 0.00273 -0.00107 -0.00146
Os5 -0.00068 0.00369 0.00085
Os6 0.00100 -0.00168 -0.00018
Os7 -0.00154 0.00069 0.00108
Os8 0.00090 0.00004 -0.00033
Os9 -0.00273 0.00072 -0.00186
Os10 0.01123 0.00193 0.00393
Os11 -0.00030 -0.00216 0.00441
Os12 0.00930 -0.00139 -0.00611
Os13 0.00463 -0.00003 -0.00380
Os14 0.00780 0.00116 0.00813
Os15 0.00043 0.00276 -0.00034
Os16 0.00704 0.00042 -0.00081
Os17 -0.00499 -0.00154 0.00033
Os18 0.00290 -0.00297 -0.00015
Os19 -0.00281 0.00116 -0.00061
Os20 0.00176 -0.00188 0.00324
Os21 0.01123 0.00114 0.00298
Os22 0.01304 -0.00157 -0.00316
Os23 0.06315 0.00158 -0.03379
Os24 -0.28420 0.01191 -0.00123
Os25 0.05798 -0.00008 0.04246
Os26 0.00408 -0.00159 0.00073
Os27 0.00077 -0.00021 0.00019
Os28 0.00112 -0.00038 0.00020
Os29 -0.00462 -0.00620 -0.00067
Os30 -0.00520 -0.00045 0.00113
Os31 0.00343 -0.00157 -0.00113
Os32 0.00196 0.00319 0.00045
Os33 0.02756 -0.00387 0.04245
Os34 0.00447 0.00130 -0.00230
Os35 0.05113 -0.00012 -0.04319
Os36 -0.00241 -0.00073 -0.00057
Os37 0.01204 0.00234 0.00091
Os38 -0.00528 0.00010 -0.00001
Os39 -0.00094 -0.00023 -0.00080
Os40 0.00788 -0.00213 -0.00396

Os24 moved by -0.01499 0.00058 0.00000
Pd1 0.00022 0.00096 0.00019
Pd2 -0.00255 -0.00343 -0.00012
Pd3 0.00040 -0.00040 -0.00032
Pd4 -0.00081 -0.00426 0.00002
Pd5 0.00394 -0.00317 -0.00054
Pd6 0.00203 0.00188 -0.00174
Pd7 0.00037 0.00231 -0.00045
Pd8 -0.00237 0.00123 0.00009
Pd9 -0.00023 -0.00079 -0.00002
Pd10 -0.00065 0.00269 0.00003
Pd11 0.00053 -0.00319 0.00002
Pd12 0.00037 0.00143 0.00021
Pd13 -0.00294 -0.00129 -0.00043
Pd14 0.00013 -0.00151 -0.00019
Pd15 -0.00065 0.00054 -0.00027
Pd16 -0.00018 0.00242 0.00063
Pd17 0.00220 -0.00080 0.00155
Pd18 0.00016 -0.00071 0.00015
Pd19 -0.00164 0.00501 -0.00065
Pd20 0.00005 -0.00105 0.00013
Pd21 0.00015 0.00165 -0.00014
Pd22 -0.00044 -0.00176 -0.00031
Pd23 0.00012 0.00365 0.00056
Pd24 -0.00063 -0.00305 0.00020
Os1 -0.00169 0.00083 -0.00150
Os2 0.00005 -0.00054 0.00201
Os3 -0.00269 0.00089 0.00778
Os4 -0.00182 -0.00089 0.00154
Os5 0.00098 0.00372 -0.00026
Os6 -0.00104 -0.00173 0.00038
Os7 -0.00069 0.00071 -0.00097
Os8 -0.00069 0.00002 0.00048
Os9 -0.00205 0.00086 -0.00142
Os10 -0.01041 0.00219 -0.00339
Os11 0.00000 -0.00213 -0.00452
Os12 -0.00972 -0.00166 0.00668
Os13 -0.00604 0.00149 0.00092
Os14 -0.00528 0.00042 -0.00748
Os15 0.00022 0.00255 -0.00006
Os16 -0.00620 0.00047 0.00006
Os17 0.00335 -0.00146 -0.00097
Os18 -0.00068 -0.00299 0.00114
Os19 -0.00415 0.00111 -0.00047
Os20 -0.00147 -0.00199 -0.00530
Os21 -0.00272 0.00108 0.00064
Os22 -0.01436 -0.00162 0.00322
Os23 -0.06960 0.00635 0.03687
Os24 0.28276 -0.00470 0.00095
Os25 -0.04985 0.00483 -0.03984
Os26 -0.00631 -0.00158 -0.00010
Os27 0.00036 -0.00019 -0.00115
Os28 -0.00356 -0.00053 0.00072
Os29 0.00557 -0.00607 -0.00009
Os30 -0.00266 -0.00046 0.00211
Os31 0.00240 -0.00142 0.00088
Os32 -0.00199 0.00316 -0.00081
Os33 -0.02824 -0.00282 -0.04254
Os34 -0.00536 0.00298 0.00300
Os35 -0.04562 0.00108 0.04059
Os36 -0.00070 -0.00064 -0.00198
Os37 -0.01155 0.00248 -0.00075
Os38 0.00328 0.00025 0.00079
Os39 0.00178 -0.00028 0.00059
Os40 -0.00116 -0.00214 0.00367

Os24 moved by -0.00167 0.00000 0.01491
Pd1 0.00038 0.00107 0.00002
Pd2 -0.00251 -0.00345 -0.00047
Pd3 0.00018 -0.00054 -0.00006
Pd4 -0.00074 -0.00434 0.00015
Pd5 0.00307 -0.00314 0.00015
Pd6 0.00207 0.00188 -0.00212
Pd7 0.00018 0.00232 -0.00030
Pd8 -0.00229 0.00132 -0.00019
Pd9 -0.00023 -0.00073 0.00005
Pd10 -0.00050 0.00271 -0.00009
Pd11 0.00060 -0.00312 0.00023
Pd12 0.00018 0.00143 -0.00002
Pd13 -0.00272 -0.00139 -0.00042
Pd14 0.00018 -0.00155 -0.00040
Pd15 -0.00042 0.00061 -0.00029
Pd16 0.00045 0.00236 0.00081
Pd17 0.00198 -0.00079 0.00169
Pd18 0.00014 -0.00076 0.00037
Pd19 -0.00126 0.00507 -0.00086
Pd20 -0.00025 -0.00109 0.00047
Pd21 0.00016 0.00174 -0.00007
Pd22 -0.00068 -0.00177 -0.00025
Pd23 -0.00054 0.00369 0.00011
Pd24 0.00168 -0.00304 0.00017
Os1 -0.00025 0.00088 0.00124
Os2 0.00097 -0.00066 0.00514
Os3 -0.00590 -0.00033 0.06537
Os4 -0.00214 -0.00096 0.00413
Os5 -0.00045 0.00370 0.00004
Os6 -0.00059 -0.00170 0.00104
Os7 -0.00149 0.00064 -0.00037
Os8 -0.00026 0.00003 0.00064
Os9 -0.00240 0.00092 -0.00159
Os10 -0.00324 0.00207 0.00382
Os11 -0.00099 -0.00213 -0.00337
Os12 -0.01087 -0.00145 0.00888
Os13 -0.00566 0.00075 0.03807
Os14 0.01028 0.00070 0.01205
Os15 0.00092 0.00259 0.00015
Os16 0.00086 0.00043 -0.00154
Os17 -0.00053 -0.00148 0.00012
Os18 0.00098 -0.00303 -0.00015
Os19 -0.00337 0.00097 -0.00076
Os20 0.00250 -0.00202 -0.00293
Os21 0.00615 0.00106 0.00037
Os22 0.00281 -0.00156 0.00342
Os23 -0.04076 0.00383 0.02347
Os24 0.02997 0.00366 -0.28655
Os25 0.03894 0.00261 0.03663
Os26 -0.00148 -0.00149 0.00043
Os27 0.00078 -0.00026 -0.00009
Os28 0.00023 -0.00031 0.00091
Os29 0.00025 -0.00607 0.00012
Os30 -0.00395 -0.00033 0.00153
Os31 0.00404 -0.00141 0.00054
Os32 -0.00442 0.00315 -0.00476
Os33 0.03793 -0.00316 0.03309
Os34 -0.00421 0.00204 0.03897
Os35 -0.04481 0.00041 0.02584
Os36 -0.00109 -0.00076 -0.00105
Os37 -0.00023 0.00245 -0.00039
Os38 -0.00130 0.00021 -0.00010
Os39 0.00048 -0.00036 0.00058
Os40 0.00318 -0.00213 -0.00163

Os24 moved by 0.00167 0.00000 -0.01491
Pd1 0.00029 0.00094 0.00019
Pd2 -0.00248 -0.00348 0.00002
Pd3 0.00022 -0.00037 -0.00022
Pd4 -0.00043 -0.00419 0.00015
Pd5 0.00346 -0.00321 0.00004
Pd6 0.00238 0.00195 -0.00125
Pd7 0.00013 0.00234 -0.00041
Pd8 -0.00255 0.00126 -0.00034
Pd9 -0.00024 -0.00078 0.00002
Pd10 -0.00077 0.00263 -0.00031
Pd11 0.00032 -0.00319 -0.00024
Pd12 0.00046 0.00142 0.00011
Pd13 -0.00255 -0.00126 -0.00034
Pd14 0.00018 -0.00151 -0.00047
Pd15 -0.00077 0.00058 -0.00025
Pd16 0.00004 0.00242 0.00032
Pd17 0.00159 -0.00071 0.00176
Pd18 0.00011 -0.00070 0.00009
Pd19 -0.00124 0.00498 -0.00021
Pd20 -0.00013 -0.00099 0.00028
Pd21 0.00031 0.00163 -0.00006
Pd22 -0.00040 -0.00181 -0.00025
Pd23 -0.00001 0.00359 0.00039
Pd24 0.00147 -0.00307 -0.00005
Os1 0.00111 0.00088 -0.00101
Os2 -0.00108 -0.00054 -0.00431
Os3 0.00572 0.00009 -0.06510
Os4 0.00329 -0.00100 -0.00445
Os5 0.00074 0.00371 0.00059
Os6 0.00056 -0.00172 -0.00084
Os7 -0.00071 0.00077 0.00050
Os8 0.00047 0.00003 -0.00051
Os9 -0.00240 0.00067 -0.00167
Os10 0.00482 0.00204 -0.00303
Os11 0.00018 -0.00215 0.00308
Os12 0.01029 -0.00161 -0.00786
Os13 0.00367 0.00067 -0.03459
Os14 -0.00754 0.00088 -0.01078
Os15 -0.00026 0.00271 -0.00053
Os16 -0.00002 0.00047 0.00077
Os17 -0.00097 -0.00151 -0.00070
Os18 0.00122 -0.00294 0.00116
Os19 -0.00362 0.00131 -0.00034
Os20 -0.00190 -0.00185 0.00094
Os21 0.00217 0.00116 0.00326
Os22 -0.00496 -0.00163 -0.00359
Os23 0.03928 0.00387 -0.02234
Os24 -0.03109 0.00355 0.28776
Os25 -0.03486 0.00239 -0.03650
Os26 -0.00075 -0.00168 0.00026
Os27 0.00044 -0.00015 -0.00095
Os28 -0.00259 -0.00061 0.00002
Os29 0.00068 -0.00619 -0.00089
Os30 -0.00389 -0.00058 0.00168
Os31 0.00196 -0.00158 -0.00087
Os32 0.00409 0.00320 0.00432
Os33 -0.03765 -0.00357 -0.03151
Os34 0.00407 0.00227 -0.04459
Os35 0.04793 0.00057 -0.02649
Os36 -0.00203 -0.00059 -0.00157
Os37 0.00085 0.00236 0.00057
Os38 -0.00079 0.00015 0.00090
Os39 0.00029 -0.00016 -0.00079
Os40 0.00394 -0.00214 0.00105

Os25 moved by 0.01499 -0.00058 0.00000
Pd1 0.00036 0.00101 0.00017
Pd2 -0.00251 -0.00346 -0.00052
Pd3 0.00025 -0.00050 -0.00013
Pd4 -0.00068 -0.00431 0.00010
Pd5 0.00354 -0.00318 -0.00040
Pd6 0.00254 0.00191 -0.00165
Pd7 0.00026 0.00232 -0.00047
Pd8 -0.00226 0.00123 -0.00007
Pd9 -0.00032 -0.00072 -0.00007
Pd10 -0.00072 0.00270 -0.00020
Pd11 0.00022 -0.00320 -0.00022
Pd12 0.00033 0.00141 0.00007
Pd13 -0.00296 -0.00131 -0.00015
Pd14 0.00032 -0.00153 -0.00035
Pd15 -0.00081 0.00059 -0.00021
Pd16 0.00002 0.00234 0.00043
Pd17 0.00190 -0.00078 0.00207
Pd18 0.00013 -0.00073 0.00017
Pd19 -0.00083 0.00500 -0.00058
Pd20 -0.00030 -0.00101 -0.00003
Pd21 0.00006 0.00169 -0.00001
Pd22 -0.00058 -0.00172 -0.00022
Pd23 -0.00012 0.00368 0.00061
Pd24 -0.00002 -0.00300 -0.00039
Os1 0.00015 0.00074 0.00067
Os2 0.00241 -0.00051 0.00289
Os3 0.00086 -0.00020 -0.00029
Os4 0.00265 -0.00200 -0.00666
Os5 -0.00021 0.00369 -0.00046
Os6 0.00211 -0.00161 -0.00113
Os7 0.00016 0.00072 -0.00007
Os8 -0.00037 0.00001 -0.00014
Os9 -0.00266 0.00089 -0.00110
Os10 0.00041 0.00209 0.00228
Os11 0.03103 -0.00265 0.04554
Os12 0.00131 -0.00146 -0.00054
Os13 0.04731 0.00005 -0.04367
Os14 0.00725 -0.00002 -0.00271
Os15 -0.00066 0.00257 -0.00014
Os16 0.00120 0.00041 0.00010
Os17 0.01039 -0.00139 0.00180
Os18 -0.00319 -0.00291 0.00012
Os19 -0.00326 0.00112 -0.00054
Os20 0.00733 -0.00199 -0.00272
Os21 0.00162 0.00114 0.00343
Os22 0.07667 -0.00417 -0.03651
Os23 0.01397 0.00383 -0.00069
Os24 0.05034 0.00127 0.04158
Os25 -0.29457 0.01084 0.00058
Os26 -0.00529 -0.00162 -0.00006
Os27 0.01363 -0.00026 0.00636
Os28 -0.00129 -0.00049 0.00025
Os29 0.00324 -0.00608 0.00082
Os30 -0.00082 -0.00052 0.00259
Os31 0.00483 -0.00142 0.00081
Os32 0.00886 0.00327 -0.00995
Os33 0.00084 -0.00340 0.00433
Os34 0.00553 0.00241 0.00689
Os35 0.00513 -0.00030 -0.00391
Os36 0.00027 -0.00064 -0.00161
Os37 0.00131 0.00238 -0.00275
Os38 0.00650 0.00026 0.00004
Os39 -0.00381 -0.00025 -0.00089
Os40 0.01101 -0.00219 -0.00252

Os25 moved by -0.01499 0.00058 0.00000
Pd1 0.00029 0.00100 0.00004
Pd2 -0.00247 -0.00347 0.00007
Pd3 0.00015 -0.00041 -0.00016
Pd4 -0.00048 -0.00422 0.00020
Pd5 0.00297 -0.00316 0.00060
Pd6 0.00191 0.00192 -0.00170
Pd7 0.00005 0.00234 -0.00025
Pd8 -0.00259 0.00134 -0.00045
Pd9 -0.00015 -0.00080 0.00015
Pd10 -0.00055 0.00265 -0.00021
Pd11 0.00069 -0.00311 0.00020
Pd12 0.00031 0.00144 0.00001
Pd13 -0.00229 -0.00134 -0.00062
Pd14 0.00003 -0.00154 -0.00053
Pd15 -0.00039 0.00060 -0.00033
Pd16 0.00047 0.00244 0.00072
Pd17 0.00166 -0.00072 0.00136
Pd18 0.00012 -0.00073 0.00028
Pd19 -0.00170 0.00506 -0.00048
Pd20 -0.00009 -0.00107 0.00078
Pd21 0.00042 0.00169 -0.00013
Pd22 -0.00050 -0.00186 -0.00029
Pd23 -0.00044 0.00361 -0.00012
Pd24 0.00316 -0.00311 0.00055
Os1 0.00069 0.00102 -0.00058
Os2 -0.00235 -0.00069 -0.00171
Os3 -0.00107 -0.00005 0.00044
Os4 -0.00174 0.00004 0.00656
Os5 0.00055 0.00372 0.00104
Os6 -0.00208 -0.00180 0.00137
Os7 -0.00236 0.00068 0.00018
Os8 0.00055 0.00006 0.00030
Os9 -0.00213 0.00070 -0.00217
Os10 0.00086 0.00201 -0.00153
Os11 -0.02879 -0.00167 -0.04353
Os12 -0.00170 -0.00161 0.00110
Os13 -0.05287 0.00142 0.04434
Os14 -0.00482 0.00164 0.00286
Os15 0.00133 0.00274 -0.00024
Os16 -0.00013 0.00049 -0.00081
Os17 -0.01216 -0.00160 -0.00245
Os18 0.00545 -0.00305 0.00086
Os19 -0.00370 0.00115 -0.00054
Os20 -0.00677 -0.00188 0.00081
Os21 0.00681 0.00109 0.00021
Os22 -0.07065 0.00074 0.03462
Os23 -0.01339 0.00387 0.00191
Os24 -0.05748 0.00616 -0.04477
Os25 0.29644 -0.00584 -0.00073
Os26 0.00311 -0.00155 0.00068
Os27 -0.01200 -0.00014 -0.00719
Os28 -0.00119 -0.00042 0.00067
Os29 -0.00229 -0.00618 -0.00156
Os30 -0.00709 -0.00039 0.00062
Os31 0.00104 -0.00157 -0.00114
Os32 -0.00888 0.00305 0.00957
Os33 0.00099 -0.00332 -0.00248
Os34 -0.00647 0.00190 -0.00675
Os35 -0.00391 0.00127 0.00477
Os36 -0.00343 -0.00072 -0.00094
Os37 -0.00078 0.00243 0.00284
Os38 -0.00848 0.00010 0.00078
Os39 0.00463 -0.00027 0.00062
Os40 -0.00432 -0.00207 0.00228

Os25 moved by -0.00167 0.00000 0.01491
Pd1 0.00024 0.00104 0.00014
Pd2 -0.00244 -0.00356 -0.00024
Pd3 0.00027 -0.00049 -0.00019
Pd4 -0.00065 -0.00428 0.00007
Pd5 0.00320 -0.00323 0.00017
Pd6 0.00243 0.00192 -0.00192
Pd7 0.00014 0.00232 -0.00032
Pd8 -0.00238 0.00134 -0.00017
Pd9 -0.00026 -0.00074 -0.00001
Pd10 -0.00055 0.00272 -0.00018
Pd11 0.00037 -0.00311 0.00007
Pd12 0.00033 0.00144 0.00007
Pd13 -0.00259 -0.00131 -0.00050
Pd14 0.00027 -0.00154 -0.00046
Pd15 -0.00075 0.00053 -0.00027
Pd16 0.00012 0.00234 0.00054
Pd17 0.00170 -0.00071 0.00181
Pd18 0.00018 -0.00079 0.00018
Pd19 -0.00160 0.00504 -0.00020
Pd20 -0.00003 -0.00108 0.00046
Pd21 0.00022 0.00179 -0.00009
Pd22 -0.00047 -0.00175 -0.00030
Pd23 -0.00022 0.00365 0.00024
Pd24 0.00162 -0.00305 -0.00020
Os1 0.00249 0.00087 0.00556
Os2 -0.00130 -0.00066 0.00296
Os3 -0.00165 -0.00019 0.00456
Os4 -0.00679 -0.00104 0.06531
Os5 0.00064 0.00374 0.00057
Os6 0.00062 -0.00162 0.00148
Os7 -0.00098 0.00075 0.00006
Os8 0.00112 0.00004 -0.00028
Os9 -0.00232 0.00078 -0.00160
Os10 0.00134 0.00211 0.00047
Os11 0.04170 -0.00212 0.03713
Os12 -0.00145 -0.00141 -0.00193
Os13 -0.04938 0.00065 0.02297
Os14 -0.00362 0.00078 0.04422
Os15 0.00043 0.00266 -0.00029
Os16 0.00421 0.00036 -0.00321
Os17 -0.00050 -0.00154 -0.00181
Os18 0.00232 -0.00297 0.00099
Os19 -0.00417 0.00112 -0.00026
Os20 0.00026 -0.00197 -0.00155
Os21 0.00437 0.00113 0.00216
Os22 -0.04382 -0.00171 0.02689
Os23 0.00440 0.00379 0.00532
Os24 0.03322 0.00373 0.03600
Os25 0.03458 0.00253 -0.29754
Os26 -0.00111 -0.00162 0.00010
Os27 -0.00412 -0.00016 0.00365
Os28 -0.00089 -0.00048 -0.00081
Os29 -0.00098 -0.00608 -0.00015
Os30 -0.00377 -0.00043 0.00242
Os31 0.00321 -0.00147 -0.00068
Os32 -0.00942 0.00324 0.00981
Os33 0.00089 -0.00342 -0.00230
Os34 0.00542 0.00221 0.01024
Os35 -0.00340 0.00056 0.03767
Os36 -0.00200 -0.00070 -0.00166
Os37 0.00034 0.00235 -0.00347
Os38 -0.00098 0.00015 0.00068
Os39 -0.00067 -0.00029 -0.00072
Os40 0.00260 -0.00216 -0.00167

Os25 moved by 0.00167 0.00000 -0.01491
Pd1 0.00042 0.00097 0.00007
Pd2 -0.00254 -0.00337 -0.00020
Pd3 0.00012 -0.00041 -0.00010
Pd4 -0.00051 -0.00425 0.00021
Pd5 0.00331 -0.00311 0.00002
Pd6 0.00201 0.00191 -0.00145
Pd7 0.00016 0.00234 -0.00040
Pd8 -0.00246 0.00124 -0.00035
Pd9 -0.00022 -0.00078 0.00009
Pd10 -0.00072 0.00263 -0.00022
Pd11 0.00056 -0.00321 -0.00008
Pd12 0.00031 0.00141 0.00002
Pd13 -0.00267 -0.00134 -0.00028
Pd14 0.00008 -0.00154 -0.00040
Pd15 -0.00044 0.00066 -0.00027
Pd16 0.00037 0.00244 0.00059
Pd17 0.00188 -0.00079 0.00164
Pd18 0.00007 -0.00067 0.00028
Pd19 -0.00094 0.00501 -0.00087
Pd20 -0.00036 -0.00099 0.00029
Pd21 0.00026 0.00159 -0.00006
Pd22 -0.00061 -0.00183 -0.00020
Pd23 -0.00033 0.00363 0.00026
Pd24 0.00155 -0.00306 0.00036
Os1 -0.00128 0.00089 -0.00485
Os2 0.00158 -0.00054 -0.00168
Os3 0.00117 -0.00006 -0.00403
Os4 0.00765 -0.00093 -0.06545
Os5 -0.00032 0.00368 0.00008
Os6 -0.00078 -0.00179 -0.00130
Os7 -0.00124 0.00065 0.00008
Os8 -0.00092 0.00003 0.00042
Os9 -0.00247 0.00081 -0.00171
Os10 -0.00017 0.00201 0.00020
Os11 -0.04025 -0.00215 -0.03667
Os12 0.00136 -0.00166 0.00252
Os13 0.04606 0.00078 -0.02437
Os14 0.00543 0.00081 -0.03772
Os15 0.00020 0.00264 -0.00012
Os16 -0.00341 0.00052 0.00252
Os17 -0.00117 -0.00145 0.00108
Os18 -0.00002 -0.00299 0.00004
Os19 -0.00281 0.00115 -0.00083
Os20 0.00016 -0.00191 -0.00037
Os21 0.00403 0.00109 0.00146
Os22 0.04446 -0.00149 -0.02686
Os23 -0.00307 0.00392 -0.00391
Os24 -0.03657 0.00347 -0.03668
Os25 -0.03261 0.00246 0.29577
Os26 -0.00117 -0.00156 0.00055
Os27 0.00479 -0.00025 -0.00457
Os28 -0.00155 -0.00044 0.00181
Os29 0.00203 -0.00618 -0.00062
Os30 -0.00409 -0.00048 0.00081
Os31 0.00263 -0.00152 0.00034
Os32 0.00953 0.00310 -0.01058
Os33 0.00135 -0.00330 0.00438
Os34 -0.00655 0.00209 -0.01056
Os35 0.00543 0.00044 -0.04293
Os36 -0.00116 -0.00065 -0.00094
Os37 -0.00017 0.00247 0.00373
Os38 -0.00107 0.00021 0.00011
Os39 0.00166 -0.00023 0.00050
Os40 0.00405 -0.00211 0.00140

Os26 moved by 0.01499 -0.00058 0.00000
Pd1 0.00023 0.00093 0.00041
Pd2 -0.00280 -0.00351 0.00024
Pd3 0.00072 -0.00044 -0.00032
Pd4 -0.00064 -0.00428 0.00011
Pd5 0.00299 -0.00318 0.00017
Pd6 0.00226 0.00197 -0.00175
Pd7 0.00065 0.00234 -0.00069
Pd8 -0.00345 0.00124 -0.00229
Pd9 0.00121 -0.00078 0.00155
Pd10 -0.00080 0.00264 -0.00043
Pd11 0.00056 -0.00326 0.00014
Pd12 0.00029 0.00137 -0.00020
Pd13 0.01188 -0.00153 0.00503
Pd14 -0.00082 -0.00153 -0.00039
Pd15 -0.00031 0.00071 -0.00012
Pd16 0.00021 0.00239 0.00035
Pd17 0.00150 -0.00063 0.00155
Pd18 0.00035 -0.00071 0.00009
Pd19 0.04983 0.00475 -0.02920
Pd20 0.00469 -0.00106 0.00223
Pd21 -0.00064 0.00178 -0.00036
Pd22 -0.00048 -0.00181 0.00002
Pd23 -0.00026 0.00373 0.00032
Pd24 0.00141 -0.00310 0.00024
Os1 0.00058 0.00094 -0.00086
Os2 -0.00040 -0.00055 0.00086
Os3 -0.00077 -0.00021 -0.00001
Os4 0.00012 -0.00103 0.00041
Os5 0.00137 0.00288 -0.00716
Os6 0.00131 -0.00181 0.00041
Os7 0.00162 0.00083 -0.00122
Os8 -0.00115 -0.00018 0.00093
Os9 0.00082 0.00084 -0.01094
Os10 0.00043 0.00224 0.00044
Os11 -0.00407 -0.00219 -0.00070
Os12 0.00015 -0.00146 0.00008
Os13 -0.00083 0.00058 -0.00052
Os14 0.00340 0.00085 -0.00035
Os15 -0.00050 0.00176 -0.00372
Os16 0.00653 0.00051 0.00021
Os17 -0.00123 -0.00160 -0.00190
Os18 0.01081 -0.00278 -0.00695
Os19 0.00526 0.00109 0.01439
Os20 -0.00021 -0.00194 -0.00092
Os21 0.00462 0.00106 0.00160
Os22 0.00064 -0.00158 0.00093
Os23 -0.00044 0.00390 -0.00045
Os24 0.00469 0.00369 0.00017
Os25 -0.00320 0.00254 -0.00059
Os26 -0.27015 0.00541 0.00010
Os27 0.00165 -0.00023 -0.00114
Os28 0.01112 -0.00059 0.00449
Os29 0.07020 -0.00811 -0.03681
Os30 0.04957 -0.00219 0.02885
Os31 0.00326 -0.00175 -0.00047
Os32 -0.00457 0.00323 -0.00017
Os33 0.00198 -0.00344 0.00202
Os34 0.00016 0.00219 0.00025
Os35 -0.00170 0.00048 -0.00038
Os36 -0.00088 -0.00111 -0.00232
Os37 0.01233 0.00250 0.00277
Os38 0.00053 0.00002 0.00115
Os39 0.02582 -0.00068 0.04074
Os40 0.00252 -0.00209 0.00005

Os26 moved by -0.01499 0.00058 0.00000
Pd1 0.00044 0.00107 -0.00020
Pd2 -0.00214 -0.00341 -0.00070
Pd3 -0.00031 -0.00046 0.00000
Pd4 -0.00052 -0.00424 0.00018
Pd5 0.00351 -0.00315 0.00002
Pd6 0.00223 0.00187 -0.00160
Pd7 -0.00035 0.00233 -0.00004
Pd8 -0.00140 0.00134 0.00180
Pd9 -0.00169 -0.00074 -0.00147
Pd10 -0.00048 0.00270 0.00002
Pd11 0.00036 -0.00305 -0.00016
Pd12 0.00034 0.00149 0.00027
Pd13 -0.01712 -0.00112 -0.00576
Pd14 0.00117 -0.00155 -0.00051
Pd15 -0.00089 0.00048 -0.00041
Pd16 0.00029 0.00239 0.00079
Pd17 0.00206 -0.00088 0.00190
Pd18 -0.00010 -0.00075 0.00036
Pd19 -0.04895 0.00530 0.02611
Pd20 -0.00483 -0.00101 -0.00149
Pd21 0.00111 0.00160 0.00023
Pd22 -0.00058 -0.00177 -0.00051
Pd23 -0.00030 0.00355 0.00017
Pd24 0.00175 -0.00301 -0.00010
Os1 0.00037 0.00082 0.00113
Os2 0.00056 -0.00065 0.00038
Os3 0.00055 -0.00004 0.00028
Os4 0.00077 -0.00093 -0.00042
Os5 -0.00108 0.00455 0.00805
Os6 -0.00144 -0.00161 -0.00023
Os7 -0.00392 0.00056 0.00134
Os8 0.00133 0.00026 -0.00078
Os9 -0.00550 0.00074 0.00732
Os10 0.00077 0.00186 0.00027
Os11 0.00377 -0.00210 0.00054
Os12 -0.00022 -0.00160 0.00045
Os13 -0.00069 0.00086 -0.00108
Os14 -0.00104 0.00073 0.00107
Os15 0.00115 0.00358 0.00148
Os16 -0.00591 0.00039 -0.00099
Os17 -0.00021 -0.00140 0.00143
Os18 -0.00913 -0.00319 0.00808
Os19 -0.01210 0.00116 -0.01497
Os20 0.00073 -0.00192 -0.00103
Os21 0.00383 0.00116 0.00206
Os22 -0.00245 -0.00161 -0.00096
Os23 0.00127 0.00380 0.00163
Os24 -0.00571 0.00352 -0.00026
Os25 0.00519 0.00245 0.00028
Os26 0.26945 -0.00865 0.00047
Os27 -0.00036 -0.00019 0.00018
Os28 -0.01375 -0.00033 -0.00372
Os29 -0.07711 -0.00392 0.03786
Os30 -0.05149 0.00110 -0.02284
Os31 0.00263 -0.00124 0.00015
Os32 0.00421 0.00310 -0.00016
Os33 -0.00020 -0.00328 -0.00008
Os34 -0.00088 0.00212 -0.00015
Os35 0.00312 0.00051 -0.00002
Os36 -0.00223 -0.00027 0.00055
Os37 -0.01151 0.00232 -0.00252
Os38 -0.00263 0.00033 -0.00047
Os39 -0.02786 0.00020 -0.04291
Os40 0.00413 -0.00217 -0.00032

Os26 moved by -0.00167 0.00000 0.01491
Pd1 0.00057 0.00102 -0.00002
Pd2 -0.00337 -0.00350 -0.00070
Pd3 -0.00054 -0.00047 0.00010
Pd4 -0.00047 -0.00430 0.00043
Pd5 0.00329 -0.00317 0.00019
Pd6 0.00202 0.00197 -0.00168
Pd7 0.00016 0.00235 -0.00024
Pd8 -0.00318 0.00132 -0.00212
Pd9 0.00037 -0.00077 0.00041
Pd10 -0.00079 0.00273 -0.00041
Pd11 0.00042 -0.00308 -0.00018
Pd12 0.00043 0.00147 0.00048
Pd13 0.00312 -0.00129 0.00101
Pd14 -0.00007 -0.00154 -0.00066
Pd15 -0.00060 0.00044 -0.00021
Pd16 0.00029 0.00239 0.00082
Pd17 0.00168 -0.00080 0.00191
Pd18 0.00002 -0.00077 0.00015
Pd19 -0.04449 0.00491 0.01868
Pd20 -0.00281 -0.00107 0.00174
Pd21 0.00021 0.00172 0.00021
Pd22 -0.00070 -0.00171 -0.00050
Pd23 -0.00028 0.00362 0.00014
Pd24 0.00163 -0.00307 0.00000
Os1 0.00079 0.00086 -0.00025
Os2 -0.00005 -0.00066 -0.00010
Os3 0.00048 -0.00002 0.00005
Os4 0.00021 -0.00102 -0.00033
Os5 -0.00605 0.00376 0.05531
Os6 0.00110 -0.00174 0.00024
Os7 -0.00005 0.00075 0.00239
Os8 0.00050 -0.00005 0.00495
Os9 -0.00458 0.00084 0.00575
Os10 0.00093 0.00198 0.00033
Os11 -0.00196 -0.00217 0.00010
Os12 0.00000 -0.00151 -0.00003
Os13 -0.00111 0.00064 0.00005
Os14 0.00143 0.00080 -0.00002
Os15 -0.00756 0.00254 0.04908
Os16 0.00242 0.00049 -0.00159
Os17 -0.00160 -0.00155 -0.00322
Os18 -0.00590 -0.00298 0.00896
Os19 0.00617 0.00112 0.01031
Os20 0.00016 -0.00194 -0.00146
Os21 0.00448 0.00099 0.00171
Os22 -0.00245 -0.00145 -0.00083
Os23 0.00040 0.00383 0.00105
Os24 -0.00061 0.00367 0.00008
Os25 0.00108 0.00240 -0.00040
Os26 0.02921 -0.00139 -0.29947
Os27 0.00114 -0.00028 -0.00036
Os28 -0.00180 -0.00029 0.00314
Os29 -0.05218 -0.00611 0.02935
Os30 0.02786 -0.00041 0.03929
Os31 0.00269 -0.00138 0.00074
Os32 0.00069 0.00306 -0.00008
Os33 0.00065 -0.00331 0.00126
Os34 -0.00010 0.00213 0.00053
Os35 0.00115 0.00053 -0.00010
Os36 0.00532 -0.00082 0.03127
Os37 -0.00069 0.00244 -0.00109
Os38 0.00240 0.00019 -0.00211
Os39 0.03503 -0.00027 0.04617
Os40 0.00353 -0.00209 -0.00026

Os26 moved by 0.00167 0.00000 -0.01491
Pd1 0.00010 0.00098 0.00023
Pd2 -0.00157 -0.00343 0.00024
Pd3 0.00097 -0.00043 -0.00039
Pd4 -0.00070 -0.00423 -0.00013
Pd5 0.00322 -0.00318 0.00001
Pd6 0.00247 0.00187 -0.00167
Pd7 0.00014 0.00231 -0.00049
Pd8 -0.00169 0.00126 0.00160
Pd9 -0.00089 -0.00075 -0.00037
Pd10 -0.00047 0.00261 0.00000
Pd11 0.00049 -0.00324 0.00016
Pd12 0.00021 0.00138 -0.00039
Pd13 -0.00847 -0.00136 -0.00179
Pd14 0.00047 -0.00153 -0.00022
Pd15 -0.00061 0.00075 -0.00034
Pd16 0.00020 0.00239 0.00032
Pd17 0.00190 -0.00070 0.00152
Pd18 0.00023 -0.00070 0.00029
Pd19 0.04346 0.00514 -0.01990
Pd20 0.00240 -0.00101 -0.00100
Pd21 0.00023 0.00166 -0.00033
Pd22 -0.00037 -0.00187 0.00001
Pd23 -0.00027 0.00366 0.00034
Pd24 0.00153 -0.00304 0.00016
Os1 0.00014 0.00090 0.00050
Os2 0.00025 -0.00054 0.00134
Os3 -0.00071 -0.00023 0.00020
Os4 0.00070 -0.00094 0.00034
Os5 0.00626 0.00367 -0.05464
Os6 -0.00112 -0.00167 -0.00007
Os7 -0.00224 0.00066 -0.00226
Os8 -0.00039 0.00011 -0.00521
Os9 -0.00007 0.00074 -0.00934
Os10 0.00032 0.00213 0.00039
Os11 0.00149 -0.00212 -0.00028
Os12 -0.00013 -0.00156 0.00059
Os13 -0.00038 0.00080 -0.00160
Os14 0.00101 0.00079 0.00076
Os15 0.00777 0.00277 -0.04471
Os16 -0.00164 0.00040 0.00082
Os17 0.00049 -0.00145 0.00245
Os18 0.00751 -0.00299 -0.00768
Os19 -0.01260 0.00115 -0.01098
Os20 0.00037 -0.00193 -0.00046
Os21 0.00395 0.00123 0.00192
Os22 0.00064 -0.00174 0.00084
Os23 0.00034 0.00387 0.00011
Os24 -0.00028 0.00354 -0.00014
Os25 0.00089 0.00259 0.00004
Os26 -0.03060 -0.00179 0.30096
Os27 0.00006 -0.00013 -0.00063
Os28 -0.00011 -0.00063 -0.00224
Os29 0.05046 -0.00616 -0.02996
Os30 -0.03414 -0.00050 -0.03543
Os31 0.00315 -0.00161 -0.00108
Os32 -0.00110 0.00327 -0.00027
Os33 0.00110 -0.00342 0.00067
Os34 -0.00067 0.00217 -0.00043
Os35 0.00032 0.00046 -0.00027
Os36 -0.00838 -0.00054 -0.03940
Os37 0.00136 0.00238 0.00134
Os38 -0.00445 0.00016 0.00283
Os39 -0.03567 -0.00024 -0.04687
Os40 0.00313 -0.00217 -0.00002

Os27 moved by 0.01499 -0.00058 0.00000
Pd1 0.00024 0.00107 0.00009
Pd2 -0.00256 -0.00345 -0.00009
Pd3 0.00049 -0.00050 -0.00012
Pd4 -0.00058 -0.00427 0.00019
Pd5 0.00318 -0.00318 0.00014
Pd6 0.00328 0.00191 -0.00137
Pd7 0.00026 0.00230 -0.00035
Pd8 -0.00221 0.00131 -0.00053
Pd9 -0.00055 -0.00078 -0.00005
Pd10 -0.00051 0.00269 -0.00025
Pd11 0.00063 -0.00307 0.00026
Pd12 0.00036 0.00144 -0.00011
Pd13 -0.00277 -0.00131 -0.00079
Pd14 0.00026 -0.00151 -0.00053
Pd15 -0.00077 0.00060 -0.00016
Pd16 0.00032 0.00232 0.00031
Pd17 0.00188 -0.00073 0.00141
Pd18 0.00018 -0.00080 0.00034
Pd19 -0.00333 0.00504 -0.00099
Pd20 -0.00071 -0.00110 0.00084
Pd21 0.00026 0.00170 -0.00003
Pd22 -0.00047 -0.00176 -0.00021
Pd23 -0.00025 0.00364 0.00003
Pd24 0.00127 -0.00307 0.00049
Os1 0.00073 0.00081 -0.00094
Os2 0.00029 -0.00071 0.00137
Os3 0.00025 -0.00004 -0.00121
Os4 0.00349 -0.00098 0.00140
Os5 0.00084 0.00383 0.00139
Os6 0.00265 -0.00274 -0.00679
Os7 -0.00013 0.00064 0.00298
Os8 0.00278 0.00011 -0.00003
Os9 -0.00234 0.00076 -0.00192
Os10 -0.00146 0.00200 0.00042
Os11 0.05259 -0.00276 -0.04501
Os12 -0.00279 -0.00160 -0.00132
Os13 0.01079 0.00076 0.00103
Os14 0.00202 0.00072 0.00035
Os15 0.01279 0.00271 -0.00136
Os16 0.00552 -0.00030 -0.00337
Os17 0.02995 -0.00207 0.04256
Os18 0.00099 -0.00300 -0.00034
Os19 -0.00708 0.00104 -0.00048
Os20 0.00256 -0.00191 -0.00008
Os21 0.00409 0.00110 0.00180
Os22 0.05586 -0.00413 0.04064
Os23 0.00140 0.00388 -0.00077
Os24 -0.00022 0.00359 0.00018
Os25 0.01372 0.00252 -0.00321
Os26 -0.00013 -0.00162 0.00099
Os27 -0.29561 0.00825 0.00139
Os28 0.06718 -0.00276 -0.03114
Os29 0.01300 -0.00632 0.00767
Os30 -0.00480 -0.00033 0.00370
Os31 0.00204 -0.00148 -0.00101
Os32 0.00543 0.00342 0.00758
Os33 -0.00315 -0.00332 0.00141
Os34 0.00526 0.00209 0.00063
Os35 0.00227 0.00045 0.00462
Os36 0.00259 -0.00073 -0.00236
Os37 0.00608 0.00162 -0.00511
Os38 0.00907 0.00024 -0.00995
Os39 0.00219 -0.00018 -0.00472
Os40 0.00143 -0.00205 0.00045

Os27 moved by -0.01499 0.00058 0.00000
Pd1 0.00042 0.00094 0.00012
Pd2 -0.00242 -0.00348 -0.00034
Pd3 -0.00009 -0.00041 -0.00017
Pd4 -0.00058 -0.00426 0.00011
Pd5 0.00334 -0.00316 0.00005
Pd6 0.00120 0.00193 -0.00196
Pd7 0.00006 0.00236 -0.00037
Pd8 -0.00264 0.00127 0.00000
Pd9 0.00007 -0.00074 0.00012
Pd10 -0.00077 0.00265 -0.00017
Pd11 0.00029 -0.00325 -0.00027
Pd12 0.00028 0.00141 0.00019
Pd13 -0.00249 -0.00134 0.00001
Pd14 0.00009 -0.00156 -0.00034
Pd15 -0.00044 0.00059 -0.00037
Pd16 0.00018 0.00245 0.00083
Pd17 0.00168 -0.00077 0.00203
Pd18 0.00007 -0.00066 0.00012
Pd19 0.00081 0.00501 -0.00012
Pd20 0.00030 -0.00098 -0.00009
Pd21 0.00023 0.00166 -0.00011
Pd22 -0.00061 -0.00182 -0.00029
Pd23 -0.00030 0.00364 0.00045
Pd24 0.00190 -0.00304 -0.00034
Os1 0.00009 0.00095 0.00118
Os2 -0.00009 -0.00049 -0.00012
Os3 -0.00045 -0.00021 0.00148
Os4 -0.00261 -0.00098 -0.00145
Os5 -0.00048 0.00359 -0.00075
Os6 -0.00273 -0.00067 0.00675
Os7 -0.00209 0.00075 -0.00302
Os8 -0.00247 -0.00005 0.00017
Os9 -0.00245 0.00083 -0.00136
Os10 0.00267 0.00211 0.00027
Os11 -0.05738 -0.00148 0.04711
Os12 0.00258 -0.00146 0.00186
Os13 -0.01216 0.00068 -0.00264
Os14 0.00004 0.00084 0.00042
Os15 -0.01215 0.00260 0.00092
Os16 -0.00464 0.00122 0.00218
Os17 -0.02902 -0.00095 -0.04112
Os18 0.00134 -0.00296 0.00141
Os19 0.00009 0.00123 -0.00061
Os20 -0.00203 -0.00196 -0.00184
Os21 0.00436 0.00112 0.00186
Os22 -0.06428 0.00117 -0.04377
Os23 -0.00065 0.00382 0.00197
Os24 -0.00063 0.00362 -0.00022
Os25 -0.01192 0.00247 0.00287
Os26 -0.00214 -0.00155 -0.00032
Os27 0.29845 -0.00868 -0.00221
Os28 -0.06274 0.00163 0.03024
Os29 -0.01162 -0.00594 -0.00822
Os30 -0.00301 -0.00058 -0.00044
Os31 0.00385 -0.00151 0.00066
Os32 -0.00594 0.00292 -0.00788
Os33 0.00490 -0.00340 0.00049
Os34 -0.00596 0.00221 -0.00050
Os35 -0.00093 0.00053 -0.00516
Os36 -0.00561 -0.00063 -0.00023
Os37 -0.00568 0.00319 0.00655
Os38 -0.01081 0.00010 0.01066
Os39 -0.00148 -0.00033 0.00443
Os40 0.00522 -0.00222 -0.00070

Os27 moved by -0.00167 0.00000 0.01491
Pd1 0.00031 0.00102 0.00006
Pd2 -0.00259 -0.00354 -0.00044
Pd3 0.00009 -0.00047 -0.00014
Pd4 -0.00060 -0.00432 0.00022
Pd5 0.00331 -0.00326 0.00006
Pd6 0.00234 0.00192 -0.00141
Pd7 0.00015 0.00233 -0.00036
Pd8 -0.00241 0.00131 -0.00020
Pd9 -0.00018 -0.00071 0.00008
Pd10 -0.00062 0.00273 -0.00017
Pd11 0.00050 -0.00314 -0.00001
Pd12 0.00039 0.00147 0.00007
Pd13 -0.00257 -0.00134 -0.00046
Pd14 0.00028 -0.00157 -0.00043
Pd15 -0.00060 0.00051 -0.00023
Pd16 0.00012 0.00230 0.00060
Pd17 0.00153 -0.00064 0.00179
Pd18 0.00005 -0.00079 0.00020
Pd19 -0.00139 0.00504 -0.00023
Pd20 -0.00040 -0.00100 0.00050
Pd21 0.00028 0.00180 -0.00001
Pd22 -0.00049 -0.00171 -0.00040
Pd23 -0.00027 0.00365 0.00023
Pd24 0.00174 -0.00305 -0.00005
Os1 -0.00101 0.00079 0.00429
Os2 -0.00076 -0.00063 -0.00027
Os3 -0.00064 -0.00008 0.00147
Os4 -0.00048 -0.00104 0.00098
Os5 0.00099 0.00375 0.00159
Os6 -0.00674 -0.00170 0.06347
Os7 -0.00095 0.00072 0.00575
Os8 0.00083 0.00005 0.00192
Os9 -0.00197 0.00069 -0.00179
Os10 0.00076 0.00212 0.00027
Os11 -0.05249 -0.00210 0.02822
Os12 -0.00014 -0.00150 -0.00024
Os13 -0.00048 0.00059 -0.00169
Os14 -0.00235 0.00082 -0.00331
Os15 0.00157 0.00265 -0.00225
Os16 -0.00697 0.00046 0.04470
Os17 0.04236 -0.00148 0.03420
Os18 0.00483 -0.00294 -0.00144
Os19 -0.00363 0.00122 0.00109
Os20 0.00078 -0.00194 -0.00076
Os21 0.00410 0.00114 0.00184
Os22 0.03196 -0.00153 0.03387
Os23 0.00054 0.00381 0.00107
Os24 0.00012 0.00364 0.00050
Os25 0.00663 0.00250 0.00510
Os26 -0.00185 -0.00164 0.00039
Os27 0.03569 -0.00019 -0.29727
Os28 -0.03966 -0.00059 0.02438
Os29 -0.00516 -0.00609 0.00060
Os30 -0.00444 -0.00053 0.00216
Os31 0.00328 -0.00152 -0.00006
Os32 0.00746 0.00309 0.01059
Os33 0.00103 -0.00334 0.00107
Os34 -0.00094 0.00219 -0.00114
Os35 0.00223 0.00050 -0.00236
Os36 -0.00106 -0.00060 -0.00227
Os37 -0.00401 0.00245 0.03941
Os38 -0.01114 0.00024 0.00967
Os39 -0.00024 -0.00033 -0.00325
Os40 0.00299 -0.00219 0.00023

Os27 moved by 0.00167 0.00000 -0.01491
Pd1 0.00036 0.00099 0.00015
Pd2 -0.00239 -0.00339 -0.00002
Pd3 0.00030 -0.00044 -0.00014
Pd4 -0.00057 -0.00421 0.00008
Pd5 0.00320 -0.00309 0.00014
Pd6 0.00214 0.00191 -0.00194
Pd7 0.00016 0.00233 -0.00035
Pd8 -0.00243 0.00127 -0.00035
Pd9 -0.00029 -0.00080 -0.00001
Pd10 -0.00065 0.00262 -0.00024
Pd11 0.00042 -0.00317 0.00000
Pd12 0.00024 0.00138 0.00001
Pd13 -0.00270 -0.00131 -0.00030
Pd14 0.00008 -0.00150 -0.00044
Pd15 -0.00060 0.00069 -0.00032
Pd16 0.00036 0.00248 0.00054
Pd17 0.00203 -0.00086 0.00166
Pd18 0.00019 -0.00067 0.00026
Pd19 -0.00106 0.00502 -0.00087
Pd20 -0.00002 -0.00108 0.00026
Pd21 0.00018 0.00157 -0.00013
Pd22 -0.00058 -0.00187 -0.00010
Pd23 -0.00028 0.00363 0.00026
Pd24 0.00142 -0.00306 0.00020
Os1 0.00164 0.00097 -0.00366
Os2 0.00087 -0.00057 0.00146
Os3 0.00045 -0.00016 -0.00115
Os4 0.00145 -0.00092 -0.00094
Os5 -0.00072 0.00366 -0.00094
Os6 0.00672 -0.00170 -0.06329
Os7 -0.00110 0.00067 -0.00521
Os8 -0.00073 0.00001 -0.00181
Os9 -0.00282 0.00090 -0.00145
Os10 0.00055 0.00199 0.00049
Os11 0.05015 -0.00218 -0.02810
Os12 -0.00006 -0.00156 0.00080
Os13 -0.00108 0.00084 0.00008
Os14 0.00485 0.00076 0.00403
Os15 -0.00079 0.00265 0.00180
Os16 0.00719 0.00043 -0.03983
Os17 -0.04240 -0.00151 -0.03427
Os18 -0.00265 -0.00303 0.00239
Os19 -0.00330 0.00105 -0.00221
Os20 -0.00022 -0.00193 -0.00119
Os21 0.00434 0.00109 0.00180
Os22 -0.03605 -0.00168 -0.03441
Os23 0.00014 0.00389 0.00007
Os24 -0.00117 0.00357 -0.00047
Os25 -0.00400 0.00249 -0.00531
Os26 -0.00032 -0.00155 0.00041
Os27 -0.03414 -0.00021 0.29518
Os28 0.03955 -0.00033 -0.02345
Os29 0.00557 -0.00617 -0.00128
Os30 -0.00336 -0.00038 0.00103
Os31 0.00261 -0.00147 -0.00025
Os32 -0.00820 0.00324 -0.01147
Os33 0.00066 -0.00338 0.00082
Os34 0.00019 0.00212 0.00122
Os35 -0.00040 0.00049 0.00215
Os36 -0.00203 -0.00076 -0.00033
Os37 0.00524 0.00237 -0.04437
Os38 0.00948 0.00012 -0.00935
Os39 0.00059 -0.00018 0.00319
Os40 0.00377 -0.00208 -0.00052

Os28 moved by 0.01499 -0.00058 0.00000
Pd1 0.00030 0.00106 -0.00012
Pd2 -0.00255 -0.00350 -0.00108
Pd3 -0.00022 -0.00056 -0.00006
Pd4 -0.00051 -0.00428 0.00028
Pd5 0.00325 -0.00324 0.00027
Pd6 0.00220 0.00199 -0.00183
Pd7 0.00019 0.00234 -0.00045
Pd8 -0.00281 0.00138 -0.00090
Pd9 0.00001 -0.00070 0.00020
Pd10 -0.00080 0.00269 -0.00010
Pd11 0.00047 -0.00311 -0.00037
Pd12 0.00022 0.00143 0.00008
Pd13 -0.00211 -0.00142 0.00072
Pd14 0.00014 -0.00156 -0.00063
Pd15 -0.00055 0.00056 -0.00031
Pd16 0.00024 0.00239 0.00056
Pd17 0.00140 -0.00079 0.00182
Pd18 0.00020 -0.00075 0.00032
Pd19 0.00540 0.00499 -0.00119
Pd20 -0.00032 -0.00106 0.00064
Pd21 -0.00001 0.00175 0.00007
Pd22 -0.00055 -0.00181 -0.00044
Pd23 -0.00051 0.00367 0.00041
Pd24 0.00186 -0.00306 0.00030
Os1 0.00309 0.00083 -0.00137
Os2 -0.00020 -0.00062 0.00054
Os3 -0.00003 -0.00015 -0.00014
Os4 0.00146 -0.00095 0.00088
Os5 0.00243 0.00363 -0.00024
Os6 0.00076 -0.00178 0.00048
Os7 0.00002 -0.00035 -0.00797
Os8 0.00234 -0.00009 -0.00107
Os9 -0.00188 0.00085 0.00091
Os10 0.00452 0.00207 0.00029
Os11 0.00026 -0.00216 -0.00297
Os12 0.00073 -0.00140 0.00002
Os13 -0.00419 0.00053 -0.00198
Os14 0.00810 0.00099 0.00064
Os15 0.00083 0.00270 0.00336
Os16 0.01016 0.00068 -0.00831
Os17 0.00430 -0.00233 -0.00337
Os18 0.00633 -0.00271 0.00971
Os19 0.00140 0.00114 0.00290
Os20 0.00095 -0.00193 -0.00047
Os21 0.00420 0.00113 0.00158
Os22 0.01058 -0.00169 0.00565
Os23 -0.00373 0.00383 0.00108
Os24 0.00183 0.00374 0.00163
Os25 0.00094 0.00250 0.00015
Os26 0.01139 -0.00163 0.00090
Os27 0.06200 -0.00249 -0.03213
Os28 -0.28273 0.00779 -0.00307
Os29 0.05679 -0.00882 0.03979
Os30 -0.00432 -0.00038 -0.00165
Os31 0.00253 -0.00148 -0.00075
Os32 -0.00023 0.00312 0.00050
Os33 -0.00119 -0.00338 0.00012
Os34 -0.00395 0.00212 0.00019
Os35 0.01193 0.00062 0.00021
Os36 0.00270 -0.00065 -0.00296
Os37 0.02909 0.00194 0.04401
Os38 0.00284 -0.00062 -0.00265
Os39 0.04877 -0.00075 -0.04298
Os40 0.00423 -0.00228 0.00031

Os28 moved by -0.01499 0.00058 0.00000
Pd1 0.00037 0.00095 0.00033
Pd2 -0.00244 -0.00342 0.00062
Pd3 0.00064 -0.00035 -0.00024
Pd4 -0.00066 -0.00424 0.00002
Pd5 0.00326 -0.00310 -0.00008
Pd6 0.00228 0.00185 -0.00152
Pd7 0.00012 0.00232 -0.00026
Pd8 -0.00202 0.00120 0.00038
Pd9 -0.00048 -0.00082 -0.00011
Pd10 -0.00047 0.00265 -0.00030
Pd11 0.00045 -0.00320 0.00037
Pd12 0.00041 0.00142 0.00000
Pd13 -0.00314 -0.00123 -0.00149
Pd14 0.00021 -0.00151 -0.00024
Pd15 -0.00065 0.00064 -0.00024
Pd16 0.00025 0.00238 0.00058
Pd17 0.00216 -0.00072 0.00163
Pd18 0.00004 -0.00071 0.00013
Pd19 -0.00798 0.00506 0.00016
Pd20 -0.00007 -0.00101 0.00009
Pd21 0.00049 0.00162 -0.00021
Pd22 -0.00053 -0.00177 -0.00007
Pd23 -0.00005 0.00361 0.00008
Pd24 0.00131 -0.00305 -0.00016
Os1 -0.00224 0.00093 0.00160
Os2 0.00037 -0.00058 0.00074
Os3 -0.00015 -0.00010 0.00040
Os4 -0.00060 -0.00101 -0.00090
Os5 -0.00209 0.00378 0.00093
Os6 -0.00087 -0.00163 -0.00014
Os7 -0.00228 0.00176 0.00832
Os8 -0.00204 0.00015 0.00129
Os9 -0.00293 0.00072 -0.00418
Os10 -0.00331 0.00204 0.00038
Os11 -0.00048 -0.00212 0.00286
Os12 -0.00082 -0.00167 0.00056
Os13 0.00265 0.00090 0.00046
Os14 -0.00586 0.00059 0.00010
Os15 -0.00004 0.00260 -0.00364
Os16 -0.00969 0.00023 0.00766
Os17 -0.00582 -0.00064 0.00145
Os18 -0.00389 -0.00326 -0.00877
Os19 -0.00845 0.00113 -0.00402
Os20 -0.00041 -0.00194 -0.00147
Os21 0.00422 0.00110 0.00207
Os22 -0.01272 -0.00151 -0.00593
Os23 0.00455 0.00386 0.00012
Os24 -0.00285 0.00348 -0.00172
Os25 0.00104 0.00248 -0.00050
Os26 -0.01348 -0.00155 -0.00019
Os27 -0.06790 0.00229 0.03301
Os28 0.27978 -0.00870 0.00383
Os29 -0.04953 -0.00366 -0.03762
Os30 -0.00357 -0.00052 0.00488
Os31 0.00335 -0.00151 0.00040
Os32 -0.00024 0.00321 -0.00087
Os33 0.00298 -0.00335 0.00184
Os34 0.00323 0.00219 -0.00009
Os35 -0.01040 0.00036 -0.00060
Os36 -0.00559 -0.00070 0.00018
Os37 -0.03102 0.00292 -0.04598
Os38 -0.00506 0.00095 0.00392
Os39 -0.04373 0.00020 0.04075
Os40 0.00242 -0.00198 -0.00058

Os28 moved by -0.00167 0.00000 0.01491
Pd1 0.00033 0.00106 0.00018
Pd2 -0.00237 -0.00348 0.00001
Pd3 0.00019 -0.00046 -0.00004
Pd4 -0.00055 -0.00431 0.00000
Pd5 0.00319 -0.00321 0.00023
Pd6 0.00202 0.00192 -0.00166
Pd7 0.00011 0.00231 -0.00040
Pd8 -0.00299 0.00133 -0.00001
Pd9 -0.00014 -0.00075 -0.00012
Pd10 -0.00065 0.00274 -0.00020
Pd11 0.00046 -0.00313 -0.00016
Pd12 0.00030 0.00144 0.00016
Pd13 -0.00284 -0.00139 -0.00018
Pd14 0.00020 -0.00151 -0.00035
Pd15 -0.00063 0.00055 -0.00024
Pd16 0.00025 0.00244 0.00066
Pd17 0.00194 -0.00081 0.00170
Pd18 0.00012 -0.00077 0.00024
Pd19 -0.00121 0.00508 -0.00240
Pd20 -0.00013 -0.00106 0.00022
Pd21 0.00019 0.00167 0.00002
Pd22 -0.00053 -0.00180 -0.00014
Pd23 -0.00034 0.00366 0.00008
Pd24 0.00151 -0.00313 0.00041
Os1 0.00214 0.00092 0.00136
Os2 0.00025 -0.00056 0.00049
Os3 -0.00011 -0.00014 -0.00033
Os4 0.00047 -0.00084 0.00037
Os5 -0.00076 0.00370 0.00150
Os6 0.00143 -0.00176 0.00501
Os7 -0.00845 0.00069 0.06570
Os8 -0.00236 0.00005 0.00230
Os9 -0.00242 0.00092 -0.00298
Os10 0.00106 0.00201 0.00067
Os11 -0.00001 -0.00222 -0.00264
Os12 -0.00004 -0.00155 -0.00016
Os13 -0.00124 0.00068 -0.00052
Os14 0.00169 0.00077 -0.00031
Os15 0.00030 0.00261 -0.00299
Os16 -0.00874 0.00053 0.00913
Os17 -0.00754 -0.00152 0.04459
Os18 0.00926 -0.00314 0.01216
Os19 -0.00258 0.00103 -0.00035
Os20 0.00043 -0.00200 -0.00057
Os21 0.00450 0.00119 0.00193
Os22 -0.00606 -0.00152 0.00297
Os23 0.00026 0.00375 -0.00026
Os24 -0.00105 0.00372 0.00018
Os25 0.00073 0.00248 -0.00160
Os26 0.00129 -0.00145 0.00330
Os27 -0.03827 -0.00030 0.02364
Os28 0.02663 -0.00019 -0.29031
Os29 0.03808 -0.00602 0.03388
Os30 -0.00309 -0.00039 0.00138
Os31 0.00227 -0.00147 -0.00046
Os32 0.00269 0.00312 -0.00239
Os33 0.00101 -0.00337 0.00132
Os34 0.00079 0.00212 0.00060
Os35 0.00052 0.00048 -0.00125
Os36 -0.00485 -0.00084 -0.00191
Os37 0.03983 0.00238 0.03506
Os38 -0.00303 0.00009 0.03517
Os39 -0.04645 -0.00033 0.02765
Os40 0.00301 -0.00203 0.00066

Os28 moved by 0.00167 0.00000 -0.01491
Pd1 0.00034 0.00095 0.00004
Pd2 -0.00261 -0.00345 -0.00045
Pd3 0.00020 -0.00044 -0.00025
Pd4 -0.00061 -0.00422 0.00029
Pd5 0.00333 -0.00313 -0.00003
Pd6 0.00245 0.00191 -0.00168
Pd7 0.00020 0.00236 -0.00032
Pd8 -0.00185 0.00126 -0.00051
Pd9 -0.00033 -0.00076 0.00020
Pd10 -0.00063 0.00261 -0.00021
Pd11 0.00047 -0.00319 0.00015
Pd12 0.00033 0.00140 -0.00008
Pd13 -0.00245 -0.00126 -0.00060
Pd14 0.00015 -0.00156 -0.00052
Pd15 -0.00057 0.00064 -0.00030
Pd16 0.00024 0.00234 0.00048
Pd17 0.00165 -0.00069 0.00174
Pd18 0.00013 -0.00069 0.00022
Pd19 -0.00127 0.00498 0.00137
Pd20 -0.00026 -0.00102 0.00051
Pd21 0.00030 0.00170 -0.00016
Pd22 -0.00055 -0.00179 -0.00035
Pd23 -0.00021 0.00362 0.00041
Pd24 0.00166 -0.00298 -0.00026
Os1 -0.00108 0.00084 -0.00115
Os2 -0.00010 -0.00064 0.00074
Os3 -0.00009 -0.00010 0.00063
Os4 0.00036 -0.00112 -0.00045
Os5 0.00091 0.00372 -0.00081
Os6 -0.00171 -0.00164 -0.00525
Os7 0.00620 0.00071 -0.06543
Os8 0.00285 0.00000 -0.00252
Os9 -0.00234 0.00067 -0.00033
Os10 0.00015 0.00211 0.00004
Os11 0.00019 -0.00206 0.00242
Os12 -0.00006 -0.00152 0.00071
Os13 -0.00044 0.00075 -0.00100
Os14 0.00068 0.00082 0.00102
Os15 -0.00006 0.00268 0.00241
Os16 0.00910 0.00036 -0.00952
Os17 0.00527 -0.00149 -0.04009
Os18 -0.00664 -0.00282 -0.01057
Os19 -0.00435 0.00124 -0.00077
Os20 0.00000 -0.00188 -0.00138
Os21 0.00395 0.00103 0.00169
Os22 0.00502 -0.00167 -0.00308
Os23 0.00061 0.00395 0.00144
Os24 -0.00002 0.00349 -0.00028
Os25 0.00113 0.00252 0.00114
Os26 -0.00413 -0.00172 -0.00287
Os27 0.03721 -0.00011 -0.02461
Os28 -0.02925 -0.00074 0.29218
Os29 -0.03484 -0.00623 -0.03403
Os30 -0.00461 -0.00053 0.00192
Os31 0.00361 -0.00152 0.00017
Os32 -0.00306 0.00321 0.00216
Os33 0.00092 -0.00335 0.00063
Os34 -0.00157 0.00219 -0.00054
Os35 0.00087 0.00051 0.00091
Os36 0.00169 -0.00052 -0.00080
Os37 -0.04079 0.00243 -0.03537
Os38 0.00135 0.00027 -0.04008
Os39 0.04928 -0.00018 -0.02804
Os40 0.00368 -0.00224 -0.00093

Os29 moved by 0.01499 -0.00058 0.00000
Pd1 0.00044 0.00096 -0.00004
Pd2 -0.00196 -0.00342 -0.00044
Pd3 0.00031 -0.00037 -0.00034
Pd4 -0.00071 -0.00428 0.00017
Pd5 0.00348 -0.00309 -0.00009
Pd6 0.00191 0.00192 -0.00175
Pd7 0.00014 0.00231 -0.00034
Pd8 -0.00097 0.00121 0.00142
Pd9 -0.00066 -0.00076 -0.00010
Pd10 -0.00064 0.00266 -0.00018
Pd11 0.00037 -0.00327 -0.00011
Pd12 0.00039 0.00146 0.00010
Pd13 -0.00421 -0.00131 -0.00168
Pd14 0.00006 -0.00155 -0.00060
Pd15 -0.00064 0.00062 -0.00026
Pd16 0.00019 0.00244 0.00093
Pd17 0.00206 -0.00074 0.00181
Pd18 -0.00001 -0.00072 0.00026
Pd19 -0.00072 0.00510 -0.00038
Pd20 -0.00036 -0.00093 -0.00069
Pd21 0.00091 0.00161 -0.00032
Pd22 -0.00059 -0.00179 -0.00038
Pd23 -0.00027 0.00360 0.00016
Pd24 0.00148 -0.00305 -0.00008
Os1 0.00178 0.00092 -0.00003
Os2 -0.00022 -0.00056 0.00096
Os3 0.00025 -0.00012 0.00028
Os4 -0.00013 -0.00094 0.00013
Os5 0.00005 0.00366 0.00237
Os6 0.00228 -0.00162 0.00186
Os7 0.00015 0.00050 -0.00134
Os8 0.00308 -0.00094 -0.00590
Os9 -0.00097 0.00077 -0.00069
Os10 -0.00060 0.00200 0.00009
Os11 0.01170 -0.00218 0.00178
Os12 0.00043 -0.00166 0.00011
Os13 -0.00287 0.00086 -0.00048
Os14 -0.00326 0.00069 -0.00021
Os15 0.03528 0.00197 0.05253
Os16 0.00123 0.00038 -0.00118
Os17 0.04501 -0.00197 -0.03941
Os18 0.00649 -0.00372 -0.00425
Os19 -0.00167 0.00129 -0.00292
Os20 0.00002 -0.00198 -0.00175
Os21 0.00389 0.00112 0.00221
Os22 0.00011 -0.00165 0.00052
Os23 0.00511 0.00386 0.00140
Os24 -0.00560 0.00339 -0.00084
Os25 0.00374 0.00252 -0.00135
Os26 0.07644 -0.00380 -0.04394
Os27 0.01282 -0.00009 -0.00443
Os28 0.04893 -0.00281 0.04158
Os29 -0.29273 0.00203 -0.00393
Os30 0.01729 -0.00068 0.01801
Os31 0.00300 -0.00140 0.00009
Os32 0.00588 0.00309 0.00024
Os33 0.00097 -0.00326 0.00052
Os34 0.00116 0.00220 0.00008
Os35 -0.00300 0.00047 0.00063
Os36 0.00903 -0.00069 -0.01800
Os37 0.00069 0.00240 0.00287
Os38 0.00276 0.00056 0.00779
Os39 0.00768 -0.00107 -0.00270
Os40 0.00384 -0.00217 0.00021

Os29 moved by -0.01499 0.00058 0.00000
Pd1 0.00023 0.00105 0.00024
Pd2 -0.00300 -0.00350 -0.00003
Pd3 0.00009 -0.00054 0.00006
Pd4 -0.00046 -0.00425 0.00013
Pd5 0.00303 -0.00326 0.00028
Pd6 0.00259 0.00191 -0.00160
Pd7 0.00016 0.00235 -0.00036
Pd8 -0.00389 0.00137 -0.00196
Pd9 0.00017 -0.00075 0.00016
Pd10 -0.00063 0.00269 -0.00022
Pd11 0.00056 -0.00305 0.00010
Pd12 0.00024 0.00139 -0.00001
Pd13 -0.00108 -0.00134 0.00087
Pd14 0.00032 -0.00152 -0.00027
Pd15 -0.00056 0.00057 -0.00029
Pd16 0.00030 0.00234 0.00020
Pd17 0.00150 -0.00076 0.00162
Pd18 0.00026 -0.00074 0.00018
Pd19 -0.00174 0.00496 -0.00072
Pd20 -0.00009 -0.00115 0.00145
Pd21 -0.00044 0.00176 0.00020
Pd22 -0.00049 -0.00179 -0.00011
Pd23 -0.00028 0.00368 0.00034
Pd24 0.00170 -0.00306 0.00023
Os1 -0.00090 0.00083 0.00029
Os2 0.00042 -0.00065 0.00031
Os3 -0.00045 -0.00013 -0.00001
Os4 0.00105 -0.00102 -0.00012
Os5 0.00029 0.00375 -0.00183
Os6 -0.00245 -0.00179 -0.00168
Os7 -0.00247 0.00090 0.00140
Os8 -0.00280 0.00101 0.00580
Os9 -0.00387 0.00081 -0.00255
Os10 0.00179 0.00211 0.00059
Os11 -0.01200 -0.00211 -0.00200
Os12 -0.00056 -0.00140 0.00044
Os13 0.00141 0.00058 -0.00110
Os14 0.00556 0.00089 0.00096
Os15 -0.03170 0.00329 -0.05077
Os16 -0.00072 0.00049 0.00042
Os17 -0.05051 -0.00099 0.04086
Os18 -0.00432 -0.00223 0.00479
Os19 -0.00523 0.00099 0.00196
Os20 0.00048 -0.00189 -0.00018
Os21 0.00454 0.00110 0.00141
Os22 -0.00177 -0.00155 -0.00058
Os23 -0.00429 0.00383 -0.00017
Os24 0.00460 0.00383 0.00075
Os25 -0.00179 0.00248 0.00106
Os26 -0.07087 0.00040 0.04281
Os27 -0.01182 -0.00032 0.00358
Os28 -0.05740 0.00212 -0.04370
Os29 0.29312 -0.01428 0.00345
Os30 -0.02478 -0.00023 -0.01468
Os31 0.00286 -0.00159 -0.00043
Os32 -0.00613 0.00324 -0.00053
Os33 0.00083 -0.00345 0.00139
Os34 -0.00191 0.00211 0.00004
Os35 0.00437 0.00051 -0.00100
Os36 -0.01186 -0.00068 0.01518
Os37 -0.00005 0.00242 -0.00281
Os38 -0.00499 -0.00020 -0.00703
Os39 -0.00700 0.00054 0.00367
Os40 0.00284 -0.00210 -0.00048

Os29 moved by -0.00167 0.00000 0.01491
Pd1 0.00034 0.00108 0.00008
Pd2 -0.00286 -0.00352 -0.00010
Pd3 0.00026 -0.00053 -0.00033
Pd4 -0.00068 -0.00435 0.00014
Pd5 0.00318 -0.00320 0.00002
Pd6 0.00225 0.00188 -0.00159
Pd7 0.00024 0.00224 -0.00031
Pd8 -0.00246 0.00136 -0.00023
Pd9 -0.00034 -0.00074 0.00017
Pd10 -0.00059 0.00271 -0.00017
Pd11 0.00043 -0.00311 0.00006
Pd12 0.00039 0.00144 -0.00003
Pd13 -0.00242 -0.00130 -0.00059
Pd14 0.00038 -0.00154 -0.00053
Pd15 -0.00065 0.00061 -0.00019
Pd16 0.00028 0.00226 0.00036
Pd17 0.00164 -0.00074 0.00189
Pd18 0.00001 -0.00078 0.00022
Pd19 -0.00324 0.00496 0.00059
Pd20 -0.00086 -0.00105 0.00102
Pd21 0.00000 0.00178 -0.00004
Pd22 -0.00045 -0.00172 -0.00030
Pd23 -0.00023 0.00374 0.00035
Pd24 0.00177 -0.00301 -0.00026
Os1 -0.00044 0.00088 0.00145
Os2 -0.00011 -0.00063 0.00034
Os3 -0.00017 -0.00023 0.00063
Os4 0.00019 -0.00101 -0.00062
Os5 0.00224 0.00365 0.00152
Os6 -0.00275 -0.00175 0.00144
Os7 -0.00051 0.00065 0.00397
Os8 -0.00950 -0.00008 0.06420
Os9 -0.00116 0.00089 -0.00347
Os10 0.00062 0.00207 0.00010
Os11 -0.00027 -0.00213 -0.00205
Os12 0.00038 -0.00151 0.00126
Os13 -0.00004 0.00072 -0.00089
Os14 0.00027 0.00075 0.00123
Os15 0.04757 0.00278 0.04487
Os16 -0.00367 0.00050 -0.00246
Os17 -0.04726 -0.00153 0.02293
Os18 0.00029 -0.00295 0.04221
Os19 0.00128 0.00099 -0.00239
Os20 -0.00003 -0.00198 -0.00068
Os21 0.00434 0.00116 0.00164
Os22 -0.00232 -0.00153 0.00051
Os23 -0.00004 0.00378 0.00067
Os24 -0.00018 0.00369 0.00055
Os25 0.00184 0.00250 0.00029
Os26 -0.04521 -0.00177 0.03059
Os27 0.00738 -0.00014 0.00190
Os28 0.03024 -0.00044 0.03365
Os29 0.02923 -0.00607 -0.29766
Os30 -0.00702 -0.00033 0.00107
Os31 0.00329 -0.00150 -0.00050
Os32 0.00020 0.00318 -0.00156
Os33 0.00089 -0.00337 0.00146
Os34 -0.00063 0.00223 -0.00035
Os35 0.00167 0.00042 -0.00017
Os36 -0.01166 -0.00057 0.00939
Os37 0.00235 0.00229 -0.00222
Os38 0.00663 0.00022 0.01043
Os39 -0.00705 -0.00025 0.03694
Os40 0.00277 -0.00205 -0.00042

Os29 moved by 0.00167 0.00000 -0.01491
Pd1 0.00032 0.00093 0.00014
Pd2 -0.00213 -0.00340 -0.00034
Pd3 0.00014 -0.00038 0.00003
Pd4 -0.00049 -0.00418 0.00015
Pd5 0.00333 -0.00314 0.00019
Pd6 0.00223 0.00196 -0.00175
Pd7 0.00007 0.00242 -0.00041
Pd8 -0.00238 0.00122 -0.00029
Pd9 -0.00013 -0.00078 -0.00007
Pd10 -0.00069 0.00264 -0.00024
Pd11 0.00049 -0.00320 -0.00008
Pd12 0.00026 0.00141 0.00010
Pd13 -0.00275 -0.00135 -0.00021
Pd14 -0.00003 -0.00153 -0.00033
Pd15 -0.00055 0.00059 -0.00035
Pd16 0.00021 0.00252 0.00078
Pd17 0.00193 -0.00076 0.00155
Pd18 0.00025 -0.00068 0.00023
Pd19 0.00047 0.00510 -0.00153
Pd20 0.00053 -0.00103 -0.00029
Pd21 0.00048 0.00159 -0.00010
Pd22 -0.00063 -0.00186 -0.00020
Pd23 -0.00033 0.00354 0.00014
Pd24 0.00140 -0.00310 0.00042
Os1 0.00139 0.00089 -0.00120
Os2 0.00027 -0.00057 0.00084
Os3 -0.00002 -0.00002 -0.00034
Os4 0.00063 -0.00095 0.00058
Os5 -0.00169 0.00376 -0.00048
Os6 0.00281 -0.00165 -0.00118
Os7 -0.00190 0.00074 -0.00346
Os8 0.00955 0.00014 -0.06391
Os9 -0.00374 0.00069 0.00019
Os10 0.00060 0.00205 0.00070
Os11 -0.00016 -0.00215 0.00183
Os12 -0.00054 -0.00155 -0.00069
Os13 -0.00142 0.00072 -0.00065
Os14 0.00214 0.00083 -0.00051
Os15 -0.04493 0.00252 -0.04464
Os16 0.00449 0.00039 0.00162
Os17 0.04414 -0.00147 -0.02334
Os18 0.00123 -0.00301 -0.03574
Os19 -0.00828 0.00128 0.00123
Os20 0.00054 -0.00190 -0.00131
Os21 0.00410 0.00105 0.00201
Os22 0.00057 -0.00165 -0.00042
Os23 0.00084 0.00392 0.00041
Os24 -0.00074 0.00352 -0.00058
Os25 0.00009 0.00249 -0.00071
Os26 0.04543 -0.00141 -0.03007
Os27 -0.00570 -0.00026 -0.00264
Os28 -0.03485 -0.00049 -0.03339
Os29 -0.02877 -0.00618 0.29593
Os30 -0.00157 -0.00059 0.00218
Os31 0.00261 -0.00148 0.00023
Os32 -0.00061 0.00315 0.00122
Os33 0.00097 -0.00335 0.00054
Os34 -0.00009 0.00208 0.00039
Os35 -0.00037 0.00057 -0.00023
Os36 0.00905 -0.00079 -0.01233
Os37 -0.00130 0.00253 0.00264
Os38 -0.00908 0.00013 -0.01025
Os39 0.00852 -0.00027 -0.04211
Os40 0.00383 -0.00222 0.00009

Os30 moved by 0.01499 -0.00058 0.00000
Pd1 0.00134 0.00114 -0.00039
Pd2 -0.00031 -0.00339 -0.00155
Pd3 0.00006 -0.00052 0.00004
Pd4 -0.00053 -0.00432 -0.00001
Pd5 0.00352 -0.00313 0.00025
Pd6 0.00246 0.00187 -0.00141
Pd7 0.00009 0.00235 0.00009
Pd8 0.00044 0.00121 0.00440
Pd9 0.00052 -0.00075 0.00010
Pd10 -0.00011 0.00262 -0.00003
Pd11 0.00033 -0.00315 0.00000
Pd12 0.00070 0.00146 0.00028
Pd13 0.05509 -0.00192 0.02129
Pd14 0.00485 -0.00150 -0.00081
Pd15 -0.00091 0.00059 -0.00041
Pd16 0.00040 0.00242 0.00070
Pd17 0.00189 -0.00081 0.00191
Pd18 -0.00118 -0.00075 0.00036
Pd19 -0.00009 0.00464 -0.01860
Pd20 0.01283 -0.00119 -0.00590
Pd21 -0.00062 0.00161 0.00025
Pd22 -0.00057 -0.00183 -0.00043
Pd23 -0.00049 0.00358 0.00015
Pd24 0.00161 -0.00306 0.00011
Os1 0.00082 0.00085 0.00032
Os2 0.00047 -0.00065 0.00042
Os3 -0.00104 0.00002 0.00027
Os4 0.00116 -0.00099 0.00005
Os5 0.00463 0.00366 -0.00343
Os6 0.00007 -0.00169 0.00025
Os7 -0.00149 0.00074 0.00045
Os8 0.00047 0.00011 0.00096
Os9 -0.00340 0.00004 -0.00400
Os10 0.00053 0.00205 -0.00024
Os11 -0.00051 -0.00214 -0.00057
Os12 -0.00054 -0.00157 0.00012
Os13 -0.00017 0.00069 -0.00111
Os14 0.00060 0.00078 0.00032
Os15 0.06797 0.00197 -0.05081
Os16 -0.00319 0.00042 -0.00098
Os17 0.00890 -0.00148 0.00011
Os18 0.00636 -0.00285 0.00096
Os19 -0.00098 0.00056 -0.01226
Os20 0.00025 -0.00201 -0.00114
Os21 0.00422 0.00116 0.00159
Os22 -0.00355 -0.00163 -0.00055
Os23 0.00038 0.00378 0.00169
Os24 -0.00180 0.00366 -0.00022
Os25 0.00420 0.00239 0.00035
Os26 0.04603 -0.00309 0.03548
Os27 -0.00030 -0.00029 -0.00109
Os28 -0.00150 -0.00036 0.00118
Os29 0.02146 -0.00631 -0.00075
Os30 -0.24707 0.00416 0.02370
Os31 0.00304 -0.00130 -0.00020
Os32 0.00142 0.00314 0.00001
Os33 0.00019 -0.00331 0.00065
Os34 -0.00043 0.00208 0.00010
Os35 0.00170 0.00053 -0.00020
Os36 0.00043 -0.00050 0.00404
Os37 -0.00455 0.00233 -0.00079
Os38 0.00448 0.00026 0.00071
Os39 0.00563 -0.00025 0.00389
Os40 0.00384 -0.00215 0.00036

Os30 moved by -0.01499 0.00058 0.00000
Pd1 -0.00068 0.00087 0.00060
Pd2 -0.00459 -0.00354 0.00105
Pd3 0.00035 -0.00039 -0.00038
Pd4 -0.00063 -0.00421 0.00029
Pd5 0.00298 -0.00321 -0.00005
Pd6 0.00203 0.00197 -0.00194
Pd7 0.00020 0.00232 -0.00082
Pd8 -0.00526 0.00136 -0.00487
Pd9 -0.00091 -0.00077 -0.00004
Pd10 -0.00115 0.00271 -0.00037
Pd11 0.00059 -0.00317 -0.00003
Pd12 -0.00007 0.00138 -0.00018
Pd13 -0.05761 -0.00084 -0.02048
Pd14 -0.00430 -0.00157 -0.00006
Pd15 -0.00029 0.00060 -0.00014
Pd16 0.00010 0.00236 0.00044
Pd17 0.00168 -0.00070 0.00154
Pd18 0.00143 -0.00072 0.00012
Pd19 -0.00292 0.00540 0.01805
Pd20 -0.01186 -0.00089 0.00608
Pd21 0.00105 0.00177 -0.00034
Pd22 -0.00050 -0.00175 -0.00007
Pd23 -0.00006 0.00370 0.00036
Pd24 0.00155 -0.00305 0.00004
Os1 0.00015 0.00092 -0.00008
Os2 -0.00032 -0.00055 0.00082
Os3 0.00083 -0.00027 0.00001
Os4 -0.00025 -0.00097 -0.00001
Os5 -0.00453 0.00376 0.00421
Os6 -0.00014 -0.00172 -0.00001
Os7 -0.00071 0.00066 -0.00030
Os8 -0.00018 -0.00004 -0.00084
Os9 -0.00142 0.00155 0.00042
Os10 0.00071 0.00206 0.00094
Os11 0.00015 -0.00214 0.00042
Os12 0.00042 -0.00149 0.00043
Os13 -0.00135 0.00075 -0.00047
Os14 0.00178 0.00080 0.00040
Os15 -0.07218 0.00335 0.05341
Os16 0.00374 0.00047 0.00019
Os17 -0.01012 -0.00152 -0.00072
Os18 -0.00472 -0.00312 0.00008
Os19 -0.00573 0.00172 0.01154
Os20 0.00028 -0.00188 -0.00078
Os21 0.00423 0.00107 0.00203
Os22 0.00170 -0.00156 0.00055
Os23 0.00045 0.00392 -0.00049
Os24 0.00074 0.00356 0.00014
Os25 -0.00208 0.00260 -0.00067
Os26 -0.05499 0.00011 -0.03823
Os27 0.00150 -0.00013 0.00019
Os28 -0.00076 -0.00055 -0.00026
Os29 -0.02062 -0.00596 0.00003
Os30 0.24731 -0.00516 -0.02181
Os31 0.00284 -0.00169 -0.00014
Os32 -0.00174 0.00319 -0.00035
Os33 0.00155 -0.00341 0.00124
Os34 -0.00033 0.00222 0.00000
Os35 -0.00024 0.00046 -0.00017
Os36 -0.00357 -0.00085 -0.00660
Os37 0.00508 0.00248 0.00091
Os38 -0.00635 0.00009 0.00008
Os39 -0.00509 -0.00028 -0.00428
Os40 0.00285 -0.00211 -0.00063

Os30 moved by -0.00167 0.00000 0.01491
Pd1 -0.00058 0.00100 0.00012
Pd2 -0.00487 -0.00347 0.00107
Pd3 0.00114 -0.00049 -0.00037
Pd4 -0.00069 -0.00430 -0.00029
Pd5 0.00319 -0.00318 -0.00044
Pd6 0.00241 0.00193 -0.00162
Pd7 0.00057 0.00227 -0.00033
Pd8 0.00068 0.00134 0.00616
Pd9 0.00050 -0.00079 -0.00009
Pd10 -0.00043 0.00273 0.00048
Pd11 0.00048 -0.00309 0.00009
Pd12 -0.00011 0.00145 -0.00010
Pd13 0.00296 -0.00127 -0.00203
Pd14 -0.00031 -0.00152 -0.00019
Pd15 -0.00082 0.00059 -0.00015
Pd16 0.00012 0.00240 0.00038
Pd17 0.00185 -0.00080 0.00167
Pd18 0.00077 -0.00080 0.00028
Pd19 -0.00304 0.00504 0.02932
Pd20 -0.00796 -0.00101 0.00501
Pd21 0.00075 0.00171 -0.00057
Pd22 -0.00065 -0.00180 -0.00024
Pd23 0.00003 0.00365 0.00035
Pd24 0.00157 -0.00301 -0.00012
Os1 -0.00049 0.00088 0.00098
Os2 0.00011 -0.00060 0.00055
Os3 -0.00063 -0.00015 0.00013
Os4 0.00086 -0.00098 -0.00037
Os5 -0.00475 0.00359 0.01110
Os6 -0.00024 -0.00169 0.00009
Os7 -0.00074 0.00072 -0.00014
Os8 -0.00130 0.00010 -0.00102
Os9 -0.00410 0.00083 0.04095
Os10 0.00006 0.00209 0.00030
Os11 0.00102 -0.00211 -0.00035
Os12 0.00028 -0.00155 0.00038
Os13 -0.00095 0.00076 -0.00127
Os14 0.00134 0.00076 0.00107
Os15 -0.04249 0.00269 0.02461
Os16 -0.00313 0.00039 -0.00057
Os17 -0.00068 -0.00147 -0.00103
Os18 -0.00604 -0.00301 0.00002
Os19 -0.03470 0.00111 0.06006
Os20 0.00060 -0.00200 -0.00140
Os21 0.00411 0.00118 0.00240
Os22 -0.00198 -0.00167 0.00051
Os23 0.00081 0.00381 0.00070
Os24 -0.00083 0.00364 -0.00016
Os25 0.00164 0.00255 0.00068
Os26 0.01862 -0.00156 0.03654
Os27 0.00270 -0.00024 0.00040
Os28 -0.00433 -0.00050 -0.00027
Os29 0.01426 -0.00612 0.00100
Os30 0.04871 -0.00062 -0.21756
Os31 0.00316 -0.00144 0.00021
Os32 0.00102 0.00322 -0.00043
Os33 -0.00009 -0.00337 0.00106
Os34 0.00032 0.00213 -0.00010
Os35 -0.00030 0.00053 0.00001
Os36 0.00572 -0.00066 0.00708
Os37 0.00032 0.00248 0.00048
Os38 0.00232 0.00018 0.00059
Os39 -0.00135 -0.00028 -0.00488
Os40 0.00363 -0.00220 -0.00073

Os30 moved by 0.00167 0.00000 -0.01491
Pd1 0.00125 0.00100 0.00009
Pd2 -0.00004 -0.00345 -0.00157
Pd3 -0.00074 -0.00041 0.00006
Pd4 -0.00046 -0.00423 0.00059
Pd5 0.00332 -0.00316 0.00065
Pd6 0.00207 0.00190 -0.00173
Pd7 -0.00030 0.00240 -0.00042
Pd8 -0.00552 0.00124 -0.00666
Pd9 -0.00087 -0.00073 0.00015
Pd10 -0.00085 0.00262 -0.00089
Pd11 0.00044 -0.00323 -0.00013
Pd12 0.00076 0.00140 0.00020
Pd13 -0.00883 -0.00138 0.00149
Pd14 0.00069 -0.00155 -0.00068
Pd15 -0.00037 0.00061 -0.00038
Pd16 0.00038 0.00238 0.00077
Pd17 0.00172 -0.00070 0.00177
Pd18 -0.00053 -0.00067 0.00020
Pd19 0.00075 0.00501 -0.03305
Pd20 0.00779 -0.00107 -0.00443
Pd21 -0.00028 0.00166 0.00048
Pd22 -0.00041 -0.00178 -0.00029
Pd23 -0.00059 0.00363 0.00014
Pd24 0.00160 -0.00310 0.00027
Os1 0.00141 0.00088 -0.00076
Os2 0.00005 -0.00061 0.00065
Os3 0.00042 -0.00010 0.00014
Os4 0.00004 -0.00098 0.00040
Os5 0.00479 0.00382 -0.01005
Os6 0.00017 -0.00171 0.00017
Os7 -0.00136 0.00068 0.00028
Os8 0.00147 -0.00004 0.00111
Os9 -0.00074 0.00075 -0.04444
Os10 0.00119 0.00202 0.00041
Os11 -0.00136 -0.00217 0.00019
Os12 -0.00042 -0.00152 0.00017
Os13 -0.00060 0.00068 -0.00027
Os14 0.00105 0.00082 -0.00036
Os15 0.04097 0.00263 -0.02401
Os16 0.00382 0.00050 -0.00022
Os17 -0.00066 -0.00153 0.00044
Os18 0.00801 -0.00295 0.00091
Os19 0.02631 0.00116 -0.05303
Os20 -0.00007 -0.00188 -0.00053
Os21 0.00432 0.00105 0.00124
Os22 0.00025 -0.00152 -0.00049
Os23 -0.00002 0.00389 0.00048
Os24 -0.00014 0.00357 0.00006
Os25 0.00038 0.00244 -0.00104
Os26 -0.02146 -0.00161 -0.03574
Os27 -0.00161 -0.00017 -0.00134
Os28 0.00209 -0.00041 0.00115
Os29 -0.01358 -0.00615 -0.00162
Os30 -0.05172 -0.00030 0.21413
Os31 0.00271 -0.00155 -0.00053
Os32 -0.00142 0.00311 0.00008
Os33 0.00186 -0.00336 0.00087
Os34 -0.00109 0.00218 0.00019
Os35 0.00179 0.00046 -0.00039
Os36 -0.00900 -0.00070 -0.01008
Os37 0.00028 0.00234 -0.00033
Os38 -0.00440 0.00017 0.00024
Os39 0.00225 -0.00024 0.00484
Os40 0.00308 -0.00207 0.00046

Os31 moved by 0.01499 -0.00058 0.00000
Pd1 0.00075 0.00103 0.00039
Pd2 -0.00245 -0.00361 -0.00026
Pd3 0.00035 -0.00046 -0.00030
Pd4 -0.00056 -0.00434 -0.00008
Pd5 0.00282 -0.00317 0.00092
Pd6 0.00176 0.00190 0.00203
Pd7 0.00007 0.00232 -0.00030
Pd8 -0.00250 0.00129 -0.00026
Pd9 -0.00037 -0.00083 -0.00001
Pd10 -0.00022 0.00272 -0.00042
Pd11 -0.00147 -0.00320 -0.00006
Pd12 0.00061 0.00152 0.00002
Pd13 -0.00255 -0.00126 -0.00038
Pd14 0.00021 -0.00152 -0.00043
Pd15 -0.00079 0.00058 0.00017
Pd16 0.00349 0.00230 0.00088
Pd17 0.04940 -0.00152 -0.00529
Pd18 -0.00019 -0.00082 0.00015
Pd19 -0.00148 0.00508 -0.00021
Pd20 -0.00015 -0.00102 0.00029
Pd21 0.00032 0.00183 0.00003
Pd22 -0.00086 -0.00181 -0.00050
Pd23 -0.00085 0.00369 0.00065
Pd24 0.02421 -0.00314 0.01844
Os1 0.00081 0.00082 -0.00088
Os2 0.10350 -0.00372 0.06155
Os3 0.01461 -0.00028 -0.00307
Os4 -0.00193 -0.00099 0.00073
Os5 -0.00014 0.00356 0.00065
Os6 -0.00153 -0.00174 -0.00028
Os7 0.00183 0.00067 0.00011
Os8 -0.00047 0.00012 -0.00007
Os9 -0.00250 0.00093 -0.00174
Os10 0.00330 0.00096 -0.00921
Os11 -0.00190 -0.00215 -0.00029
Os12 0.07170 -0.00231 -0.04963
Os13 0.00443 0.00078 -0.00075
Os14 0.00917 0.00085 0.00091
Os15 -0.00030 0.00273 -0.00007
Os16 -0.00125 0.00042 -0.00102
Os17 -0.00009 -0.00158 -0.00042
Os18 0.00143 -0.00306 0.00065
Os19 -0.00317 0.00109 -0.00074
Os20 0.00442 -0.00273 -0.01975
Os21 0.00934 0.00129 -0.01312
Os22 -0.00061 -0.00174 0.00035
Os23 0.00251 0.00385 -0.00031
Os24 0.00002 0.00369 0.00107
Os25 0.00285 0.00257 0.00033
Os26 -0.00080 -0.00164 0.00013
Os27 -0.00033 -0.00008 -0.00027
Os28 -0.00160 -0.00045 -0.00025
Os29 0.00056 -0.00602 -0.00004
Os30 -0.00384 -0.00047 0.00185
Os31 -0.29176 0.00542 -0.00105
Os32 -0.00248 0.00323 -0.00057
Os33 0.00758 -0.00326 0.00705
Os34 0.00306 0.00221 0.00540
Os35 0.00391 0.00047 0.00000
Os36 -0.00160 -0.00060 -0.00152
Os37 0.00132 0.00236 0.00089
Os38 -0.00107 0.00022 -0.00007
Os39 0.00027 -0.00039 0.00023
Os40 0.00121 -0.00255 0.00773

Os31 moved by -0.01499 0.00058 0.00000
Pd1 -0.00010 0.00098 -0.00019
Pd2 -0.00252 -0.00331 -0.00019
Pd3 0.00005 -0.00044 0.00002
Pd4 -0.00061 -0.00418 0.00039
Pd5 0.00369 -0.00316 -0.00071
Pd6 0.00271 0.00193 -0.00542
Pd7 0.00022 0.00234 -0.00042
Pd8 -0.00233 0.00129 -0.00025
Pd9 -0.00010 -0.00069 0.00008
Pd10 -0.00104 0.00262 0.00001
Pd11 0.00226 -0.00311 0.00009
Pd12 0.00002 0.00133 0.00005
Pd13 -0.00271 -0.00138 -0.00039
Pd14 0.00015 -0.00155 -0.00044
Pd15 -0.00038 0.00061 -0.00072
Pd16 -0.00315 0.00248 0.00026
Pd17 -0.04888 0.00013 0.00933
Pd18 0.00044 -0.00064 0.00030
Pd19 -0.00102 0.00497 -0.00084
Pd20 -0.00024 -0.00106 0.00045
Pd21 0.00016 0.00154 -0.00016
Pd22 -0.00021 -0.00177 0.00002
Pd23 0.00028 0.00359 -0.00020
Pd24 -0.02212 -0.00296 -0.01920
Os1 0.00003 0.00094 0.00105
Os2 -0.09524 0.00229 -0.05636
Os3 -0.01438 0.00003 0.00340
Os4 0.00263 -0.00096 -0.00070
Os5 0.00052 0.00386 -0.00008
Os6 0.00164 -0.00168 0.00057
Os7 -0.00419 0.00073 -0.00010
Os8 0.00069 -0.00005 0.00022
Os9 -0.00235 0.00065 -0.00151
Os10 -0.00208 0.00315 0.01009
Os11 0.00178 -0.00213 0.00017
Os12 -0.06661 -0.00080 0.04727
Os13 -0.00551 0.00068 -0.00077
Os14 -0.00721 0.00072 -0.00016
Os15 0.00096 0.00256 -0.00036
Os16 0.00210 0.00047 0.00026
Os17 -0.00154 -0.00142 -0.00022
Os18 0.00076 -0.00291 0.00038
Os19 -0.00381 0.00118 -0.00033
Os20 -0.00328 -0.00114 0.01695
Os21 -0.00110 0.00093 0.01725
Os22 -0.00105 -0.00146 -0.00032
Os23 -0.00159 0.00384 0.00129
Os24 -0.00103 0.00352 -0.00114
Os25 -0.00093 0.00243 -0.00067
Os26 -0.00144 -0.00152 0.00053
Os27 0.00147 -0.00033 -0.00074
Os28 -0.00078 -0.00047 0.00120
Os29 0.00041 -0.00625 -0.00074
Os30 -0.00403 -0.00044 0.00138
Os31 0.28731 -0.00829 -0.00011
Os32 0.00211 0.00310 0.00022
Os33 -0.00579 -0.00346 -0.00523
Os34 -0.00337 0.00210 -0.00503
Os35 -0.00264 0.00052 -0.00044
Os36 -0.00154 -0.00077 -0.00101
Os37 -0.00071 0.00246 -0.00076
Os38 -0.00105 0.00014 0.00085
Os39 0.00062 -0.00013 -0.00049
Os40 0.00568 -0.00170 -0.00770

Os31 moved by -0.00167 0.00000 0.01491
Pd1 0.00070 0.00107 0.00032
Pd2 -0.00239 -0.00354 -0.00009
Pd3 0.00013 -0.00050 -0.00021
Pd4 0.00018 -0.00436 0.00038
Pd5 0.00360 -0.00321 -0.00244
Pd6 0.00407 0.00190 -0.00080
Pd7 -0.00010 0.00229 -0.00067
Pd8 -0.00252 0.00135 -0.00030
Pd9 -0.00028 -0.00073 -0.00005
Pd10 -0.00077 0.00276 -0.00003
Pd11 0.00039 -0.00310 -0.00034
Pd12 0.00049 0.00142 0.00027
Pd13 -0.00257 -0.00139 -0.00045
Pd14 0.00003 -0.00148 -0.00044
Pd15 -0.00128 0.00042 -0.00075
Pd16 0.00037 0.00242 0.00083
Pd17 -0.02116 -0.00083 0.01048
Pd18 -0.00019 -0.00083 -0.00003
Pd19 -0.00093 0.00498 -0.00091
Pd20 -0.00027 -0.00100 0.00037
Pd21 0.00052 0.00168 0.00010
Pd22 -0.00114 -0.00161 -0.00019
Pd23 0.00135 0.00371 0.00201
Pd24 0.03415 -0.00303 0.01566
Os1 0.00301 0.00099 0.00055
Os2 0.03701 -0.00062 0.03649
Os3 0.00531 -0.00006 0.00157
Os4 -0.00142 -0.00101 0.00004
Os5 0.00068 0.00378 0.00081
Os6 -0.00016 -0.00179 0.00108
Os7 -0.00092 0.00078 0.00050
Os8 -0.00077 0.00001 -0.00025
Os9 -0.00299 0.00082 -0.00172
Os10 -0.00645 0.00194 0.06745
Os11 -0.00237 -0.00209 -0.00006
Os12 -0.04737 -0.00160 0.03389
Os13 -0.00554 0.00078 -0.00062
Os14 -0.00078 0.00076 -0.00053
Os15 0.00062 0.00257 -0.00036
Os16 0.00174 0.00041 -0.00050
Os17 -0.00123 -0.00147 0.00083
Os18 0.00176 -0.00303 -0.00003
Os19 -0.00337 0.00122 -0.00136
Os20 -0.00387 -0.00185 0.02123
Os21 -0.00364 0.00116 0.01439
Os22 -0.00114 -0.00163 0.00069
Os23 -0.00434 0.00375 0.00712
Os24 -0.00154 0.00348 0.00041
Os25 0.00165 0.00250 -0.00066
Os26 -0.00145 -0.00149 0.00124
Os27 -0.00017 -0.00030 -0.00053
Os28 -0.00174 -0.00047 0.00016
Os29 0.00074 -0.00618 -0.00076
Os30 -0.00398 -0.00049 0.00196
Os31 0.03370 -0.00132 -0.23639
Os32 0.00027 0.00316 0.00042
Os33 0.01241 -0.00343 0.01528
Os34 0.00189 0.00226 -0.00129
Os35 0.00204 0.00048 -0.00061
Os36 -0.00153 -0.00068 -0.00202
Os37 0.00072 0.00241 -0.00033
Os38 -0.00176 0.00025 0.00057
Os39 0.00077 -0.00025 0.00018
Os40 -0.01814 -0.00212 0.01841

Os31 moved by 0.00167 0.00000 -0.01491
Pd1 -0.00004 0.00093 -0.00012
Pd2 -0.00259 -0.00339 -0.00036
Pd3 0.00026 -0.00041 -0.00008
Pd4 -0.00135 -0.00417 -0.00005
Pd5 0.00282 -0.00313 0.00264
Pd6 0.00033 0.00193 -0.00264
Pd7 0.00038 0.00238 -0.00004
Pd8 -0.00232 0.00123 -0.00021
Pd9 -0.00019 -0.00079 0.00013
Pd10 -0.00047 0.00258 -0.00037
Pd11 0.00032 -0.00321 0.00032
Pd12 0.00014 0.00143 -0.00019
Pd13 -0.00268 -0.00126 -0.00032
Pd14 0.00034 -0.00159 -0.00043
Pd15 0.00011 0.00077 0.00020
Pd16 0.00004 0.00236 0.00031
Pd17 0.02384 -0.00067 -0.00689
Pd18 0.00043 -0.00064 0.00048
Pd19 -0.00161 0.00508 -0.00016
Pd20 -0.00011 -0.00108 0.00038
Pd21 -0.00005 0.00170 -0.00024
Pd22 0.00006 -0.00197 -0.00033
Pd23 -0.00192 0.00357 -0.00158
Pd24 -0.03188 -0.00308 -0.01554
Os1 -0.00221 0.00077 -0.00032
Os2 -0.03535 -0.00057 -0.03521
Os3 -0.00567 -0.00019 -0.00153
Os4 0.00232 -0.00095 -0.00003
Os5 -0.00032 0.00363 -0.00017
Os6 0.00032 -0.00162 -0.00084
Os7 -0.00143 0.00062 -0.00039
Os8 0.00095 0.00006 0.00038
Os9 -0.00185 0.00076 -0.00155
Os10 0.00779 0.00217 -0.06736
Os11 0.00214 -0.00219 -0.00002
Os12 0.04917 -0.00146 -0.03397
Os13 0.00442 0.00065 -0.00083
Os14 0.00288 0.00083 0.00124
Os15 0.00005 0.00274 -0.00001
Os16 -0.00088 0.00048 -0.00027
Os17 -0.00041 -0.00153 -0.00143
Os18 0.00047 -0.00294 0.00103
Os19 -0.00361 0.00105 0.00020
Os20 0.00355 -0.00202 -0.01777
Os21 0.01187 0.00106 -0.01073
Os22 -0.00043 -0.00156 -0.00066
Os23 0.00538 0.00394 -0.00647
Os24 0.00058 0.00372 -0.00052
Os25 0.00013 0.00249 0.00025
Os26 -0.00077 -0.00168 -0.00056
Os27 0.00130 -0.00011 -0.00048
Os28 -0.00068 -0.00044 0.00075
Os29 0.00024 -0.00608 -0.00001
Os30 -0.00389 -0.00042 0.00128
Os31 -0.02998 -0.00168 0.23681
Os32 -0.00059 0.00317 -0.00076
Os33 -0.01014 -0.00328 -0.01285
Os34 -0.00263 0.00205 0.00140
Os35 -0.00068 0.00051 0.00021
Os36 -0.00156 -0.00067 -0.00058
Os37 -0.00011 0.00241 0.00050
Os38 -0.00040 0.00010 0.00021
Os39 0.00011 -0.00026 -0.00039
Os40 0.02604 -0.00213 -0.02351

Os32 moved by 0.01499 -0.00058 0.00000
Pd1 0.00024 0.00099 0.00015
Pd2 -0.00221 -0.00348 -0.00046
Pd3 0.00015 -0.00041 -0.00017
Pd4 -0.00052 -0.00421 0.00019
Pd5 0.00323 -0.00314 -0.00007
Pd6 0.00300 0.00195 -0.00137
Pd7 0.00014 0.00233 -0.00030
Pd8 -0.00211 0.00121 -0.00025
Pd9 -0.00004 -0.00076 -0.00017
Pd10 -0.00071 0.00266 -0.00013
Pd11 0.00056 -0.00317 0.00023
Pd12 0.00041 0.00141 0.00006
Pd13 -0.00286 -0.00135 -0.00039
Pd14 0.00026 -0.00152 -0.00034
Pd15 -0.00047 0.00058 -0.00026
Pd16 0.00027 0.00237 0.00045
Pd17 0.00073 -0.00072 0.00113
Pd18 0.00014 -0.00076 0.00006
Pd19 -0.00284 0.00498 -0.00125
Pd20 -0.00041 -0.00103 0.00024
Pd21 0.00027 0.00166 -0.00002
Pd22 -0.00060 -0.00176 -0.00017
Pd23 -0.00006 0.00362 0.00000
Pd24 0.00150 -0.00307 0.00036
Os1 0.00607 0.00003 -0.00336
Os2 0.01080 -0.00056 0.00004
Os3 0.00040 -0.00010 0.00019
Os4 0.03217 -0.00148 0.04277
Os5 -0.00281 0.00377 -0.00067
Os6 0.05245 -0.00240 -0.04562
Os7 0.00009 0.00067 0.00073
Os8 0.01179 0.00006 0.00248
Os9 -0.00463 0.00077 -0.00131
Os10 -0.00306 0.00212 -0.00079
Os11 0.00394 -0.00313 -0.00753
Os12 0.00051 -0.00156 0.00092
Os13 0.00271 0.00078 -0.00146
Os14 0.00081 0.00062 0.00161
Os15 0.00023 0.00256 0.00050
Os16 -0.00010 0.00040 -0.00274
Os17 0.00221 -0.00140 0.00138
Os18 0.00194 -0.00299 -0.00026
Os19 -0.00314 0.00124 -0.00098
Os20 0.00186 -0.00201 -0.00094
Os21 0.00213 0.00104 0.00252
Os22 0.00462 -0.00241 -0.00437
Os23 0.00499 0.00383 0.00255
Os24 0.00148 0.00370 -0.00407
Os25 0.00970 0.00261 -0.00870
Os26 -0.00554 -0.00167 0.00075
Os27 0.00638 0.00002 0.00802
Os28 -0.00126 -0.00050 0.00335
Os29 0.00658 -0.00609 0.00071
Os30 -0.00234 -0.00037 0.00304
Os31 0.00062 -0.00144 0.00002
Os32 -0.30431 0.01164 0.00310
Os33 0.00153 -0.00331 0.00156
Os34 0.01078 0.00206 0.00517
Os35 0.08178 -0.00224 -0.03175
Os36 0.00047 -0.00067 -0.00288
Os37 0.05282 0.00037 0.04340
Os38 0.01220 0.00012 -0.00403
Os39 0.00104 -0.00031 -0.00031
Os40 0.00402 -0.00218 -0.00057

Os32 moved by -0.01499 0.00058 0.00000
Pd1 0.00042 0.00101 0.00005
Pd2 -0.00276 -0.00345 0.00001
Pd3 0.00025 -0.00050 -0.00012
Pd4 -0.00064 -0.00432 0.00011
Pd5 0.00327 -0.00320 0.00025
Pd6 0.00148 0.00189 -0.00198
Pd7 0.00016 0.00233 -0.00041
Pd8 -0.00274 0.00137 -0.00025
Pd9 -0.00043 -0.00076 0.00024
Pd10 -0.00056 0.00268 -0.00027
Pd11 0.00036 -0.00315 -0.00023
Pd12 0.00022 0.00144 0.00002
Pd13 -0.00241 -0.00131 -0.00039
Pd14 0.00009 -0.00155 -0.00052
Pd15 -0.00072 0.00061 -0.00028
Pd16 0.00023 0.00241 0.00070
Pd17 0.00284 -0.00078 0.00231
Pd18 0.00011 -0.00071 0.00039
Pd19 0.00030 0.00507 0.00018
Pd20 0.00002 -0.00105 0.00049
Pd21 0.00021 0.00172 -0.00012
Pd22 -0.00047 -0.00182 -0.00033
Pd23 -0.00048 0.00366 0.00048
Pd24 0.00164 -0.00303 -0.00022
Os1 -0.00533 0.00171 0.00412
Os2 -0.01047 -0.00065 0.00125
Os3 -0.00084 -0.00015 -0.00002
Os4 -0.03400 -0.00045 -0.04498
Os5 0.00313 0.00365 0.00127
Os6 -0.04815 -0.00105 0.04358
Os7 -0.00217 0.00074 -0.00071
Os8 -0.01160 0.00001 -0.00229
Os9 -0.00019 0.00081 -0.00195
Os10 0.00423 0.00200 0.00150
Os11 -0.00417 -0.00116 0.00760
Os12 -0.00068 -0.00151 -0.00040
Os13 -0.00435 0.00065 -0.00008
Os14 0.00155 0.00096 -0.00075
Os15 0.00041 0.00275 -0.00087
Os16 0.00090 0.00049 0.00200
Os17 -0.00375 -0.00160 -0.00194
Os18 0.00030 -0.00298 0.00129
Os19 -0.00384 0.00103 -0.00012
Os20 -0.00142 -0.00186 -0.00104
Os21 0.00633 0.00118 0.00109
Os22 -0.00620 -0.00075 0.00302
Os23 -0.00408 0.00386 -0.00136
Os24 -0.00247 0.00351 0.00405
Os25 -0.00805 0.00240 0.00836
Os26 0.00325 -0.00151 -0.00007
Os27 -0.00499 -0.00043 -0.00900
Os28 -0.00127 -0.00042 -0.00243
Os29 -0.00544 -0.00617 -0.00145
Os30 -0.00550 -0.00054 0.00023
Os31 0.00521 -0.00155 -0.00033
Os32 0.30550 -0.00534 -0.00340
Os33 0.00032 -0.00341 0.00037
Os34 -0.01177 0.00224 -0.00511
Os35 -0.08897 0.00347 0.03345
Os36 -0.00349 -0.00069 0.00022
Os37 -0.04669 0.00424 -0.04033
Os38 -0.01397 0.00024 0.00471
Os39 -0.00031 -0.00020 0.00014
Os40 0.00267 -0.00209 0.00029

Os32 moved by -0.00167 0.00000 0.01491
Pd1 0.00035 0.00101 0.00023
Pd2 -0.00261 -0.00346 -0.00007
Pd3 0.00025 -0.00040 -0.00016
Pd4 -0.00056 -0.00417 0.00014
Pd5 0.00337 -0.00314 0.00016
Pd6 0.00232 0.00191 -0.00164
Pd7 0.00011 0.00236 -0.00043
Pd8 -0.00260 0.00122 -0.00050
Pd9 -0.00040 -0.00081 0.00010
Pd10 -0.00063 0.00263 -0.00041
Pd11 0.00053 -0.00312 0.00014
Pd12 0.00032 0.00140 -0.00004
Pd13 -0.00256 -0.00126 -0.00058
Pd14 0.00018 -0.00158 -0.00036
Pd15 -0.00066 0.00061 -0.00023
Pd16 0.00013 0.00246 0.00034
Pd17 0.00224 -0.00077 0.00164
Pd18 0.00015 -0.00069 0.00027
Pd19 -0.00138 0.00503 -0.00038
Pd20 -0.00026 -0.00100 0.00038
Pd21 0.00028 0.00162 -0.00009
Pd22 -0.00054 -0.00186 -0.00011
Pd23 0.00013 0.00360 0.00028
Pd24 0.00143 -0.00304 0.00042
Os1 -0.00641 0.00086 0.04025
Os2 0.00106 -0.00062 -0.00063
Os3 0.00352 -0.00017 -0.00277
Os4 0.04244 -0.00090 0.03734
Os5 -0.00053 0.00367 0.00009
Os6 -0.04813 -0.00165 0.02819
Os7 -0.00455 0.00063 -0.00388
Os8 0.00038 -0.00001 -0.00033
Os9 -0.00216 0.00078 -0.00155
Os10 -0.00070 0.00200 -0.00006
Os11 -0.00565 -0.00213 0.06328
Os12 -0.00004 -0.00146 0.00111
Os13 0.00086 0.00075 0.00165
Os14 0.00088 0.00075 0.00420
Os15 -0.00037 0.00271 -0.00086
Os16 -0.00133 0.00040 0.00319
Os17 -0.00247 -0.00142 0.00038
Os18 0.00094 -0.00297 0.00185
Os19 -0.00339 0.00118 0.00020
Os20 -0.00064 -0.00200 -0.00109
Os21 0.00376 0.00108 0.00232
Os22 -0.00529 -0.00164 0.04496
Os23 0.00027 0.00400 -0.00081
Os24 0.00015 0.00355 -0.00411
Os25 -0.00997 0.00252 0.01011
Os26 -0.00058 -0.00162 0.00038
Os27 0.00779 -0.00026 0.01070
Os28 -0.00078 -0.00052 -0.00220
Os29 0.00024 -0.00616 -0.00185
Os30 -0.00396 -0.00054 0.00123
Os31 0.00278 -0.00158 0.00038
Os32 0.03693 0.00320 -0.29875
Os33 0.00130 -0.00331 0.00168
Os34 -0.00555 0.00211 0.00212
Os35 -0.04437 0.00052 0.02610
Os36 -0.00089 -0.00061 -0.00030
Os37 0.03654 0.00244 0.03338
Os38 0.00269 0.00025 0.00503
Os39 0.00128 -0.00025 -0.00043
Os40 0.00434 -0.00212 0.00040

Os32 moved by 0.00167 0.00000 -0.01491
Pd1 0.00032 0.00100 0.00000
Pd2 -0.00237 -0.00347 -0.00038
Pd3 0.00015 -0.00050 -0.00012
Pd4 -0.00061 -0.00435 0.00015
Pd5 0.00315 -0.00321 0.00004
Pd6 0.00215 0.00193 -0.00170
Pd7 0.00019 0.00230 -0.00029
Pd8 -0.00225 0.00136 -0.00002
Pd9 -0.00007 -0.00071 -0.00003
Pd10 -0.00063 0.00272 0.00000
Pd11 0.00039 -0.00320 -0.00016
Pd12 0.00031 0.00145 0.00012
Pd13 -0.00270 -0.00139 -0.00019
Pd14 0.00018 -0.00149 -0.00051
Pd15 -0.00054 0.00058 -0.00031
Pd16 0.00035 0.00231 0.00081
Pd17 0.00138 -0.00073 0.00181
Pd18 0.00010 -0.00077 0.00018
Pd19 -0.00119 0.00502 -0.00068
Pd20 -0.00014 -0.00108 0.00035
Pd21 0.00020 0.00175 -0.00005
Pd22 -0.00053 -0.00172 -0.00038
Pd23 -0.00067 0.00368 0.00021
Pd24 0.00174 -0.00307 -0.00027
Os1 0.00805 0.00091 -0.04563
Os2 -0.00093 -0.00058 0.00188
Os3 -0.00366 -0.00008 0.00308
Os4 -0.04334 -0.00106 -0.03803
Os5 0.00086 0.00374 0.00052
Os6 0.05000 -0.00177 -0.02813
Os7 0.00219 0.00076 0.00391
Os8 -0.00014 0.00007 0.00060
Os9 -0.00271 0.00080 -0.00175
Os10 0.00183 0.00212 0.00087
Os11 0.00532 -0.00215 -0.06335
Os12 -0.00009 -0.00160 -0.00056
Os13 -0.00233 0.00068 -0.00319
Os14 0.00130 0.00083 -0.00392
Os15 0.00101 0.00260 0.00047
Os16 0.00241 0.00049 -0.00432
Os17 0.00078 -0.00157 -0.00098
Os18 0.00132 -0.00299 -0.00088
Os19 -0.00356 0.00109 -0.00126
Os20 0.00104 -0.00187 -0.00094
Os21 0.00470 0.00114 0.00136
Os22 0.00311 -0.00156 -0.03990
Os23 0.00055 0.00370 0.00194
Os24 -0.00065 0.00367 0.00393
Os25 0.01143 0.00248 -0.01001
Os26 -0.00155 -0.00156 0.00028
Os27 -0.00632 -0.00015 -0.01119
Os28 -0.00214 -0.00040 0.00285
Os29 0.00081 -0.00611 0.00108
Os30 -0.00395 -0.00037 0.00201
Os31 0.00307 -0.00142 -0.00067
Os32 -0.03752 0.00314 0.29967
Os33 0.00049 -0.00341 0.00023
Os34 0.00537 0.00220 -0.00214
Os35 0.04351 0.00047 -0.02652
Os36 -0.00215 -0.00074 -0.00224
Os37 -0.03351 0.00239 -0.03268
Os38 -0.00543 0.00011 -0.00438
Os39 -0.00033 -0.00027 0.00010
Os40 0.00226 -0.00215 -0.00070

Os33 moved by 0.01499 -0.00058 0.00000
Pd1 0.00041 0.00100 0.00024
Pd2 -0.00241 -0.00342 -0.00011
Pd3 0.00004 -0.00044 -0.00007
Pd4 -0.00060 -0.00424 0.00025
Pd5 0.00163 -0.00319 0.00073
Pd6 0.00223 0.00185 -0.00003
Pd7 -0.00035 0.00230 -0.00052
Pd8 -0.00263 0.00132 -0.00022
Pd9 -0.00014 -0.00071 0.00001
Pd10 -0.00072 0.00267 -0.00030
Pd11 -0.00037 -0.00319 0.00132
Pd12 0.00073 0.00144 0.00033
Pd13 -0.00250 -0.00136 -0.00010
Pd14 0.00017 -0.00157 -0.00051
Pd15 -0.00037 0.00055 -0.00037
Pd16 0.00068 0.00243 0.00135
Pd17 0.00133 -0.00058 0.00217
Pd18 -0.00015 -0.00070 -0.00007
Pd19 -0.00154 0.00498 -0.00048
Pd20 -0.00041 -0.00097 0.00024
Pd21 0.00025 0.00162 0.00016
Pd22 -0.00013 -0.00182 -0.00015
Pd23 0.00075 0.00365 -0.00035
Pd24 0.00244 -0.00307 -0.00011
Os1 0.00706 0.00090 0.00069
Os2 0.00514 -0.00146 -0.00674
Os3 0.00889 0.00016 -0.00932
Os4 0.00096 -0.00093 -0.00182
Os5 0.00082 0.00369 0.00059
Os6 -0.00389 -0.00174 -0.00090
Os7 0.00029 0.00060 -0.00001
Os8 0.00001 0.00001 0.00117
Os9 -0.00297 0.00077 -0.00229
Os10 0.06378 0.00143 -0.04312
Os11 0.00018 -0.00218 0.00045
Os12 0.00298 -0.00246 -0.00464
Os13 0.00018 0.00050 0.00127
Os14 0.00425 0.00092 -0.00064
Os15 -0.00057 0.00265 0.00001
Os16 0.00052 0.00056 -0.00083
Os17 -0.00098 -0.00151 -0.00052
Os18 0.00113 -0.00294 -0.00013
Os19 -0.00310 0.00111 -0.00052
Os20 0.05496 -0.00398 0.05260
Os21 0.02785 0.00101 -0.00786
Os22 0.01064 -0.00162 0.00158
Os23 0.00048 0.00291 -0.00618
Os24 0.02863 0.00312 0.04213
Os25 0.00102 0.00258 -0.00037
Os26 -0.00004 -0.00165 0.00023
Os27 -0.00340 -0.00012 -0.00073
Os28 -0.00334 -0.00051 0.00027
Os29 0.00058 -0.00612 -0.00042
Os30 -0.00461 -0.00043 0.00057
Os31 0.00958 -0.00129 0.01190
Os32 0.00042 0.00327 0.00027
Os33 -0.29691 0.00506 0.00236
Os34 0.07377 -0.00065 -0.03184
Os35 0.01344 0.00030 0.00428
Os36 -0.00198 -0.00059 -0.00058
Os37 0.00301 0.00240 0.00131
Os38 -0.00540 0.00023 0.00049
Os39 0.00466 -0.00028 -0.00045
Os40 0.00363 -0.00226 -0.00567

Os33 moved by -0.01499 0.00058 0.00000
Pd1 0.00026 0.00100 -0.00002
Pd2 -0.00257 -0.00351 -0.00034
Pd3 0.00035 -0.00047 -0.00022
Pd4 -0.00056 -0.00428 0.00005
Pd5 0.00491 -0.00315 -0.00055
Pd6 0.00221 0.00198 -0.00327
Pd7 0.00065 0.00236 -0.00020
Pd8 -0.00222 0.00126 -0.00030
Pd9 -0.00033 -0.00081 0.00007
Pd10 -0.00055 0.00267 -0.00010
Pd11 0.00132 -0.00313 -0.00126
Pd12 -0.00008 0.00142 -0.00024
Pd13 -0.00275 -0.00130 -0.00067
Pd14 0.00018 -0.00150 -0.00036
Pd15 -0.00084 0.00064 -0.00018
Pd16 -0.00018 0.00234 -0.00021
Pd17 0.00222 -0.00092 0.00122
Pd18 0.00041 -0.00077 0.00052
Pd19 -0.00100 0.00507 -0.00058
Pd20 0.00001 -0.00110 0.00050
Pd21 0.00023 0.00176 -0.00031
Pd22 -0.00094 -0.00176 -0.00035
Pd23 -0.00132 0.00363 0.00082
Pd24 0.00072 -0.00304 0.00023
Os1 -0.00617 0.00086 -0.00041
Os2 -0.00502 0.00024 0.00923
Os3 -0.00882 -0.00041 0.00947
Os4 -0.00018 -0.00103 0.00179
Os5 -0.00053 0.00373 0.00002
Os6 0.00397 -0.00167 0.00114
Os7 -0.00254 0.00080 0.00009
Os8 0.00014 0.00006 -0.00103
Os9 -0.00182 0.00081 -0.00096
Os10 -0.06741 0.00273 0.04619
Os11 -0.00037 -0.00210 -0.00058
Os12 -0.00316 -0.00060 0.00498
Os13 -0.00167 0.00093 -0.00300
Os14 -0.00186 0.00066 0.00133
Os15 0.00127 0.00265 -0.00040
Os16 0.00020 0.00033 0.00006
Os17 -0.00061 -0.00149 -0.00014
Os18 0.00108 -0.00303 0.00116
Os19 -0.00390 0.00117 -0.00059
Os20 -0.06093 0.00032 -0.05757
Os21 -0.01972 0.00122 0.01140
Os22 -0.01240 -0.00157 -0.00159
Os23 0.00071 0.00481 0.00698
Os24 -0.02717 0.00406 -0.04013
Os25 0.00116 0.00242 0.00011
Os26 -0.00222 -0.00153 0.00045
Os27 0.00465 -0.00029 -0.00020
Os28 0.00084 -0.00041 0.00063
Os29 0.00045 -0.00614 -0.00035
Os30 -0.00324 -0.00048 0.00268
Os31 -0.00381 -0.00169 -0.01228
Os32 -0.00079 0.00307 -0.00068
Os33 0.29917 -0.01176 -0.00024
Os34 -0.06656 0.00472 0.02993
Os35 -0.01203 0.00069 -0.00457
Os36 -0.00109 -0.00076 -0.00207
Os37 -0.00233 0.00241 -0.00110
Os38 0.00333 0.00013 0.00029
Os39 -0.00386 -0.00023 0.00029
Os40 0.00315 -0.00201 0.00541

Os33 moved by -0.00167 0.00000 0.01491
Pd1 0.00031 0.00099 -0.00002
Pd2 -0.00243 -0.00341 -0.00013
Pd3 0.00015 -0.00045 -0.00015
Pd4 -0.00058 -0.00419 0.00026
Pd5 0.00355 -0.00319 -0.00014
Pd6 0.00284 0.00190 -0.00258
Pd7 0.00032 0.00236 -0.00040
Pd8 -0.00235 0.00129 -0.00036
Pd9 -0.00019 -0.00076 0.00010
Pd10 -0.00063 0.00265 -0.00011
Pd11 0.00116 -0.00312 0.00103
Pd12 0.00014 0.00141 0.00029
Pd13 -0.00264 -0.00131 -0.00057
Pd14 0.00006 -0.00150 -0.00058
Pd15 -0.00033 0.00058 -0.00026
Pd16 0.00015 0.00234 0.00026
Pd17 0.00316 -0.00079 0.00274
Pd18 0.00025 -0.00074 0.00018
Pd19 -0.00092 0.00498 -0.00039
Pd20 -0.00003 -0.00106 0.00043
Pd21 0.00027 0.00167 -0.00006
Pd22 -0.00094 -0.00181 -0.00028
Pd23 -0.00036 0.00363 0.00040
Pd24 -0.00003 -0.00298 -0.00107
Os1 0.00081 0.00086 -0.00075
Os2 -0.00039 -0.00050 0.04439
Os3 -0.01153 -0.00007 0.00779
Os4 0.00004 -0.00106 -0.00154
Os5 0.00009 0.00380 0.00026
Os6 -0.00011 -0.00171 -0.00044
Os7 -0.00119 0.00076 -0.00004
Os8 -0.00017 -0.00007 0.00017
Os9 -0.00246 0.00071 -0.00136
Os10 -0.05653 0.00202 0.03144
Os11 0.00081 -0.00207 0.00175
Os12 -0.00546 -0.00154 0.05405
Os13 -0.00192 0.00071 0.00255
Os14 0.00206 0.00082 0.00310
Os15 0.00017 0.00262 -0.00037
Os16 0.00073 0.00041 -0.00094
Os17 -0.00096 -0.00152 0.00014
Os18 0.00157 -0.00298 0.00020
Os19 -0.00379 0.00112 -0.00087
Os20 0.03724 -0.00198 0.03852
Os21 0.00444 0.00123 -0.00293
Os22 -0.00180 -0.00169 -0.00165
Os23 -0.00381 0.00383 0.05823
Os24 0.03940 0.00374 0.03258
Os25 0.00434 0.00251 -0.00315
Os26 -0.00016 -0.00163 0.00075
Os27 0.00150 -0.00022 -0.00028
Os28 -0.00192 -0.00052 0.00072
Os29 0.00009 -0.00609 0.00004
Os30 -0.00416 -0.00037 0.00179
Os31 0.00812 -0.00144 0.01298
Os32 0.00036 0.00318 0.00060
Os33 0.03578 -0.00352 -0.30989
Os34 -0.03502 0.00206 0.02413
Os35 -0.00572 0.00053 0.00275
Os36 -0.00192 -0.00063 -0.00153
Os37 -0.00014 0.00247 0.00051
Os38 -0.00149 0.00013 -0.00011
Os39 0.00066 -0.00019 0.00002
Os40 0.00151 -0.00219 0.00779

Os33 moved by 0.00167 0.00000 -0.01491
Pd1 0.00034 0.00102 0.00023
Pd2 -0.00256 -0.00351 -0.00032
Pd3 0.00024 -0.00045 -0.00014
Pd4 -0.00059 -0.00434 0.00004
Pd5 0.00291 -0.00315 0.00033
Pd6 0.00164 0.00193 -0.00077
Pd7 -0.00002 0.00230 -0.00032
Pd8 -0.00251 0.00129 -0.00017
Pd9 -0.00028 -0.00076 -0.00003
Pd10 -0.00062 0.00269 -0.00031
Pd11 -0.00027 -0.00320 -0.00104
Pd12 0.00050 0.00144 -0.00020
Pd13 -0.00262 -0.00134 -0.00020
Pd14 0.00029 -0.00157 -0.00030
Pd15 -0.00087 0.00062 -0.00030
Pd16 0.00034 0.00244 0.00089
Pd17 0.00061 -0.00071 0.00085
Pd18 0.00001 -0.00072 0.00028
Pd19 -0.00162 0.00507 -0.00066
Pd20 -0.00036 -0.00102 0.00031
Pd21 0.00021 0.00170 -0.00007
Pd22 -0.00014 -0.00177 -0.00021
Pd23 -0.00016 0.00365 0.00008
Pd24 0.00322 -0.00313 0.00119
Os1 0.00013 0.00089 0.00099
Os2 0.00113 -0.00070 -0.04827
Os3 0.01173 -0.00017 -0.00794
Os4 0.00033 -0.00090 0.00173
Os5 0.00021 0.00361 0.00035
Os6 0.00021 -0.00171 0.00064
Os7 -0.00106 0.00064 0.00010
Os8 0.00032 0.00014 -0.00001
Os9 -0.00233 0.00087 -0.00191
Os10 0.05574 0.00209 -0.03067
Os11 -0.00108 -0.00221 -0.00190
Os12 0.00527 -0.00151 -0.05337
Os13 0.00054 0.00072 -0.00373
Os14 0.00021 0.00077 -0.00232
Os15 0.00047 0.00269 -0.00003
Os16 0.00011 0.00049 0.00022
Os17 -0.00065 -0.00147 -0.00078
Os18 0.00064 -0.00299 0.00083
Os19 -0.00314 0.00115 -0.00020
Os20 -0.03901 -0.00190 -0.04112
Os21 0.00448 0.00100 0.00674
Os22 0.00025 -0.00150 0.00163
Os23 0.00412 0.00387 -0.05131
Os24 -0.03888 0.00347 -0.03233
Os25 -0.00245 0.00248 0.00272
Os26 -0.00201 -0.00155 -0.00010
Os27 -0.00032 -0.00019 -0.00070
Os28 -0.00066 -0.00040 0.00019
Os29 0.00096 -0.00617 -0.00080
Os30 -0.00373 -0.00054 0.00143
Os31 -0.00261 -0.00155 -0.01383
Os32 -0.00069 0.00316 -0.00088
Os33 -0.03325 -0.00319 0.31110
Os34 0.03697 0.00224 -0.02431
Os35 0.00637 0.00046 -0.00311
Os36 -0.00117 -0.00073 -0.00106
Os37 0.00085 0.00235 -0.00035
Os38 -0.00066 0.00022 0.00088
Os39 0.00020 -0.00032 -0.00024
Os40 0.00478 -0.00208 -0.00747

Os34 moved by 0.01499 -0.00058 0.00000
Pd1 0.00026 0.00100 0.00012
Pd2 -0.00265 -0.00344 -0.00027
Pd3 0.00033 -0.00046 -0.00023
Pd4 -0.00055 -0.00430 0.00013
Pd5 0.00365 -0.00321 -0.00118
Pd6 0.00461 0.00198 -0.00170
Pd7 0.00026 0.00232 -0.00041
Pd8 -0.00260 0.00129 -0.00002
Pd9 -0.00041 -0.00080 0.00013
Pd10 -0.00050 0.00271 -0.00018
Pd11 0.00060 -0.00318 0.00011
Pd12 0.00018 0.00144 -0.00010
Pd13 -0.00268 -0.00130 -0.00052
Pd14 0.00017 -0.00149 -0.00036
Pd15 -0.00067 0.00065 -0.00013
Pd16 0.00006 0.00240 0.00066
Pd17 0.00706 -0.00079 0.00323
Pd18 0.00011 -0.00075 0.00015
Pd19 -0.00171 0.00506 -0.00040
Pd20 0.00005 -0.00107 0.00016
Pd21 0.00018 0.00168 -0.00013
Pd22 -0.00044 -0.00178 -0.00018
Pd23 0.00036 0.00368 0.00060
Pd24 0.00071 -0.00308 -0.00055
Os1 0.00200 0.00090 -0.00018
Os2 0.03022 -0.00120 0.04544
Os3 0.00616 -0.00094 -0.00391
Os4 0.04746 -0.00160 -0.04235
Os5 0.00066 0.00365 0.00012
Os6 0.01146 -0.00171 0.00212
Os7 -0.00478 0.00065 -0.00093
Os8 -0.00194 0.00009 0.00041
Os9 -0.00227 0.00076 -0.00120
Os10 0.00423 0.00203 -0.00334
Os11 0.00296 -0.00206 0.00115
Os12 0.00035 -0.00152 0.00003
Os13 0.00252 -0.00029 -0.00763
Os14 0.00229 0.00064 -0.00098
Os15 -0.00021 0.00261 -0.00044
Os16 0.00174 0.00045 -0.00029
Os17 -0.00117 -0.00153 0.00011
Os18 0.00168 -0.00297 0.00055
Os19 -0.00385 0.00108 -0.00099
Os20 0.01237 -0.00201 -0.00094
Os21 0.00302 0.00115 0.00495
Os22 -0.00075 -0.00162 0.00447
Os23 0.01004 0.00403 -0.00869
Os24 0.00447 0.00277 -0.00430
Os25 0.00709 0.00275 0.00649
Os26 -0.00061 -0.00156 0.00068
Os27 0.00622 -0.00026 -0.00042
Os28 -0.00483 -0.00046 0.00125
Os29 0.00204 -0.00615 -0.00049
Os30 -0.00398 -0.00036 0.00233
Os31 0.00603 -0.00136 0.00236
Os32 0.01129 0.00317 -0.00444
Os33 0.06699 -0.00591 -0.02646
Os34 -0.27819 0.01039 -0.00186
Os35 0.04826 -0.00167 0.04006
Os36 0.00153 -0.00070 -0.00131
Os37 0.00056 0.00248 0.00115
Os38 0.00088 0.00009 -0.00138
Os39 -0.00345 -0.00023 -0.00071
Os40 0.00513 -0.00210 0.00064

Os34 moved by -0.01499 0.00058 0.00000
Pd1 0.00041 0.00100 0.00009
Pd2 -0.00233 -0.00348 -0.00019
Pd3 0.00007 -0.00045 -0.00006
Pd4 -0.00062 -0.00422 0.00016
Pd5 0.00287 -0.00313 0.00136
Pd6 -0.00012 0.00185 -0.00165
Pd7 0.00005 0.00234 -0.00030
Pd8 -0.00225 0.00129 -0.00049
Pd9 -0.00005 -0.00071 -0.00005
Pd10 -0.00077 0.00263 -0.00022
Pd11 0.00032 -0.00314 -0.00014
Pd12 0.00046 0.00141 0.00019
Pd13 -0.00258 -0.00135 -0.00025
Pd14 0.00019 -0.00158 -0.00050
Pd15 -0.00054 0.00055 -0.00042
Pd16 0.00043 0.00238 0.00048
Pd17 -0.00339 -0.00072 0.00022
Pd18 0.00014 -0.00071 0.00030
Pd19 -0.00082 0.00500 -0.00068
Pd20 -0.00044 -0.00101 0.00058
Pd21 0.00029 0.00170 -0.00001
Pd22 -0.00064 -0.00180 -0.00032
Pd23 -0.00090 0.00360 -0.00012
Pd24 0.00243 -0.00303 0.00068
Os1 -0.00096 0.00087 0.00038
Os2 -0.03283 0.00003 -0.04632
Os3 -0.00649 0.00067 0.00467
Os4 -0.04269 -0.00039 0.04033
Os5 -0.00036 0.00376 0.00050
Os6 -0.01143 -0.00171 -0.00184
Os7 0.00252 0.00075 0.00097
Os8 0.00209 -0.00003 -0.00024
Os9 -0.00252 0.00082 -0.00207
Os10 -0.00309 0.00208 0.00407
Os11 -0.00312 -0.00222 -0.00126
Os12 -0.00055 -0.00154 0.00063
Os13 -0.00415 0.00173 0.00635
Os14 0.00015 0.00094 0.00179
Os15 0.00086 0.00269 0.00002
Os16 -0.00095 0.00045 -0.00049
Os17 -0.00041 -0.00147 -0.00072
Os18 0.00054 -0.00300 0.00049
Os19 -0.00310 0.00119 -0.00011
Os20 -0.01217 -0.00185 -0.00107
Os21 0.00550 0.00106 -0.00123
Os22 -0.00098 -0.00157 -0.00441
Os23 -0.00945 0.00368 0.00991
Os24 -0.00537 0.00445 0.00289
Os25 -0.00491 0.00224 -0.00689
Os26 -0.00164 -0.00161 -0.00001
Os27 -0.00500 -0.00015 -0.00053
Os28 0.00235 -0.00045 -0.00033
Os29 -0.00102 -0.00611 -0.00029
Os30 -0.00389 -0.00055 0.00093
Os31 -0.00040 -0.00164 -0.00290
Os32 -0.01126 0.00317 0.00399
Os33 -0.07334 -0.00057 0.03025
Os34 0.27932 -0.00611 0.00212
Os35 -0.04175 0.00245 -0.03780
Os36 -0.00460 -0.00066 -0.00128
Os37 0.00007 0.00234 -0.00099
Os38 -0.00298 0.00027 0.00217
Os39 0.00427 -0.00028 0.00049
Os40 0.00155 -0.00217 -0.00084

Os34 moved by -0.00167 0.00000 0.01491
Pd1 0.00038 0.00099 0.00032
Pd2 -0.00237 -0.00350 0.00003
Pd3 0.00007 -0.00044 -0.00017
Pd4 -0.00057 -0.00423 0.00017
Pd5 0.00316 -0.00311 0.00013
Pd6 0.00237 0.00192 -0.00170
Pd7 0.00015 0.00238 -0.00047
Pd8 -0.00249 0.00136 -0.00040
Pd9 -0.00025 -0.00080 -0.00001
Pd10 -0.00076 0.00259 -0.00035
Pd11 0.00035 -0.00317 -0.00012
Pd12 0.00041 0.00144 0.00001
Pd13 -0.00263 -0.00127 -0.00030
Pd14 0.00019 -0.00154 -0.00037
Pd15 -0.00049 0.00059 -0.00026
Pd16 0.00005 0.00245 0.00059
Pd17 0.00184 -0.00076 0.00029
Pd18 0.00001 -0.00070 0.00018
Pd19 -0.00122 0.00507 -0.00047
Pd20 -0.00036 -0.00103 0.00029
Pd21 0.00033 0.00164 0.00000
Pd22 -0.00039 -0.00183 -0.00017
Pd23 0.00004 0.00360 0.00053
Pd24 0.00161 -0.00306 -0.00015
Os1 -0.00244 0.00093 -0.00303
Os2 0.04025 -0.00051 0.04057
Os3 -0.00468 -0.00002 0.03582
Os4 -0.04188 -0.00107 0.02269
Os5 0.00015 0.00361 0.00074
Os6 -0.00070 -0.00176 -0.00103
Os7 -0.00139 0.00070 -0.00001
Os8 0.00059 -0.00009 0.00073
Os9 -0.00242 0.00087 -0.00200
Os10 -0.00001 0.00209 -0.00252
Os11 -0.00229 -0.00223 0.00076
Os12 0.00128 -0.00158 0.00262
Os13 -0.00779 0.00057 0.06495
Os14 -0.00024 0.00085 0.00523
Os15 0.00010 0.00262 -0.00068
Os16 -0.00011 0.00054 0.00088
Os17 -0.00112 -0.00153 -0.00109
Os18 0.00073 -0.00293 0.00097
Os19 -0.00296 0.00115 0.00001
Os20 -0.00362 -0.00199 0.00212
Os21 0.00348 0.00107 0.00226
Os22 0.00045 -0.00159 -0.00307
Os23 -0.01096 0.00387 0.01134
Os24 -0.00391 0.00351 0.04446
Os25 0.00727 0.00246 0.01047
Os26 -0.00099 -0.00165 0.00079
Os27 0.00051 -0.00019 -0.00163
Os28 -0.00061 -0.00050 0.00095
Os29 0.00033 -0.00614 -0.00074
Os30 -0.00387 -0.00049 0.00140
Os31 0.00777 -0.00157 -0.00121
Os32 0.00344 0.00325 0.00285
Os33 -0.03877 -0.00341 0.02500
Os34 0.02884 0.00233 -0.28845
Os35 0.03354 0.00056 0.03170
Os36 -0.00182 -0.00066 -0.00152
Os37 0.00043 0.00236 -0.00005
Os38 -0.00027 0.00021 0.00059
Os39 0.00041 -0.00019 -0.00017
Os40 0.00382 -0.00207 -0.00033

Os34 moved by 0.00167 0.00000 -0.01491
Pd1 0.00029 0.00102 -0.00012
Pd2 -0.00261 -0.00343 -0.00049
Pd3 0.00032 -0.00046 -0.00011
Pd4 -0.00061 -0.00430 0.00014
Pd5 0.00337 -0.00323 0.00008
Pd6 0.00211 0.00191 -0.00167
Pd7 0.00016 0.00228 -0.00024
Pd8 -0.00236 0.00121 -0.00012
Pd9 -0.00022 -0.00072 0.00009
Pd10 -0.00051 0.00275 -0.00005
Pd11 0.00057 -0.00314 0.00008
Pd12 0.00023 0.00141 0.00007
Pd13 -0.00263 -0.00137 -0.00046
Pd14 0.00016 -0.00154 -0.00050
Pd15 -0.00071 0.00060 -0.00029
Pd16 0.00044 0.00232 0.00055
Pd17 0.00167 -0.00074 0.00318
Pd18 0.00025 -0.00076 0.00028
Pd19 -0.00130 0.00498 -0.00059
Pd20 -0.00002 -0.00105 0.00045
Pd21 0.00014 0.00174 -0.00014
Pd22 -0.00069 -0.00175 -0.00033
Pd23 -0.00059 0.00368 -0.00005
Pd24 0.00157 -0.00305 0.00032
Os1 0.00329 0.00083 0.00329
Os2 -0.04197 -0.00069 -0.04005
Os3 0.00529 -0.00021 -0.04128
Os4 0.04431 -0.00088 -0.02280
Os5 0.00018 0.00381 -0.00015
Os6 0.00082 -0.00165 0.00131
Os7 -0.00085 0.00070 0.00003
Os8 -0.00049 0.00015 -0.00060
Os9 -0.00237 0.00071 -0.00123
Os10 0.00165 0.00203 0.00314
Os11 0.00190 -0.00205 -0.00093
Os12 -0.00164 -0.00148 -0.00236
Os13 0.00628 0.00085 -0.06648
Os14 0.00285 0.00073 -0.00480
Os15 0.00054 0.00268 0.00029
Os16 0.00090 0.00034 -0.00166
Os17 -0.00045 -0.00146 0.00051
Os18 0.00150 -0.00305 0.00007
Os19 -0.00400 0.00112 -0.00113
Os20 0.00477 -0.00187 -0.00417
Os21 0.00475 0.00115 0.00137
Os22 -0.00252 -0.00160 0.00295
Os23 0.01132 0.00383 -0.00974
Os24 0.00247 0.00370 -0.03930
Os25 -0.00496 0.00253 -0.01037
Os26 -0.00127 -0.00154 -0.00013
Os27 0.00063 -0.00023 0.00061
Os28 -0.00168 -0.00041 -0.00004
Os29 0.00064 -0.00612 -0.00003
Os30 -0.00399 -0.00042 0.00184
Os31 -0.00189 -0.00143 0.00090
Os32 -0.00428 0.00308 -0.00349
Os33 0.03824 -0.00331 -0.02288
Os34 -0.02937 0.00196 0.28950
Os35 -0.03020 0.00044 -0.03153
Os36 -0.00125 -0.00069 -0.00108
Os37 0.00025 0.00246 0.00018
Os38 -0.00177 0.00014 0.00024
Os39 0.00033 -0.00032 0.00000
Os40 0.00301 -0.00220 -0.00004

Os35 moved by 0.01499 -0.00058 0.00000
Pd1 0.00033 0.00103 0.00009
Pd2 -0.00244 -0.00339 -0.00033
Pd3 0.00010 -0.00048 -0.00015
Pd4 -0.00083 -0.00426 0.00021
Pd5 0.00355 -0.00314 0.00086
Pd6 0.00089 0.00190 -0.00242
Pd7 0.00025 0.00235 -0.00035
Pd8 -0.00229 0.00133 -0.00042
Pd9 -0.00022 -0.00074 0.00006
Pd10 -0.00064 0.00266 -0.00025
Pd11 0.00000 -0.00310 -0.00065
Pd12 0.00030 0.00143 0.00006
Pd13 -0.00263 -0.00137 -0.00025
Pd14 0.00021 -0.00154 -0.00043
Pd15 -0.00070 0.00055 -0.00047
Pd16 0.00019 0.00236 0.00049
Pd17 0.00065 -0.00075 0.00201
Pd18 0.00013 -0.00073 0.00038
Pd19 0.00069 0.00499 -0.00069
Pd20 -0.00021 -0.00101 0.00059
Pd21 0.00021 0.00165 -0.00011
Pd22 -0.00052 -0.00180 -0.00039
Pd23 -0.00054 0.00360 0.00031
Pd24 0.00186 -0.00305 0.00031
Os1 0.00883 0.00107 -0.00852
Os2 0.00176 -0.00062 0.00552
Os3 0.00481 0.00018 0.00868
Os4 0.00539 -0.00194 -0.00108
Os5 0.00144 0.00372 -0.00004
Os6 0.00316 -0.00166 -0.00319
Os7 0.00519 0.00084 0.00069
Os8 -0.00401 -0.00005 -0.00127
Os9 -0.00153 0.00079 -0.00073
Os10 0.01106 0.00201 0.00060
Os11 -0.00016 -0.00221 0.00071
Os12 0.00266 -0.00152 0.00186
Os13 -0.00020 0.00060 -0.00354
Os14 0.00380 -0.00025 -0.00728
Os15 0.00026 0.00276 -0.00029
Os16 0.00273 0.00048 -0.00176
Os17 0.00029 -0.00151 0.00031
Os18 0.00061 -0.00301 0.00009
Os19 -0.00409 0.00110 -0.00046
Os20 0.00069 -0.00187 0.00012
Os21 0.00336 0.00110 -0.00046
Os22 0.03327 -0.00219 0.04696
Os23 0.00233 0.00392 0.00069
Os24 0.04586 0.00296 -0.04018
Os25 0.00558 0.00174 -0.00441
Os26 -0.00354 -0.00154 0.00048
Os27 0.00229 -0.00019 0.00103
Os28 0.00985 -0.00037 0.00149
Os29 -0.00312 -0.00614 0.00024
Os30 -0.00296 -0.00051 0.00067
Os31 0.00617 -0.00149 0.00156
Os32 0.08953 0.00014 -0.03586
Os33 0.01343 -0.00341 -0.00361
Os34 0.04210 0.00012 0.03581
Os35 -0.29867 0.00909 0.00169
Os36 -0.00384 -0.00072 -0.00139
Os37 0.01183 0.00222 0.00424
Os38 -0.00071 0.00026 0.00026
Os39 0.00164 -0.00026 0.00135
Os40 0.00458 -0.00216 0.00057

Os35 moved by -0.01499 0.00058 0.00000
Pd1 0.00033 0.00098 0.00012
Pd2 -0.00254 -0.00353 -0.00013
Pd3 0.00031 -0.00043 -0.00013
Pd4 -0.00034 -0.00427 0.00009
Pd5 0.00296 -0.00320 -0.00067
Pd6 0.00359 0.00193 -0.00093
Pd7 0.00005 0.00231 -0.00037
Pd8 -0.00255 0.00125 -0.00009
Pd9 -0.00025 -0.00078 0.00001
Pd10 -0.00062 0.00268 -0.00014
Pd11 0.00093 -0.00322 0.00064
Pd12 0.00033 0.00142 0.00002
Pd13 -0.00263 -0.00128 -0.00053
Pd14 0.00015 -0.00152 -0.00044
Pd15 -0.00049 0.00065 -0.00007
Pd16 0.00031 0.00242 0.00066
Pd17 0.00292 -0.00075 0.00141
Pd18 0.00012 -0.00074 0.00007
Pd19 -0.00322 0.00507 -0.00037
Pd20 -0.00019 -0.00107 0.00016
Pd21 0.00026 0.00172 -0.00004
Pd22 -0.00055 -0.00178 -0.00012
Pd23 -0.00001 0.00368 0.00017
Pd24 0.00131 -0.00305 -0.00017
Os1 -0.00765 0.00068 0.00875
Os2 -0.00153 -0.00058 -0.00429
Os3 -0.00530 -0.00042 -0.00838
Os4 -0.00448 -0.00005 0.00234
Os5 -0.00118 0.00370 0.00063
Os6 -0.00310 -0.00175 0.00329
Os7 -0.00748 0.00055 -0.00059
Os8 0.00429 0.00012 0.00141
Os9 -0.00328 0.00078 -0.00251
Os10 -0.00983 0.00210 0.00006
Os11 -0.00014 -0.00207 -0.00099
Os12 -0.00284 -0.00154 -0.00135
Os13 -0.00138 0.00083 0.00190
Os14 -0.00141 0.00183 0.00788
Os15 0.00041 0.00255 -0.00010
Os16 -0.00192 0.00041 0.00100
Os17 -0.00185 -0.00149 -0.00090
Os18 0.00159 -0.00297 0.00092
Os19 -0.00289 0.00117 -0.00063
Os20 -0.00012 -0.00201 -0.00205
Os21 0.00501 0.00112 0.00411
Os22 -0.03206 -0.00103 -0.04469
Os23 -0.00167 0.00377 0.00051
Os24 -0.05087 0.00429 0.04227
Os25 -0.00345 0.00327 0.00344
Os26 0.00127 -0.00164 0.00018
Os27 -0.00092 -0.00022 -0.00197
Os28 -0.01248 -0.00054 -0.00065
Os29 0.00424 -0.00612 -0.00098
Os30 -0.00490 -0.00040 0.00256
Os31 -0.00037 -0.00150 -0.00191
Os32 -0.08121 0.00596 0.03345
Os33 -0.01205 -0.00331 0.00567
Os34 -0.04790 0.00439 -0.03841
Os35 0.29773 -0.00806 -0.00214
Os36 0.00075 -0.00064 -0.00123
Os37 -0.01095 0.00261 -0.00397
Os38 -0.00152 0.00010 0.00056
Os39 -0.00073 -0.00026 -0.00151
Os40 0.00203 -0.00211 -0.00084

Os35 moved by -0.00167 0.00000 0.01491
Pd1 0.00037 0.00093 -0.00007
Pd2 -0.00248 -0.00345 -0.00022
Pd3 0.00031 -0.00037 -0.00023
Pd4 -0.00056 -0.00423 0.00018
Pd5 0.00340 -0.00317 -0.00012
Pd6 0.00237 0.00193 -0.00153
Pd7 0.00019 0.00234 -0.00028
Pd8 -0.00231 0.00123 -0.00014
Pd9 -0.00027 -0.00077 0.00004
Pd10 -0.00067 0.00265 -0.00003
Pd11 0.00054 -0.00323 -0.00002
Pd12 0.00028 0.00144 0.00008
Pd13 -0.00257 -0.00134 -0.00028
Pd14 0.00019 -0.00149 -0.00045
Pd15 -0.00047 0.00063 -0.00033
Pd16 0.00033 0.00242 0.00073
Pd17 0.00171 -0.00073 0.00163
Pd18 0.00011 -0.00072 0.00019
Pd19 -0.00102 0.00499 -0.00009
Pd20 -0.00024 -0.00103 0.00020
Pd21 0.00017 0.00168 -0.00006
Pd22 -0.00063 -0.00183 -0.00032
Pd23 -0.00059 0.00363 0.00024
Pd24 0.00141 -0.00306 0.00012
Os1 -0.00935 0.00083 0.00986
Os2 0.00061 -0.00064 -0.00138
Os3 0.00655 -0.00007 0.01105
Os4 -0.00422 -0.00090 0.03875
Os5 0.00000 0.00369 0.00078
Os6 0.00005 -0.00178 -0.00309
Os7 -0.00102 0.00073 -0.00011
Os8 -0.00068 0.00009 -0.00044
Os9 -0.00282 0.00080 -0.00130
Os10 0.00001 0.00202 -0.00063
Os11 0.00157 -0.00217 0.00435
Os12 -0.00156 -0.00164 0.00180
Os13 -0.00369 0.00063 0.00395
Os14 -0.00505 0.00080 0.06555
Os15 0.00029 0.00270 0.00000
Os16 0.00047 0.00048 0.00104
Os17 -0.00037 -0.00145 0.00015
Os18 0.00158 -0.00302 0.00020
Os19 -0.00328 0.00117 -0.00103
Os20 0.00141 -0.00198 -0.00112
Os21 0.00439 0.00114 0.00174
Os22 0.04169 -0.00166 0.03804
Os23 -0.00219 0.00392 -0.00231
Os24 -0.04838 0.00357 0.02609
Os25 -0.00417 0.00264 0.04285
Os26 -0.00108 -0.00159 0.00037
Os27 0.00522 -0.00025 -0.00234
Os28 -0.00208 -0.00054 -0.00074
Os29 0.00177 -0.00612 -0.00033
Os30 -0.00406 -0.00052 0.00191
Os31 0.00273 -0.00148 -0.00074
Os32 -0.04094 0.00325 0.02638
Os33 0.00417 -0.00332 0.00500
Os34 0.03214 0.00215 0.03163
Os35 0.03582 0.00046 -0.29721
Os36 -0.00170 -0.00066 -0.00120
Os37 -0.00517 0.00246 0.00351
Os38 -0.00154 0.00012 -0.00028
Os39 0.00045 -0.00021 0.00011
Os40 0.00288 -0.00207 -0.00010

Os35 moved by 0.00167 0.00000 -0.01491
Pd1 0.00029 0.00107 0.00028
Pd2 -0.00250 -0.00347 -0.00021
Pd3 0.00009 -0.00053 -0.00006
Pd4 -0.00060 -0.00429 0.00012
Pd5 0.00311 -0.00317 0.00034
Pd6 0.00210 0.00191 -0.00180
Pd7 0.00012 0.00232 -0.00043
Pd8 -0.00255 0.00134 -0.00037
Pd9 -0.00019 -0.00075 0.00003
Pd10 -0.00060 0.00269 -0.00038
Pd11 0.00040 -0.00308 0.00002
Pd12 0.00036 0.00142 0.00000
Pd13 -0.00269 -0.00131 -0.00050
Pd14 0.00016 -0.00158 -0.00041
Pd15 -0.00073 0.00056 -0.00021
Pd16 0.00016 0.00236 0.00041
Pd17 0.00183 -0.00077 0.00178
Pd18 0.00015 -0.00074 0.00026
Pd19 -0.00150 0.00506 -0.00099
Pd20 -0.00016 -0.00105 0.00055
Pd21 0.00031 0.00170 -0.00008
Pd22 -0.00045 -0.00176 -0.00017
Pd23 0.00004 0.00365 0.00022
Pd24 0.00175 -0.00305 0.00006
Os1 0.01077 0.00093 -0.01003
Os2 0.00005 -0.00056 0.00281
Os3 -0.00714 -0.00018 -0.01129
Os4 0.00574 -0.00105 -0.04390
Os5 0.00027 0.00372 -0.00017
Os6 -0.00049 -0.00163 0.00343
Os7 -0.00120 0.00067 0.00020
Os8 0.00100 -0.00002 0.00056
Os9 -0.00199 0.00078 -0.00204
Os10 0.00111 0.00209 0.00123
Os11 -0.00161 -0.00212 -0.00401
Os12 0.00158 -0.00142 -0.00126
Os13 0.00181 0.00080 -0.00512
Os14 0.00745 0.00078 -0.06483
Os15 0.00034 0.00261 -0.00035
Os16 0.00017 0.00041 -0.00183
Os17 -0.00116 -0.00154 -0.00069
Os18 0.00066 -0.00295 0.00081
Os19 -0.00362 0.00110 -0.00005
Os20 -0.00102 -0.00189 -0.00069
Os21 0.00404 0.00108 0.00183
Os22 -0.04146 -0.00153 -0.03740
Os23 0.00313 0.00378 0.00352
Os24 0.04567 0.00364 -0.02609
Os25 0.00548 0.00236 -0.03768
Os26 -0.00126 -0.00159 0.00027
Os27 -0.00415 -0.00016 0.00141
Os28 -0.00041 -0.00038 0.00157
Os29 -0.00067 -0.00614 -0.00043
Os30 -0.00380 -0.00039 0.00131
Os31 0.00302 -0.00151 0.00041
Os32 0.04286 0.00309 -0.02669
Os33 -0.00180 -0.00341 -0.00289
Os34 -0.03522 0.00215 -0.03200
Os35 -0.03448 0.00052 0.29560
Os36 -0.00143 -0.00070 -0.00137
Os37 0.00524 0.00236 -0.00337
Os38 -0.00055 0.00024 0.00122
Os39 0.00048 -0.00031 -0.00034
Os40 0.00374 -0.00219 -0.00012

Os36 moved by 0.01499 -0.00058 0.00000
Pd1 0.00032 0.00109 0.00002
Pd2 0.00207 -0.00342 -0.00331
Pd3 -0.00054 -0.00043 -0.00082
Pd4 -0.00059 -0.00427 0.00027
Pd5 0.00342 -0.00318 -0.00006
Pd6 0.00221 0.00186 -0.00171
Pd7 0.00017 0.00221 -0.00037
Pd8 0.00255 0.00130 -0.00223
Pd9 0.00090 -0.00073 -0.00073
Pd10 -0.00067 0.00272 -0.00008
Pd11 0.00040 -0.00312 0.00015
Pd12 0.00115 0.00150 0.00017
Pd13 -0.00268 -0.00142 -0.00002
Pd14 0.00058 -0.00164 -0.00012
Pd15 -0.00058 0.00050 -0.00036
Pd16 0.00019 0.00238 0.00066
Pd17 0.00179 -0.00072 0.00155
Pd18 -0.00018 -0.00074 0.00002
Pd19 0.05740 0.00378 0.02963
Pd20 0.00025 -0.00095 0.00048
Pd21 -0.00029 0.00158 -0.00002
Pd22 -0.00035 -0.00170 -0.00014
Pd23 -0.00024 0.00359 0.00021
Pd24 0.00155 -0.00296 -0.00012
Os1 -0.00259 0.00090 0.00063
Os2 0.00077 -0.00063 0.00066
Os3 -0.00024 -0.00014 0.00009
Os4 -0.00102 -0.00098 -0.00005
Os5 -0.00145 0.00295 -0.01693
Os6 0.00905 -0.00171 0.00192
Os7 0.00185 0.00065 0.00043
Os8 0.04201 -0.00054 0.05195
Os9 0.02060 -0.00007 -0.01158
Os10 0.00032 0.00203 0.00107
Os11 -0.00012 -0.00211 -0.00083
Os12 -0.00019 -0.00145 0.00051
Os13 -0.00133 0.00084 -0.00074
Os14 0.00109 0.00078 0.00043
Os15 0.00394 0.00181 -0.00403
Os16 0.00080 0.00044 0.00038
Os17 0.00242 -0.00137 -0.00095
Os18 0.00238 -0.00307 0.00152
Os19 -0.00073 0.00115 -0.01159
Os20 0.00002 -0.00189 -0.00152
Os21 0.00405 0.00117 0.00216
Os22 -0.00357 -0.00158 -0.00075
Os23 0.00049 0.00375 0.00015
Os24 -0.00134 0.00354 0.00033
Os25 0.00284 0.00251 -0.00040
Os26 -0.00060 -0.00221 0.00688
Os27 0.00475 -0.00016 0.00043
Os28 0.00280 -0.00049 -0.00229
Os29 0.01090 -0.00604 -0.00962
Os30 -0.00185 -0.00036 0.00937
Os31 0.00291 -0.00153 -0.00014
Os32 0.00178 0.00316 0.00066
Os33 0.00042 -0.00334 0.00054
Os34 0.00276 0.00209 0.00009
Os35 -0.00163 0.00048 -0.00059
Os36 -0.28130 0.00748 -0.01201
Os37 -0.00047 0.00245 -0.00110
Os38 0.01071 0.00016 0.00577
Os39 0.09637 -0.00370 -0.03395
Os40 0.00361 -0.00218 0.00001

Os36 moved by -0.01499 0.00058 0.00000
Pd1 0.00034 0.00091 0.00019
Pd2 -0.00689 -0.00351 0.00284
Pd3 0.00099 -0.00048 0.00051
Pd4 -0.00057 -0.00426 0.00002
Pd5 0.00309 -0.00316 0.00025
Pd6 0.00226 0.00198 -0.00165
Pd7 0.00014 0.00245 -0.00035
Pd8 -0.00731 0.00128 0.00165
Pd9 -0.00138 -0.00079 0.00080
Pd10 -0.00059 0.00262 -0.00033
Pd11 0.00051 -0.00320 -0.00017
Pd12 -0.00051 0.00135 -0.00007
Pd13 -0.00259 -0.00123 -0.00078
Pd14 -0.00022 -0.00143 -0.00074
Pd15 -0.00062 0.00069 -0.00018
Pd16 0.00030 0.00240 0.00049
Pd17 0.00179 -0.00078 0.00191
Pd18 0.00042 -0.00072 0.00043
Pd19 -0.05678 0.00614 -0.02890
Pd20 -0.00057 -0.00113 0.00035
Pd21 0.00075 0.00179 -0.00011
Pd22 -0.00072 -0.00188 -0.00036
Pd23 -0.00031 0.00369 0.00028
Pd24 0.00160 -0.00314 0.00026
Os1 0.00331 0.00087 -0.00040
Os2 -0.00061 -0.00058 0.00057
Os3 0.00002 -0.00010 0.00021
Os4 0.00194 -0.00098 0.00005
Os5 0.00141 0.00445 0.01814
Os6 -0.00867 -0.00171 -0.00161
Os7 -0.00448 0.00074 -0.00042
Os8 -0.04509 0.00063 -0.05444
Os9 -0.02249 0.00162 0.00725
Os10 0.00091 0.00209 -0.00033
Os11 -0.00009 -0.00217 0.00069
Os12 0.00005 -0.00161 0.00007
Os13 -0.00023 0.00060 -0.00084
Os14 0.00124 0.00080 0.00029
Os15 -0.00322 0.00350 0.00376
Os16 -0.00010 0.00044 -0.00114
Os17 -0.00397 -0.00163 0.00032
Os18 -0.00027 -0.00290 -0.00047
Os19 -0.00629 0.00112 0.01010
Os20 0.00049 -0.00198 -0.00046
Os21 0.00440 0.00104 0.00150
Os22 0.00187 -0.00161 0.00079
Os23 0.00036 0.00394 0.00099
Os24 0.00038 0.00366 -0.00043
Os25 -0.00086 0.00248 0.00003
Os26 -0.00193 -0.00093 -0.00705
Os27 -0.00346 -0.00025 -0.00145
Os28 -0.00549 -0.00043 0.00335
Os29 -0.01000 -0.00622 0.00886
Os30 -0.00584 -0.00056 -0.00588
Os31 0.00297 -0.00146 -0.00016
Os32 -0.00218 0.00318 -0.00104
Os33 0.00132 -0.00339 0.00139
Os34 -0.00337 0.00222 -0.00002
Os35 0.00296 0.00051 0.00020
Os36 0.28576 -0.00894 0.00922
Os37 0.00119 0.00238 0.00130
Os38 -0.01303 0.00020 -0.00510
Os39 -0.10508 0.00344 0.03612
Os40 0.00305 -0.00209 -0.00028

Os36 moved by -0.00167 0.00000 0.01491
Pd1 0.00030 0.00104 0.00034
Pd2 -0.00091 -0.00345 0.00183
Pd3 0.00016 -0.00050 -0.00022
Pd4 -0.00046 -0.00418 -0.00015
Pd5 0.00327 -0.00324 0.00027
Pd6 0.00210 0.00189 -0.00174
Pd7 -0.00027 0.00232 -0.00041
Pd8 -0.00795 0.00131 0.00256
Pd9 -0.00121 -0.00070 0.00029
Pd10 -0.00056 0.00264 -0.00029
Pd11 0.00024 -0.00313 -0.00005
Pd12 0.00053 0.00141 -0.00006
Pd13 -0.00340 -0.00136 -0.00187
Pd14 0.00089 -0.00163 0.00037
Pd15 -0.00061 0.00063 -0.00025
Pd16 0.00030 0.00242 0.00041
Pd17 0.00217 -0.00081 0.00152
Pd18 -0.00010 -0.00068 0.00033
Pd19 0.02934 0.00502 0.01549
Pd20 0.00039 -0.00100 -0.00074
Pd21 0.00046 0.00165 0.00003
Pd22 -0.00049 -0.00185 -0.00001
Pd23 -0.00003 0.00364 0.00039
Pd24 0.00163 -0.00311 0.00029
Os1 0.00103 0.00082 -0.00066
Os2 0.00002 -0.00064 0.00120
Os3 -0.00048 -0.00012 0.00027
Os4 -0.00050 -0.00099 0.00068
Os5 -0.00082 0.00365 0.05277
Os6 0.00028 -0.00167 0.00004
Os7 0.00438 0.00069 -0.00397
Os8 0.04356 0.00009 0.03997
Os9 -0.03562 0.00079 0.00989
Os10 0.00088 0.00204 0.00039
Os11 0.00128 -0.00217 -0.00007
Os12 -0.00050 -0.00141 0.00047
Os13 0.00015 0.00078 -0.00151
Os14 0.00097 0.00075 0.00111
Os15 -0.00678 0.00277 0.05512
Os16 0.00110 0.00051 0.00090
Os17 -0.00002 -0.00144 0.00199
Os18 0.00023 -0.00301 0.00506
Os19 -0.00407 0.00117 0.00583
Os20 0.00043 -0.00191 -0.00062
Os21 0.00409 0.00124 0.00184
Os22 0.00049 -0.00165 0.00061
Os23 -0.00023 0.00388 0.00022
Os24 0.00032 0.00355 0.00026
Os25 0.00042 0.00255 -0.00055
Os26 -0.00278 -0.00184 0.03750
Os27 -0.00093 -0.00023 -0.00166
Os28 -0.00313 -0.00057 0.00001
Os29 -0.01735 -0.00617 0.00983
Os30 0.00123 -0.00050 0.01006
Os31 0.00266 -0.00160 -0.00091
Os32 -0.00194 0.00327 0.00051
Os33 0.00167 -0.00336 0.00089
Os34 -0.00073 0.00214 -0.00020
Os35 0.00087 0.00044 -0.00006
Os36 0.01986 -0.00042 -0.26958
Os37 0.00027 0.00232 0.00102
Os38 -0.00869 0.00018 0.00367
Os39 -0.03034 -0.00017 0.01966
Os40 0.00293 -0.00205 -0.00034

Os36 moved by 0.00167 0.00000 -0.01491
Pd1 0.00036 0.00096 -0.00014
Pd2 -0.00420 -0.00347 -0.00234
Pd3 0.00026 -0.00040 -0.00006
Pd4 -0.00070 -0.00435 0.00046
Pd5 0.00324 -0.00310 -0.00007
Pd6 0.00239 0.00194 -0.00160
Pd7 0.00057 0.00234 -0.00031
Pd8 0.00320 0.00127 -0.00315
Pd9 0.00075 -0.00082 -0.00023
Pd10 -0.00071 0.00271 -0.00012
Pd11 0.00068 -0.00319 0.00004
Pd12 0.00009 0.00144 0.00013
Pd13 -0.00187 -0.00129 0.00113
Pd14 -0.00056 -0.00144 -0.00127
Pd15 -0.00059 0.00056 -0.00030
Pd16 0.00019 0.00236 0.00074
Pd17 0.00142 -0.00069 0.00191
Pd18 0.00037 -0.00079 0.00013
Pd19 -0.03086 0.00503 -0.01625
Pd20 -0.00062 -0.00108 0.00155
Pd21 -0.00002 0.00173 -0.00018
Pd22 -0.00059 -0.00173 -0.00049
Pd23 -0.00052 0.00364 0.00010
Pd24 0.00155 -0.00299 -0.00015
Os1 -0.00014 0.00093 0.00090
Os2 0.00011 -0.00056 0.00002
Os3 0.00032 -0.00013 -0.00001
Os4 0.00144 -0.00097 -0.00067
Os5 0.00173 0.00376 -0.05757
Os6 -0.00024 -0.00174 0.00014
Os7 -0.00690 0.00071 0.00404
Os8 -0.04555 -0.00002 -0.04061
Os9 0.03207 0.00080 -0.01332
Os10 0.00033 0.00208 0.00031
Os11 -0.00161 -0.00211 -0.00009
Os12 0.00039 -0.00165 0.00010
Os13 -0.00169 0.00066 -0.00001
Os14 0.00136 0.00084 -0.00042
Os15 0.00747 0.00254 -0.05578
Os16 -0.00030 0.00038 -0.00169
Os17 -0.00146 -0.00156 -0.00263
Os18 0.00173 -0.00296 -0.00457
Os19 -0.00242 0.00110 -0.00747
Os20 0.00007 -0.00195 -0.00130
Os21 0.00436 0.00098 0.00179
Os22 -0.00218 -0.00154 -0.00059
Os23 0.00109 0.00382 0.00095
Os24 -0.00128 0.00367 -0.00034
Os25 0.00150 0.00245 0.00019
Os26 0.00026 -0.00134 -0.03130
Os27 0.00210 -0.00018 0.00074
Os28 0.00092 -0.00034 0.00085
Os29 0.01798 -0.00609 -0.01023
Os30 -0.00891 -0.00041 -0.00657
Os31 0.00317 -0.00140 0.00059
Os32 0.00157 0.00307 -0.00089
Os33 0.00010 -0.00336 0.00109
Os34 -0.00001 0.00216 0.00026
Os35 0.00052 0.00055 -0.00030
Os36 -0.02225 -0.00094 0.26845
Os37 0.00029 0.00250 -0.00090
Os38 0.00718 0.00017 -0.00292
Os39 0.02936 -0.00034 -0.01982
Os40 0.00372 -0.00222 0.00008

Os37 moved by 0.01499 -0.00058 0.00000
Pd1 0.00032 0.00098 0.00003
Pd2 -0.00199 -0.00345 0.00001
Pd3 0.00011 -0.00043 0.00013
Pd4 -0.00051 -0.00429 0.00021
Pd5 0.00304 -0.00321 -0.00015
Pd6 0.00212 0.00187 -0.00150
Pd7 -0.00003 0.00234 -0.00032
Pd8 -0.00238 0.00135 -0.00006
Pd9 -0.00013 -0.00078 0.00007
Pd10 -0.00060 0.00267 -0.00035
Pd11 0.00044 -0.00319 0.00039
Pd12 0.00037 0.00143 -0.00002
Pd13 -0.00208 -0.00131 -0.00041
Pd14 0.00001 -0.00152 -0.00058
Pd15 -0.00049 0.00064 -0.00029
Pd16 0.00013 0.00239 0.00082
Pd17 0.00189 -0.00074 0.00160
Pd18 0.00027 -0.00073 0.00017
Pd19 -0.00127 0.00509 0.00033
Pd20 0.00041 -0.00106 0.00030
Pd21 0.00027 0.00171 0.00001
Pd22 -0.00062 -0.00182 -0.00023
Pd23 -0.00006 0.00368 0.00003
Pd24 0.00211 -0.00309 -0.00014
Os1 0.00614 0.00114 0.00836
Os2 -0.00353 -0.00055 0.00138
Os3 0.00608 -0.00016 0.00139
Os4 0.00071 -0.00098 0.00417
Os5 0.00588 0.00367 0.00330
Os6 0.00542 -0.00262 -0.00175
Os7 0.00885 0.00079 -0.00831
Os8 0.00117 0.00017 -0.00290
Os9 -0.00596 0.00077 -0.00387
Os10 -0.00132 0.00204 0.00018
Os11 -0.00093 -0.00221 -0.00182
Os12 0.00042 -0.00149 0.00136
Os13 -0.00060 0.00077 -0.00133
Os14 0.00407 0.00079 0.00187
Os15 0.00000 0.00266 0.00022
Os16 0.00421 -0.00053 -0.00744
Os17 -0.00020 -0.00165 0.00009
Os18 0.00467 -0.00289 -0.00099
Os19 -0.00290 0.00104 -0.00112
Os20 -0.00380 -0.00196 -0.00154
Os21 0.00660 0.00116 0.00188
Os22 0.04739 -0.00219 -0.04290
Os23 -0.00260 0.00369 -0.00087
Os24 0.01132 0.00367 0.00074
Os25 0.00192 0.00256 0.00023
Os26 0.01069 -0.00157 0.00063
Os27 0.00655 -0.00094 -0.00471
Os28 0.03011 -0.00105 0.04546
Os29 0.00099 -0.00611 0.00154
Os30 -0.00870 -0.00048 0.00112
Os31 0.00395 -0.00153 0.00038
Os32 0.04679 0.00123 0.03924
Os33 0.00356 -0.00342 0.00077
Os34 -0.00010 0.00215 0.00015
Os35 0.01194 0.00039 -0.00413
Os36 -0.00239 -0.00057 -0.00143
Os37 -0.29773 0.01083 0.00298
Os38 0.08355 -0.00266 -0.03590
Os39 0.01400 -0.00047 0.00423
Os40 0.00249 -0.00201 -0.00071

Os37 moved by -0.01499 0.00058 0.00000
Pd1 0.00034 0.00103 0.00018
Pd2 -0.00299 -0.00347 -0.00046
Pd3 0.00029 -0.00048 -0.00042
Pd4 -0.00066 -0.00424 0.00009
Pd5 0.00347 -0.00312 0.00034
Pd6 0.00236 0.00196 -0.00185
Pd7 0.00033 0.00233 -0.00040
Pd8 -0.00247 0.00123 -0.00045
Pd9 -0.00034 -0.00074 0.00001
Pd10 -0.00067 0.00267 -0.00005
Pd11 0.00047 -0.00312 -0.00040
Pd12 0.00027 0.00142 0.00010
Pd13 -0.00319 -0.00134 -0.00036
Pd14 0.00035 -0.00155 -0.00029
Pd15 -0.00070 0.00055 -0.00025
Pd16 0.00036 0.00239 0.00032
Pd17 0.00168 -0.00077 0.00185
Pd18 -0.00002 -0.00074 0.00029
Pd19 -0.00124 0.00497 -0.00140
Pd20 -0.00079 -0.00102 0.00045
Pd21 0.00021 0.00167 -0.00015
Pd22 -0.00046 -0.00176 -0.00028
Pd23 -0.00049 0.00359 0.00046
Pd24 0.00105 -0.00302 0.00029
Os1 -0.00544 0.00063 -0.00811
Os2 0.00373 -0.00065 -0.00017
Os3 -0.00638 -0.00009 -0.00112
Os4 0.00026 -0.00098 -0.00418
Os5 -0.00558 0.00374 -0.00265
Os6 -0.00548 -0.00082 0.00331
Os7 -0.01084 0.00059 0.00835
Os8 -0.00102 -0.00011 0.00299
Os9 0.00121 0.00081 0.00059
Os10 0.00260 0.00206 0.00053
Os11 0.00063 -0.00208 0.00162
Os12 -0.00051 -0.00157 -0.00082
Os13 -0.00099 0.00066 -0.00023
Os14 -0.00177 0.00078 -0.00122
Os15 0.00070 0.00265 -0.00063
Os16 -0.00347 0.00143 0.00647
Os17 -0.00140 -0.00134 -0.00089
Os18 -0.00234 -0.00308 0.00200
Os19 -0.00408 0.00123 0.00004
Os20 0.00429 -0.00191 -0.00042
Os21 0.00185 0.00107 0.00178
Os22 -0.05323 -0.00096 0.04509
Os23 0.00339 0.00401 0.00204
Os24 -0.01227 0.00354 -0.00083
Os25 -0.00017 0.00242 -0.00052
Os26 -0.01315 -0.00161 0.00002
Os27 -0.00521 0.00055 0.00326
Os28 -0.03000 0.00010 -0.04238
Os29 0.00025 -0.00615 -0.00222
Os30 0.00092 -0.00043 0.00216
Os31 0.00192 -0.00146 -0.00069
Os32 -0.05273 0.00532 -0.04240
Os33 -0.00178 -0.00331 0.00118
Os34 -0.00059 0.00215 -0.00010
Os35 -0.01085 0.00059 0.00378
Os36 -0.00074 -0.00079 -0.00123
Os37 0.29709 -0.00597 -0.00274
Os38 -0.07728 0.00277 0.03463
Os39 -0.01285 -0.00003 -0.00436
Os40 0.00417 -0.00226 0.00045

Os37 moved by -0.00167 0.00000 0.01491
Pd1 0.00030 0.00096 0.00005
Pd2 -0.00265 -0.00346 -0.00008
Pd3 0.00024 -0.00042 -0.00015
Pd4 -0.00052 -0.00425 0.00001
Pd5 0.00332 -0.00313 0.00000
Pd6 0.00228 0.00188 -0.00158
Pd7 0.00028 0.00235 -0.00032
Pd8 -0.00251 0.00127 -0.00045
Pd9 -0.00022 -0.00078 0.00004
Pd10 -0.00069 0.00262 -0.00001
Pd11 0.00043 -0.00318 0.00007
Pd12 0.00023 0.00142 0.00005
Pd13 -0.00270 -0.00132 -0.00053
Pd14 0.00016 -0.00148 -0.00041
Pd15 -0.00060 0.00067 -0.00032
Pd16 0.00039 0.00236 0.00060
Pd17 0.00161 -0.00072 0.00184
Pd18 0.00014 -0.00075 0.00031
Pd19 -0.00135 0.00499 -0.00047
Pd20 -0.00008 -0.00105 0.00040
Pd21 0.00024 0.00168 -0.00020
Pd22 -0.00053 -0.00181 -0.00027
Pd23 -0.00050 0.00364 0.00033
Pd24 0.00122 -0.00300 0.00002
Os1 0.00730 0.00099 0.01093
Os2 0.00010 -0.00058 0.00094
Os3 -0.00031 -0.00013 -0.00108
Os4 0.00167 -0.00100 -0.00221
Os5 -0.00002 0.00374 -0.00006
Os6 -0.00415 -0.00166 0.04004
Os7 -0.01049 0.00076 0.00956
Os8 0.00088 -0.00007 -0.00360
Os9 -0.00293 0.00082 -0.00175
Os10 0.00142 0.00210 0.00088
Os11 -0.00180 -0.00219 0.00407
Os12 -0.00103 -0.00161 -0.00076
Os13 -0.00132 0.00071 0.00005
Os14 -0.00013 0.00077 0.00127
Os15 0.00057 0.00267 0.00029
Os16 -0.00551 0.00036 0.06340
Os17 -0.00184 -0.00147 0.00449
Os18 0.00155 -0.00297 0.00238
Os19 -0.00254 0.00110 -0.00047
Os20 0.00004 -0.00196 -0.00085
Os21 0.00421 0.00109 0.00164
Os22 -0.04994 -0.00157 0.02816
Os23 0.00048 0.00386 0.00049
Os24 -0.00102 0.00358 -0.00052
Os25 -0.00189 0.00247 -0.00413
Os26 0.00020 -0.00174 -0.00062
Os27 -0.00623 -0.00021 0.04403
Os28 0.04101 -0.00041 0.03609
Os29 0.00327 -0.00605 -0.00269
Os30 -0.00424 -0.00035 0.00198
Os31 0.00367 -0.00147 -0.00055
Os32 0.03472 0.00320 0.03270
Os33 0.00179 -0.00336 0.00154
Os34 0.00063 0.00210 0.00006
Os35 0.00378 0.00054 0.00421
Os36 -0.00261 -0.00070 -0.00050
Os37 0.03639 0.00241 -0.29915
Os38 -0.04393 0.00011 0.02890
Os39 -0.00336 -0.00018 0.00160
Os40 0.00312 -0.00217 0.00032

Os37 moved by 0.00167 0.00000 -0.01491
Pd1 0.00036 0.00104 0.00016
Pd2 -0.00233 -0.00346 -0.00038
Pd3 0.00016 -0.00049 -0.00013
Pd4 -0.00065 -0.00428 0.00029
Pd5 0.00320 -0.00321 0.00020
Pd6 0.00219 0.00196 -0.00177
Pd7 0.00003 0.00231 -0.00040
Pd8 -0.00235 0.00131 -0.00007
Pd9 -0.00026 -0.00074 0.00004
Pd10 -0.00057 0.00273 -0.00040
Pd11 0.00049 -0.00314 -0.00009
Pd12 0.00040 0.00143 0.00004
Pd13 -0.00257 -0.00133 -0.00025
Pd14 0.00019 -0.00159 -0.00046
Pd15 -0.00060 0.00052 -0.00023
Pd16 0.00010 0.00242 0.00055
Pd17 0.00197 -0.00078 0.00160
Pd18 0.00011 -0.00071 0.00014
Pd19 -0.00115 0.00507 -0.00059
Pd20 -0.00032 -0.00103 0.00034
Pd21 0.00023 0.00170 0.00006
Pd22 -0.00055 -0.00177 -0.00023
Pd23 -0.00005 0.00364 0.00017
Pd24 0.00194 -0.00311 0.00013
Os1 -0.00677 0.00076 -0.01119
Os2 -0.00008 -0.00062 0.00029
Os3 0.00011 -0.00012 0.00135
Os4 -0.00035 -0.00096 0.00244
Os5 0.00027 0.00368 0.00071
Os6 0.00471 -0.00175 -0.04496
Os7 0.00875 0.00064 -0.00987
Os8 -0.00110 0.00013 0.00377
Os9 -0.00177 0.00076 -0.00154
Os10 -0.00009 0.00201 -0.00014
Os11 0.00119 -0.00209 -0.00384
Os12 0.00087 -0.00145 0.00129
Os13 -0.00023 0.00072 -0.00159
Os14 0.00264 0.00081 -0.00058
Os15 0.00012 0.00264 -0.00067
Os16 0.00636 0.00054 -0.06422
Os17 0.00041 -0.00152 -0.00473
Os18 0.00056 -0.00299 -0.00134
Os19 -0.00439 0.00118 -0.00063
Os20 0.00053 -0.00190 -0.00106
Os21 0.00420 0.00112 0.00197
Os22 0.04653 -0.00163 -0.02790
Os23 0.00033 0.00384 0.00067
Os24 -0.00002 0.00363 0.00043
Os25 0.00390 0.00253 0.00378
Os26 -0.00240 -0.00144 0.00130
Os27 0.00671 -0.00020 -0.03935
Os28 -0.04177 -0.00050 -0.03459
Os29 -0.00231 -0.00622 0.00194
Os30 -0.00362 -0.00056 0.00124
Os31 0.00225 -0.00152 0.00021
Os32 -0.03740 0.00312 -0.03359
Os33 -0.00002 -0.00335 0.00036
Os34 -0.00143 0.00221 0.00008
Os35 -0.00186 0.00045 -0.00448
Os36 -0.00041 -0.00066 -0.00218
Os37 -0.03561 0.00242 0.29829
Os38 0.04413 0.00024 -0.02824
Os39 0.00359 -0.00034 -0.00158
Os40 0.00352 -0.00210 -0.00061

Os38 moved by 0.01499 -0.00058 0.00000
Pd1 0.00031 0.00099 0.00017
Pd2 -0.00408 -0.00344 -0.00042
Pd3 0.00078 -0.00046 -0.00037
Pd4 -0.00076 -0.00428 0.00016
Pd5 0.00334 -0.00313 0.00018
Pd6 0.00240 0.00194 -0.00142
Pd7 0.00018 0.00236 -0.00026
Pd8 -0.00304 0.00127 -0.00067
Pd9 -0.00081 -0.00081 0.00013
Pd10 -0.00047 0.00265 -0.00013
Pd11 0.00039 -0.00315 -0.00009
Pd12 0.00021 0.00143 -0.00012
Pd13 -0.00388 -0.00131 -0.00111
Pd14 0.00027 -0.00154 -0.00012
Pd15 -0.00083 0.00061 -0.00035
Pd16 0.00042 0.00244 0.00046
Pd17 0.00208 -0.00076 0.00168
Pd18 0.00004 -0.00069 0.00019
Pd19 -0.00129 0.00508 -0.00092
Pd20 -0.00041 -0.00103 0.00040
Pd21 -0.00026 0.00165 -0.00048
Pd22 -0.00045 -0.00181 -0.00018
Pd23 -0.00050 0.00363 0.00015
Pd24 0.00111 -0.00308 0.00007
Os1 0.00140 0.00087 0.00099
Os2 -0.00167 -0.00060 0.00096
Os3 -0.00365 -0.00011 -0.00023
Os4 0.01185 -0.00088 0.00215
Os5 0.00163 0.00378 0.00044
Os6 0.02918 -0.00221 0.04348
Os7 0.00427 -0.00011 -0.00423
Os8 0.04843 -0.00060 -0.04479
Os9 0.00829 0.00073 -0.00129
Os10 0.00127 0.00204 0.00150
Os11 0.00252 -0.00213 -0.00185
Os12 -0.00052 -0.00155 0.00028
Os13 -0.00097 0.00073 -0.00141
Os14 0.00178 0.00083 0.00055
Os15 0.00311 0.00268 0.00089
Os16 -0.00032 0.00035 0.00028
Os17 0.00252 -0.00254 -0.00821
Os18 0.00184 -0.00309 -0.00048
Os19 -0.00248 0.00116 -0.00004
Os20 0.00551 -0.00191 0.00006
Os21 0.00349 0.00111 0.00182
Os22 -0.00010 -0.00168 -0.00240
Os23 0.00212 0.00400 0.00059
Os24 -0.00480 0.00355 -0.00076
Os25 0.00848 0.00257 0.00069
Os26 0.00044 -0.00163 0.00397
Os27 0.01037 -0.00008 -0.00974
Os28 0.00274 -0.00124 -0.00193
Os29 0.00453 -0.00586 0.00793
Os30 0.00149 -0.00044 0.00564
Os31 0.00293 -0.00147 -0.00084
Os32 0.01274 0.00311 0.00532
Os33 -0.00349 -0.00338 0.00008
Os34 0.00157 0.00215 0.00101
Os35 0.00113 0.00054 -0.00066
Os36 0.01048 -0.00084 -0.00799
Os37 0.07648 -0.00030 -0.03419
Os38 -0.29424 0.00858 0.00146
Os39 0.05201 -0.00244 0.04507
Os40 0.00288 -0.00224 -0.00105

Os38 moved by -0.01499 0.00058 0.00000
Pd1 0.00035 0.00102 0.00004
Pd2 -0.00089 -0.00349 -0.00002
Pd3 -0.00038 -0.00044 0.00008
Pd4 -0.00040 -0.00425 0.00014
Pd5 0.00317 -0.00320 0.00001
Pd6 0.00208 0.00189 -0.00193
Pd7 0.00013 0.00230 -0.00046
Pd8 -0.00181 0.00131 0.00015
Pd9 0.00035 -0.00071 -0.00007
Pd10 -0.00080 0.00269 -0.00027
Pd11 0.00053 -0.00316 0.00008
Pd12 0.00042 0.00142 0.00021
Pd13 -0.00140 -0.00134 0.00033
Pd14 0.00008 -0.00153 -0.00074
Pd15 -0.00037 0.00058 -0.00019
Pd16 0.00007 0.00234 0.00069
Pd17 0.00150 -0.00074 0.00177
Pd18 0.00021 -0.00078 0.00026
Pd19 -0.00127 0.00497 -0.00015
Pd20 0.00003 -0.00105 0.00034
Pd21 0.00074 0.00173 0.00034
Pd22 -0.00064 -0.00177 -0.00032
Pd23 -0.00006 0.00365 0.00033
Pd24 0.00203 -0.00303 0.00008
Os1 -0.00078 0.00088 -0.00083
Os2 0.00185 -0.00060 0.00027
Os3 0.00338 -0.00013 0.00050
Os4 -0.01079 -0.00108 -0.00209
Os5 -0.00115 0.00363 0.00013
Os6 -0.03179 -0.00117 -0.04545
Os7 -0.00676 0.00148 0.00494
Os8 -0.04419 0.00063 0.04284
Os9 -0.01305 0.00085 -0.00192
Os10 -0.00002 0.00207 -0.00079
Os11 -0.00282 -0.00216 0.00171
Os12 0.00038 -0.00151 0.00031
Os13 -0.00058 0.00070 -0.00017
Os14 0.00054 0.00075 0.00015
Os15 -0.00241 0.00263 -0.00123
Os16 0.00111 0.00055 -0.00087
Os17 -0.00412 -0.00046 0.00766
Os18 0.00042 -0.00287 0.00154
Os19 -0.00447 0.00111 -0.00105
Os20 -0.00497 -0.00195 -0.00200
Os21 0.00493 0.00110 0.00181
Os22 -0.00155 -0.00151 0.00251
Os23 -0.00123 0.00370 0.00057
Os24 0.00376 0.00365 0.00071
Os25 -0.00650 0.00242 -0.00108
Os26 -0.00274 -0.00155 -0.00328
Os27 -0.00951 -0.00031 0.00876
Os28 -0.00516 0.00034 0.00157
Os29 -0.00322 -0.00640 -0.00873
Os30 -0.00932 -0.00046 -0.00233
Os31 0.00295 -0.00153 0.00053
Os32 -0.01343 0.00322 -0.00577
Os33 0.00525 -0.00333 0.00189
Os34 -0.00230 0.00215 -0.00094
Os35 0.00032 0.00045 0.00024
Os36 -0.01323 -0.00051 0.00529
Os37 -0.08434 0.00536 0.03639
Os38 0.29376 -0.00826 -0.00075
Os39 -0.04564 0.00172 -0.04247
Os40 0.00380 -0.00203 0.00074

Os38 moved by -0.00167 0.00000 0.01491
Pd1 0.00040 0.00096 0.00014
Pd2 -0.00218 -0.00342 0.00009
Pd3 0.00029 -0.00043 -0.00015
Pd4 -0.00058 -0.00418 0.00018
Pd5 0.00329 -0.00314 0.00019
Pd6 0.00201 0.00185 -0.00167
Pd7 0.00007 0.00236 -0.00043
Pd8 -0.00262 0.00130 -0.00012
Pd9 -0.00035 -0.00076 0.00013
Pd10 -0.00070 0.00260 -0.00041
Pd11 0.00044 -0.00319 -0.00003
Pd12 0.00028 0.00144 -0.00006
Pd13 -0.00251 -0.00130 -0.00044
Pd14 0.00018 -0.00158 -0.00032
Pd15 -0.00052 0.00062 -0.00019
Pd16 0.00012 0.00244 0.00050
Pd17 0.00224 -0.00071 0.00169
Pd18 0.00022 -0.00067 0.00024
Pd19 -0.00112 0.00502 -0.00130
Pd20 -0.00010 -0.00100 0.00045
Pd21 0.00021 0.00163 -0.00012
Pd22 -0.00049 -0.00190 -0.00020
Pd23 -0.00011 0.00366 0.00038
Pd24 0.00175 -0.00303 0.00016
Os1 0.00437 0.00084 -0.00249
Os2 0.00026 -0.00060 0.00083
Os3 0.00151 -0.00010 0.00034
Os4 0.00018 -0.00100 -0.00098
Os5 -0.00230 0.00356 -0.00309
Os6 0.04131 -0.00164 0.03694
Os7 -0.00633 0.00064 0.03765
Os8 -0.04510 -0.00009 0.02444
Os9 -0.00275 0.00084 -0.00277
Os10 -0.00004 0.00202 0.00090
Os11 0.00088 -0.00205 0.00197
Os12 -0.00062 -0.00148 0.00078
Os13 0.00013 0.00072 -0.00091
Os14 0.00147 0.00083 0.00013
Os15 -0.00162 0.00258 0.00245
Os16 0.00203 0.00048 0.00351
Os17 -0.00778 -0.00160 0.06590
Os18 -0.00127 -0.00283 0.00380
Os19 -0.00406 0.00118 -0.00118
Os20 -0.00002 -0.00196 -0.00117
Os21 0.00401 0.00111 0.00197
Os22 0.00243 -0.00167 -0.00347
Os23 0.00023 0.00391 0.00039
Os24 -0.00048 0.00352 -0.00049
Os25 -0.00027 0.00245 -0.00004
Os26 -0.00069 -0.00172 -0.00259
Os27 -0.01101 -0.00013 0.00912
Os28 -0.00527 -0.00055 0.04046
Os29 0.00763 -0.00616 0.01009
Os30 -0.00420 -0.00043 0.00136
Os31 0.00246 -0.00158 0.00006
Os32 -0.00575 0.00316 0.00345
Os33 0.00150 -0.00334 0.00059
Os34 -0.00238 0.00220 -0.00009
Os35 0.00052 0.00047 -0.00099
Os36 0.00231 -0.00054 0.00333
Os37 -0.04483 0.00233 0.02870
Os38 0.03282 0.00040 -0.29178
Os39 0.03670 -0.00019 0.03460
Os40 0.00382 -0.00214 -0.00044

Os38 moved by 0.00167 0.00000 -0.01491
Pd1 0.00026 0.00104 0.00007
Pd2 -0.00283 -0.00351 -0.00054
Pd3 0.00012 -0.00047 -0.00014
Pd4 -0.00059 -0.00435 0.00012
Pd5 0.00322 -0.00319 0.00001
Pd6 0.00248 0.00199 -0.00167
Pd7 0.00023 0.00230 -0.00029
Pd8 -0.00225 0.00128 -0.00040
Pd9 -0.00012 -0.00075 -0.00005
Pd10 -0.00057 0.00275 0.00001
Pd11 0.00047 -0.00312 0.00001
Pd12 0.00036 0.00141 0.00015
Pd13 -0.00276 -0.00135 -0.00035
Pd14 0.00017 -0.00149 -0.00055
Pd15 -0.00068 0.00058 -0.00036
Pd16 0.00037 0.00234 0.00064
Pd17 0.00132 -0.00079 0.00174
Pd18 0.00003 -0.00080 0.00021
Pd19 -0.00141 0.00503 0.00019
Pd20 -0.00030 -0.00108 0.00031
Pd21 0.00029 0.00175 -0.00002
Pd22 -0.00059 -0.00167 -0.00029
Pd23 -0.00043 0.00362 0.00010
Pd24 0.00142 -0.00307 -0.00001
Os1 -0.00347 0.00092 0.00265
Os2 -0.00003 -0.00060 0.00040
Os3 -0.00172 -0.00015 -0.00008
Os4 0.00072 -0.00096 0.00101
Os5 0.00255 0.00385 0.00371
Os6 -0.04299 -0.00177 -0.03739
Os7 0.00464 0.00076 -0.04313
Os8 0.04696 0.00016 -0.02427
Os9 -0.00191 0.00074 -0.00058
Os10 0.00131 0.00210 -0.00015
Os11 -0.00105 -0.00223 -0.00204
Os12 0.00049 -0.00158 -0.00027
Os13 -0.00169 0.00072 -0.00061
Os14 0.00088 0.00076 0.00049
Os15 0.00217 0.00273 -0.00284
Os16 -0.00149 0.00041 -0.00471
Os17 0.00620 -0.00140 -0.06659
Os18 0.00383 -0.00313 -0.00314
Os19 -0.00285 0.00109 0.00012
Os20 0.00052 -0.00191 -0.00077
Os21 0.00442 0.00109 0.00166
Os22 -0.00354 -0.00152 0.00336
Os23 0.00063 0.00379 0.00076
Os24 -0.00064 0.00369 0.00044
Os25 0.00214 0.00253 -0.00032
Os26 -0.00194 -0.00146 0.00298
Os27 0.01171 -0.00028 -0.00968
Os28 0.00216 -0.00037 -0.03444
Os29 -0.00624 -0.00609 -0.01038
Os30 -0.00363 -0.00048 0.00183
Os31 0.00339 -0.00141 -0.00035
Os32 0.00587 0.00317 -0.00374
Os33 0.00033 -0.00338 0.00135
Os34 0.00157 0.00211 0.00017
Os35 0.00090 0.00052 0.00045
Os36 -0.00587 -0.00082 -0.00597
Os37 0.04317 0.00248 -0.02845
Os38 -0.03495 -0.00005 0.29381
Os39 -0.03356 -0.00030 -0.03437
Os40 0.00282 -0.00213 0.00018

Os39 moved by 0.01499 -0.00058 0.00000
Pd1 0.00015 0.00092 0.00031
Pd2 -0.00314 -0.00346 0.00074
Pd3 -0.00013 -0.00040 0.00008
Pd4 -0.00046 -0.00418 0.00002
Pd5 0.00321 -0.00315 0.00040
Pd6 0.00196 0.00189 -0.00167
Pd7 0.00036 0.00242 -0.00056
Pd8 -0.00174 0.00131 -0.00058
Pd9 0.00014 -0.00077 0.00005
Pd10 -0.00090 0.00261 -0.00036
Pd11 0.00055 -0.00311 -0.00024
Pd12 0.00022 0.00136 0.00037
Pd13 -0.00196 -0.00127 0.00032
Pd14 0.00024 -0.00154 -0.00050
Pd15 -0.00041 0.00061 -0.00029
Pd16 0.00015 0.00236 0.00056
Pd17 0.00173 -0.00088 0.00182
Pd18 0.00015 -0.00071 0.00034
Pd19 0.00535 0.00495 0.00218
Pd20 -0.00036 -0.00105 0.00070
Pd21 0.00103 0.00168 0.00011
Pd22 -0.00072 -0.00178 -0.00019
Pd23 -0.00009 0.00360 0.00030
Pd24 0.00154 -0.00303 0.00013
Os1 0.00566 0.00086 0.00010
Os2 0.00043 -0.00050 0.00047
Os3 0.00140 -0.00012 -0.00005
Os4 -0.00342 -0.00098 -0.00081
Os5 0.00912 0.00381 -0.00687
Os6 0.00146 -0.00168 0.00401
Os7 0.00433 0.00097 0.00775
Os8 0.00263 -0.00090 -0.00790
Os9 0.00508 0.00099 -0.01116
Os10 0.00069 0.00205 0.00048
Os11 0.00149 -0.00205 0.00027
Os12 -0.00063 -0.00159 0.00000
Os13 -0.00023 0.00077 -0.00070
Os14 0.00059 0.00077 0.00103
Os15 0.00046 0.00265 0.00159
Os16 0.00277 0.00050 0.00094
Os17 -0.00037 -0.00157 -0.00202
Os18 0.00454 -0.00404 -0.00556
Os19 -0.00233 0.00120 -0.00074
Os20 -0.00153 -0.00193 -0.00078
Os21 0.00445 0.00102 0.00130
Os22 0.01028 -0.00153 0.00172
Os23 0.00089 0.00378 0.00015
Os24 -0.00186 0.00362 -0.00010
Os25 -0.00324 0.00234 -0.00181
Os26 0.02713 -0.00204 0.03996
Os27 0.00240 -0.00023 -0.00068
Os28 0.04298 -0.00098 -0.04144
Os29 0.00803 -0.00680 -0.00759
Os30 0.00156 -0.00047 0.00058
Os31 0.00275 -0.00152 0.00014
Os32 0.00050 0.00310 0.00073
Os33 0.00514 -0.00338 0.00168
Os34 -0.00420 0.00216 -0.00035
Os35 0.00188 0.00048 -0.00011
Os36 0.10386 -0.00418 -0.02120
Os37 0.01356 0.00244 -0.00191
Os38 0.04510 -0.00193 0.03984
Os39 -0.30356 0.00853 0.00504
Os40 0.00331 -0.00203 -0.00005

Os39 moved by -0.01499 0.00058 0.00000
Pd1 0.00052 0.00109 -0.00011
Pd2 -0.00185 -0.00347 -0.00120
Pd3 0.00054 -0.00050 -0.00037
Pd4 -0.00071 -0.00435 0.00028
Pd5 0.00331 -0.00319 -0.00021
Pd6 0.00253 0.00194 -0.00168
Pd7 -0.00005 0.00224 -0.00016
Pd8 -0.00314 0.00127 0.00008
Pd9 -0.00063 -0.00075 0.00003
Pd10 -0.00037 0.00273 -0.00003
Pd11 0.00037 -0.00320 0.00023
Pd12 0.00041 0.00149 -0.00031
Pd13 -0.00340 -0.00138 -0.00113
Pd14 0.00011 -0.00153 -0.00038
Pd15 -0.00079 0.00059 -0.00025
Pd16 0.00035 0.00241 0.00059
Pd17 0.00183 -0.00063 0.00162
Pd18 0.00010 -0.00076 0.00011
Pd19 -0.00779 0.00511 -0.00316
Pd20 -0.00001 -0.00102 0.00003
Pd21 -0.00057 0.00170 -0.00025
Pd22 -0.00036 -0.00180 -0.00031
Pd23 -0.00046 0.00368 0.00019
Pd24 0.00162 -0.00308 0.00002
Os1 -0.00489 0.00090 0.00013
Os2 -0.00025 -0.00071 0.00077
Os3 -0.00160 -0.00013 0.00035
Os4 0.00437 -0.00097 0.00079
Os5 -0.00860 0.00360 0.00730
Os6 -0.00138 -0.00174 -0.00384
Os7 -0.00696 0.00043 -0.00763
Os8 -0.00247 0.00095 0.00975
Os9 -0.00980 0.00060 0.00790
Os10 0.00051 0.00206 0.00023
Os11 -0.00181 -0.00223 -0.00038
Os12 0.00052 -0.00146 0.00054
Os13 -0.00135 0.00066 -0.00084
Os14 0.00178 0.00081 -0.00036
Os15 0.00028 0.00265 -0.00208
Os16 -0.00211 0.00039 -0.00176
Os17 -0.00122 -0.00143 0.00136
Os18 -0.00227 -0.00193 0.00622
Os19 -0.00467 0.00107 -0.00039
Os20 0.00203 -0.00194 -0.00115
Os21 0.00398 0.00120 0.00235
Os22 -0.01196 -0.00167 -0.00179
Os23 -0.00004 0.00392 0.00101
Os24 0.00087 0.00359 0.00000
Os25 0.00522 0.00266 0.00147
Os26 -0.02655 -0.00118 -0.03718
Os27 -0.00126 -0.00019 -0.00026
Os28 -0.04952 0.00010 0.04449
Os29 -0.00666 -0.00542 0.00640
Os30 -0.00916 -0.00043 0.00300
Os31 0.00310 -0.00147 -0.00048
Os32 -0.00085 0.00324 -0.00104
Os33 -0.00338 -0.00334 0.00027
Os34 0.00353 0.00215 0.00044
Os35 -0.00049 0.00050 -0.00034
Os36 -0.09762 0.00255 0.01634
Os37 -0.01332 0.00238 0.00207
Os38 -0.05254 0.00250 -0.04178
Os39 0.30164 -0.00899 -0.00530
Os40 0.00335 -0.00224 -0.00018

Os39 moved by -0.00167 0.00000 0.01491
Pd1 0.00040 0.00094 -0.00007
Pd2 -0.00217 -0.00349 -0.00034
Pd3 -0.00036 -0.00033 0.00004
Pd4 -0.00060 -0.00423 0.00025
Pd5 0.00327 -0.00309 0.00011
Pd6 0.00232 0.00195 -0.00181
Pd7 0.00023 0.00234 -0.00025
Pd8 -0.00098 0.00125 -0.00076
Pd9 -0.00014 -0.00079 -0.00022
Pd10 -0.00067 0.00266 -0.00012
Pd11 0.00049 -0.00323 0.00004
Pd12 0.00026 0.00143 0.00009
Pd13 -0.00202 -0.00130 0.00009
Pd14 0.00018 -0.00151 -0.00051
Pd15 -0.00057 0.00062 -0.00042
Pd16 0.00021 0.00236 0.00067
Pd17 0.00150 -0.00067 0.00161
Pd18 0.00013 -0.00072 0.00017
Pd19 -0.00104 0.00508 0.00018
Pd20 -0.00041 -0.00104 0.00042
Pd21 0.00045 0.00168 -0.00002
Pd22 -0.00056 -0.00177 -0.00025
Pd23 -0.00048 0.00350 -0.00003
Pd24 0.00145 -0.00303 0.00011
Os1 -0.00009 0.00093 -0.00129
Os2 0.00012 -0.00058 0.00121
Os3 -0.00021 -0.00005 -0.00025
Os4 0.00200 -0.00094 0.00079
Os5 -0.01118 0.00375 0.01219
Os6 0.00135 -0.00169 -0.00334
Os7 0.00498 0.00066 0.01163
Os8 -0.00512 0.00009 0.04466
Os9 -0.00613 0.00071 0.00129
Os10 0.00092 0.00208 0.00056
Os11 -0.00113 -0.00217 0.00037
Os12 -0.00061 -0.00158 0.00012
Os13 -0.00136 0.00067 -0.00015
Os14 0.00132 0.00075 -0.00034
Os15 0.00152 0.00270 0.00207
Os16 -0.00056 0.00034 0.00085
Os17 -0.00284 -0.00160 0.00394
Os18 -0.00638 -0.00301 0.06271
Os19 -0.00341 0.00117 -0.00057
Os20 0.00126 -0.00195 -0.00099
Os21 0.00390 0.00110 0.00174
Os22 -0.00046 -0.00173 -0.00046
Os23 0.00034 0.00392 0.00091
Os24 -0.00097 0.00348 0.00059
Os25 0.00065 0.00254 -0.00070
Os26 0.03829 -0.00153 0.04761
Os27 -0.00410 -0.00018 -0.00418
Os28 -0.04898 -0.00060 0.02850
Os29 -0.00371 -0.00607 0.04233
Os30 -0.00050 -0.00066 -0.00270
Os31 0.00333 -0.00149 0.00015
Os32 -0.00053 0.00316 -0.00052
Os33 0.00009 -0.00336 0.00098
Os34 -0.00050 0.00216 -0.00007
Os35 0.00194 0.00059 0.00015
Os36 -0.04653 -0.00073 0.01672
Os37 0.00340 0.00257 0.00253
Os38 0.03585 0.00030 0.03499
Os39 0.03944 -0.00015 -0.30258
Os40 0.00371 -0.00220 -0.00045

Os39 moved by 0.00167 0.00000 -0.01491
Pd1 0.00027 0.00107 0.00029
Pd2 -0.00277 -0.00344 -0.00013
Pd3 0.00076 -0.00057 -0.00033
Pd4 -0.00056 -0.00430 0.00005
Pd5 0.00325 -0.00325 0.00009
Pd6 0.00216 0.00188 -0.00153
Pd7 0.00007 0.00232 -0.00047
Pd8 -0.00390 0.00132 0.00025
Pd9 -0.00034 -0.00072 0.00030
Pd10 -0.00061 0.00268 -0.00030
Pd11 0.00042 -0.00308 -0.00005
Pd12 0.00039 0.00141 0.00000
Pd13 -0.00319 -0.00135 -0.00087
Pd14 0.00018 -0.00156 -0.00036
Pd15 -0.00063 0.00058 -0.00012
Pd16 0.00028 0.00241 0.00048
Pd17 0.00207 -0.00084 0.00183
Pd18 0.00013 -0.00074 0.00027
Pd19 -0.00175 0.00498 -0.00115
Pd20 0.00002 -0.00104 0.00029
Pd21 0.00001 0.00169 -0.00011
Pd22 -0.00052 -0.00181 -0.00024
Pd23 -0.00007 0.00378 0.00052
Pd24 0.00171 -0.00308 0.00003
Os1 0.00101 0.00083 0.00156
Os2 0.00005 -0.00061 0.00002
Os3 0.00004 -0.00019 0.00054
Os4 -0.00123 -0.00101 -0.00085
Os5 0.01191 0.00367 -0.01209
Os6 -0.00095 -0.00171 0.00366
Os7 -0.00770 0.00073 -0.01206
Os8 0.00597 -0.00001 -0.04960
Os9 0.00095 0.00087 -0.00439
Os10 0.00028 0.00203 0.00017
Os11 0.00086 -0.00211 -0.00049
Os12 0.00052 -0.00149 0.00041
Os13 -0.00021 0.00077 -0.00138
Os14 0.00105 0.00083 0.00100
Os15 -0.00063 0.00261 -0.00212
Os16 0.00140 0.00054 -0.00160
Os17 0.00099 -0.00139 -0.00416
Os18 0.00853 -0.00296 -0.06188
Os19 -0.00375 0.00111 -0.00049
Os20 -0.00082 -0.00192 -0.00097
Os21 0.00456 0.00112 0.00191
Os22 -0.00115 -0.00147 0.00036
Os23 0.00046 0.00378 0.00019
Os24 0.00011 0.00372 -0.00064
Os25 0.00120 0.00245 0.00032
Os26 -0.03890 -0.00164 -0.04616
Os27 0.00540 -0.00023 0.00323
Os28 0.04457 -0.00032 -0.02743
Os29 0.00428 -0.00618 -0.03757
Os30 -0.00741 -0.00026 0.00583
Os31 0.00258 -0.00151 -0.00043
Os32 0.00007 0.00318 0.00026
Os33 0.00177 -0.00336 0.00097
Os34 -0.00018 0.00215 0.00015
Os35 -0.00065 0.00041 -0.00060
Os36 0.04553 -0.00063 -0.01911
Os37 -0.00218 0.00225 -0.00206
Os38 -0.04028 0.00005 -0.03463
Os39 -0.03830 -0.00037 0.30121
Os40 0.00291 -0.00207 0.00020

Os40 moved by 0.01499 -0.00058 0.00000
Pd1 0.00021 0.00093 -0.00019
Pd2 -0.00261 -0.00345 -0.00013
Pd3 0.00004 -0.00035 -0.00014
Pd4 -0.00071 -0.00426 0.00071
Pd5 0.00234 -0.00315 -0.00124
Pd6 0.01925 0.00166 0.01498
Pd7 0.00038 0.00235 -0.00030
Pd8 -0.00221 0.00122 -0.00025
Pd9 0.00013 -0.00075 -0.00011
Pd10 -0.00104 0.00260 -0.00030
Pd11 0.00012 -0.00314 0.00060
Pd12 0.00010 0.00137 0.00015
Pd13 -0.00268 -0.00130 -0.00041
Pd14 0.00001 -0.00158 -0.00026
Pd15 -0.00058 0.00061 -0.00080
Pd16 0.00025 0.00241 0.00019
Pd17 0.00470 -0.00070 -0.00415
Pd18 0.00059 -0.00070 0.00027
Pd19 -0.00083 0.00503 -0.00078
Pd20 -0.00014 -0.00099 0.00027
Pd21 0.00023 0.00160 -0.00017
Pd22 -0.00096 -0.00170 0.00002
Pd23 0.00308 0.00362 0.00042
Pd24 0.05715 -0.00394 -0.00909
Os1 -0.00317 0.00099 -0.00026
Os2 0.00851 -0.00057 0.00866
Os3 0.00117 -0.00005 0.00485
Os4 0.00646 -0.00104 0.00058
Os5 -0.00034 0.00371 -0.00028
Os6 0.00133 -0.00175 0.00061
Os7 -0.00172 0.00084 -0.00070
Os8 0.00084 -0.00009 0.00002
Os9 -0.00313 0.00080 -0.00082
Os10 0.00091 0.00187 0.00534
Os11 0.00080 -0.00217 -0.00053
Os12 0.09408 -0.00434 0.05590
Os13 0.01303 0.00059 -0.00299
Os14 -0.00041 0.00083 0.00104
Os15 -0.00001 0.00269 0.00024
Os16 -0.00186 0.00044 -0.00096
Os17 0.00239 -0.00158 0.00093
Os18 0.00054 -0.00296 0.00032
Os19 -0.00317 0.00106 -0.00097
Os20 0.00080 -0.00287 -0.00539
Os21 0.00608 0.00097 0.00916
Os22 -0.00290 -0.00165 -0.00041
Os23 0.07687 0.00322 -0.05248
Os24 0.00429 0.00365 0.00010
Os25 0.00838 0.00247 -0.00004
Os26 -0.00192 -0.00170 0.00042
Os27 -0.00131 -0.00029 -0.00110
Os28 -0.00030 -0.00044 0.00023
Os29 0.00096 -0.00605 -0.00083
Os30 -0.00344 -0.00046 0.00196
Os31 0.00107 -0.00178 -0.02323
Os32 0.00047 0.00304 0.00094
Os33 0.00121 -0.00335 -0.00073
Os34 0.00137 0.00209 0.00068
Os35 0.00202 0.00059 -0.00050
Os36 -0.00131 -0.00066 -0.00164
Os37 -0.00049 0.00254 -0.00023
Os38 -0.00151 0.00012 0.00085
Os39 0.00042 -0.00019 0.00027
Os40 -0.28385 0.00407 0.00170

Os40 moved by -0.01499 0.00058 0.00000
Pd1 0.00045 0.00108 0.00040
Pd2 -0.00239 -0.00347 -0.00031
Pd3 0.00037 -0.00055 -0.00015
Pd4 -0.00045 -0.00427 -0.00040
Pd5 0.00413 -0.00319 0.00143
Pd6 -0.01563 0.00217 -0.01893
Pd7 -0.00010 0.00231 -0.00043
Pd8 -0.00263 0.00135 -0.00028
Pd9 -0.00062 -0.00076 0.00019
Pd10 -0.00022 0.00274 -0.00010
Pd11 0.00080 -0.00317 -0.00058
Pd12 0.00054 0.00148 -0.00007
Pd13 -0.00258 -0.00135 -0.00037
Pd14 0.00036 -0.00149 -0.00061
Pd15 -0.00061 0.00058 0.00026
Pd16 0.00018 0.00238 0.00100
Pd17 -0.00120 -0.00081 0.00768
Pd18 -0.00033 -0.00076 0.00018
Pd19 -0.00168 0.00503 -0.00030
Pd20 -0.00024 -0.00109 0.00047
Pd21 0.00025 0.00176 0.00003
Pd22 -0.00012 -0.00189 -0.00054
Pd23 -0.00385 0.00366 0.00003
Pd24 -0.05745 -0.00204 0.01008
Os1 0.00423 0.00077 0.00050
Os2 -0.00839 -0.00064 -0.00744
Os3 -0.00094 -0.00019 -0.00440
Os4 -0.00586 -0.00091 -0.00058
Os5 0.00070 0.00369 0.00088
Os6 -0.00143 -0.00166 -0.00038
Os7 -0.00052 0.00056 0.00079
Os8 -0.00065 0.00016 0.00016
Os9 -0.00166 0.00079 -0.00244
Os10 0.00064 0.00223 -0.00435
Os11 -0.00122 -0.00211 0.00030
Os12 -0.08599 0.00103 -0.05143
Os13 -0.01407 0.00086 0.00140
Os14 0.00259 0.00075 -0.00031
Os15 0.00068 0.00261 -0.00065
Os16 0.00280 0.00044 0.00026
Os17 -0.00414 -0.00141 -0.00164
Os18 0.00177 -0.00301 0.00068
Os19 -0.00384 0.00122 -0.00011
Os20 -0.00033 -0.00098 0.00367
Os21 0.00234 0.00124 -0.00573
Os22 0.00141 -0.00154 0.00048
Os23 -0.07080 0.00445 0.05070
Os24 -0.00475 0.00356 -0.00015
Os25 -0.00696 0.00252 -0.00030
Os26 -0.00029 -0.00146 0.00020
Os27 0.00249 -0.00012 0.00011
Os28 -0.00212 -0.00047 0.00071
Os29 -0.00005 -0.00622 0.00013
Os30 -0.00443 -0.00045 0.00129
Os31 0.00554 -0.00123 0.02164
Os32 -0.00087 0.00329 -0.00130
Os33 0.00071 -0.00337 0.00249
Os34 -0.00220 0.00222 -0.00053
Os35 -0.00055 0.00039 0.00008
Os36 -0.00188 -0.00071 -0.00090
Os37 0.00119 0.00228 0.00036
Os38 -0.00060 0.00023 -0.00006
Os39 0.00046 -0.00033 -0.00054
Os40 0.28002 -0.00819 -0.00230

Os40 moved by -0.00167 0.00000 0.01491
Pd1 0.00004 0.00092 0.00013
Pd2 -0.00267 -0.00335 0.00005
Pd3 0.00033 -0.00049 0.00011
Pd4 -0.00090 -0.00416 0.00012
Pd5 0.00423 -0.00310 0.00063
Pd6 0.02725 0.00192 0.01287
Pd7 0.00040 0.00232 -0.00031
Pd8 -0.00223 0.00122 -0.00017
Pd9 -0.00030 -0.00078 0.00012
Pd10 -0.00014 0.00264 -0.00025
Pd11 0.00011 -0.00315 -0.00086
Pd12 0.00004 0.00150 -0.00004
Pd13 -0.00276 -0.00126 -0.00036
Pd14 0.00026 -0.00154 -0.00049
Pd15 -0.00048 0.00064 -0.00013
Pd16 -0.00081 0.00240 0.00053
Pd17 -0.00282 -0.00078 0.00590
Pd18 0.00038 -0.00067 0.00038
Pd19 -0.00146 0.00502 -0.00038
Pd20 -0.00017 -0.00112 0.00048
Pd21 0.00012 0.00167 -0.00032
Pd22 -0.00081 -0.00192 -0.00083
Pd23 0.00028 0.00368 0.00021
Pd24 -0.03000 -0.00305 0.00824
Os1 -0.00046 0.00087 0.00146
Os2 0.01052 -0.00064 0.01452
Os3 0.00041 -0.00018 -0.00160
Os4 0.00360 -0.00102 0.00044
Os5 -0.00004 0.00368 0.00019
Os6 0.00098 -0.00163 -0.00050
Os7 -0.00178 0.00063 0.00085
Os8 0.00044 -0.00003 0.00046
Os9 -0.00200 0.00065 -0.00200
Os10 -0.01388 0.00207 0.02701
Os11 0.00266 -0.00213 0.00034
Os12 0.04067 -0.00137 0.03429
Os13 0.00131 0.00071 0.00047
Os14 0.00035 0.00081 -0.00059
Os15 0.00033 0.00252 -0.00022
Os16 -0.00010 0.00044 0.00008
Os17 -0.00075 -0.00143 -0.00008
Os18 0.00074 -0.00287 0.00009
Os19 -0.00422 0.00107 -0.00022
Os20 -0.00827 -0.00197 0.06526
Os21 0.00397 0.00105 0.00745
Os22 -0.00201 -0.00150 -0.00048
Os23 -0.04952 0.00391 0.03863
Os24 -0.00461 0.00353 -0.00180
Os25 -0.00241 0.00247 -0.00202
Os26 -0.00081 -0.00169 0.00024
Os27 0.00138 -0.00016 0.00001
Os28 -0.00088 -0.00041 0.00135
Os29 0.00076 -0.00611 -0.00056
Os30 -0.00350 -0.00024 0.00102
Os31 0.01051 -0.00156 0.02631
Os32 -0.00069 0.00317 0.00020
Os33 -0.00446 -0.00336 0.00792
Os34 0.00015 0.00212 -0.00006
Os35 0.00125 0.00049 -0.00009
Os36 -0.00145 -0.00054 -0.00144
Os37 -0.00015 0.00231 0.00050
Os38 -0.00191 0.00020 -0.00007
Os39 0.00051 -0.00036 -0.00047
Os40 0.03547 -0.00207 -0.24251

Os40 moved by 0.00167 0.00000 -0.01491
Pd1 0.00063 0.00108 0.00007
Pd2 -0.00232 -0.00358 -0.00049
Pd3 0.00006 -0.00042 -0.00039
Pd4 -0.00023 -0.00436 0.00018
Pd5 0.00222 -0.00323 -0.00042
Pd6 -0.02371 0.00191 -0.01620
Pd7 -0.00012 0.00234 -0.00042
Pd8 -0.00261 0.00135 -0.00036
Pd9 -0.00016 -0.00074 -0.00003
Pd10 -0.00112 0.00270 -0.00013
Pd11 0.00077 -0.00316 0.00084
Pd12 0.00058 0.00136 0.00012
Pd13 -0.00249 -0.00139 -0.00041
Pd14 0.00009 -0.00153 -0.00038
Pd15 -0.00069 0.00055 -0.00042
Pd16 0.00112 0.00238 0.00059
Pd17 0.00635 -0.00072 -0.00247
Pd18 -0.00014 -0.00080 0.00008
Pd19 -0.00107 0.00504 -0.00070
Pd20 -0.00022 -0.00095 0.00028
Pd21 0.00037 0.00170 0.00017
Pd22 -0.00026 -0.00166 0.00033
Pd23 -0.00097 0.00360 0.00027
Pd24 0.03247 -0.00305 -0.00793
Os1 0.00139 0.00089 -0.00120
Os2 -0.01004 -0.00056 -0.01282
Os3 -0.00066 -0.00008 0.00177
Os4 -0.00274 -0.00094 -0.00045
Os5 0.00040 0.00373 0.00043
Os6 -0.00097 -0.00178 0.00073
Os7 -0.00052 0.00076 -0.00073
Os8 -0.00025 0.00010 -0.00031
Os9 -0.00284 0.00094 -0.00129
Os10 0.01653 0.00203 -0.03238
Os11 -0.00297 -0.00214 -0.00045
Os12 -0.03948 -0.00169 -0.03361
Os13 -0.00273 0.00072 -0.00217
Os14 0.00193 0.00077 0.00125
Os15 0.00037 0.00279 -0.00014
Os16 0.00105 0.00045 -0.00085
Os17 -0.00095 -0.00156 -0.00050
Os18 0.00145 -0.00310 0.00089
Os19 -0.00275 0.00120 -0.00089
Os20 0.00875 -0.00190 -0.06666
Os21 0.00435 0.00117 -0.00419
Os22 0.00034 -0.00169 0.00056
Os23 0.05237 0.00379 -0.03817
Os24 0.00398 0.00369 0.00175
Os25 0.00408 0.00252 0.00163
Os26 -0.00135 -0.00149 0.00046
Os27 -0.00019 -0.00026 -0.00100
Os28 -0.00156 -0.00050 -0.00039
Os29 0.00019 -0.00615 -0.00023
Os30 -0.00440 -0.00067 0.00217
Os31 -0.00535 -0.00145 -0.02233
Os32 0.00032 0.00317 -0.00055
Os33 0.00662 -0.00335 -0.00646
Os34 -0.00092 0.00218 0.00020
Os35 0.00014 0.00050 -0.00033
Os36 -0.00168 -0.00082 -0.00114
Os37 0.00083 0.00251 -0.00036
Os38 -0.00024 0.00015 0.00085
Os39 0.00039 -0.00016 0.00026
Os40 -0.03142 -0.00219 0.24447
```

### The modes' shifts

Each relaxed mode's eigenvector was applied to the two cells' dynamical matrices, which gives its frequency in each to first order and keeps the modes paired. The bulk modulus from the two cells is 7.5189/0.02400 = 313.3 GPa. For the highest mode the slope is (247.33 − 232.73)/7.5189 = 1.94 cm⁻¹ per GPa, and its Grüneisen parameter, the modulus times the slope over the frequency, is 313.3 × 1.94/240.0 = 2.54. An error bar is half the difference between the slopes from squeezing and from stretching, so it holds both the noise and the curvature.

| cm⁻¹ | Symmetry | Squeezed | Stretched | Slope (cm⁻¹ per GPa) | Grüneisen parameter | Kinetic energy and motion |
| --- | --- | --- | --- | --- | --- | --- |
| 25.54 | A′ | 26.28 | 24.83 | 0.19 ± 0.01 | 2.37 | Os 53%, Pd 47% |
| 25.85 | A″ | 26.82 | 24.93 | 0.25 ± 0.01 | 3.04 | Pd 77%, Os 23% |
| 26.08 | A′ | 26.97 | 25.24 | 0.23 ± 0.01 | 2.77 | Pd 61%, Os 39% |
| 26.24 | A″ | 26.74 | 25.75 | 0.13 ± 0.01 | 1.57 | Os 70%, Pd 30% |
| 48.32 | A′ | 50.25 | 46.45 | 0.51 ± 0.01 | 3.28 | Pd 71%, Os 29% |
| 49.41 | A″ | 50.67 | 48.18 | 0.33 ± 0.01 | 2.10 | Os 52%, Pd 48% |
| 49.51 | A′ | 50.77 | 48.30 | 0.33 ± 0.01 | 2.08 | Os 63%, Pd 37% |
| 49.75 | A″ | 51.23 | 48.27 | 0.39 ± 0.02 | 2.48 | Pd 60%, Os 40% |
| 51.76 | A′ | 53.18 | 50.38 | 0.37 ± 0.01 | 2.25 | Os 78%, Pd 22% |
| 57.63 | A′ | 59.63 | 55.69 | 0.52 ± 0.02 | 2.85 | Pd 68%, Os 32% |
| 66.68 | A′ | 69.48 | 64.00 | 0.73 ± 0.01 | 3.43 | Pd 70%, Os 30% |
| 67.97 | A″ | 70.30 | 65.70 | 0.61 ± 0.02 | 2.82 | Pd 63%, Os 37% |
| 69.15 | A′ | 71.46 | 66.93 | 0.60 ± 0.01 | 2.73 | Os 51%, Pd 49% |
| 71.14 | A″ | 72.91 | 69.42 | 0.46 ± 0.01 | 2.04 | Os 59%, Pd 41% |
| 73.29 | A″ | 74.57 | 71.97 | 0.35 ± 0.02 | 1.48 | Pd 97% |
| 74.14 | A″ | 75.47 | 72.76 | 0.36 ± 0.02 | 1.53 | Pd 99% |
| 75.14 | A′ | 78.35 | 72.03 | 0.84 ± 0.02 | 3.51 | Pd 86% |
| 75.50 | A′ | 78.84 | 72.26 | 0.88 ± 0.02 | 3.63 | Pd 91% |
| 83.40 | A′ | 86.86 | 80.09 | 0.90 ± 0.01 | 3.38 | Pd 70%, Os 30% |
| 84.29 | A″ | 86.32 | 82.26 | 0.54 ± 0.02 | 2.00 | Pd 90% |
| 86.45 | A″ | 89.15 | 83.82 | 0.71 ± 0.02 | 2.57 | Pd 62%, Os 38% |
| 86.66 | A′ | 89.42 | 84.00 | 0.72 ± 0.02 | 2.61 | Os 53%, Pd 47% |
| 87.63 | A″ | 90.28 | 85.03 | 0.70 ± 0.02 | 2.50 | Pd 84%, Os 16% |
| 90.62 | A″ | 93.02 | 88.28 | 0.63 ± 0.02 | 2.18 | Pd 54%, Os 46% |
| 93.58 | A″ | 96.04 | 91.17 | 0.65 ± 0.02 | 2.17 | Pd 65%, Os 35% |
| 94.17 | A′ | 98.20 | 90.31 | 1.05 ± 0.02 | 3.49 | Pd 79%, Os 21% |
| 95.88 | A″ | 98.40 | 93.44 | 0.66 ± 0.02 | 2.15 | Pd 60%, Os 40% |
| 96.42 | A′ | 99.78 | 93.17 | 0.88 ± 0.02 | 2.85 | Pd 67%, Os 33% |
| 97.65 | A′ | 100.32 | 95.07 | 0.70 ± 0.02 | 2.24 | Os 58%, Pd 42% |
| 98.68 | A″ | 102.88 | 94.62 | 1.10 ± 0.02 | 3.49 | Pd 85% |
| 99.05 | A′ | 102.06 | 96.14 | 0.79 ± 0.02 | 2.49 | Os 70%, Pd 30% |
| 99.80 | A″ | 102.71 | 96.96 | 0.77 ± 0.02 | 2.40 | Pd 57%, Os 43% |
| 101.04 | A′ | 103.47 | 98.68 | 0.64 ± 0.02 | 1.98 | Os 74%, Pd 26% |
| 101.80 | A″ | 104.01 | 99.63 | 0.58 ± 0.02 | 1.80 | Os 78%, Pd 22% |
| 103.94 | A′ | 106.56 | 101.37 | 0.69 ± 0.02 | 2.08 | Os 66%, Pd 34% |
| 104.15 | A″ | 106.84 | 101.51 | 0.71 ± 0.02 | 2.13 | Os 61%, Pd 39% |
| 106.41 | A″ | 109.11 | 103.77 | 0.71 ± 0.02 | 2.09 | Os 57%, Pd 43% |
| 106.88 | A′ | 109.71 | 104.12 | 0.74 ± 0.02 | 2.18 | Os 62%, Pd 38% |
| 107.13 | A′ | 109.45 | 104.85 | 0.61 ± 0.02 | 1.79 | Os 77%, Pd 23% |
| 107.88 | A″ | 110.51 | 105.29 | 0.69 ± 0.02 | 2.02 | Os 69%, Pd 31% |
| 109.06 | A″ | 111.25 | 106.90 | 0.58 ± 0.02 | 1.66 | Os 87% |
| 109.98 | A′ | 112.38 | 107.62 | 0.63 ± 0.02 | 1.80 | Os 71%, Pd 29% |
| 110.10 | A″ | 112.36 | 107.87 | 0.60 ± 0.02 | 1.70 | Os 82%, Pd 18% |
| 111.49 | A′ | 113.77 | 109.26 | 0.60 ± 0.02 | 1.69 | Os 79%, Pd 21% |
| 111.84 | A″ | 114.84 | 108.91 | 0.79 ± 0.02 | 2.21 | Pd 51%, Os 49% |
| 113.06 | A″ | 115.70 | 110.48 | 0.69 ± 0.02 | 1.92 | Os 66%, Pd 34% |
| 113.51 | A′ | 115.71 | 111.33 | 0.58 ± 0.02 | 1.61 | Os 86% |
| 114.27 | A′ | 117.01 | 111.58 | 0.72 ± 0.02 | 1.98 | Os 72%, Pd 28% |
| 115.65 | A″ | 118.13 | 113.16 | 0.66 ± 0.03 | 1.79 | Pd 51%, Os 49% |
| 116.58 | A′ | 119.49 | 113.72 | 0.77 ± 0.02 | 2.06 | Os 65%, Pd 35% |
| 116.60 | A″ | 119.13 | 114.08 | 0.67 ± 0.03 | 1.80 | Pd 62%, Os 38% |
| 117.10 | A′ | 119.78 | 114.45 | 0.71 ± 0.02 | 1.89 | Os 73%, Pd 27% |
| 117.28 | A″ | 121.15 | 113.52 | 1.01 ± 0.02 | 2.71 | Pd 75%, Os 25% |
| 118.73 | A″ | 121.82 | 115.70 | 0.81 ± 0.02 | 2.15 | Pd 54%, Os 46% |
| 119.04 | A′ | 123.23 | 114.92 | 1.11 ± 0.03 | 2.91 | Os 64%, Pd 36% |
| 120.27 | A′ | 123.96 | 116.65 | 0.97 ± 0.03 | 2.53 | Pd 53%, Os 47% |
| 121.68 | A″ | 125.13 | 118.33 | 0.90 ± 0.02 | 2.33 | Pd 58%, Os 42% |
| 122.00 | A′ | 125.81 | 118.25 | 1.01 ± 0.03 | 2.58 | Os 68%, Pd 32% |
| 122.63 | A″ | 125.62 | 119.69 | 0.79 ± 0.02 | 2.02 | Pd 70%, Os 30% |
| 123.63 | A″ | 126.46 | 120.86 | 0.74 ± 0.02 | 1.89 | Os 60%, Pd 40% |
| 125.24 | A″ | 128.00 | 122.54 | 0.73 ± 0.02 | 1.82 | Os 68%, Pd 32% |
| 125.83 | A′ | 128.32 | 123.38 | 0.66 ± 0.02 | 1.64 | Os 88% |
| 126.10 | A″ | 129.36 | 122.91 | 0.86 ± 0.02 | 2.13 | Os 61%, Pd 39% |
| 126.51 | A′ | 129.96 | 123.09 | 0.91 ± 0.03 | 2.26 | Pd 52%, Os 48% |
| 127.15 | A″ | 130.83 | 123.55 | 0.97 ± 0.02 | 2.38 | Pd 51%, Os 49% |
| 127.62 | A′ | 130.90 | 124.37 | 0.87 ± 0.03 | 2.13 | Os 75%, Pd 25% |
| 127.62 | A″ | 131.24 | 124.11 | 0.95 ± 0.02 | 2.33 | Pd 54%, Os 46% |
| 128.35 | A′ | 131.61 | 125.12 | 0.86 ± 0.03 | 2.11 | Os 64%, Pd 36% |
| 129.63 | A′ | 133.20 | 126.08 | 0.95 ± 0.03 | 2.29 | Os 91% |
| 130.58 | A″ | 133.88 | 127.36 | 0.87 ± 0.02 | 2.08 | Pd 56%, Os 44% |
| 131.88 | A′ | 135.08 | 128.72 | 0.85 ± 0.03 | 2.01 | Os 76%, Pd 24% |
| 133.44 | A′ | 136.85 | 130.09 | 0.90 ± 0.03 | 2.11 | Os 72%, Pd 28% |
| 133.44 | A″ | 136.47 | 130.47 | 0.80 ± 0.02 | 1.87 | Os 59%, Pd 41% |
| 135.11 | A″ | 138.53 | 131.77 | 0.90 ± 0.02 | 2.08 | Pd 57%, Os 43% |
| 135.97 | A′ | 141.02 | 131.03 | 1.33 ± 0.03 | 3.06 | Pd 66%, Os 34% |
| 137.14 | A″ | 140.22 | 134.09 | 0.82 ± 0.03 | 1.86 | Os 77%, Pd 23% |
| 138.77 | A′ | 142.63 | 134.98 | 1.02 ± 0.03 | 2.30 | Os 63%, Pd 37% |
| 139.02 | A′ | 142.90 | 135.20 | 1.02 ± 0.03 | 2.31 | Os 61%, Pd 39% |
| 140.79 | A′ | 144.48 | 137.15 | 0.97 ± 0.03 | 2.17 | Os 77%, Pd 23% |
| 141.95 | A″ | 144.44 | 139.49 | 0.66 ± 0.02 | 1.45 | Os 89% |
| 142.75 | A″ | 145.86 | 139.69 | 0.82 ± 0.02 | 1.80 | Os 66%, Pd 34% |
| 142.93 | A′ | 145.72 | 140.19 | 0.74 ± 0.02 | 1.61 | Os 84%, Pd 16% |
| 143.65 | A′ | 146.86 | 140.47 | 0.85 ± 0.03 | 1.85 | Os 70%, Pd 30% |
| 145.28 | A′ | 149.25 | 141.40 | 1.04 ± 0.03 | 2.25 | Os 72%, Pd 28% |
| 145.62 | A″ | 149.47 | 141.87 | 1.01 ± 0.02 | 2.18 | Pd 60%, Os 40% |
| 146.22 | A″ | 149.15 | 143.35 | 0.77 ± 0.02 | 1.65 | Os 82%, Pd 18% |
| 146.32 | A′ | 150.23 | 142.48 | 1.03 ± 0.03 | 2.21 | Os 70%, Pd 30% |
| 147.68 | A′ | 151.85 | 143.59 | 1.10 ± 0.03 | 2.33 | Os 60%, Pd 40% |
| 148.40 | A″ | 151.46 | 145.39 | 0.81 ± 0.03 | 1.70 | Os 72%, Pd 28% |
| 148.98 | A′ | 153.83 | 144.24 | 1.28 ± 0.03 | 2.68 | Os 52%, Pd 48% |
| 149.77 | A′ | 154.22 | 145.39 | 1.17 ± 0.03 | 2.45 | Os 52%, Pd 48% |
| 151.56 | A′ | 156.02 | 147.19 | 1.17 ± 0.03 | 2.43 | Os 64%, Pd 36% |
| 152.64 | A′ | 157.49 | 147.90 | 1.28 ± 0.03 | 2.62 | Pd 57%, Os 43% |
| 153.48 | A′ | 157.28 | 149.72 | 1.01 ± 0.03 | 2.05 | Os 75%, Pd 25% |
| 153.62 | A″ | 157.43 | 149.91 | 1.00 ± 0.02 | 2.04 | Os 55%, Pd 45% |
| 155.22 | A″ | 159.82 | 150.75 | 1.21 ± 0.03 | 2.43 | Pd 68%, Os 32% |
| 155.38 | A′ | 159.73 | 151.11 | 1.15 ± 0.03 | 2.31 | Pd 56%, Os 44% |
| 156.55 | A′ | 159.40 | 153.75 | 0.75 ± 0.02 | 1.51 | Os 80%, Pd 20% |
| 156.69 | A″ | 159.34 | 154.07 | 0.70 ± 0.02 | 1.40 | Os 97% |
| 157.02 | A′ | 162.43 | 151.73 | 1.42 ± 0.04 | 2.84 | Pd 66%, Os 34% |
| 157.06 | A″ | 159.60 | 154.56 | 0.67 ± 0.02 | 1.34 | Os 96% |
| 158.40 | A′ | 162.99 | 153.88 | 1.21 ± 0.03 | 2.40 | Os 55%, Pd 45% |
| 159.41 | A′ | 164.56 | 154.36 | 1.36 ± 0.04 | 2.66 | Pd 61%, Os 39% |
| 159.63 | A″ | 162.00 | 157.29 | 0.63 ± 0.02 | 1.23 | Os 97% |
| 160.37 | A′ | 165.47 | 155.35 | 1.35 ± 0.04 | 2.63 | Pd 71%, Os 29% |
| 161.32 | A′ | 166.01 | 156.69 | 1.24 ± 0.04 | 2.41 | Os 71%, Pd 29% |
| 161.99 | A′ | 166.70 | 157.37 | 1.24 ± 0.03 | 2.40 | Pd 58%, Os 42% |
| 162.74 | A′ | 167.71 | 157.86 | 1.31 ± 0.04 | 2.52 | Pd 53%, Os 47% |
| 164.17 | A′ | 168.51 | 159.90 | 1.14 ± 0.03 | 2.18 | Os 60%, Pd 40% |
| 164.41 | A′ | 167.28 | 161.58 | 0.76 ± 0.03 | 1.45 | Os 91% |
| 165.00 | A″ | 167.31 | 162.70 | 0.61 ± 0.02 | 1.16 | Os 98% |
| 165.12 | A′ | 168.84 | 161.44 | 0.98 ± 0.03 | 1.87 | Os 85%, Pd 15% |
| 165.96 | A″ | 168.66 | 163.28 | 0.72 ± 0.03 | 1.35 | Os 97% |
| 166.78 | A′ | 171.98 | 161.67 | 1.37 ± 0.04 | 2.58 | Pd 68%, Os 32% |
| 167.41 | A′ | 171.89 | 163.00 | 1.18 ± 0.03 | 2.21 | Os 65%, Pd 35% |
| 167.94 | A′ | 172.55 | 163.39 | 1.22 ± 0.04 | 2.27 | Os 80%, Pd 20% |
| 168.43 | A″ | 170.73 | 166.14 | 0.61 ± 0.02 | 1.13 | Os 99% |
| 169.07 | A′ | 173.77 | 164.46 | 1.24 ± 0.03 | 2.29 | Os 65%, Pd 35% |
| 169.17 | A″ | 171.82 | 166.53 | 0.70 ± 0.03 | 1.30 | Os 99% |
| 170.18 | A′ | 172.52 | 167.87 | 0.62 ± 0.02 | 1.14 | Os 98% |
| 171.25 | A″ | 173.80 | 168.71 | 0.68 ± 0.02 | 1.24 | Os 99% |
| 171.89 | A′ | 176.29 | 167.56 | 1.16 ± 0.03 | 2.12 | Os 57%, Pd 43% |
| 172.71 | A′ | 176.87 | 168.60 | 1.10 ± 0.03 | 2.00 | Os 82%, Pd 18% |
| 173.75 | A′ | 177.77 | 169.77 | 1.06 ± 0.03 | 1.92 | Os 89% |
| 174.61 | A′ | 179.91 | 169.41 | 1.40 ± 0.04 | 2.51 | Os 66%, Pd 34% |
| 175.19 | A″ | 178.02 | 172.37 | 0.75 ± 0.03 | 1.34 | Os 99% |
| 177.64 | A′ | 183.10 | 172.30 | 1.44 ± 0.04 | 2.53 | Pd 53%, Os 47% |
| 177.86 | A″ | 180.75 | 174.99 | 0.77 ± 0.03 | 1.35 | Os 100% |
| 178.12 | A′ | 182.84 | 173.48 | 1.24 ± 0.03 | 2.19 | Os 71%, Pd 29% |
| 178.98 | A′ | 183.47 | 174.54 | 1.19 ± 0.04 | 2.08 | Os 85% |
| 179.47 | A′ | 184.98 | 174.07 | 1.45 ± 0.04 | 2.54 | Pd 54%, Os 46% |
| 180.24 | A′ | 184.77 | 175.79 | 1.19 ± 0.03 | 2.07 | Os 78%, Pd 22% |
| 181.50 | A″ | 184.16 | 178.86 | 0.70 ± 0.03 | 1.22 | Os 100% |
| 183.33 | A′ | 189.20 | 177.56 | 1.55 ± 0.04 | 2.65 | Os 53%, Pd 47% |
| 183.51 | A″ | 186.42 | 180.61 | 0.77 ± 0.03 | 1.32 | Os 99% |
| 183.64 | A″ | 186.53 | 180.76 | 0.77 ± 0.03 | 1.31 | Os 99% |
| 183.77 | A′ | 189.29 | 178.38 | 1.45 ± 0.04 | 2.47 | Os 62%, Pd 38% |
| 185.11 | A′ | 189.68 | 180.61 | 1.21 ± 0.03 | 2.04 | Os 83%, Pd 17% |
| 185.99 | A″ | 188.77 | 183.22 | 0.74 ± 0.03 | 1.24 | Os 100% |
| 186.55 | A″ | 189.34 | 183.79 | 0.74 ± 0.03 | 1.24 | Os 99% |
| 187.05 | A′ | 192.17 | 182.01 | 1.35 ± 0.04 | 2.26 | Os 66%, Pd 34% |
| 188.22 | A′ | 194.55 | 182.04 | 1.66 ± 0.04 | 2.77 | Pd 53%, Os 47% |
| 189.00 | A′ | 194.34 | 183.74 | 1.41 ± 0.04 | 2.34 | Os 74%, Pd 26% |
| 189.15 | A′ | 194.15 | 184.23 | 1.32 ± 0.04 | 2.19 | Os 70%, Pd 30% |
| 189.59 | A″ | 192.40 | 186.80 | 0.75 ± 0.03 | 1.23 | Os 100% |
| 190.53 | A′ | 195.83 | 185.31 | 1.40 ± 0.04 | 2.30 | Os 72%, Pd 28% |
| 190.56 | A″ | 193.37 | 187.76 | 0.75 ± 0.03 | 1.23 | Os 100% |
| 191.94 | A′ | 197.42 | 186.56 | 1.44 ± 0.04 | 2.36 | Os 74%, Pd 26% |
| 192.38 | A′ | 197.55 | 187.30 | 1.36 ± 0.04 | 2.22 | Os 70%, Pd 30% |
| 193.57 | A′ | 200.09 | 187.19 | 1.71 ± 0.04 | 2.78 | Os 53%, Pd 47% |
| 196.32 | A′ | 201.08 | 191.62 | 1.26 ± 0.04 | 2.01 | Os 87% |
| 197.48 | A′ | 203.40 | 191.69 | 1.56 ± 0.04 | 2.47 | Os 64%, Pd 36% |
| 197.74 | A′ | 203.97 | 191.64 | 1.64 ± 0.04 | 2.60 | Os 57%, Pd 43% |
| 198.71 | A′ | 204.05 | 193.48 | 1.41 ± 0.04 | 2.22 | Os 71%, Pd 29% |
| 199.42 | A′ | 205.16 | 193.80 | 1.51 ± 0.04 | 2.38 | Os 66%, Pd 34% |
| 200.84 | A′ | 206.16 | 195.62 | 1.40 ± 0.04 | 2.19 | Os 70%, Pd 30% |
| 202.15 | A′ | 207.67 | 196.73 | 1.46 ± 0.04 | 2.26 | Os 75%, Pd 25% |
| 204.57 | A′ | 210.36 | 198.87 | 1.53 ± 0.04 | 2.34 | Os 76%, Pd 24% |
| 205.72 | A′ | 214.65 | 197.00 | 2.35 ± 0.05 | 3.58 | Pd 76%, Os 24% |
| 206.36 | A′ | 211.94 | 200.86 | 1.47 ± 0.04 | 2.24 | Os 69%, Pd 31% |
| 207.48 | A′ | 214.83 | 200.28 | 1.94 ± 0.05 | 2.92 | Pd 52%, Os 48% |
| 208.15 | A′ | 213.18 | 203.18 | 1.33 ± 0.04 | 2.00 | Os 88% |
| 208.78 | A′ | 214.97 | 202.71 | 1.63 ± 0.04 | 2.45 | Os 64%, Pd 36% |
| 210.83 | A′ | 216.15 | 205.58 | 1.41 ± 0.04 | 2.09 | Os 76%, Pd 24% |
| 211.73 | A′ | 217.19 | 206.34 | 1.44 ± 0.04 | 2.14 | Os 70%, Pd 30% |
| 212.00 | A′ | 217.98 | 206.14 | 1.57 ± 0.04 | 2.33 | Os 68%, Pd 32% |
| 213.21 | A′ | 218.38 | 208.10 | 1.37 ± 0.04 | 2.01 | Os 81%, Pd 19% |
| 213.68 | A′ | 218.99 | 208.44 | 1.40 ± 0.04 | 2.06 | Os 72%, Pd 28% |
| 215.90 | A′ | 220.64 | 211.21 | 1.25 ± 0.04 | 1.82 | Os 95% |
| 217.30 | A′ | 222.99 | 211.70 | 1.50 ± 0.04 | 2.17 | Os 74%, Pd 26% |
| 217.79 | A′ | 222.63 | 213.00 | 1.28 ± 0.04 | 1.84 | Os 91% |
| 218.00 | A′ | 222.87 | 213.19 | 1.29 ± 0.04 | 1.85 | Os 91% |
| 218.44 | A′ | 223.17 | 213.74 | 1.25 ± 0.04 | 1.80 | Os 97% |
| 219.97 | A′ | 224.84 | 215.15 | 1.29 ± 0.04 | 1.83 | Os 84%, Pd 16% |
| 220.27 | A′ | 225.10 | 215.50 | 1.28 ± 0.04 | 1.82 | Os 87% |
| 220.89 | A′ | 225.82 | 216.02 | 1.30 ± 0.04 | 1.85 | Os 83%, Pd 17% |
| 221.38 | A′ | 227.53 | 215.35 | 1.62 ± 0.04 | 2.29 | Pd 51%, Os 49% |
| 221.85 | A′ | 228.29 | 215.54 | 1.70 ± 0.04 | 2.40 | Pd 56%, Os 44% |
| 222.65 | A′ | 229.07 | 216.35 | 1.69 ± 0.04 | 2.38 | Os 69%, Pd 31% |
| 222.90 | A′ | 228.25 | 217.64 | 1.41 ± 0.04 | 1.98 | Os 84%, Pd 16% |
| 223.54 | A′ | 229.74 | 217.46 | 1.63 ± 0.04 | 2.29 | Pd 52%, Os 48% |
| 224.27 | A′ | 230.84 | 217.83 | 1.73 ± 0.04 | 2.42 | Os 53%, Pd 47% |
| 226.20 | A′ | 230.97 | 221.48 | 1.26 ± 0.04 | 1.75 | Os 86% |
| 227.05 | A′ | 233.54 | 220.69 | 1.71 ± 0.04 | 2.36 | Pd 59%, Os 41% |
| 229.57 | A′ | 236.55 | 222.72 | 1.84 ± 0.05 | 2.51 | Pd 65%, Os 35% |
| 230.94 | A′ | 237.43 | 224.56 | 1.71 ± 0.05 | 2.32 | Pd 62%, Os 38% |
| 232.26 | A′ | 239.72 | 224.96 | 1.96 ± 0.05 | 2.65 | Pd 78%, Os 22% |
| 235.94 | A′ | 243.72 | 228.32 | 2.05 ± 0.05 | 2.72 | Pd 78%, Os 22% |
| 239.96 | A′ | 247.33 | 232.73 | 1.94 ± 0.05 | 2.54 | Pd 91% |

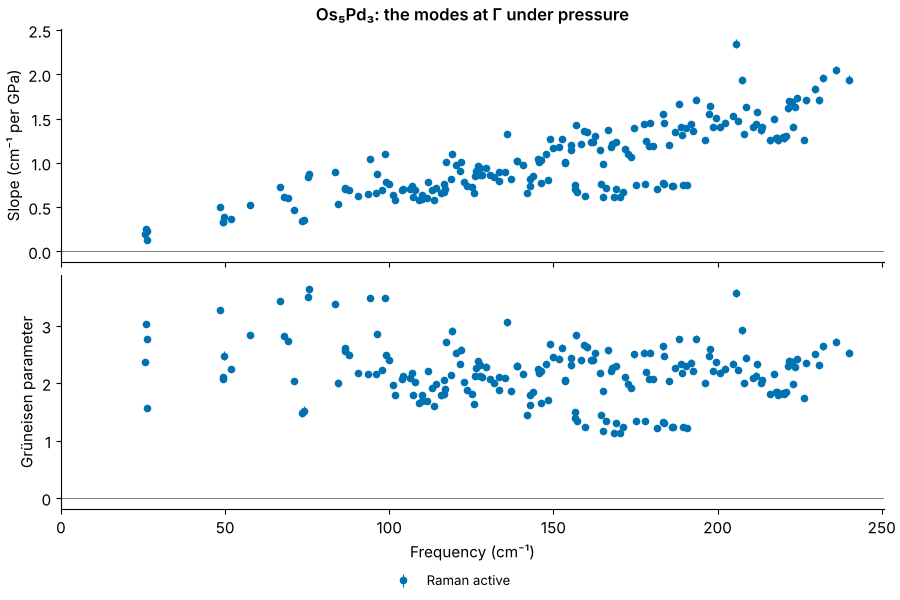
The slope with pressure (top) and the Grüneisen parameter (bottom) of each mode at Γ of polymorph S8 of Os5Pd3. An error bar is half the difference between the slopes from squeezing and from stretching.

The error bars are numerical, and rounded up. They leave out the functional's own error, which is usually the larger, and all effects of temperature.


```
Our DFT code, r²SCAN+rVV10, the stress and forces of a strained cell: 64 atoms (Cm at rest), 14×4×1 k-points, 500 eV, 27 s (median of 12 runs) on one NVIDIA H100 GPU
Our DFT code, r²SCAN+rVV10, the forces in the squeezed cell: 64 atoms (Cm at rest), 13×4×1 k-points, 500 eV, 10 s (median of 257 runs) on one NVIDIA H100 GPU
Our DFT code, r²SCAN+rVV10, the forces in the stretched cell: 64 atoms (Cm at rest), 13×4×1 k-points, 500 eV, 11 s (median of 257 runs) on one NVIDIA H100 GPU
```

## Thermal expansion and heat capacity of polymorph S8

The phonons here are calculated in the learned interatomic potential that was used for the structure search.

A harmonic crystal doesn't expand. A real one does because its frequencies change with strain, so that straining it can lower the phonons' free energy at the cost of some elastic energy. Two routes are taken. The first expands to first order about the static structure, which gives every direction. The second finds the least of the free energy over several volumes, which also gives the bulk modulus against temperature, but it keeps the static shape of the cell at each volume. Neither includes the change of frequency that the phonons' own amplitudes bring.

### Polymorph S8

The structure (Cm, 64 atoms) was taken from DFT and relaxed again in the learned potential, since phonons need a structure at rest in the forces that are used. Its volume went from 14.228 to 14.228 Å³ per atom, a change of 0.0%, and the furthest that an atom moved within the cell was 0.005 Å. The conventional cell is then a = 70.732, b = 2.735 and c = 9.475 Å, with α = 90.0°, β = 96.4° and γ = 90.0°.

The force constants come from moving each of the 64 atoms of the primitive cell by ±0.02 Å along three axes, in a supercell of 3072 atoms whose shortest repeat is 37.9 Å. On a mesh of 22×6×2 wave vectors, which avoids Γ, the frequencies reach 7.17 THz and average 4.86 THz. The lowest is 0.38 THz, so none is imaginary.

The mesh's modes are spread as follows, per atom of the crystal. Each mode is divided among the elements by their shares of its kinetic energy.

| Frequency (THz) | All | Pd | Os |
| --- | --- | --- | --- |
| 0.24 to 0.48 | 0.0009 | 0.0002 | 0.0007 |
| 0.48 to 0.72 | 0.0008 | 0.0003 | 0.0005 |
| 0.72 to 0.96 | 0.0028 | 0.0013 | 0.0015 |
| 0.96 to 1.20 | 0.0046 | 0.0025 | 0.0021 |
| 1.20 to 1.43 | 0.0070 | 0.0036 | 0.0034 |
| 1.43 to 1.67 | 0.0110 | 0.0061 | 0.0049 |
| 1.67 to 1.91 | 0.0167 | 0.0105 | 0.0062 |
| 1.91 to 2.15 | 0.0202 | 0.0121 | 0.0082 |
| 2.15 to 2.39 | 0.0272 | 0.0158 | 0.0114 |
| 2.39 to 2.63 | 0.0353 | 0.0203 | 0.0149 |
| 2.63 to 2.87 | 0.0491 | 0.0283 | 0.0209 |
| 2.87 to 3.11 | 0.0672 | 0.0365 | 0.0308 |
| 3.11 to 3.35 | 0.0884 | 0.0464 | 0.0420 |
| 3.35 to 3.59 | 0.1265 | 0.0597 | 0.0668 |
| 3.59 to 3.83 | 0.1655 | 0.0698 | 0.0957 |
| 3.83 to 4.06 | 0.1992 | 0.0743 | 0.1249 |
| 4.06 to 4.30 | 0.1983 | 0.0726 | 0.1257 |
| 4.30 to 4.54 | 0.1907 | 0.0723 | 0.1184 |
| 4.54 to 4.78 | 0.1861 | 0.0627 | 0.1234 |
| 4.78 to 5.02 | 0.1855 | 0.0542 | 0.1313 |
| 5.02 to 5.26 | 0.1854 | 0.0513 | 0.1341 |
| 5.26 to 5.50 | 0.1882 | 0.0450 | 0.1432 |
| 5.50 to 5.74 | 0.1887 | 0.0432 | 0.1455 |
| 5.74 to 5.98 | 0.1565 | 0.0430 | 0.1135 |
| 5.98 to 6.22 | 0.1675 | 0.0651 | 0.1024 |
| 6.22 to 6.46 | 0.2404 | 0.0878 | 0.1526 |
| 6.46 to 6.69 | 0.1990 | 0.0706 | 0.1284 |
| 6.69 to 6.93 | 0.0713 | 0.0513 | 0.0200 |
| 6.93 to 7.17 | 0.0199 | 0.0182 | 0.0017 |

#### Heat capacity and entropy

With x = hν/kT, a mode adds k·x²eˣ/(eˣ − 1)² to the heat capacity, k[x/(eˣ − 1) − ln(1 − e⁻ˣ)] to the entropy, and hν/2 + kT ln(1 − e⁻ˣ) to the free energy. These are averaged over the mesh, and given per atom. The mean square frequency is 25.16 THz², which corresponds to a Debye temperature of (h/k)·√(5⟨ν²⟩/3) = 311 K.

| T (K) | Free energy (meV) | Energy (meV) | Entropy (k) | Cv (k) | Cv (J/(g K)) |
| --- | --- | --- | --- | --- | --- |
| 0 | 30.16 | 30.16 | 0.0000 | 0.0000 | 0.0000 |
| 30 | 30.13 | 30.27 | 0.0521 | 0.1827 | 0.0096 |
| 40 | 30.05 | 30.53 | 0.1368 | 0.4321 | 0.0226 |
| 50 | 29.88 | 31.03 | 0.2655 | 0.7370 | 0.0386 |
| 75 | 28.86 | 33.42 | 0.7052 | 1.4486 | 0.0758 |
| 100 | 26.81 | 37.10 | 1.1941 | 1.9372 | 0.1014 |
| 125 | 23.73 | 41.63 | 1.6621 | 2.2460 | 0.1176 |
| 150 | 19.68 | 46.70 | 2.0904 | 2.4442 | 0.1280 |
| 200 | 9.03 | 57.77 | 2.8281 | 2.6673 | 0.1397 |
| 250 | −4.51 | 69.53 | 3.4367 | 2.7806 | 0.1456 |
| 300 | −20.45 | 81.66 | 3.9499 | 2.8451 | 0.1490 |
| 350 | −38.44 | 94.02 | 4.3917 | 2.8850 | 0.1511 |
| 400 | −58.21 | 106.51 | 4.7787 | 2.9114 | 0.1524 |
| 450 | −79.56 | 119.09 | 5.1228 | 2.9297 | 0.1534 |
| 500 | −102.31 | 131.75 | 5.4322 | 2.9429 | 0.1541 |
| 600 | −151.51 | 157.19 | 5.9704 | 2.9601 | 0.1550 |
| 700 | −204.97 | 182.74 | 6.4275 | 2.9706 | 0.1555 |
| 800 | −262.11 | 208.37 | 6.8247 | 2.9775 | 0.1559 |
| 900 | −322.46 | 234.05 | 7.1757 | 2.9822 | 0.1561 |
| 1000 | −385.68 | 259.77 | 7.4901 | 2.9856 | 0.1563 |

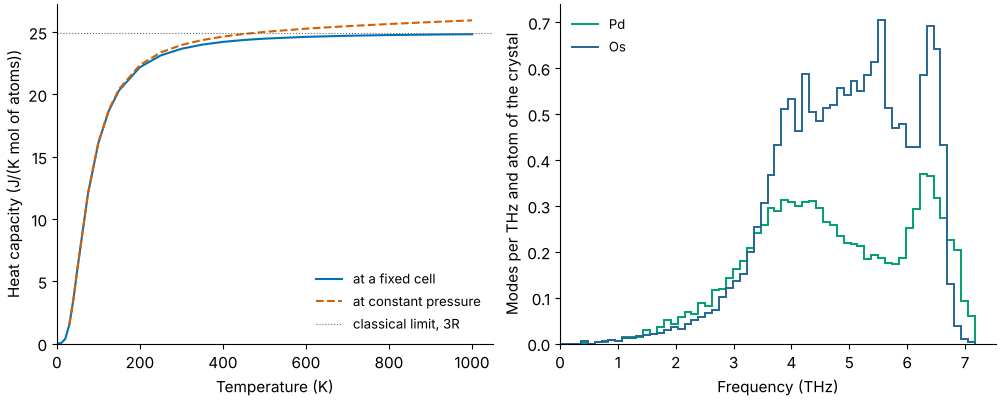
The lattice's heat capacity in S8 (left), and the density of the phonons from which it comes, divided among the elements by their shares of each mode's kinetic energy (right).

#### Stiffness

The cell was strained by ±0.6% in each of the six Voigt directions, with shears as engineering strains, and its atoms were relaxed each time. x, y and z are the Cartesian axes in which the conventional cell's unit vectors are a = (−1.000, 0.000, 0.000), b = (0.000, 1.000, 0.000), c = (0.111, 0.000, −0.994). Stresses are in GPa, and positive in tension.

| Strain | xx | yy | zz | yz | xz | xy | Energy (meV/atom) | Largest shift (Å) |
| --- | --- | --- | --- | --- | --- | --- | --- | --- |
| +xx | 3.000 | 0.920 | 0.978 | 0.000 | 0.099 | 0.000 | 0.811 | 0.027 |
| −xx | −3.206 | −0.981 | −1.039 | 0.000 | −0.090 | 0.000 | 0.847 | 0.025 |
| +yy | 0.938 | 3.336 | 1.184 | 0.000 | 0.063 | 0.000 | 0.901 | 0.014 |
| −yy | −0.962 | −3.554 | −1.222 | 0.000 | −0.065 | 0.000 | 0.939 | 0.014 |
| +zz | 0.994 | 1.168 | 3.268 | 0.000 | −0.208 | 0.000 | 0.881 | 0.020 |
| −zz | −1.023 | −1.239 | −3.444 | 0.000 | 0.229 | 0.000 | 0.912 | 0.021 |
| +yz | 0.000 | −0.008 | −0.025 | 1.137 | 0.004 | 0.032 | 0.305 | 0.011 |
| −yz | 0.000 | −0.008 | −0.025 | −1.137 | 0.004 | −0.032 | 0.305 | 0.011 |
| +xz | 0.067 | 0.058 | −0.220 | 0.000 | 0.659 | 0.000 | 0.178 | 0.038 |
| −xz | −0.123 | −0.069 | 0.216 | 0.000 | −0.652 | 0.000 | 0.176 | 0.039 |
| +xy | −0.023 | −0.003 | −0.008 | 0.032 | −0.014 | 0.597 | 0.162 | 0.040 |
| −xy | −0.023 | −0.003 | −0.008 | −0.032 | −0.014 | −0.597 | 0.161 | 0.040 |

Each column of the stiffness is the difference between two such stresses over 0.012. So C₁₁ = (3.000 − (−3.206))/0.012 = 517.1 GPa. Making the matrix symmetric and giving it the relaxed structure's symmetry changes no entry by more than 0.1 GPa.

| C (GPa) | xx | yy | zz | yz | xz | xy |
| --- | --- | --- | --- | --- | --- | --- |
| xx | 517.1 | 158.4 | 168.1 | 0.0 | 15.8 | 0.0 |
| yy | 158.4 | 574.2 | 200.6 | 0.0 | 10.6 | 0.0 |
| zz | 168.1 | 200.6 | 559.3 | 0.0 | −36.4 | 0.0 |
| yz | 0.0 | 0.0 | 0.0 | 189.6 | 0.0 | 5.3 |
| xz | 15.8 | 10.6 | −36.4 | 0.0 | 109.3 | 0.0 |
| xy | 0.0 | 0.0 | 0.0 | 5.3 | 0.0 | 99.5 |

Its least eigenvalue is 99.2 GPa, so it resists every strain. Its inverse is the compliance S, and one over the sum of S's upper left nine entries is the static bulk modulus under even pressure, 299.0 GPa.

#### Grüneisen parameters

The force constants were calculated again in each of the twelve strained cells. A mode with eigenvector e and angular frequency ω then has γᵢ = −⟨e|∂D/∂εᵢ|e⟩/(2ω²) = −∂ln ω/∂εᵢ, where D is the dynamical matrix, and its volume parameter is the mean of γ along x, y and z. The optical modes at Γ are these. Each tensor is given the relaxed structure's symmetry, since a supercell can have less. Modes within 0.005 THz share their mean.

| Mode | THz | Mostly | γ xx | γ yy | γ zz | γ volume |
| --- | --- | --- | --- | --- | --- | --- |
| 4 | 0.76 | Os 70% | 3.60 | 0.76 | 0.73 | 1.70 |
| 5 | 0.76 | Os 70% | 3.60 | 0.76 | 0.73 | 1.70 |
| 6 | 0.79 | Pd 74% | 5.69 | 0.87 | 1.09 | 2.55 |
| 7 | 0.80 | Pd 74% | 5.69 | 0.87 | 1.09 | 2.55 |
| 8 | 1.47 | Os 57% | 4.53 | 0.81 | 0.82 | 2.05 |
| 9 | 1.48 | Os 53% | 4.53 | 0.81 | 0.82 | 2.05 |
| 10 | 1.50 | Pd 56% | 5.13 | 0.96 | 0.77 | 2.29 |
| 11 | 1.50 | Pd 61% | 4.81 | 0.89 | 1.37 | 2.36 |
| 12 | 1.52 | Os 79% | 4.07 | 1.12 | 1.17 | 2.12 |
| 13 | 1.71 | Pd 66% | 4.75 | 1.19 | 1.30 | 2.41 |
| 14 | 2.08 | Pd 67% | 6.48 | 0.85 | 0.63 | 2.65 |
| 15 | 2.09 | Pd 65% | 5.05 | 1.18 | 1.60 | 2.61 |
| 16 | 2.14 | Os 56% | 4.57 | 0.97 | 0.95 | 2.16 |
| 17 | 2.15 | Os 60% | 3.92 | 0.92 | 1.04 | 1.96 |
| 18 | 2.34 | Pd 95% | 3.09 | 1.17 | 3.10 | 2.45 |
| 19 | 2.34 | Pd 90% | 3.09 | 1.17 | 3.10 | 2.45 |
| 20 | 2.36 | Pd 99% | −0.94 | 1.21 | 5.27 | 1.85 |
| 21 | 2.37 | Pd 90% | 7.20 | 1.10 | 0.73 | 3.01 |
| 22 | 2.59 | Pd 68% | 1.15 | 1.15 | 3.93 | 2.08 |
| 23 | 2.60 | Pd 52% | 5.19 | 1.18 | 1.08 | 2.48 |
| 24 | 2.64 | Pd 72% | 4.03 | 1.00 | 2.21 | 2.41 |
| 25 | 2.67 | Pd 62% | 4.94 | 1.10 | 1.57 | 2.54 |
| 26 | 2.67 | Pd 67% | 4.94 | 1.10 | 1.57 | 2.54 |
| 27 | 2.71 | Pd 79% | 1.15 | 1.11 | 3.88 | 2.04 |
| 28 | 2.84 | Pd 55% | 1.00 | 1.39 | 3.76 | 2.05 |
| 29 | 2.87 | Pd 51% | 4.32 | 0.90 | 1.38 | 2.20 |
| 30 | 2.91 | Os 58% | 3.65 | 0.85 | 1.41 | 1.97 |
| 31 | 2.93 | Os 52% | 0.62 | 1.45 | 3.93 | 2.00 |
| 32 | 2.95 | Os 71% | 4.28 | 1.16 | 1.34 | 2.26 |
| 33 | 2.99 | Pd 58% | 5.62 | 1.07 | 1.64 | 2.78 |
| 34 | 2.99 | Pd 78% | 5.62 | 1.07 | 1.64 | 2.78 |
| 35 | 3.04 | Os 51% | 3.74 | 1.08 | 2.22 | 2.35 |
| 36 | 3.04 | Pd 60% | 3.74 | 1.08 | 2.22 | 2.35 |
| 37 | 3.08 | Os 70% | 1.17 | 1.47 | 3.25 | 1.96 |
| 38 | 3.10 | Os 70% | 2.97 | 0.86 | 1.69 | 1.84 |
| 39 | 3.16 | Os 66% | 1.94 | 1.33 | 2.31 | 1.86 |
| 40 | 3.18 | Os 76% | 2.50 | 1.08 | 2.04 | 1.87 |
| 41 | 3.18 | Os 50% | 2.50 | 1.08 | 2.04 | 1.87 |
| 42 | 3.19 | Os 80% | 2.50 | 1.08 | 2.04 | 1.87 |
| 43 | 3.22 | Os 54% | 1.33 | 1.36 | 3.39 | 2.03 |
| 44 | 3.26 | Os 82% | 2.37 | 0.70 | 1.58 | 1.55 |
| 45 | 3.28 | Os 87% | 2.34 | 0.63 | 1.34 | 1.44 |
| 46 | 3.30 | Os 86% | −0.05 | 2.56 | 3.56 | 2.02 |
| 47 | 3.35 | Os 75% | 0.25 | 2.11 | 3.75 | 2.04 |
| 48 | 3.38 | Os 67% | 2.45 | 0.99 | 2.51 | 1.98 |
| 49 | 3.39 | Pd 66% | 2.31 | 1.34 | 3.53 | 2.40 |
| 50 | 3.40 | Os 74% | 0.94 | 1.81 | 3.27 | 2.01 |
| 51 | 3.42 | Os 69% | 2.37 | 1.03 | 2.54 | 1.98 |
| 52 | 3.47 | Os 61% | 2.63 | 1.02 | 2.54 | 2.06 |
| 53 | 3.48 | Os 79% | 1.80 | 0.87 | 2.63 | 1.77 |
| 54 | 3.52 | Pd 52% | 1.52 | 1.29 | 3.33 | 2.05 |
| 55 | 3.54 | Pd 66% | −0.09 | 1.50 | 4.46 | 1.96 |
| 56 | 3.55 | Pd 56% | 3.43 | 1.32 | 2.41 | 2.39 |
| 57 | 3.55 | Pd 70% | 3.43 | 1.32 | 2.41 | 2.39 |
| 58 | 3.58 | Os 58% | 0.69 | 2.00 | 3.75 | 2.15 |
| 59 | 3.62 | Os 79% | 2.66 | 0.74 | 1.70 | 1.70 |
| 60 | 3.65 | Os 88% | 1.71 | 1.20 | 1.25 | 1.39 |
| 61 | 3.70 | Pd 67% | 2.67 | 1.25 | 3.12 | 2.35 |
| 62 | 3.72 | Os 71% | 2.43 | 1.35 | 3.73 | 2.50 |
| 63 | 3.75 | Os 59% | 2.29 | 1.15 | 2.67 | 2.04 |
| 64 | 3.75 | Os 76% | 2.29 | 1.15 | 2.67 | 2.04 |
| 65 | 3.81 | Pd 65% | 1.24 | 1.41 | 3.85 | 2.17 |
| 66 | 3.83 | Pd 53% | 2.68 | 1.31 | 3.37 | 2.46 |
| 67 | 3.83 | Pd 81% | 2.68 | 1.31 | 3.37 | 2.46 |
| 68 | 3.85 | Pd 60% | 2.22 | 1.31 | 3.35 | 2.30 |
| 69 | 3.86 | Os 66% | 1.78 | 1.21 | 3.53 | 2.17 |
| 70 | 3.87 | Os 68% | 1.07 | 1.75 | 3.18 | 2.00 |
| 71 | 3.90 | Os 82% | 1.76 | 1.14 | 3.41 | 2.10 |
| 72 | 3.92 | Os 75% | 2.07 | 1.12 | 2.80 | 1.99 |
| 73 | 3.97 | Pd 58% | 2.32 | 1.27 | 2.99 | 2.19 |
| 74 | 3.99 | Os 54% | 2.09 | 1.26 | 2.52 | 1.96 |
| 75 | 4.00 | Os 93% | 1.54 | 1.24 | 3.71 | 2.16 |
| 76 | 4.01 | Os 65% | 1.99 | 1.16 | 3.08 | 2.08 |
| 77 | 4.12 | Pd 61% | 2.47 | 1.15 | 2.71 | 2.11 |
| 78 | 4.12 | Os 64% | 2.47 | 1.15 | 2.71 | 2.11 |
| 79 | 4.16 | Os 93% | 1.79 | 1.11 | 0.84 | 1.25 |
| 80 | 4.17 | Os 64% | 3.40 | 0.95 | 1.88 | 2.08 |
| 81 | 4.19 | Os 60% | 1.38 | 1.47 | 3.14 | 1.99 |
| 82 | 4.21 | Os 76% | 2.11 | 1.09 | 2.56 | 1.92 |
| 83 | 4.24 | Os 58% | 1.92 | 1.33 | 3.10 | 2.12 |
| 84 | 4.25 | Os 90% | 1.29 | 1.33 | 2.16 | 1.59 |
| 85 | 4.26 | Os 83% | 2.34 | 1.21 | 2.65 | 2.07 |
| 86 | 4.28 | Os 86% | 1.39 | 1.28 | 2.12 | 1.59 |
| 87 | 4.31 | Os 67% | 3.36 | 1.24 | 1.96 | 2.19 |
| 88 | 4.32 | Os 70% | 2.14 | 1.23 | 3.03 | 2.13 |
| 89 | 4.39 | Os 65% | 2.57 | 1.36 | 2.61 | 2.18 |
| 90 | 4.41 | Pd 59% | 1.93 | 1.33 | 3.20 | 2.15 |
| 91 | 4.47 | Os 63% | 2.08 | 1.31 | 2.77 | 2.06 |
| 92 | 4.48 | Pd 54% | 3.65 | 1.40 | 2.02 | 2.35 |
| 93 | 4.49 | Pd 62% | 2.14 | 1.26 | 3.28 | 2.23 |
| 94 | 4.52 | Os 63% | 2.76 | 1.18 | 2.69 | 2.21 |
| 95 | 4.56 | Os 92% | 1.62 | 1.19 | 1.38 | 1.39 |
| 96 | 4.58 | Os 83% | 2.35 | 1.03 | 2.24 | 1.87 |
| 97 | 4.59 | Os 68% | 2.35 | 1.03 | 2.24 | 1.87 |
| 98 | 4.60 | Os 87% | 1.46 | 1.25 | 1.82 | 1.51 |
| 99 | 4.61 | Os 79% | 2.39 | 1.11 | 2.63 | 2.04 |
| 100 | 4.64 | Os 91% | 1.90 | 1.20 | 2.08 | 1.73 |
| 101 | 4.64 | Os 63% | 1.90 | 1.20 | 2.08 | 1.73 |
| 102 | 4.67 | Os 86% | 1.46 | 1.48 | 2.30 | 1.75 |
| 103 | 4.68 | Pd 93% | 3.07 | 1.15 | 3.87 | 2.70 |
| 104 | 4.70 | Pd 69% | 1.83 | 1.89 | 3.71 | 2.48 |
| 105 | 4.74 | Os 64% | 3.17 | 1.05 | 2.14 | 2.12 |
| 106 | 4.77 | Os 50% | 2.15 | 1.59 | 3.17 | 2.30 |
| 107 | 4.80 | Os 75% | 1.99 | 1.06 | 1.43 | 1.49 |
| 108 | 4.80 | Os 97% | 1.99 | 1.06 | 1.43 | 1.49 |
| 109 | 4.83 | Pd 68% | 3.11 | 1.63 | 2.95 | 2.57 |
| 110 | 4.85 | Pd 70% | 2.14 | 1.76 | 3.47 | 2.46 |
| 111 | 4.87 | Os 85% | 2.80 | 1.27 | 2.17 | 2.08 |
| 112 | 4.87 | Pd 54% | 2.77 | 1.51 | 2.78 | 2.35 |
| 113 | 4.91 | Os 64% | 1.91 | 1.29 | 1.90 | 1.70 |
| 114 | 4.92 | Os 98% | 1.91 | 1.29 | 1.90 | 1.70 |
| 115 | 4.94 | Os 69% | 2.52 | 1.00 | 2.07 | 1.86 |
| 116 | 4.96 | Os 63% | 2.40 | 1.19 | 2.39 | 1.99 |
| 117 | 4.96 | Os 98% | 1.76 | 1.13 | 2.01 | 1.63 |
| 118 | 4.97 | Os 75% | 1.76 | 1.13 | 2.01 | 1.63 |
| 119 | 4.99 | Os 99% | 1.49 | 1.24 | 1.41 | 1.38 |
| 120 | 4.99 | Os 99% | 1.49 | 1.24 | 1.41 | 1.38 |
| 121 | 5.01 | Os 59% | 2.55 | 1.35 | 2.74 | 2.21 |
| 122 | 5.02 | Pd 56% | 1.98 | 1.68 | 3.66 | 2.44 |
| 123 | 5.05 | Os 60% | 2.07 | 1.63 | 3.30 | 2.34 |
| 124 | 5.10 | Os 77% | 2.27 | 1.33 | 3.02 | 2.21 |
| 125 | 5.12 | Os 53% | 2.02 | 1.46 | 3.18 | 2.22 |
| 126 | 5.14 | Os 87% | 1.74 | 1.31 | 3.22 | 2.09 |
| 127 | 5.16 | Os 88% | 1.71 | 1.29 | 2.91 | 1.97 |
| 128 | 5.22 | Os 99% | 2.67 | 1.27 | 1.70 | 1.88 |
| 129 | 5.22 | Os 61% | 2.67 | 1.27 | 1.70 | 1.88 |
| 130 | 5.25 | Os 99% | 1.42 | 1.16 | 1.58 | 1.39 |
| 131 | 5.28 | Os 77% | 2.74 | 1.19 | 2.18 | 2.04 |
| 132 | 5.29 | Os 100% | 1.35 | 1.17 | 1.64 | 1.39 |
| 133 | 5.30 | Os 54% | 2.73 | 1.42 | 2.78 | 2.31 |
| 134 | 5.32 | Os 55% | 2.66 | 1.42 | 2.59 | 2.22 |
| 135 | 5.35 | Os 55% | 2.34 | 1.46 | 3.10 | 2.30 |
| 136 | 5.36 | Os 88% | 2.07 | 1.34 | 3.20 | 2.20 |
| 137 | 5.41 | Os 99% | 1.44 | 1.16 | 1.45 | 1.35 |
| 138 | 5.42 | Os 99% | 1.47 | 1.15 | 1.44 | 1.35 |
| 139 | 5.43 | Os 100% | 1.55 | 1.16 | 1.61 | 1.44 |
| 140 | 5.47 | Os 86% | 2.30 | 1.29 | 2.54 | 2.04 |
| 141 | 5.49 | Os 89% | 1.88 | 1.19 | 2.82 | 1.96 |
| 142 | 5.51 | Os 61% | 2.84 | 1.51 | 2.68 | 2.34 |
| 143 | 5.52 | Os 100% | 1.47 | 1.14 | 1.27 | 1.29 |
| 144 | 5.53 | Os 100% | 1.59 | 1.14 | 1.45 | 1.39 |
| 145 | 5.53 | Os 100% | 1.59 | 1.14 | 1.45 | 1.39 |
| 146 | 5.62 | Os 68% | 2.60 | 1.25 | 2.48 | 2.11 |
| 147 | 5.63 | Os 58% | 3.02 | 1.44 | 2.77 | 2.41 |
| 148 | 5.65 | Os 69% | 3.06 | 1.21 | 2.59 | 2.29 |
| 149 | 5.69 | Os 70% | 2.94 | 1.20 | 2.68 | 2.28 |
| 150 | 5.72 | Os 60% | 2.80 | 1.40 | 2.85 | 2.35 |
| 151 | 5.75 | Os 64% | 3.62 | 1.25 | 2.14 | 2.34 |
| 152 | 5.78 | Os 73% | 3.05 | 1.17 | 2.71 | 2.31 |
| 153 | 5.82 | Pd 53% | 4.57 | 1.37 | 1.76 | 2.57 |
| 154 | 5.86 | Os 89% | 2.36 | 1.10 | 2.31 | 1.92 |
| 155 | 5.88 | Os 88% | 2.21 | 1.07 | 2.31 | 1.86 |
| 156 | 5.90 | Os 71% | 3.00 | 1.31 | 2.27 | 2.20 |
| 157 | 5.94 | Os 62% | 3.52 | 1.26 | 2.11 | 2.30 |
| 158 | 5.99 | Os 55% | 3.47 | 1.41 | 2.41 | 2.43 |
| 159 | 6.02 | Pd 55% | 4.19 | 1.35 | 2.39 | 2.64 |
| 160 | 6.06 | Os 79% | 2.94 | 1.06 | 2.34 | 2.11 |
| 161 | 6.13 | Os 85% | 3.19 | 0.98 | 1.72 | 1.96 |
| 162 | 6.15 | Os 73% | 3.48 | 1.11 | 1.83 | 2.14 |
| 163 | 6.18 | Os 74% | 3.21 | 1.15 | 2.23 | 2.20 |
| 164 | 6.21 | Os 80% | 3.19 | 1.09 | 2.09 | 2.13 |
| 165 | 6.25 | Pd 53% | 4.25 | 1.53 | 2.22 | 2.67 |
| 166 | 6.28 | Os 59% | 3.85 | 1.38 | 2.12 | 2.45 |
| 167 | 6.29 | Os 88% | 3.22 | 0.83 | 1.85 | 1.97 |
| 168 | 6.31 | Os 51% | 4.60 | 1.37 | 1.71 | 2.56 |
| 169 | 6.32 | Os 57% | 3.33 | 1.30 | 2.34 | 2.32 |
| 170 | 6.34 | Os 65% | 4.13 | 1.17 | 1.62 | 2.31 |
| 171 | 6.38 | Os 87% | 2.90 | 0.93 | 1.91 | 1.92 |
| 172 | 6.40 | Os 74% | 2.04 | 1.20 | 2.74 | 1.99 |
| 173 | 6.44 | Os 66% | 3.30 | 1.15 | 2.01 | 2.15 |
| 174 | 6.45 | Os 90% | 2.66 | 0.84 | 1.90 | 1.80 |
| 175 | 6.48 | Os 82% | 2.48 | 0.99 | 2.13 | 1.87 |
| 176 | 6.50 | Os 94% | 2.63 | 0.80 | 2.03 | 1.82 |
| 177 | 6.50 | Os 95% | 2.48 | 0.83 | 2.10 | 1.80 |
| 178 | 6.53 | Os 94% | 2.36 | 0.82 | 2.07 | 1.75 |
| 179 | 6.54 | Os 87% | 2.34 | 1.03 | 2.25 | 1.87 |
| 180 | 6.57 | Os 94% | 2.39 | 0.82 | 1.91 | 1.71 |
| 181 | 6.59 | Os 87% | 2.50 | 0.91 | 1.89 | 1.77 |
| 182 | 6.61 | Os 68% | 2.29 | 1.29 | 2.60 | 2.06 |
| 183 | 6.65 | Os 74% | 3.04 | 1.12 | 1.76 | 1.98 |
| 184 | 6.69 | Pd 79% | 2.97 | 1.89 | 2.99 | 2.61 |
| 185 | 6.71 | Pd 79% | 2.79 | 1.88 | 3.04 | 2.57 |
| 186 | 6.73 | Os 60% | 4.08 | 1.33 | 1.56 | 2.32 |
| 187 | 6.79 | Pd 75% | 3.39 | 1.76 | 2.56 | 2.57 |
| 188 | 6.88 | Pd 75% | 3.17 | 1.68 | 2.67 | 2.51 |
| 189 | 6.89 | Pd 87% | 3.89 | 1.91 | 2.77 | 2.86 |
| 190 | 6.94 | Pd 85% | 3.27 | 1.84 | 2.85 | 2.65 |
| 191 | 7.06 | Pd 90% | 3.80 | 1.85 | 2.67 | 2.77 |
| 192 | 7.17 | Pd 94% | 2.73 | 1.83 | 3.09 | 2.55 |

Over the whole mesh, with the branches numbered by frequency at each wave vector:

| Branch | Range (THz) | Mean γ | Its standard deviation | Heat capacity at 300 K (k) | Mostly |
| --- | --- | --- | --- | --- | --- |
| 1 | 0.38 to 2.94 | 2.48 | 0.72 | 0.990 | Pd 74% |
| 2 | 0.41 to 3.17 | 2.48 | 0.55 | 0.989 | Pd 65% |
| 3 | 0.69 to 3.28 | 2.36 | 0.41 | 0.988 | Pd 63% |
| 4 | 0.70 to 3.35 | 2.21 | 0.38 | 0.987 | Pd 61% |
| 5 | 0.84 to 3.40 | 2.17 | 0.29 | 0.986 | Pd 57% |
| 6 | 0.99 to 3.43 | 2.20 | 0.31 | 0.985 | Pd 56% |
| 7 | 1.04 to 3.46 | 2.17 | 0.20 | 0.984 | Pd 51% |
| 8 | 1.23 to 3.49 | 2.22 | 0.25 | 0.984 | Pd 53% |
| 9 | 1.37 to 3.52 | 2.21 | 0.25 | 0.983 | Pd 53% |
| 10 | 1.42 to 3.57 | 2.19 | 0.21 | 0.982 | Os 51% |
| 11 | 1.65 to 3.61 | 2.19 | 0.21 | 0.982 | Os 50% |
| 12 | 1.70 to 3.65 | 2.18 | 0.23 | 0.981 | Os 50% |
| 13 | 1.97 to 3.67 | 2.24 | 0.23 | 0.981 | Os 50% |
| 14 | 1.99 to 3.69 | 2.23 | 0.21 | 0.980 | Pd 53% |
| 15 | 2.07 to 3.71 | 2.18 | 0.20 | 0.980 | Os 54% |
| 16 | 2.15 to 3.75 | 2.21 | 0.16 | 0.979 | Os 51% |
| 17 | 2.24 to 3.78 | 2.23 | 0.20 | 0.979 | Os 50% |
| 18 | 2.27 to 3.78 | 2.17 | 0.20 | 0.978 | Os 53% |
| 19 | 2.30 to 3.80 | 2.18 | 0.16 | 0.978 | Os 53% |
| 20 | 2.38 to 3.83 | 2.18 | 0.19 | 0.977 | Os 53% |
| 21 | 2.45 to 3.83 | 2.16 | 0.19 | 0.977 | Os 55% |
| 22 | 2.49 to 3.86 | 2.19 | 0.16 | 0.976 | Os 54% |
| 23 | 2.54 to 3.89 | 2.20 | 0.15 | 0.976 | Os 54% |
| 24 | 2.57 to 3.89 | 2.18 | 0.17 | 0.976 | Os 55% |
| 25 | 2.64 to 3.91 | 2.20 | 0.18 | 0.975 | Os 55% |
| 26 | 2.71 to 3.92 | 2.19 | 0.21 | 0.975 | Os 56% |
| 27 | 2.73 to 3.94 | 2.25 | 0.18 | 0.974 | Os 52% |
| 28 | 2.74 to 3.94 | 2.21 | 0.15 | 0.974 | Os 55% |
| 29 | 2.80 to 3.96 | 2.20 | 0.16 | 0.974 | Os 55% |
| 30 | 2.83 to 3.98 | 2.19 | 0.16 | 0.973 | Os 57% |
| 31 | 2.87 to 3.99 | 2.20 | 0.16 | 0.973 | Os 56% |
| 32 | 2.89 to 4.01 | 2.20 | 0.20 | 0.973 | Os 57% |
| 33 | 2.91 to 4.02 | 2.24 | 0.23 | 0.972 | Os 55% |
| 34 | 2.95 to 4.04 | 2.22 | 0.20 | 0.972 | Os 55% |
| 35 | 2.98 to 4.06 | 2.23 | 0.19 | 0.972 | Os 54% |
| 36 | 3.04 to 4.09 | 2.23 | 0.20 | 0.971 | Os 54% |
| 37 | 3.07 to 4.09 | 2.23 | 0.21 | 0.971 | Os 53% |
| 38 | 3.08 to 4.12 | 2.19 | 0.16 | 0.970 | Os 57% |
| 39 | 3.14 to 4.13 | 2.20 | 0.15 | 0.970 | Os 55% |
| 40 | 3.18 to 4.15 | 2.20 | 0.17 | 0.970 | Os 55% |
| 41 | 3.19 to 4.17 | 2.21 | 0.19 | 0.969 | Os 56% |
| 42 | 3.20 to 4.18 | 2.18 | 0.16 | 0.969 | Os 57% |
| 43 | 3.24 to 4.20 | 2.16 | 0.16 | 0.969 | Os 59% |
| 44 | 3.28 to 4.21 | 2.15 | 0.14 | 0.968 | Os 60% |
| 45 | 3.31 to 4.23 | 2.16 | 0.16 | 0.968 | Os 58% |
| 46 | 3.33 to 4.24 | 2.15 | 0.12 | 0.968 | Os 61% |
| 47 | 3.35 to 4.26 | 2.15 | 0.13 | 0.968 | Os 62% |
| 48 | 3.38 to 4.27 | 2.11 | 0.13 | 0.967 | Os 63% |
| 49 | 3.41 to 4.28 | 2.11 | 0.15 | 0.967 | Os 63% |
| 50 | 3.42 to 4.30 | 2.15 | 0.13 | 0.967 | Os 60% |
| 51 | 3.45 to 4.31 | 2.13 | 0.13 | 0.966 | Os 61% |
| 52 | 3.47 to 4.34 | 2.16 | 0.13 | 0.966 | Os 59% |
| 53 | 3.49 to 4.35 | 2.17 | 0.14 | 0.966 | Os 59% |
| 54 | 3.52 to 4.37 | 2.20 | 0.16 | 0.965 | Os 57% |
| 55 | 3.53 to 4.38 | 2.17 | 0.12 | 0.965 | Os 58% |
| 56 | 3.54 to 4.40 | 2.14 | 0.12 | 0.965 | Os 61% |
| 57 | 3.59 to 4.41 | 2.15 | 0.14 | 0.964 | Os 61% |
| 58 | 3.61 to 4.42 | 2.15 | 0.14 | 0.964 | Os 60% |
| 59 | 3.63 to 4.44 | 2.11 | 0.15 | 0.964 | Os 63% |
| 60 | 3.65 to 4.45 | 2.12 | 0.15 | 0.964 | Os 63% |
| 61 | 3.68 to 4.47 | 2.11 | 0.14 | 0.963 | Os 65% |
| 62 | 3.70 to 4.50 | 2.10 | 0.19 | 0.963 | Os 63% |
| 63 | 3.71 to 4.52 | 2.13 | 0.17 | 0.963 | Os 61% |
| 64 | 3.74 to 4.54 | 2.13 | 0.17 | 0.962 | Os 62% |
| 65 | 3.76 to 4.55 | 2.11 | 0.16 | 0.962 | Os 65% |
| 66 | 3.78 to 4.57 | 2.07 | 0.14 | 0.962 | Os 67% |
| 67 | 3.81 to 4.58 | 2.11 | 0.17 | 0.961 | Os 63% |
| 68 | 3.83 to 4.59 | 2.12 | 0.14 | 0.961 | Os 63% |
| 69 | 3.84 to 4.62 | 2.13 | 0.13 | 0.961 | Os 62% |
| 70 | 3.86 to 4.63 | 2.09 | 0.12 | 0.960 | Os 65% |
| 71 | 3.89 to 4.65 | 2.09 | 0.14 | 0.960 | Os 66% |
| 72 | 3.91 to 4.68 | 2.10 | 0.17 | 0.960 | Os 64% |
| 73 | 3.92 to 4.69 | 2.10 | 0.16 | 0.959 | Os 65% |
| 74 | 3.94 to 4.71 | 2.10 | 0.15 | 0.959 | Os 66% |
| 75 | 3.95 to 4.73 | 2.10 | 0.16 | 0.959 | Os 64% |
| 76 | 3.98 to 4.75 | 2.09 | 0.18 | 0.958 | Os 66% |
| 77 | 3.99 to 4.77 | 2.13 | 0.16 | 0.958 | Os 64% |
| 78 | 4.02 to 4.79 | 2.11 | 0.19 | 0.957 | Os 63% |
| 79 | 4.04 to 4.81 | 2.12 | 0.17 | 0.957 | Os 64% |
| 80 | 4.06 to 4.84 | 2.11 | 0.18 | 0.957 | Os 65% |
| 81 | 4.08 to 4.86 | 2.08 | 0.20 | 0.956 | Os 67% |
| 82 | 4.09 to 4.88 | 2.03 | 0.22 | 0.956 | Os 71% |
| 83 | 4.10 to 4.90 | 2.06 | 0.21 | 0.955 | Os 68% |
| 84 | 4.12 to 4.92 | 2.05 | 0.19 | 0.955 | Os 68% |
| 85 | 4.14 to 4.94 | 2.06 | 0.17 | 0.955 | Os 69% |
| 86 | 4.17 to 4.96 | 2.09 | 0.18 | 0.954 | Os 68% |
| 87 | 4.19 to 5.00 | 2.11 | 0.19 | 0.954 | Os 65% |
| 88 | 4.21 to 5.01 | 2.07 | 0.14 | 0.954 | Os 69% |
| 89 | 4.25 to 5.03 | 2.10 | 0.15 | 0.953 | Os 66% |
| 90 | 4.27 to 5.07 | 2.08 | 0.13 | 0.953 | Os 68% |
| 91 | 4.30 to 5.09 | 2.11 | 0.16 | 0.952 | Os 66% |
| 92 | 4.30 to 5.11 | 2.10 | 0.15 | 0.952 | Os 68% |
| 93 | 4.32 to 5.14 | 2.09 | 0.18 | 0.952 | Os 67% |
| 94 | 4.34 to 5.15 | 2.13 | 0.17 | 0.951 | Os 65% |
| 95 | 4.37 to 5.18 | 2.12 | 0.17 | 0.951 | Os 65% |
| 96 | 4.38 to 5.20 | 2.08 | 0.17 | 0.950 | Os 69% |
| 97 | 4.41 to 5.22 | 2.08 | 0.19 | 0.950 | Os 71% |
| 98 | 4.44 to 5.24 | 2.06 | 0.19 | 0.950 | Os 71% |
| 99 | 4.46 to 5.26 | 2.10 | 0.19 | 0.949 | Os 69% |
| 100 | 4.47 to 5.29 | 2.14 | 0.18 | 0.949 | Os 66% |
| 101 | 4.50 to 5.31 | 2.14 | 0.18 | 0.948 | Os 65% |
| 102 | 4.53 to 5.33 | 2.10 | 0.19 | 0.948 | Os 69% |
| 103 | 4.55 to 5.34 | 2.09 | 0.21 | 0.948 | Os 69% |
| 104 | 4.56 to 5.36 | 2.13 | 0.19 | 0.947 | Os 66% |
| 105 | 4.62 to 5.37 | 2.11 | 0.16 | 0.947 | Os 69% |
| 106 | 4.65 to 5.37 | 2.12 | 0.17 | 0.946 | Os 69% |
| 107 | 4.71 to 5.39 | 2.12 | 0.20 | 0.946 | Os 67% |
| 108 | 4.72 to 5.41 | 2.06 | 0.20 | 0.946 | Os 71% |
| 109 | 4.75 to 5.42 | 2.00 | 0.20 | 0.945 | Os 75% |
| 110 | 4.76 to 5.45 | 1.99 | 0.22 | 0.945 | Os 76% |
| 111 | 4.77 to 5.47 | 2.06 | 0.22 | 0.944 | Os 72% |
| 112 | 4.80 to 5.48 | 2.04 | 0.20 | 0.944 | Os 74% |
| 113 | 4.84 to 5.50 | 2.01 | 0.24 | 0.944 | Os 73% |
| 114 | 4.87 to 5.51 | 2.03 | 0.25 | 0.943 | Os 73% |
| 115 | 4.89 to 5.52 | 2.03 | 0.20 | 0.943 | Os 75% |
| 116 | 4.92 to 5.53 | 2.01 | 0.21 | 0.942 | Os 75% |
| 117 | 4.96 to 5.54 | 1.97 | 0.22 | 0.942 | Os 78% |
| 118 | 4.97 to 5.56 | 1.95 | 0.29 | 0.942 | Os 78% |
| 119 | 4.99 to 5.57 | 1.97 | 0.28 | 0.941 | Os 76% |
| 120 | 5.01 to 5.59 | 1.93 | 0.26 | 0.941 | Os 79% |
| 121 | 5.02 to 5.60 | 1.99 | 0.22 | 0.940 | Os 76% |
| 122 | 5.04 to 5.62 | 1.91 | 0.20 | 0.940 | Os 79% |
| 123 | 5.06 to 5.64 | 1.92 | 0.21 | 0.940 | Os 79% |
| 124 | 5.09 to 5.65 | 1.95 | 0.21 | 0.939 | Os 77% |
| 125 | 5.12 to 5.68 | 1.91 | 0.21 | 0.939 | Os 80% |
| 126 | 5.14 to 5.70 | 2.00 | 0.18 | 0.938 | Os 77% |
| 127 | 5.16 to 5.73 | 2.01 | 0.23 | 0.938 | Os 76% |
| 128 | 5.21 to 5.75 | 1.96 | 0.25 | 0.938 | Os 78% |
| 129 | 5.22 to 5.76 | 1.98 | 0.24 | 0.937 | Os 77% |
| 130 | 5.24 to 5.78 | 2.01 | 0.24 | 0.937 | Os 74% |
| 131 | 5.25 to 5.80 | 1.97 | 0.20 | 0.936 | Os 79% |
| 132 | 5.29 to 5.83 | 2.00 | 0.19 | 0.936 | Os 77% |
| 133 | 5.32 to 5.84 | 1.98 | 0.21 | 0.935 | Os 77% |
| 134 | 5.35 to 5.85 | 1.98 | 0.21 | 0.935 | Os 78% |
| 135 | 5.37 to 5.87 | 1.99 | 0.16 | 0.934 | Os 78% |
| 136 | 5.38 to 5.88 | 1.99 | 0.21 | 0.934 | Os 78% |
| 137 | 5.42 to 5.91 | 1.99 | 0.17 | 0.933 | Os 79% |
| 138 | 5.43 to 5.94 | 1.96 | 0.18 | 0.933 | Os 79% |
| 139 | 5.44 to 5.96 | 1.96 | 0.15 | 0.932 | Os 80% |
| 140 | 5.46 to 5.98 | 1.98 | 0.15 | 0.932 | Os 78% |
| 141 | 5.49 to 6.01 | 1.98 | 0.18 | 0.931 | Os 77% |
| 142 | 5.49 to 6.04 | 2.01 | 0.17 | 0.931 | Os 75% |
| 143 | 5.53 to 6.05 | 2.03 | 0.18 | 0.930 | Os 75% |
| 144 | 5.55 to 6.09 | 2.06 | 0.18 | 0.930 | Os 72% |
| 145 | 5.57 to 6.12 | 2.07 | 0.23 | 0.929 | Os 72% |
| 146 | 5.59 to 6.14 | 2.10 | 0.17 | 0.929 | Os 70% |
| 147 | 5.64 to 6.18 | 2.13 | 0.19 | 0.928 | Os 70% |
| 148 | 5.65 to 6.21 | 2.19 | 0.18 | 0.928 | Os 65% |
| 149 | 5.69 to 6.23 | 2.17 | 0.18 | 0.927 | Os 67% |
| 150 | 5.73 to 6.24 | 2.21 | 0.16 | 0.926 | Os 64% |
| 151 | 5.76 to 6.26 | 2.21 | 0.19 | 0.926 | Os 65% |
| 152 | 5.79 to 6.28 | 2.23 | 0.21 | 0.925 | Os 63% |
| 153 | 5.81 to 6.29 | 2.22 | 0.20 | 0.925 | Os 64% |
| 154 | 5.86 to 6.31 | 2.25 | 0.18 | 0.924 | Os 61% |
| 155 | 5.88 to 6.32 | 2.26 | 0.19 | 0.924 | Os 60% |
| 156 | 5.91 to 6.34 | 2.26 | 0.17 | 0.923 | Os 59% |
| 157 | 5.93 to 6.36 | 2.27 | 0.16 | 0.923 | Os 58% |
| 158 | 6.01 to 6.37 | 2.28 | 0.18 | 0.922 | Os 58% |
| 159 | 6.02 to 6.39 | 2.26 | 0.22 | 0.922 | Os 61% |
| 160 | 6.05 to 6.40 | 2.30 | 0.22 | 0.921 | Os 59% |
| 161 | 6.09 to 6.41 | 2.30 | 0.20 | 0.921 | Os 59% |
| 162 | 6.12 to 6.42 | 2.32 | 0.17 | 0.920 | Os 56% |
| 163 | 6.15 to 6.44 | 2.28 | 0.20 | 0.920 | Os 60% |
| 164 | 6.17 to 6.44 | 2.29 | 0.18 | 0.920 | Os 59% |
| 165 | 6.20 to 6.46 | 2.30 | 0.18 | 0.919 | Os 58% |
| 166 | 6.22 to 6.47 | 2.27 | 0.18 | 0.919 | Os 61% |
| 167 | 6.24 to 6.48 | 2.26 | 0.20 | 0.918 | Os 60% |
| 168 | 6.26 to 6.49 | 2.18 | 0.15 | 0.918 | Os 66% |
| 169 | 6.28 to 6.50 | 2.23 | 0.20 | 0.918 | Os 62% |
| 170 | 6.29 to 6.50 | 2.16 | 0.19 | 0.917 | Os 65% |
| 171 | 6.32 to 6.51 | 2.18 | 0.20 | 0.917 | Os 64% |
| 172 | 6.34 to 6.53 | 2.16 | 0.18 | 0.916 | Os 66% |
| 173 | 6.36 to 6.54 | 2.12 | 0.18 | 0.916 | Os 68% |
| 174 | 6.37 to 6.55 | 2.14 | 0.20 | 0.916 | Os 66% |
| 175 | 6.38 to 6.57 | 2.16 | 0.22 | 0.915 | Os 64% |
| 176 | 6.40 to 6.58 | 2.12 | 0.16 | 0.915 | Os 67% |
| 177 | 6.41 to 6.60 | 2.17 | 0.21 | 0.914 | Os 64% |
| 178 | 6.42 to 6.62 | 2.12 | 0.21 | 0.914 | Os 68% |
| 179 | 6.43 to 6.63 | 2.16 | 0.23 | 0.914 | Os 63% |
| 180 | 6.44 to 6.67 | 2.16 | 0.21 | 0.913 | Os 63% |
| 181 | 6.45 to 6.69 | 2.20 | 0.22 | 0.913 | Os 58% |
| 182 | 6.46 to 6.72 | 2.17 | 0.27 | 0.912 | Os 62% |
| 183 | 6.47 to 6.77 | 2.20 | 0.27 | 0.912 | Os 59% |
| 184 | 6.48 to 6.83 | 2.22 | 0.26 | 0.911 | Os 55% |
| 185 | 6.49 to 6.88 | 2.20 | 0.26 | 0.911 | Os 56% |
| 186 | 6.51 to 6.90 | 2.14 | 0.25 | 0.910 | Os 60% |
| 187 | 6.52 to 6.92 | 2.22 | 0.28 | 0.909 | Os 52% |
| 188 | 6.56 to 6.94 | 2.32 | 0.38 | 0.909 | Pd 55% |
| 189 | 6.59 to 7.01 | 2.38 | 0.32 | 0.908 | Pd 65% |
| 190 | 6.68 to 7.11 | 2.46 | 0.21 | 0.906 | Pd 72% |
| 191 | 6.71 to 7.15 | 2.48 | 0.21 | 0.905 | Pd 75% |
| 192 | 6.84 to 7.17 | 2.39 | 0.11 | 0.902 | Pd 84% |

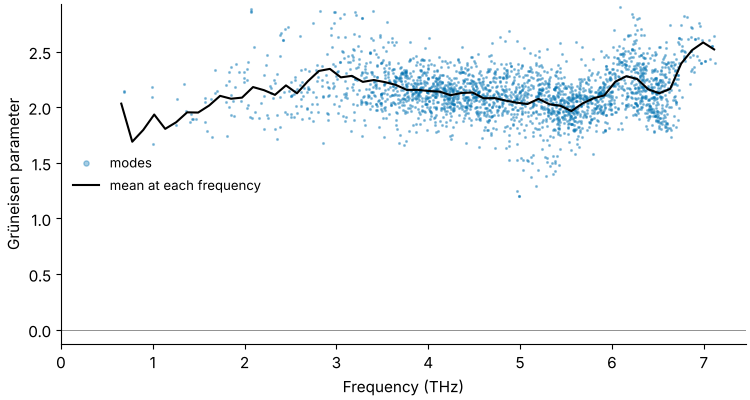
The volume Grüneisen parameters of 2,500 modes of S8 picked at random from the mesh, of which 9 lie outside the plot. A positive one softens as the crystal swells. Modes with a negative one hold 0.0% of the heat capacity at 300 K.

#### Expansion to first order

Warming at a fixed cell builds up a thermal pressure, positive in compression, whose slope with temperature is Σ c·γᵢ/V over the modes, where c is a mode's heat capacity. Letting the cell yield turns that into α = S·Σ c·γ/V. At 300 K, Cv = 2.8451 k per atom and V = 14.228 Å³ per atom, so Cv/V = 2.7607 MPa/K.

| Direction | γ, weighted by heat capacity | Thermal pressure's slope (MPa/K) | α (10⁻⁶/K) |
| --- | --- | --- | --- |
| xx | 2.252 | 6.216 | 8.38 |
| yy | 2.090 | 5.771 | 5.72 |
| zz | 2.079 | 5.739 | 5.73 |
| yz | 0.000 | 0.000 | 0.00 |
| xz | 0.020 | 0.054 | 0.64 |
| xy | 0.000 | 0.000 | 0.00 |

The first three add up to a volume coefficient of 19.8×10⁻⁶/K, and the shears are engineering strains. The tensor's principal values are 5.7, 5.7, 8.4×10⁻⁶/K. Zero-point motion alone swells the static cell by 0.24% in volume. The heat capacity at constant pressure adds T·V·α·C·α, which is 0.0365 k per atom at 300 K.

| T (K) | γ = αBV/Cv | α along a (10⁻⁶/K) | along b | along c | α volume | Volume over the static one (%) | Cp (J/(K mol of atoms)) |
| --- | --- | --- | --- | --- | --- | --- | --- |
| 30 | 2.152 | 0.52 | 0.39 | 0.36 | 1.28 | 0.245 | 1.519 |
| 40 | 2.153 | 1.21 | 0.92 | 0.88 | 3.02 | 0.247 | 3.594 |
| 50 | 2.150 | 2.07 | 1.56 | 1.50 | 5.14 | 0.252 | 6.131 |
| 75 | 2.147 | 4.13 | 3.00 | 2.94 | 10.09 | 0.271 | 12.064 |
| 100 | 2.147 | 5.60 | 3.96 | 3.91 | 13.50 | 0.301 | 16.153 |
| 125 | 2.147 | 6.53 | 4.56 | 4.52 | 15.65 | 0.337 | 18.753 |
| 150 | 2.148 | 7.14 | 4.95 | 4.91 | 17.03 | 0.378 | 20.434 |
| 200 | 2.148 | 7.83 | 5.38 | 5.35 | 18.59 | 0.468 | 22.355 |
| 250 | 2.149 | 8.18 | 5.60 | 5.57 | 19.39 | 0.563 | 23.361 |
| 300 | 2.149 | 8.38 | 5.72 | 5.69 | 19.84 | 0.661 | 23.959 |
| 350 | 2.149 | 8.51 | 5.80 | 5.77 | 20.12 | 0.761 | 24.352 |
| 400 | 2.149 | 8.59 | 5.85 | 5.82 | 20.30 | 0.862 | 24.631 |
| 450 | 2.149 | 8.65 | 5.89 | 5.86 | 20.43 | 0.964 | 24.842 |
| 500 | 2.149 | 8.69 | 5.91 | 5.88 | 20.52 | 1.066 | 25.010 |
| 600 | 2.149 | 8.74 | 5.95 | 5.92 | 20.64 | 1.272 | 25.269 |
| 700 | 2.149 | 8.78 | 5.97 | 5.94 | 20.72 | 1.479 | 25.472 |
| 800 | 2.149 | 8.80 | 5.98 | 5.95 | 20.77 | 1.687 | 25.643 |
| 900 | 2.149 | 8.81 | 5.99 | 5.96 | 20.80 | 1.894 | 25.796 |
| 1000 | 2.149 | 8.82 | 6.00 | 5.96 | 20.82 | 2.103 | 25.938 |

Under 30 K the mesh is too coarse for the few modes that count.

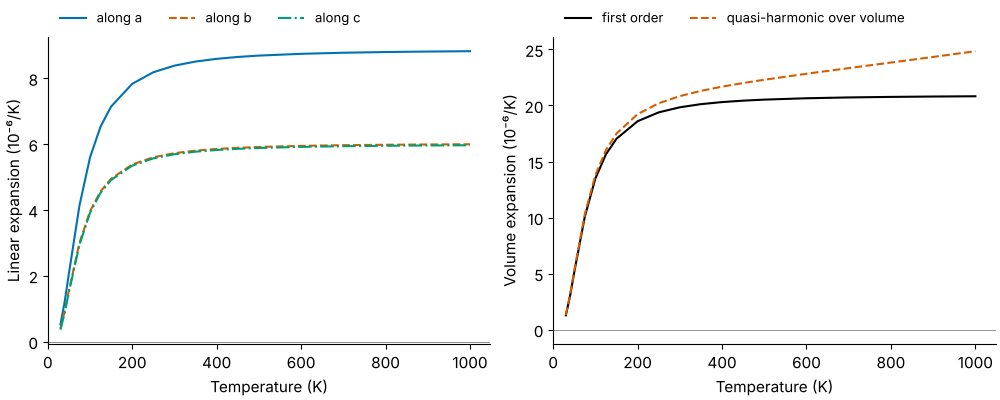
The coefficients of thermal expansion of S8, along the conventional cell's axes to first order (left) and of its volume (right). The quasi-harmonic curve ends where its least free energy leaves the volumes in the fit, or at 1,000 K.

#### The quasi-harmonic approximation over volume

At each of these volumes the cell's shape and the atoms were relaxed in the static potential, and the phonons were calculated again. Energies are in meV per atom, the static one being measured from the static minimum.

| Change (%) | Volume (Å³/atom) | Static energy | Static pressure (GPa) | Lowest mode (THz) | Mean (THz) | Phonons' free energy at 0 K | 300 K | 600 K | 900 K | In the fit |
| --- | --- | --- | --- | --- | --- | --- | --- | --- | --- | --- |
| −3.5 | 13.730 | 17.61 | 11.787 | 0.42 | 5.240 | 32.51 | −14.34 | −139.80 | −305.04 | yes |
| −2.0 | 13.944 | 5.56 | 6.401 | 0.40 | 5.076 | 31.49 | −16.94 | −144.77 | −312.44 | yes |
| −1.0 | 14.086 | 1.36 | 3.093 | 0.40 | 4.968 | 30.82 | −18.69 | −148.13 | −317.44 | yes |
| 0.0 | 14.228 | 0.00 | 0.000 | 0.39 | 4.862 | 30.16 | −20.45 | −151.51 | −322.46 | yes |
| 1.0 | 14.371 | 1.30 | −2.889 | 0.38 | 4.759 | 29.52 | −22.20 | −154.89 | −327.50 | yes |
| 2.0 | 14.513 | 5.07 | −5.586 | 0.37 | 4.657 | 28.89 | −23.97 | −158.29 | −332.57 | yes |
| 3.5 | 14.726 | 15.03 | −9.287 | 0.36 | 4.509 | 27.97 | −26.62 | −163.42 | −340.22 | yes |
| 5.0 | 14.940 | 29.64 | −12.600 | 0.34 | 4.365 | 27.08 | −29.29 | −168.60 | −347.93 | yes |
| 7.0 | 15.224 | 55.54 | −16.452 | 0.32 | 4.181 | 25.94 | −32.89 | −175.59 | −358.37 | yes |
| 9.5 | 15.580 | 96.62 | −20.391 | 0.30 | 3.964 | 24.59 | −37.49 | −184.58 | −371.80 | yes |

The static energy is fitted by a third-order Birch–Murnaghan curve, which gives the calculated pressures within 0.12 GPa, and the phonons' free energy by a parabola, which misses it at 300 K by at most 0.027 meV per atom. Their sum F is least at the equilibrium volume. There B = V·∂²F/∂V², α = (∂s/∂V)/B with s the entropy, and Cp = Cv + T·V·B·α².

| T (K) | Volume (Å³/atom) | B (GPa) | α volume (10⁻⁶/K) | The same to first order | Cp (J/(K mol of atoms)) |
| --- | --- | --- | --- | --- | --- |
| 0 | 14.2622 | 296.3 | 0.0 | 0.0 | 0.000 |
| 50 | 14.2631 | 295.9 | 5.3 | 5.1 | 6.203 |
| 75 | 14.2659 | 295.2 | 10.3 | 10.1 | 12.156 |
| 100 | 14.2705 | 294.3 | 13.8 | 13.5 | 16.239 |
| 125 | 14.2756 | 293.4 | 16.0 | 15.7 | 18.829 |
| 150 | 14.2816 | 292.4 | 17.5 | 17.0 | 20.502 |
| 200 | 14.2950 | 290.3 | 19.2 | 18.6 | 22.413 |
| 250 | 14.3089 | 288.2 | 20.2 | 19.4 | 23.414 |
| 300 | 14.3237 | 286.0 | 20.8 | 19.8 | 24.012 |
| 350 | 14.3389 | 283.8 | 21.3 | 20.1 | 24.407 |
| 400 | 14.3542 | 281.7 | 21.7 | 20.3 | 24.691 |
| 450 | 14.3699 | 279.4 | 22.0 | 20.4 | 24.910 |
| 500 | 14.3856 | 277.3 | 22.3 | 20.5 | 25.087 |
| 600 | 14.4185 | 272.8 | 22.8 | 20.6 | 25.371 |
| 700 | 14.4517 | 268.3 | 23.3 | 20.7 | 25.605 |
| 800 | 14.4860 | 263.7 | 23.8 | 20.8 | 25.815 |
| 900 | 14.5206 | 259.2 | 24.3 | 20.8 | 26.015 |
| 1000 | 14.5563 | 254.5 | 24.8 | 20.8 | 26.212 |

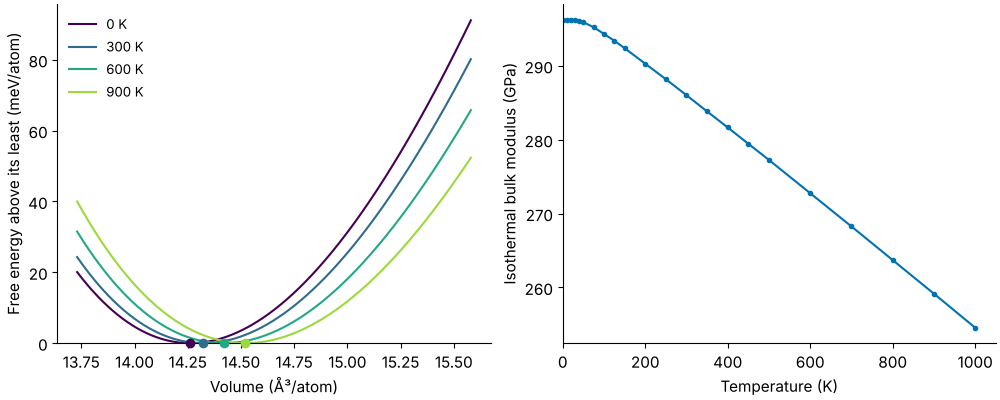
The fitted quasi-harmonic free energy of S8 against volume, each curve measured from its own lowest value, with a dot on each minimum that lies inside the range (left). The bulk modulus is the curvature at the minimum (right).

#### Error bars

The first-order calculation was repeated with a supercell of 1792 atoms, a mesh of 16×4×2 and strains of ±1.0%. Its lowest mode is 0.51 THz. At 300 K the two runs give the following.

| Run | α along a (10⁻⁶/K) | along b | along c | α volume | γ = αBV/Cv | Static B (GPa) | Cp (J/(K mol of atoms)) | Entropy (J/(K mol of atoms)) |
| --- | --- | --- | --- | --- | --- | --- | --- | --- |
| Main | 8.38 | 5.72 | 5.69 | 19.84 | 2.15 | 299.03 | 23.96 | 32.84 |
| Repeated | 8.37 | 5.72 | 5.69 | 19.82 | 2.15 | 299.21 | 23.96 | 32.84 |

The fit over volume was repeated without an outer volume.

| Fit | B (GPa) | α volume (10⁻⁶/K) |
| --- | --- | --- |
| All volumes | 286.02 | 20.84 |
| Without the smallest | 287.06 | 20.73 |
| Without the largest | 285.99 | 20.85 |

The potential was tested against r²SCAN+rVV10 in a cell of 64 atoms of S8, at rest and with every atom moved at random by about 0.06 Å along each axis, one way and then the opposite way. The part of the forces that changes sign is harmonic, and the part that keeps its sign is anharmonic.

| Part | DFT's rms force (eV/Å) | The potential's over DFT's, by least squares | Rms miss |
| --- | --- | --- | --- |
| Harmonic | 0.9836 | 1.02 | 4% |
| Anharmonic | 0.1639 | 0.97 | 10% |

Scaling each set of constants to match DFT gives a further row. The expansion goes as the cubic constants over the square of the harmonic ones, γ as their plain ratio, B as the harmonic ones, and the entropy as −1.5R times their logarithm.

| Value | Source | Arithmetic | Change |
| --- | --- | --- | --- |
| Volume expansion, first order (10⁻⁶/K) | supercell, mesh and strain | 19.82 − 19.84 | −0.02 |
| Volume expansion, first order (10⁻⁶/K) | the two theories | 20.84 − 19.84 | 1.00 |
| Volume expansion, first order (10⁻⁶/K) | the overall force ratio to DFT | 19.84 × (1.02²/0.97 − 1) | 1.44 |
| Volume expansion, quasi-harmonic over volume (10⁻⁶/K) | the two theories | 19.84 − 20.84 | −1.00 |
| Volume expansion, quasi-harmonic over volume (10⁻⁶/K) | the fit's range | 20.73 − 20.84 | −0.11 |
| Volume expansion, quasi-harmonic over volume (10⁻⁶/K) | the overall force ratio to DFT | 20.84 × (1.02²/0.97 − 1) | 1.51 |
| Grüneisen parameter, αBV/Cv | supercell, mesh and strain | 2.15 − 2.15 | 0.00 |
| Grüneisen parameter, αBV/Cv | the two theories | 1.00 × 0.1083, which is BV/Cv in 10⁶ K | 0.11 |
| Grüneisen parameter, αBV/Cv | the overall force ratio to DFT | 2.15 × (1.02/0.97 − 1) | 0.11 |
| Cp (J/(K mol of atoms)) | supercell, mesh and strain | 23.96 − 23.96 | 0.00 |
| Cp (J/(K mol of atoms)) | the expansion's bar | 2 × 1.75/19.84 × 0.30, which is Cp − Cv | 0.05 |
| Vibrational entropy (J/(K mol of atoms)) | supercell, mesh and strain | 32.84 − 32.84 | 0.00 |
| Vibrational entropy (J/(K mol of atoms)) | the overall force ratio to DFT | 1.5R × ln 1.02 | 0.25 |
| Static bulk modulus (GPa) | supercell, mesh and strain | 299.21 − 299.03 | 0.18 |
| Static bulk modulus (GPa) | the overall force ratio to DFT | 299.03 × (1/1.02 − 1) | −5.86 |
| Bulk modulus, quasi-harmonic over volume (GPa) | the fit's range | 287.06 − 286.02 | 1.04 |
| Bulk modulus, quasi-harmonic over volume (GPa) | the overall force ratio to DFT | 286.02 × (1/1.02 − 1) | −5.61 |

A value's bar is the root of the sum of the squares of its changes, and at least one in the last place that is printed.

### The polymorph's values

| At 300 K | Value | Error bar | The bar covers |
| --- | --- | --- | --- |
| Volume expansion, first order (10⁻⁶/K) | 19.8 | ±1.8 | supercell, mesh and strain; the two theories; the overall force ratio to DFT |
| Volume expansion, quasi-harmonic over volume (10⁻⁶/K) | 20.8 | ±1.8 | the two theories; the fit's range; the overall force ratio to DFT |
| Grüneisen parameter, αBV/Cv | 2.15 | ±0.16 | supercell, mesh and strain; the two theories; the overall force ratio to DFT |
| Cp (J/(K mol of atoms)) | 23.96 | ±0.05 | supercell, mesh and strain; the expansion's bar |
| Vibrational entropy (J/(K mol of atoms)) | 32.84 | ±0.25 | supercell, mesh and strain; the overall force ratio to DFT |
| Static bulk modulus (GPa) | 299.0 | ±5.9 | supercell, mesh and strain; the overall force ratio to DFT |
| Bulk modulus, quasi-harmonic over volume (GPa) | 286.0 | ±5.7 | the fit's range; the overall force ratio to DFT |
| Cp (J/(g K)) | 0.151 | ±0.001 | supercell, mesh and strain; the expansion's bar |
| Debye temperature of the hot limit, from the mean square frequency (K) | 311 | not calculated | nothing |

The linear expansion of S8 at 300 K, to first order and in 10⁻⁶/K, is:

| Run | Along a | Along b | Along c | Least principal value | Middle | Greatest |
| --- | --- | --- | --- | --- | --- | --- |
| Main | 8.4 | 5.7 | 5.7 | 5.7 | 5.7 | 8.4 |
| Repeated with other settings | 8.4 | 5.7 | 5.7 | 5.7 | 5.7 | 8.4 |

No bar covers anharmonicity beyond the quasi-harmonic level or the functional's error. The test against DFT enters only as overall ratios of the forces in a fixed cell, and strains nothing, so the potential's error can be far over these bars, most of all in the bulk modulus. Values above room temperature assume that the phase survives. The electrons' heat capacity is left out.

## Inelastic neutron scattering of polymorph S8

The phonons here are calculated in the learned interatomic potential that was used for the structure search.

A neutron that creates a phonon loses that phonon's energy, so the scattering at each momentum transfer Q maps the spectrum. For one mode of angular frequency ω and eigenvector e, the strength is |Σ b·exp(−Q·U·Q/2)·(Q·e)/√m|²·(n + 1)·ħ/(2ω). Σ runs over the primitive cell's N atoms, b is the natural element's coherent scattering length in pymatgen's table, U the atom's mean square displacement, m its mass and n the mode's occupation. The dynamical matrix is taken at Q with the atoms' positions in its phases, so e already holds the phase factor through which the atoms interfere. S(Q, E) is the sum of the strengths in an energy bin, averaged over the directions of Q, and divided by N and by the bin's width. Modes under 0.1 THz are left out.

### Polymorph S8

The phonons are the learned potential's, from a supercell of 3072 atoms. In each of 40 shells of Q, 0.25 1/Å thick, 100 vectors were drawn at random. The table gives S(Q, E) in thousandths of fm² per meV and atom, averaged over ranges of Q in 1/Å. Empty rows are skipped. Below the optical modes the scattering comes from few of the vectors, and is the least sure. Warming fills the low modes, but its thermal factor also weakens every one-phonon line, so the warm spectrum can lie under the cold one at high energies.

| Energy (meV) | 20 K, Q 0 to 2 | 20 K, Q 2 to 4 | 20 K, Q 4 to 6 | 20 K, Q 6 to 8 | 20 K, Q 8 to 10 | 300 K, Q 2 to 10 |
| --- | --- | --- | --- | --- | --- | --- |
| 0.0 to 0.8 | 0.0 | 0.0 | 0.0 | 0.0 | 0.0 | 0.0 |
| 0.8 to 1.5 | 0.0 | 0.1 | 3.2 | 1.5 | 1.4 | 15.0 |
| 1.5 to 2.3 | 0.0 | 2.7 | 8.8 | 25.9 | 12.7 | 108.6 |
| 2.3 to 3.1 | 0.0 | 0.9 | 2.0 | 15.9 | 28.0 | 80.7 |
| 3.1 to 3.9 | 0.0 | 1.1 | 15.5 | 6.9 | 11.3 | 54.5 |
| 3.9 to 4.6 | 0.0 | 3.7 | 10.2 | 21.9 | 24.2 | 81.4 |
| 4.6 to 5.4 | 0.1 | 4.0 | 12.4 | 23.2 | 30.0 | 84.2 |
| 5.4 to 6.2 | 0.1 | 5.3 | 11.0 | 19.0 | 17.9 | 56.0 |
| 6.2 to 6.9 | 0.1 | 4.7 | 19.4 | 17.1 | 25.3 | 64.2 |
| 6.9 to 7.7 | 0.1 | 6.2 | 18.6 | 22.3 | 43.1 | 79.2 |
| 7.7 to 8.5 | 0.2 | 4.8 | 25.8 | 25.3 | 47.4 | 83.2 |
| 8.5 to 9.3 | 0.2 | 7.6 | 28.2 | 35.4 | 54.1 | 94.4 |
| 9.3 to 10.0 | 0.1 | 8.3 | 27.7 | 35.2 | 57.1 | 89.9 |
| 10.0 to 10.8 | 0.2 | 8.5 | 25.2 | 42.0 | 68.7 | 95.0 |
| 10.8 to 11.6 | 0.2 | 11.1 | 32.5 | 54.3 | 79.3 | 110.4 |
| 11.6 to 12.3 | 0.4 | 16.2 | 41.7 | 69.0 | 108.7 | 139.8 |
| 12.3 to 13.1 | 0.3 | 16.3 | 45.4 | 78.7 | 150.0 | 163.6 |
| 13.1 to 13.9 | 0.4 | 20.7 | 61.5 | 108.5 | 158.8 | 190.1 |
| 13.9 to 14.7 | 0.5 | 26.8 | 81.1 | 150.5 | 230.4 | 255.4 |
| 14.7 to 15.4 | 0.7 | 33.7 | 101.7 | 164.9 | 256.4 | 282.5 |
| 15.4 to 16.2 | 1.0 | 40.0 | 118.1 | 198.8 | 300.9 | 322.8 |
| 16.2 to 17.0 | 1.2 | 41.1 | 112.3 | 201.8 | 312.5 | 318.2 |
| 17.0 to 17.7 | 1.5 | 41.7 | 106.3 | 193.6 | 295.1 | 293.6 |
| 17.7 to 18.5 | 1.6 | 35.7 | 101.5 | 185.7 | 285.0 | 272.1 |
| 18.5 to 19.3 | 1.8 | 34.8 | 86.8 | 178.2 | 269.9 | 248.5 |
| 19.3 to 20.0 | 2.1 | 34.1 | 88.4 | 167.3 | 252.9 | 231.2 |
| 20.0 to 20.8 | 3.3 | 36.0 | 91.1 | 170.2 | 262.1 | 233.6 |
| 20.8 to 21.6 | 4.3 | 32.4 | 77.5 | 161.7 | 244.0 | 210.0 |
| 21.6 to 22.4 | 4.8 | 31.5 | 74.6 | 160.3 | 250.4 | 206.1 |
| 22.4 to 23.1 | 5.5 | 30.4 | 77.3 | 160.4 | 283.7 | 215.4 |
| 23.1 to 23.9 | 5.1 | 24.8 | 58.9 | 127.3 | 223.7 | 166.0 |
| 23.9 to 24.7 | 6.0 | 22.1 | 56.7 | 112.5 | 197.0 | 145.1 |
| 24.7 to 25.4 | 5.8 | 18.3 | 51.8 | 112.3 | 190.1 | 135.4 |
| 25.4 to 26.2 | 8.2 | 23.1 | 63.3 | 136.0 | 227.1 | 160.6 |
| 26.2 to 27.0 | 10.2 | 26.6 | 70.2 | 154.1 | 251.0 | 177.3 |
| 27.0 to 27.8 | 7.5 | 17.8 | 47.3 | 95.0 | 181.8 | 118.6 |
| 27.8 to 28.5 | 2.5 | 6.0 | 16.8 | 30.0 | 54.4 | 35.7 |
| 28.5 to 29.3 | 0.9 | 2.0 | 5.4 | 10.8 | 16.1 | 11.1 |
| 29.3 to 30.1 | 0.2 | 0.4 | 1.8 | 2.5 | 3.7 | 2.7 |

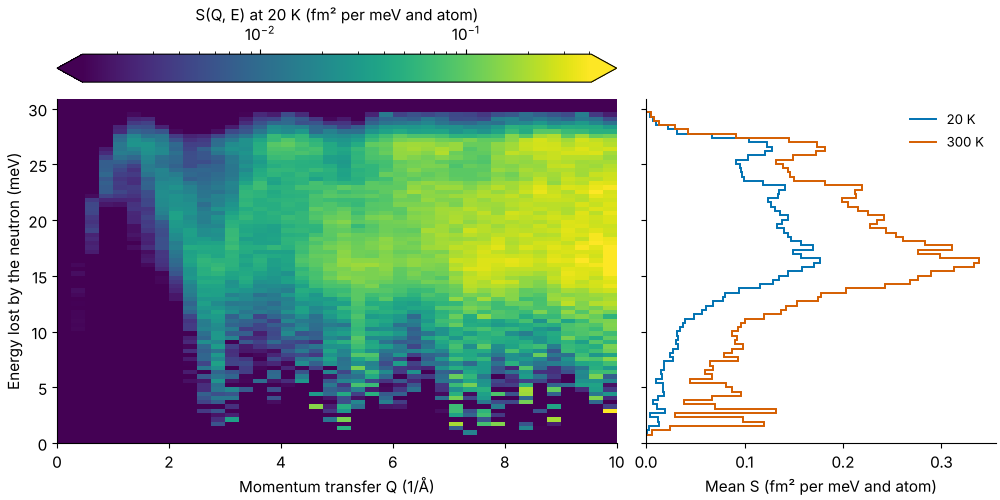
The coherent one-phonon scattering by a powder of S8 at 20 K (left, on a logarithmic scale), and its mean over Q from 2 to 10 1/Å at two temperatures (right). The speckle comes from sampling 100 vectors in each shell of Q.

These are the peaks of the mean spectrum at 20 K. A peak is a bin, 0.39 meV wide, that stands over three combined standard errors above the dip between it and any higher one. The search starts after the first bin that lies wholly above 0.1 THz, and at most the ten highest are listed.

| Energy (meV) | THz | S (fm² per meV and atom) | Standard error of S over ten batches of directions |
| --- | --- | --- | --- |
| 16.4 | 3.96 | 0.1761 | ±0.0053 |
| 17.5 | 4.24 | 0.1694 | ±0.0037 |
| 22.9 | 5.55 | 0.1408 | ±0.0046 |
| 26.4 | 6.39 | 0.1279 | ±0.0044 |

### Limits

The bars cover the sampling alone. Incoherent scattering, absorption, scattering by several phonons and the modes' widths are left out, as is which Q and E an instrument can reach.

## Powder patterns and thermal motion of polymorph S8

DFT here is VASP in r²SCAN+rVV10.

The phonons here are calculated in the learned interatomic potential that was used for the structure search.

A powder pattern is how a laboratory would recognise the phase. The lines' places follow from the cell by Bragg's law, λ = 2d sin θ, and their strengths from the structure factor F = Σ f·exp(−2π² g·U·g)·exp(2πi g·r), summed over the atoms. Here g is the reciprocal vector of length 1/d, r an atom's place, U its tensor of mean square displacements, and f its scattering strength. For X-rays f starts at the atomic number and falls with sin θ/λ, and for neutrons it's a fixed length, which doesn't grow with the atomic number. Both come from standard tables for neutral, natural atoms. The wavelength is set to λ = 1.5406 Å (copper Kα₁) throughout.

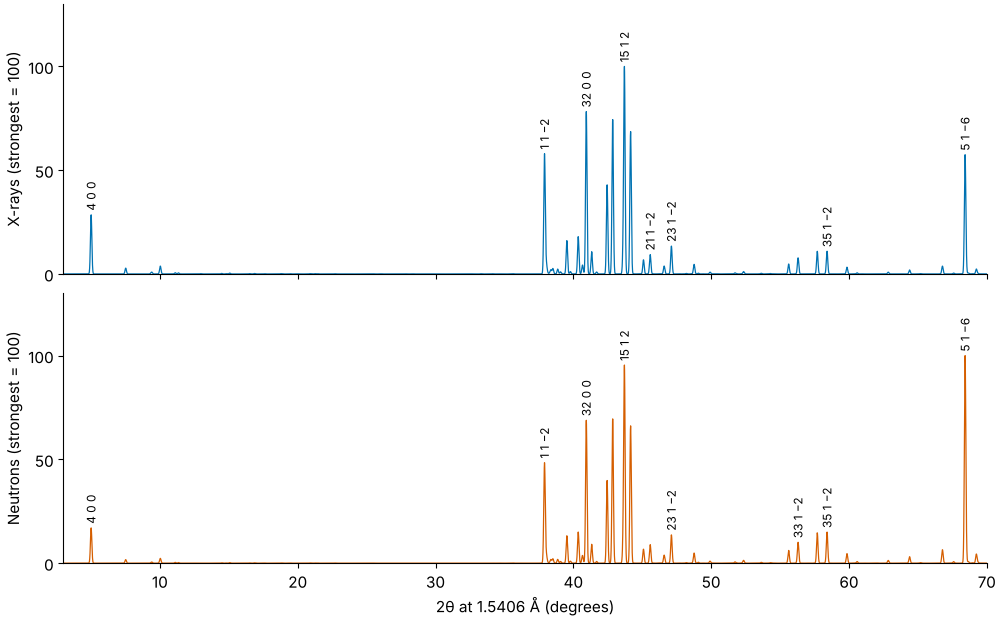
The calculated powder pattern of S8, for X-rays (top) and neutrons (bottom). Lines are given a full width of 0.12°, and some strong peaks are labelled, in the conventional cell of S8, by the reflection that adds the most at their top.

### Polymorph S8

DFT's static cell, in Cm, has a = 70.728, b = 2.734 and c = 9.475 Å, with α = 90.0°, β = 96.4° and γ = 90.0°. The thermal strain comes from the learned potential's phonons in twelve strained cells. To first order it is the elastic compliance times Σ E·γ/V, where E is a mode's energy with its zero-point part, γ its Grüneisen tensor and V the volume. At 300 K that gives 0.28%, 0.19% and 0.19% along a, b and c. The cell then has a = 70.927, b = 2.740 and c = 9.493 Å, with α = 90.0°, β = 96.4° and γ = 90.0°, which is 0.7% larger in volume. The fractional coordinates are left as DFT's.

#### Thermal motion

An atom of mass m has U = Σ E·e·e*/(m·ω²), averaged over the mesh's wave vectors and summed over the branches, where E is a mode's energy with its zero-point part and e the atom's part of its eigenvector. These come from the learned potential's harmonic phonons, on a mesh of 22×6×2. A finite mesh misses a little of the longest waves' motion. At 300 K the distinct sites have the following, in Å², with B = 8π²U for the mean.

| Element and Wyckoff letter | x | y | z | Least U | Middle | Greatest | Mean U | B |
| --- | --- | --- | --- | --- | --- | --- | --- | --- |
| Pd a | 0.8726 | 0.0000 | 0.2133 | 0.0045 | 0.0047 | 0.0047 | 0.0046 | 0.37 |
| Pd a | 0.8079 | 0.5000 | 0.2409 | 0.0035 | 0.0038 | 0.0040 | 0.0038 | 0.30 |
| Pd a | 0.8404 | 0.5000 | 0.1028 | 0.0042 | 0.0045 | 0.0045 | 0.0044 | 0.35 |
| Pd a | 0.9047 | 0.5000 | 0.3229 | 0.0045 | 0.0046 | 0.0047 | 0.0046 | 0.36 |
| Pd a | 0.9375 | 0.5000 | 0.1833 | 0.0037 | 0.0043 | 0.0045 | 0.0042 | 0.33 |
| Pd a | 0.9690 | 0.5000 | 0.3736 | 0.0029 | 0.0031 | 0.0034 | 0.0031 | 0.25 |
| Pd a | 0.8725 | 0.5000 | 0.9634 | 0.0045 | 0.0047 | 0.0047 | 0.0046 | 0.36 |
| Pd a | 0.8081 | 0.0000 | 0.9918 | 0.0033 | 0.0038 | 0.0039 | 0.0037 | 0.29 |
| Pd a | 0.8404 | 0.0000 | 0.8529 | 0.0042 | 0.0045 | 0.0045 | 0.0044 | 0.35 |
| Pd a | 0.9047 | 0.0000 | 0.0739 | 0.0043 | 0.0046 | 0.0047 | 0.0046 | 0.36 |
| Pd a | 0.9370 | 0.0000 | 0.9350 | 0.0041 | 0.0043 | 0.0046 | 0.0043 | 0.34 |
| Pd a | 0.8725 | 0.0000 | 0.7131 | 0.0045 | 0.0047 | 0.0047 | 0.0046 | 0.36 |
| Pd a | 0.8080 | 0.5000 | 0.7421 | 0.0032 | 0.0037 | 0.0039 | 0.0036 | 0.29 |
| Pd a | 0.8404 | 0.5000 | 0.6031 | 0.0042 | 0.0045 | 0.0045 | 0.0044 | 0.35 |
| Pd a | 0.9046 | 0.5000 | 0.8239 | 0.0045 | 0.0047 | 0.0047 | 0.0046 | 0.36 |
| Pd a | 0.9368 | 0.5000 | 0.6841 | 0.0042 | 0.0045 | 0.0046 | 0.0044 | 0.35 |
| Pd a | 0.9689 | 0.5000 | 0.8810 | 0.0029 | 0.0034 | 0.0035 | 0.0032 | 0.26 |
| Pd a | 0.8725 | 0.5000 | 0.4629 | 0.0045 | 0.0047 | 0.0047 | 0.0046 | 0.37 |
| Pd a | 0.7767 | 0.5000 | 0.3821 | 0.0028 | 0.0031 | 0.0032 | 0.0031 | 0.24 |
| Pd a | 0.8084 | 0.0000 | 0.4943 | 0.0037 | 0.0039 | 0.0040 | 0.0039 | 0.31 |
| Pd a | 0.8403 | 0.0000 | 0.3525 | 0.0044 | 0.0045 | 0.0046 | 0.0045 | 0.36 |
| Pd a | 0.9045 | 0.0000 | 0.5733 | 0.0044 | 0.0047 | 0.0047 | 0.0046 | 0.36 |
| Pd a | 0.9368 | 0.0000 | 0.4346 | 0.0041 | 0.0045 | 0.0046 | 0.0044 | 0.35 |
| Pd a | 0.9691 | 0.0000 | 0.6273 | 0.0033 | 0.0036 | 0.0036 | 0.0035 | 0.28 |
| Os a | 0.6229 | 0.5000 | 0.9211 | 0.0017 | 0.0017 | 0.0018 | 0.0018 | 0.14 |
| Os a | 0.5306 | 0.0000 | 0.9280 | 0.0017 | 0.0018 | 0.0019 | 0.0018 | 0.14 |
| Os a | 0.5614 | 0.5000 | 0.8702 | 0.0018 | 0.0018 | 0.0019 | 0.0018 | 0.14 |
| Os a | 0.5922 | 0.0000 | 0.9790 | 0.0017 | 0.0017 | 0.0019 | 0.0018 | 0.14 |
| Os a | 0.7458 | 0.5000 | 0.0237 | 0.0018 | 0.0018 | 0.0020 | 0.0018 | 0.15 |
| Os a | 0.6535 | 0.0000 | 0.0299 | 0.0017 | 0.0017 | 0.0018 | 0.0018 | 0.14 |
| Os a | 0.6843 | 0.5000 | 0.9720 | 0.0018 | 0.0018 | 0.0019 | 0.0018 | 0.14 |
| Os a | 0.7151 | 0.0000 | 0.0811 | 0.0018 | 0.0018 | 0.0019 | 0.0018 | 0.14 |
| Os a | 0.7761 | 0.0000 | 0.1262 | 0.0023 | 0.0027 | 0.0029 | 0.0026 | 0.20 |
| Os a | 0.5003 | 0.5000 | 0.3209 | 0.0020 | 0.0021 | 0.0022 | 0.0021 | 0.17 |
| Os a | 0.6229 | 0.0000 | 0.6710 | 0.0017 | 0.0017 | 0.0018 | 0.0018 | 0.14 |
| Os a | 0.5307 | 0.5000 | 0.6778 | 0.0017 | 0.0017 | 0.0019 | 0.0018 | 0.14 |
| Os a | 0.5613 | 0.0000 | 0.6200 | 0.0018 | 0.0018 | 0.0019 | 0.0018 | 0.14 |
| Os a | 0.5923 | 0.5000 | 0.7290 | 0.0017 | 0.0017 | 0.0019 | 0.0018 | 0.14 |
| Os a | 0.7457 | 0.0000 | 0.7735 | 0.0017 | 0.0018 | 0.0019 | 0.0018 | 0.14 |
| Os a | 0.6536 | 0.5000 | 0.7798 | 0.0017 | 0.0017 | 0.0018 | 0.0018 | 0.14 |
| Os a | 0.6843 | 0.0000 | 0.7216 | 0.0018 | 0.0018 | 0.0019 | 0.0018 | 0.14 |
| Os a | 0.7151 | 0.5000 | 0.8312 | 0.0018 | 0.0018 | 0.0019 | 0.0018 | 0.14 |
| Os a | 0.7757 | 0.5000 | 0.8819 | 0.0023 | 0.0025 | 0.0025 | 0.0025 | 0.19 |
| Os a | 0.0000 | 0.5000 | 0.0686 | 0.0020 | 0.0020 | 0.0022 | 0.0021 | 0.16 |
| Os a | 0.9697 | 0.0000 | 0.1289 | 0.0026 | 0.0030 | 0.0033 | 0.0030 | 0.24 |
| Os a | 0.6229 | 0.5000 | 0.4210 | 0.0017 | 0.0017 | 0.0018 | 0.0018 | 0.14 |
| Os a | 0.5306 | 0.0000 | 0.4275 | 0.0017 | 0.0018 | 0.0020 | 0.0018 | 0.14 |
| Os a | 0.5615 | 0.5000 | 0.3700 | 0.0018 | 0.0018 | 0.0019 | 0.0018 | 0.14 |
| Os a | 0.5922 | 0.0000 | 0.4791 | 0.0017 | 0.0017 | 0.0019 | 0.0018 | 0.14 |
| Os a | 0.7459 | 0.5000 | 0.5226 | 0.0019 | 0.0019 | 0.0022 | 0.0020 | 0.16 |
| Os a | 0.6535 | 0.0000 | 0.5296 | 0.0017 | 0.0017 | 0.0019 | 0.0018 | 0.14 |
| Os a | 0.6844 | 0.5000 | 0.4721 | 0.0018 | 0.0018 | 0.0019 | 0.0018 | 0.14 |
| Os a | 0.7152 | 0.0000 | 0.5809 | 0.0018 | 0.0018 | 0.0019 | 0.0018 | 0.15 |
| Os a | 0.7762 | 0.0000 | 0.6382 | 0.0023 | 0.0026 | 0.0029 | 0.0026 | 0.21 |
| Os a | 0.5007 | 0.5000 | 0.8193 | 0.0021 | 0.0021 | 0.0022 | 0.0021 | 0.17 |
| Os a | 0.6228 | 0.0000 | 0.1710 | 0.0017 | 0.0017 | 0.0018 | 0.0018 | 0.14 |
| Os a | 0.5305 | 0.5000 | 0.1783 | 0.0018 | 0.0018 | 0.0019 | 0.0018 | 0.14 |
| Os a | 0.5612 | 0.0000 | 0.1201 | 0.0018 | 0.0018 | 0.0019 | 0.0018 | 0.14 |
| Os a | 0.5922 | 0.5000 | 0.2290 | 0.0017 | 0.0017 | 0.0019 | 0.0018 | 0.14 |
| Os a | 0.7454 | 0.0000 | 0.2728 | 0.0019 | 0.0019 | 0.0021 | 0.0020 | 0.16 |
| Os a | 0.6536 | 0.5000 | 0.2799 | 0.0017 | 0.0017 | 0.0019 | 0.0018 | 0.14 |
| Os a | 0.6842 | 0.0000 | 0.2219 | 0.0018 | 0.0018 | 0.0019 | 0.0018 | 0.14 |
| Os a | 0.7151 | 0.5000 | 0.3304 | 0.0018 | 0.0018 | 0.0020 | 0.0018 | 0.14 |
| Os a | 0.5007 | 0.0000 | 0.5698 | 0.0021 | 0.0022 | 0.0023 | 0.0022 | 0.17 |

| T (K) | Mean U of Pd | Mean U of Os |
| --- | --- | --- |
| 0 | 0.0011 | 0.0006 |
| 100 | 0.0017 | 0.0008 |
| 200 | 0.0029 | 0.0013 |
| 300 | 0.0042 | 0.0019 |
| 400 | 0.0055 | 0.0025 |
| 600 | 0.0081 | 0.0037 |
| 900 | 0.0121 | 0.0056 |

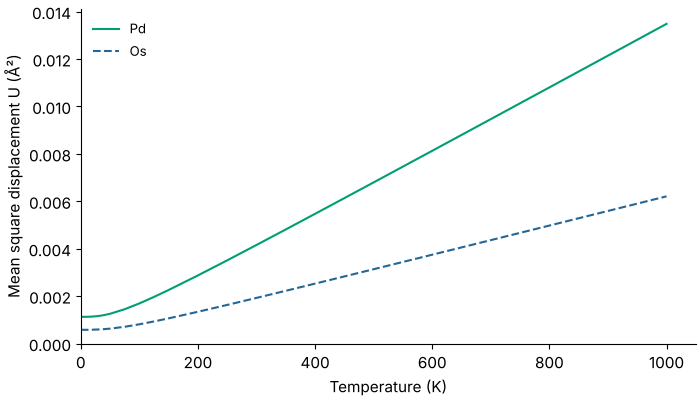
The harmonic mean square displacement along one direction in S8, averaged over directions and over each element's atoms. What remains at 0 K is zero-point motion.

#### The strongest X-ray line, worked through

For 32 0 0, d = 2.2027 Å, so 2θ = 40.94° and sin θ/λ = 0.2270 per Å. Each element's sum is over its atoms in the calculated cell of 64, and holds their phases and thermal factors.

| Element | f (electrons) | Sum, real part | Imaginary part |
| --- | --- | --- | --- |
| Pd | 35.64 | 20.204 | −9.671 |
| Os | 62.21 | 33.664 | −16.430 |

Adding f times each sum gives |F| = 3128.5 electrons. The line's strength is |F|² times the number of equivalent reflections, 2, times the Lorentz and polarisation factor (1 + cos²2θ)/(sin²θ·cos θ) = 13.7. Neutrons have the same form without the factor 1 + cos²2θ.

#### Lines

From 2θ = 3.1° to 70°, 64 distinct reflections reach 1% of the strongest for X-rays or for neutrons. Reflections that overlap are listed apart.

| h k l | d (Å) | 2θ (°) | Equivalents | X-ray F (electrons) | X-ray strength (strongest = 100) | Neutron F (fm) | Neutron strength (strongest = 100) |
| --- | --- | --- | --- | --- | --- | --- | --- |
| 4 0 0 | 17.6219 | 5.01 | 2 | 216.3 | 36.4 | 34.2 | 24.7 |
| 6 0 0 | 11.7479 | 7.52 | 2 | 102.0 | 3.6 | 16.2 | 2.5 |
| 8 0 0 | 8.8110 | 10.03 | 2 | 157.3 | 4.8 | 25.0 | 3.3 |
| 4 0 −4 | 2.3727 | 37.89 | 2 | 1082.4 | 14.2 | 183.7 | 13.6 |
| 1 1 −2 | 2.3722 | 37.90 | 4 | 1092.8 | 29.0 | 185.5 | 27.8 |
| 2 0 −4 | 2.3710 | 37.92 | 2 | 973.8 | 11.5 | 163.3 | 10.8 |
| 3 1 −2 | 2.3704 | 37.93 | 4 | 966.7 | 22.6 | 162.1 | 21.2 |
| 6 0 −4 | 2.3637 | 38.04 | 2 | 391.2 | 1.8 | 65.5 | 1.7 |
| 1 1 2 | 2.3633 | 38.05 | 4 | 395.7 | 3.8 | 66.3 | 3.5 |
| 3 1 2 | 2.3441 | 38.37 | 4 | 263.2 | 1.6 | 45.5 | 1.6 |
| 2 0 4 | 2.3361 | 38.51 | 2 | 313.4 | 1.2 | 51.7 | 1.1 |
| 7 1 −2 | 2.3354 | 38.52 | 4 | 308.1 | 2.2 | 50.8 | 2.0 |
| 5 1 2 | 2.3153 | 38.87 | 4 | 297.2 | 2.0 | 48.1 | 1.8 |
| 12 0 −4 | 2.2780 | 39.53 | 2 | 782.0 | 6.8 | 129.9 | 6.3 |
| 7 1 2 | 2.2780 | 39.53 | 4 | 789.2 | 13.8 | 131.1 | 12.9 |
| 9 1 2 | 2.2333 | 40.35 | 4 | 855.0 | 15.4 | 142.3 | 14.6 |
| 14 0 −4 | 2.2333 | 40.35 | 2 | 846.0 | 7.6 | 140.8 | 7.2 |
| 8 0 4 | 2.2177 | 40.65 | 2 | 418.2 | 1.8 | 70.9 | 1.8 |
| 13 1 −2 | 2.2168 | 40.67 | 4 | 424.6 | 3.7 | 72.0 | 3.7 |
| 32 0 0 | 2.2027 | 40.94 | 2 | 3128.5 | 100.0 | 533.2 | 100.0 |
| 11 1 2 | 2.1828 | 41.33 | 4 | 675.3 | 9.1 | 112.8 | 8.8 |
| 16 0 −4 | 2.1827 | 41.33 | 2 | 674.7 | 4.6 | 112.6 | 4.4 |
| 13 1 2 | 2.1278 | 42.45 | 4 | 1382.5 | 36.0 | 239.9 | 38.0 |
| 18 0 −4 | 2.1276 | 42.45 | 2 | 1414.3 | 18.8 | 245.4 | 19.9 |
| 12 0 4 | 2.1092 | 42.84 | 2 | 1857.5 | 31.8 | 322.8 | 33.8 |
| 17 1 −2 | 2.1083 | 42.86 | 4 | 1874.3 | 64.8 | 325.7 | 68.8 |
| 34 0 0 | 2.0732 | 43.62 | 2 | 1293.4 | 14.8 | 228.5 | 16.4 |
| 15 1 2 | 2.0695 | 43.70 | 4 | 2163.3 | 82.6 | 378.0 | 89.6 |
| 20 0 −4 | 2.0693 | 43.71 | 2 | 2158.1 | 41.1 | 377.1 | 44.6 |
| 14 0 4 | 2.0501 | 44.14 | 2 | 1878.3 | 30.4 | 329.0 | 33.3 |
| 19 1 −2 | 2.0492 | 44.16 | 4 | 1848.6 | 58.9 | 323.9 | 64.6 |
| 17 1 2 | 2.0093 | 45.09 | 4 | 603.2 | 6.0 | 106.4 | 6.7 |
| 22 0 −4 | 2.0090 | 45.09 | 2 | 572.6 | 2.7 | 101.0 | 3.0 |
| 16 0 4 | 1.9894 | 45.56 | 2 | 706.3 | 4.0 | 122.2 | 4.4 |
| 21 1 −2 | 1.9885 | 45.58 | 4 | 712.4 | 8.1 | 123.3 | 8.9 |
| 19 1 2 | 1.9480 | 46.59 | 4 | 460.9 | 3.2 | 81.7 | 3.7 |
| 24 0 −4 | 1.9477 | 46.59 | 2 | 461.4 | 1.6 | 81.8 | 1.9 |
| 18 0 4 | 1.9280 | 47.10 | 2 | 878.6 | 5.8 | 155.2 | 6.6 |
| 23 1 −2 | 1.9271 | 47.12 | 4 | 888.7 | 11.8 | 157.0 | 13.6 |
| 20 0 4 | 1.8666 | 48.75 | 2 | 536.5 | 2.0 | 95.7 | 2.4 |
| 25 1 −2 | 1.8658 | 48.77 | 4 | 542.7 | 4.1 | 96.9 | 4.9 |
| 29 1 −2 | 1.7459 | 52.36 | 4 | 288.8 | 1.0 | 53.3 | 1.3 |
| 29 1 2 | 1.6511 | 55.62 | 4 | 630.7 | 4.1 | 118.7 | 5.9 |
| 34 0 −4 | 1.6508 | 55.63 | 2 | 641.7 | 2.1 | 120.8 | 3.1 |
| 28 0 4 | 1.6330 | 56.29 | 2 | 820.1 | 3.3 | 154.9 | 4.9 |
| 33 1 −2 | 1.6323 | 56.32 | 4 | 829.9 | 6.8 | 156.8 | 10.1 |
| 31 1 2 | 1.5966 | 57.69 | 4 | 999.3 | 9.4 | 190.3 | 14.3 |
| 36 0 −4 | 1.5962 | 57.71 | 2 | 993.3 | 4.6 | 189.2 | 7.1 |
| 30 0 4 | 1.5792 | 58.39 | 2 | 1025.1 | 4.8 | 196.2 | 7.5 |
| 35 1 −2 | 1.5785 | 58.42 | 4 | 1024.8 | 9.6 | 196.2 | 14.9 |
| 33 1 2 | 1.5441 | 59.85 | 4 | 570.3 | 2.8 | 110.0 | 4.5 |
| 38 0 −4 | 1.5438 | 59.86 | 2 | 564.5 | 1.4 | 108.9 | 2.2 |
| 39 1 −2 | 1.4773 | 62.86 | 4 | 308.8 | 0.7 | 61.1 | 1.3 |
| 37 1 2 | 1.4457 | 64.39 | 4 | 476.5 | 1.7 | 95.7 | 3.1 |
| 42 0 −4 | 1.4454 | 64.41 | 2 | 470.3 | 0.8 | 94.4 | 1.5 |
| 39 1 2 | 1.3998 | 66.78 | 4 | 694.1 | 3.3 | 141.6 | 6.4 |
| 44 0 −4 | 1.3995 | 66.79 | 2 | 688.9 | 1.6 | 140.5 | 3.1 |
| 5 1 −6 | 1.3701 | 68.42 | 4 | 2717.5 | 47.8 | 554.4 | 94.8 |
| 0 2 0 | 1.3698 | 68.44 | 2 | 2720.9 | 24.0 | 555.1 | 47.5 |
| 3 1 −6 | 1.3691 | 68.48 | 4 | 529.5 | 1.8 | 104.8 | 3.4 |
| 7 1 −6 | 1.3691 | 68.48 | 4 | 476.1 | 1.5 | 93.9 | 2.7 |
| 2 2 0 | 1.3688 | 68.49 | 4 | 501.2 | 1.6 | 99.0 | 3.0 |
| 41 1 2 | 1.3559 | 69.24 | 4 | 568.9 | 2.0 | 118.9 | 4.3 |
| 46 0 −4 | 1.3556 | 69.25 | 2 | 565.0 | 1.0 | 118.1 | 2.1 |

### Limits

Texture, absorption, anomalous scattering and diffuse scattering are left out.

The cell of S8 is still the learned potential's, as DFT didn't relax it, so the peaks' shifts between the two cells are no test of either.

## Local structure and the atoms' vibrations of polymorph S8

The phonons here are calculated in the learned interatomic potential that was used for the structure search.

Total scattering and X-ray absorption fine structure see distances between atoms, blurred by vibration. Neighbours tend to move together, so the blur is less than their separate motions would give. For two atoms joined by the unit vector d, the mean square relative displacement is σ² = d·U₁·d + d·U₂·d − 2⟨(d·u₁)(d·u₂)⟩, where U is an atom's own mean square displacement and the last term is summed over all the phonons with their phases.

### Polymorph S8

The phonons are the learned potential's, from a supercell of 3072 atoms and a mesh of 22×6×2 wave vectors. Distances are those of its static structure, with no thermal expansion.

#### Near contacts

Each row is a set of contacts that symmetry makes equal, in the first shell of its two elements. Two elements are listed if their shortest distance is within 1.25 times the larger of their nearest-neighbour distances. A shell ends at the widest gap in their distances that begins within 1.35 times the shortest. σ² is in Å². The last column is the share of the two atoms' separate motion at 300 K that their moving together removes.

| Pair | Length (Å) | In the primitive cell | σ² at 20 K | σ² at 100 K | σ² at 200 K | σ² at 300 K | σ² at 450 K | σ² at 600 K | Correlation |
| --- | --- | --- | --- | --- | --- | --- | --- | --- | --- |
| Pd–Pd | 2.707 | 1 | 0.0017 | 0.0020 | 0.0031 | 0.0044 | 0.0063 | 0.0084 | 38% |
| Pd–Pd | 2.712 | 1 | 0.0017 | 0.0020 | 0.0030 | 0.0041 | 0.0060 | 0.0079 | 36% |
| Pd–Pd | 2.718 | 2 | 0.0018 | 0.0023 | 0.0036 | 0.0051 | 0.0074 | 0.0097 | 43% |
| Pd–Pd | 2.719 | 2 | 0.0018 | 0.0021 | 0.0033 | 0.0047 | 0.0068 | 0.0089 | 40% |
| Pd–Pd | 2.728 | 2 | 0.0019 | 0.0024 | 0.0038 | 0.0054 | 0.0079 | 0.0105 | 42% |
| Pd–Pd | 2.729 | 2 | 0.0018 | 0.0022 | 0.0034 | 0.0047 | 0.0069 | 0.0091 | 38% |
| Pd–Pd | 2.731 | 2 | 0.0019 | 0.0024 | 0.0039 | 0.0055 | 0.0080 | 0.0106 | 39% |
| Pd–Pd | 2.733 | 2 | 0.0019 | 0.0024 | 0.0039 | 0.0055 | 0.0081 | 0.0107 | 41% |
| Pd–Pd | 2.733 | 2 | 0.0019 | 0.0024 | 0.0038 | 0.0054 | 0.0079 | 0.0104 | 40% |
| Pd–Pd | 2.733 | 2 | 0.0018 | 0.0022 | 0.0034 | 0.0047 | 0.0069 | 0.0091 | 39% |
| Pd–Pd | 2.734 | 2 | 0.0019 | 0.0024 | 0.0039 | 0.0055 | 0.0081 | 0.0107 | 41% |
| Pd–Pd | 2.734 | 2 | 0.0019 | 0.0024 | 0.0038 | 0.0054 | 0.0079 | 0.0104 | 40% |
| Pd–Pd | 2.734 | 2 | 0.0019 | 0.0024 | 0.0038 | 0.0054 | 0.0079 | 0.0104 | 40% |
| Pd–Pd | 2.734 | 2 | 0.0019 | 0.0024 | 0.0039 | 0.0055 | 0.0081 | 0.0107 | 41% |
| Pd–Pd | 2.735 | 1 | 0.0019 | 0.0024 | 0.0039 | 0.0055 | 0.0081 | 0.0107 | 41% |
| Pd–Pd | 2.735 | 1 | 0.0018 | 0.0022 | 0.0034 | 0.0049 | 0.0071 | 0.0093 | 39% |
| Pd–Pd | 2.735 | 1 | 0.0019 | 0.0024 | 0.0038 | 0.0054 | 0.0079 | 0.0104 | 40% |
| Pd–Pd | 2.735 | 1 | 0.0019 | 0.0024 | 0.0039 | 0.0055 | 0.0080 | 0.0106 | 41% |
| Pd–Pd | 2.735 | 1 | 0.0019 | 0.0023 | 0.0037 | 0.0052 | 0.0076 | 0.0100 | 40% |
| Pd–Pd | 2.735 | 1 | 0.0016 | 0.0019 | 0.0029 | 0.0040 | 0.0059 | 0.0077 | 35% |
| Pd–Pd | 2.735 | 1 | 0.0019 | 0.0025 | 0.0039 | 0.0056 | 0.0081 | 0.0107 | 41% |
| Pd–Pd | 2.735 | 1 | 0.0018 | 0.0022 | 0.0034 | 0.0048 | 0.0069 | 0.0092 | 38% |
| Pd–Pd | 2.735 | 1 | 0.0019 | 0.0024 | 0.0038 | 0.0054 | 0.0079 | 0.0105 | 40% |
| Pd–Pd | 2.735 | 1 | 0.0019 | 0.0025 | 0.0039 | 0.0056 | 0.0081 | 0.0107 | 41% |
| Pd–Pd | 2.735 | 1 | 0.0019 | 0.0024 | 0.0038 | 0.0054 | 0.0078 | 0.0103 | 38% |
| Pd–Pd | 2.735 | 1 | 0.0019 | 0.0024 | 0.0039 | 0.0055 | 0.0081 | 0.0107 | 41% |
| Pd–Pd | 2.735 | 1 | 0.0018 | 0.0022 | 0.0033 | 0.0047 | 0.0069 | 0.0090 | 37% |
| Pd–Pd | 2.735 | 1 | 0.0019 | 0.0024 | 0.0038 | 0.0054 | 0.0078 | 0.0103 | 40% |
| Pd–Pd | 2.735 | 1 | 0.0019 | 0.0025 | 0.0039 | 0.0056 | 0.0081 | 0.0107 | 41% |
| Pd–Pd | 2.735 | 1 | 0.0019 | 0.0024 | 0.0039 | 0.0055 | 0.0081 | 0.0106 | 40% |
| Pd–Pd | 2.735 | 1 | 0.0017 | 0.0020 | 0.0030 | 0.0043 | 0.0062 | 0.0081 | 37% |
| Pd–Pd | 2.735 | 1 | 0.0019 | 0.0025 | 0.0039 | 0.0056 | 0.0081 | 0.0107 | 41% |
| Pd–Pd | 2.735 | 1 | 0.0017 | 0.0020 | 0.0030 | 0.0042 | 0.0060 | 0.0079 | 35% |
| Pd–Pd | 2.735 | 1 | 0.0018 | 0.0023 | 0.0035 | 0.0050 | 0.0072 | 0.0095 | 37% |
| Pd–Pd | 2.735 | 1 | 0.0019 | 0.0024 | 0.0039 | 0.0055 | 0.0080 | 0.0106 | 40% |
| Pd–Pd | 2.735 | 1 | 0.0019 | 0.0025 | 0.0039 | 0.0056 | 0.0081 | 0.0107 | 41% |
| Pd–Pd | 2.735 | 1 | 0.0019 | 0.0025 | 0.0039 | 0.0056 | 0.0081 | 0.0107 | 39% |
| Pd–Pd | 2.735 | 1 | 0.0018 | 0.0021 | 0.0033 | 0.0046 | 0.0067 | 0.0088 | 37% |
| Pd–Pd | 2.736 | 2 | 0.0019 | 0.0025 | 0.0039 | 0.0056 | 0.0081 | 0.0107 | 41% |
| Pd–Pd | 2.737 | 2 | 0.0019 | 0.0025 | 0.0039 | 0.0056 | 0.0082 | 0.0108 | 41% |
| Pd–Pd | 2.737 | 2 | 0.0017 | 0.0021 | 0.0032 | 0.0045 | 0.0065 | 0.0086 | 34% |
| Pd–Pd | 2.739 | 2 | 0.0018 | 0.0022 | 0.0034 | 0.0049 | 0.0071 | 0.0094 | 35% |
| Pd–Pd | 2.739 | 2 | 0.0019 | 0.0024 | 0.0039 | 0.0055 | 0.0080 | 0.0106 | 39% |
| Pd–Pd | 2.739 | 2 | 0.0019 | 0.0025 | 0.0039 | 0.0056 | 0.0082 | 0.0108 | 40% |
| Pd–Pd | 2.740 | 2 | 0.0019 | 0.0025 | 0.0039 | 0.0056 | 0.0082 | 0.0108 | 40% |
| Pd–Pd | 2.741 | 2 | 0.0019 | 0.0025 | 0.0039 | 0.0056 | 0.0081 | 0.0107 | 38% |
| Pd–Pd | 2.749 | 2 | 0.0019 | 0.0024 | 0.0038 | 0.0053 | 0.0078 | 0.0103 | 34% |
| Pd–Pd | 2.750 | 1 | 0.0019 | 0.0025 | 0.0040 | 0.0057 | 0.0083 | 0.0110 | 37% |
| Pd–Pd | 2.751 | 2 | 0.0019 | 0.0025 | 0.0040 | 0.0056 | 0.0082 | 0.0109 | 37% |
| Pd–Pd | 2.751 | 1 | 0.0020 | 0.0025 | 0.0040 | 0.0057 | 0.0084 | 0.0111 | 37% |
| Pd–Pd | 2.751 | 2 | 0.0020 | 0.0025 | 0.0040 | 0.0057 | 0.0084 | 0.0111 | 37% |
| Pd–Pd | 2.752 | 2 | 0.0019 | 0.0025 | 0.0040 | 0.0056 | 0.0083 | 0.0109 | 36% |
| Pd–Pd | 2.754 | 1 | 0.0020 | 0.0025 | 0.0040 | 0.0057 | 0.0084 | 0.0111 | 36% |
| Pd–Pd | 2.754 | 2 | 0.0020 | 0.0025 | 0.0040 | 0.0057 | 0.0084 | 0.0111 | 37% |
| Pd–Pd | 2.754 | 2 | 0.0020 | 0.0025 | 0.0040 | 0.0057 | 0.0084 | 0.0111 | 35% |
| Pd–Pd | 2.755 | 1 | 0.0019 | 0.0025 | 0.0040 | 0.0057 | 0.0083 | 0.0109 | 36% |
| Pd–Pd | 2.755 | 1 | 0.0019 | 0.0025 | 0.0040 | 0.0057 | 0.0083 | 0.0110 | 34% |
| Pd–Pd | 2.756 | 2 | 0.0020 | 0.0025 | 0.0041 | 0.0058 | 0.0085 | 0.0112 | 37% |
| Pd–Pd | 2.757 | 1 | 0.0020 | 0.0025 | 0.0040 | 0.0057 | 0.0084 | 0.0111 | 35% |
| Pd–Pd | 2.757 | 1 | 0.0020 | 0.0025 | 0.0041 | 0.0058 | 0.0085 | 0.0112 | 35% |
| Pd–Pd | 2.758 | 1 | 0.0020 | 0.0025 | 0.0040 | 0.0057 | 0.0083 | 0.0110 | 35% |
| Pd–Pd | 2.758 | 1 | 0.0019 | 0.0025 | 0.0040 | 0.0056 | 0.0083 | 0.0109 | 34% |
| Pd–Pd | 2.758 | 1 | 0.0019 | 0.0025 | 0.0039 | 0.0055 | 0.0081 | 0.0107 | 34% |
| Pd–Pd | 2.759 | 2 | 0.0020 | 0.0025 | 0.0040 | 0.0057 | 0.0083 | 0.0110 | 36% |
| Pd–Pd | 2.760 | 2 | 0.0019 | 0.0023 | 0.0037 | 0.0052 | 0.0076 | 0.0100 | 33% |
| Pd–Pd | 2.760 | 2 | 0.0020 | 0.0025 | 0.0041 | 0.0058 | 0.0085 | 0.0112 | 36% |
| Pd–Pd | 2.760 | 2 | 0.0020 | 0.0025 | 0.0041 | 0.0058 | 0.0085 | 0.0112 | 36% |
| Pd–Pd | 2.761 | 1 | 0.0019 | 0.0024 | 0.0037 | 0.0053 | 0.0077 | 0.0102 | 31% |
| Pd–Pd | 2.762 | 2 | 0.0020 | 0.0025 | 0.0041 | 0.0058 | 0.0084 | 0.0112 | 35% |
| Pd–Pd | 2.762 | 1 | 0.0019 | 0.0024 | 0.0038 | 0.0054 | 0.0078 | 0.0103 | 31% |
| Pd–Pd | 2.763 | 1 | 0.0020 | 0.0026 | 0.0041 | 0.0059 | 0.0086 | 0.0114 | 36% |
| Pd–Pd | 2.764 | 1 | 0.0020 | 0.0026 | 0.0041 | 0.0058 | 0.0086 | 0.0113 | 35% |
| Pd–Pd | 2.764 | 2 | 0.0020 | 0.0025 | 0.0041 | 0.0058 | 0.0085 | 0.0113 | 34% |
| Pd–Pd | 2.765 | 2 | 0.0018 | 0.0022 | 0.0033 | 0.0047 | 0.0069 | 0.0090 | 31% |
| Pd–Pd | 2.766 | 2 | 0.0019 | 0.0024 | 0.0038 | 0.0054 | 0.0079 | 0.0104 | 31% |
| Pd–Pd | 2.766 | 2 | 0.0019 | 0.0024 | 0.0038 | 0.0054 | 0.0079 | 0.0104 | 30% |
| Pd–Pd | 2.766 | 2 | 0.0018 | 0.0022 | 0.0034 | 0.0048 | 0.0069 | 0.0091 | 31% |
| Pd–Pd | 2.767 | 1 | 0.0019 | 0.0024 | 0.0039 | 0.0055 | 0.0080 | 0.0106 | 31% |
| Pd–Pd | 2.768 | 2 | 0.0019 | 0.0024 | 0.0038 | 0.0054 | 0.0079 | 0.0104 | 30% |
| Pd–Pd | 2.769 | 1 | 0.0019 | 0.0024 | 0.0038 | 0.0054 | 0.0079 | 0.0104 | 30% |
| Pd–Pd | 2.772 | 2 | 0.0019 | 0.0025 | 0.0039 | 0.0056 | 0.0082 | 0.0108 | 31% |
| Pd–Pd | 2.772 | 2 | 0.0020 | 0.0026 | 0.0041 | 0.0059 | 0.0087 | 0.0114 | 33% |
| Pd–Pd | 2.773 | 2 | 0.0018 | 0.0023 | 0.0037 | 0.0052 | 0.0076 | 0.0100 | 28% |
| Pd–Pd | 2.778 | 1 | 0.0018 | 0.0023 | 0.0037 | 0.0053 | 0.0077 | 0.0101 | 26% |
| Pd–Pd | 2.787 | 2 | 0.0020 | 0.0026 | 0.0041 | 0.0059 | 0.0086 | 0.0114 | 30% |
| Pd–Pd | 2.791 | 1 | 0.0020 | 0.0026 | 0.0042 | 0.0061 | 0.0089 | 0.0118 | 31% |
| Pd–Os | 2.665 | 1 | 0.0013 | 0.0015 | 0.0022 | 0.0030 | 0.0044 | 0.0058 | 40% |
| Pd–Os | 2.676 | 1 | 0.0013 | 0.0015 | 0.0023 | 0.0031 | 0.0046 | 0.0060 | 37% |
| Pd–Os | 2.695 | 2 | 0.0013 | 0.0016 | 0.0024 | 0.0033 | 0.0048 | 0.0063 | 35% |
| Pd–Os | 2.697 | 2 | 0.0015 | 0.0018 | 0.0028 | 0.0040 | 0.0058 | 0.0077 | 37% |
| Pd–Os | 2.707 | 2 | 0.0013 | 0.0016 | 0.0024 | 0.0034 | 0.0049 | 0.0065 | 33% |
| Pd–Os | 2.713 | 2 | 0.0015 | 0.0018 | 0.0029 | 0.0041 | 0.0060 | 0.0079 | 36% |
| Pd–Os | 2.720 | 1 | 0.0015 | 0.0019 | 0.0030 | 0.0042 | 0.0061 | 0.0081 | 33% |
| Pd–Os | 2.724 | 1 | 0.0014 | 0.0017 | 0.0027 | 0.0038 | 0.0055 | 0.0073 | 31% |
| Pd–Os | 2.725 | 2 | 0.0015 | 0.0019 | 0.0029 | 0.0042 | 0.0061 | 0.0081 | 31% |
| Pd–Os | 2.727 | 2 | 0.0014 | 0.0018 | 0.0027 | 0.0039 | 0.0056 | 0.0075 | 31% |
| Pd–Os | 2.748 | 2 | 0.0014 | 0.0018 | 0.0028 | 0.0039 | 0.0057 | 0.0075 | 29% |
| Pd–Os | 2.750 | 1 | 0.0014 | 0.0018 | 0.0027 | 0.0039 | 0.0056 | 0.0074 | 29% |
| Pd–Os | 2.753 | 2 | 0.0016 | 0.0020 | 0.0032 | 0.0046 | 0.0067 | 0.0089 | 24% |
| Pd–Os | 2.759 | 2 | 0.0016 | 0.0022 | 0.0035 | 0.0050 | 0.0074 | 0.0098 | 26% |
| Pd–Os | 2.769 | 2 | 0.0015 | 0.0019 | 0.0031 | 0.0044 | 0.0065 | 0.0085 | 25% |
| Pd–Os | 2.769 | 1 | 0.0015 | 0.0019 | 0.0031 | 0.0044 | 0.0064 | 0.0085 | 24% |
| Pd–Os | 2.780 | 2 | 0.0015 | 0.0019 | 0.0031 | 0.0044 | 0.0065 | 0.0085 | 23% |
| Pd–Os | 2.783 | 1 | 0.0016 | 0.0022 | 0.0036 | 0.0051 | 0.0075 | 0.0099 | 18% |
| Pd–Os | 2.789 | 2 | 0.0015 | 0.0019 | 0.0031 | 0.0043 | 0.0063 | 0.0084 | 24% |
| Pd–Os | 2.793 | 1 | 0.0018 | 0.0025 | 0.0042 | 0.0060 | 0.0088 | 0.0117 | 18% |
| Os–Os | 2.628 | 1 | 0.0010 | 0.0012 | 0.0018 | 0.0025 | 0.0036 | 0.0047 | 41% |
| Os–Os | 2.629 | 2 | 0.0009 | 0.0011 | 0.0017 | 0.0023 | 0.0033 | 0.0044 | 43% |
| Os–Os | 2.630 | 1 | 0.0010 | 0.0012 | 0.0018 | 0.0025 | 0.0036 | 0.0048 | 41% |
| Os–Os | 2.631 | 1 | 0.0009 | 0.0011 | 0.0017 | 0.0023 | 0.0034 | 0.0044 | 42% |
| Os–Os | 2.632 | 1 | 0.0010 | 0.0011 | 0.0017 | 0.0024 | 0.0035 | 0.0046 | 41% |
| Os–Os | 2.633 | 2 | 0.0010 | 0.0011 | 0.0017 | 0.0024 | 0.0034 | 0.0045 | 42% |
| Os–Os | 2.634 | 2 | 0.0010 | 0.0012 | 0.0018 | 0.0025 | 0.0037 | 0.0049 | 41% |
| Os–Os | 2.637 | 2 | 0.0010 | 0.0012 | 0.0018 | 0.0025 | 0.0037 | 0.0049 | 40% |
| Os–Os | 2.646 | 2 | 0.0010 | 0.0011 | 0.0017 | 0.0023 | 0.0034 | 0.0045 | 40% |
| Os–Os | 2.648 | 1 | 0.0010 | 0.0011 | 0.0017 | 0.0024 | 0.0035 | 0.0047 | 38% |
| Os–Os | 2.648 | 2 | 0.0010 | 0.0011 | 0.0017 | 0.0024 | 0.0035 | 0.0046 | 40% |
| Os–Os | 2.651 | 1 | 0.0010 | 0.0012 | 0.0018 | 0.0025 | 0.0036 | 0.0047 | 40% |
| Os–Os | 2.652 | 2 | 0.0011 | 0.0013 | 0.0021 | 0.0030 | 0.0043 | 0.0057 | 39% |
| Os–Os | 2.664 | 2 | 0.0009 | 0.0011 | 0.0017 | 0.0023 | 0.0034 | 0.0044 | 37% |
| Os–Os | 2.664 | 1 | 0.0009 | 0.0011 | 0.0016 | 0.0023 | 0.0033 | 0.0044 | 38% |
| Os–Os | 2.665 | 2 | 0.0010 | 0.0011 | 0.0017 | 0.0023 | 0.0034 | 0.0045 | 35% |
| Os–Os | 2.665 | 1 | 0.0011 | 0.0015 | 0.0024 | 0.0034 | 0.0049 | 0.0065 | 33% |
| Os–Os | 2.666 | 1 | 0.0010 | 0.0011 | 0.0017 | 0.0024 | 0.0035 | 0.0047 | 38% |
| Os–Os | 2.666 | 2 | 0.0010 | 0.0012 | 0.0018 | 0.0025 | 0.0037 | 0.0048 | 37% |
| Os–Os | 2.666 | 2 | 0.0010 | 0.0011 | 0.0017 | 0.0024 | 0.0034 | 0.0045 | 35% |
| Os–Os | 2.669 | 2 | 0.0010 | 0.0011 | 0.0017 | 0.0024 | 0.0035 | 0.0046 | 34% |
| Os–Os | 2.669 | 2 | 0.0010 | 0.0011 | 0.0017 | 0.0024 | 0.0035 | 0.0046 | 34% |
| Os–Os | 2.670 | 2 | 0.0010 | 0.0011 | 0.0017 | 0.0024 | 0.0034 | 0.0045 | 36% |
| Os–Os | 2.670 | 2 | 0.0010 | 0.0011 | 0.0017 | 0.0024 | 0.0034 | 0.0045 | 34% |
| Os–Os | 2.671 | 1 | 0.0010 | 0.0011 | 0.0017 | 0.0024 | 0.0034 | 0.0045 | 34% |
| Os–Os | 2.671 | 1 | 0.0010 | 0.0011 | 0.0017 | 0.0024 | 0.0035 | 0.0046 | 36% |
| Os–Os | 2.671 | 1 | 0.0010 | 0.0011 | 0.0017 | 0.0024 | 0.0035 | 0.0046 | 34% |
| Os–Os | 2.671 | 1 | 0.0010 | 0.0011 | 0.0017 | 0.0024 | 0.0035 | 0.0046 | 34% |
| Os–Os | 2.671 | 1 | 0.0010 | 0.0011 | 0.0017 | 0.0024 | 0.0035 | 0.0046 | 34% |
| Os–Os | 2.671 | 2 | 0.0011 | 0.0014 | 0.0022 | 0.0031 | 0.0045 | 0.0060 | 34% |
| Os–Os | 2.672 | 1 | 0.0010 | 0.0011 | 0.0017 | 0.0024 | 0.0035 | 0.0046 | 34% |
| Os–Os | 2.672 | 2 | 0.0010 | 0.0011 | 0.0017 | 0.0024 | 0.0034 | 0.0045 | 36% |
| Os–Os | 2.672 | 1 | 0.0010 | 0.0011 | 0.0017 | 0.0024 | 0.0035 | 0.0045 | 34% |
| Os–Os | 2.673 | 1 | 0.0010 | 0.0011 | 0.0017 | 0.0024 | 0.0035 | 0.0046 | 36% |
| Os–Os | 2.673 | 1 | 0.0010 | 0.0011 | 0.0017 | 0.0024 | 0.0035 | 0.0046 | 34% |
| Os–Os | 2.673 | 2 | 0.0010 | 0.0011 | 0.0017 | 0.0024 | 0.0035 | 0.0046 | 34% |
| Os–Os | 2.673 | 2 | 0.0010 | 0.0011 | 0.0017 | 0.0024 | 0.0035 | 0.0046 | 34% |
| Os–Os | 2.673 | 2 | 0.0010 | 0.0011 | 0.0017 | 0.0024 | 0.0035 | 0.0046 | 33% |
| Os–Os | 2.673 | 2 | 0.0010 | 0.0012 | 0.0018 | 0.0026 | 0.0037 | 0.0049 | 36% |
| Os–Os | 2.674 | 1 | 0.0010 | 0.0011 | 0.0017 | 0.0024 | 0.0035 | 0.0046 | 33% |
| Os–Os | 2.674 | 1 | 0.0010 | 0.0011 | 0.0017 | 0.0024 | 0.0035 | 0.0046 | 34% |
| Os–Os | 2.675 | 1 | 0.0010 | 0.0011 | 0.0017 | 0.0024 | 0.0035 | 0.0047 | 33% |
| Os–Os | 2.676 | 2 | 0.0010 | 0.0011 | 0.0017 | 0.0024 | 0.0036 | 0.0047 | 34% |
| Os–Os | 2.676 | 1 | 0.0010 | 0.0011 | 0.0017 | 0.0024 | 0.0035 | 0.0047 | 33% |
| Os–Os | 2.676 | 1 | 0.0010 | 0.0012 | 0.0018 | 0.0025 | 0.0036 | 0.0048 | 35% |
| Os–Os | 2.677 | 1 | 0.0010 | 0.0011 | 0.0017 | 0.0024 | 0.0035 | 0.0046 | 35% |
| Os–Os | 2.677 | 1 | 0.0010 | 0.0012 | 0.0018 | 0.0025 | 0.0036 | 0.0047 | 35% |
| Os–Os | 2.677 | 2 | 0.0010 | 0.0011 | 0.0017 | 0.0024 | 0.0036 | 0.0047 | 33% |
| Os–Os | 2.678 | 2 | 0.0010 | 0.0011 | 0.0017 | 0.0024 | 0.0035 | 0.0047 | 33% |
| Os–Os | 2.678 | 1 | 0.0010 | 0.0012 | 0.0018 | 0.0025 | 0.0036 | 0.0047 | 33% |
| Os–Os | 2.678 | 1 | 0.0010 | 0.0012 | 0.0018 | 0.0025 | 0.0036 | 0.0048 | 34% |
| Os–Os | 2.679 | 2 | 0.0010 | 0.0012 | 0.0018 | 0.0025 | 0.0036 | 0.0047 | 34% |
| Os–Os | 2.679 | 2 | 0.0010 | 0.0011 | 0.0017 | 0.0024 | 0.0035 | 0.0046 | 33% |
| Os–Os | 2.679 | 2 | 0.0010 | 0.0012 | 0.0018 | 0.0025 | 0.0036 | 0.0047 | 34% |
| Os–Os | 2.680 | 2 | 0.0010 | 0.0012 | 0.0017 | 0.0025 | 0.0036 | 0.0047 | 32% |
| Os–Os | 2.680 | 2 | 0.0010 | 0.0011 | 0.0017 | 0.0024 | 0.0036 | 0.0047 | 34% |
| Os–Os | 2.681 | 2 | 0.0010 | 0.0012 | 0.0017 | 0.0025 | 0.0036 | 0.0047 | 34% |
| Os–Os | 2.681 | 1 | 0.0010 | 0.0012 | 0.0018 | 0.0025 | 0.0036 | 0.0047 | 33% |
| Os–Os | 2.681 | 1 | 0.0010 | 0.0012 | 0.0017 | 0.0025 | 0.0036 | 0.0047 | 33% |
| Os–Os | 2.682 | 2 | 0.0010 | 0.0012 | 0.0017 | 0.0025 | 0.0036 | 0.0047 | 34% |
| Os–Os | 2.683 | 1 | 0.0010 | 0.0012 | 0.0018 | 0.0025 | 0.0036 | 0.0047 | 33% |
| Os–Os | 2.683 | 1 | 0.0010 | 0.0012 | 0.0018 | 0.0025 | 0.0036 | 0.0047 | 33% |
| Os–Os | 2.684 | 1 | 0.0010 | 0.0012 | 0.0018 | 0.0025 | 0.0036 | 0.0047 | 33% |
| Os–Os | 2.684 | 2 | 0.0010 | 0.0012 | 0.0018 | 0.0025 | 0.0036 | 0.0048 | 32% |
| Os–Os | 2.685 | 2 | 0.0010 | 0.0012 | 0.0018 | 0.0025 | 0.0036 | 0.0048 | 33% |
| Os–Os | 2.686 | 2 | 0.0012 | 0.0016 | 0.0025 | 0.0036 | 0.0053 | 0.0070 | 29% |
| Os–Os | 2.686 | 2 | 0.0010 | 0.0012 | 0.0018 | 0.0025 | 0.0036 | 0.0048 | 33% |
| Os–Os | 2.687 | 1 | 0.0010 | 0.0012 | 0.0018 | 0.0025 | 0.0037 | 0.0048 | 32% |
| Os–Os | 2.687 | 2 | 0.0012 | 0.0015 | 0.0025 | 0.0035 | 0.0052 | 0.0069 | 30% |
| Os–Os | 2.687 | 1 | 0.0010 | 0.0012 | 0.0018 | 0.0025 | 0.0036 | 0.0048 | 33% |
| Os–Os | 2.688 | 2 | 0.0010 | 0.0012 | 0.0018 | 0.0025 | 0.0036 | 0.0048 | 32% |
| Os–Os | 2.688 | 1 | 0.0010 | 0.0012 | 0.0018 | 0.0025 | 0.0036 | 0.0048 | 33% |
| Os–Os | 2.691 | 2 | 0.0010 | 0.0012 | 0.0018 | 0.0025 | 0.0037 | 0.0048 | 32% |
| Os–Os | 2.706 | 1 | 0.0012 | 0.0015 | 0.0025 | 0.0036 | 0.0052 | 0.0069 | 26% |
| Os–Os | 2.724 | 2 | 0.0011 | 0.0014 | 0.0023 | 0.0033 | 0.0048 | 0.0063 | 23% |
| Os–Os | 2.728 | 2 | 0.0010 | 0.0012 | 0.0019 | 0.0026 | 0.0038 | 0.0050 | 25% |
| Os–Os | 2.729 | 2 | 0.0010 | 0.0012 | 0.0019 | 0.0027 | 0.0039 | 0.0052 | 24% |
| Os–Os | 2.730 | 2 | 0.0010 | 0.0013 | 0.0019 | 0.0028 | 0.0040 | 0.0053 | 26% |
| Os–Os | 2.730 | 2 | 0.0011 | 0.0013 | 0.0021 | 0.0030 | 0.0044 | 0.0058 | 22% |
| Os–Os | 2.731 | 2 | 0.0011 | 0.0015 | 0.0024 | 0.0034 | 0.0050 | 0.0066 | 22% |
| Os–Os | 2.732 | 2 | 0.0010 | 0.0012 | 0.0019 | 0.0027 | 0.0039 | 0.0052 | 23% |
| Os–Os | 2.732 | 2 | 0.0010 | 0.0012 | 0.0019 | 0.0027 | 0.0040 | 0.0053 | 23% |
| Os–Os | 2.733 | 2 | 0.0010 | 0.0012 | 0.0019 | 0.0027 | 0.0039 | 0.0051 | 23% |
| Os–Os | 2.734 | 2 | 0.0010 | 0.0012 | 0.0019 | 0.0027 | 0.0039 | 0.0051 | 23% |
| Os–Os | 2.734 | 2 | 0.0010 | 0.0012 | 0.0019 | 0.0027 | 0.0040 | 0.0053 | 23% |
| Os–Os | 2.734 | 2 | 0.0010 | 0.0012 | 0.0019 | 0.0027 | 0.0039 | 0.0052 | 23% |
| Os–Os | 2.735 | 2 | 0.0010 | 0.0012 | 0.0019 | 0.0027 | 0.0039 | 0.0051 | 23% |
| Os–Os | 2.735 | 2 | 0.0010 | 0.0012 | 0.0019 | 0.0027 | 0.0039 | 0.0051 | 23% |
| Os–Os | 2.735 | 1 | 0.0010 | 0.0012 | 0.0019 | 0.0027 | 0.0039 | 0.0051 | 23% |
| Os–Os | 2.735 | 1 | 0.0010 | 0.0012 | 0.0019 | 0.0027 | 0.0039 | 0.0051 | 25% |
| Os–Os | 2.735 | 1 | 0.0010 | 0.0013 | 0.0020 | 0.0028 | 0.0041 | 0.0054 | 22% |
| Os–Os | 2.735 | 2 | 0.0010 | 0.0012 | 0.0019 | 0.0027 | 0.0039 | 0.0052 | 23% |
| Os–Os | 2.735 | 1 | 0.0010 | 0.0012 | 0.0019 | 0.0027 | 0.0039 | 0.0052 | 22% |
| Os–Os | 2.735 | 2 | 0.0010 | 0.0012 | 0.0019 | 0.0027 | 0.0039 | 0.0052 | 23% |
| Os–Os | 2.735 | 1 | 0.0010 | 0.0012 | 0.0019 | 0.0027 | 0.0039 | 0.0052 | 25% |
| Os–Os | 2.735 | 1 | 0.0010 | 0.0012 | 0.0019 | 0.0027 | 0.0039 | 0.0051 | 23% |
| Os–Os | 2.735 | 1 | 0.0010 | 0.0012 | 0.0019 | 0.0027 | 0.0040 | 0.0052 | 23% |
| Os–Os | 2.735 | 1 | 0.0010 | 0.0012 | 0.0019 | 0.0027 | 0.0039 | 0.0051 | 24% |
| Os–Os | 2.735 | 2 | 0.0010 | 0.0013 | 0.0020 | 0.0028 | 0.0040 | 0.0053 | 23% |
| Os–Os | 2.735 | 1 | 0.0013 | 0.0018 | 0.0030 | 0.0043 | 0.0064 | 0.0084 | 18% |
| Os–Os | 2.735 | 1 | 0.0011 | 0.0014 | 0.0022 | 0.0031 | 0.0046 | 0.0061 | 23% |
| Os–Os | 2.735 | 2 | 0.0010 | 0.0012 | 0.0019 | 0.0027 | 0.0039 | 0.0051 | 23% |
| Os–Os | 2.735 | 1 | 0.0010 | 0.0012 | 0.0019 | 0.0027 | 0.0039 | 0.0051 | 23% |
| Os–Os | 2.735 | 1 | 0.0010 | 0.0012 | 0.0018 | 0.0026 | 0.0037 | 0.0049 | 26% |
| Os–Os | 2.735 | 1 | 0.0010 | 0.0013 | 0.0020 | 0.0028 | 0.0040 | 0.0053 | 23% |
| Os–Os | 2.735 | 1 | 0.0010 | 0.0012 | 0.0019 | 0.0027 | 0.0039 | 0.0052 | 23% |
| Os–Os | 2.735 | 1 | 0.0010 | 0.0012 | 0.0018 | 0.0026 | 0.0037 | 0.0049 | 26% |
| Os–Os | 2.735 | 1 | 0.0010 | 0.0012 | 0.0019 | 0.0027 | 0.0039 | 0.0051 | 23% |
| Os–Os | 2.735 | 1 | 0.0010 | 0.0012 | 0.0019 | 0.0027 | 0.0040 | 0.0052 | 23% |
| Os–Os | 2.735 | 1 | 0.0010 | 0.0013 | 0.0020 | 0.0028 | 0.0041 | 0.0054 | 23% |
| Os–Os | 2.735 | 1 | 0.0013 | 0.0017 | 0.0028 | 0.0040 | 0.0059 | 0.0079 | 21% |
| Os–Os | 2.735 | 1 | 0.0011 | 0.0013 | 0.0021 | 0.0030 | 0.0044 | 0.0058 | 25% |
| Os–Os | 2.735 | 2 | 0.0011 | 0.0014 | 0.0023 | 0.0033 | 0.0048 | 0.0063 | 22% |
| Os–Os | 2.735 | 1 | 0.0015 | 0.0022 | 0.0039 | 0.0057 | 0.0084 | 0.0111 | 13% |
| Os–Os | 2.735 | 2 | 0.0010 | 0.0012 | 0.0019 | 0.0027 | 0.0039 | 0.0051 | 23% |
| Os–Os | 2.735 | 1 | 0.0010 | 0.0012 | 0.0019 | 0.0027 | 0.0039 | 0.0051 | 23% |
| Os–Os | 2.735 | 1 | 0.0010 | 0.0012 | 0.0019 | 0.0026 | 0.0038 | 0.0050 | 25% |
| Os–Os | 2.735 | 1 | 0.0010 | 0.0013 | 0.0019 | 0.0027 | 0.0040 | 0.0053 | 23% |
| Os–Os | 2.735 | 1 | 0.0010 | 0.0012 | 0.0019 | 0.0027 | 0.0039 | 0.0052 | 23% |
| Os–Os | 2.735 | 1 | 0.0011 | 0.0013 | 0.0020 | 0.0029 | 0.0042 | 0.0056 | 25% |
| Os–Os | 2.735 | 1 | 0.0010 | 0.0012 | 0.0019 | 0.0027 | 0.0039 | 0.0051 | 23% |
| Os–Os | 2.735 | 1 | 0.0010 | 0.0013 | 0.0019 | 0.0027 | 0.0040 | 0.0053 | 22% |
| Os–Os | 2.735 | 1 | 0.0010 | 0.0013 | 0.0020 | 0.0028 | 0.0040 | 0.0053 | 23% |
| Os–Os | 2.735 | 1 | 0.0014 | 0.0020 | 0.0033 | 0.0048 | 0.0071 | 0.0094 | 17% |
| Os–Os | 2.735 | 1 | 0.0011 | 0.0014 | 0.0023 | 0.0033 | 0.0048 | 0.0064 | 23% |
| Os–Os | 2.735 | 1 | 0.0010 | 0.0012 | 0.0019 | 0.0027 | 0.0039 | 0.0051 | 23% |
| Os–Os | 2.735 | 1 | 0.0010 | 0.0012 | 0.0019 | 0.0027 | 0.0039 | 0.0052 | 24% |
| Os–Os | 2.735 | 1 | 0.0010 | 0.0013 | 0.0020 | 0.0028 | 0.0040 | 0.0053 | 23% |
| Os–Os | 2.735 | 1 | 0.0010 | 0.0012 | 0.0019 | 0.0027 | 0.0039 | 0.0051 | 23% |
| Os–Os | 2.735 | 1 | 0.0011 | 0.0013 | 0.0021 | 0.0030 | 0.0043 | 0.0057 | 23% |
| Os–Os | 2.735 | 1 | 0.0010 | 0.0012 | 0.0019 | 0.0027 | 0.0039 | 0.0052 | 22% |
| Os–Os | 2.735 | 1 | 0.0010 | 0.0012 | 0.0019 | 0.0027 | 0.0040 | 0.0053 | 22% |
| Os–Os | 2.735 | 1 | 0.0010 | 0.0012 | 0.0019 | 0.0027 | 0.0039 | 0.0052 | 24% |
| Os–Os | 2.735 | 1 | 0.0012 | 0.0015 | 0.0025 | 0.0036 | 0.0053 | 0.0070 | 20% |
| Os–Os | 2.736 | 2 | 0.0010 | 0.0013 | 0.0020 | 0.0028 | 0.0040 | 0.0053 | 22% |
| Os–Os | 2.736 | 2 | 0.0010 | 0.0013 | 0.0020 | 0.0028 | 0.0041 | 0.0054 | 22% |
| Os–Os | 2.736 | 2 | 0.0010 | 0.0012 | 0.0019 | 0.0027 | 0.0039 | 0.0051 | 26% |
| Os–Os | 2.736 | 2 | 0.0010 | 0.0013 | 0.0020 | 0.0028 | 0.0041 | 0.0053 | 22% |
| Os–Os | 2.736 | 2 | 0.0010 | 0.0012 | 0.0019 | 0.0027 | 0.0039 | 0.0052 | 23% |
| Os–Os | 2.736 | 2 | 0.0010 | 0.0012 | 0.0019 | 0.0027 | 0.0039 | 0.0052 | 22% |
| Os–Os | 2.736 | 2 | 0.0010 | 0.0013 | 0.0019 | 0.0027 | 0.0040 | 0.0053 | 22% |
| Os–Os | 2.737 | 2 | 0.0010 | 0.0012 | 0.0019 | 0.0027 | 0.0039 | 0.0052 | 22% |
| Os–Os | 2.737 | 2 | 0.0010 | 0.0012 | 0.0019 | 0.0026 | 0.0038 | 0.0050 | 25% |
| Os–Os | 2.738 | 2 | 0.0010 | 0.0012 | 0.0019 | 0.0027 | 0.0039 | 0.0051 | 24% |
| Os–Os | 2.738 | 2 | 0.0010 | 0.0012 | 0.0019 | 0.0026 | 0.0038 | 0.0050 | 25% |
| Os–Os | 2.738 | 2 | 0.0010 | 0.0012 | 0.0019 | 0.0027 | 0.0040 | 0.0053 | 22% |
| Os–Os | 2.738 | 2 | 0.0010 | 0.0013 | 0.0020 | 0.0028 | 0.0040 | 0.0053 | 23% |
| Os–Os | 2.739 | 2 | 0.0010 | 0.0013 | 0.0019 | 0.0027 | 0.0040 | 0.0053 | 23% |
| Os–Os | 2.744 | 2 | 0.0010 | 0.0013 | 0.0020 | 0.0028 | 0.0041 | 0.0054 | 24% |
| Os–Os | 2.751 | 2 | 0.0011 | 0.0014 | 0.0022 | 0.0031 | 0.0046 | 0.0061 | 24% |

Where a shell is narrow, a measurement sees its thermal σ² and the static variance of its lengths added together. By kind, and split at any gap of over 0.2 Å, these are:

| Pair | Contacts in the primitive cell | Mean length (Å) | Static variance (Å²) | Thermal σ² at 20 K (Å²) | At 300 K | Range of lengths (Å) | Range of σ² at 300 K |
| --- | --- | --- | --- | --- | --- | --- | --- |
| Pd–Pd | 128 | 2.747 | 0.0003 | 0.0019 | 0.0054 | 2.707 to 2.791 | 0.0040 to 0.0061 |
| Pd–Os | 32 | 2.738 | 0.0012 | 0.0015 | 0.0041 | 2.665 to 2.793 | 0.0030 to 0.0060 |
| Os–Os | 224 | 2.702 | 0.0012 | 0.0010 | 0.0027 | 2.628 to 2.751 | 0.0023 to 0.0057 |

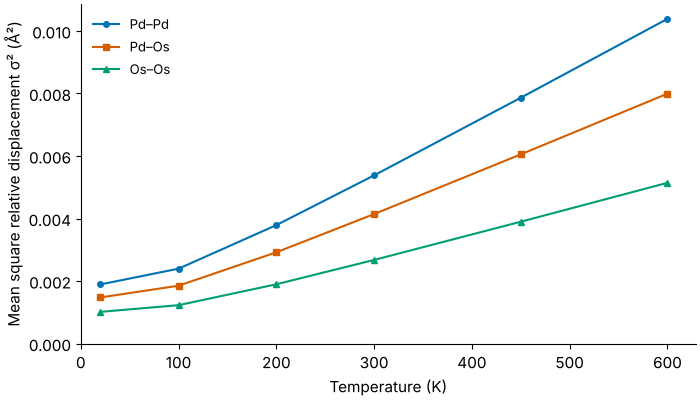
The mean σ² of each kind of near contact in S8. A stiff bond has a small value that rises slowly.

#### Pair distribution

Every pair within 13.5 Å adds a Gaussian of variance σ² at its distance. With ρᵢⱼ(r) the pairs of two elements per Å and per atom, each counted from both of its atoms, ρ the atoms per Å³ and w an element's weight, G(r) = Σ wᵢ·wⱼ·ρᵢⱼ(r)/(⟨w⟩²·r) − 4πr·ρ. Here ρ = 1/14.228. For X-rays w is taken as the atomic number, and for neutrons it is the natural element's scattering length in pymatgen's table. At 300 K, in 1/Å²:

| r (Å) | X-rays | neutrons |
| --- | --- | --- |
| 1.20 | −1.06 | −1.06 |
| 1.30 | −1.15 | −1.15 |
| 1.40 | −1.24 | −1.24 |
| 1.50 | −1.32 | −1.32 |
| 1.60 | −1.41 | −1.41 |
| 1.70 | −1.50 | −1.50 |
| 1.80 | −1.59 | −1.59 |
| 1.90 | −1.68 | −1.68 |
| 2.00 | −1.77 | −1.77 |
| 2.10 | −1.85 | −1.85 |
| 2.20 | −1.94 | −1.94 |
| 2.30 | −2.03 | −2.03 |
| 2.40 | −2.12 | −2.12 |
| 2.50 | −2.09 | −2.09 |
| 2.60 | 4.94 | 5.16 |
| 2.70 | 24.77 | 25.37 |
| 2.80 | 8.26 | 8.16 |
| 2.90 | −1.83 | −1.89 |
| 3.00 | −2.63 | −2.63 |
| 3.10 | −2.74 | −2.74 |
| 3.20 | −2.83 | −2.83 |
| 3.30 | −2.91 | −2.91 |
| 3.40 | −3.00 | −3.00 |
| 3.50 | −3.09 | −3.09 |
| 3.60 | −3.16 | −3.16 |
| 3.70 | −2.14 | −2.11 |
| 3.80 | 5.85 | 6.11 |
| 3.90 | 1.64 | 1.63 |
| 4.00 | −2.81 | −2.87 |
| 4.10 | −3.54 | −3.55 |
| 4.20 | −3.28 | −3.26 |
| 4.30 | −1.59 | −1.49 |
| 4.40 | −3.09 | −3.06 |
| 4.50 | −3.74 | −3.75 |
| 4.60 | 1.01 | 1.05 |
| 4.70 | 20.80 | 21.28 |
| 4.80 | 7.05 | 6.93 |
| 4.90 | −2.96 | −3.07 |
| 5.00 | −1.85 | −1.75 |
| 5.10 | 7.00 | 7.49 |
| 5.20 | −1.01 | −0.90 |
| 5.30 | −3.80 | −3.85 |
| 5.40 | 0.04 | 0.03 |
| 5.50 | 2.82 | 2.88 |
| 5.60 | −3.64 | −3.70 |
| 5.70 | −4.92 | −4.93 |
| 5.80 | −5.11 | −5.12 |
| 5.90 | −4.96 | −4.97 |
| 6.00 | −0.05 | −0.02 |
| 6.10 | 9.15 | 9.28 |
| 6.20 | −0.92 | −1.12 |
| 6.30 | −2.89 | −2.87 |
| 6.40 | 3.58 | 3.95 |
| 6.50 | −2.55 | −2.46 |
| 6.60 | −0.35 | −0.23 |
| 6.70 | 3.30 | 3.50 |
| 6.80 | −3.82 | −3.87 |
| 6.90 | −0.88 | −0.72 |
| 7.00 | 1.58 | 1.84 |
| 7.10 | −0.47 | −0.50 |
| 7.20 | 19.93 | 20.33 |
| 7.30 | 8.04 | 7.94 |
| 7.40 | −4.30 | −4.47 |
| 7.50 | −6.11 | −6.15 |
| 7.60 | −4.69 | −4.64 |
| 7.70 | 1.14 | 1.34 |
| 7.80 | −3.38 | −3.41 |
| 7.90 | −5.99 | −6.05 |
| 8.00 | −6.28 | −6.33 |

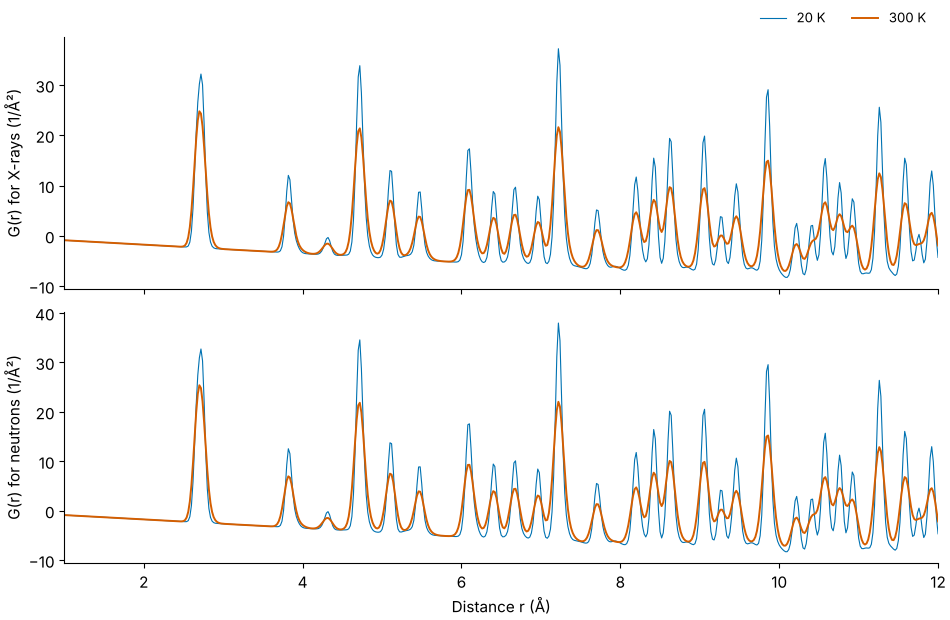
The reduced pair distribution function of S8 at 20 and 300 K, weighted for X-rays and for neutrons. The peaks' widths come from harmonic vibration alone, with no instrument's blur.

#### Kinetic energies and isotopes

An atom's kinetic energy K is half of its share of every mode's energy, and its mean force constant is its mass times its mean square angular frequency. K exceeds the classical 3kT/2 by an amount that, when hot, goes as the force constant over the mass, so among one element's sites the stiffest draws the heavy isotopes most. Modes too soft to count elsewhere are given their classical energy here. For a nominal isotope one unit heavier than the element's mean mass m, whether or not it has one, ln β = (K/kT − 3/2)/(m + 1), to first order in the mass. For the first site below at 300 K that is (40.630/25.852 − 1.5)/(106.42 + 1) = 0.67×10⁻³. Between two phases at equilibrium the difference of their 1000 ln β is the vibrational part of the fractionation, per thousand. In the heaviest elements the nucleus's size matters more.

| Element | Atoms | Nearest neighbour (Å) | K at 20 K (meV) | K at 300 K | K at 600 K | Force constant (N/m) | 1000 ln β at 300 K | At 600 K |
| --- | --- | --- | --- | --- | --- | --- | --- | --- |
| Pd | 1 | 2.733 | 14.141 | 40.630 | 78.491 | 158 | 0.67 | 0.17 |
| Pd | 1 | 2.712 | 15.010 | 40.827 | 78.591 | 175 | 0.74 | 0.19 |
| Pd | 1 | 2.733 | 14.244 | 40.647 | 78.499 | 160 | 0.67 | 0.17 |
| Pd | 1 | 2.728 | 14.133 | 40.627 | 78.489 | 158 | 0.67 | 0.17 |
| Pd | 1 | 2.707 | 14.575 | 40.728 | 78.540 | 167 | 0.70 | 0.18 |
| Pd | 1 | 2.695 | 16.527 | 41.234 | 78.798 | 210 | 0.88 | 0.22 |
| Pd | 1 | 2.734 | 14.138 | 40.629 | 78.490 | 158 | 0.67 | 0.17 |
| Pd | 1 | 2.720 | 15.336 | 40.914 | 78.635 | 183 | 0.77 | 0.19 |
| Pd | 1 | 2.734 | 14.243 | 40.646 | 78.499 | 160 | 0.67 | 0.17 |
| Pd | 1 | 2.728 | 14.138 | 40.625 | 78.488 | 158 | 0.67 | 0.17 |
| Pd | 1 | 2.718 | 14.319 | 40.671 | 78.512 | 162 | 0.68 | 0.17 |
| Pd | 1 | 2.735 | 14.182 | 40.640 | 78.496 | 159 | 0.67 | 0.17 |
| Pd | 1 | 2.719 | 15.472 | 40.951 | 78.654 | 186 | 0.78 | 0.20 |
| Pd | 1 | 2.734 | 14.329 | 40.672 | 78.512 | 162 | 0.68 | 0.17 |
| Pd | 1 | 2.734 | 14.096 | 40.617 | 78.484 | 157 | 0.66 | 0.17 |
| Pd | 1 | 2.731 | 14.075 | 40.603 | 78.477 | 156 | 0.66 | 0.17 |
| Pd | 1 | 2.665 | 16.272 | 41.166 | 78.763 | 204 | 0.86 | 0.22 |
| Pd | 1 | 2.733 | 14.164 | 40.636 | 78.494 | 159 | 0.67 | 0.17 |
| Pd | 1 | 2.676 | 16.415 | 41.192 | 78.777 | 207 | 0.87 | 0.22 |
| Pd | 1 | 2.719 | 14.895 | 40.809 | 78.582 | 174 | 0.73 | 0.18 |
| Pd | 1 | 2.733 | 14.115 | 40.615 | 78.483 | 157 | 0.66 | 0.17 |
| Pd | 1 | 2.735 | 14.141 | 40.628 | 78.490 | 158 | 0.67 | 0.17 |
| Pd | 1 | 2.731 | 14.050 | 40.597 | 78.474 | 155 | 0.66 | 0.17 |
| Pd | 1 | 2.724 | 15.375 | 40.914 | 78.635 | 183 | 0.77 | 0.19 |
| Os | 1 | 2.665 | 15.840 | 41.001 | 78.678 | 340 | 0.45 | 0.11 |
| Os | 1 | 2.629 | 16.045 | 41.073 | 78.715 | 351 | 0.46 | 0.12 |
| Os | 1 | 2.676 | 15.517 | 40.911 | 78.633 | 326 | 0.43 | 0.11 |
| Os | 1 | 2.671 | 15.667 | 40.951 | 78.653 | 332 | 0.44 | 0.11 |
| Os | 1 | 2.630 | 16.058 | 41.077 | 78.717 | 351 | 0.47 | 0.12 |
| Os | 1 | 2.665 | 15.799 | 40.989 | 78.672 | 338 | 0.45 | 0.11 |
| Os | 1 | 2.676 | 15.584 | 40.927 | 78.641 | 328 | 0.43 | 0.11 |
| Os | 1 | 2.648 | 15.753 | 40.979 | 78.667 | 336 | 0.45 | 0.11 |
| Os | 1 | 2.634 | 13.007 | 40.304 | 78.324 | 232 | 0.31 | 0.08 |
| Os | 1 | 2.648 | 14.800 | 40.743 | 78.548 | 300 | 0.40 | 0.10 |
| Os | 1 | 2.669 | 15.841 | 41.001 | 78.679 | 340 | 0.45 | 0.11 |
| Os | 1 | 2.631 | 16.233 | 41.127 | 78.743 | 359 | 0.48 | 0.12 |
| Os | 1 | 2.670 | 15.528 | 40.914 | 78.634 | 326 | 0.43 | 0.11 |
| Os | 1 | 2.669 | 15.673 | 40.952 | 78.653 | 332 | 0.44 | 0.11 |
| Os | 1 | 2.628 | 16.257 | 41.130 | 78.744 | 360 | 0.48 | 0.12 |
| Os | 1 | 2.671 | 15.795 | 40.988 | 78.672 | 338 | 0.45 | 0.11 |
| Os | 1 | 2.673 | 15.605 | 40.933 | 78.644 | 329 | 0.44 | 0.11 |
| Os | 1 | 2.664 | 15.600 | 40.936 | 78.645 | 330 | 0.44 | 0.11 |
| Os | 1 | 2.630 | 13.442 | 40.402 | 78.374 | 247 | 0.33 | 0.08 |
| Os | 1 | 2.652 | 15.039 | 40.807 | 78.580 | 310 | 0.41 | 0.10 |
| Os | 1 | 2.652 | 12.290 | 40.162 | 78.253 | 211 | 0.28 | 0.07 |
| Os | 1 | 2.670 | 15.836 | 41.000 | 78.678 | 339 | 0.45 | 0.11 |
| Os | 1 | 2.632 | 16.003 | 41.058 | 78.708 | 349 | 0.46 | 0.12 |
| Os | 1 | 2.677 | 15.541 | 40.916 | 78.635 | 326 | 0.43 | 0.11 |
| Os | 1 | 2.673 | 15.720 | 40.966 | 78.660 | 334 | 0.44 | 0.11 |
| Os | 1 | 2.671 | 15.082 | 40.806 | 78.579 | 309 | 0.41 | 0.10 |
| Os | 1 | 2.670 | 15.742 | 40.972 | 78.664 | 335 | 0.44 | 0.11 |
| Os | 1 | 2.678 | 15.561 | 40.921 | 78.638 | 327 | 0.43 | 0.11 |
| Os | 1 | 2.664 | 15.597 | 40.936 | 78.645 | 330 | 0.44 | 0.11 |
| Os | 1 | 2.628 | 12.990 | 40.299 | 78.322 | 232 | 0.31 | 0.08 |
| Os | 1 | 2.629 | 14.528 | 40.674 | 78.512 | 289 | 0.38 | 0.10 |
| Os | 1 | 2.666 | 15.834 | 40.999 | 78.678 | 339 | 0.45 | 0.11 |
| Os | 1 | 2.651 | 15.815 | 40.999 | 78.677 | 339 | 0.45 | 0.11 |
| Os | 1 | 2.671 | 15.495 | 40.903 | 78.628 | 324 | 0.43 | 0.11 |
| Os | 1 | 2.666 | 15.712 | 40.963 | 78.659 | 334 | 0.44 | 0.11 |
| Os | 1 | 2.646 | 15.091 | 40.813 | 78.583 | 311 | 0.41 | 0.10 |
| Os | 1 | 2.669 | 15.757 | 40.977 | 78.666 | 336 | 0.44 | 0.11 |
| Os | 1 | 2.669 | 15.600 | 40.933 | 78.644 | 329 | 0.44 | 0.11 |
| Os | 1 | 2.646 | 15.749 | 40.986 | 78.671 | 337 | 0.45 | 0.11 |
| Os | 1 | 2.632 | 14.308 | 40.616 | 78.483 | 280 | 0.37 | 0.09 |

### Limits

The motion is harmonic, so the peaks are symmetric. These values have no error bar of their own.

## Optical properties of Os5Pd3 in polymorph S8

It is one ordered structure, in space group Cm.

#### Set-up

The cell has 64 atoms, and these vectors in Å, which fix the axes x, y and z and all fractional coordinates: a₁ = (0.0000, 2.7344, 0.0000); a₂ = (-1.0539, 0.0000, 9.4165); a₃ = (35.3641, -1.3672, 0.0000). The ground state is that of r²SCAN+rVV10 in VASP, at 600 eV on a 12×4×1 mesh, with 1072 valence electrons.

```
       N       E                     dE             d eps       ncg     rms          rms(c)
DAV:   1    -0.550073504289E+04   -0.55007E+04   -0.52819E+03 53295   0.279E+02    0.378E+02
DAV:   2    -0.433562424004E+04    0.11651E+04   -0.32856E+04 50940   0.194E+02    0.524E+02
DAV:   3    -0.300059574016E+04    0.13350E+04   -0.12201E+04 43365   0.375E+02    0.396E+02
DAV:   4    -0.284334007263E+04    0.15726E+03   -0.28504E+03 50970   0.110E+02    0.157E+02
DAV:   5    -0.274543979968E+04    0.97900E+02   -0.10317E+03 46290   0.101E+02    0.132E+02
DAV:   6    -0.269050999387E+04    0.54930E+02   -0.59620E+02 46605   0.730E+01    0.116E+02
DAV:   7    -0.268775889395E+04    0.27511E+01   -0.16820E+02 46710   0.414E+01    0.104E+02
DAV:   8    -0.267287098048E+04    0.14888E+02   -0.68686E+01 49785   0.247E+01    0.806E+01
DAV:   9    -0.266189453883E+04    0.10976E+02   -0.30684E+01 48510   0.160E+01    0.581E+01
DAV:  10    -0.266414098715E+04   -0.22464E+01   -0.26342E+01 51225   0.174E+01    0.499E+01
DAV:  11    -0.266013382111E+04    0.40072E+01   -0.48212E+01 52005   0.243E+01    0.519E+01
DAV:  12    -0.266225308083E+04   -0.21193E+01   -0.21353E+01 49065   0.135E+01    0.434E+01
DAV:  13    -0.266985262431E+04   -0.75995E+01   -0.22711E+01 47745   0.253E+01    0.505E+01
DAV:  14    -0.266686561322E+04    0.29870E+01   -0.59344E+00 44430   0.527E+00    0.484E+01
DAV:  15    -0.266599164692E+04    0.87397E+00   -0.12213E+00 50385   0.335E+00    0.432E+01
DAV:  16    -0.266614497597E+04   -0.15333E+00   -0.12084E+01 49380   0.128E+01    0.315E+01
DAV:  17    -0.266199041783E+04    0.41546E+01   -0.97810E+00 48375   0.873E+00    0.221E+01
DAV:  18    -0.265946348178E+04    0.25269E+01   -0.72635E+00 48660   0.676E+00    0.160E+01
DAV:  19    -0.265873087612E+04    0.73261E+00   -0.20968E+00 49005   0.572E+00    0.143E+01
DAV:  20    -0.265853479821E+04    0.19608E+00   -0.20323E+00 50550   0.506E+00    0.109E+01
DAV:  21    -0.265799121703E+04    0.54358E+00   -0.68830E-01 48465   0.245E+00    0.895E+00
DAV:  22    -0.265781145900E+04    0.17976E+00   -0.22010E-01 47550   0.121E+00    0.772E+00
DAV:  23    -0.265770688933E+04    0.10457E+00   -0.17825E-01 48120   0.148E+00    0.706E+00
DAV:  24    -0.265772444574E+04   -0.17556E-01   -0.25932E-01 49845   0.191E+00    0.739E+00
DAV:  25    -0.265775913632E+04   -0.34691E-01   -0.55694E-01 48975   0.245E+00    0.867E+00
DAV:  26    -0.265723346687E+04    0.52567E+00   -0.15634E+00 51615   0.336E+00    0.495E+00
DAV:  27    -0.265721529384E+04    0.18173E-01   -0.45343E-01 52155   0.208E+00    0.467E+00
DAV:  28    -0.265720359388E+04    0.11700E-01   -0.11568E-01 47115   0.139E+00    0.421E+00
DAV:  29    -0.265718894829E+04    0.14646E-01   -0.30297E-02 46230   0.708E-01    0.307E+00
DAV:  30    -0.265718222520E+04    0.67231E-02   -0.11324E-02 48825   0.370E-01    0.227E+00
DAV:  31    -0.265717164551E+04    0.10580E-01   -0.30653E-02 48795   0.626E-01    0.103E+00
DAV:  32    -0.265717068011E+04    0.96539E-03   -0.16372E-02 47190   0.549E-01    0.724E-01
DAV:  33    -0.265716832722E+04    0.23529E-02   -0.74717E-03 45675   0.440E-01    0.504E-01
DAV:  34    -0.265716832704E+04    0.17835E-06   -0.23574E-03 46845   0.211E-01    0.415E-01
DAV:  35    -0.265716808151E+04    0.24553E-03   -0.12695E-03 43470   0.159E-01    0.332E-01
DAV:  36    -0.265716768944E+04    0.39208E-03   -0.11147E-03 40110   0.118E-01    0.216E-01
DAV:  37    -0.265716772001E+04   -0.30573E-04   -0.48951E-04 38040   0.107E-01    0.193E-01
DAV:  38    -0.265716764396E+04    0.76050E-04   -0.60450E-04 36135   0.886E-02    0.218E-01
DAV:  39    -0.265716767963E+04   -0.35670E-04   -0.14191E-04 34935   0.370E-02    0.203E-01
DAV:  40    -0.265716764494E+04    0.34684E-04   -0.56833E-05 21600   0.401E-02    0.108E-01
DAV:  41    -0.265716762112E+04    0.23826E-04   -0.10605E-04 25440   0.356E-02    0.245E-02
DAV:  42    -0.265716762789E+04   -0.67771E-05   -0.22280E-05 18270   0.219E-02
   1 F= -.26571676E+04 E0= -.26570148E+04  d E =-.305635E+00
```

Its density was then held while many empty bands were found on other meshes. ε₂ is the sum of the squared dipoles of all the vertical transitions at each energy, broadened by Gaussians of 0.2 eV, and ε₁ follows from it by the Kramers–Kronig relation. This treats electrons and holes as independent, so it has no excitons, no local fields and no transitions that need a phonon. These are the optical run's main settings.

```
ENCUT = 600
NBANDS = 793
ISMEAR = 0
SIGMA = 0.2
METAGGA = R2SCAN
LUSE_VDW = True
BPARAM = 11.95
CPARAM = 0.0093
ICHARG = 11
LOPTICS = True
OMEGAMAX = 120
NEDOS = 12001
CSHIFT = 0.01
```

#### Convergence

Bands cross the Fermi level, so there is no gap, and the free electrons screen light with a plasma energy ωp, which their velocities at the Fermi level set. The run has no spin. Magnetic order or a larger cell, which it doesn't allow, could open a gap. A run is complete up to its top band's lowest level, measured from the Fermi level, and VASP rounds the number of bands up to suit its processors.

On the 3×2×2 mesh VASP gives this tensor of ωp², in eV²:

```
 plasma frequency squared (from intraband transitions)
       0.630       0.000      -0.245
       0.000      55.739      -0.000
      -0.245      -0.000       2.134
```

On the 4×2×2 mesh VASP gives this tensor of ωp², in eV²:

```
 plasma frequency squared (from intraband transitions)
       1.798      -0.000       0.049
      -0.000       9.436      -0.000
       0.049      -0.000       0.810
```

On the 5×2×2 mesh VASP gives this tensor of ωp², in eV²:

```
 plasma frequency squared (from intraband transitions)
       2.976       0.000      -0.167
       0.000      22.397      -0.000
      -0.167      -0.000       2.968
```

| Mesh | Distinct points | Bands | Complete to (eV) | ωp² along x (eV²) | Along y | Along z |
| --- | --- | --- | --- | --- | --- | --- |
| 3×2×2 | 8 | 840 | 21.46 | 0.63 | 55.74 | 2.13 |
| 4×2×2 | 10 | 840 | 20.54 | 1.80 | 9.44 | 0.81 |
| 5×2×2 | 12 | 840 | 20.82 | 2.98 | 22.40 | 2.97 |

A metal's sums are rough, so the meshes are averaged. The free electrons add −ωp² / (ω (ω + iγ)) to the tensor, with an assumed damping γ of 0.1 eV. VASP's mean ωp² is 10.988 eV², whose root is 3.31 eV.

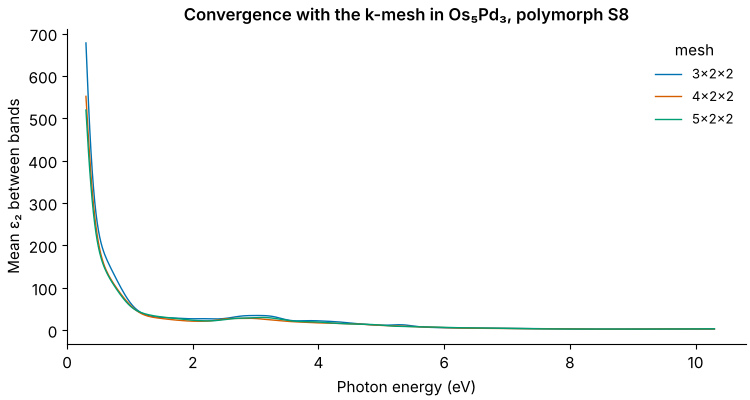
The mean ε₂ of transitions between bands on each k-mesh, as calculated, with no shift and no further smoothing.

#### The spectrum

 These are rows of VASP's imaginary part, every 0.1 eV and then every 0.5, on the 5×2×2 mesh, which has only the transitions between bands.

```
  frequency dependent IMAGINARY DIELECTRIC FUNCTION (independent particle, no local field effects) density-density
     E(ev)      X         Y         Z
    0.100000  619.141671  266.683201  985.956844
    0.200000  790.026565  329.047456 1108.533360
    0.300000  617.044741  248.801281  692.564724
    0.400000  413.192946  164.340333  337.346950
    0.500000  295.634245  118.005389  171.080397
    0.600000  232.536274   97.676540  105.912850
    0.700000  182.987951   88.044457   79.212067
    0.800000  136.626478   79.310262   65.662013
    0.900000   99.786289   67.242421   54.273919
    1.000000   76.843800   53.381070   42.699369
    1.100000   64.866331   41.827287   33.679644
    1.200000   57.954117   34.509481   28.695549
    1.300000   52.238527   30.520842   26.298281
    1.400000   47.198518   28.348528   24.806269
    1.500000   43.149780   27.138683   23.745064
    1.600000   39.538751   26.554983   23.231780
    1.700000   35.731533   26.357268   23.092352
    1.800000   31.568262   26.075973   22.814803
    1.900000   27.275963   25.380689   22.323255
    2.000000   23.524134   24.757289   22.076649
    2.100000   20.987360   24.670252   21.947326
    2.200000   19.842816   24.888503   21.395533
    2.300000   19.894877   25.476292   20.944454
    2.400000   20.735559   26.809325   21.783865
    2.500000   21.917192   28.616585   24.175310
    2.600000   23.235189   29.947653   27.049963
    2.700000   24.604941   30.164752   29.024160
    2.800000   25.800508   29.710349   29.925699
    2.900000   26.603197   29.585723   30.733202
    3.000000   26.934254   30.230925   31.820206
    3.100000   26.521287   31.162393   32.488951
    3.200000   24.908364   31.586918   32.080736
    3.300000   22.276726   30.953841   30.489851
    3.400000   19.557159   29.176199   27.978247
    3.500000   17.397999   26.976680   25.213640
    3.600000   15.835237   25.421992   23.071933
    3.700000   14.837122   24.796134   21.964541
    3.800000   14.396315   24.489237   21.658843
    3.900000   14.249919   23.751471   21.648059
    4.000000   13.949278   22.373205   21.380912
    4.100000   13.282332   20.764161   20.515084
    4.200000   12.461890   19.486964   19.200954
    4.300000   11.850695   18.762762   17.725465
    4.400000   11.718930   18.295210   16.176646
    4.500000   12.226765   17.556951   14.684051
    4.600000   13.364423   16.325258   13.444000
    4.700000   14.740285   14.870966   12.548908
    4.800000   15.588877   13.472242   11.966923
    4.900000   15.355434   12.066298   11.494773
    5.000000   14.126817   10.565273   10.845666
    5.100000   12.481719    9.146990   10.010728
    5.200000   11.163665    8.097307    9.289946
    5.300000   10.592836    7.492686    8.862205
    5.400000   10.514705    7.173549    8.613566
    5.500000   10.294861    6.963243    8.368533
    5.600000    9.640912    6.769934    8.094675
    5.700000    8.835396    6.564508    7.865819
    5.800000    8.161674    6.367329    7.702990
    5.900000    7.555266    6.198397    7.493446
    6.000000    6.898053    6.032330    7.086599
    6.100000    6.241458    5.885191    6.508529
    6.200000    5.724041    5.856798    5.976560
    6.300000    5.417782    5.932659    5.627557
    6.400000    5.271805    5.906013    5.412821
    6.500000    5.175454    5.680564    5.275894
    6.600000    5.038762    5.427540    5.216342
    6.700000    4.836043    5.290872    5.206890
    6.800000    4.604186    5.164086    5.225236
    6.900000    4.394110    4.872488    5.250996
    7.000000    4.216851    4.444526    5.163501
    7.100000    4.028538    4.051960    4.868800
    7.200000    3.805498    3.753914    4.453211
    7.300000    3.605566    3.490647    4.042520
    7.400000    3.482355    3.259129    3.678345
    7.500000    3.393290    3.127447    3.347295
    7.600000    3.255816    3.106485    3.029618
    7.700000    3.053319    3.085095    2.745943
    7.800000    2.845159    2.963731    2.543616
    7.900000    2.708212    2.823671    2.436690
    8.000000    2.680610    2.786466    2.393918
    8.100000    2.710184    2.830929    2.381868
    8.200000    2.703941    2.914259    2.395300
    8.300000    2.654290    3.088445    2.442144
    8.400000    2.617704    3.324192    2.511927
    8.500000    2.607994    3.394320    2.594464
    8.600000    2.593528    3.174969    2.715693
    8.700000    2.547419    2.836744    2.864484
    8.800000    2.484885    2.570084    2.935464
    8.900000    2.464248    2.404501    2.851696
    9.000000    2.519051    2.324809    2.666097
    9.100000    2.620073    2.327983    2.486019
    9.200000    2.727359    2.367848    2.377163
    9.300000    2.826614    2.390215    2.341903
    9.400000    2.906402    2.411956    2.331426
    9.500000    2.932904    2.485552    2.294227
    9.600000    2.901194    2.622323    2.234889
    9.700000    2.884236    2.809711    2.203342
    9.800000    2.931468    3.056777    2.251392
    9.900000    3.000208    3.336692    2.395961
   10.000000    3.043680    3.547510    2.597193
   10.100000    3.083724    3.636075    2.804734
   10.200000    3.170626    3.658404    3.003252
   10.300000    3.262961    3.661359    3.163499
   10.500000    3.101016    3.497730    3.091676
   11.000000    3.111828    3.355633    3.281562
   11.500000    3.707892    3.452887    3.170860
   12.000000    3.518458    2.706369    2.940005
   12.500000    2.907195    2.588820    3.103006
   13.000000    2.500845    2.258291    2.501859
   13.500000    2.397895    2.132852    2.529496
   14.000000    2.329399    2.048676    2.465511
   14.500000    2.622837    2.098419    2.129313
   15.000000    2.726397    2.340818    1.970239
   15.500000    2.632879    2.355454    2.252994
   16.000000    2.421784    2.302492    2.102174
   16.500000    2.816513    2.593679    2.272528
   17.000000    3.376270    2.771721    2.709685
   17.500000    3.475932    3.805268    2.689742
   18.000000    3.048647    3.409920    3.786974
   18.500000    2.987154    3.243176    4.265106
   19.000000    3.117758    3.490706    3.871779
   19.500000    3.741513    3.973528    3.905952
   20.000000    3.311001    3.873934    3.273526
   20.500000    2.913806    3.116437    3.123682
```

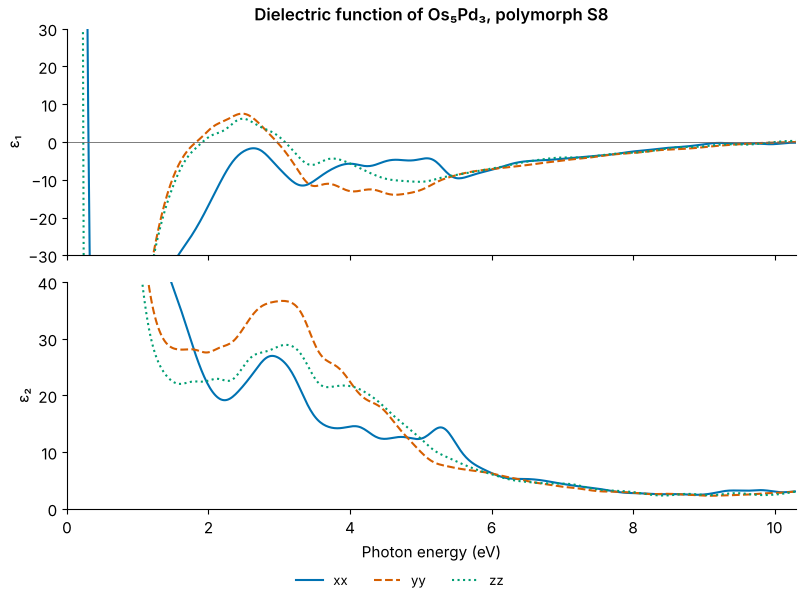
The real (top) and imaginary (bottom) diagonal parts of the dielectric tensor from independent transitions in r²SCAN+rVV10, with the free electrons' term. It is drawn from 0.1 eV, with the scales cut.

The table gives the tensor that results, in the axes above, each value as a mean over 0.02 eV. The complex index is n + ik = √ε, the absorption coefficient is α = 4πk/λ, and the reflectance face on is |(√ε − 1)/(√ε + 1)|². In the table n, k and α are those of the mean of the tensor's diagonal, and R is the mean over its three principal polarisations.

| Energy (eV) | ε₁ xx | ε₁ yy | ε₁ zz | ε₂ xx | ε₂ yy | ε₂ zz | n | k | α (1/µm) | R (%) |
| --- | --- | --- | --- | --- | --- | --- | --- | --- | --- | --- |
| 0.2 | 363.03 | -385.79 | 203.79 | 861.52 | 799.97 | 1184.42 | 22.482 | 21.098 | 42.77 | 91.4 |
| 0.3 | 8.28 | -307.13 | -266.46 | 657.70 | 453.94 | 747.45 | 15.154 | 20.447 | 62.17 | 91.3 |
| 0.4 | -92.36 | -226.87 | -306.50 | 434.98 | 256.58 | 367.40 | 10.036 | 17.587 | 71.30 | 90.9 |
| 0.5 | -94.37 | -151.35 | -219.77 | 311.85 | 163.69 | 184.87 | 7.555 | 14.569 | 73.83 | 89.9 |
| 0.6 | -95.48 | -102.02 | -145.24 | 249.69 | 124.19 | 113.75 | 6.497 | 12.509 | 76.07 | 88.5 |
| 0.7 | -105.76 | -75.85 | -99.97 | 199.32 | 105.66 | 85.89 | 5.776 | 11.279 | 80.02 | 87.1 |
| 0.8 | -107.74 | -64.89 | -76.06 | 148.69 | 92.10 | 72.25 | 5.019 | 10.396 | 84.30 | 86.1 |
| 0.9 | -96.20 | -59.98 | -63.78 | 107.28 | 76.24 | 60.32 | 4.251 | 9.560 | 87.21 | 85.6 |
| 1.0 | -79.36 | -53.17 | -54.19 | 80.33 | 58.89 | 47.36 | 3.588 | 8.667 | 87.84 | 85.0 |
| 1.1 | -64.26 | -42.76 | -43.46 | 64.18 | 44.91 | 36.36 | 3.131 | 7.744 | 86.33 | 83.7 |
| 1.2 | -52.50 | -31.77 | -32.82 | 54.05 | 36.30 | 29.39 | 2.898 | 6.887 | 83.76 | 81.3 |
| 1.3 | -43.52 | -22.40 | -23.97 | 47.30 | 31.63 | 25.63 | 2.828 | 6.162 | 81.19 | 77.9 |
| 1.4 | -36.87 | -14.99 | -17.12 | 42.67 | 29.29 | 23.57 | 2.853 | 5.580 | 79.18 | 74.1 |
| 1.5 | -32.32 | -9.37 | -11.68 | 39.10 | 28.33 | 22.41 | 2.919 | 5.130 | 77.99 | 70.5 |
| 1.6 | -29.21 | -5.28 | -7.31 | 35.53 | 28.08 | 22.03 | 2.986 | 4.780 | 77.52 | 67.6 |
| 1.7 | -26.52 | -2.40 | -4.11 | 31.67 | 28.13 | 22.26 | 3.039 | 4.500 | 77.53 | 65.6 |
| 1.8 | -23.62 | -0.45 | -2.00 | 27.86 | 28.09 | 22.46 | 3.070 | 4.257 | 77.66 | 64.2 |
| 1.9 | -20.37 | 1.21 | -0.28 | 24.46 | 27.73 | 22.43 | 3.100 | 4.011 | 77.25 | 62.8 |
| 2.0 | -16.79 | 3.03 | 1.25 | 21.77 | 27.61 | 22.62 | 3.177 | 3.777 | 76.56 | 61.3 |
| 2.1 | -13.09 | 4.49 | 2.17 | 19.99 | 28.10 | 22.93 | 3.288 | 3.600 | 76.62 | 59.9 |
| 2.2 | -9.50 | 5.39 | 2.88 | 19.19 | 28.63 | 22.74 | 3.400 | 3.460 | 77.14 | 58.3 |
| 2.3 | -6.32 | 6.31 | 4.21 | 19.41 | 29.14 | 22.60 | 3.546 | 3.344 | 77.94 | 56.7 |
| 2.4 | -3.94 | 7.22 | 5.67 | 20.43 | 30.23 | 23.51 | 3.734 | 3.310 | 80.52 | 56.0 |
| 2.5 | -2.45 | 7.47 | 6.14 | 21.82 | 31.99 | 25.23 | 3.894 | 3.383 | 85.71 | 56.5 |
| 2.6 | -1.73 | 6.72 | 5.45 | 23.39 | 33.83 | 26.70 | 3.979 | 3.515 | 92.62 | 57.4 |
| 2.7 | -1.88 | 5.19 | 4.35 | 25.08 | 35.25 | 27.40 | 3.994 | 3.661 | 100.18 | 58.5 |
| 2.8 | -3.08 | 3.29 | 3.44 | 26.47 | 36.07 | 27.71 | 3.957 | 3.801 | 107.86 | 59.6 |
| 2.9 | -5.01 | 1.35 | 2.60 | 26.98 | 36.45 | 28.15 | 3.884 | 3.929 | 115.50 | 60.6 |
| 3.0 | -7.03 | -0.67 | 1.36 | 26.56 | 36.65 | 28.70 | 3.781 | 4.051 | 123.18 | 61.7 |
| 3.1 | -8.94 | -2.97 | -0.37 | 25.45 | 36.63 | 28.92 | 3.641 | 4.166 | 130.88 | 62.9 |
| 3.2 | -10.60 | -5.62 | -2.39 | 23.57 | 36.16 | 28.57 | 3.455 | 4.259 | 138.15 | 64.0 |
| 3.3 | -11.49 | -8.53 | -4.44 | 21.00 | 34.78 | 27.40 | 3.221 | 4.304 | 143.96 | 64.9 |
| 3.4 | -11.27 | -10.87 | -5.84 | 18.36 | 32.16 | 25.33 | 2.968 | 4.259 | 146.76 | 65.3 |
| 3.5 | -10.21 | -11.67 | -5.97 | 16.31 | 29.10 | 23.08 | 2.771 | 4.119 | 146.11 | 64.7 |
| 3.6 | -8.87 | -11.32 | -5.17 | 15.07 | 26.95 | 21.73 | 2.685 | 3.958 | 144.40 | 63.4 |
| 3.7 | -7.66 | -11.07 | -4.49 | 14.44 | 25.93 | 21.46 | 2.672 | 3.857 | 144.64 | 62.3 |
| 3.8 | -6.68 | -11.53 | -4.46 | 14.21 | 25.22 | 21.64 | 2.660 | 3.826 | 147.34 | 61.8 |
| 3.9 | -5.99 | -12.40 | -4.94 | 14.28 | 24.08 | 21.74 | 2.618 | 3.826 | 151.22 | 61.8 |
| 4.0 | -5.75 | -13.01 | -5.70 | 14.51 | 22.42 | 21.64 | 2.550 | 3.828 | 155.21 | 62.1 |
| 4.1 | -5.98 | -13.04 | -6.61 | 14.54 | 20.75 | 21.28 | 2.466 | 3.824 | 158.89 | 62.6 |
| 4.2 | -6.35 | -12.71 | -7.51 | 14.05 | 19.53 | 20.67 | 2.375 | 3.807 | 162.08 | 63.0 |
| 4.3 | -6.32 | -12.57 | -8.35 | 13.19 | 18.83 | 19.88 | 2.287 | 3.783 | 164.85 | 63.2 |
| 4.4 | -5.77 | -12.93 | -9.12 | 12.51 | 18.20 | 18.92 | 2.201 | 3.758 | 167.57 | 63.3 |
| 4.5 | -5.12 | -13.56 | -9.72 | 12.33 | 17.14 | 17.78 | 2.111 | 3.731 | 170.18 | 63.4 |
| 4.6 | -4.75 | -13.95 | -10.06 | 12.50 | 15.64 | 16.60 | 2.018 | 3.696 | 172.32 | 63.7 |
| 4.7 | -4.75 | -13.92 | -10.25 | 12.66 | 14.08 | 15.52 | 1.928 | 3.655 | 174.09 | 64.1 |
| 4.8 | -4.89 | -13.66 | -10.39 | 12.59 | 12.68 | 14.49 | 1.837 | 3.608 | 175.55 | 64.6 |
| 4.9 | -4.84 | -13.29 | -10.50 | 12.36 | 11.34 | 13.47 | 1.745 | 3.548 | 176.23 | 64.9 |
| 5.0 | -4.52 | -12.72 | -10.54 | 12.36 | 10.03 | 12.37 | 1.669 | 3.471 | 175.90 | 65.1 |
| 5.1 | -4.34 | -11.88 | -10.36 | 12.98 | 8.88 | 11.21 | 1.625 | 3.391 | 175.29 | 65.2 |
| 5.2 | -5.02 | -10.88 | -9.91 | 13.97 | 8.11 | 10.21 | 1.609 | 3.345 | 176.29 | 65.5 |
| 5.3 | -6.75 | -9.99 | -9.41 | 14.32 | 7.70 | 9.51 | 1.571 | 3.345 | 179.68 | 66.0 |
| 5.4 | -8.62 | -9.34 | -9.05 | 13.32 | 7.43 | 8.94 | 1.479 | 3.345 | 183.09 | 66.7 |
| 5.5 | -9.56 | -8.80 | -8.74 | 11.44 | 7.17 | 8.37 | 1.362 | 3.300 | 183.96 | 67.3 |
| 5.6 | -9.49 | -8.32 | -8.40 | 9.64 | 6.96 | 7.82 | 1.265 | 3.216 | 182.51 | 67.4 |
| 5.7 | -8.94 | -7.94 | -8.05 | 8.37 | 6.79 | 7.31 | 1.199 | 3.123 | 180.40 | 67.1 |
| 5.8 | -8.36 | -7.63 | -7.70 | 7.52 | 6.62 | 6.86 | 1.153 | 3.037 | 178.55 | 66.7 |
| 5.9 | -7.86 | -7.39 | -7.35 | 6.88 | 6.44 | 6.46 | 1.113 | 2.962 | 177.11 | 66.4 |
| 6.0 | -7.37 | -7.20 | -7.04 | 6.30 | 6.22 | 6.08 | 1.072 | 2.891 | 175.79 | 66.1 |
| 6.1 | -6.84 | -7.01 | -6.72 | 5.80 | 5.94 | 5.69 | 1.032 | 2.815 | 174.04 | 65.7 |
| 6.2 | -6.26 | -6.78 | -6.34 | 5.45 | 5.66 | 5.33 | 1.003 | 2.732 | 171.69 | 65.0 |
| 6.3 | -5.72 | -6.55 | -5.93 | 5.29 | 5.42 | 5.05 | 0.990 | 2.654 | 169.48 | 64.0 |
| 6.4 | -5.33 | -6.34 | -5.54 | 5.26 | 5.17 | 4.86 | 0.985 | 2.590 | 168.00 | 63.0 |
| 6.5 | -5.09 | -6.12 | -5.21 | 5.24 | 4.90 | 4.73 | 0.977 | 2.536 | 167.06 | 62.2 |
| 6.6 | -4.96 | -5.86 | -4.92 | 5.17 | 4.65 | 4.62 | 0.968 | 2.486 | 166.30 | 61.5 |
| 6.7 | -4.86 | -5.59 | -4.65 | 5.03 | 4.46 | 4.52 | 0.957 | 2.440 | 165.67 | 60.9 |
| 6.8 | -4.76 | -5.38 | -4.40 | 4.83 | 4.28 | 4.47 | 0.945 | 2.396 | 165.13 | 60.3 |
| 6.9 | -4.63 | -5.17 | -4.22 | 4.61 | 4.08 | 4.45 | 0.931 | 2.353 | 164.56 | 59.8 |
| 7.0 | -4.47 | -4.92 | -4.12 | 4.39 | 3.89 | 4.44 | 0.918 | 2.312 | 164.02 | 59.4 |
| 7.1 | -4.29 | -4.69 | -4.11 | 4.19 | 3.76 | 4.38 | 0.903 | 2.275 | 163.75 | 59.0 |
| 7.2 | -4.11 | -4.51 | -4.13 | 4.01 | 3.63 | 4.19 | 0.880 | 2.241 | 163.52 | 58.9 |
| 7.3 | -3.93 | -4.33 | -4.07 | 3.85 | 3.45 | 3.91 | 0.849 | 2.198 | 162.61 | 58.9 |
| 7.4 | -3.77 | -4.10 | -3.89 | 3.70 | 3.25 | 3.62 | 0.822 | 2.144 | 160.78 | 58.5 |
| 7.5 | -3.63 | -3.82 | -3.65 | 3.54 | 3.11 | 3.41 | 0.804 | 2.085 | 158.47 | 57.7 |
| 7.6 | -3.49 | -3.55 | -3.40 | 3.35 | 3.04 | 3.28 | 0.795 | 2.027 | 156.17 | 56.7 |
| 7.7 | -3.31 | -3.33 | -3.19 | 3.13 | 3.02 | 3.21 | 0.790 | 1.975 | 154.15 | 55.5 |
| 7.8 | -3.06 | -3.18 | -3.04 | 2.93 | 2.99 | 3.15 | 0.785 | 1.926 | 152.27 | 54.5 |
| 7.9 | -2.78 | -3.05 | -2.93 | 2.81 | 2.92 | 3.06 | 0.780 | 1.878 | 150.35 | 53.4 |
| 8.0 | -2.52 | -2.90 | -2.83 | 2.76 | 2.82 | 2.93 | 0.775 | 1.831 | 148.49 | 52.3 |
| 8.1 | -2.33 | -2.74 | -2.71 | 2.72 | 2.72 | 2.75 | 0.766 | 1.783 | 146.40 | 51.3 |
| 8.2 | -2.15 | -2.54 | -2.51 | 2.65 | 2.61 | 2.56 | 0.756 | 1.725 | 143.33 | 50.0 |
| 8.3 | -1.95 | -2.30 | -2.25 | 2.58 | 2.58 | 2.41 | 0.761 | 1.657 | 139.41 | 47.9 |
| 8.4 | -1.73 | -2.13 | -1.95 | 2.56 | 2.61 | 2.33 | 0.784 | 1.596 | 135.90 | 45.3 |
| 8.5 | -1.54 | -2.03 | -1.65 | 2.57 | 2.63 | 2.36 | 0.813 | 1.550 | 133.53 | 42.8 |
| 8.6 | -1.40 | -1.95 | -1.43 | 2.58 | 2.59 | 2.47 | 0.839 | 1.516 | 132.15 | 40.9 |
| 8.7 | -1.27 | -1.84 | -1.34 | 2.54 | 2.52 | 2.59 | 0.857 | 1.489 | 131.33 | 39.5 |
| 8.8 | -1.10 | -1.72 | -1.33 | 2.49 | 2.45 | 2.62 | 0.863 | 1.459 | 130.14 | 38.4 |
| 8.9 | -0.87 | -1.58 | -1.29 | 2.46 | 2.37 | 2.54 | 0.868 | 1.414 | 127.52 | 36.8 |
| 9.0 | -0.61 | -1.39 | -1.15 | 2.51 | 2.30 | 2.44 | 0.891 | 1.357 | 123.78 | 34.4 |
| 9.1 | -0.37 | -1.19 | -0.94 | 2.67 | 2.29 | 2.41 | 0.938 | 1.310 | 120.78 | 31.9 |
| 9.2 | -0.25 | -1.01 | -0.74 | 2.92 | 2.32 | 2.47 | 0.996 | 1.289 | 120.21 | 30.0 |
| 9.3 | -0.29 | -0.86 | -0.63 | 3.13 | 2.36 | 2.61 | 1.042 | 1.295 | 122.09 | 29.2 |
| 9.4 | -0.40 | -0.73 | -0.63 | 3.22 | 2.40 | 2.73 | 1.062 | 1.309 | 124.69 | 29.1 |
| 9.5 | -0.45 | -0.60 | -0.69 | 3.19 | 2.44 | 2.73 | 1.065 | 1.310 | 126.13 | 28.9 |
| 9.6 | -0.42 | -0.48 | -0.70 | 3.18 | 2.49 | 2.63 | 1.068 | 1.294 | 125.94 | 28.4 |
| 9.7 | -0.40 | -0.36 | -0.60 | 3.23 | 2.56 | 2.49 | 1.083 | 1.275 | 125.36 | 27.5 |
| 9.8 | -0.47 | -0.27 | -0.42 | 3.28 | 2.66 | 2.42 | 1.101 | 1.265 | 125.64 | 26.8 |
| 9.9 | -0.58 | -0.23 | -0.21 | 3.20 | 2.74 | 2.42 | 1.111 | 1.255 | 125.94 | 26.2 |
| 10.0 | -0.57 | -0.19 | -0.02 | 3.02 | 2.78 | 2.49 | 1.122 | 1.232 | 124.83 | 25.4 |
| 10.1 | -0.40 | -0.11 | 0.15 | 2.91 | 2.83 | 2.63 | 1.156 | 1.207 | 123.52 | 24.3 |
| 10.2 | -0.24 | -0.04 | 0.26 | 2.96 | 2.93 | 2.82 | 1.204 | 1.206 | 124.72 | 23.8 |
| 10.5 | -0.19 | -0.08 | 0.07 | 2.97 | 3.22 | 3.31 | 1.245 | 1.273 | 135.45 | 25.3 |
| 11.0 | 0.18 | -0.16 | -0.30 | 3.20 | 3.01 | 3.05 | 1.224 | 1.262 | 140.70 | 25.2 |
| 11.5 | -0.27 | -0.36 | -0.32 | 3.64 | 3.57 | 3.26 | 1.262 | 1.383 | 161.18 | 28.2 |
| 12.0 | -0.74 | -0.81 | -0.40 | 3.14 | 2.94 | 2.75 | 1.087 | 1.353 | 164.56 | 29.7 |
| 12.5 | -0.39 | -0.44 | -0.32 | 2.57 | 2.62 | 2.67 | 1.064 | 1.230 | 155.85 | 26.3 |
| 13.0 | 0.04 | -0.29 | -0.14 | 2.69 | 2.46 | 2.39 | 1.092 | 1.150 | 151.47 | 23.4 |
| 13.5 | -0.25 | 0.06 | 0.28 | 2.46 | 2.50 | 2.47 | 1.119 | 1.106 | 151.29 | 21.8 |
| 14.0 | 0.21 | -0.11 | -0.07 | 2.41 | 2.41 | 2.39 | 1.099 | 1.095 | 155.38 | 21.6 |
| 14.5 | 0.44 | 0.17 | 0.19 | 2.56 | 2.35 | 2.33 | 1.160 | 1.039 | 152.69 | 19.3 |
| 15.0 | 0.26 | 0.41 | 0.49 | 2.73 | 2.48 | 2.34 | 1.210 | 1.039 | 157.96 | 18.8 |
| 15.5 | 0.21 | 0.19 | 0.19 | 2.60 | 2.46 | 2.39 | 1.159 | 1.071 | 168.18 | 20.2 |
| 16.0 | 0.39 | 0.38 | 0.47 | 2.74 | 2.25 | 2.07 | 1.183 | 0.994 | 161.15 | 17.7 |
| 16.5 | 0.67 | 0.97 | 1.07 | 2.80 | 2.49 | 2.30 | 1.339 | 0.944 | 157.89 | 15.8 |
| 17.0 | 0.52 | 0.89 | 0.73 | 3.30 | 2.75 | 2.76 | 1.366 | 1.074 | 185.12 | 19.0 |
| 17.5 | 0.11 | 0.78 | 1.02 | 3.44 | 3.98 | 2.68 | 1.425 | 1.181 | 209.43 | 21.7 |
| 18.0 | -0.19 | -0.06 | 1.02 | 3.05 | 3.55 | 3.47 | 1.346 | 1.246 | 227.36 | 24.2 |
| 18.5 | -0.39 | -0.20 | 0.38 | 3.13 | 3.31 | 4.20 | 1.318 | 1.344 | 252.10 | 27.0 |
| 19.0 | -0.32 | -0.09 | -0.42 | 3.02 | 3.67 | 4.02 | 1.285 | 1.388 | 267.36 | 28.1 |
| 19.5 | -0.45 | -0.85 | -1.08 | 3.43 | 3.65 | 3.64 | 1.197 | 1.492 | 294.84 | 32.1 |
| 20.0 | -1.25 | -1.36 | -1.26 | 3.14 | 3.49 | 3.13 | 1.051 | 1.547 | 313.61 | 36.3 |
| 20.5 | -1.32 | -1.87 | -1.36 | 2.95 | 2.92 | 3.10 | 0.957 | 1.560 | 324.16 | 38.9 |

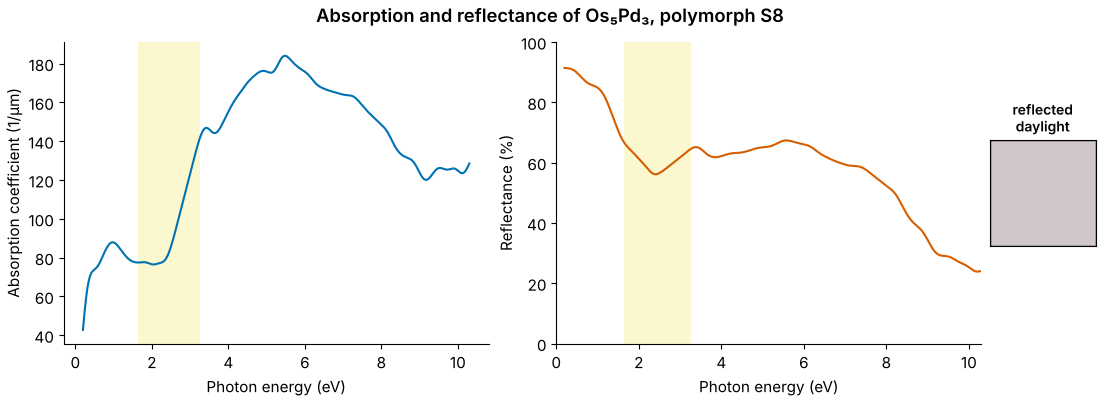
The absorption coefficient of the mean permittivity (left), and the reflectance face on as a mean over polarisations, smoothed by 0.05 eV (middle). Yellow marks the visible range. The square is the colour of reflected daylight.

Reflected daylight has the CIELAB coordinates L* 81, a* 4, b* -1, which is light grey.

These are the most prominent peaks of the mean ε₂ between bands below 10 eV, after smoothing by 0.1 eV.

| Energy (eV) | ε₂ |
| --- | --- |
| 2.96 | 30.40 |

#### Energy loss and films

A fast electron loses energy in proportion to −Im(1/ε), which peaks at a plasmon, where ε₁ passes through zero. A peak at which ε₁ stays far from zero comes from transitions between bands, and the main plasmon can lie above the range shown. Local fields, which are left out, move such peaks.

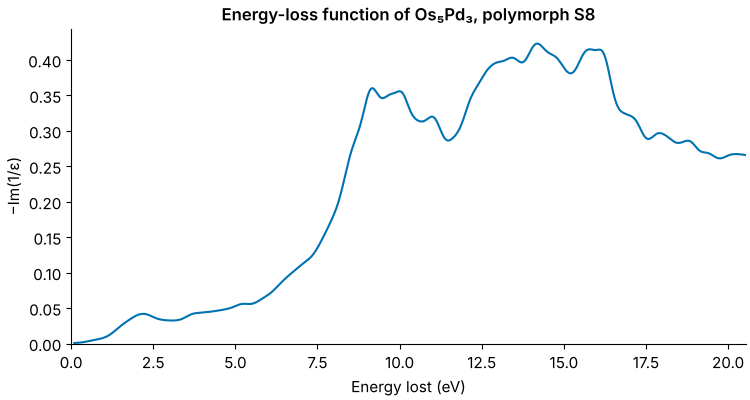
The loss function of the mean permittivity, as fast electrons would see it at small angles, smoothed by 0.1 eV.

| Peak (eV) | −Im(1/ε) | ε₁ there | ε₂ there |
| --- | --- | --- | --- |
| 9.16 | 0.36 | -0.73 | 2.52 |
| 14.20 | 0.42 | 0.14 | 2.34 |

A free-standing film of thickness d passes the share |(1 − r²) e^(iδ) / (1 − r² e^(2iδ))|² of the light, with r = (√ε − 1)/(√ε + 1) and δ = 2π √ε d/λ. The table gives it in %, for the mean permittivity.

| Wavelength (nm) | 5 nm | 20 nm | 50 nm |
| --- | --- | --- | --- |
| 193 | 42.3 | 3.7 | 0.0 |
| 248 | 28.0 | 1.9 | 0.0 |
| 355 | 22.9 | 2.0 | 0.0 |
| 405 | 20.7 | 2.3 | 0.1 |
| 486 | 28.3 | 4.8 | 0.4 |
| 589 | 37.4 | 7.4 | 0.8 |
| 656 | 38.5 | 7.5 | 0.8 |
| 1064 | 32.4 | 4.3 | 0.3 |
| 1550 | 20.0 | 2.1 | 0.1 |
| 2500 | 14.6 | 1.5 | 0.1 |

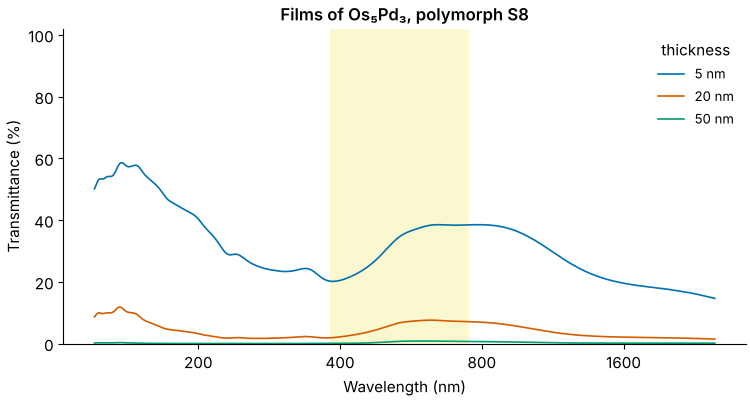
The transmittance of free-standing films of fine grains. Yellow marks the visible range.

#### Error bars

Each value was found again on each mesh alone. Its error bar is their standard deviation. The meshes are close to each other, and all have the same count along a₂ and a₃, so that covers only part of the sampling's error, and not the smearing, the functional or the assumed damping.

|  | Value | 3×2×2 | 4×2×2 | 5×2×2 | ± |
| --- | --- | --- | --- | --- | --- |
| Plasma edge along y, where ε₁ first rises through zero (eV) | 1.83 | 2.36 | 1.48 | 1.70 | 0.46 |
| Plasma energy of the free electrons, as a root mean square (eV) | 3.31 | 4.42 | 2.00 | 3.07 | 1.21 |
| Least principal plasma energy (eV) | 1.32 | 0.77 | 0.90 | 1.67 | 0.49 |
| Greatest principal plasma energy (eV) | 5.40 | 7.47 | 3.07 | 4.73 | 2.22 |
| Reflectance at 193 nm (%) | 62.7 | 66.5 | 61.3 | 59.8 | 3.5 |
| Reflectance at 450 nm (%) | 59.1 | 60.3 | 58.5 | 58.1 | 1.2 |
| Reflectance at 589 nm (%) | 59.8 | 61.5 | 58.9 | 59.1 | 1.5 |
| Reflectance at 1550 nm (%) | 86.1 | 88.7 | 82.9 | 84.5 | 3.0 |

#### Limits

The filling is smeared by 0.2 eV, which lowers the plasma energy of a band not much wider than that. The error bars don't cover it.

Along an axis with only two k-points symmetry can cancel the velocity, so VASP's plasma energy along it is probably too low, and a value near zero isn't a result.

The plasma energy isn't converged with the k-mesh, and so neither is the infrared.

n, k, α, the loss function and the films use the plain mean of ε, which is rough wherever ε₁ has unlike signs along the axes.



## Electron–phonon coupling and superconductivity of Os5Pd3 in polymorph S8

Structure: S8 (Cm), 64 atoms

Phonons scatter a metal's electrons between states at the Fermi level, and the strength λ of that scattering sets their extra mass and whether they pair. It is λ = N Σ ⟨|∂H/∂q|²⟩/ω², summed over the modes of a supercell, where N is its density of states for one spin, q is a mode's mass-weighted amplitude, and the mean is over pairs of states at the Fermi level.

The modes are sorted by frequency into groups. A group's modes are displaced together, each by A/ω with a random sign, so that the mean square change ΔH of the Hamiltonian is A² times the group's sum, apart from cross terms that average out over patterns of signs. A is set so that no atom moves by more than 0.04 Å. VASP calculates each arrangement forward and reversed. Its Hamiltonian is rebuilt among the states at rest within 2 eV of the Fermi level, from its levels and the overlaps of the smooth orbitals, and ΔH is half the difference of the two.

Gaussians stand for the Fermi surface, and their width is their standard deviation. S is the weighted sum of |ΔH|² over pairs of different states, and P their weight. Pairs that lie too close in wave vector for the supercell to tell apart have the rest of the weight, n² − P, where n is the mesh's own density of states. They take D, the variance of the states' own shifts. So the mean square is [S + (n² − P) D]/n², or S/P where P exceeds n².

The modes are those of the learned potential PET-MAD. The same runs correct their stiffness: r is DFT's restoring work on a group, −Σ F·u over the atoms' forces and displacements, over the potential's, which is A² for each mode. A group's coupling is then λ = N × mean square/(A² r), and its frequency is the potential's times √r.

### The density of states

The electron density of the primitive cell of 64 atoms was converged on a mesh of 9×3×1, in r²SCAN+rVV10:

```
ENCUT = 500
EDIFF = 6.4e-06
NBANDS = 594
ISMEAR = 0
SIGMA = 0.15
METAGGA = R2SCAN
LUSE_VDW = True
BPARAM = 11.95
CPARAM = 0.0093
ISYM = -1
```

```
       N       E                     dE             d eps       ncg     rms          rms(c)
DAV:   1    -0.686013760920E+04   -0.68601E+04   -0.14180E+04 28350   0.336E+02    0.772E+02
DAV:   2    -0.430246811553E+04    0.25577E+04   -0.51931E+04 28200   0.240E+02    0.612E+02
DAV:   3    -0.266489439983E+04    0.16376E+04   -0.18027E+04 23850   0.422E+02    0.274E+02
DAV:   4    -0.267401911271E+04   -0.91247E+01   -0.43872E+03 26850   0.162E+02    0.251E+02
DAV:   5    -0.272941954801E+04   -0.55400E+02   -0.12803E+03 25755   0.116E+02    0.183E+02
DAV:   6    -0.270219508997E+04    0.27224E+02   -0.32963E+02 26865   0.495E+01    0.189E+02
DAV:   7    -0.270076219837E+04    0.14329E+01   -0.82760E+01 26730   0.329E+01    0.164E+02
DAV:   8    -0.269683339048E+04    0.39288E+01   -0.18991E+01 25590   0.114E+01    0.163E+02
DAV:   9    -0.269616056287E+04    0.67283E+00   -0.46595E+00 26295   0.531E+00    0.159E+02
DAV:  10    -0.270368250675E+04   -0.75219E+01   -0.47127E+01 26265   0.222E+01    0.135E+02
DAV:  11    -0.268022556578E+04    0.23457E+02   -0.10194E+02 27345   0.356E+01    0.773E+01
DAV:  12    -0.267521980960E+04    0.50058E+01   -0.73387E+01 26880   0.293E+01    0.110E+02
DAV:  13    -0.267229879193E+04    0.29210E+01   -0.20375E+01 25290   0.104E+01    0.119E+02
DAV:  14    -0.267397830832E+04   -0.16795E+01   -0.90883E+00 25020   0.131E+01    0.120E+02
DAV:  15    -0.267274253224E+04    0.12358E+01   -0.12958E+01 25380   0.134E+01    0.113E+02
DAV:  16    -0.266734851060E+04    0.53940E+01   -0.92494E+00 25695   0.819E+00    0.110E+02
DAV:  17    -0.267087622641E+04   -0.35277E+01   -0.24208E+01 26295   0.169E+01    0.104E+02
DAV:  18    -0.267056521918E+04    0.31101E+00   -0.28232E+01 26310   0.209E+01    0.839E+01
DAV:  19    -0.266393782265E+04    0.66274E+01   -0.22291E+01 26265   0.166E+01    0.569E+01
DAV:  20    -0.266016299633E+04    0.37748E+01   -0.13629E+01 26415   0.998E+00    0.383E+01
DAV:  21    -0.265887260793E+04    0.12904E+01   -0.92083E+00 26235   0.900E+00    0.238E+01
DAV:  22    -0.265859481670E+04    0.27779E+00   -0.64733E+00 26505   0.689E+00    0.219E+01
DAV:  23    -0.265828168529E+04    0.31313E+00   -0.28539E+00 26730   0.604E+00    0.194E+01
DAV:  24    -0.265785871850E+04    0.42297E+00   -0.30344E+00 25905   0.613E+00    0.144E+01
DAV:  25    -0.265726622178E+04    0.59250E+00   -0.29728E+00 25890   0.605E+00    0.867E+00
DAV:  26    -0.265705672893E+04    0.20949E+00   -0.10963E+00 26370   0.388E+00    0.621E+00
DAV:  27    -0.265710470563E+04   -0.47977E-01   -0.87378E-01 25770   0.368E+00    0.617E+00
DAV:  28    -0.265705287394E+04    0.51832E-01   -0.11670E-01 24405   0.120E+00    0.564E+00
DAV:  29    -0.265702740502E+04    0.25469E-01   -0.12666E-01 26715   0.142E+00    0.470E+00
DAV:  30    -0.265696038622E+04    0.67019E-01   -0.13025E-01 26745   0.140E+00    0.333E+00
DAV:  31    -0.265694415609E+04    0.16230E-01   -0.17588E-01 26850   0.157E+00    0.254E+00
DAV:  32    -0.265692935777E+04    0.14798E-01   -0.75230E-02 27135   0.106E+00    0.189E+00
DAV:  33    -0.265692464075E+04    0.47170E-02   -0.24519E-02 25635   0.668E-01    0.172E+00
DAV:  34    -0.265691614240E+04    0.84983E-02   -0.26742E-02 25455   0.567E-01    0.159E+00
DAV:  35    -0.265691297549E+04    0.31669E-02   -0.97938E-03 25860   0.446E-01    0.109E+00
DAV:  36    -0.265691174167E+04    0.12338E-02   -0.62970E-03 26070   0.355E-01    0.752E-01
DAV:  37    -0.265690973556E+04    0.20061E-02   -0.44437E-03 26730   0.222E-01    0.580E-01
DAV:  38    -0.265690918138E+04    0.55418E-03   -0.26212E-03 26520   0.216E-01    0.411E-01
DAV:  39    -0.265690862350E+04    0.55788E-03   -0.16773E-03 26280   0.161E-01    0.319E-01
DAV:  40    -0.265690842421E+04    0.19929E-03   -0.90984E-04 26805   0.126E-01    0.235E-01
DAV:  41    -0.265690829317E+04    0.13104E-03   -0.38654E-04 24540   0.723E-02    0.188E-01
DAV:  42    -0.265690822771E+04    0.65461E-04   -0.20036E-04 23790   0.593E-02    0.119E-01
DAV:  43    -0.265690818849E+04    0.39223E-04   -0.11348E-04 22605   0.421E-02    0.799E-02
DAV:  44    -0.265690816515E+04    0.23341E-04   -0.11470E-04 23430   0.394E-02    0.765E-02
DAV:  45    -0.265690815788E+04    0.72706E-05   -0.62553E-05 17565   0.303E-02    0.330E-02
DAV:  46    -0.265690815682E+04    0.10520E-05   -0.11447E-05 10275   0.199E-02
   1 F= -.26569082E+04 E0= -.26565799E+04  d E =-.656516E+00
 E-fermi :  11.6484
```

With that density and the kinetic-energy density held, the levels were found again on a mesh of 18×5×2, where the electrons fill them to 11.6468 eV. That mesh gives:

| Gaussians' width (eV) | States per eV, spin and cell at the Fermi level |
| --- | --- |
| 0.05 | 30.2050 |
| 0.1 | 30.4406 |
| 0.15 | 30.1491 |
| 0.2 | 29.6604 |
| 0.3 | 28.6838 |

With Gaussians of 0.1 eV, from −1 to +1 eV about the Fermi level in steps of 0.05 eV, it is:

```
32.690 32.015 31.209 30.414 29.821 29.642 29.979 30.678 31.399 31.874 32.117 32.356 32.817 33.569 34.477 35.243 35.529 35.120 34.014 32.374 30.441 28.435 26.517 24.792 23.299 21.994 20.829 19.873 19.277 19.066 19.038 18.940 18.691 18.377 18.088 17.838 17.637 17.581 17.827 18.459 19.382
```

λ and the Sommerfeld coefficient take the density of states at 0.15 eV, 0.942 per eV and atom.

### The main supercell, of 64 atoms

Its vectors are 2.73, 9.48 and 35.39 Å long. The potential's phonons, in THz, are:

```
0.66 0.66 0.71 0.72 1.31 1.32 1.32 1.36 1.44 1.65 1.85 1.89 1.92 1.96 2.06 2.08
2.17 2.17 2.31 2.35 2.38 2.40 2.41 2.46 2.54 2.58 2.65 2.65 2.68 2.70 2.72 2.73
2.78 2.78 2.80 2.81 2.81 2.87 2.89 2.91 2.92 2.92 2.96 3.02 3.04 3.07 3.12 3.12
3.17 3.17 3.24 3.25 3.26 3.34 3.34 3.38 3.39 3.41 3.45 3.46 3.46 3.49 3.55 3.57
3.58 3.59 3.60 3.61 3.62 3.68 3.71 3.75 3.76 3.82 3.84 3.90 3.91 3.92 3.94 3.95
4.00 4.02 4.02 4.09 4.13 4.19 4.19 4.22 4.23 4.23 4.27 4.30 4.30 4.34 4.35 4.36
4.39 4.43 4.47 4.48 4.53 4.54 4.54 4.57 4.58 4.61 4.61 4.64 4.65 4.66 4.67 4.68
4.72 4.73 4.79 4.80 4.81 4.82 4.83 4.84 4.85 4.87 4.88 4.90 4.91 4.96 4.98 5.01
5.01 5.05 5.08 5.10 5.11 5.11 5.12 5.18 5.19 5.19 5.20 5.22 5.32 5.37 5.41 5.42
5.47 5.54 5.57 5.61 5.65 5.68 5.71 5.75 5.76 5.80 5.81 5.83 5.88 5.89 5.92 5.95
5.97 6.02 6.05 6.08 6.09 6.12 6.15 6.17 6.18 6.20 6.25 6.26 6.26 6.29 6.32 6.35
6.36 6.40 6.42 6.50 6.55 6.67 6.72 6.82 6.86 6.91 7.01 7.09 7.20
```

| Group | Modes | From (THz) | To (THz) | Geometric mean (THz) | Share on Pd | Share on Os |
| --- | --- | --- | --- | --- | --- | --- |
| 1 | 9 | 0.66 | 1.44 | 1.00 | 0.49 | 0.51 |
| 2 | 17 | 1.65 | 2.58 | 2.17 | 0.65 | 0.35 |
| 3 | 47 | 2.65 | 3.76 | 3.17 | 0.38 | 0.62 |
| 4 | 67 | 3.82 | 5.22 | 4.56 | 0.29 | 0.71 |
| 5 | 49 | 5.32 | 7.20 | 6.10 | 0.37 | 0.63 |

At rest, on a 9×3×1 mesh of 14 distinct wave vectors, VASP gave the lines below. Each batch of displaced runs had its own run at rest, so n and P can differ in their last digits from those shown.

```
       N       E                     dE             d eps       ncg     rms          rms(c)
DAV:   1    -0.686212883746E+04   -0.68621E+04   -0.14204E+04 28350   0.336E+02    0.772E+02
DAV:   2    -0.430000388922E+04    0.25621E+04   -0.51942E+04 28110   0.242E+02    0.613E+02
DAV:   3    -0.266716677995E+04    0.16328E+04   -0.18007E+04 23940   0.421E+02    0.272E+02
DAV:   4    -0.267809097089E+04   -0.10924E+02   -0.43690E+03 26970   0.163E+02    0.251E+02
DAV:   5    -0.272966929035E+04   -0.51578E+02   -0.12796E+03 25920   0.116E+02    0.183E+02
DAV:   6    -0.270288099445E+04    0.26788E+02   -0.33056E+02 26685   0.497E+01    0.189E+02
DAV:   7    -0.270135639449E+04    0.15246E+01   -0.81231E+01 26370   0.317E+01    0.165E+02
DAV:   8    -0.269583236378E+04    0.55240E+01   -0.19056E+01 25890   0.116E+01    0.162E+02
DAV:   9    -0.269272797558E+04    0.31044E+01   -0.78606E+00 26685   0.594E+00    0.153E+02
DAV:  10    -0.270329319554E+04   -0.10565E+02   -0.66138E+01 27240   0.262E+01    0.116E+02
DAV:  11    -0.267334047329E+04    0.29953E+02   -0.11462E+02 27315   0.300E+01    0.690E+01
DAV:  12    -0.267952156968E+04   -0.61811E+01   -0.10550E+02 27210   0.292E+01    0.111E+02
DAV:  13    -0.268611977875E+04   -0.65982E+01   -0.21524E+01 24705   0.965E+00    0.105E+02
DAV:  14    -0.270944981101E+04   -0.23330E+02   -0.19184E+01 26445   0.130E+01    0.126E+02
DAV:  15    -0.269483761701E+04    0.14612E+02   -0.12747E+01 26670   0.100E+01    0.119E+02
DAV:  16    -0.268508677462E+04    0.97508E+01   -0.60682E+00 27570   0.703E+00    0.106E+02
DAV:  17    -0.268190650435E+04    0.31803E+01   -0.10039E+01 27045   0.116E+01    0.867E+01
DAV:  18    -0.267293105190E+04    0.89755E+01   -0.12873E+01 26295   0.120E+01    0.677E+01
DAV:  19    -0.266686043681E+04    0.60706E+01   -0.89979E+00 27285   0.839E+00    0.533E+01
DAV:  20    -0.266385911637E+04    0.30013E+01   -0.62208E+00 27225   0.723E+00    0.456E+01
DAV:  21    -0.266306901199E+04    0.79010E+00   -0.75987E+00 26895   0.958E+00    0.413E+01
DAV:  22    -0.266258560980E+04    0.48340E+00   -0.40410E+00 26475   0.749E+00    0.378E+01
DAV:  23    -0.266195281698E+04    0.63279E+00   -0.22287E+00 26460   0.503E+00    0.352E+01
DAV:  24    -0.266050283752E+04    0.14500E+01   -0.24778E+00 26805   0.618E+00    0.306E+01
DAV:  25    -0.265982488666E+04    0.67795E+00   -0.25933E+00 27105   0.591E+00    0.289E+01
DAV:  26    -0.265953199782E+04    0.29289E+00   -0.95123E-01 25410   0.358E+00    0.274E+01
DAV:  27    -0.265938692941E+04    0.14507E+00   -0.38933E-01 24480   0.234E+00    0.260E+01
DAV:  28    -0.265912335462E+04    0.26357E+00   -0.34809E-01 26250   0.217E+00    0.240E+01
DAV:  29    -0.265842100099E+04    0.70235E+00   -0.64212E-01 26985   0.283E+00    0.200E+01
DAV:  30    -0.265778188527E+04    0.63912E+00   -0.68672E-01 26835   0.267E+00    0.154E+01
DAV:  31    -0.265768538115E+04    0.96504E-01   -0.27652E-01 26700   0.182E+00    0.141E+01
DAV:  32    -0.265754343142E+04    0.14195E+00   -0.17362E-01 26520   0.163E+00    0.129E+01
DAV:  33    -0.265751828314E+04    0.25148E-01   -0.80911E-02 25215   0.101E+00    0.126E+01
DAV:  34    -0.265738491164E+04    0.13337E+00   -0.11088E-01 27030   0.114E+00    0.114E+01
DAV:  35    -0.265723089343E+04    0.15402E+00   -0.13402E-01 26505   0.117E+00    0.923E+00
DAV:  36    -0.265705979367E+04    0.17110E+00   -0.17883E-01 26205   0.104E+00    0.631E+00
DAV:  37    -0.265703289785E+04    0.26896E-01   -0.31314E-02 26130   0.455E-01    0.538E+00
DAV:  38    -0.265698136262E+04    0.51535E-01   -0.51698E-02 26010   0.521E-01    0.438E+00
DAV:  39    -0.265698252978E+04   -0.11672E-02   -0.62279E-03 24405   0.239E-01    0.428E+00
DAV:  40    -0.265695833759E+04    0.24192E-01   -0.20129E-02 26940   0.472E-01    0.363E+00
DAV:  41    -0.265691322599E+04    0.45112E-01   -0.94515E-02 27090   0.854E-01    0.152E+00
DAV:  42    -0.265691127930E+04    0.19467E-02   -0.22747E-02 26370   0.550E-01    0.112E+00
DAV:  43    -0.265690974815E+04    0.15311E-02   -0.71565E-03 26190   0.297E-01    0.762E-01
DAV:  44    -0.265690858860E+04    0.11596E-02   -0.53523E-03 25950   0.236E-01    0.469E-01
DAV:  45    -0.265690841584E+04    0.17276E-03   -0.58666E-03 26760   0.324E-01    0.269E-01
DAV:  46    -0.265690824474E+04    0.17109E-03   -0.19482E-03 25845   0.183E-01    0.244E-01
DAV:  47    -0.265690828436E+04   -0.39620E-04   -0.78036E-04 26445   0.121E-01    0.145E-01
DAV:  48    -0.265690821839E+04    0.65968E-04   -0.37120E-04 23250   0.865E-02    0.105E-01
DAV:  49    -0.265690818536E+04    0.33033E-04   -0.18085E-04 22230   0.625E-02    0.755E-02
DAV:  50    -0.265690817764E+04    0.77215E-05   -0.97467E-05 21975   0.439E-02    0.588E-02
DAV:  51    -0.265690816417E+04    0.13467E-04   -0.87980E-05 17295   0.418E-02    0.395E-02
DAV:  52    -0.265690815973E+04    0.44407E-05   -0.18286E-05 11100   0.253E-02
   1 F= -.26569082E+04 E0= -.26565800E+04  d E =-.656379E+00
 E-fermi :  11.6483
```

The root mean square force is 0.058 eV/Å. The levels within 0.45 eV of the Fermi level, measured from it, are:

```
Γ: −0.431 −0.414 −0.409 −0.393 −0.363 −0.349 −0.335 −0.326 −0.303 −0.264 −0.264 −0.260 −0.201 −0.171 −0.168 −0.150 −0.145 −0.063 −0.060 −0.030 −0.002 0.018 0.033 0.054 0.127 0.142 0.151 0.211 0.230 0.334
(0, 0.333, 0): −0.435 −0.393 −0.354 −0.346 −0.291 −0.222 −0.218 −0.215 −0.183 −0.173 −0.142 −0.128 −0.081 −0.057 −0.039 −0.007 0.059 0.128 0.173 0.184 0.231 0.271 0.384 0.399 0.428
(0.111, −0.333, 0): −0.424 −0.401 −0.357 −0.317 −0.277 −0.255 −0.218 −0.200 −0.187 −0.137 −0.113 −0.072 −0.061 −0.004 0.036 0.083 0.154 0.201 0.233 0.310 0.371 0.409
(0.111, 0, 0): −0.445 −0.427 −0.421 −0.394 −0.369 −0.323 −0.298 −0.248 −0.205 −0.181 −0.168 −0.154 −0.109 −0.032 0.016 0.051 0.069 0.128 0.195 0.210 0.238 0.264 0.309 0.325 0.331 0.362 0.404 0.446
(0.111, 0.333, 0): −0.407 −0.378 −0.348 −0.305 −0.291 −0.252 −0.214 −0.201 −0.181 −0.125 −0.108 −0.082 −0.057 −0.014 0.029 0.081 0.132 0.167 0.236 0.285 0.382 0.425
(0.222, −0.333, 0): −0.448 −0.405 −0.359 −0.302 −0.273 −0.235 −0.195 −0.181 −0.164 −0.138 −0.112 −0.101 −0.079 −0.046 −0.021 −0.008 0.065 0.096 0.111 0.165 0.254 0.320 0.340 0.389
(0.222, 0, 0): −0.448 −0.395 −0.369 −0.354 −0.336 −0.325 −0.287 −0.237 −0.215 −0.188 −0.148 −0.120 −0.046 −0.029 0.018 0.069 0.092 0.113 0.198 0.286 0.368 0.413 0.437
(0.222, 0.333, 0): −0.419 −0.402 −0.360 −0.349 −0.299 −0.265 −0.218 −0.187 −0.176 −0.159 −0.118 −0.100 −0.075 −0.060 −0.016 0.030 0.075 0.103 0.152 0.206 0.280 0.318 0.357 0.418 0.445
(0.333, −0.333, 0): −0.444 −0.402 −0.348 −0.304 −0.297 −0.252 −0.236 −0.203 −0.169 −0.123 −0.104 −0.089 −0.028 0.039 0.054 0.079 0.144 0.186 0.228 0.279 0.343 0.382 0.414
(0.333, 0, 0): −0.433 −0.382 −0.369 −0.357 −0.311 −0.286 −0.284 −0.256 −0.244 −0.227 −0.208 −0.169 −0.136 −0.075 −0.019 0.020 0.042 0.080 0.114 0.243 0.303 0.371 0.389 0.417
(0.333, 0.333, 0): −0.430 −0.368 −0.348 −0.307 −0.296 −0.273 −0.243 −0.222 −0.158 −0.136 −0.091 −0.055 −0.018 0.018 0.057 0.081 0.123 0.185 0.235 0.291 0.325 0.385 0.420
(0.444, −0.333, 0): −0.432 −0.394 −0.359 −0.348 −0.313 −0.295 −0.259 −0.239 −0.224 −0.200 −0.190 −0.159 −0.134 −0.124 −0.081 −0.055 −0.012 0.033 0.046 0.090 0.117 0.137 0.182 0.199 0.247 0.279 0.323 0.368
(0.444, 0, 0): −0.450 −0.397 −0.358 −0.326 −0.318 −0.288 −0.256 −0.234 −0.216 −0.199 −0.184 −0.162 −0.154 −0.133 −0.115 −0.098 −0.085 −0.075 −0.032 −0.026 −0.005 0.048 0.059 0.068 0.079 0.123 0.136 0.157 0.189 0.248 0.270 0.394
(0.444, 0.333, 0): −0.442 −0.421 −0.401 −0.361 −0.319 −0.293 −0.261 −0.241 −0.227 −0.206 −0.192 −0.151 −0.127 −0.088 −0.074 −0.032 −0.014 0.022 0.056 0.066 0.117 0.141 0.167 0.217 0.244 0.281 0.321 0.367
```

With Gaussians of 0.15 eV this mesh has n = 29.1971 states per eV and spin, and its pairs of different states have the weight P = 829.0030 per eV².

As an example of the elements, these are the sizes in meV of pattern 1's ΔH among the levels nearest the Fermi level at (0.444, 0, 0), which lie at −0.032, −0.026, −0.005, 0.048, 0.059 and 0.068 eV:

```
Group 1
   3.26    0.29    0.47    0.40    0.21    0.69
   0.29    1.55    1.23    0.49    0.78    0.13
   0.47    1.23    0.56    0.35    1.21    0.13
   0.40    0.49    0.35    3.00    1.55    1.97
   0.21    0.78    1.21    1.55    1.68    1.85
   0.69    0.13    0.13    1.97    1.85    3.21
Group 2
   2.77    2.17    0.71    1.08    1.32    2.75
   2.17    2.56    1.13    1.01    0.87    0.18
   0.71    1.13    3.47    2.17    1.35    1.37
   1.08    1.01    2.17    1.99    2.32    1.33
   1.32    0.87    1.35    2.32    1.14    1.20
   2.75    0.18    1.37    1.33    1.20    0.35
Group 3
   2.86    0.77    1.95    1.01    2.24    2.13
   0.77    2.99    2.68    3.02    4.29    3.86
   1.95    2.68    3.09    4.86    2.14    2.59
   1.01    3.02    4.86    0.12    2.55    2.31
   2.24    4.29    2.14    2.55    0.05    2.29
   2.13    3.86    2.59    2.31    2.29    2.00
Group 4
   0.51    4.21    2.85    2.91    1.79    2.80
   4.21    2.18    3.86    1.64    2.00    2.05
   2.85    3.86    1.02    2.61    0.50    2.73
   2.91    1.64    2.61    6.59    2.22    5.13
   1.79    2.00    0.50    2.22    3.20    4.08
   2.80    2.05    2.73    5.13    4.08    1.63
Group 5
   2.57    3.49    5.50    3.94    6.46    2.35
   3.49    1.58    1.51    3.90    8.27    0.18
   5.50    1.51    0.82    0.79    2.79    2.12
   3.94    3.90    0.79    1.79    1.20    1.34
   6.46    8.27    2.79    1.20    1.98    2.04
   2.35    0.18    2.12    1.34    2.04    1.65
```

Pattern 1. VASP's last line for each group, forward and then reversed:

```
   1 F= -.26569041E+04 E0= -.26565759E+04  d E =-.656362E+00
   1 F= -.26568944E+04 E0= -.26565662E+04  d E =-.656396E+00
   1 F= -.26568784E+04 E0= -.26565507E+04  d E =-.655340E+00
   1 F= -.26568776E+04 E0= -.26565490E+04  d E =-.657148E+00
   1 F= -.26568280E+04 E0= -.26564994E+04  d E =-.657129E+00
   1 F= -.26568320E+04 E0= -.26565039E+04  d E =-.656083E+00
   1 F= -.26566632E+04 E0= -.26563359E+04  d E =-.654708E+00
   1 F= -.26566589E+04 E0= -.26563283E+04  d E =-.661183E+00
   1 F= -.26566441E+04 E0= -.26563145E+04  d E =-.659244E+00
   1 F= -.26566242E+04 E0= -.26562950E+04  d E =-.658429E+00
```

| Group | A² (meV) | DFT's work (meV) | S (meV²/eV²) | D (meV²) | Mean square (meV²) | Its λ |
| --- | --- | --- | --- | --- | --- | --- |
| 1 | 1.5882 | 17.18 | 1285.695 | 5.253 | 1.653 | 0.0265 |
| 2 | 2.9432 | 58.80 | 4457.676 | 6.882 | 5.419 | 0.0474 |
| 3 | 2.8012 | 155.59 | 8450.080 | 11.284 | 10.223 | 0.0942 |
| 4 | 6.4900 | 494.08 | 16960.998 | 26.251 | 20.619 | 0.0851 |
| 5 | 10.6810 | 549.42 | 17018.288 | 32.016 | 20.854 | 0.0562 |

Pattern 2. VASP's last line for each group, forward and then reversed:

```
   1 F= -.26568947E+04 E0= -.26565664E+04  d E =-.656609E+00
   1 F= -.26569062E+04 E0= -.26565780E+04  d E =-.656346E+00
   1 F= -.26568741E+04 E0= -.26565460E+04  d E =-.656240E+00
   1 F= -.26568747E+04 E0= -.26565465E+04  d E =-.656400E+00
   1 F= -.26568487E+04 E0= -.26565212E+04  d E =-.654868E+00
   1 F= -.26568446E+04 E0= -.26565152E+04  d E =-.658944E+00
   1 F= -.26567346E+04 E0= -.26564073E+04  d E =-.654717E+00
   1 F= -.26567381E+04 E0= -.26564079E+04  d E =-.660330E+00
   1 F= -.26568082E+04 E0= -.26564821E+04  d E =-.652318E+00
   1 F= -.26567696E+04 E0= -.26564385E+04  d E =-.662268E+00
```

| Group | A² (meV) | DFT's work (meV) | S (meV²/eV²) | D (meV²) | Mean square (meV²) | Its λ |
| --- | --- | --- | --- | --- | --- | --- |
| 1 | 1.3472 | 14.07 | 753.075 | 3.563 | 0.982 | 0.0186 |
| 2 | 3.2572 | 65.84 | 5114.687 | 8.279 | 6.229 | 0.0493 |
| 3 | 2.2630 | 122.53 | 6906.616 | 6.945 | 8.295 | 0.0946 |
| 4 | 4.5430 | 343.27 | 12723.875 | 18.667 | 15.443 | 0.0910 |
| 5 | 4.7029 | 238.46 | 7232.897 | 17.443 | 8.966 | 0.0549 |

Pattern 3. VASP's last line for each group, forward and then reversed:

```
   1 F= -.26568882E+04 E0= -.26565605E+04  d E =-.655527E+00
   1 F= -.26569026E+04 E0= -.26565739E+04  d E =-.657362E+00
   1 F= -.26568966E+04 E0= -.26565685E+04  d E =-.656218E+00
   1 F= -.26568963E+04 E0= -.26565681E+04  d E =-.656429E+00
   1 F= -.26568631E+04 E0= -.26565361E+04  d E =-.653905E+00
   1 F= -.26568367E+04 E0= -.26565067E+04  d E =-.660080E+00
   1 F= -.26566845E+04 E0= -.26563570E+04  d E =-.654993E+00
   1 F= -.26566636E+04 E0= -.26563339E+04  d E =-.659397E+00
   1 F= -.26565824E+04 E0= -.26562534E+04  d E =-.657942E+00
   1 F= -.26565916E+04 E0= -.26562626E+04  d E =-.657991E+00
```

| Group | A² (meV) | DFT's work (meV) | S (meV²/eV²) | D (meV²) | Mean square (meV²) | Its λ |
| --- | --- | --- | --- | --- | --- | --- |
| 1 | 2.2269 | 23.78 | 1361.741 | 5.976 | 1.762 | 0.0202 |
| 2 | 1.1914 | 23.23 | 2195.545 | 2.976 | 2.657 | 0.0575 |
| 3 | 2.1014 | 115.58 | 5450.580 | 7.674 | 6.607 | 0.0812 |
| 4 | 6.2750 | 468.54 | 17901.745 | 31.946 | 21.887 | 0.0934 |
| 5 | 12.4016 | 643.25 | 18428.213 | 28.787 | 22.416 | 0.0520 |

Here N = 1 × 30.1491 = 30.1491 per eV, which is kept at every width. Averaged over the patterns:

| Group | r | Frequency times √r (THz) | λ at 0.05 eV | λ at 0.1 eV | λ at 0.15 eV | λ at 0.2 eV | λ at 0.3 eV |
| --- | --- | --- | --- | --- | --- | --- | --- |
| 1 | 1.183 | 1.09 | 0.0296 | 0.0236 | 0.0218 | 0.0211 | 0.0205 |
| 2 | 1.170 | 2.35 | 0.0548 | 0.0528 | 0.0514 | 0.0505 | 0.0495 |
| 3 | 1.168 | 3.42 | 0.0882 | 0.0893 | 0.0900 | 0.0921 | 0.0970 |
| 4 | 1.126 | 4.84 | 0.0812 | 0.0860 | 0.0898 | 0.0943 | 0.1024 |
| 5 | 1.048 | 6.24 | 0.0576 | 0.0529 | 0.0544 | 0.0567 | 0.0620 |
| Sum |  |  | 0.3114 | 0.3046 | 0.3073 | 0.3147 | 0.3314 |

### The coupling and the temperature

| Gaussians' width (eV) | States per eV and atom at the Fermi level | λ in 64 atoms, at a fixed density of states |
| --- | --- | --- |
| 0.05 | 0.9439 | 0.311 |
| 0.1 | 0.9513 | 0.305 |
| 0.15 | 0.9422 | 0.307 |
| 0.2 | 0.9269 | 0.315 |
| 0.3 | 0.8964 | 0.331 |

The main supercell's patterns give 0.309, 0.308 and 0.304 at 0.15 eV, and their mean is λ = 0.307. Each group's standard deviation over the patterns, as a share of its mean, is 0.19, 0.10, 0.09, 0.05 and 0.04. Times its part of λ and over √3, these give 0.0024, 0.0031, 0.0044, 0.0025 and 0.0012, which in quadrature are the sampling error. The other errors are the average's largest change over the widths at which its mesh keeps half its density of states, and the density of states' largest change with the width:

| Sampling | Difference from the smaller cell, its sampling included | Gaussians' width in the average | In the density of states | In quadrature |
| --- | --- | --- | --- | --- |
| 0.007 | not tested | 0.024 | 0.015 | 0.029 |

At 47.99 K for each THz the groups' frequencies are 52, 113, 164, 232 and 300 K. Weighted by their parts of λ, their logarithmic mean is ω_log = 175 K and their root mean square is ω₂ = 205 K.

Allen and Dynes's formula is Tc = f₁ f₂ (ω_log/1.2) exp[−1.04 (1 + λ)/(λ − μ* (1 + 0.62 λ))], with f₁ = [1 + (λ/(2.46 (1 + 3.8 μ*)))^(3/2)]^(1/3) and f₂ = 1 + (ω₂/ω_log − 1) λ²/(λ² + (1.82 (1 + 6.3 μ*) ω₂/ω_log)²). It is zero where the denominator isn't positive. For μ* = 0.1 the denominator is 0.188, f₁ = 1.009 and f₂ = 1.001. In K, at λ and at the two ends of its bar:

| Coulomb repulsion μ*, a setting | At λ = 0.31 | At λ = 0.28 | At λ = 0.34 |
| --- | --- | --- | --- |
| 0 | 1.8 | 1.2 | 2.4 |
| 0.1 | 0.11 | 0.04 | 0.23 |
| 0.13 | 0.02 | under 0.01 | 0.06 |
| 0.16 | under 0.01 | under 0.01 | under 0.01 |

The electrons' heat capacity is γT, with γ = (π²k²/3) × 0.9422 per eV and atom × (1 + λ) = 2.903 mJ/K² for a mole of atoms.

The density's relative error, 0.049, moves both factors, and λ's other errors come to 0.025, so γ's bar is 2.221 × √(0.025² + [0.049 × (1 + 2λ)]²) = 0.183 mJ/K².

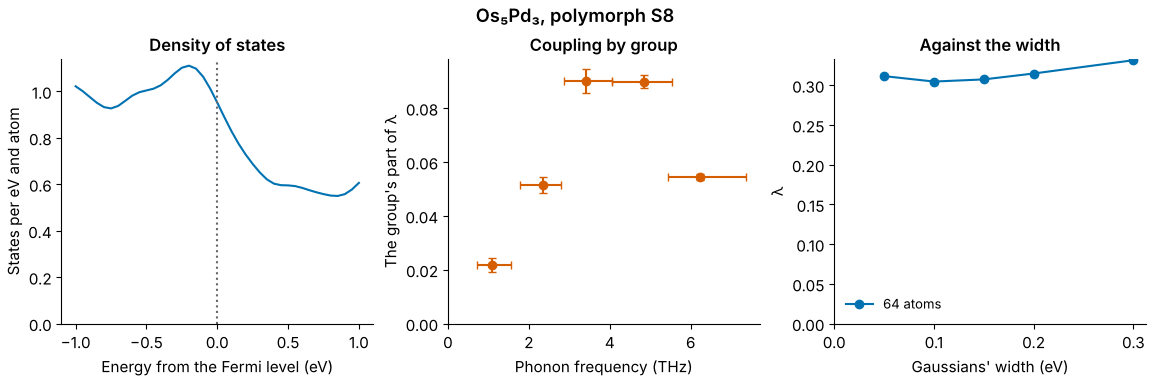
The density of states of both spins, with Gaussians of 0.1 eV (left). Each group of phonons' part of the coupling λ in the main supercell, with its range of frequencies and its sampling error (middle). The whole of λ against the width of the Gaussians that stand for the Fermi surface, at a fixed density of states (right).

### Limits

The supercell is the primitive cell, so only the phonons at Γ are sampled, and no acoustic ones. No bar covers that, and it may be the largest error.

A supercell of 128 atoms wasn't run, so λ's change with the cell's size is untested.

The Coulomb repulsion μ* wasn't calculated, so the temperature is given for several settings, and always with the same mean phonon.

Every mode takes its group's mean correction to the stiffness, though the coupling itself softens the modes that couple most. Using the mean therefore tends to underestimate λ, which no bar covers.

The theory is isotropic and harmonic. Spin polarisation, spin fluctuations and spin–orbit coupling are left out, and no bar covers those or the functional's error.

### Wall time and hardware

Phonons by finite displacements in PET-MAD, supercells of 128 and 64 atoms: 623 s of wall time on 16 virtual x86-64 CPUs (Intel(R) Xeon(R) Processor @ 2.80GHz), loading included

## Molecular dynamics of Os5Pd3, polymorph S8

Classical molecular dynamics in a learned interatomic potential, by velocity Verlet with stochastic rescaling of the velocities and of the cell, which sample the constant-temperature, constant-pressure ensemble. It asks whether the structure survives heat, where it melts, and how its atoms move. The nuclei are classical, which overstates the heat capacity and the expansion of light or stiffly bound atoms near room temperature, and understates their motion. The potential has no explicit electrons. The runs last tens of picoseconds in small boxes, so surviving them shows that nothing happens quickly, and says nothing of slow decomposition.

### The box

Relaxed again in the learned potential, the cell has 64 atoms, with a = 2.734, b = 9.475 and c = 35.391 Å, α = 96.4°, β = 92.2° and γ = 90.0°. Its volume is 14.228 Å³ per atom, the same as in r²SCAN+rVV10. This is the smallest cell with its shortest edges, and all directions below refer to it.

| Atom | Element | x | y | z |
| --- | --- | --- | --- | --- |
| 1 | Pd | 0.1274 | 0.7867 | 0.2548 |
| 2 | Pd | 0.6921 | 0.7591 | 0.3841 |
| 3 | Pd | 0.6596 | 0.8972 | 0.3192 |
| 4 | Pd | 0.5953 | 0.6771 | 0.1905 |
| 5 | Pd | 0.5625 | 0.8167 | 0.1251 |
| 6 | Pd | 0.5310 | 0.6264 | 0.0620 |
| 7 | Pd | 0.6275 | 0.0366 | 0.2549 |
| 8 | Pd | 0.1919 | 0.0082 | 0.3838 |
| 9 | Pd | 0.1596 | 0.1471 | 0.3193 |
| 10 | Pd | 0.0953 | 0.9262 | 0.1905 |
| 11 | Pd | 0.0630 | 0.0650 | 0.1261 |
| 12 | Pd | 0.1275 | 0.2869 | 0.2550 |
| 13 | Pd | 0.6920 | 0.2580 | 0.3839 |
| 14 | Pd | 0.6596 | 0.3969 | 0.3191 |
| 15 | Pd | 0.5954 | 0.1761 | 0.1908 |
| 16 | Pd | 0.5632 | 0.3159 | 0.1265 |
| 17 | Pd | 0.5310 | 0.1190 | 0.0621 |
| 18 | Pd | 0.6275 | 0.5371 | 0.2550 |
| 19 | Pd | 0.7233 | 0.6179 | 0.4467 |
| 20 | Pd | 0.1917 | 0.5057 | 0.3833 |
| 21 | Pd | 0.1597 | 0.6475 | 0.3194 |
| 22 | Pd | 0.0955 | 0.4267 | 0.1909 |
| 23 | Pd | 0.0632 | 0.5654 | 0.1265 |
| 24 | Pd | 0.0309 | 0.3727 | 0.0619 |
| 25 | Os | 0.8771 | 0.0789 | 0.7541 |
| 26 | Os | 0.4694 | 0.0720 | 0.9388 |
| 27 | Os | 0.9386 | 0.1298 | 0.8772 |
| 28 | Os | 0.4078 | 0.0210 | 0.8157 |
| 29 | Os | 0.7542 | 0.9763 | 0.5084 |
| 30 | Os | 0.3465 | 0.9701 | 0.6930 |
| 31 | Os | 0.8157 | 0.0279 | 0.6314 |
| 32 | Os | 0.2849 | 0.9189 | 0.5698 |
| 33 | Os | 0.2239 | 0.8738 | 0.4478 |
| 34 | Os | 0.9997 | 0.6791 | 0.9995 |
| 35 | Os | 0.3771 | 0.3290 | 0.7542 |
| 36 | Os | 0.9693 | 0.3222 | 0.9386 |
| 37 | Os | 0.4387 | 0.3800 | 0.8773 |
| 38 | Os | 0.9077 | 0.2710 | 0.8155 |
| 39 | Os | 0.2543 | 0.2265 | 0.5087 |
| 40 | Os | 0.8464 | 0.2202 | 0.6928 |
| 41 | Os | 0.3158 | 0.2783 | 0.6315 |
| 42 | Os | 0.7849 | 0.1688 | 0.5697 |
| 43 | Os | 0.7243 | 0.1181 | 0.4486 |
| 44 | Os | 0.5000 | 0.9314 | 0.0001 |
| 45 | Os | 0.0303 | 0.8711 | 0.0605 |
| 46 | Os | 0.8771 | 0.5789 | 0.7542 |
| 47 | Os | 0.4694 | 0.5725 | 0.9388 |
| 48 | Os | 0.9385 | 0.6300 | 0.8771 |
| 49 | Os | 0.4078 | 0.5209 | 0.8156 |
| 50 | Os | 0.7541 | 0.4774 | 0.5083 |
| 51 | Os | 0.3465 | 0.4703 | 0.6930 |
| 52 | Os | 0.8156 | 0.5278 | 0.6312 |
| 53 | Os | 0.2848 | 0.4191 | 0.5696 |
| 54 | Os | 0.2239 | 0.3618 | 0.4477 |
| 55 | Os | 0.9993 | 0.1807 | 0.9986 |
| 56 | Os | 0.3772 | 0.8290 | 0.7544 |
| 57 | Os | 0.9695 | 0.8217 | 0.9391 |
| 58 | Os | 0.4388 | 0.8799 | 0.8775 |
| 59 | Os | 0.9078 | 0.7710 | 0.8155 |
| 60 | Os | 0.2546 | 0.7272 | 0.5093 |
| 61 | Os | 0.8464 | 0.7201 | 0.6928 |
| 62 | Os | 0.3158 | 0.7781 | 0.6316 |
| 63 | Os | 0.7849 | 0.6696 | 0.5697 |
| 64 | Os | 0.4993 | 0.4302 | 0.9986 |

It was repeated 4×2×1 times, which gives 512 atoms and a box 10.9 Å wide at its narrowest. The time step was 3 fs, set by the lightest atom.

### Heating until it flows

Three independent runs began at 100 K and were heated at 20 K/ps at zero pressure, with the cell free to change size and shape. The first run's table has every element. Each row is a mean over 2 ps. An element's order is the projection of its 20 strongest Bragg amplitudes on those of the crystal at rest, Re Σ F(hkl) F₀(hkl)* / Σ |F₀(hkl)|². Vibration lowers it gently, and melting takes it to 0. Its move is the mean squared shift, in Å², of its atoms' mean positions since two rows before. The order counts as lost from where its mean over the atoms stays under 0.25, which sliding layers or turning groups can bring about too. The box flows from where every element's move stays over 1.5 Å².

| T (K) | Enthalpy (meV/atom) | V (Å³/atom) | Pd order | Os order | Mean order | Pd move | Os move |
| --- | --- | --- | --- | --- | --- | --- | --- |
| 120 | 0.0 | 14.259 | 0.99 | 1.00 | 1.00 | 0.00 | 0.00 |
| 160 | 11.1 | 14.274 | 0.99 | 1.00 | 0.99 | 0.00 | 0.00 |
| 199 | 21.3 | 14.282 | 0.99 | 0.99 | 0.99 | 0.00 | 0.00 |
| 239 | 31.4 | 14.303 | 0.99 | 0.99 | 0.99 | 0.00 | 0.00 |
| 279 | 42.8 | 14.314 | 0.99 | 0.99 | 0.99 | 0.00 | 0.00 |
| 319 | 51.0 | 14.318 | 0.98 | 0.99 | 0.99 | 0.00 | 0.00 |
| 358 | 62.1 | 14.337 | 0.98 | 0.99 | 0.99 | 0.00 | 0.00 |
| 398 | 74.0 | 14.354 | 0.98 | 0.99 | 0.98 | 0.00 | 0.00 |
| 438 | 80.3 | 14.355 | 0.97 | 0.99 | 0.98 | 0.00 | 0.00 |
| 478 | 96.4 | 14.376 | 0.97 | 0.98 | 0.98 | 0.00 | 0.00 |
| 518 | 105.2 | 14.387 | 0.97 | 0.98 | 0.98 | 0.00 | 0.00 |
| 557 | 114.5 | 14.405 | 0.97 | 0.98 | 0.98 | 0.00 | 0.00 |
| 597 | 122.1 | 14.404 | 0.96 | 0.98 | 0.97 | 0.00 | 0.00 |
| 637 | 130.5 | 14.424 | 0.96 | 0.98 | 0.97 | 0.00 | 0.00 |
| 677 | 146.3 | 14.439 | 0.95 | 0.98 | 0.97 | 0.00 | 0.00 |
| 716 | 159.8 | 14.448 | 0.95 | 0.97 | 0.96 | 0.00 | 0.00 |
| 756 | 170.3 | 14.454 | 0.95 | 0.97 | 0.97 | 0.00 | 0.00 |
| 796 | 179.0 | 14.467 | 0.95 | 0.97 | 0.96 | 0.00 | 0.00 |
| 836 | 187.2 | 14.479 | 0.94 | 0.97 | 0.96 | 0.00 | 0.00 |
| 876 | 200.6 | 14.504 | 0.94 | 0.97 | 0.96 | 0.00 | 0.00 |
| 915 | 211.3 | 14.519 | 0.94 | 0.96 | 0.95 | 0.00 | 0.00 |
| 955 | 220.4 | 14.524 | 0.94 | 0.96 | 0.96 | 0.00 | 0.00 |
| 995 | 232.0 | 14.563 | 0.93 | 0.96 | 0.95 | 0.00 | 0.00 |
| 1035 | 248.8 | 14.555 | 0.93 | 0.95 | 0.94 | 0.00 | 0.00 |
| 1074 | 249.2 | 14.564 | 0.93 | 0.96 | 0.94 | 0.00 | 0.00 |
| 1114 | 266.7 | 14.574 | 0.93 | 0.95 | 0.94 | 0.00 | 0.00 |
| 1154 | 275.5 | 14.589 | 0.92 | 0.95 | 0.94 | 0.00 | 0.00 |
| 1194 | 282.6 | 14.595 | 0.91 | 0.95 | 0.94 | 0.00 | 0.00 |
| 1234 | 298.5 | 14.633 | 0.92 | 0.96 | 0.94 | 0.00 | 0.00 |
| 1273 | 308.0 | 14.635 | 0.91 | 0.96 | 0.94 | 0.00 | 0.00 |
| 1313 | 322.2 | 14.642 | 0.90 | 0.95 | 0.93 | 0.00 | 0.00 |
| 1353 | 340.4 | 14.688 | 0.90 | 0.95 | 0.93 | 0.00 | 0.00 |
| 1393 | 338.6 | 14.673 | 0.90 | 0.95 | 0.93 | 0.00 | 0.00 |
| 1433 | 353.2 | 14.706 | 0.89 | 0.94 | 0.92 | 0.00 | 0.00 |
| 1472 | 364.1 | 14.702 | 0.89 | 0.94 | 0.92 | 0.00 | 0.00 |
| 1512 | 362.6 | 14.708 | 0.87 | 0.94 | 0.92 | 0.01 | 0.00 |
| 1552 | 394.6 | 14.764 | 0.87 | 0.94 | 0.91 | 0.01 | 0.00 |
| 1592 | 402.3 | 14.773 | 0.86 | 0.94 | 0.91 | 0.01 | 0.00 |
| 1631 | 410.1 | 14.767 | 0.87 | 0.93 | 0.91 | 0.01 | 0.00 |
| 1671 | 420.3 | 14.792 | 0.86 | 0.93 | 0.91 | 0.01 | 0.00 |
| 1711 | 437.3 | 14.817 | 0.87 | 0.93 | 0.91 | 0.01 | 0.00 |
| 1751 | 446.5 | 14.842 | 0.86 | 0.93 | 0.91 | 0.01 | 0.00 |
| 1791 | 457.1 | 14.846 | 0.87 | 0.93 | 0.91 | 0.01 | 0.00 |
| 1830 | 464.2 | 14.872 | 0.85 | 0.93 | 0.90 | 0.01 | 0.00 |
| 1870 | 473.2 | 14.869 | 0.85 | 0.92 | 0.89 | 0.01 | 0.00 |
| 1910 | 483.2 | 14.900 | 0.82 | 0.93 | 0.89 | 0.00 | 0.00 |
| 1950 | 509.2 | 14.945 | 0.84 | 0.92 | 0.89 | 0.01 | 0.00 |
| 1989 | 515.7 | 14.927 | 0.84 | 0.92 | 0.89 | 0.01 | 0.00 |
| 2029 | 532.6 | 14.957 | 0.82 | 0.91 | 0.88 | 0.01 | 0.00 |
| 2069 | 535.2 | 15.000 | 0.81 | 0.91 | 0.87 | 0.02 | 0.01 |
| 2109 | 553.4 | 14.981 | 0.80 | 0.88 | 0.85 | 0.04 | 0.02 |
| 2149 | 562.5 | 15.006 | 0.81 | 0.91 | 0.87 | 0.02 | 0.01 |
| 2188 | 566.5 | 14.997 | 0.82 | 0.91 | 0.87 | 0.03 | 0.02 |
| 2228 | 602.7 | 15.089 | 0.79 | 0.90 | 0.86 | 0.02 | 0.01 |
| 2268 | 609.2 | 15.100 | 0.75 | 0.90 | 0.84 | 0.03 | 0.01 |
| 2308 | 613.7 | 15.100 | 0.42 | 0.79 | 0.65 | 0.43 | 0.12 |
| 2347 | 638.0 | 15.148 | 0.38 | 0.81 | 0.65 | 0.37 | 0.05 |
| 2387 | 646.0 | 15.108 | 0.39 | 0.78 | 0.63 | 0.04 | 0.01 |
| 2427 | 652.5 | 15.154 | 0.39 | 0.78 | 0.63 | 0.02 | 0.01 |
| 2467 | 668.5 | 15.187 | 0.32 | 0.78 | 0.61 | 0.30 | 0.05 |
| 2507 | 676.5 | 15.186 | 0.29 | 0.74 | 0.57 | 0.05 | 0.01 |
| 2546 | 706.3 | 15.253 | 0.28 | 0.75 | 0.57 | 0.33 | 0.09 |
| 2586 | 735.9 | 15.321 | 0.33 | 0.74 | 0.59 | 0.19 | 0.04 |
| 2626 | 745.7 | 15.414 | 0.21 | 0.71 | 0.52 | 1.22 | 0.01 |
| 2666 | 783.3 | 15.559 | 0.13 | 0.74 | 0.51 | 4.33 | 0.01 |
| 2705 | 796.4 | 15.665 | 0.11 | 0.68 | 0.47 | 7.31 | 0.02 |
| 2745 | 844.0 | 15.867 | 0.03 | 0.66 | 0.43 | 9.26 | 0.02 |
| 2785 | 864.2 | 15.875 | 0.05 | 0.72 | 0.47 | 13.62 | 0.05 |
| 2825 | 870.4 | 15.923 | 0.03 | 0.59 | 0.38 | 13.12 | 0.07 |
| 2865 | 878.6 | 15.896 | 0.03 | 0.54 | 0.35 | 14.89 | 0.10 |
| 2904 | 900.4 | 15.961 | 0.04 | 0.53 | 0.34 | 13.43 | 0.19 |
| 2944 | 936.0 | 16.114 | 0.03 | 0.46 | 0.30 | 12.09 | 0.02 |
| 2984 | 927.4 | 15.959 | 0.02 | 0.46 | 0.29 | 14.57 | 0.09 |
| 3024 | 924.8 | 15.987 | 0.03 | 0.46 | 0.30 | 13.33 | 0.01 |
| 3064 | 922.9 | 15.952 | 0.03 | 0.36 | 0.23 | 13.57 | 0.06 |
| 3103 | 970.8 | 16.064 | 0.04 | 0.34 | 0.23 | 14.23 | 0.06 |
| 3143 | 990.5 | 16.165 | 0.03 | 0.26 | 0.17 | 13.73 | 0.17 |
| 3183 | 1005.3 | 16.212 | 0.04 | 0.23 | 0.16 | 20.31 | 0.37 |
| 3223 | 1043.0 | 16.269 | 0.02 | 0.22 | 0.14 | 17.99 | 0.39 |
| 3262 | 1082.1 | 16.418 | 0.02 | 0.24 | 0.16 | 21.37 | 0.42 |
| 3302 | 1055.8 | 16.307 | 0.05 | 0.21 | 0.15 | 22.26 | 0.26 |
| 3342 | 1109.6 | 16.384 | 0.02 | 0.18 | 0.12 | 20.13 | 0.61 |
| 3382 | 1072.4 | 16.410 | 0.03 | 0.19 | 0.13 | 20.93 | 0.50 |
| 3422 | 1087.7 | 16.426 | 0.05 | 0.15 | 0.11 | 21.75 | 0.53 |
| 3461 | 1118.0 | 16.477 | 0.03 | 0.16 | 0.11 | 21.16 | 0.69 |
| 3501 | 1184.5 | 16.678 | 0.04 | 0.19 | 0.13 | 25.24 | 0.58 |
| 3541 | 1205.2 | 16.675 | 0.03 | 0.24 | 0.16 | 28.36 | 1.01 |
| 3581 | 1227.9 | 16.757 | 0.03 | 0.20 | 0.14 | 25.40 | 1.17 |
| 3620 | 1235.7 | 16.838 | 0.03 | 0.20 | 0.14 | 24.37 | 2.07 |
| 3660 | 1251.0 | 16.788 | 0.02 | 0.21 | 0.14 | 25.80 | 3.13 |
| 3700 | 1292.6 | 16.897 | 0.03 | 0.24 | 0.16 | 28.48 | 2.89 |
| 3740 | 1336.0 | 16.866 | 0.04 | 0.27 | 0.18 | 33.80 | 3.48 |
| 3780 | 1350.5 | 16.890 | 0.03 | 0.25 | 0.16 | 27.00 | 3.60 |
| 3819 | 1422.8 | 17.043 | 0.04 | 0.21 | 0.15 | 24.03 | 4.38 |

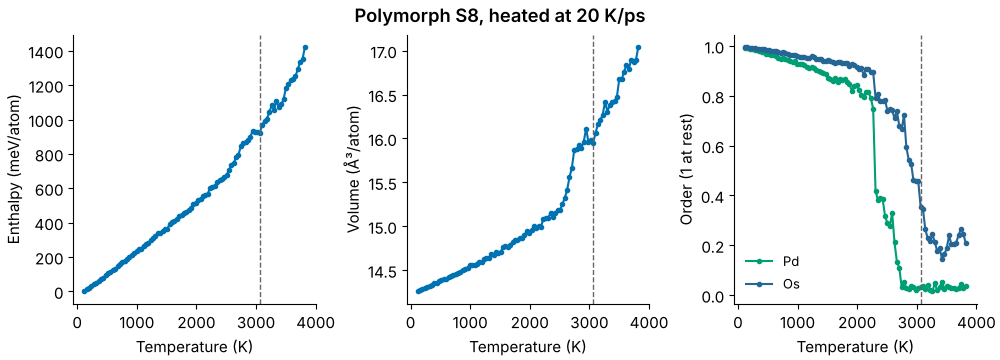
The enthalpy (from the first point), volume and each element's order as polymorph S8 is heated at 20 K/ps in the learned potential. The dashed line, at 3064 K, is where the order's mean over the atoms falls under 0.25 for good.

Heated at 20 K/ps, the crystal lost its order at about 3064 K, and all its atoms flowed from about 3620 K.

Another run, with the order's mean over the atoms, and the least move among the elements:

| T (K) | Enthalpy (meV/atom) | V (Å³/atom) | Mean order | Move |
| --- | --- | --- | --- | --- |
| 120 | 0.0 | 14.262 | 0.99 | 0.00 |
| 160 | 10.6 | 14.272 | 0.99 | 0.00 |
| 199 | 21.8 | 14.289 | 0.99 | 0.00 |
| 239 | 31.8 | 14.294 | 0.99 | 0.00 |
| 279 | 43.1 | 14.314 | 0.99 | 0.00 |
| 319 | 51.4 | 14.332 | 0.99 | 0.00 |
| 358 | 61.8 | 14.325 | 0.98 | 0.00 |
| 398 | 73.4 | 14.349 | 0.98 | 0.00 |
| 438 | 83.3 | 14.348 | 0.98 | 0.00 |
| 478 | 94.6 | 14.375 | 0.98 | 0.00 |
| 518 | 107.3 | 14.382 | 0.98 | 0.00 |
| 557 | 115.4 | 14.409 | 0.98 | 0.00 |
| 597 | 122.7 | 14.409 | 0.97 | 0.00 |
| 637 | 136.3 | 14.436 | 0.97 | 0.00 |
| 677 | 148.9 | 14.447 | 0.97 | 0.00 |
| 716 | 158.1 | 14.460 | 0.97 | 0.00 |
| 756 | 167.6 | 14.468 | 0.97 | 0.00 |
| 796 | 175.6 | 14.470 | 0.97 | 0.00 |
| 836 | 192.3 | 14.489 | 0.96 | 0.00 |
| 876 | 199.5 | 14.487 | 0.96 | 0.00 |
| 915 | 213.7 | 14.523 | 0.96 | 0.00 |
| 955 | 222.2 | 14.535 | 0.95 | 0.00 |
| 995 | 237.4 | 14.552 | 0.95 | 0.00 |
| 1035 | 249.5 | 14.560 | 0.95 | 0.00 |
| 1074 | 257.1 | 14.588 | 0.94 | 0.00 |
| 1114 | 269.9 | 14.588 | 0.94 | 0.00 |
| 1154 | 284.4 | 14.608 | 0.94 | 0.00 |
| 1194 | 282.5 | 14.614 | 0.94 | 0.00 |
| 1234 | 296.7 | 14.624 | 0.94 | 0.00 |
| 1273 | 304.9 | 14.630 | 0.94 | 0.00 |
| 1313 | 322.5 | 14.664 | 0.93 | 0.00 |
| 1353 | 324.2 | 14.665 | 0.93 | 0.00 |
| 1393 | 339.7 | 14.698 | 0.93 | 0.00 |
| 1433 | 358.7 | 14.711 | 0.93 | 0.00 |
| 1472 | 366.4 | 14.731 | 0.93 | 0.00 |
| 1512 | 378.6 | 14.755 | 0.92 | 0.00 |
| 1552 | 385.7 | 14.753 | 0.92 | 0.00 |
| 1592 | 397.6 | 14.783 | 0.91 | 0.00 |
| 1631 | 395.9 | 14.757 | 0.91 | 0.00 |
| 1671 | 418.0 | 14.802 | 0.91 | 0.00 |
| 1711 | 427.1 | 14.820 | 0.90 | 0.00 |
| 1751 | 440.3 | 14.838 | 0.90 | 0.00 |
| 1791 | 466.2 | 14.884 | 0.89 | 0.00 |
| 1830 | 464.8 | 14.843 | 0.90 | 0.00 |
| 1870 | 479.6 | 14.879 | 0.90 | 0.01 |
| 1910 | 478.5 | 14.874 | 0.90 | 0.00 |
| 1950 | 491.1 | 14.885 | 0.89 | 0.00 |
| 1989 | 515.8 | 14.938 | 0.89 | 0.00 |
| 2029 | 536.0 | 14.997 | 0.87 | 0.00 |
| 2069 | 545.7 | 14.970 | 0.88 | 0.00 |
| 2109 | 554.5 | 15.009 | 0.87 | 0.00 |
| 2149 | 573.6 | 15.050 | 0.86 | 0.01 |
| 2188 | 585.6 | 15.042 | 0.87 | 0.00 |
| 2228 | 583.3 | 15.014 | 0.87 | 0.01 |
| 2268 | 604.8 | 15.094 | 0.82 | 0.01 |
| 2308 | 631.9 | 15.121 | 0.65 | 0.08 |
| 2347 | 636.6 | 15.180 | 0.58 | 0.07 |
| 2387 | 639.2 | 15.137 | 0.63 | 0.00 |
| 2427 | 652.2 | 15.212 | 0.60 | 0.01 |
| 2467 | 672.0 | 15.238 | 0.64 | 0.01 |
| 2507 | 692.4 | 15.253 | 0.61 | 0.07 |
| 2546 | 692.9 | 15.217 | 0.59 | 0.02 |
| 2586 | 711.2 | 15.323 | 0.49 | 0.22 |
| 2626 | 706.2 | 15.239 | 0.60 | 0.01 |
| 2666 | 722.1 | 15.243 | 0.60 | 0.07 |
| 2705 | 742.5 | 15.323 | 0.56 | 0.00 |
| 2745 | 772.0 | 15.372 | 0.60 | 0.02 |
| 2785 | 767.9 | 15.411 | 0.62 | 0.09 |
| 2825 | 834.8 | 15.627 | 0.53 | 0.05 |
| 2865 | 874.3 | 15.764 | 0.51 | 0.09 |
| 2904 | 894.7 | 15.873 | 0.43 | 0.35 |
| 2944 | 916.3 | 15.965 | 0.40 | 0.24 |
| 2984 | 924.6 | 16.065 | 0.40 | 0.06 |
| 3024 | 966.5 | 16.059 | 0.41 | 0.08 |
| 3064 | 991.4 | 16.146 | 0.36 | 0.27 |
| 3103 | 956.0 | 16.047 | 0.31 | 0.40 |
| 3143 | 997.6 | 16.149 | 0.39 | 0.16 |
| 3183 | 1000.0 | 16.075 | 0.35 | 0.18 |
| 3223 | 985.9 | 16.094 | 0.32 | 0.17 |
| 3262 | 1035.2 | 16.292 | 0.29 | 0.16 |
| 3302 | 1069.2 | 16.280 | 0.22 | 0.32 |
| 3342 | 1097.7 | 16.381 | 0.22 | 0.88 |
| 3382 | 1122.9 | 16.469 | 0.21 | 0.81 |
| 3422 | 1140.0 | 16.497 | 0.16 | 1.25 |
| 3461 | 1165.6 | 16.554 | 0.12 | 1.42 |
| 3501 | 1160.3 | 16.575 | 0.11 | 1.23 |
| 3541 | 1148.7 | 16.502 | 0.11 | 1.35 |
| 3581 | 1176.1 | 16.544 | 0.09 | 1.61 |
| 3620 | 1188.2 | 16.579 | 0.08 | 1.59 |
| 3660 | 1237.3 | 16.642 | 0.11 | 1.80 |
| 3700 | 1214.6 | 16.677 | 0.10 | 2.01 |
| 3740 | 1313.1 | 16.882 | 0.08 | 1.93 |

Another run, with the order's mean over the atoms, and the least move among the elements:

| T (K) | Enthalpy (meV/atom) | V (Å³/atom) | Mean order | Move |
| --- | --- | --- | --- | --- |
| 120 | 0.0 | 14.264 | 0.99 | 0.00 |
| 160 | 9.0 | 14.275 | 0.99 | 0.00 |
| 199 | 19.6 | 14.285 | 0.99 | 0.00 |
| 239 | 31.8 | 14.294 | 0.99 | 0.00 |
| 279 | 40.0 | 14.312 | 0.99 | 0.00 |
| 319 | 51.3 | 14.328 | 0.98 | 0.00 |
| 358 | 60.5 | 14.333 | 0.98 | 0.00 |
| 398 | 71.4 | 14.344 | 0.98 | 0.00 |
| 438 | 81.6 | 14.356 | 0.98 | 0.00 |
| 478 | 91.6 | 14.387 | 0.98 | 0.00 |
| 518 | 104.7 | 14.387 | 0.98 | 0.00 |
| 557 | 111.7 | 14.397 | 0.98 | 0.00 |
| 597 | 126.8 | 14.421 | 0.97 | 0.00 |
| 637 | 136.1 | 14.435 | 0.97 | 0.00 |
| 677 | 150.8 | 14.450 | 0.97 | 0.00 |
| 716 | 157.7 | 14.440 | 0.97 | 0.00 |
| 756 | 163.4 | 14.441 | 0.97 | 0.00 |
| 796 | 181.2 | 14.482 | 0.96 | 0.00 |
| 836 | 193.7 | 14.494 | 0.96 | 0.00 |
| 876 | 196.8 | 14.507 | 0.96 | 0.00 |
| 915 | 209.9 | 14.528 | 0.96 | 0.00 |
| 955 | 230.1 | 14.536 | 0.95 | 0.00 |
| 995 | 238.0 | 14.554 | 0.95 | 0.00 |
| 1035 | 244.8 | 14.583 | 0.95 | 0.00 |
| 1074 | 250.6 | 14.562 | 0.95 | 0.00 |
| 1114 | 264.2 | 14.558 | 0.94 | 0.00 |
| 1154 | 278.0 | 14.608 | 0.94 | 0.00 |
| 1194 | 289.0 | 14.615 | 0.94 | 0.00 |
| 1234 | 294.0 | 14.633 | 0.94 | 0.00 |
| 1273 | 304.2 | 14.650 | 0.94 | 0.00 |
| 1313 | 317.5 | 14.660 | 0.94 | 0.00 |
| 1353 | 329.5 | 14.668 | 0.93 | 0.00 |
| 1393 | 346.2 | 14.697 | 0.93 | 0.00 |
| 1433 | 356.1 | 14.730 | 0.93 | 0.00 |
| 1472 | 369.9 | 14.734 | 0.93 | 0.00 |
| 1512 | 383.8 | 14.739 | 0.92 | 0.00 |
| 1552 | 392.9 | 14.728 | 0.91 | 0.00 |
| 1592 | 404.6 | 14.762 | 0.91 | 0.00 |
| 1631 | 401.1 | 14.762 | 0.91 | 0.00 |
| 1671 | 424.6 | 14.802 | 0.91 | 0.00 |
| 1711 | 426.0 | 14.806 | 0.91 | 0.00 |
| 1751 | 449.6 | 14.847 | 0.89 | 0.00 |
| 1791 | 449.7 | 14.848 | 0.90 | 0.00 |
| 1830 | 470.6 | 14.868 | 0.90 | 0.00 |
| 1870 | 476.9 | 14.859 | 0.89 | 0.00 |
| 1910 | 499.3 | 14.904 | 0.89 | 0.00 |
| 1950 | 499.8 | 14.902 | 0.89 | 0.00 |
| 1989 | 517.0 | 14.951 | 0.88 | 0.01 |
| 2029 | 520.2 | 14.938 | 0.88 | 0.00 |
| 2069 | 527.6 | 14.959 | 0.88 | 0.01 |
| 2109 | 550.7 | 15.002 | 0.87 | 0.01 |
| 2149 | 578.1 | 15.009 | 0.87 | 0.00 |
| 2188 | 583.6 | 15.037 | 0.85 | 0.01 |
| 2228 | 592.2 | 15.121 | 0.85 | 0.01 |
| 2268 | 598.6 | 15.067 | 0.86 | 0.01 |
| 2308 | 616.3 | 15.101 | 0.84 | 0.01 |
| 2347 | 608.8 | 15.064 | 0.86 | 0.00 |
| 2387 | 624.0 | 15.105 | 0.85 | 0.01 |
| 2427 | 648.1 | 15.165 | 0.84 | 0.01 |
| 2467 | 654.6 | 15.189 | 0.82 | 0.02 |
| 2507 | 684.3 | 15.222 | 0.80 | 0.00 |
| 2546 | 708.3 | 15.308 | 0.74 | 0.05 |
| 2586 | 703.9 | 15.339 | 0.63 | 0.07 |
| 2626 | 760.7 | 15.502 | 0.52 | 0.07 |
| 2666 | 799.0 | 15.745 | 0.45 | 0.06 |
| 2705 | 826.4 | 15.791 | 0.50 | 0.03 |
| 2745 | 829.5 | 15.804 | 0.50 | 0.06 |
| 2785 | 859.3 | 15.888 | 0.47 | 0.04 |
| 2825 | 866.7 | 15.935 | 0.43 | 0.04 |
| 2865 | 867.6 | 15.954 | 0.39 | 0.18 |
| 2904 | 890.4 | 15.919 | 0.46 | 0.07 |
| 2944 | 938.0 | 16.001 | 0.45 | 0.06 |
| 2984 | 931.6 | 16.033 | 0.39 | 0.12 |
| 3024 | 960.5 | 16.033 | 0.29 | 0.19 |
| 3064 | 962.9 | 15.997 | 0.27 | 0.18 |
| 3103 | 968.7 | 16.060 | 0.25 | 0.20 |
| 3143 | 997.3 | 16.118 | 0.23 | 0.22 |
| 3183 | 1013.9 | 16.159 | 0.23 | 0.43 |
| 3223 | 1041.3 | 16.222 | 0.21 | 0.41 |
| 3262 | 1049.6 | 16.275 | 0.19 | 0.48 |
| 3302 | 1037.5 | 16.296 | 0.21 | 0.56 |
| 3342 | 1086.3 | 16.478 | 0.24 | 0.90 |
| 3382 | 1117.7 | 16.444 | 0.23 | 0.84 |
| 3422 | 1147.3 | 16.595 | 0.19 | 0.88 |
| 3461 | 1180.0 | 16.595 | 0.18 | 1.62 |
| 3501 | 1168.9 | 16.541 | 0.15 | 1.79 |
| 3541 | 1160.4 | 16.539 | 0.18 | 1.72 |
| 3581 | 1177.9 | 16.651 | 0.28 | 2.07 |
| 3620 | 1257.0 | 16.796 | 0.26 | 1.91 |
| 3660 | 1317.3 | 16.899 | 0.27 | 2.67 |
| 3700 | 1319.9 | 16.902 | 0.31 | 3.57 |
| 3740 | 1316.3 | 16.827 | 0.30 | 3.33 |
| 3780 | 1350.8 | 16.938 | 0.24 | 4.19 |
| 3819 | 1371.0 | 16.946 | 0.27 | 4.42 |

Read in the same way, the runs give:

| Run | Order lost (K) | Flows (K) |
| --- | --- | --- |
| 1 | 3064 | 3620 |
| 2 | 3302 | 3581 |
| 3 | none | 3461 |

Over 2 independent heating runs the order was lost at 3183 ± 119 K. That error is the runs' scatter, and leaves out the potential's own. It is the standard error of the mean, or half the step between rows if that is larger.

### The crystal beside its own melt

A second copy of the box was melted, and cooled to 2630 K. That melt and the crystal were each followed there for 8 ps at zero pressure. The enthalpy is from the crystal at rest. Errors are from five blocks, and are doubled, since blocks so short are correlated.

|  | Enthalpy (meV/atom) | V (Å³/atom) |
| --- | --- | --- |
| Crystal | 753.2 ± 7.2 | 15.300 ± 0.024 |
| Melt | 1170.1 ± 11.4 | 16.360 ± 0.027 |

So the heat of melting at that temperature is 1170.1 − 753.2 = 417 ± 13 meV per atom, and the volume changes by 16.360/15.300 − 1 = 7%. A melt that is thick at that temperature may not have had time to settle, which those errors leave out.

A surface takes away the barrier to melting, so such a melt was stacked on a slab of the crystal 73.4 Å thick, cut across the c axis where that leaves the least dipole. That gave 1536 atoms, 114.0 Å long, with two interfaces of 215 Å². Copies settled for 4 ps at each temperature and then ran for 40 ps at zero pressure. Melting takes up heat and freezing gives it out, so the enthalpy shows which side grows. The table has it in meV per atom, from the mean of each run's first three values.

| Time (ps) | 2120 K | 2380 K | 2650 K | 2910 K | 3170 K | 3440 K |
| --- | --- | --- | --- | --- | --- | --- |
| 1 | 1.8 | 2.2 | -9.1 | -4.8 | -1.2 | -15.3 |
| 3 | -1.9 | -5.6 | 7.2 | -2.5 | -0.6 | 2.9 |
| 5 | 0.1 | 3.5 | 1.8 | 7.3 | 1.8 | 12.4 |
| 7 | -6.2 | 3.2 | 24.0 | 1.4 | 14.6 | 10.4 |
| 9 | 1.0 | 9.0 | 29.9 | 4.9 | 4.8 | 17.9 |
| 11 | -4.8 | 4.6 | 39.7 | -7.5 | 5.2 | 5.8 |
| 13 | -8.4 | 0.4 | 37.0 | 6.2 | 12.2 | 26.6 |
| 15 | -16.6 | -1.8 | 48.8 | 23.9 | 6.2 | 18.8 |
| 17 | -24.8 | -3.3 | 26.8 | 1.1 | 38.4 | 37.7 |
| 19 | -35.6 | -6.5 | 29.4 | 1.8 | 19.2 | 30.4 |
| 21 | -51.7 | 1.4 | 38.0 | 4.1 | 24.9 | 23.4 |
| 23 | -60.1 | -3.1 | 46.5 | 14.1 | 34.5 | 30.7 |
| 25 | -56.1 | 8.0 | 41.1 | -5.8 | 16.1 | 17.8 |
| 27 | -87.8 | 6.7 | 42.0 | 14.4 | 29.2 | 35.9 |
| 29 | -84.6 | -5.0 | 29.4 | 15.8 | 30.7 | 34.2 |
| 31 | -77.7 | -13.7 | 38.7 | 13.3 | 34.7 | 48.8 |
| 33 | -81.4 | -13.1 | 30.1 | 1.5 | 25.7 | 30.7 |
| 35 | -91.4 | 2.8 | 55.6 | 7.1 | 24.0 | 45.2 |
| 37 | -98.1 | 1.3 | 38.5 | -5.8 | 30.4 | 46.2 |
| 39 | -96.0 | -1.4 | 39.2 | 2.8 | 34.2 | 53.2 |

The mean of the last three values, over the heat of melting of 417 meV per atom, is the run's rise, which is about the share of the box that melted between those times. It misses what melted sooner, so it can be small in a hot run whose slab has gone. Its error is from the scatter between successive values, taken 1.6 times since they are correlated. The table also gives the share of each element's atoms in the slab that ended within 1.5 Å of where they began, and the share of the melt's atoms within 0.7 Å of the crystal's lattice, carried on beyond its faces, at the start and at the end. A run melts if its rise is over 6% and over twice its error. If instead no element kept 30% of its places, its slab counts as gone, by melting while it settled, provided that a colder run melted. Otherwise it has only left its places, as sliding would do too. It grows if half the melt ends on the lattice, or if the enthalpy fell by 6% and the share on the lattice rose by 10 points, since a cold melt also gives out heat by relaxing.

| T (K) | Rise (%) | Pd kept (%) | Os kept (%) | Melt on the lattice (%) | Verdict |
| --- | --- | --- | --- | --- | --- |
| 2120 | -23 ± 2 | 72 | 100 | 2 to 1 | steady |
| 2380 | 0 ± 2 | 45 | 62 | 2 to 4 | steady |
| 2650 | 11 ± 3 | 0 | 0 | 4 to 4 | melts |
| 2910 | 0 ± 3 | 0 | 0 | 5 to 6 | slab gone |
| 3170 | 7 ± 3 | 1 | 0 | 4 to 5 | melts |
| 3440 | 12 ± 3 | 0 | 0 | 7 to 4 | melts |

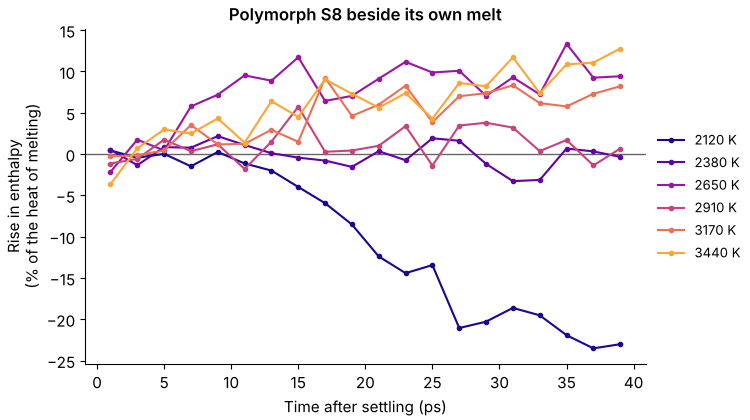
The enthalpy of a box of polymorph S8 and its melt against time, at 6 temperatures, from each run's start and as a share of the heat of melting. A rising line is melting, and a falling one is growth or a relaxing melt. A level line is a slab that neither melts nor grows, or one that has already gone. At 2910 K the slab had gone, but any rise from the run's start to its end is too small or too uncertain to show by itself that it melted.

Beside its own melt it melted from 2650 K, and at 2380 K did not clearly melt in 40 ps. It was never seen to grow, so the melting point may be well below 2650 K, and below runs in which the slab stood. A complex crystal grows far more slowly than it melts, and a slab this thin can melt a little below the bulk. This is melting to a liquid of the same composition, and a real sample may first split into other compounds, which takes longer than any of these runs.

### Runs at fixed temperatures

Independent runs began from the crystal at rest. Each settled for 10 ps and was measured for 20 ps at zero pressure, and then ran for 20 ps in its mean cell with a weak thermostat, so that the vibrations are undisturbed. The temperatures were chosen from the runs above. The enthalpy is measured from the crystal at rest, and errors are from five blocks.

| T set (K) | T found (K) | Enthalpy (meV/atom) | V (Å³/atom) | a (Å) | b (Å) | c (Å) | α (°) | β (°) | γ (°) |
| --- | --- | --- | --- | --- | --- | --- | --- | --- | --- |
| 300 | 302 | 78.6 ± 0.5 | 14.322 ± 0.001 | 2.739 ± 0.001 | 9.492 ± 0.001 | 35.499 ± 0.002 | 96.39 ± 0.02 | 92.21 ± 0.03 | 90.00 ± 0.01 |
| 850 | 848 | 224.3 ± 1.0 | 14.498 ± 0.003 | 2.748 ± 0.001 | 9.526 ± 0.002 | 35.689 ± 0.008 | 96.34 ± 0.03 | 92.30 ± 0.03 | 89.99 ± 0.03 |
| 1375 | 1363 | 366.0 ± 4.1 | 14.678 ± 0.009 | 2.756 ± 0.001 | 9.563 ± 0.003 | 35.893 ± 0.018 | 96.46 ± 0.03 | 92.17 ± 0.04 | 90.02 ± 0.01 |
| 1900 | 1893 | 519.4 ± 2.1 | 14.899 ± 0.007 | 2.768 ± 0.002 | 9.594 ± 0.004 | 36.155 ± 0.032 | 96.28 ± 0.09 | 92.19 ± 0.11 | 89.93 ± 0.03 |
| 2450 | 2449 | 699.6 ± 3.8 | 15.217 ± 0.008 | 2.776 ± 0.001 | 9.639 ± 0.007 | 36.599 ± 0.036 | 95.11 ± 0.53 | 92.76 ± 0.28 | 89.93 ± 0.03 |

A run that is still changing shows a drift. These are successive tenths of each measured stretch, as the enthalpy in meV per atom and V in Å³ per atom.

| Tenth | 300 K | 850 K | 1375 K | 1900 K | 2450 K |
| --- | --- | --- | --- | --- | --- |
| 1 | 77.9, 14.322 | 221.7, 14.487 | 363.7, 14.643 | 519.1, 14.898 | 706.5, 15.205 |
| 2 | 79.9, 14.318 | 222.5, 14.498 | 367.6, 14.685 | 530.9, 14.903 | 699.3, 15.182 |
| 3 | 79.9, 14.322 | 226.8, 14.505 | 368.1, 14.676 | 514.8, 14.860 | 676.7, 15.162 |
| 4 | 80.1, 14.329 | 220.7, 14.499 | 366.3, 14.679 | 509.4, 14.893 | 708.0, 15.246 |
| 5 | 79.2, 14.322 | 230.4, 14.499 | 361.6, 14.679 | 522.2, 14.887 | 718.3, 15.202 |
| 6 | 77.2, 14.317 | 219.8, 14.484 | 366.9, 14.690 | 519.8, 14.923 | 707.5, 15.239 |
| 7 | 76.5, 14.317 | 226.8, 14.510 | 349.6, 14.635 | 512.2, 14.914 | 699.7, 15.253 |
| 8 | 77.6, 14.328 | 218.5, 14.500 | 357.2, 14.674 | 524.0, 14.922 | 689.8, 15.204 |
| 9 | 79.0, 14.330 | 223.7, 14.494 | 383.0, 14.704 | 518.3, 14.911 | 688.0, 15.248 |
| 10 | 79.1, 14.316 | 231.7, 14.504 | 375.7, 14.716 | 523.2, 14.876 | 702.1, 15.226 |

Straight lines were put through the runs at 300, 850, 1375, 1900 and 2450 K. They take the two coldest runs, and further ones for as long as the framework stands, no element diffuses and the relaxed frame stays within 3 meV per atom of the coldest's (below). A line's slope is Σ (T − T̄) y / Σ (T − T̄)², where T is the temperature found and Σ (T − T̄)² = 2850922 K². With y = ln V, the volume's expansion is 79.341/2850922 = 28 ± 2 × 10⁻⁶/K. The same for a, b and c gives 6 ± 1, 7 ± 1 and 14 ± 1 × 10⁻⁶/K. With y the enthalpy in meV, the heat capacity is 820978/2850922 = 0.2880 meV/K per atom, or 3.34 ± 0.08 k. The errors are from the blocks' errors, or from the points' scatter about the line where that is larger. These are means over that range with classical nuclei, and a classical harmonic crystal has exactly 3 k. Here Pd's order falls from 0.98 to 0.34, so the slopes need not be those of the undisturbed crystal at 300 K.

### Whether it survives

The last frame of each run was relaxed at 0 K, cell and all. A crystal that only vibrated returns to its starting energy, one that gathered defects ends above it, and an end below it is a lower structure or distortion that this box can hold. The framework counts as standing if the order's mean over the atoms is over 0.2 and some element's is over 0.3.

| T (K) | Pd order | Os order | Mean order | Relaxed energy (meV/atom) | Relaxed V (Å³/atom) | Atoms off their sites |
| --- | --- | --- | --- | --- | --- | --- |
| 300 | 0.98 | 0.99 | 0.99 | 0.0 | 14.228 | 0 |
| 850 | 0.95 | 0.97 | 0.96 | 0.0 | 14.229 | 0 |
| 1375 | 0.89 | 0.95 | 0.93 | 0.0 | 14.229 | 0 |
| 1900 | 0.84 | 0.92 | 0.89 | 0.0 | 14.229 | 0 |
| 2450 | 0.34 | 0.86 | 0.67 | -0.8 | 14.226 | 128 Pd |

The framework stood for 50 ps at 300, 850, 1375, 1900 and 2450 K. Relaxed at 0 K, the last frame from 300, 850, 1375 and 1900 K returned to the starting structure. That from 2450 K ended 0.8 meV per atom below the starting structure, with 128 atoms more than 0.7 Å from any starting site of their element. Pd changed place at 2450 K without travelling far, whether by hops, by groups that turn or by a part that slid.

### Thermal motion

The atoms' paths were followed over the last 40 ps of each run.

The mean squared displacement of Pd, in Å²:

| Time (ps) | 300 K | 850 K | 1375 K | 1900 K | 2450 K |
| --- | --- | --- | --- | --- | --- |
| 0.05 | 0.015 | 0.042 | 0.069 | 0.096 | 0.125 |
| 0.10 | 0.034 | 0.096 | 0.163 | 0.235 | 0.321 |
| 0.15 | 0.034 | 0.099 | 0.180 | 0.279 | 0.422 |
| 0.26 | 0.028 | 0.079 | 0.155 | 0.264 | 0.488 |
| 0.46 | 0.029 | 0.080 | 0.158 | 0.265 | 0.520 |
| 0.77 | 0.032 | 0.081 | 0.168 | 0.280 | 0.576 |
| 1.33 | 0.022 | 0.075 | 0.145 | 0.260 | 0.683 |
| 2.29 | 0.030 | 0.078 | 0.164 | 0.280 | 0.740 |
| 3.98 | 0.024 | 0.076 | 0.160 | 0.273 | 0.984 |
| 6.02 | 0.031 | 0.082 | 0.144 | 0.269 | 1.193 |
| 8.01 | 0.027 | 0.079 | 0.156 | 0.254 | 1.380 |
| 10.00 | 0.031 | 0.077 | 0.155 | 0.247 | 1.592 |
| 11.98 | 0.027 | 0.079 | 0.151 | 0.257 | 1.719 |
| 13.97 | 0.031 | 0.079 | 0.149 | 0.274 | 1.878 |
| 16.01 | 0.028 | 0.083 | 0.158 | 0.260 | 1.938 |

The mean squared displacement of Os, in Å²:

| Time (ps) | 300 K | 850 K | 1375 K | 1900 K | 2450 K |
| --- | --- | --- | --- | --- | --- |
| 0.05 | 0.008 | 0.024 | 0.038 | 0.053 | 0.068 |
| 0.10 | 0.017 | 0.050 | 0.084 | 0.119 | 0.159 |
| 0.15 | 0.013 | 0.041 | 0.073 | 0.110 | 0.157 |
| 0.26 | 0.010 | 0.031 | 0.053 | 0.078 | 0.113 |
| 0.46 | 0.011 | 0.036 | 0.065 | 0.096 | 0.134 |
| 0.77 | 0.012 | 0.034 | 0.063 | 0.093 | 0.129 |
| 1.33 | 0.011 | 0.032 | 0.057 | 0.089 | 0.140 |
| 2.29 | 0.012 | 0.034 | 0.063 | 0.093 | 0.138 |
| 3.98 | 0.011 | 0.034 | 0.061 | 0.092 | 0.147 |
| 6.02 | 0.012 | 0.036 | 0.059 | 0.093 | 0.151 |
| 8.01 | 0.012 | 0.034 | 0.062 | 0.089 | 0.158 |
| 10.00 | 0.012 | 0.033 | 0.060 | 0.088 | 0.157 |
| 11.98 | 0.011 | 0.034 | 0.061 | 0.091 | 0.165 |
| 13.97 | 0.012 | 0.035 | 0.063 | 0.089 | 0.168 |
| 16.01 | 0.011 | 0.035 | 0.062 | 0.094 | 0.163 |

U is the variance of an atom's position along one direction, for the atoms that kept to one site, with their mean position over each picosecond within 1 Å of it, and B = 8π²U is the thermal factor that diffraction would measure. Their errors are from the scatter among copies of one site, and from how far the run was off its temperature, and are doubled, since the copies don't move independently. The counts and the furthest move compare an atom's mean position in the last picosecond with that in the first, so they leave out vibration and fast turning. D is a sixth of the slope of the mean squared displacement, between a tenth and four tenths of the run. It is resolved if it's over three times its error, from resampling the atoms, and ten atoms went beyond 2 Å, or if it's over twice its error and five went beyond 6 Å. The element then diffuses if two went beyond 6 Å, and otherwise D is an upper limit. Short of that, it changes place if any atom went beyond 2 Å, and strays if over a quarter of its atoms didn't keep to one site. Otherwise it vibrates, off its site if half its atoms ended over 0.5 Å from any.

| T (K) | Element | Atoms | Kept one site | Median from a site (Å) | U (Å²) | B (Å²) | Over 2 Å | Over 6 Å | Furthest (Å) | D (cm²/s) | Verdict |
| --- | --- | --- | --- | --- | --- | --- | --- | --- | --- | --- | --- |
| 300 | Pd | 192 | 192 | 0.01 | 0.0048 ± 0.0001 | 0.38 ± 0.01 | 0 | 0 | 0.0 | not resolved | vibrates |
| 300 | Os | 320 | 320 | 0.01 | 0.0019 ± 0.0001 | 0.15 ± 0.01 | 0 | 0 | 0.0 | not resolved | vibrates |
| 850 | Pd | 192 | 192 | 0.03 | 0.0132 ± 0.0001 | 1.04 ± 0.01 | 0 | 0 | 0.1 | not resolved | vibrates |
| 850 | Os | 320 | 320 | 0.02 | 0.0057 ± 0.0001 | 0.45 ± 0.01 | 0 | 0 | 0.1 | not resolved | vibrates |
| 1375 | Pd | 192 | 192 | 0.06 | 0.0256 ± 0.0005 | 2.02 ± 0.04 | 0 | 0 | 0.2 | not resolved | vibrates |
| 1375 | Os | 320 | 320 | 0.04 | 0.0101 ± 0.0002 | 0.80 ± 0.01 | 0 | 0 | 0.1 | not resolved | vibrates |
| 1900 | Pd | 192 | 192 | 0.09 | 0.0429 ± 0.0004 | 3.39 ± 0.03 | 0 | 0 | 0.3 | not resolved | vibrates |
| 1900 | Os | 320 | 320 | 0.06 | 0.0151 ± 0.0001 | 1.19 ± 0.01 | 0 | 0 | 0.1 | not resolved | vibrates |
| 2450 | Pd | 192 | 94 | 0.51 | 0.0800 ± 0.0008 | 6.32 ± 0.06 | 45 | 0 | 4.3 | at most 1.36e-6 ± 1.40e-7 | changes place |
| 2450 | Os | 320 | 320 | 0.19 | 0.0255 ± 0.0001 | 2.01 ± 0.01 | 0 | 0 | 0.4 | not resolved | vibrates |

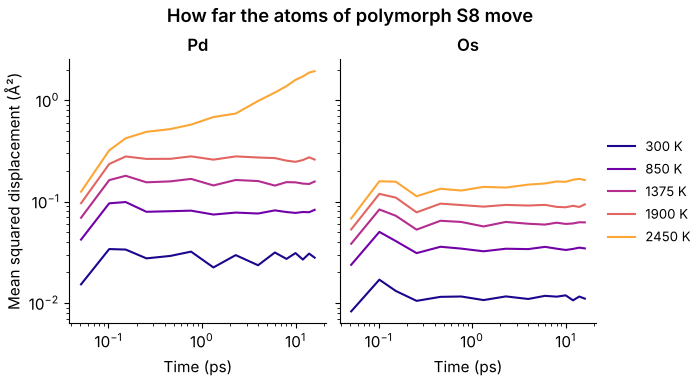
Each element's mean squared displacement against time in polymorph S8, with no defects put in. A level line is bounded motion, such as vibration or a group's turning, and one that keeps rising is hopping, diffusion or the sliding of layers or chains.

### Radial distributions

g(r) is the density of one element's atoms at a distance r from another's, over their mean density. It was gathered in the mean cell in steps of 0.05 Å, and is printed in steps of 0.1 Å from the first that isn't empty.

At 300 K:

| r (Å) | Pd–Pd | Pd–Os | Os–Os |
| --- | --- | --- | --- |
| 2.45 | 0.01 | 0 | 0 |
| 2.55 | 0.72 | 0.07 | 1.15 |
| 2.65 | 9.93 | 0.87 | 11.91 |
| 2.75 | 20.94 | 1.61 | 13.00 |
| 2.85 | 9.79 | 0.62 | 1.80 |
| 2.95 | 1.30 | 0.07 | 0.02 |
| 3.05 | 0.06 | 0 | 0 |
| 3.15 | 0 | 0 | 0 |
| 3.25 | 0 | 0 | 0 |
| 3.35 | 0 | 0 | 0 |
| 3.45 | 0 | 0 | 0 |
| 3.55 | 0.01 | 0 | 0 |
| 3.65 | 0.20 | 0.01 | 0.09 |
| 3.75 | 1.42 | 0.21 | 1.99 |
| 3.85 | 3.73 | 0.55 | 3.92 |
| 3.95 | 3.45 | 0.36 | 0.71 |
| 4.05 | 1.10 | 0.08 | 0.01 |
| 4.15 | 0.11 | 0.01 | 0.04 |
| 4.25 | 0.01 | 0.04 | 0.55 |
| 4.35 | 0.01 | 0.09 | 0.84 |
| 4.45 | 0.14 | 0.04 | 0.13 |
| 4.55 | 1.00 | 0.15 | 0.32 |
| 4.65 | 5.29 | 0.86 | 4.70 |
| 4.75 | 10.37 | 1.39 | 7.26 |
| 4.85 | 6.96 | 0.67 | 1.20 |
| 4.95 | 1.57 | 0.12 | 0.23 |
| 5.05 | 0.15 | 0.21 | 2.50 |
| 5.15 | 0.17 | 0.36 | 3.47 |
| 5.25 | 0.72 | 0.17 | 0.52 |
| 5.35 | 1.76 | 0.28 | 0.27 |

At 850 K:

| r (Å) | Pd–Pd | Pd–Os | Os–Os |
| --- | --- | --- | --- |
| 2.35 | 0.02 | 0 | 0 |
| 2.45 | 0.48 | 0.02 | 0.21 |
| 2.55 | 3.56 | 0.26 | 2.98 |
| 2.65 | 9.76 | 0.80 | 9.60 |
| 2.75 | 13.11 | 1.09 | 10.20 |
| 2.85 | 9.67 | 0.70 | 4.21 |
| 2.95 | 4.49 | 0.29 | 0.76 |
| 3.05 | 1.39 | 0.06 | 0.07 |
| 3.15 | 0.31 | 0.01 | 0 |
| 3.25 | 0.06 | 0 | 0 |
| 3.35 | 0.01 | 0 | 0 |
| 3.45 | 0.04 | 0 | 0 |
| 3.55 | 0.23 | 0.01 | 0.05 |
| 3.65 | 0.69 | 0.08 | 0.47 |
| 3.75 | 1.55 | 0.22 | 1.77 |
| 3.85 | 2.34 | 0.35 | 2.64 |
| 3.95 | 2.40 | 0.32 | 1.48 |
| 4.05 | 1.72 | 0.17 | 0.33 |
| 4.15 | 0.78 | 0.07 | 0.16 |
| 4.25 | 0.28 | 0.05 | 0.44 |
| 4.35 | 0.21 | 0.07 | 0.59 |
| 4.45 | 0.69 | 0.11 | 0.44 |
| 4.55 | 2.22 | 0.31 | 1.14 |
| 4.65 | 4.59 | 0.69 | 3.77 |
| 4.75 | 6.42 | 0.94 | 5.15 |
| 4.85 | 5.83 | 0.72 | 2.85 |
| 4.95 | 3.63 | 0.41 | 1.20 |
| 5.05 | 1.58 | 0.27 | 1.96 |
| 5.15 | 0.75 | 0.28 | 2.55 |
| 5.25 | 0.95 | 0.26 | 1.39 |
| 5.35 | 1.72 | 0.28 | 0.78 |

At 1375 K:

| r (Å) | Pd–Pd | Pd–Os | Os–Os |
| --- | --- | --- | --- |
| 2.25 | 0.01 | 0 | 0 |
| 2.35 | 0.20 | 0.01 | 0.03 |
| 2.45 | 1.47 | 0.09 | 0.66 |
| 2.55 | 4.87 | 0.35 | 3.71 |
| 2.65 | 8.57 | 0.70 | 8.25 |
| 2.75 | 9.86 | 0.85 | 8.59 |
| 2.85 | 8.16 | 0.66 | 4.91 |
| 2.95 | 5.26 | 0.36 | 1.65 |
| 3.05 | 2.66 | 0.16 | 0.36 |
| 3.15 | 1.19 | 0.06 | 0.06 |
| 3.25 | 0.49 | 0.01 | 0.01 |
| 3.35 | 0.24 | 0.01 | 0 |
| 3.45 | 0.24 | 0.01 | 0.02 |
| 3.55 | 0.45 | 0.04 | 0.15 |
| 3.65 | 0.83 | 0.09 | 0.63 |
| 3.75 | 1.32 | 0.20 | 1.55 |
| 3.85 | 1.70 | 0.27 | 2.07 |
| 3.95 | 1.80 | 0.27 | 1.56 |
| 4.05 | 1.59 | 0.18 | 0.67 |
| 4.15 | 1.15 | 0.11 | 0.33 |
| 4.25 | 0.76 | 0.08 | 0.40 |
| 4.35 | 0.78 | 0.09 | 0.51 |
| 4.45 | 1.28 | 0.17 | 0.65 |
| 4.55 | 2.46 | 0.34 | 1.46 |
| 4.65 | 3.82 | 0.58 | 3.18 |
| 4.75 | 4.73 | 0.71 | 4.19 |
| 4.85 | 4.61 | 0.66 | 3.19 |
| 4.95 | 3.73 | 0.50 | 1.97 |
| 5.05 | 2.52 | 0.37 | 1.92 |
| 5.15 | 1.73 | 0.32 | 2.11 |
| 5.25 | 1.47 | 0.28 | 1.60 |
| 5.35 | 1.69 | 0.28 | 1.09 |
| 5.45 | 1.94 | 0.29 | 1.15 |

At 1900 K:

| r (Å) | Pd–Pd | Pd–Os | Os–Os |
| --- | --- | --- | --- |
| 2.25 | 0.06 | 0 | 0 |
| 2.35 | 0.59 | 0.02 | 0.12 |
| 2.45 | 2.30 | 0.14 | 1.09 |
| 2.55 | 5.08 | 0.39 | 3.95 |
| 2.65 | 7.62 | 0.62 | 7.24 |
| 2.75 | 8.09 | 0.70 | 7.52 |
| 2.85 | 7.13 | 0.59 | 5.11 |
| 2.95 | 5.08 | 0.39 | 2.34 |
| 3.05 | 3.28 | 0.23 | 0.81 |
| 3.15 | 1.94 | 0.10 | 0.19 |
| 3.25 | 1.08 | 0.05 | 0.04 |
| 3.35 | 0.70 | 0.02 | 0.01 |
| 3.45 | 0.54 | 0.03 | 0.06 |
| 3.55 | 0.62 | 0.06 | 0.23 |
| 3.65 | 0.82 | 0.11 | 0.69 |
| 3.75 | 1.10 | 0.17 | 1.34 |
| 3.85 | 1.40 | 0.22 | 1.75 |
| 3.95 | 1.50 | 0.22 | 1.50 |
| 4.05 | 1.41 | 0.19 | 0.92 |
| 4.15 | 1.24 | 0.14 | 0.49 |
| 4.25 | 1.10 | 0.11 | 0.44 |
| 4.35 | 1.25 | 0.13 | 0.51 |
| 4.45 | 1.70 | 0.20 | 0.80 |
| 4.55 | 2.38 | 0.33 | 1.58 |
| 4.65 | 3.20 | 0.50 | 2.80 |
| 4.75 | 3.82 | 0.60 | 3.51 |
| 4.85 | 3.84 | 0.58 | 3.24 |
| 4.95 | 3.50 | 0.52 | 2.43 |
| 5.05 | 2.91 | 0.42 | 2.04 |
| 5.15 | 2.31 | 0.36 | 1.94 |
| 5.25 | 1.98 | 0.32 | 1.65 |
| 5.35 | 1.84 | 0.30 | 1.31 |
| 5.45 | 1.81 | 0.27 | 1.16 |

At 2450 K:

| r (Å) | Pd–Pd | Pd–Os | Os–Os |
| --- | --- | --- | --- |
| 2.15 | 0.02 | 0 | 0 |
| 2.25 | 0.21 | 0.01 | 0.02 |
| 2.35 | 1.03 | 0.05 | 0.26 |
| 2.45 | 2.98 | 0.18 | 1.43 |
| 2.55 | 5.10 | 0.38 | 4.09 |
| 2.65 | 6.50 | 0.56 | 6.51 |
| 2.75 | 6.64 | 0.62 | 6.76 |
| 2.85 | 5.76 | 0.53 | 5.01 |
| 2.95 | 4.57 | 0.38 | 2.86 |
| 3.05 | 3.47 | 0.26 | 1.25 |
| 3.15 | 2.48 | 0.16 | 0.44 |
| 3.25 | 1.78 | 0.09 | 0.14 |
| 3.35 | 1.36 | 0.06 | 0.06 |
| 3.45 | 1.04 | 0.06 | 0.10 |
| 3.55 | 0.96 | 0.07 | 0.30 |
| 3.65 | 1.00 | 0.11 | 0.71 |
| 3.75 | 1.05 | 0.15 | 1.19 |
| 3.85 | 1.15 | 0.18 | 1.50 |
| 3.95 | 1.18 | 0.19 | 1.42 |
| 4.05 | 1.25 | 0.18 | 1.03 |
| 4.15 | 1.31 | 0.16 | 0.66 |
| 4.25 | 1.46 | 0.15 | 0.51 |
| 4.35 | 1.63 | 0.18 | 0.59 |
| 4.45 | 1.94 | 0.23 | 0.91 |
| 4.55 | 2.35 | 0.32 | 1.60 |
| 4.65 | 2.73 | 0.41 | 2.54 |
| 4.75 | 2.97 | 0.46 | 3.15 |
| 4.85 | 3.06 | 0.50 | 3.07 |
| 4.95 | 2.99 | 0.49 | 2.63 |
| 5.05 | 2.74 | 0.45 | 2.18 |
| 5.15 | 2.50 | 0.40 | 1.96 |
| 5.25 | 2.33 | 0.39 | 1.71 |
| 5.35 | 2.22 | 0.36 | 1.46 |
| 5.45 | 2.12 | 0.32 | 1.24 |

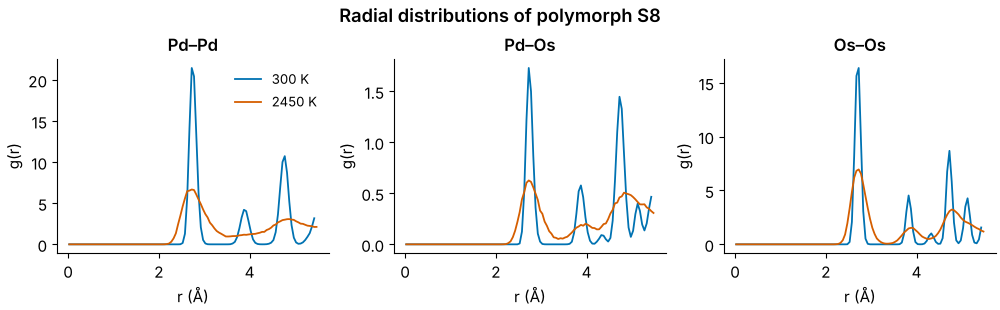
The radial distribution of each pair of elements in polymorph S8, at 300 and 2450 K.

The number of neighbours is the integral of 4πr²ρ g(r) out to the minimum after the first peak, on the finer steps. A peak under 0.8 doesn't count, and a pair is left out unless g(r), smoothed, then falls to under 1 and under 0.6 of the peak within the range gathered.

| T (K) | Pair | Peak (Å) | Height | Minimum (Å) | Of the second round the first | Of the first round the second |
| --- | --- | --- | --- | --- | --- | --- |
| 300 | Pd–Pd | 2.73 | 21.5 | 3.30 | 10.67 | 10.67 |
| 850 | Pd–Pd | 2.73 | 13.3 | 3.40 | 10.67 | 10.67 |
| 1375 | Pd–Pd | 2.73 | 10.0 | 3.40 | 10.69 | 10.69 |
| 1900 | Pd–Pd | 2.73 | 8.1 | 3.50 | 10.83 | 10.83 |
| 2450 | Pd–Pd | 2.73 | 6.7 | 3.60 | 11.02 | 11.02 |
| 300 | Pd–Os | 2.73 | 1.7 | 3.25 | 1.33 | 0.80 |
| 850 | Pd–Os | 2.73 | 1.1 | 3.35 | 1.33 | 0.80 |
| 300 | Os–Os | 2.73 | 16.4 | 3.15 | 11.20 | 11.20 |
| 850 | Os–Os | 2.73 | 11.4 | 3.35 | 11.20 | 11.20 |
| 1375 | Os–Os | 2.73 | 9.2 | 3.35 | 11.20 | 11.20 |
| 1900 | Os–Os | 2.73 | 8.0 | 3.35 | 11.20 | 11.20 |
| 2450 | Os–Os | 2.73 | 7.0 | 3.40 | 11.21 | 11.21 |

### Vibrational spectra

Each element's spectrum is the power of the Fourier transform of its velocities, in overlapping windows of 4 ps, with the frequencies corrected for the time step. For comparison the 1536 harmonic modes of the same box were found at 0 K by finite displacements, up to 7.2 THz, and none is imaginary beyond 0.3i THz. The difference between the two is from expansion and anharmonic motion.

The spectrum of Pd in 1/THz, smoothed by a Gaussian of σ = 0.15 THz, up to 8.1 THz and without the empty rows:

| THz | Harmonic | 300 K | 850 K | 1375 K | 1900 K | 2450 K |
| --- | --- | --- | --- | --- | --- | --- |
| 0.12 | 0.003 | 0.000 | 0.000 | 0.001 | 0.001 | 0.007 |
| 0.38 | 0.000 | 0.002 | 0.002 | 0.005 | 0.007 | 0.015 |
| 0.62 | 0.005 | 0.009 | 0.005 | 0.011 | 0.013 | 0.026 |
| 0.88 | 0.008 | 0.010 | 0.007 | 0.013 | 0.017 | 0.044 |
| 1.12 | 0.005 | 0.008 | 0.017 | 0.021 | 0.029 | 0.068 |
| 1.38 | 0.021 | 0.014 | 0.028 | 0.032 | 0.046 | 0.089 |
| 1.62 | 0.024 | 0.021 | 0.033 | 0.043 | 0.067 | 0.112 |
| 1.88 | 0.027 | 0.034 | 0.046 | 0.070 | 0.091 | 0.136 |
| 2.12 | 0.042 | 0.074 | 0.074 | 0.102 | 0.116 | 0.160 |
| 2.38 | 0.095 | 0.108 | 0.106 | 0.123 | 0.149 | 0.182 |
| 2.62 | 0.100 | 0.109 | 0.128 | 0.147 | 0.183 | 0.196 |
| 2.88 | 0.112 | 0.126 | 0.153 | 0.183 | 0.205 | 0.199 |
| 3.12 | 0.149 | 0.176 | 0.189 | 0.212 | 0.219 | 0.197 |
| 3.38 | 0.206 | 0.210 | 0.218 | 0.228 | 0.225 | 0.195 |
| 3.62 | 0.229 | 0.217 | 0.230 | 0.233 | 0.221 | 0.191 |
| 3.88 | 0.257 | 0.218 | 0.236 | 0.230 | 0.219 | 0.187 |
| 4.12 | 0.241 | 0.246 | 0.247 | 0.227 | 0.216 | 0.184 |
| 4.38 | 0.274 | 0.284 | 0.250 | 0.221 | 0.202 | 0.182 |
| 4.62 | 0.272 | 0.271 | 0.233 | 0.204 | 0.185 | 0.174 |
| 4.88 | 0.239 | 0.220 | 0.205 | 0.188 | 0.176 | 0.163 |
| 5.12 | 0.185 | 0.178 | 0.186 | 0.178 | 0.173 | 0.157 |
| 5.38 | 0.170 | 0.165 | 0.186 | 0.174 | 0.174 | 0.153 |
| 5.62 | 0.169 | 0.169 | 0.197 | 0.180 | 0.178 | 0.145 |
| 5.88 | 0.173 | 0.204 | 0.210 | 0.192 | 0.173 | 0.136 |
| 6.12 | 0.249 | 0.256 | 0.214 | 0.189 | 0.153 | 0.125 |
| 6.38 | 0.294 | 0.247 | 0.195 | 0.161 | 0.125 | 0.107 |
| 6.62 | 0.223 | 0.189 | 0.146 | 0.122 | 0.096 | 0.085 |
| 6.88 | 0.151 | 0.120 | 0.089 | 0.082 | 0.069 | 0.066 |
| 7.12 | 0.063 | 0.054 | 0.047 | 0.051 | 0.050 | 0.051 |
| 7.38 | 0.009 | 0.018 | 0.025 | 0.033 | 0.037 | 0.040 |
| 7.62 | 0.000 | 0.007 | 0.016 | 0.024 | 0.028 | 0.033 |
| 7.88 | 0.000 | 0.005 | 0.012 | 0.018 | 0.023 | 0.027 |
| 8.12 | 0.000 | 0.004 | 0.010 | 0.014 | 0.018 | 0.022 |

The spectrum of Os in 1/THz, smoothed by a Gaussian of σ = 0.15 THz, up to 8.1 THz and without the empty rows:

| THz | Harmonic | 300 K | 850 K | 1375 K | 1900 K | 2450 K |
| --- | --- | --- | --- | --- | --- | --- |
| 0.12 | 0.005 | 0.000 | 0.000 | 0.000 | 0.000 | 0.001 |
| 0.38 | 0.000 | 0.001 | 0.001 | 0.002 | 0.002 | 0.002 |
| 0.62 | 0.003 | 0.002 | 0.003 | 0.005 | 0.004 | 0.004 |
| 0.88 | 0.004 | 0.003 | 0.003 | 0.005 | 0.005 | 0.008 |
| 1.12 | 0.001 | 0.003 | 0.005 | 0.007 | 0.010 | 0.015 |
| 1.38 | 0.009 | 0.008 | 0.013 | 0.014 | 0.017 | 0.022 |
| 1.62 | 0.016 | 0.013 | 0.018 | 0.016 | 0.019 | 0.026 |
| 1.88 | 0.014 | 0.015 | 0.018 | 0.018 | 0.022 | 0.033 |
| 2.12 | 0.013 | 0.017 | 0.020 | 0.026 | 0.033 | 0.047 |
| 2.38 | 0.018 | 0.023 | 0.029 | 0.042 | 0.059 | 0.076 |
| 2.62 | 0.030 | 0.041 | 0.056 | 0.070 | 0.095 | 0.111 |
| 2.88 | 0.074 | 0.078 | 0.094 | 0.105 | 0.126 | 0.141 |
| 3.12 | 0.106 | 0.116 | 0.122 | 0.138 | 0.156 | 0.180 |
| 3.38 | 0.136 | 0.143 | 0.151 | 0.178 | 0.203 | 0.233 |
| 3.62 | 0.173 | 0.177 | 0.204 | 0.240 | 0.257 | 0.270 |
| 3.88 | 0.244 | 0.224 | 0.260 | 0.278 | 0.278 | 0.283 |
| 4.12 | 0.273 | 0.271 | 0.271 | 0.273 | 0.275 | 0.291 |
| 4.38 | 0.271 | 0.295 | 0.264 | 0.269 | 0.283 | 0.304 |
| 4.62 | 0.264 | 0.291 | 0.283 | 0.288 | 0.308 | 0.310 |
| 4.88 | 0.296 | 0.298 | 0.315 | 0.322 | 0.322 | 0.291 |
| 5.12 | 0.314 | 0.313 | 0.337 | 0.317 | 0.290 | 0.258 |
| 5.38 | 0.328 | 0.313 | 0.317 | 0.269 | 0.250 | 0.249 |
| 5.62 | 0.299 | 0.283 | 0.276 | 0.251 | 0.259 | 0.252 |
| 5.88 | 0.250 | 0.264 | 0.265 | 0.287 | 0.263 | 0.202 |
| 6.12 | 0.257 | 0.303 | 0.285 | 0.262 | 0.185 | 0.116 |
| 6.38 | 0.335 | 0.283 | 0.214 | 0.143 | 0.086 | 0.060 |
| 6.62 | 0.216 | 0.148 | 0.083 | 0.051 | 0.039 | 0.036 |
| 6.88 | 0.042 | 0.038 | 0.022 | 0.021 | 0.023 | 0.025 |
| 7.12 | 0.004 | 0.007 | 0.010 | 0.013 | 0.017 | 0.020 |
| 7.38 | 0.000 | 0.003 | 0.007 | 0.010 | 0.014 | 0.017 |
| 7.62 | 0.000 | 0.002 | 0.006 | 0.009 | 0.012 | 0.014 |
| 7.88 | 0.000 | 0.002 | 0.005 | 0.008 | 0.010 | 0.012 |
| 8.12 | 0.000 | 0.002 | 0.004 | 0.007 | 0.009 | 0.011 |

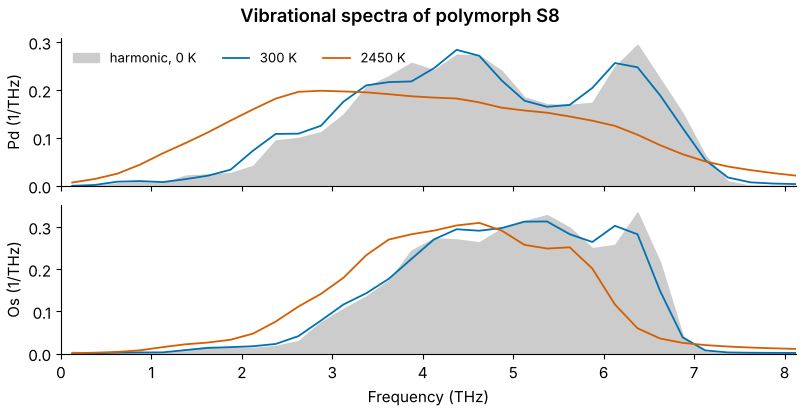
Each element's vibrational spectrum in polymorph S8, from its velocities at 300 and 2450 K, over the harmonic spectrum of the same box at 0 K (grey). Each curve has an area of 1.

Each element's mean frequency is the first moment of its spectrum before smoothing, from 0.2 THz to a quarter above the highest harmonic mode. Broad tails count in it, so it can rise while the peaks fall. The table has it in THz, with the error from the scatter between parts of the run, and its change from the harmonic one.

| Element | Harmonic | 300 K | 850 K | 1375 K | 1900 K | 2450 K |
| --- | --- | --- | --- | --- | --- | --- |
| Pd | 4.73 | 4.66 ± 0.01 (−1.4%) | 4.56 ± 0.02 (−3.5%) | 4.43 ± 0.01 (−6.2%) | 4.29 ± 0.01 (−9.3%) | 4.05 ± 0.01 (−14.4%) |
| Os | 4.94 | 4.90 ± 0.02 (−0.7%) | 4.80 ± 0.01 (−2.9%) | 4.69 ± 0.01 (−5.1%) | 4.57 ± 0.01 (−7.5%) | 4.43 ± 0.01 (−10.3%) |

Further known sources of error: the dynamics' short sampling or drift.
